# Simulated properties of Nb5Ag3Cl28, polymorph S2 (part 1 of 2)

The nominal charges in Nb5Ag3Cl28 are Nb +5, Ag +1 and Cl -1. A structure search gave the polymorphs and their orderings their names. “The learned potential” is the interatomic potential of that search. PET-MAD and PET-OMat are open learned potentials, and are named wherever they're used. Our DFT code, like VASP, is a plane-wave DFT code. These logs supplement a report on the compound, whose other calculations supply the inputs that aren't derived here.

S2, an ordered state, as relaxed in r²SCAN+rVV10 with no U, in fractional coordinates:
P1; a 6.316, b 11.217, c 13.472, α 89.8, β 89.9, γ 74.3
Nb 0.706 0.562 0.243
Nb 0.124 0.722 0.648
Nb 0.271 0.412 0.809
Nb 0.977 0.006 0.998
Nb 0.424 0.134 0.463
Ag 0.178 0.627 0.057
Ag 0.907 0.171 0.240
Ag 0.501 0.955 0.228
Cl 0.508 0.197 0.293
Cl 0.874 0.905 0.677
Cl 0.312 0.063 0.608
Cl 0.674 0.939 0.424
Cl 0.722 0.922 0.927
Cl 0.247 0.087 0.091
Cl 0.271 0.759 0.502
Cl 0.875 0.631 0.575
Cl 0.778 0.641 0.079
Cl 0.410 0.746 0.253
Cl 0.155 0.045 0.375
Cl 0.163 0.323 0.466
Cl 0.123 0.374 0.957
Cl 0.527 0.230 0.783
Cl 0.266 0.817 0.988
Cl 0.900 0.927 0.162
Cl 0.723 0.194 0.034
Cl 0.095 0.073 0.853
Cl 0.699 0.204 0.531
Cl 0.989 0.380 0.209
Cl 0.516 0.502 0.890
Cl 0.999 0.362 0.718
Cl 0.398 0.769 0.741
Cl 0.012 0.634 0.812
Cl 0.458 0.468 0.154
Cl 0.951 0.653 0.316
Cl 0.606 0.487 0.389
Cl 0.385 0.499 0.650
Nb has 6 Cl at 2.26–2.60 Å; Ag has 3 or 6 Cl at 2.50–2.98 Å.
By those neighbours, the Nb polyhedra share edges with one another and form isolated groups; the Ag polyhedra share edges with one another and form isolated groups and chains. All the bonds between cations and anions together form isolated groups and sheets.

S1, an ordered state of polymorph S2, as relaxed in r²SCAN+rVV10 with no U, in fractional coordinates:
P1; a 6.312, b 11.213, c 13.471, α 89.8, β 89.8, γ 74.4
Nb 0.453 0.155 0.418
Nb 0.600 0.844 0.577
Nb 0.749 0.560 0.227
Nb 0.298 0.433 0.763
Nb 0.017 0.003 0.983
Ag 0.226 0.610 0.000
Ag 0.814 0.395 0.984
Ag 0.540 0.947 0.178
Cl 0.313 0.819 0.973
Cl 0.266 0.098 0.071
Cl 0.340 0.068 0.576
Cl 0.208 0.065 0.336
Cl 0.736 0.186 0.017
Cl 0.003 0.372 0.191
Cl 0.565 0.523 0.851
Cl 0.460 0.749 0.237
Cl 0.026 0.360 0.694
Cl 0.772 0.913 0.911
Cl 0.118 0.079 0.837
Cl 0.712 0.933 0.414
Cl 0.631 0.494 0.373
Cl 0.412 0.503 0.617
Cl 0.727 0.205 0.508
Cl 0.325 0.798 0.484
Cl 0.214 0.369 0.933
Cl 0.826 0.638 0.063
Cl 0.198 0.337 0.443
Cl 0.452 0.808 0.723
Cl 0.943 0.924 0.147
Cl 0.848 0.935 0.650
Cl 0.850 0.661 0.549
Cl 0.602 0.192 0.270
Cl 0.480 0.478 0.136
Cl 0.046 0.627 0.801
Cl 0.003 0.645 0.298
Cl 0.561 0.245 0.760
Nb has 6 Cl at 2.25–2.61 Å; Ag has 3 or 6 Cl at 2.52–3.03 Å (uncounted ones from 3.03).
By those neighbours, the Nb polyhedra share edges with one another and form isolated groups; the Ag polyhedra share edges with one another and form isolated groups and chains. All the bonds between cations and anions together form isolated groups and sheets.

A calculation below may use another cell or other axes, or relax the structure again.

## Elastic constants of Nb5Ag3Cl28, polymorph S2

The elastic tensor says how hard the crystal is to deform in each way, and so whether it is mechanically stable, how stiff a polycrystal or a film of it would be, and how fast sound travels in it. It is found here by straining the cell a little, relaxing the atoms and reading the stress.

### The set-up

The calculations are in VASP, with the projector augmented-wave method, plane waves up to 600 eV and r²SCAN+rVV10. The cell has 36 atoms, and its k-mesh is 3×2×2, centred on Γ. There is no spin polarisation or spin–orbit coupling. Every distorted cell keeps that mesh and the same Fourier grids, of which the finer is 96×162×200, so that the errors of the grids cancel between cells. VASP calculates one fixed geometry at a time, which is called a point, and a quasi-Newton optimiser outside it moves the atoms between points, with a first guess at the curvatures that it corrects as it goes. The first point of a run starts from rough orbitals in PBE.

These settings move the minimum a little, so the cell was relaxed again, from where an earlier relaxation had ended, and then the atoms alone. The points' volumes were 918.72, 937.21, 915.77, 915.53, 916.15, 916.33, 916.33, 916.33, 916.33, 916.33, 916.33 and 916.33 Å³. The second is a deliberate change, which tests the stress against the energy. A soft crystal's stress depends strongly on where its atoms sit, so the limit on forces is 3 meV/Å, or 6 after eight points. VASP's input for the last of these points was:

```
ENCUT = 600
PREC = Normal
LASPH = True
GGA_COMPAT = False
LMAXMIX = 6
LREAL = False
ISIF = 2
ALGO = Normal
EDIFF = 1.8e-06
NELM = 100
NELMIN = 14
NBANDS = 192
ISMEAR = 0
SIGMA = 0.03
NGXF = 96
NGYF = 162
NGZF = 200
NGX = 40
NGY = 72
NGZ = 90
AMIX = 0.4
AMIX_MAG = 0.6
BMIX_MAG = 0.3
AMIN = 0.1
METAGGA = R2SCAN
LUSE_VDW = True
IVDW_NL = 2
BPARAM = 11.95
CPARAM = 0.0093
```

At the first point the electrons settled in these cycles, whose columns are the step, the energy in eV, its change, the change of the band energy, the number of evaluations, and the residuals of the orbitals and of the density:

```
DAV:   1    -0.397507341820E+03   -0.39751E+03   -0.11516E+01  4200   0.176E+01    0.377E+01
DAV:   2    -0.397322318662E+03    0.18502E+00   -0.10166E+00  4608   0.673E+00    0.206E+01
DAV:   3    -0.397372554259E+03   -0.50236E-01   -0.43852E-01  4728   0.446E+00    0.800E+00
DAV:   4    -0.397272265352E+03    0.10029E+00   -0.13355E-01  4416   0.249E+00    0.362E+00
DAV:   5    -0.397275760866E+03   -0.34955E-02   -0.33256E-02  4376   0.890E-01    0.203E+00
DAV:   6    -0.397276281381E+03   -0.52051E-03   -0.52471E-03  4704   0.351E-01    0.141E+00
DAV:   7    -0.397276588073E+03   -0.30669E-03   -0.15131E-03  4576   0.217E-01    0.125E+00
DAV:   8    -0.397276364845E+03    0.22323E-03   -0.68056E-04  4616   0.136E-01    0.236E-01
DAV:   9    -0.397276349838E+03    0.15007E-04   -0.13456E-04  4136   0.349E-02    0.162E-01
DAV:  10    -0.397276328996E+03    0.20842E-04   -0.50593E-05  4128   0.204E-02    0.664E-02
DAV:  11    -0.397276327233E+03    0.17629E-05   -0.36342E-05  4128   0.162E-02    0.211E-02
DAV:  12    -0.397276328098E+03   -0.86498E-06   -0.41108E-06  2216   0.161E-02
```

For each point the next listing has VASP's last cycle, its energy in eV and its stress, and then the largest force. The stress is in kbar, in the order xx, yy, zz, xy, yz, zx, and is positive in compression. Below, stresses are multiplied by −0.1, to be in GPa and positive in tension, and are put in the order xx, yy, zz, yz, xz, xy.

```
point 1
DAV:  12    -0.397276328098E+03   -0.86498E-06   -0.41108E-06  2216   0.161E-02
   1 F= -.39727633E+03 E0= -.39727633E+03  d E =-.376986E-48
  in kB      -2.68433    -2.07885    -1.90519    -0.03962     0.06609    -0.04622
  largest force 41.0 meV/Å
point 2
DAV:  13    -0.397255756117E+03    0.40290E-06   -0.78961E-07  1728   0.744E-03
   1 F= -.39725576E+03 E0= -.39725576E+03  d E =-.161644E-42
  in kB      -5.29713    -4.82019    -4.70477    -0.07321     0.02174    -0.03327
  largest force 39.4 meV/Å
point 3
DAV:  14    -0.397283805720E+03    0.53689E-06   -0.97976E-07  1728   0.642E-03
   1 F= -.39728381E+03 E0= -.39728381E+03  d E =-.506181E-40
  in kB      -1.73825    -1.49023    -1.37575     0.06084     0.11568    -0.00285
  largest force 21.5 meV/Å
point 4
DAV:  10    -0.397285057321E+03    0.10455E-05   -0.15280E-05  3456   0.197E-02
   1 F= -.39728506E+03 E0= -.39728506E+03  d E =-.208478E-41
  in kB      -1.46705    -1.45971    -1.46259     0.03325     0.05024     0.01463
  largest force 59.0 meV/Å
point 5
DAV:  13    -0.397283916214E+03   -0.68689E-06   -0.66370E-06  2248   0.807E-03
   1 F= -.39728392E+03 E0= -.39728392E+03  d E =-.262911E-41
  in kB      -1.28827    -1.44704    -1.57159    -0.01612    -0.10507     0.02019
  largest force 24.1 meV/Å
point 6
DAV:   9    -0.397284589154E+03    0.45895E-06   -0.72604E-06  2632   0.139E-02
   1 F= -.39728459E+03 E0= -.39728459E+03  d E =-.992005E-41
  in kB      -1.52868    -1.57007    -1.57548    -0.00997    -0.00426     0.00568
  largest force 11.7 meV/Å
point 7
DAV:   5    -0.397284589207E+03    0.15494E-07   -0.36395E-07  1728   0.406E-03
   1 F= -.39728459E+03 E0= -.39728459E+03  d E =-.994362E-41
  in kB      -1.53134    -1.56176    -1.56753    -0.01083     0.00040     0.00641
  largest force 20.5 meV/Å
point 8
DAV:  11    -0.397284736137E+03    0.27772E-07   -0.93252E-07  1792   0.552E-03
   1 F= -.39728474E+03 E0= -.39728474E+03  d E =-.484176E-40
  in kB      -1.76794    -1.57447    -1.52746     0.02476     0.22010     0.04650
  largest force 24.9 meV/Å
point 9
DAV:  12    -0.397285271191E+03   -0.18641E-06   -0.25816E-06  1872   0.637E-03
   1 F= -.39728527E+03 E0= -.39728527E+03  d E =-.504165E-40
  in kB      -1.70603    -1.56070    -1.59882     0.03080     0.13427     0.03746
  largest force 4.9 meV/Å
point 10
DAV:   7    -0.397285304819E+03   -0.11649E-05   -0.96802E-06  2720   0.143E-02
   1 F= -.39728530E+03 E0= -.39728530E+03  d E =-.326459E-40
  in kB      -1.72161    -1.53317    -1.58371     0.03216     0.10419     0.05492
  largest force 5.6 meV/Å
point 11
DAV:  14    -0.397285334861E+03   -0.20736E-08   -0.78456E-08  1728   0.214E-03
   1 F= -.39728533E+03 E0= -.39728533E+03  d E =-.382470E-40
  in kB      -1.70931    -1.51731    -1.56102     0.03796     0.12565     0.04687
  largest force 1.2 meV/Å
point 12
DAV:  14    -0.397285334849E+03    0.30122E-08   -0.99238E-09  1680   0.271E-04
   1 F= -.39728533E+03 E0= -.39728533E+03  d E =-.382173E-40
  in kB      -1.70949    -1.51693    -1.56102     0.03811     0.12575     0.04675
  largest force 1.1 meV/Å
```

The last point's cell, and its atoms' positions in Å and forces in eV/Å, follow. The atoms are in the order 28 Cl, 5 Nb and 3 Ag.

```
  volume of cell :      916.33
      direct lattice vectors                 reciprocal lattice vectors
     6.273182379  0.004838488  0.008934871     0.159443500 -0.044612052 -0.000257157
    -3.026598193-10.817017638 -0.007996791     0.000070767 -0.092467011  0.000387974
    -0.037649079 -0.056700673-13.506780410     0.000105432  0.000025234 -0.074037289

 POSITION                                       TOTAL-FORCE (eV/Angst)
 -----------------------------------------------------------------------------------
      0.74355     -8.71352     -9.53474        -0.000061      0.000355     -0.000654
      5.15998     -1.04183     -4.34025        -0.000549     -0.000066     -0.000095
     -0.91479    -10.14754     -5.29856        -0.000288      0.000140     -0.000002
      4.03709     -0.67933     -7.75850        -0.000377     -0.000216     -0.000079
      4.27809     -0.83473     -0.96128         0.000164     -0.000142      0.000150
     -1.23580     -9.92564    -12.29145        -0.000001      0.000220     -0.000229
      0.95596     -2.63144     -6.69941        -0.000288      0.000318     -0.000273
      4.34231     -4.00514     -5.71266        -0.000149     -0.000143     -0.000375
      3.80164     -3.91704    -12.41732         0.000303     -0.000109      0.000201
      1.78568     -2.77350    -10.08677         0.000366     -0.000031     -0.000324
     -1.94985    -10.35432     -8.45090         0.000036      0.000272     -0.000037
     -1.06137     -7.35405     -7.20826         0.000068      0.000226     -0.000161
     -1.14956     -6.78454     -0.60990        -0.000588     -0.000289     -0.000278
      0.96699     -8.34328     -2.94500        -0.000247     -0.000121      0.000311
      1.11707     -1.98024     -0.13891         0.000781      0.000671      0.000256
      5.39202     -0.81977    -11.29850         0.000267      0.000299     -0.000114
      2.05331     -8.77112    -13.03552         0.000304      0.000107      0.000051
     -2.20493    -10.04705     -1.97308        -0.000107     -0.000451      0.000103
      1.96019     -8.62640     -6.32227        -0.000111     -0.000046     -0.000006
      4.32310     -6.72863    -10.67827         0.000349      0.000346      0.000328
      1.72128     -5.40764     -1.48565         0.000643     -0.000288      0.000141
      4.29518     -6.92065     -3.81069         0.000037     -0.000210      0.000162
      1.78036     -2.52861     -3.47406        -0.000552      0.000357      0.000360
     -1.06843     -3.98684     -2.53993        -0.000714     -0.000242     -0.000321
      1.23925     -5.78526    -11.41275         0.000879     -0.000053      0.000118
      4.91368     -3.78604     -9.22981         0.000096     -0.000127     -0.000445
      2.22230     -5.57459     -8.25833         0.000650      0.000037     -0.000036
      0.88098     -5.44299     -4.71595        -0.000375      0.000355     -0.000289
      3.08982     -4.76046    -10.22086        -0.000315      0.000241      0.000828
     -0.08923     -3.01830     -4.74086         0.000106     -0.000192      0.000151
     -0.10330     -6.38551     -2.60207         0.000257     -0.000210      0.000037
      3.11902    -10.75445     -0.00247        -0.000463      0.000282      0.000083
      0.01426     -9.39292     -7.25172         0.000163      0.000078      0.000088
     -0.01127     -4.20885    -12.93358         0.000046     -0.000925     -0.000357
      3.17891     -8.98390    -10.28088         0.000151      0.000125      0.000032
      2.96610     -0.51142    -10.41305        -0.000480     -0.000568      0.000678
 -----------------------------------------------------------------------------------
    total drift:                                0.001200     -0.005919     -0.003478
```

This is the unstrained structure of polymorph S2. Reduced by its symmetry, with the conventional cell in Å and degrees and one atom of each site, it is:

```
P1; a 6.273, b 11.232, c 13.507, α 89.7, β 89.8, γ 74.3
Nb 0.708 0.564 0.243
Nb 0.122 0.723 0.649
Nb 0.269 0.411 0.808
Nb 0.977 0.005 0.000
Nb 0.423 0.134 0.463
Ag 0.189 0.616 0.043
Ag 0.910 0.173 0.239
Ag 0.498 0.957 0.229
Cl 0.510 0.198 0.294
Cl 0.870 0.905 0.678
Cl 0.308 0.064 0.608
Cl 0.676 0.940 0.425
Cl 0.720 0.923 0.928
Cl 0.249 0.087 0.090
Cl 0.272 0.759 0.504
Cl 0.872 0.632 0.577
Cl 0.784 0.642 0.080
Cl 0.411 0.747 0.253
Cl 0.153 0.046 0.375
Cl 0.161 0.323 0.467
Cl 0.120 0.373 0.955
Cl 0.527 0.230 0.782
Cl 0.266 0.817 0.990
Cl 0.899 0.928 0.163
Cl 0.722 0.194 0.035
Cl 0.097 0.072 0.854
Cl 0.699 0.205 0.532
Cl 0.992 0.382 0.209
Cl 0.516 0.500 0.890
Cl 0.995 0.361 0.718
Cl 0.398 0.767 0.743
Cl 0.008 0.632 0.812
Cl 0.459 0.469 0.155
Cl 0.955 0.653 0.316
Cl 0.605 0.488 0.388
Cl 0.385 0.498 0.651
Nb has 6 Cl at 2.25–2.61 Å; Ag has 4 or 6 Cl at 2.52–2.98 Å.
```

Tensors and directions refer to the frame that has x along a and y in the plane of a and b. In it the conventional cell's vectors, in Å, are:

```
a = 6.2732 0.0048 0.0089
b = 3.0266 10.8170 0.0080
c = 0.0376 0.0567 13.5068
```

### The strained cells

Hooke's law in Voigt's notation is σ = C ε, where the indices 1 to 6 stand for xx, yy, zz, yz, xz and xy, and a shear is the engineering strain, twice the tensor's entry. The symmetry of this cell leaves 21 independent constants. Each strain gives six stresses, and 6 strains fix them all. Each is taken with both signs, and half the difference of the two stresses is used, which cancels the stress at rest and the term of second order. In each run the first point has the atoms carried along by the strain, and the later ones relax them at a fixed cell. The last geometry is calculated again, from its own orbitals, since the stress settles later than the energy. The forces' change between such repeats is their noise, and can take them a little over the limit.

Strain 1 is ε₁ = 1%.

```
point 1
DAV:  12    -0.397253336631E+03    0.45158E-07   -0.18278E-06  1840   0.839E-03
   1 F= -.39725334E+03 E0= -.39725334E+03  d E =-.281521E-60
  in kB     -12.42871    -5.82165    -5.90481    -0.83240    -0.36233    -1.17757
  largest force 255.9 meV/Å
point 2
DAV:  12    -0.397277720664E+03   -0.60164E-06   -0.13337E-06  1792   0.829E-03
   1 F= -.39727772E+03 E0= -.39727772E+03  d E =-.222409E-44
  in kB      -3.56644    -2.52191    -2.46675    -0.00589     0.20489     0.07069
  largest force 44.9 meV/Å
point 3
DAV:  11    -0.397275964243E+03   -0.58210E-06   -0.10134E-05  3128   0.231E-02
   1 F= -.39727596E+03 E0= -.39727596E+03  d E =-.227130E-35
  in kB      -3.79720    -1.88400    -1.95143     0.10743     0.48530     0.34155
  largest force 22.8 meV/Å
point 4
DAV:  11    -0.397277820102E+03   -0.87283E-06   -0.35490E-06  2088   0.961E-03
   1 F= -.39727782E+03 E0= -.39727782E+03  d E =-.422223E-36
  in kB      -4.13813    -2.44832    -2.44136     0.02355     0.24658     0.10389
  largest force 16.8 meV/Å
point 5
DAV:  14    -0.397277869703E+03   -0.10772E-07   -0.16806E-07  1728   0.294E-03
   1 F= -.39727787E+03 E0= -.39727787E+03  d E =-.138215E-36
  in kB      -4.02512    -2.40280    -2.35821    -0.01388     0.20376     0.11631
  largest force 3.6 meV/Å
point 6
DAV:  14    -0.397277920694E+03    0.35434E-08   -0.84277E-08  1728   0.201E-03
   1 F= -.39727792E+03 E0= -.39727792E+03  d E =-.110785E-36
  in kB      -3.95314    -2.40965    -2.36291     0.00029     0.20662     0.12034
  largest force 1.2 meV/Å
point 7
DAV:  14    -0.397277920720E+03   -0.25320E-08   -0.50844E-09  1688   0.273E-04
   1 F= -.39727792E+03 E0= -.39727792E+03  d E =-.112017E-36
  in kB      -3.95468    -2.41159    -2.36485     0.00013     0.20657     0.12017
  largest force 1.6 meV/Å
```

The last point's cell, positions and forces are:

```
  volume of cell :      925.49
      direct lattice vectors                 reciprocal lattice vectors
     6.335914200  0.004838500  0.008934900     0.157864851 -0.044612052 -0.000257158
    -3.056864200-10.817017600 -0.007996800     0.000070066 -0.092467011  0.000387974
    -0.038025600 -0.056700700-13.506780400     0.000104388  0.000025234 -0.074037289

 POSITION                                       TOTAL-FORCE (eV/Angst)
 -----------------------------------------------------------------------------------
      0.74900     -8.71260     -9.54456        -0.000474      0.000162     -0.000534
      5.21816     -1.04080     -4.34121         0.000125      0.000489     -0.000074
     -0.90688    -10.14958     -5.30509         0.000362     -0.000112     -0.000124
      4.07258     -0.67737     -7.76876         0.000022      0.000121     -0.000345
      4.33489     -0.84013     -0.94504        -0.000252     -0.000235      0.000605
     -1.26639     -9.93118    -12.28434        -0.000064      0.000035      0.000278
      0.94721     -2.63544     -6.70373        -0.000192     -0.000031     -0.000475
      4.39559     -4.00325     -5.70909        -0.000239     -0.000018     -0.000544
      3.83501     -3.91942    -12.42708        -0.000901      0.000345     -0.000156
      1.82173     -2.76980    -10.08653         0.000496      0.000381      0.000166
     -1.94948    -10.35283     -8.45789         0.000472     -0.000105     -0.000556
     -1.06299     -7.35633     -7.21524         0.000160     -0.000104     -0.000377
     -1.14645     -6.77957     -0.60559         0.000177      0.000203      0.000732
      0.96869     -8.34408     -2.94252         0.000042     -0.000496      0.000164
      1.11463     -1.98639     -0.13032        -0.000533     -0.000322      0.000412
      5.45028     -0.82012    -11.28598         0.000712     -0.000369      0.000341
      2.08063     -8.77620    -13.02460        -0.000056     -0.000229      0.000380
     -2.24264    -10.05025     -1.96534         0.000025     -0.000344      0.000006
      1.96551     -8.62375     -6.33515         0.000230      0.000097     -0.000698
      4.35056     -6.73208    -10.68825        -0.000532     -0.000068      0.000060
      1.72507     -5.40767     -1.48907         0.000341      0.000294      0.000147
      4.35601     -6.92223     -3.80320        -0.000005     -0.000299      0.000069
      1.77867     -2.52719     -3.48031         0.000191      0.000399      0.000054
     -1.06780     -3.98606     -2.53933         0.000164      0.000376      0.000106
      1.26100     -5.77376    -11.41282        -0.000247      0.000275      0.000208
      4.95732     -3.78610     -9.24897         0.000383      0.000197     -0.000689
      2.26799     -5.57189     -8.26124         0.000161      0.000009     -0.000011
      0.87627     -5.44356     -4.71782        -0.000165     -0.000098     -0.000351
      3.12418     -4.75758    -10.22864         0.000212     -0.000398      0.000378
     -0.09468     -3.01831     -4.74171        -0.000033     -0.000127     -0.000095
     -0.10062     -6.38517     -2.59971         0.000331      0.000035      0.000019
      3.11165    -10.81447    -13.49895         0.000069      0.000165     -0.000522
      0.01703     -9.39298     -7.25970        -0.000185     -0.000627     -0.000132
     -0.03186     -4.20522    -12.90848        -0.000746     -0.000129      0.001462
      3.19636     -8.98150    -10.25454        -0.000644      0.000501      0.001405
      3.01080     -0.50937    -10.43021         0.000593      0.000029     -0.001311
 -----------------------------------------------------------------------------------
    total drift:                               -0.003877     -0.005559      0.001207
```

Strain 1 reversed is ε₁ = −1%.

```
point 1
DAV:  11    -0.397253932251E+03    0.13931E-05   -0.99549E-06  3376   0.109E-02
   1 F= -.39725393E+03 E0= -.39725393E+03  d E =-.489483E-48
  in kB       9.61686     3.03698     3.03870     1.03689     0.68105     1.43735
  largest force 275.0 meV/Å
point 2
DAV:  14    -0.397278307842E+03   -0.64231E-06   -0.21647E-06  1912   0.890E-03
   1 F= -.39727831E+03 E0= -.39727831E+03  d E =-.511778E-46
  in kB       0.71509    -0.41110    -0.49152     0.22459     0.14711     0.12034
  largest force 14.8 meV/Å
point 3
DAV:  11    -0.397278294670E+03    0.13920E-05   -0.13897E-06  1728   0.971E-03
   1 F= -.39727829E+03 E0= -.39727829E+03  d E =-.287854E-44
  in kB       0.84761    -0.74281    -0.81380     0.07704    -0.02082    -0.14887
  largest force 18.4 meV/Å
point 4
DAV:  10    -0.397278728413E+03    0.73627E-06   -0.75667E-06  2632   0.105E-02
   1 F= -.39727873E+03 E0= -.39727873E+03  d E =-.298676E-44
  in kB       0.88001    -0.54921    -0.66489     0.09129     0.03987    -0.06467
  largest force 6.3 meV/Å
point 5
DAV:  14    -0.397278718236E+03    0.30013E-07   -0.12553E-07  1728   0.309E-03
   1 F= -.39727872E+03 E0= -.39727872E+03  d E =-.220689E-44
  in kB       0.91280    -0.53409    -0.63197     0.10247     0.02774    -0.06686
  largest force 1.8 meV/Å
point 6
DAV:  14    -0.397278726137E+03    0.50568E-08   -0.31782E-08  1728   0.150E-03
   1 F= -.39727873E+03 E0= -.39727873E+03  d E =-.271055E-44
  in kB       0.91011    -0.54036    -0.63911     0.09523     0.02341    -0.06744
  largest force 2.3 meV/Å
point 7
DAV:  14    -0.397278726172E+03    0.92405E-09   -0.33213E-09  1704   0.215E-04
   1 F= -.39727873E+03 E0= -.39727873E+03  d E =-.272867E-44
  in kB       0.90758    -0.54273    -0.64136     0.09521     0.02344    -0.06740
  largest force 2.1 meV/Å
```

The last point's cell, positions and forces are:

```
  volume of cell :      907.17
      direct lattice vectors                 reciprocal lattice vectors
     6.210450600  0.004838500  0.008934900     0.161054039 -0.044612052 -0.000257157
    -2.996332200-10.817017600 -0.007996800     0.000071482 -0.092467011  0.000387974
    -0.037272600 -0.056700700-13.506780400     0.000106497  0.000025234 -0.074037289

 POSITION                                       TOTAL-FORCE (eV/Angst)
 -----------------------------------------------------------------------------------
      0.73595     -8.71309     -9.52459         0.000126      0.000004      0.000105
      5.09744     -1.04344     -4.34003        -0.000127     -0.000038      0.000050
     -0.92307    -10.14242     -5.29065        -0.000165      0.000018     -0.000069
      3.99961     -0.67998     -7.74620         0.000036     -0.000056     -0.000051
      4.22634     -0.82913     -0.97941        -0.000005      0.000204      0.000086
     -1.20341     -9.92258    -12.29468        -0.000021     -0.000147      0.000097
      0.96029     -2.62610     -6.69621         0.000169      0.000233      0.000181
      4.28745     -4.00946     -5.71578         0.000302     -0.000188     -0.000193
      3.76868     -3.91507    -12.40741        -0.000243      0.000376      0.000205
      1.74634     -2.77812    -10.08995        -0.000126      0.000121     -0.000038
     -1.95116    -10.35555     -8.44152         0.000282     -0.000023     -0.000187
     -1.06205     -7.34968     -7.20184        -0.000015     -0.000057     -0.000122
     -1.14645     -6.79125     -0.61543        -0.000102      0.000224     -0.000063
      0.97106     -8.34319     -2.94938        -0.000115     -0.000056      0.000247
      1.12160     -1.97499     -0.14435         0.000077      0.000283     -0.000162
      5.33221     -0.81715    -11.31093        -0.000214     -0.000152     -0.000025
      2.03087     -8.76456    -13.04850         0.000201     -0.000009      0.000125
     -2.16194    -10.04544     -1.97986        -0.000107      0.000064     -0.000012
      1.95279     -8.62619     -6.30926        -0.000175      0.000021      0.000348
      4.29238     -6.72655    -10.66671        -0.000098     -0.000097      0.000057
      1.72222     -5.40706     -1.48616        -0.000278      0.000071      0.000213
      4.23944     -6.92207     -3.81921         0.000138      0.000026     -0.000070
      1.77807     -2.52682     -3.46810        -0.000033      0.000277      0.000172
     -1.06821     -3.98989     -2.54107         0.000067     -0.000167      0.000113
      1.21826     -5.79731    -11.41766         0.000144     -0.000120     -0.000134
      4.86601     -3.78638     -9.20959        -0.000290     -0.000309      0.000531
      2.17143     -5.57659     -8.25721        -0.000467     -0.000408     -0.000110
      0.88700     -5.44111     -4.71626         0.000105      0.000207      0.000023
      3.05271     -4.76386    -10.21411        -0.000310      0.000029      0.000060
     -0.08654     -3.01804     -4.74038         0.000237      0.000112     -0.000132
     -0.10094     -6.38710     -2.60630         0.000042      0.000175      0.000312
      3.09205    -10.75064     -0.01193         0.000018     -0.000321      0.000041
      0.00967     -9.39034     -7.24309        -0.000020      0.000200     -0.000074
      0.00688     -4.21255    -12.96028         0.001305     -0.000985     -0.001359
      3.15884     -8.98762    -10.30132         0.000024      0.000286     -0.000794
      2.92230     -0.51620    -10.38885        -0.000364      0.000204      0.000629
 -----------------------------------------------------------------------------------
    total drift:                               -0.002182     -0.004690      0.005155
```

Strain 2 is ε₂ = 1%.

```
point 1
DAV:  11    -0.397254956987E+03   -0.54779E-06   -0.13499E-05  3576   0.137E-02
   1 F= -.39725496E+03 E0= -.39725496E+03  d E =-.263577E-54
  in kB      -6.03024   -12.15906    -4.94866     1.42335    -0.22774     0.13543
  largest force 307.5 meV/Å
point 2
DAV:  12    -0.397279227422E+03   -0.41727E-06   -0.25241E-06  1856   0.122E-02
   1 F= -.39727923E+03 E0= -.39727923E+03  d E =-.912335E-39
  in kB      -2.64951    -3.48943    -2.58317     0.00312     0.25268     0.09437
  largest force 7.9 meV/Å
point 3
DAV:   8    -0.397279363579E+03   -0.11144E-05   -0.55229E-06  2448   0.189E-02
   1 F= -.39727936E+03 E0= -.39727936E+03  d E =-.215649E-40
  in kB      -2.58053    -3.67136    -2.64833     0.00095     0.23865     0.09447
  largest force 15.1 meV/Å
point 4
DAV:  13    -0.397274320272E+03   -0.66325E-06   -0.28154E-06  1944   0.139E-02
   1 F= -.39727432E+03 E0= -.39727432E+03  d E =-.414886E-46
  in kB      -2.21207    -4.53555    -2.88996    -0.02365     0.06090     0.04090
  largest force 35.3 meV/Å
point 5
DAV:  14    -0.397279126314E+03   -0.23265E-06   -0.91277E-07  1728   0.607E-03
   1 F= -.39727913E+03 E0= -.39727913E+03  d E =-.370127E-41
  in kB      -2.52930    -3.85248    -2.68857    -0.00594     0.17747     0.08227
  largest force 14.6 meV/Å
point 6
DAV:  14    -0.397279360934E+03    0.41138E-07   -0.23837E-07  1728   0.345E-03
   1 F= -.39727936E+03 E0= -.39727936E+03  d E =-.210143E-40
  in kB      -2.57639    -3.77519    -2.66778    -0.00131     0.21472     0.08975
  largest force 7.7 meV/Å
point 7
DAV:  14    -0.397279384142E+03   -0.15571E-07   -0.63594E-08  1728   0.173E-03
   1 F= -.39727938E+03 E0= -.39727938E+03  d E =-.353813E-40
  in kB      -2.58660    -3.79423    -2.65622    -0.00548     0.21944     0.10061
  largest force 2.5 meV/Å
point 8
DAV:  14    -0.397279384162E+03    0.90222E-09   -0.35030E-09  1712   0.239E-04
   1 F= -.39727938E+03 E0= -.39727938E+03  d E =-.356076E-40
  in kB      -2.58481    -3.79228    -2.65453    -0.00558     0.21928     0.10058
  largest force 2.6 meV/Å
```

The last point's cell, positions and forces are:

```
  volume of cell :      925.49
      direct lattice vectors                 reciprocal lattice vectors
     6.273182400  0.004886900  0.008934900     0.159443499 -0.044170348 -0.000257158
    -3.026598200-10.925187800 -0.007996800     0.000070767 -0.091551496  0.000387974
    -0.037649100 -0.057267700-13.506780400     0.000105432  0.000024985 -0.074037289

 POSITION                                       TOTAL-FORCE (eV/Angst)
 -----------------------------------------------------------------------------------
      0.75377     -8.80837     -9.53982         0.000378     -0.000335     -0.000131
      5.14979     -1.08786     -4.33571        -0.000075     -0.000626     -0.000510
     -0.90916    -10.24857     -5.30767         0.000035      0.000156     -0.000097
      4.04134     -0.67288     -7.76437        -0.000011      0.001669      0.000526
      4.27684     -0.83830     -0.95469        -0.000122      0.000409     -0.000843
     -1.24418    -10.03093    -12.27331        -0.000949     -0.000797      0.001021
      0.95282     -2.66274     -6.69513        -0.000075     -0.000110      0.000441
      4.34140     -4.05066     -5.71603         0.000008      0.000420      0.000045
      3.81559     -3.96686    -12.42201         0.001369     -0.001717      0.000345
      1.79327     -2.81693    -10.09445         0.001075     -0.001601     -0.000150
     -1.94150    -10.45576     -8.46740         0.000903      0.000594     -0.000873
     -1.06329     -7.45595     -7.21462         0.000315     -0.002218      0.000377
     -1.15790     -6.85078     -0.61274        -0.000117      0.000089     -0.000406
      0.96988     -8.38875     -2.94676        -0.000044      0.001055      0.000546
      1.11757     -1.97962     -0.12826        -0.000964      0.000447      0.000419
      5.38429     -0.82299    -11.29210        -0.000810      0.000533     -0.000049
      2.04898     -8.87706    -13.02833        -0.000072     -0.001639     -0.000086
     -2.20737    -10.15288     -1.96105         0.000032     -0.000171      0.000926
      1.96395     -8.72115     -6.32915         0.000170     -0.000655      0.000498
      4.32508     -6.78222    -10.67724        -0.000757      0.000905      0.000597
      1.70772     -5.45105     -1.47841        -0.000048      0.000102     -0.000408
      4.29395     -6.97626     -3.81596         0.000241      0.001059     -0.000357
      1.77037     -2.56879     -3.46644        -0.000467     -0.001087     -0.000123
     -1.07837     -4.03824     -2.53871         0.000165     -0.000709     -0.001028
      1.24498     -5.83104    -11.42283        -0.000324      0.001734     -0.000436
      4.91530     -3.82974     -9.23379        -0.000126     -0.000561      0.000005
      2.22456     -5.62364     -8.26527        -0.000370      0.001062      0.000196
      0.87678     -5.48597     -4.71361        -0.000378      0.001032      0.000619
      3.09478     -4.80889    -10.22671        -0.000811      0.000053      0.000081
     -0.09406     -3.06162     -4.73909         0.000010     -0.000134      0.001111
     -0.11130     -6.43708     -2.59948         0.000293     -0.000401     -0.000782
      3.07519    -10.92005    -13.49775         0.000336      0.000933      0.000253
      0.02126     -9.49094     -7.26091        -0.000642      0.000315      0.000460
      0.01042     -4.22559    -12.93481         0.002101     -0.000190     -0.001576
      3.19402     -9.04866    -10.27876        -0.000311     -0.000781     -0.000891
      2.95514     -0.53528    -10.40759         0.000046      0.001166      0.000280
 -----------------------------------------------------------------------------------
    total drift:                                0.000192      0.003707     -0.002077
```

Strain 2 reversed is ε₂ = −1%.

```
point 1
DAV:  11    -0.397253109967E+03    0.69860E-06   -0.15639E-05  3760   0.117E-02
   1 F= -.39725311E+03 E0= -.39725311E+03  d E =-.155767E-41
  in kB       2.86102     9.87818     1.96003    -1.59194     0.55247    -0.07891
  largest force 330.0 meV/Å
point 2
DAV:  12    -0.397277735443E+03   -0.57098E-06   -0.15283E-06  1864   0.911E-03
   1 F= -.39727774E+03 E0= -.39727774E+03  d E =-.134795E-36
  in kB      -0.55511     1.02796    -0.36785    -0.10324     0.06965    -0.03559
  largest force 20.3 meV/Å
point 3
DAV:  11    -0.397277637969E+03   -0.46777E-07   -0.55792E-06  2264   0.889E-03
   1 F= -.39727764E+03 E0= -.39727764E+03  d E =-.280688E-37
  in kB      -0.96922     0.99818    -0.35668     0.12576    -0.06432    -0.00589
  largest force 15.9 meV/Å
point 4
DAV:  10    -0.397278170500E+03   -0.13696E-06   -0.23048E-06  1728   0.837E-03
   1 F= -.39727817E+03 E0= -.39727817E+03  d E =-.651737E-37
  in kB      -0.66941     1.08453    -0.28578     0.12056    -0.03406    -0.04453
  largest force 14.9 meV/Å
point 5
DAV:  14    -0.397278104586E+03    0.14375E-06   -0.25111E-07  1728   0.309E-03
   1 F= -.39727810E+03 E0= -.39727810E+03  d E =-.407063E-36
  in kB      -0.72294     1.08667    -0.28888     0.08509     0.00283     0.00316
  largest force 5.5 meV/Å
point 6
DAV:  14    -0.397278145441E+03    0.73887E-08   -0.91707E-08  1728   0.258E-03
   1 F= -.39727815E+03 E0= -.39727815E+03  d E =-.142480E-36
  in kB      -0.73589     1.06216    -0.28404     0.09622    -0.01478    -0.01066
  largest force 6.5 meV/Å
point 7
DAV:  14    -0.397278180129E+03    0.64865E-08   -0.11444E-07  1728   0.182E-03
   1 F= -.39727818E+03 E0= -.39727818E+03  d E =-.912856E-37
  in kB      -0.72949     1.02716    -0.31047     0.10057    -0.02305    -0.02901
  largest force 1.5 meV/Å
point 8
DAV:  14    -0.397278180096E+03    0.49076E-08   -0.55815E-09  1704   0.333E-04
   1 F= -.39727818E+03 E0= -.39727818E+03  d E =-.929449E-37
  in kB      -0.72351     1.03300    -0.30470     0.10048    -0.02313    -0.02872
  largest force 1.3 meV/Å
```

The last point's cell, positions and forces are:

```
  volume of cell :      907.17
      direct lattice vectors                 reciprocal lattice vectors
     6.273182400  0.004790100  0.008934900     0.159443499 -0.045062679 -0.000257157
    -3.026598200-10.708847400 -0.007996800     0.000070767 -0.093401021  0.000387974
    -0.037649100 -0.056133700-13.506780400     0.000105432  0.000025489 -0.074037289

 POSITION                                       TOTAL-FORCE (eV/Angst)
 -----------------------------------------------------------------------------------
      0.73430     -8.61932     -9.53152        -0.000658      0.000134      0.000206
      5.16349     -0.99908     -4.34536         0.000788     -0.000505     -0.000329
     -0.91988    -10.04282     -5.29074        -0.000271      0.000243     -0.000000
      4.03229     -0.68478     -7.75311        -0.000335      0.000487     -0.000138
      4.28180     -0.83357     -0.96617        -0.000043      0.000224      0.000838
     -1.22526     -9.82190    -12.30885         0.000244     -0.000430     -0.000121
      0.95575     -2.60059     -6.70426        -0.000085     -0.000223     -0.000137
      4.34055     -3.96247     -5.71018         0.000320      0.000076      0.000088
      3.78485     -3.86501    -12.41261        -0.000465      0.000104      0.000322
      1.77631     -2.73183    -10.07641         0.000227     -0.000420      0.000168
     -1.95821    -10.25089     -8.43373        -0.000210      0.000227      0.000141
     -1.05710     -7.24899     -7.20507         0.000954     -0.000024     -0.000097
     -1.14167     -6.71981     -0.60723         0.000168      0.000696     -0.000168
      0.96835     -8.29471     -2.94313        -0.001268     -0.000165      0.000256
      1.11891     -1.98215     -0.14649        -0.000924      0.000426     -0.000026
      5.40067     -0.81605    -11.30379         0.000442      0.000024     -0.000226
      2.06069     -8.66543    -13.04370         0.001140     -0.000115     -0.000145
     -2.20008     -9.94566     -1.98504        -0.000433     -0.000162     -0.000565
      1.95760     -8.53035     -6.31677        -0.000263     -0.000352     -0.000423
      4.32376     -6.67382    -10.68112        -0.001192     -0.000032     -0.000503
      1.73357     -5.36111     -1.49244         0.000303     -0.001047     -0.000510
      4.29849     -6.86779     -3.80617        -0.000074      0.000331      0.000110
      1.78519     -2.48516     -3.48138        -0.000083     -0.000224     -0.000190
     -1.06173     -3.93713     -2.54173         0.000047     -0.000525     -0.000130
      1.23517     -5.73946    -11.40452         0.000119      0.000486      0.001130
      4.91218     -3.74204     -9.22705         0.000045     -0.000566     -0.000363
      2.22177     -5.52790     -8.25193         0.000502     -0.000020     -0.000239
      0.88497     -5.39882     -4.71824        -0.000046      0.000732     -0.000211
      3.08490     -4.71267    -10.21510        -0.000410      0.000495     -0.000255
     -0.08767     -2.97646     -4.74347        -0.000432      0.000137      0.000221
     -0.09513     -6.33318     -2.60381         0.001008      0.000603      0.000186
      3.12733    -10.64696     -0.01300         0.000208     -0.000736      0.000247
      0.00824     -9.29279     -7.24410         0.000057      0.000115     -0.000287
     -0.03745     -4.18899    -12.92732         0.000010      0.000374      0.000668
      3.16612     -8.91530    -10.27979         0.000614     -0.000217      0.000303
      2.97652     -0.49325    -10.41889        -0.000003     -0.000151      0.000180
 -----------------------------------------------------------------------------------
    total drift:                               -0.002410     -0.002011     -0.000114
```

Strain 3 is ε₃ = 1%.

```
point 1
DAV:  12    -0.397254926269E+03    0.13542E-05   -0.23466E-06  2024   0.881E-03
   1 F= -.39725493E+03 E0= -.39725493E+03  d E =-.316598E-39
  in kB      -6.04298    -4.87662   -12.06471    -0.74024     0.84705     0.93145
  largest force 301.5 meV/Å
point 2
DAV:  11    -0.397278052711E+03   -0.19902E-06   -0.29419E-06  1912   0.724E-03
   1 F= -.39727805E+03 E0= -.39727805E+03  d E =-.132563E-36
  in kB      -2.57160    -2.56077    -3.81756     0.03128    -0.20087     0.11410
  largest force 9.8 meV/Å
point 3
DAV:   9    -0.397278080966E+03    0.10334E-05   -0.35563E-06  1856   0.172E-02
   1 F= -.39727808E+03 E0= -.39727808E+03  d E =-.483364E-36
  in kB      -2.44947    -2.60712    -4.10695     0.08406    -0.20178     0.07356
  largest force 10.8 meV/Å
point 4
DAV:   8    -0.397278133981E+03   -0.62370E-06   -0.28622E-06  2088   0.120E-02
   1 F= -.39727813E+03 E0= -.39727813E+03  d E =-.214795E-35
  in kB      -2.53104    -2.61847    -4.13123     0.07708    -0.14455     0.10651
  largest force 4.9 meV/Å
point 5
DAV:  14    -0.397278142233E+03   -0.78944E-09   -0.12024E-07  1728   0.225E-03
   1 F= -.39727814E+03 E0= -.39727814E+03  d E =-.130150E-35
  in kB      -2.52279    -2.62278    -4.04850     0.05941    -0.16846     0.11109
  largest force 2.0 meV/Å
point 6
DAV:  14    -0.397278142213E+03    0.27248E-08   -0.81928E-09  1720   0.285E-04
   1 F= -.39727814E+03 E0= -.39727814E+03  d E =-.137764E-35
  in kB      -2.51496    -2.61507    -4.04033     0.05936    -0.16837     0.11109
  largest force 1.4 meV/Å
```

The last point's cell, positions and forces are:

```
  volume of cell :      925.49
      direct lattice vectors                 reciprocal lattice vectors
     6.273182400  0.004838500  0.009024200     0.159443499 -0.044612052 -0.000254611
    -3.026598200-10.817017600 -0.008076800     0.000070767 -0.092467011  0.000384133
    -0.037649100 -0.056700700-13.641848200     0.000105431  0.000025235 -0.073304246

 POSITION                                       TOTAL-FORCE (eV/Angst)
 -----------------------------------------------------------------------------------
      0.75018     -8.71784     -9.62122         0.000255     -0.000255     -0.000352
      5.15137     -1.04529     -4.38240         0.000573     -0.000321      0.000201
     -0.91799    -10.14259     -5.37893         0.000527      0.000417      0.000327
      4.03716     -0.67964     -7.83798        -0.000059      0.000100     -0.000099
      4.28176     -0.83718     -0.95700         0.000002     -0.000347     -0.000367
     -1.23789     -9.92931    -12.40995        -0.000353      0.000090      0.000461
      0.95859     -2.63452     -6.74124        -0.000269      0.000172      0.000329
      4.34644     -4.01142     -5.76019         0.000048      0.000261     -0.000025
      3.80988     -3.91981    -12.52474        -0.000481     -0.000869     -0.001010
      1.79563     -2.76918    -10.19082        -0.000041      0.000278      0.000083
     -1.94709    -10.35304     -8.54093         0.000137      0.000127      0.000061
     -1.05919     -7.35349     -7.29459         0.000041      0.000062      0.000305
     -1.15895     -6.77864     -0.63633         0.000086      0.000202     -0.000504
      0.96852     -8.33439     -2.97347        -0.000167      0.000302     -0.000291
      1.11340     -1.98486     -0.12986         0.000577      0.000037     -0.000520
      5.38694     -0.81504    -11.42221         0.000217      0.000637      0.000821
      2.05332     -8.77152    -13.16613         0.000072     -0.000043      0.000113
     -2.19981    -10.05044     -1.96488        -0.000128      0.000018     -0.000384
      1.95766     -8.62430     -6.40097        -0.000113      0.000079      0.000271
      4.31965     -6.73430    -10.78842         0.000559     -0.000174     -0.000179
      1.70975     -5.39934     -1.50113        -0.000781     -0.000077      0.000471
      4.29698     -6.92529     -3.84380         0.000347      0.000060     -0.000365
      1.77047     -2.51957     -3.50695        -0.000608     -0.000056      0.000128
     -1.07543     -3.98586     -2.58011        -0.000161     -0.000207      0.000156
      1.24111     -5.78130    -11.52343         0.000530     -0.000503     -0.000777
      4.91944     -3.79259     -9.33238         0.000163     -0.000115      0.000125
      2.22278     -5.57354     -8.36642         0.000185      0.000036      0.000544
      0.88345     -5.43985     -4.74237        -0.000150     -0.000322     -0.000119
      3.09413     -4.76039    -10.32775         0.000068     -0.000656      0.000037
     -0.09039     -3.01906     -4.78326        -0.000258      0.000448     -0.000515
     -0.10935     -6.37957     -2.62764        -0.000157     -0.000346     -0.000251
      3.08194    -10.81121    -13.63616        -0.000248     -0.001133     -0.000407
      0.01463     -9.39406     -7.33327         0.000160      0.000790      0.000932
     -0.00595     -4.22078    -13.06189        -0.000216      0.000664     -0.000563
      3.18228     -8.99763    -10.38899        -0.000699      0.000821      0.000150
      2.96651     -0.49742    -10.50957         0.000339     -0.000179      0.001213
 -----------------------------------------------------------------------------------
    total drift:                                0.001329     -0.004706      0.000906
```

Strain 3 reversed is ε₃ = −1%.

```
point 1
DAV:  11    -0.397253547407E+03    0.43070E-06   -0.12628E-05  3576   0.120E-02
   1 F= -.39725355E+03 E0= -.39725355E+03  d E =-.254444E-52
  in kB       2.89869     1.99868     9.76248     0.90967    -0.75719    -1.02584
  largest force 323.9 meV/Å
point 2
DAV:  10    -0.397277040152E+03   -0.68819E-06   -0.58800E-06  2224   0.232E-02
   1 F= -.39727704E+03 E0= -.39727704E+03  d E =-.614058E-46
  in kB      -0.60889    -0.34471     1.45228     0.11084     0.39099    -0.17639
  largest force 16.6 meV/Å
point 3
DAV:   8    -0.397277103577E+03   -0.17138E-05   -0.11377E-05  2736   0.126E-02
   1 F= -.39727710E+03 E0= -.39727710E+03  d E =-.826310E-46
  in kB      -0.92258    -0.28511     1.32729    -0.03384     0.43962    -0.01933
  largest force 5.5 meV/Å
point 4
DAV:   8    -0.397277283762E+03   -0.22915E-06   -0.11600E-06  1728   0.853E-03
   1 F= -.39727728E+03 E0= -.39727728E+03  d E =-.281185E-45
  in kB      -0.78671    -0.25009     1.39578    -0.00296     0.45590    -0.03900
  largest force 2.5 meV/Å
point 5
DAV:  14    -0.397277269654E+03   -0.12175E-06   -0.22884E-07  1728   0.245E-03
   1 F= -.39727727E+03 E0= -.39727727E+03  d E =-.173178E-44
  in kB      -0.77446    -0.30257     1.37831    -0.00462     0.48175    -0.03779
  largest force 3.3 meV/Å
point 6
DAV:  14    -0.397277288522E+03   -0.21904E-07   -0.10268E-07  1728   0.229E-03
   1 F= -.39727729E+03 E0= -.39727729E+03  d E =-.803101E-45
  in kB      -0.77411    -0.27517     1.38577    -0.00474     0.46692    -0.03740
  largest force 2.4 meV/Å
point 7
DAV:  14    -0.397277288487E+03    0.30777E-08   -0.58507E-09  1728   0.255E-04
   1 F= -.39727729E+03 E0= -.39727729E+03  d E =-.813097E-45
  in kB      -0.77163    -0.27269     1.38724    -0.00440     0.46639    -0.03732
  largest force 1.5 meV/Å
```

The last point's cell, positions and forces are:

```
  volume of cell :      907.17
      direct lattice vectors                 reciprocal lattice vectors
     6.273182400  0.004838500  0.008845600     0.159443499 -0.044612052 -0.000259755
    -3.026598200-10.817017600 -0.007916800     0.000070767 -0.092467011  0.000391893
    -0.037649100 -0.056700700-13.371712600     0.000105433  0.000025234 -0.074785140

 POSITION                                       TOTAL-FORCE (eV/Angst)
 -----------------------------------------------------------------------------------
      0.73753     -8.70897     -9.45005        -0.000054     -0.000279      0.000020
      5.16440     -1.03845     -4.29916        -0.000186      0.000026     -0.000021
     -0.91157    -10.15312     -5.22135        -0.000242     -0.000085      0.000238
      4.03712     -0.67950     -7.68061         0.000032     -0.000036      0.000062
      4.27428     -0.83261     -0.96362        -0.000010      0.000038     -0.000055
     -1.23352     -9.92047    -12.17300         0.000094     -0.000041      0.000255
      0.95088     -2.62837     -6.65591         0.000164      0.000197     -0.000091
      4.33596     -4.00016     -5.66310         0.000028     -0.000163     -0.000154
      3.79639     -3.91365    -12.30973         0.000157      0.000017     -0.000068
      1.77680     -2.77843     -9.98482         0.000123      0.000068      0.000123
     -1.95233    -10.35638     -8.36249        -0.000176     -0.000134     -0.000087
     -1.06350     -7.35505     -7.12467         0.000013      0.000027      0.000043
     -1.14168     -6.79090     -0.58424        -0.000188     -0.000198      0.000107
      0.96472     -8.35298     -2.91509         0.000214      0.000055      0.000226
      1.12126     -1.97499     -0.14322         0.000007     -0.000002      0.000068
      5.39641     -0.82219    -11.17318        -0.000017     -0.000013      0.000279
      2.05404     -8.76954    -12.90546        -0.000117     -0.000114      0.000031
     -2.21028    -10.04514     -1.97998         0.000196     -0.000086      0.000051
      1.96301     -8.62860     -6.24552         0.000018     -0.000043      0.000254
      4.32973     -6.72226    -10.56731         0.000131     -0.000277     -0.000038
      1.73247     -5.41644     -1.47072        -0.000061      0.000107      0.000365
      4.29293     -6.91729     -3.77762         0.000067     -0.000304     -0.000100
      1.78641     -2.53549     -3.43929         0.000043      0.000246      0.000128
     -1.06331     -3.98856     -2.49882        -0.000147      0.000076      0.000019
      1.24094     -5.79040    -11.30225        -0.000114     -0.000094      0.000013
      4.91030     -3.77857     -9.12840         0.000143     -0.000056      0.000121
      2.22431     -5.57515     -8.15103        -0.000082      0.000006      0.000314
      0.87736     -5.44533     -4.68842         0.000178      0.000014     -0.000061
      3.08803     -4.75995    -10.11457         0.000142      0.000568     -0.000126
     -0.09094     -3.01724     -4.69698        -0.000055     -0.000099      0.000148
     -0.09794     -6.39220     -2.57666        -0.000073      0.000030      0.000083
      3.11813    -10.75407     -0.00888        -0.000278     -0.000043     -0.000016
      0.01451     -9.39197     -7.17274         0.000482      0.000513      0.000003
     -0.01408     -4.20011    -12.80573        -0.000108      0.000481     -0.000418
      3.17697     -8.96790    -10.17106        -0.000438      0.000039     -0.000316
      2.96384     -0.52511    -10.31716         0.000114     -0.000445     -0.001402
 -----------------------------------------------------------------------------------
    total drift:                                0.000656     -0.004670     -0.000981
```

Strain 4 is ε₄ = 1.5%.

```
point 1
DAV:  12    -0.397267792996E+03   -0.35737E-06   -0.21484E-06  1968   0.114E-02
   1 F= -.39726779E+03 E0= -.39726779E+03  d E =-.220066E-71
  in kB      -2.44857    -2.01465    -0.30171     0.13632    -4.24475    -1.29939
  largest force 151.7 meV/Å
point 2
DAV:  12    -0.397280716064E+03   -0.45152E-06   -0.29096E-06  1912   0.197E-02
   1 F= -.39728072E+03 E0= -.39728072E+03  d E =-.264337E-58
  in kB      -1.67865    -1.25875    -1.86798     0.20239    -0.97495    -0.02928
  largest force 25.3 meV/Å
point 3
DAV:  11    -0.397279947165E+03   -0.14943E-05   -0.60226E-06  2200   0.166E-02
   1 F= -.39727995E+03 E0= -.39727995E+03  d E =-.202794E-52
  in kB      -1.25066    -1.08339    -2.15377     0.08888    -1.22252     0.22734
  largest force 14.0 meV/Å
point 4
DAV:  12    -0.397280914046E+03    0.19616E-06   -0.16329E-06  1872   0.808E-03
   1 F= -.39728091E+03 E0= -.39728091E+03  d E =-.524001E-44
  in kB      -1.56784    -1.24798    -1.98011     0.15710    -1.22877     0.05453
  largest force 29.2 meV/Å
point 5
DAV:  14    -0.397280676852E+03    0.15783E-06   -0.26615E-07  1728   0.380E-03
   1 F= -.39728068E+03 E0= -.39728068E+03  d E =-.257913E-39
  in kB      -1.40909    -1.20904    -2.04715     0.13137    -1.32343     0.12487
  largest force 12.0 meV/Å
point 6
DAV:  14    -0.397280890139E+03    0.86766E-08   -0.23990E-07  1728   0.377E-03
   1 F= -.39728089E+03 E0= -.39728089E+03  d E =-.614390E-38
  in kB      -1.51897    -1.22376    -1.98365     0.15258    -1.22355     0.08030
  largest force 13.5 meV/Å
point 7
DAV:  14    -0.397280939308E+03   -0.32866E-06   -0.25151E-07  1728   0.590E-03
   1 F= -.39728094E+03 E0= -.39728094E+03  d E =-.161948E-37
  in kB      -1.55083    -1.21296    -1.99777     0.15317    -1.19021     0.08739
  largest force 4.9 meV/Å
point 8
DAV:  14    -0.397280942744E+03   -0.95934E-07   -0.33857E-07  1720   0.343E-03
   1 F= -.39728094E+03 E0= -.39728094E+03  d E =-.130328E-37
  in kB      -1.55369    -1.21757    -1.98620     0.15789    -1.20027     0.07062
  largest force 7.6 meV/Å
point 9
DAV:  14    -0.397280951670E+03   -0.12929E-07   -0.15410E-07  1688   0.278E-03
   1 F= -.39728095E+03 E0= -.39728095E+03  d E =-.195929E-37
  in kB      -1.55281    -1.20940    -1.98488     0.16011    -1.19671     0.07583
  largest force 7.1 meV/Å
point 10
DAV:  14    -0.397280951199E+03   -0.89931E-08   -0.30859E-08  1728   0.128E-03
   1 F= -.39728095E+03 E0= -.39728095E+03  d E =-.164389E-37
  in kB      -1.55517    -1.20990    -1.98075     0.15518    -1.18688     0.07759
  largest force 3.4 meV/Å
point 11
DAV:  14    -0.397280951198E+03    0.66939E-09   -0.83268E-09  1584   0.275E-04
   1 F= -.39728095E+03 E0= -.39728095E+03  d E =-.163880E-37
  in kB      -1.55140    -1.20637    -1.97733     0.15506    -1.18713     0.07736
  largest force 3.0 meV/Å
```

The last point's cell, positions and forces are:

```
  volume of cell :      916.28
      direct lattice vectors                 reciprocal lattice vectors
     6.273182400  0.004905500  0.008971200     0.159443499 -0.044612633  0.000077437
    -3.026598200-10.817077600 -0.089124400     0.000070767 -0.092475122  0.001081538
    -0.037649100 -0.158001600-13.507205700     0.000105432  0.000580546 -0.074041643

 POSITION                                       TOTAL-FORCE (eV/Angst)
 -----------------------------------------------------------------------------------
      0.74584     -8.77839     -9.60467         0.000077     -0.000215     -0.000037
      5.16853     -1.06246     -4.35365         0.000373      0.000247     -0.000011
     -0.91299    -10.19732     -5.36710        -0.000090      0.000333      0.000229
      4.03350     -0.73982     -7.74845        -0.000422     -0.000323      0.000179
      4.27349     -0.82677     -0.96221        -0.000006     -0.000043      0.000190
     -1.23571    -10.02754    -12.36925         0.000229     -0.000069      0.000196
      0.95995     -2.66255     -6.72466         0.000157     -0.000149      0.000254
      4.33979     -4.01819     -5.74099        -0.000088      0.000117      0.000056
      3.80456     -4.00284    -12.45717        -0.000003      0.000091      0.000145
      1.79342     -2.85065    -10.12299         0.000199      0.000171      0.000283
     -1.95117    -10.40514     -8.51801        -0.000314      0.000518      0.000279
     -1.04889     -7.40399     -7.27156         0.000351      0.000395      0.000296
     -1.15518     -6.80703     -0.65477        -0.000400      0.000513     -0.000281
      0.95869     -8.37132     -2.99979        -0.000523     -0.000456      0.000150
      1.11109     -1.97898     -0.14352         0.000085      0.000160     -0.000446
      5.38784     -0.91478    -11.29581         0.000256     -0.000238      0.000070
      2.05542     -8.86784    -13.10812         0.000142      0.000026      0.000556
     -2.20920    -10.04599     -2.05042        -0.000147      0.000277      0.000150
      1.96575     -8.68937     -6.38997         0.000130     -0.000286      0.000176
      4.32510     -6.80864    -10.71603         0.000005     -0.000169     -0.000241
      1.71821     -5.43927     -1.52675         0.000105     -0.000212      0.000195
      4.29100     -6.94022     -3.85976        -0.000186      0.000118     -0.000188
      1.77987     -2.55957     -3.49311         0.000179     -0.000075      0.000031
     -1.07192     -4.01300     -2.57165         0.000164      0.000110      0.000135
      1.24372     -5.86641    -11.44856        -0.000012      0.000188     -0.000045
      4.92026     -3.86868     -9.26620        -0.000003      0.000053      0.000047
      2.22448     -5.64579     -8.29336        -0.000022     -0.000017     -0.000222
      0.87805     -5.46659     -4.75452        -0.000012     -0.000030     -0.000099
      3.09368     -4.83833    -10.25807        -0.000207      0.000050      0.000153
     -0.08838     -3.04005     -4.76628         0.000304      0.000080      0.000103
     -0.10749     -6.41386     -2.64768        -0.000149     -0.000121      0.000246
      3.07828    -10.91341    -13.58646         0.000203      0.000005      0.000188
      0.01694     -9.44648     -7.32138        -0.000409     -0.000116      0.000176
     -0.01894     -4.33241    -13.00341        -0.000415     -0.002013     -0.002178
      3.17406     -9.07268    -10.37550         0.000217      0.000669     -0.001442
      2.97029     -0.57770    -10.38402         0.000234      0.000411      0.000707
 -----------------------------------------------------------------------------------
    total drift:                               -0.000040     -0.000050      0.002496
```

Strain 4 reversed is ε₄ = −1.5%.

```
point 1
DAV:  11    -0.397265985309E+03   -0.10617E-05   -0.16319E-05  3912   0.151E-02
   1 F= -.39726599E+03 E0= -.39726599E+03  d E =-.534131E-49
  in kB      -0.91187    -0.87536    -2.73482    -0.04798     4.43769     1.36501
  largest force 145.1 meV/Å
point 2
DAV:  14    -0.397278737868E+03   -0.42264E-06   -0.68990E-06  2552   0.158E-02
   1 F= -.39727874E+03 E0= -.39727874E+03  d E =-.359230E-47
  in kB      -1.82144    -1.57268    -1.07214    -0.13733     1.25960     0.10601
  largest force 14.6 meV/Å
point 3
DAV:   9    -0.397278722546E+03    0.51756E-06   -0.10388E-05  3136   0.252E-02
   1 F= -.39727872E+03 E0= -.39727872E+03  d E =-.262395E-44
  in kB      -1.84673    -1.68021    -0.98068    -0.03042     1.49938    -0.04316
  largest force 24.8 meV/Å
point 4
DAV:   9    -0.397278931060E+03   -0.48771E-06   -0.10592E-05  3272   0.194E-02
   1 F= -.39727893E+03 E0= -.39727893E+03  d E =-.157226E-42
  in kB      -1.80778    -1.60635    -1.04648    -0.07247     1.48828     0.01548
  largest force 16.4 meV/Å
point 5
DAV:  14    -0.397278921545E+03   -0.14552E-10   -0.93000E-08  1728   0.203E-03
   1 F= -.39727892E+03 E0= -.39727892E+03  d E =-.865438E-41
  in kB      -1.81297    -1.59292    -1.03347    -0.08999     1.42540     0.03258
  largest force 2.7 meV/Å
point 6
DAV:  14    -0.397278943028E+03   -0.41982E-08   -0.56048E-08  1728   0.163E-03
   1 F= -.39727894E+03 E0= -.39727894E+03  d E =-.776763E-41
  in kB      -1.79937    -1.61167    -1.03382    -0.07472     1.43607     0.01504
  largest force 3.9 meV/Å
point 7
DAV:  14    -0.397278952158E+03    0.17837E-07   -0.61930E-08  1728   0.188E-03
   1 F= -.39727895E+03 E0= -.39727895E+03  d E =-.581264E-41
  in kB      -1.79593    -1.61340    -1.03085    -0.07305     1.43494     0.00756
  largest force 2.6 meV/Å
point 8
DAV:  14    -0.397278952156E+03   -0.98589E-09   -0.27317E-09  1680   0.205E-04
   1 F= -.39727895E+03 E0= -.39727895E+03  d E =-.587004E-41
  in kB      -1.79734    -1.61494    -1.03218    -0.07300     1.43484     0.00766
  largest force 2.4 meV/Å
```

The last point's cell, positions and forces are:

```
  volume of cell :      916.28
      direct lattice vectors                 reciprocal lattice vectors
     6.273182400  0.004771500  0.008898600     0.159443499 -0.044616490 -0.000591781
    -3.026598200-10.816957600  0.073130800     0.000070767 -0.092469303 -0.000305546
    -0.037649100  0.044600200-13.506355100     0.000105432 -0.000530075 -0.074041265

 POSITION                                       TOTAL-FORCE (eV/Angst)
 -----------------------------------------------------------------------------------
      0.74076     -8.64771     -9.46591         0.000107      0.000053     -0.000067
      5.14888     -1.02123     -4.32520        -0.000652     -0.000368      0.000013
     -0.91403    -10.09505     -5.22999        -0.000254     -0.000302      0.000019
      4.04333     -0.61666     -7.76790         0.000182      0.000211     -0.000275
      4.28412     -0.84376     -0.95753         0.000232     -0.000205     -0.000028
     -1.23483     -9.82582    -12.21089        -0.000240      0.000244      0.000475
      0.94909     -2.59949     -6.67427         0.000238      0.000057     -0.000205
      4.34145     -3.98975     -5.68512         0.000137     -0.000682     -0.000022
      3.79797     -3.83158    -12.37893         0.000388     -0.000095     -0.000019
      1.77920     -2.69739    -10.04994        -0.000252      0.000009     -0.000035
     -1.94719    -10.30443     -8.38110         0.000289     -0.000471     -0.000198
     -1.07371     -7.30294     -7.14711        -0.000444     -0.000266      0.000027
     -1.14391     -6.76314     -0.56710        -0.000059     -0.000511     -0.000018
      0.97654     -8.31512     -2.89216         0.000483      0.000373     -0.000075
      1.12440     -1.98211     -0.13092        -0.000133      0.000245      0.000257
      5.39603     -0.72288    -11.29884        -0.000263     -0.000015      0.000291
      2.05349     -8.67380    -12.96338        -0.000166     -0.000624      0.000130
     -2.19883    -10.05159     -1.89448         0.000221      0.000227     -0.000194
      1.95623     -8.55944     -6.25659        -0.000026      0.000114      0.000168
      4.31945     -6.65079    -10.64498        -0.000016      0.000254      0.000025
      1.72387     -5.37570     -1.44748         0.000033      0.000320     -0.000371
      4.29939     -6.90269     -3.76345         0.000219     -0.000106     -0.000173
      1.77776     -2.49723     -3.45466        -0.000038      0.000106     -0.000088
     -1.06751     -3.96230     -2.50954        -0.000061      0.000072     -0.000162
      1.23381     -5.70262    -11.37962         0.000276      0.000177      0.000214
      4.90903     -3.70776     -9.19610        -0.000146      0.000014      0.000157
      2.22111     -5.50555     -8.22543        -0.000305      0.000031      0.000257
      0.88156     -5.41834     -4.67966         0.000173      0.000055     -0.000183
      3.08594     -4.68406    -10.18581        -0.000270     -0.000331     -0.000728
     -0.09275     -2.99629     -4.71547         0.000032      0.000361      0.000002
     -0.09927     -6.35793     -2.55820         0.000135      0.000017      0.000285
      3.12338    -10.75338      0.07662        -0.000106     -0.000370     -0.001046
      0.01344     -9.33712     -7.18236         0.000346     -0.000081      0.000379
     -0.00561     -4.08233    -12.86347         0.000596      0.001005      0.002076
      3.18525     -8.89420    -10.17619        -0.000470      0.000059      0.000554
      2.96176     -0.44686    -10.43658        -0.000188      0.000423     -0.001440
 -----------------------------------------------------------------------------------
    total drift:                                0.000120     -0.002795      0.007058
```

Strain 5 is ε₅ = 1.5%.

```
point 1
DAV:  12    -0.397260394704E+03   -0.50836E-06   -0.17372E-06  1928   0.117E-02
   1 F= -.39726039E+03 E0= -.39726039E+03  d E =-.176795E-56
  in kB      -3.53846    -1.30329     0.05319    -0.62832    -1.19881    -5.90179
  largest force 223.6 meV/Å
point 2
DAV:  12    -0.397282394366E+03   -0.64026E-06   -0.14198E-06  1792   0.853E-03
   1 F= -.39728239E+03 E0= -.39728239E+03  d E =-.202372E-43
  in kB      -1.66034    -1.36564    -1.17923     0.14651     0.07215    -0.64584
  largest force 29.6 meV/Å
point 3
DAV:  11    -0.397281936484E+03   -0.76808E-06   -0.42592E-06  2256   0.849E-03
   1 F= -.39728194E+03 E0= -.39728194E+03  d E =-.663746E-41
  in kB      -1.32289    -1.53917    -1.54155     0.34893     0.25931    -0.76276
  largest force 38.0 meV/Å
point 4
DAV:  10    -0.397282602546E+03    0.17759E-05   -0.47720E-06  2336   0.161E-02
   1 F= -.39728260E+03 E0= -.39728260E+03  d E =-.113056E-38
  in kB      -1.55599    -1.39297    -1.41418     0.22311     0.17273    -0.80192
  largest force 10.2 meV/Å
point 5
DAV:  14    -0.397282480114E+03   -0.35470E-08   -0.12358E-07  1728   0.268E-03
   1 F= -.39728248E+03 E0= -.39728248E+03  d E =-.274479E-39
  in kB      -1.47112    -1.49380    -1.52688     0.23268     0.19103    -0.80192
  largest force 11.3 meV/Å
point 6
DAV:  14    -0.397282625544E+03    0.43729E-08   -0.12267E-07  1728   0.214E-03
   1 F= -.39728263E+03 E0= -.39728263E+03  d E =-.134156E-38
  in kB      -1.51145    -1.40035    -1.40138     0.22550     0.17589    -0.77384
  largest force 8.0 meV/Å
point 7
DAV:  14    -0.397282647132E+03   -0.13530E-07   -0.80601E-08  1728   0.186E-03
   1 F= -.39728265E+03 E0= -.39728265E+03  d E =-.577091E-39
  in kB      -1.52908    -1.41247    -1.41969     0.22516     0.17480    -0.74430
  largest force 1.2 meV/Å
point 8
DAV:  14    -0.397282647191E+03    0.47294E-10   -0.12056E-09  1680   0.253E-04
   1 F= -.39728265E+03 E0= -.39728265E+03  d E =-.580505E-39
  in kB      -1.52747    -1.41082    -1.41808     0.22516     0.17493    -0.74439
  largest force 1.3 meV/Å
```

The last point's cell, positions and forces are:

```
  volume of cell :      916.28
      direct lattice vectors                 reciprocal lattice vectors
     6.273249400  0.004838500  0.055983800     0.159454398 -0.044612052 -0.001453066
    -3.026658200-10.817017600 -0.030696300     0.000067861 -0.092467011  0.000387465
    -0.138950000 -0.056700700-13.507062800     0.000660749  0.000025234 -0.074042244

 POSITION                                       TOTAL-FORCE (eV/Angst)
 -----------------------------------------------------------------------------------
      0.67407     -8.71236     -9.53978        -0.000169     -0.000857     -0.000152
      5.10986     -1.04251     -4.29674        -0.000488     -0.000351     -0.000323
     -0.97830    -10.13871     -5.30076        -0.000601      0.000634     -0.000053
      3.97159     -0.67399     -7.73099        -0.000131      0.000010      0.000427
      4.29258     -0.84419     -0.90691         0.000144     -0.000252      0.000025
     -1.32413     -9.92337    -12.30915         0.000149      0.000591     -0.000339
      0.90976     -2.62799     -6.69865        -0.000117     -0.000081      0.000963
      4.30417     -4.01362     -5.66579        -0.000492     -0.000148      0.000231
      3.72929     -3.91662    -12.39279         0.001086     -0.000749      0.000033
      1.70743     -2.77029    -10.07246         0.000223     -0.000098     -0.000093
     -2.01538    -10.35222     -8.45557        -0.000090     -0.000243      0.000603
     -1.12913     -7.34981     -7.21562        -0.000038     -0.000009     -0.000228
     -1.16506     -6.79148     -0.61398        -0.000400     -0.000303     -0.000559
      0.95239     -8.34514     -2.94571         0.000733      0.000438      0.000067
      1.13531     -1.98138     -0.12860         0.000459      0.000219      0.000031
      5.30904     -0.81857    -11.24542        -0.000156      0.000413     -0.000412
      1.96471     -8.77439    -13.01847        -0.000147      0.000341     -0.000707
     -2.19491    -10.05713     -1.99468         0.000903     -0.000674      0.000352
      1.89444     -8.61656     -6.32664         0.000091      0.000382     -0.000135
      4.24773     -6.72639    -10.64512         0.000127      0.000069      0.000235
      1.70015     -5.40578     -1.48800        -0.000117      0.000643     -0.000287
      4.27450     -6.92961     -3.76474         0.000387     -0.000296     -0.000027
      1.73588     -2.52125     -3.47538        -0.000199      0.000047     -0.000053
     -1.09929     -3.99316     -2.54052        -0.000141      0.000280     -0.000263
      1.16731     -5.78357    -11.39774         0.000210     -0.000340      0.000259
      4.83171     -3.78308     -9.19931        -0.000191      0.000346      0.000114
      2.13701     -5.57049     -8.23812        -0.000053      0.000444     -0.000411
      0.85219     -5.44069     -4.71843         0.000257     -0.000478      0.000588
      3.01162     -4.75731    -10.19768        -0.000187     -0.000341     -0.000064
     -0.13340     -3.01705     -4.73967        -0.000425      0.000181     -0.000415
     -0.12411     -6.38959     -2.60708        -0.000678      0.000173     -0.000304
      2.99238    -10.81516    -13.48142        -0.000495      0.000165     -0.000468
     -0.04937     -9.38766     -7.25464        -0.000372     -0.000198      0.000302
     -0.08198     -4.22268    -12.93605         0.000306     -0.000235      0.001167
      3.11770     -8.98887    -10.24661         0.000778      0.000099      0.000044
      2.87438     -0.50158    -10.39793        -0.000167      0.000179     -0.000149
 -----------------------------------------------------------------------------------
    total drift:                               -0.004323     -0.006180      0.000196
```

Strain 5 reversed is ε₅ = −1.5%.

```
point 1
DAV:  12    -0.397259251029E+03   -0.30536E-06   -0.19816E-06  1920   0.114E-02
   1 F= -.39725925E+03 E0= -.39725925E+03  d E =-.194726E-46
  in kB       0.37590    -1.62376    -2.88254     0.82041     1.45923     6.03272
  largest force 221.9 meV/Å
point 2
DAV:  12    -0.397281392548E+03   -0.48423E-06   -0.16842E-06  1872   0.812E-03
   1 F= -.39728139E+03 E0= -.39728139E+03  d E =-.374350E-41
  in kB      -1.61172    -1.56581    -1.66009     0.05048     0.22525     0.80727
  largest force 18.4 meV/Å
point 3
DAV:  11    -0.397281033502E+03    0.13517E-05   -0.20859E-06  1792   0.154E-02
   1 F= -.39728103E+03 E0= -.39728103E+03  d E =-.126999E-39
  in kB      -1.92007    -1.52539    -1.48701    -0.23832    -0.03951     0.89870
  largest force 20.7 meV/Å
point 4
DAV:  10    -0.397281562295E+03   -0.77205E-06   -0.33412E-06  1784   0.109E-02
   1 F= -.39728156E+03 E0= -.39728156E+03  d E =-.222249E-39
  in kB      -1.79192    -1.54947    -1.57684    -0.12032     0.11073     0.90417
  largest force 11.8 meV/Å
point 5
DAV:  14    -0.397281439300E+03    0.10416E-06   -0.33359E-07  1728   0.443E-03
   1 F= -.39728144E+03 E0= -.39728144E+03  d E =-.261520E-39
  in kB      -1.97421    -1.58686    -1.62957    -0.22638     0.01416     0.91763
  largest force 17.5 meV/Å
point 6
DAV:  14    -0.397281570860E+03    0.17390E-07   -0.25119E-07  1728   0.380E-03
   1 F= -.39728157E+03 E0= -.39728157E+03  d E =-.260057E-39
  in kB      -1.82523    -1.56559    -1.59870    -0.13519     0.09012     0.88066
  largest force 6.9 meV/Å
point 7
DAV:  14    -0.397281602025E+03    0.97971E-08   -0.52828E-08  1728   0.175E-03
   1 F= -.39728160E+03 E0= -.39728160E+03  d E =-.252376E-39
  in kB      -1.81766    -1.57691    -1.60666    -0.14793     0.07997     0.84769
  largest force 2.7 meV/Å
point 8
DAV:  14    -0.397281602029E+03   -0.54206E-09   -0.40886E-09  1656   0.344E-04
   1 F= -.39728160E+03 E0= -.39728160E+03  d E =-.252863E-39
  in kB      -1.81893    -1.57845    -1.60843    -0.14803     0.07990     0.84791
  largest force 2.6 meV/Å
```

The last point's cell, positions and forces are:

```
  volume of cell :      916.28
      direct lattice vectors                 reciprocal lattice vectors
     6.273115400  0.004838500 -0.038114000     0.159450539 -0.044612052  0.000938722
    -3.026538200-10.817017600  0.014702700     0.000073681 -0.092467011  0.000388527
     0.063651800 -0.056700700-13.506498000    -0.000449873  0.000025234 -0.074040663

 POSITION                                       TOTAL-FORCE (eV/Angst)
 -----------------------------------------------------------------------------------
      0.81144     -8.71277     -9.53046        -0.000168      0.001224      0.000457
      5.20590     -1.04258     -4.38180         0.000214      0.000244     -0.000051
     -0.85115    -10.15684     -5.29737         0.000965     -0.000210      0.000041
      4.10346     -0.68289     -7.78645         0.000247     -0.000435     -0.000153
      4.26681     -0.82738     -1.01255         0.000959      0.001516     -0.000714
     -1.14499     -9.92734    -12.27250        -0.000517     -0.000961      0.000046
      1.00007     -2.63325     -6.69873        -0.000067      0.000138      0.000102
      4.37912     -3.99807     -5.75934         0.000465      0.001005     -0.000170
      3.87357     -3.91439    -12.44158        -0.001903      0.000160      0.000545
      1.86492     -2.77521    -10.09961        -0.000119     -0.000720     -0.000325
     -1.88430    -10.35716     -8.44710         0.000656      0.000370     -0.000745
     -0.99738     -7.35858     -7.20169         0.000825      0.000615     -0.000466
     -1.13392     -6.77884     -0.60764         0.000694     -0.000282     -0.000053
      0.98257     -8.34371     -2.94536        -0.000190     -0.000338      0.000057
      1.10260     -1.97938     -0.14590        -0.000838     -0.000732      0.000645
      5.47864     -0.82053    -11.34904         0.000287     -0.000703     -0.000196
      2.14396     -8.76885    -13.05082         0.000001      0.000299      0.000332
     -2.21392    -10.03828     -1.95038        -0.000325      0.000167      0.000081
      2.02391     -8.63292     -6.31924        -0.001013     -0.001717      0.001030
      4.39900     -6.72934    -10.71269        -0.000572      0.000244      0.000154
      1.74361     -5.41158     -1.48599        -0.000223     -0.001422      0.000283
      4.31702     -6.91543     -3.85842         0.001803      0.001847      0.000397
      1.82116     -2.53449     -3.47081        -0.001492     -0.001617     -0.000194
     -1.03918     -3.98359     -2.53945         0.000614     -0.000020     -0.000182
      1.31227     -5.78452    -11.43089         0.000244      0.000760     -0.000343
      4.99648     -3.78965     -9.26080        -0.000718     -0.001121      0.000036
      2.30539     -5.57864     -8.28063         0.000392     -0.000151      0.000348
      0.90918     -5.44497     -4.71438        -0.000451      0.000069      0.000128
      3.16764     -4.76232    -10.24454         0.000818      0.000508     -0.000955
     -0.04752     -3.01977     -4.74109         0.001227     -0.000405      0.000207
     -0.08166     -6.38387     -2.59871        -0.000893      0.000663     -0.000080
      3.10996    -10.75100     -0.02828        -0.000658     -0.000433      0.001083
      0.07661     -9.39718     -7.24983         0.000897      0.000282     -0.000830
      0.05564     -4.19527    -12.93519        -0.000871      0.001278      0.000785
      3.23891     -8.97480    -10.30985        -0.000736      0.000398     -0.001374
      3.06227     -0.52212    -10.42920         0.000447     -0.000519      0.000076
 -----------------------------------------------------------------------------------
    total drift:                               -0.003356     -0.000957     -0.003974
```

Strain 6 is ε₆ = 1.5%.

```
point 1
DAV:  12    -0.397260513581E+03   -0.26150E-06   -0.19550E-06  1904   0.103E-02
   1 F= -.39726051E+03 E0= -.39726051E+03  d E =-.519377E-74
  in kB      -2.97049     0.90462    -2.74177    -5.88518     0.24640    -0.65529
  largest force 229.2 meV/Å
point 2
DAV:  11    -0.397282156670E+03   -0.59508E-06   -0.23960E-06  1872   0.897E-03
   1 F= -.39728216E+03 E0= -.39728216E+03  d E =-.146622E-59
  in kB      -1.79586    -1.27281    -1.59534    -0.72434     0.27239     0.14541
  largest force 14.4 meV/Å
point 3
DAV:   9    -0.397282317425E+03    0.52822E-06   -0.95071E-06  2808   0.142E-02
   1 F= -.39728232E+03 E0= -.39728232E+03  d E =-.160717E-51
  in kB      -1.70381    -1.54971    -1.42888    -0.77944     0.20991     0.25586
  largest force 9.1 meV/Å
point 4
DAV:   8    -0.397282379419E+03    0.13700E-05   -0.14638E-05  3568   0.178E-02
   1 F= -.39728238E+03 E0= -.39728238E+03  d E =-.362374E-48
  in kB      -1.67307    -1.52699    -1.39667    -0.78137     0.23040     0.21745
  largest force 2.9 meV/Å
point 5
DAV:  14    -0.397282368988E+03   -0.47010E-07   -0.15940E-07  1728   0.254E-03
   1 F= -.39728237E+03 E0= -.39728237E+03  d E =-.182568E-45
  in kB      -1.74993    -1.54657    -1.47553    -0.76216     0.24000     0.20421
  largest force 4.6 meV/Å
point 6
DAV:  14    -0.397281893305E+03    0.93896E-08   -0.27606E-06  2096   0.718E-03
   1 F= -.39728189E+03 E0= -.39728189E+03  d E =-.159835E-43
  in kB      -1.86533    -1.42770    -1.50453    -0.70452     0.29620     0.20850
  largest force 7.6 meV/Å
point 7
DAV:  14    -0.397282325618E+03    0.15800E-07   -0.15376E-07  1728   0.277E-03
   1 F= -.39728233E+03 E0= -.39728233E+03  d E =-.256015E-44
  in kB      -1.76481    -1.51639    -1.46387    -0.75164     0.25762     0.21144
  largest force 6.4 meV/Å
point 8
DAV:  14    -0.397282368409E+03    0.66648E-08   -0.96292E-08  1728   0.167E-03
   1 F= -.39728237E+03 E0= -.39728237E+03  d E =-.156575E-44
  in kB      -1.76278    -1.53179    -1.46918    -0.75880     0.24795     0.21742
  largest force 2.2 meV/Å
point 9
DAV:  14    -0.397282368389E+03    0.17462E-08   -0.60301E-09  1728   0.246E-04
   1 F= -.39728237E+03 E0= -.39728237E+03  d E =-.163756E-44
  in kB      -1.75767    -1.52683    -1.46429    -0.75862     0.24791     0.21726
  largest force 3.8 meV/Å
```

The last point's cell, positions and forces are:

```
  volume of cell :      916.28
      direct lattice vectors                 reciprocal lattice vectors
     6.273218700  0.051887400  0.008934900     0.159787078 -0.045810455 -0.000257158
    -3.107725800-10.839717100 -0.007996800     0.000764313 -0.092472743  0.000387974
    -0.038074400 -0.056983100-13.506780400     0.000105249  0.000024445 -0.074037289

 POSITION                                       TOTAL-FORCE (eV/Angst)
 -----------------------------------------------------------------------------------
      0.67407     -8.70875     -9.53324         0.000389      0.000018     -0.000110
      5.13787     -0.99560     -4.32652         0.000191      0.000416     -0.000343
     -0.98814    -10.15276     -5.30295        -0.000283      0.000088     -0.000345
      4.05140     -0.65509     -7.76174        -0.000280     -0.000182     -0.000332
      4.27506     -0.78678     -0.95662        -0.000022      0.000000      0.000279
     -1.31617     -9.94899    -12.29179         0.000320      0.000432     -0.000476
      0.92708     -2.61964     -6.69639        -0.000067      0.000089      0.000245
      4.31071     -3.94888     -5.71546         0.000305     -0.000176      0.000104
      3.77429     -3.88973    -12.41485         0.000226      0.000100     -0.000422
      1.76778     -2.74724    -10.07458         0.000065      0.000027      0.000012
     -2.01844    -10.35320     -8.45378        -0.000160     -0.000281      0.000224
     -1.12951     -7.35364     -7.20330         0.000298      0.000204     -0.000331
     -1.20304     -6.80210     -0.61365        -0.000238     -0.000104     -0.000659
      0.90869     -8.34643     -2.95586        -0.000165     -0.000565      0.000200
      1.11559     -1.97970     -0.14170         0.000014      0.000081     -0.000290
      5.39487     -0.77807    -11.29823         0.000038      0.000045      0.000286
      1.97071     -8.74821    -13.02899         0.000486      0.000032      0.000701
     -2.28786    -10.06622     -1.97090        -0.000132      0.000206     -0.000001
      1.89005     -8.62552     -6.32109         0.000051      0.000035     -0.000398
      4.28811     -6.70693    -10.68815         0.000168     -0.000016     -0.000193
      1.67039     -5.41975     -1.48183        -0.000493      0.000413     -0.000493
      4.24017     -6.86835     -3.81467         0.000200     -0.000502      0.000172
      1.75167     -2.53965     -3.46985        -0.000295      0.000394     -0.000533
     -1.10917     -3.98892     -2.53708         0.000208     -0.000311      0.000319
      1.20405     -5.75438    -11.40446         0.000148     -0.000439      0.000060
      4.89527     -3.77437     -9.23130         0.000375      0.000319     -0.000183
      2.19649     -5.55575     -8.25675        -0.000254     -0.000179     -0.000112
      0.83617     -5.44567     -4.71633        -0.000042      0.000159     -0.000075
      3.06246     -4.73698    -10.21888        -0.000336      0.000050     -0.000255
     -0.11714     -3.01926     -4.74066         0.001187     -0.000635     -0.000031
     -0.15930     -6.38948     -2.60261         0.000014     -0.000074     -0.000279
      3.03737    -10.73096     -0.00004         0.000616      0.000449     -0.000565
     -0.05468     -9.39199     -7.25296        -0.001038     -0.000371      0.000611
     -0.04226     -4.20433    -12.96295        -0.000826      0.000616      0.003688
      3.10701     -8.94228    -10.28878        -0.000011     -0.000112     -0.000661
      2.97350     -0.49780    -10.40527        -0.000654     -0.000223      0.000186
 -----------------------------------------------------------------------------------
    total drift:                                0.002646      0.000404     -0.001962
```

Strain 6 reversed is ε₆ = −1.5%.

```
point 1
DAV:  12    -0.397260098359E+03   -0.43317E-06   -0.31301E-06  2128   0.136E-02
   1 F= -.39726010E+03 E0= -.39726010E+03  d E =-.625355E-40
  in kB      -0.17298    -3.61556    -0.26960     5.88725     0.05683     0.79319
  largest force 221.5 meV/Å
point 2
DAV:  10    -0.397281510794E+03   -0.17004E-05   -0.10999E-05  3320   0.296E-02
   1 F= -.39728151E+03 E0= -.39728151E+03  d E =-.113782E-35
  in kB      -1.49498    -1.48859    -1.52248     0.63518    -0.07992     0.02853
  largest force 25.6 meV/Å
point 3
DAV:  12    -0.397281139451E+03    0.28047E-06   -0.46598E-06  2296   0.968E-03
   1 F= -.39728114E+03 E0= -.39728114E+03  d E =-.274537E-35
  in kB      -1.67987    -1.22225    -1.68391     0.85591     0.13154    -0.24343
  largest force 28.4 meV/Å
point 4
DAV:  11    -0.397281779582E+03   -0.70183E-06   -0.84158E-06  2832   0.100E-02
   1 F= -.39728178E+03 E0= -.39728178E+03  d E =-.254476E-35
  in kB      -1.60787    -1.36576    -1.59472     0.92994    -0.00508    -0.13863
  largest force 8.9 meV/Å
point 5
DAV:  14    -0.397281760207E+03    0.29591E-07   -0.16114E-07  1728   0.350E-03
   1 F= -.39728176E+03 E0= -.39728176E+03  d E =-.421772E-35
  in kB      -1.65423    -1.38183    -1.58019     0.88654     0.02634    -0.12062
  largest force 3.7 meV/Å
point 6
DAV:  14    -0.397281755778E+03   -0.40673E-08   -0.66271E-08  1728   0.144E-03
   1 F= -.39728176E+03 E0= -.39728176E+03  d E =-.504777E-35
  in kB      -1.62304    -1.39815    -1.57369     0.85962     0.01984    -0.10895
  largest force 7.8 meV/Å
point 7
DAV:  14    -0.397281787888E+03   -0.38563E-09   -0.83008E-08  1728   0.179E-03
   1 F= -.39728179E+03 E0= -.39728179E+03  d E =-.419502E-35
  in kB      -1.57167    -1.39830    -1.55494     0.82941    -0.00147    -0.09613
  largest force 2.4 meV/Å
point 8
DAV:  14    -0.397281787851E+03   -0.50204E-09   -0.81895E-09  1680   0.288E-04
   1 F= -.39728179E+03 E0= -.39728179E+03  d E =-.423337E-35
  in kB      -1.57008    -1.39628    -1.55333     0.82945    -0.00170    -0.09614
  largest force 4.2 meV/Å
```

The last point's cell, positions and forces are:

```
  volume of cell :      916.28
      direct lattice vectors                 reciprocal lattice vectors
     6.273146100 -0.042210400  0.008934900     0.159117859 -0.043418669 -0.000257157
    -2.945470600-10.794318100 -0.007996800    -0.000622771 -0.092471682  0.000387974
    -0.037223800 -0.056418300-13.506780400     0.000105627  0.000026027 -0.074037289

 POSITION                                       TOTAL-FORCE (eV/Angst)
 -----------------------------------------------------------------------------------
      0.81339     -8.71649     -9.53631        -0.000172     -0.000659     -0.000020
      5.17696     -1.08669     -4.35183        -0.000850     -0.000627     -0.000188
     -0.84131    -10.13945     -5.29441         0.000253     -0.000039     -0.000042
      4.02544     -0.70097     -7.75377         0.000730     -0.000384     -0.000226
      4.28355     -0.88826     -0.96203        -0.001111     -0.000180     -0.000938
     -1.15610     -9.89963    -12.28887        -0.000126      0.000078     -0.000569
      0.98180     -2.64144     -6.69928        -0.000092     -0.000035     -0.000230
      4.36985     -4.05914     -5.70846        -0.000936     -0.000077     -0.000001
      3.83471     -3.94230    -12.41830        -0.000545     -0.000351     -0.000643
      1.80796     -2.79731    -10.09675        -0.000987      0.000778     -0.000084
     -1.87905    -10.35546     -8.44742        -0.000332     -0.000070      0.000025
     -0.99295     -7.35281     -7.21448        -0.000548      0.000010      0.000280
     -1.09758     -6.77153     -0.61053         0.000134      0.000001     -0.000055
      1.02520     -8.34289     -2.93678         0.000723      0.000629     -0.000069
      1.12165     -1.98085     -0.12698        -0.000067     -0.000055     -0.000255
      5.39058     -0.85887    -11.29434        -0.000219      0.000580     -0.000086
      2.13493     -8.79540    -13.04318        -0.000968      0.000444     -0.000571
     -2.12135    -10.03293     -1.97342        -0.000396      0.000647     -0.000478
      2.03077     -8.62346     -6.32346         0.000843     -0.000281      0.000583
      4.35786     -6.74980    -10.67032         0.001352     -0.000848     -0.000105
      1.77184     -5.39882     -1.49241         0.000431     -0.000743      0.000096
      4.34949     -6.97628     -3.81051        -0.000183      0.000342     -0.000531
      1.80227     -2.51516     -3.47344         0.000006     -0.000643     -0.000068
     -1.03124     -3.98801     -2.54231        -0.000608     -0.000014     -0.000986
      1.27599     -5.81086    -11.42272         0.000924     -0.001041      0.000495
      4.93577     -3.80074     -9.22686         0.000893     -0.000481      0.000621
      2.24795     -5.59166     -8.26131         0.000109     -0.000189      0.000462
      0.92305     -5.43917     -4.71673         0.000373     -0.000454     -0.000039
      3.11929     -4.78185    -10.22342        -0.001705      0.000747     -0.000508
     -0.06601     -3.01516     -4.73902         0.000934      0.000135      0.000427
     -0.04833     -6.38520     -2.60596         0.000033      0.001055      0.000813
      3.20137    -10.77942     -0.00130         0.001383     -0.001597      0.000712
      0.08445     -9.39190     -7.25085        -0.000560      0.000657     -0.000170
      0.02000     -4.22620    -12.92818         0.001305      0.003233      0.002405
      3.25129     -9.02180    -10.26663         0.000870      0.000199     -0.000986
      2.96056     -0.52372    -10.42164        -0.000891     -0.000766      0.000929
 -----------------------------------------------------------------------------------
    total drift:                               -0.001859     -0.006184     -0.001014
```

### From the stresses to their changes

With a finite basis, VASP's normal stresses carry an offset, which its energies don't, and which falls as one over the volume. It can be read from any strain that changes the volume, provided that both its cells settled and stayed in the same state. Between the two signs, Simpson's rule gives the work per volume as (σ₊ + 4σ₀ + σ₋)·ε/3, and the excess of that over the rise in energy per volume, divided by the change in relative volume, is the offset.

| strain | work (MPa) | rise in energy (MPa) | change in relative volume | offset (GPa) |
| --- | --- | --- | --- | --- |
| 1 | 3.30 | 0.14 | 0.020 | 0.158 |
| 2 | 2.94 | -0.21 | 0.020 | 0.158 |
| 3 | 2.97 | -0.15 | 0.020 | 0.156 |

Their median, 0.158 GPa, times the unstrained volume over the cell's own, is taken off every normal stress from here on. The values span 0.002 GPa. That leaves the unstrained cell with a stress of 0.013 -0.006 -0.002 -0.013 -0.005 -0.004 GPa.

Strain 1. Less the offset, the relaxed stress is 0.239 0.085 0.080 -0.021 -0.012 0.000 GPa, and the opposite strain's -0.250 -0.105 -0.095 -0.002 0.007 -0.010. Half their difference is 0.245 0.095 0.088 -0.009 -0.009 0.005 GPa. From the first points, with the atoms clamped, it is 1.104 0.445 0.449 0.052 0.131 0.093 GPa. The atoms relaxed away from where the strain put them. Taking half the difference between the two signs, the root mean square and the largest shift of each element are, in mÅ: Cl 16.6 and 26.2; Nb 7.9 and 10.8; Ag 28.5 and 32.5.

Strain 2. Less the offset, the relaxed stress is 0.102 0.223 0.109 -0.022 -0.010 0.001 GPa, and the opposite strain's -0.087 -0.263 -0.129 0.002 0.003 -0.010. Half their difference is 0.095 0.243 0.119 -0.012 -0.006 0.005 GPa. From the first points, with the atoms clamped, it is 0.446 1.103 0.347 0.039 -0.011 -0.151 GPa. The atoms relaxed away from where the strain put them. Taking half the difference between the two signs, the root mean square and the largest shift of each element are, in mÅ: Cl 17.9 and 36.5; Nb 12.3 and 14.6; Ag 27.6 and 34.0.

Strain 3. Less the offset, the relaxed stress is 0.095 0.105 0.248 0.017 -0.011 -0.006 GPa, and the opposite strain's -0.082 -0.132 -0.298 -0.047 0.004 0.000. Half their difference is 0.089 0.119 0.273 0.032 -0.007 -0.003 GPa. From the first points, with the atoms clamped, it is 0.449 0.345 1.093 -0.080 -0.098 0.082 GPa. The atoms relaxed away from where the strain put them. Taking half the difference between the two signs, the root mean square and the largest shift of each element are, in mÅ: Cl 15.1 and 27.9; Nb 6.9 and 8.5; Ag 14.7 and 16.3.

Strain 4. Less the offset, the relaxed stress is -0.003 -0.037 0.040 0.119 -0.008 -0.016 GPa, and the opposite strain's 0.022 0.004 -0.054 -0.143 -0.001 0.007. Half their difference is -0.012 -0.020 0.047 0.131 -0.003 -0.011 GPa. From the first points, with the atoms clamped, it is 0.077 0.057 -0.122 0.434 0.133 -0.009 GPa. The atoms relaxed away from where the strain put them. Taking half the difference between the two signs, the root mean square and the largest shift of each element are, in mÅ: Cl 15.1 and 28.7; Nb 8.2 and 14.1; Ag 39.2 and 48.0.

Strain 5. Less the offset, the relaxed stress is -0.005 -0.017 -0.016 -0.017 0.074 -0.023 GPa, and the opposite strain's 0.024 0.000 0.003 -0.008 -0.085 0.015. Half their difference is -0.015 -0.008 -0.010 -0.005 0.080 -0.019 GPa. From the first points, with the atoms clamped, it is 0.196 -0.016 -0.147 0.133 0.597 0.072 GPa. The atoms relaxed away from where the strain put them. Taking half the difference between the two signs, the root mean square and the largest shift of each element are, in mÅ: Cl 16.9 and 30.1; Nb 8.2 and 11.9; Ag 24.3 and 31.3.

Strain 6. Less the offset, the relaxed stress is 0.018 -0.005 -0.011 -0.025 -0.022 0.076 GPa, and the opposite strain's -0.001 -0.018 -0.002 0.000 0.010 -0.083. Half their difference is 0.009 0.007 -0.004 -0.012 -0.016 0.079 GPa. From the first points, with the atoms clamped, it is 0.140 -0.226 0.124 -0.009 0.072 0.589 GPa. The atoms relaxed away from where the strain put them. Taking half the difference between the two signs, the root mean square and the largest shift of each element are, in mÅ: Cl 17.0 and 26.4; Nb 5.2 and 7.9; Ag 19.0 and 20.6.

### Checks

The energies give a second estimate of each strain's stiffness, ε·Cε/|ε|², which owes nothing to the stresses. It can be much noisier, since the number of plane waves changes in steps with the cell, and so is only a check against gross errors. The sag is the work done on a cell, by the trapezoid rule, less its rise in energy, as a mean over the two signs. It is near zero if the response is linear, and large if the atoms or electrons fell into another state.

| strain | stiffness from the stresses (GPa) | from the energies (GPa) | mean sag (meV/atom) | largest shift of an atom (mÅ) | largest stress that the fit misses (GPa) |
| --- | --- | --- | --- | --- | --- |
| 1 | 24.5 | 24.5 | 0.000 | 32.6 | 0.001 |
| 2 | 24.3 | 22.9 | 0.011 | 38.1 | 0.001 |
| 3 | 27.3 | 26.6 | 0.005 | 28.6 | 0.001 |
| 4 | 8.7 | 8.4 | 0.007 | 48.9 | 0.001 |
| 5 | 5.3 | 5.0 | 0.006 | 33.1 | 0.001 |
| 6 | 5.3 | 5.1 | 0.004 | 29.7 | 0.001 |

To test the k-mesh, strain 1's relaxed cells were calculated again on a 5×3×2 mesh, without relaxing further. Less the offset, the stress came out, in GPa, as:

```
strain 1          0.2407 0.0850 0.0813 -0.0213 -0.0122 0.0012
strain 1 reversed -0.2480 -0.1051 -0.0941 -0.0032 0.0068 -0.0078
```

Divided by the strain's smallest component, 1%, the change in half their difference moves a constant by at most 0.04 GPa.

To test the strain's size, strain 6 was repeated at half of it.

For ε₆ = 0.75%, the points were:

```
point 1
DAV:  12    -0.397279195388E+03   -0.33456E-06   -0.17792E-06  1880   0.115E-02
   1 F= -.39727920E+03 E0= -.39727920E+03  d E =-.201928E-65
  in kB      -2.39486    -0.36722    -2.18383    -2.91195     0.17975    -0.31135
  largest force 113.1 meV/Å
point 2
DAV:  10    -0.397284596641E+03   -0.46381E-07   -0.66997E-06  2200   0.115E-02
   1 F= -.39728460E+03 E0= -.39728460E+03  d E =-.179484E-54
  in kB      -1.77810    -1.42417    -1.57633    -0.33265     0.21191     0.08753
  largest force 6.0 meV/Å
point 3
DAV:   8    -0.397284652911E+03    0.38141E-06   -0.32546E-06  1936   0.144E-02
   1 F= -.39728465E+03 E0= -.39728465E+03  d E =-.274565E-49
  in kB      -1.71556    -1.55123    -1.52572    -0.34625     0.17315     0.14188
  largest force 11.1 meV/Å
point 4
DAV:   8    -0.397284633470E+03   -0.70074E-06   -0.39114E-06  2224   0.125E-02
   1 F= -.39728463E+03 E0= -.39728463E+03  d E =-.661130E-46
  in kB      -1.72115    -1.57308    -1.49129    -0.34525     0.20598     0.13564
  largest force 2.0 meV/Å
point 5
DAV:  14    -0.397284617679E+03   -0.21999E-07   -0.10816E-07  1728   0.223E-03
   1 F= -.39728462E+03 E0= -.39728462E+03  d E =-.220137E-43
  in kB      -1.76179    -1.55361    -1.51417    -0.35558     0.22299     0.13021
  largest force 5.3 meV/Å
point 6
DAV:  14    -0.397284638330E+03    0.34495E-07   -0.76624E-08  1728   0.247E-03
   1 F= -.39728464E+03 E0= -.39728464E+03  d E =-.992410E-43
  in kB      -1.74910    -1.53285    -1.52192    -0.35681     0.21067     0.12323
  largest force 2.0 meV/Å
point 7
DAV:  14    -0.397284638346E+03   -0.36416E-08   -0.98864E-09  1680   0.270E-04
   1 F= -.39728464E+03 E0= -.39728464E+03  d E =-.169121E-42
  in kB      -1.75146    -1.53479    -1.52412    -0.35671     0.21040     0.12340
  largest force 3.3 meV/Å
```

For ε₆ = −0.75%, the points were:

```
point 1
DAV:  12    -0.397279197006E+03   -0.40311E-06   -0.18096E-06  1912   0.998E-03
   1 F= -.39727920E+03 E0= -.39727920E+03  d E =-.131279E-43
  in kB      -0.98642    -2.61465    -0.93957     2.96945     0.08556     0.41323
  largest force 111.5 meV/Å
point 2
DAV:  10    -0.397284584908E+03   -0.13458E-05   -0.12035E-05  3104   0.127E-02
   1 F= -.39728458E+03 E0= -.39728458E+03  d E =-.432915E-39
  in kB      -1.58105    -1.50464    -1.49278     0.36334     0.03823     0.03707
  largest force 12.9 meV/Å
point 3
DAV:   9    -0.397284485932E+03    0.14574E-05   -0.21316E-06  1888   0.150E-02
   1 F= -.39728449E+03 E0= -.39728449E+03  d E =-.419873E-38
  in kB      -1.71207    -1.37972    -1.62005     0.44160     0.12987    -0.09699
  largest force 16.1 meV/Å
point 4
DAV:   9    -0.397284636107E+03    0.17353E-07   -0.17623E-06  1792   0.127E-02
   1 F= -.39728464E+03 E0= -.39728464E+03  d E =-.578470E-38
  in kB      -1.66822    -1.42880    -1.58454     0.49016     0.07311    -0.05415
  largest force 13.2 meV/Å
point 5
DAV:  14    -0.397284611123E+03    0.32036E-07   -0.14068E-07  1728   0.291E-03
   1 F= -.39728461E+03 E0= -.39728461E+03  d E =-.202745E-37
  in kB      -1.67320    -1.48901    -1.54636     0.44973     0.08302    -0.00771
  largest force 2.2 meV/Å
point 6
DAV:  14    -0.397284611091E+03    0.75052E-08   -0.57301E-09  1704   0.301E-04
   1 F= -.39728461E+03 E0= -.39728461E+03  d E =-.208757E-37
  in kB      -1.67490    -1.49030    -1.54826     0.44972     0.08314    -0.00772
  largest force 5.7 meV/Å
```

Less the offset, the relaxed stress is 0.018 -0.004 -0.005 -0.021 -0.012 0.036 GPa, and the opposite strain's 0.010 -0.009 -0.003 -0.008 0.001 -0.045. Half their difference is 0.004 0.002 -0.001 -0.006 -0.007 0.040 GPa. Doubled, that is 0.008 0.004 -0.002 -0.013 -0.013 0.081 GPa, against the whole strain's 0.009 0.007 -0.004 -0.012 -0.016 0.079. The difference has a part of 0.0006 GPa that is common to the three normal stresses, and at most 0.0026 GPa besides. The first is read as noise in the pressure, which any strain would have, and over a normal strain of 1% it is 0.06 GPa in a constant. The second holds noise as well as any curvature, and over the whole strain's smallest component, 1.5%, it is 0.18 GPa.

### The tensor

A least-squares fit of a tensor with the crystal's symmetry to all these stresses has 15 to spare. It leaves at most 0.15 GPa unexplained in a constant, and a standard deviation of 0.07 GPa. With the atoms relaxed it is, in GPa:

```
    24.5      9.5      8.8     -0.8     -1.0      0.6
     9.5     24.3     11.9     -1.3     -0.6      0.5
     8.8     11.9     27.3      3.2     -0.7     -0.3
    -0.8     -1.3      3.2      8.7     -0.3     -0.8
    -1.0     -0.6     -0.7     -0.3      5.3     -1.1
     0.6      0.5     -0.3     -0.8     -1.1      5.3
```

With the atoms clamped it is:

```
   110.4     44.5     44.9      5.2     13.1      9.3
    44.5    110.3     34.6      3.8     -1.1    -15.1
    44.9     34.6    109.3     -8.1     -9.8      8.2
     5.2      3.8     -8.1     28.9      8.9     -0.6
    13.1     -1.1     -9.8      8.9     39.8      4.8
     9.3    -15.1      8.2     -0.6      4.8     39.2
```

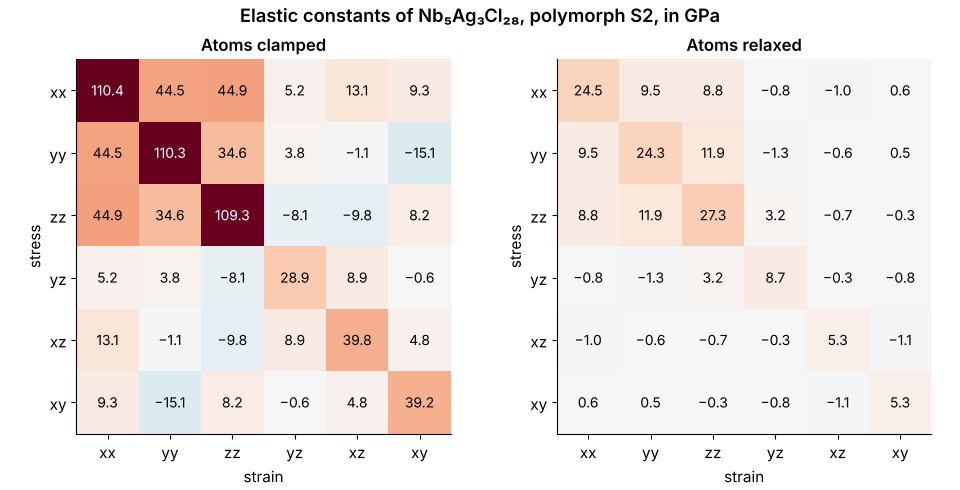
The elastic constants of polymorph S2 in GPa, with the atoms carried along by the strain (left) and after they relax (right). The atoms' own relaxation lowers the six diagonal constants by 70 to 87%.

The error bar of a constant is taken as the root of the summed squares of the fit's scatter, the change with the mesh and the change with the size of the strain, which is √(0.07² + 0.04² + 0.18²) = 0.19 GPa. A constant with an index of 1, 2 or 3 also has the noise in the pressure, which makes √(0.19² + 0.06²) = 0.20 GPa. It covers those alone, as far as the runs here test them. It leaves out the cutoff, the Fourier grids, the limit on forces, the stress left in the unstrained cell, the functional's error and the effect of temperature.

A crystal is mechanically stable if every strain costs energy, which needs all six eigenvalues to be positive in Kelvin's form, where each shear's row and column is multiplied by √2. They are 8.0, 10.9, 12.6, 15.6, 21.8 and 45.8 GPa. It is mechanically stable, since the tensor's least eigenvalue is 8.0 GPa, for a strain in the proportions ε₄ = 0.25, ε₅ = 0.97, ε₆ = 1. This tests uniform strains only. The atoms relax within each strained cell's own size and symmetry, so an unstable vibration need not show.

### A polycrystal's moduli

The compliance is the tensor's inverse. In 1/TPa it is:

```
   50.75   -13.85   -11.04     6.79     6.06    -2.64
  -13.85    58.72   -22.89    15.60     1.40    -2.30
  -11.04   -22.89    52.95   -23.32     1.59     3.09
    6.79    15.60   -23.32   127.82    10.52    18.05
    6.06     1.40     1.59    10.52   199.91    44.10
   -2.64    -2.30     3.09    18.05    44.10   201.83
```

Voigt's bound gives every grain the same strain. With A = C₁₁ + C₂₂ + C₃₃ = 76.0, B = C₁₂ + C₁₃ + C₂₃ = 30.2 and D = C₄₄ + C₅₅ + C₆₆ = 19.3 GPa, the bulk modulus is (A + 2B)/9 = 15.2 GPa and the shear modulus (A − B + 3D)/15 = 6.9 GPa. Reuss's bound gives every grain the same stress. The same sums of the compliance are A′ = 162.42, B′ = -47.78 and D′ = 529.56 per TPa, so the bulk modulus is 1/(A′ + 2B′) = 15.0 GPa and the shear modulus 15/(4A′ − 4B′ + 3D′) = 6.2 GPa.

Hill's means of the two bounds are K = 15.1 GPa and G = 6.5 GPa. Young's modulus is then 9KG/(3K + G) = 17.2 GPa, and Poisson's ratio (3K − 2G)/(6K + 2G) = 0.310. The universal index of anisotropy comes from the ratios of the bounds, as 5 × 6.925/6.174 + 15.160/14.959 − 6 = 0.62, where an isotropic solid has 0.

Pugh's ratio K/G is 2.30. The larger it is, the more easily the crystal shears for its resistance to compression.

### How it depends on direction

Written with four indices, C_ijkl is the entry of Voigt's matrix, and S_ijkl is that of the compliance above, halved for each of its two pairs of indices that is a shear. Along a unit vector n, Young's modulus is 1/(S_ijkl n_i n_j n_k n_l), and the linear compressibility, by which a pressure shortens that direction, is S_ijkk n_i n_j. The shear modulus and Poisson's ratio also depend on a second direction at right angles, so the table has their ranges. The squares of the three sound speeds are the eigenvalues of C_ijkl n_j n_l over the density. The directions are those of the conventional cell.

| direction | Young's modulus (GPa) | linear compressibility (1/TPa) | shear modulus (GPa) | Poisson's ratio | sound speeds (km/s) |
| --- | --- | --- | --- | --- | --- |
| [1 0 0] | 19.7 | 25.87 | 4.1 to 6.4 | 0.17 to 0.32 | 1.13, 1.41, 2.76 |
| [0 1 0] | 16.3 | 21.78 | 5.2 to 7.7 | 0.26 to 0.39 | 1.32, 1.62, 2.75 |
| [0 0 1] | 19.0 | 19.03 | 5.0 to 7.9 | 0.20 to 0.44 | 1.28, 1.59, 2.94 |
| [1 1 0] | 14.5 | 22.72 | 5.9 to 7.2 | 0.23 to 0.44 | 1.43, 1.52, 2.71 |
| [1 −1 0] | 15.6 | 22.81 | 5.4 to 7.9 | 0.26 to 0.39 | 1.33, 1.64, 2.69 |
| [1 0 1] | 15.3 | 23.70 | 5.1 to 8.3 | 0.14 to 0.50 | 1.30, 1.62, 2.75 |
| [1 0 −1] | 16.3 | 16.77 | 5.8 to 9.2 | 0.18 to 0.55 | 1.39, 1.71, 2.86 |
| [0 1 1] | 20.7 | 20.92 | 4.5 to 5.9 | 0.26 to 0.31 | 1.19, 1.36, 3.03 |
| [0 1 −1] | 17.9 | 19.39 | 6.6 to 7.2 | 0.26 to 0.39 | 1.43, 1.57, 2.82 |
| [1 1 1] | 13.5 | 23.56 | 5.8 to 7.3 | 0.22 to 0.46 | 1.35, 1.54, 2.78 |
| [1 1 −1] | 17.9 | 18.36 | 6.3 to 7.4 | 0.31 to 0.36 | 1.48, 1.54, 2.83 |
| [1 −1 1] | 17.4 | 22.31 | 6.2 to 7.0 | 0.22 to 0.39 | 1.40, 1.54, 2.76 |
| [1 −1 −1] | 24.4 | 18.87 | 4.3 to 5.8 | 0.22 to 0.32 | 1.19, 1.35, 3.09 |

Over all directions, given as Cartesian unit vectors, Young's modulus runs from 11.4 GPa along (0.69, 0.57, 0.46) to 27.6 GPa along (-0.07, 0.47, 0.88), and the linear compressibility runs from 16.76 per TPa along (-0.45, 0.00, 0.90) to 28.28 per TPa along (0.88, -0.16, 0.44). The shear modulus runs from 4.1 to 10.3 GPa, and Poisson's ratio from 0.10 to 0.62.

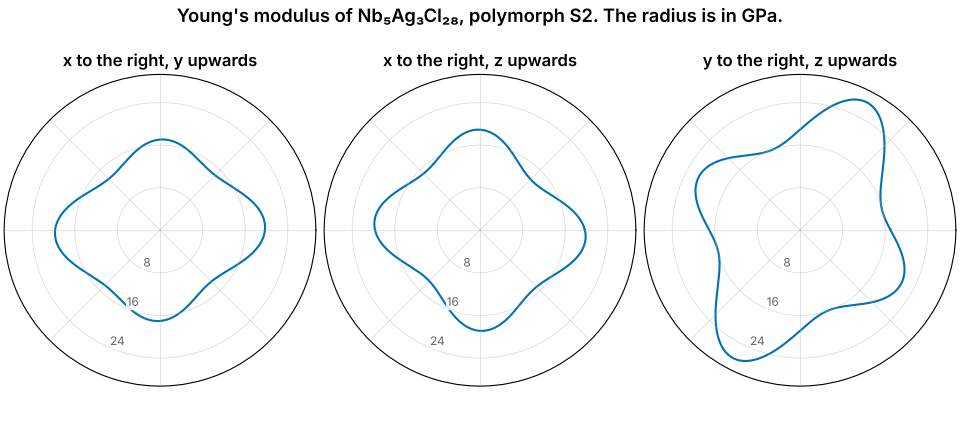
Young's modulus of polymorph S2 along each direction in the three Cartesian planes. An isotropic solid would give three equal circles. Over all directions, in these planes or not, it runs from 11.4 to 27.6 GPa.

### Sound and the Debye temperature

With the standard atomic masses, the cell's 1780.74 u in 916.33 Å³ make a density ρ of 3.227 g/cm³. In a polycrystal the longitudinal speed is √((K + 4G/3)/ρ) = 2.715 km/s and the transverse √(G/ρ) = 1.425 km/s. With these as v_l and v_t, Debye's mean speed is v = [(2/v_t³ + 1/v_l³)/3]^(−1/3) = 1.593 km/s. Averaging the single crystal's own 1/v³ over directions gives 1.577 km/s instead. With 36 atoms in the cell, Debye's wave number is k_D = (6π² N/V)^(1/3) = 1.3251 per Å, and the Debye temperature is ħ k_D v/k_B = 161 K. It governs the lattice's heat capacity at low temperatures, and ignores the optical branches.

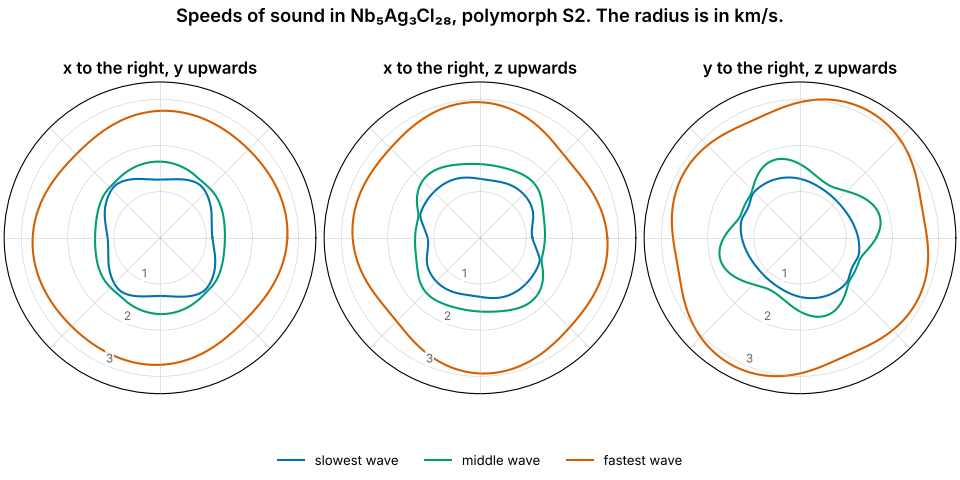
The phase speeds of the three sound waves of polymorph S2 along each direction in the three Cartesian planes. In these planes the slowest falls to 1.13 km/s, and the fastest reaches 3.12 km/s.

For error bars, the working above was repeated on 1,000 tensors. In each, every independent constant was shifted by a Gaussian draw with a standard deviation of 0.19 GPa. The noise in the pressure, 0.06 GPa, was drawn once for all the constants whose indices are both at most 3, and separately for each that has one such index. Half the range that holds the middle 68% of the results gives K = 15.1 ± 0.1 GPa, G = 6.5 ± 0.1 GPa, a Young's modulus of 17.2 ± 0.2 GPa, a Poisson's ratio of 0.310 ± 0.003, a longitudinal speed of 2.72 ± 0.01 km/s, a transverse speed of 1.42 ± 0.01 km/s and a Debye temperature of 161 ± 1 K. These leave out the uncertainty of Hill's mean itself, which the bounds put within ±0.1 GPa for K and ±0.4 GPa for G.

### Films

A film that is held to a substrate has an equal strain e in its plane and no stress on its faces. Its energy per volume is M e², where M is the plane's biaxial modulus, and its strain along the normal is proportional to e. The tensor gives these for the low-index planes:

| plane | biaxial modulus (GPa) | normal strain over e | energy at a misfit of 2% (meV/atom) |
| --- | --- | --- | --- |
| (1 0 0) | 28.0 | -0.86 | 1.8 |
| (0 1 0) | 24.6 | -0.90 | 1.6 |
| (0 0 1) | 24.6 | -0.82 | 1.6 |
| (1 1 0) | 28.8 | -0.81 | 1.8 |
| (1 0 1) | 28.3 | -0.91 | 1.8 |
| (1 0 −1) | 23.1 | -0.96 | 1.5 |
| (1 −1 0) | 23.1 | -1.05 | 1.5 |
| (0 1 1) | 26.6 | -0.77 | 1.7 |
| (0 1 −1) | 28.0 | -0.75 | 1.8 |
| (1 1 1) | 22.8 | -1.09 | 1.4 |
| (1 1 −1) | 26.1 | -0.81 | 1.7 |
| (1 −1 1) | 27.4 | -0.92 | 1.7 |
| (1 −1 −1) | 21.3 | -1.07 | 1.4 |

### How far to trust it

These are the constants of a perfect crystal at 0 K without vibrations. Warming usually softens a crystal, and pores soften a polycrystal much more. No error bar here covers the functional's own error. The cell has no centre of inversion, so a strain may polarise it. These constants are at zero electric field, and the sound speeds leave out the stiffening that such a polarisation would bring.

## Vibrations at the zone centre, in DFT: polymorph S2 of Nb5Ag3Cl28

### The relaxed cell

Frequencies are curvatures of the energy at its minimum, and a low one moves a lot with a small error in the structure. So the cell and the atoms were relaxed again with the settings that give the forces: r²SCAN+rVV10 in our DFT code, with projector-augmented waves up to 500 eV and a mesh of 5×3×2 k-points through Γ. All the runs here are without spin polarisation or spin–orbit coupling. Our DFT code's steps follow, between which the energy can also shift slightly as the basis follows the cell. The aim was forces under 0.004 eV/Å and stresses under 0.01 GPa.

| Step | Energy above the lowest (meV/atom) | Largest force component (eV/Å) | Pressure (GPa) |
| --- | --- | --- | --- |
| 1 | 0.263 | 0.0322 | -0.068 |
| 2 | 0.201 | 0.0576 | 0.109 |
| 3 | 0.101 | 0.1019 | 0.032 |
| 4 | 0.015 | 0.0190 | -0.006 |
| 5 | 0.000 | 0.0040 | 0.001 |

The volume went from 25.520 to 25.456 Å³ per atom. The total energy at rest is -2110.7440 eV per atom, which compares only with runs of the same build and settings. The space group is P1 and the point group 1. The gap on this mesh is 1.64 eV. The primitive cell that it returned, averaged over that symmetry, has these vectors, as rows in Å. They fix the Cartesian axes x, y and z of every tensor below:

```
 6.2698   0.0082   0.0138
 3.0308  10.8273   0.0189
 0.0480   0.0674  13.5047
```

| Atom | Fractional coordinates in the primitive cell |
| --- | --- |
| Cl1 | 0.50978 0.19800 0.29399 |
| Cl2 | 0.86989 0.90484 0.67822 |
| Cl3 | 0.30789 0.06393 0.60806 |
| Cl4 | 0.67621 0.94015 0.42522 |
| Cl5 | 0.71955 0.92302 0.92875 |
| Cl6 | 0.24886 0.08687 0.09043 |
| Cl7 | 0.27166 0.75941 0.50395 |
| Cl8 | 0.87223 0.63189 0.57685 |
| Cl9 | 0.78466 0.64235 0.08020 |
| Cl10 | 0.41127 0.74738 0.25303 |
| Cl11 | 0.15323 0.04628 0.37481 |
| Cl12 | 0.16042 0.32293 0.46650 |
| Cl13 | 0.11935 0.37257 0.95514 |
| Cl14 | 0.52757 0.22963 0.78200 |
| Cl15 | 0.26668 0.81699 0.98995 |
| Cl16 | 0.89888 0.92829 0.16326 |
| Cl17 | 0.72174 0.19380 0.03495 |
| Cl18 | 0.09736 0.07182 0.85446 |
| Cl19 | 0.69902 0.20463 0.53168 |
| Cl20 | 0.99222 0.38163 0.20905 |
| Cl21 | 0.51614 0.50003 0.88992 |
| Cl22 | 0.99467 0.36136 0.71760 |
| Cl23 | 0.39716 0.76725 0.74276 |
| Cl24 | 0.00794 0.63208 0.81233 |
| Cl25 | 0.45827 0.46990 0.15522 |
| Cl26 | 0.95526 0.65270 0.31601 |
| Cl27 | 0.60500 0.48758 0.38854 |
| Cl28 | 0.38468 0.49868 0.65086 |
| Nb1 | 0.70775 0.56359 0.24299 |
| Nb2 | 0.12149 0.72277 0.64914 |
| Nb3 | 0.26912 0.41040 0.80748 |
| Nb4 | 0.97701 0.00530 1.00000 |
| Nb5 | 0.42318 0.13446 0.46321 |
| Ag1 | 0.19003 0.61544 0.04151 |
| Ag2 | 0.91045 0.17316 0.23856 |
| Ag3 | 0.49802 0.95653 0.22917 |

### Displaced cells and force constants

Each atom that symmetry doesn't relate to an earlier one was moved by 0.015 Å, in as many directions as its site's symmetry needs, and in both senses unless symmetry turns one into the other. That takes 216 cells, where there would be 216 without symmetry. Our DFT code returned these energies in eV (at zero smearing) and forces along x, y and z in eV/Å, with the shifts in Å:

```
at rest; energy -75986.782537
Cl1 -0.00048 0.00111 0.00150
Cl2 -0.00070 -0.00004 0.00099
Cl3 0.00127 0.00154 -0.00164
Cl4 0.00126 -0.00099 -0.00032
Cl5 0.00110 0.00053 -0.00023
Cl6 0.00158 -0.00077 0.00158
Cl7 -0.00118 0.00001 0.00096
Cl8 0.00155 -0.00101 0.00042
Cl9 -0.00021 -0.00029 -0.00083
Cl10 -0.00053 -0.00086 0.00058
Cl11 -0.00126 -0.00014 0.00025
Cl12 0.00054 -0.00193 -0.00004
Cl13 0.00125 0.00002 -0.00041
Cl14 -0.00008 0.00084 -0.00070
Cl15 0.00179 0.00111 0.00000
Cl16 -0.00144 -0.00066 0.00008
Cl17 -0.00016 -0.00038 -0.00035
Cl18 -0.00070 -0.00004 0.00125
Cl19 -0.00039 0.00020 -0.00023
Cl20 0.00010 0.00106 -0.00041
Cl21 0.00218 0.00094 0.00179
Cl22 0.00009 -0.00045 -0.00169
Cl23 0.00100 0.00042 0.00110
Cl24 -0.00064 0.00255 -0.00182
Cl25 0.00096 -0.00125 -0.00139
Cl26 -0.00067 -0.00024 0.00069
Cl27 -0.00038 0.00095 -0.00018
Cl28 -0.00070 -0.00280 0.00082
Nb1 0.00023 -0.00013 0.00174
Nb2 -0.00027 0.00120 -0.00248
Nb3 -0.00299 -0.00184 -0.00035
Nb4 0.00000 -0.00033 -0.00395
Nb5 -0.00247 0.00106 0.00267
Ag1 -0.00157 -0.00129 0.00068
Ag2 0.00109 0.00005 0.00096
Ag3 0.00083 0.00182 -0.00105

Cl1 moved by 0.01500 0.00002 0.00003; energy -75986.781967
Cl1 -0.07602 0.00146 0.03220
Cl2 -0.00080 0.00021 0.00102
Cl3 0.00650 0.00404 -0.00452
Cl4 -0.00100 -0.00255 0.00123
Cl5 0.00116 0.00049 -0.00022
Cl6 0.00406 0.00102 0.00641
Cl7 -0.00103 0.00005 0.00065
Cl8 0.00156 -0.00098 0.00036
Cl9 -0.00018 -0.00006 -0.00106
Cl10 -0.00099 -0.00032 0.00086
Cl11 0.01996 0.00745 -0.00203
Cl12 0.00665 -0.00773 -0.01131
Cl13 0.00143 0.00010 -0.00097
Cl14 -0.00010 0.00088 -0.00072
Cl15 0.00236 0.00095 -0.00040
Cl16 -0.00083 -0.00342 -0.00289
Cl17 0.00090 -0.00227 -0.00418
Cl18 0.00009 0.00008 0.00057
Cl19 -0.00153 -0.00049 0.00561
Cl20 0.00445 0.00234 -0.00028
Cl21 0.00193 0.00077 0.00144
Cl22 -0.00051 -0.00062 -0.00225
Cl23 0.00089 0.00041 0.00096
Cl24 -0.00059 0.00264 -0.00206
Cl25 0.00141 -0.00006 -0.00147
Cl26 -0.00026 0.00021 0.00109
Cl27 -0.00009 0.00177 -0.00008
Cl28 -0.00060 -0.00264 0.00050
Nb1 0.00055 -0.00265 0.00057
Nb2 -0.00025 0.00074 -0.00184
Nb3 -0.00231 -0.00173 0.00136
Nb4 -0.00458 0.00022 -0.00205
Nb5 0.00322 -0.00185 -0.00784
Ag1 -0.00151 -0.00128 0.00109
Ag2 0.03417 -0.00180 -0.00941
Ag3 0.00192 0.00461 -0.00035

Cl1 moved by -0.01500 -0.00002 -0.00003; energy -75986.781994
Cl1 0.07260 0.00117 -0.02853
Cl2 -0.00061 -0.00028 0.00096
Cl3 -0.00397 -0.00092 0.00110
Cl4 0.00352 0.00065 -0.00194
Cl5 0.00104 0.00058 -0.00025
Cl6 -0.00093 -0.00255 -0.00325
Cl7 -0.00133 -0.00003 0.00127
Cl8 0.00155 -0.00104 0.00048
Cl9 -0.00024 -0.00051 -0.00060
Cl10 -0.00009 -0.00138 0.00030
Cl11 -0.02269 -0.00812 0.00285
Cl12 -0.00560 0.00400 0.01143
Cl13 0.00107 -0.00005 0.00016
Cl14 -0.00006 0.00080 -0.00068
Cl15 0.00122 0.00128 0.00040
Cl16 -0.00206 0.00206 0.00302
Cl17 -0.00120 0.00149 0.00343
Cl18 -0.00149 -0.00016 0.00191
Cl19 0.00075 0.00089 -0.00600
Cl20 -0.00428 -0.00001 -0.00062
Cl21 0.00243 0.00112 0.00213
Cl22 0.00070 -0.00027 -0.00112
Cl23 0.00112 0.00044 0.00124
Cl24 -0.00070 0.00245 -0.00157
Cl25 0.00051 -0.00245 -0.00129
Cl26 -0.00108 -0.00070 0.00030
Cl27 -0.00067 0.00013 -0.00028
Cl28 -0.00079 -0.00295 0.00113
Nb1 -0.00007 0.00237 0.00292
Nb2 -0.00028 0.00164 -0.00313
Nb3 -0.00367 -0.00194 -0.00207
Nb4 0.00451 -0.00090 -0.00586
Nb5 -0.00802 0.00391 0.01330
Ag1 -0.00163 -0.00130 0.00027
Ag2 -0.02935 0.00156 0.01036
Ag3 -0.00023 -0.00098 -0.00176

Cl1 moved by 0.00404 0.01444 0.00003; energy -75986.782163
Cl1 -0.02004 -0.04712 0.03056
Cl2 -0.00100 0.00062 0.00109
Cl3 0.00429 0.00553 -0.00374
Cl4 0.00013 0.01203 -0.01345
Cl5 0.00116 0.00036 -0.00010
Cl6 0.00470 -0.00053 0.00609
Cl7 -0.00099 0.00005 0.00051
Cl8 0.00166 -0.00081 0.00033
Cl9 0.00020 0.00044 -0.00164
Cl10 -0.00189 -0.00020 0.00097
Cl11 0.01350 0.00407 -0.00464
Cl12 -0.00350 -0.00399 0.00577
Cl13 0.00148 0.00011 -0.00087
Cl14 0.00003 0.00070 -0.00074
Cl15 0.00167 0.00139 0.00014
Cl16 -0.00429 0.00080 0.00268
Cl17 0.00092 -0.00234 -0.00223
Cl18 -0.00039 0.00011 0.00095
Cl19 -0.00151 -0.00244 0.00245
Cl20 -0.00076 0.00570 -0.00091
Cl21 0.00196 0.00083 0.00151
Cl22 -0.00006 -0.00041 -0.00188
Cl23 0.00095 0.00057 0.00101
Cl24 -0.00057 0.00289 -0.00218
Cl25 0.00196 0.00280 -0.00317
Cl26 0.00041 0.00064 0.00117
Cl27 0.00067 0.00320 -0.00063
Cl28 -0.00070 -0.00238 0.00040
Nb1 0.00027 -0.00618 0.00174
Nb2 -0.00024 -0.00040 -0.00164
Nb3 -0.00297 -0.00195 0.00099
Nb4 -0.00195 0.00157 -0.00466
Nb5 0.00124 0.01465 -0.01970
Ag1 -0.00147 -0.00162 0.00133
Ag2 0.00104 -0.00104 0.00051
Ag3 0.00411 0.01235 0.00195

Cl1 moved by -0.00404 -0.01444 -0.00003; energy -75986.782130
Cl1 0.01964 0.05010 -0.02795
Cl2 -0.00041 -0.00069 0.00089
Cl3 -0.00170 -0.00246 0.00033
Cl4 0.00246 -0.01434 0.01320
Cl5 0.00104 0.00070 -0.00037
Cl6 -0.00159 -0.00099 -0.00301
Cl7 -0.00137 -0.00003 0.00141
Cl8 0.00145 -0.00120 0.00051
Cl9 -0.00061 -0.00101 -0.00003
Cl10 0.00082 -0.00143 0.00019
Cl11 -0.01629 -0.00438 0.00529
Cl12 0.00459 0.00006 -0.00593
Cl13 0.00102 -0.00007 0.00004
Cl14 -0.00018 0.00096 -0.00066
Cl15 0.00191 0.00083 -0.00014
Cl16 0.00149 -0.00215 -0.00255
Cl17 -0.00123 0.00158 0.00153
Cl18 -0.00100 -0.00019 0.00153
Cl19 0.00072 0.00282 -0.00297
Cl20 0.00094 -0.00352 0.00008
Cl21 0.00239 0.00105 0.00205
Cl22 0.00024 -0.00048 -0.00150
Cl23 0.00106 0.00028 0.00119
Cl24 -0.00072 0.00220 -0.00145
Cl25 0.00000 -0.00515 0.00031
Cl26 -0.00174 -0.00111 0.00022
Cl27 -0.00138 -0.00120 0.00028
Cl28 -0.00069 -0.00321 0.00123
Nb1 0.00021 0.00583 0.00175
Nb2 -0.00030 0.00279 -0.00333
Nb3 -0.00300 -0.00171 -0.00167
Nb4 0.00195 -0.00223 -0.00323
Nb5 -0.00629 -0.01236 0.02561
Ag1 -0.00166 -0.00097 0.00004
Ag2 0.00094 0.00110 0.00145
Ag3 -0.00269 -0.00942 -0.00434

Cl1 moved by 0.00005 0.00007 0.01500; energy -75986.781789
Cl1 0.03067 0.02366 -0.10228
Cl2 -0.00030 -0.00098 0.00083
Cl3 -0.00791 -0.00591 0.01369
Cl4 0.00224 -0.01624 0.00082
Cl5 0.00265 0.00138 0.00085
Cl6 0.00720 0.00039 0.00677
Cl7 -0.00131 -0.00007 0.00152
Cl8 0.00170 -0.00110 0.00073
Cl9 -0.00043 -0.00055 -0.00060
Cl10 -0.00089 -0.00348 0.00049
Cl11 -0.01259 -0.00623 -0.00568
Cl12 -0.01288 0.00827 0.01174
Cl13 0.00034 -0.00012 0.00170
Cl14 -0.00063 0.00178 -0.00039
Cl15 0.00061 0.00270 0.00111
Cl16 -0.00439 0.00237 0.00441
Cl17 -0.00152 0.00197 0.00518
Cl18 -0.00243 -0.00063 0.00477
Cl19 0.00550 0.00048 0.01421
Cl20 0.00131 -0.00373 -0.00070
Cl21 0.00307 0.00170 0.00298
Cl22 0.00171 0.00002 -0.00023
Cl23 0.00143 0.00038 0.00156
Cl24 -0.00096 0.00242 -0.00082
Cl25 -0.00007 -0.00494 -0.00057
Cl26 -0.00214 -0.00148 -0.00040
Cl27 0.00073 0.00202 -0.00199
Cl28 -0.00102 -0.00329 0.00186
Nb1 -0.00003 0.00528 0.00728
Nb2 -0.00087 0.00286 -0.00430
Nb3 -0.00391 -0.00340 -0.00665
Nb4 0.00155 -0.00433 -0.01350
Nb5 -0.00155 -0.00047 0.05322
Ag1 -0.00181 -0.00161 -0.00053
Ag2 -0.00360 -0.00073 0.00230
Ag3 0.00051 0.00161 0.00061

Cl1 moved by -0.00005 -0.00007 -0.01500; energy -75986.781768
Cl1 -0.02994 -0.01990 0.10040
Cl2 -0.00111 0.00090 0.00114
Cl3 0.01031 0.00887 -0.01662
Cl4 0.00029 0.01401 -0.00155
Cl5 -0.00045 -0.00032 -0.00132
Cl6 -0.00411 -0.00198 -0.00369
Cl7 -0.00104 0.00009 0.00039
Cl8 0.00140 -0.00092 0.00010
Cl9 0.00000 -0.00005 -0.00103
Cl10 -0.00018 0.00177 0.00068
Cl11 0.00997 0.00597 0.00597
Cl12 0.01357 -0.01184 -0.01155
Cl13 0.00216 0.00016 -0.00250
Cl14 0.00046 -0.00009 -0.00100
Cl15 0.00297 -0.00048 -0.00111
Cl16 0.00152 -0.00370 -0.00421
Cl17 0.00126 -0.00275 -0.00600
Cl18 0.00102 0.00054 -0.00226
Cl19 -0.00604 -0.00007 -0.01416
Cl20 -0.00109 0.00583 -0.00011
Cl21 0.00130 0.00020 0.00061
Cl22 -0.00150 -0.00090 -0.00313
Cl23 0.00058 0.00047 0.00064
Cl24 -0.00033 0.00268 -0.00281
Cl25 0.00203 0.00250 -0.00221
Cl26 0.00078 0.00098 0.00178
Cl27 -0.00150 -0.00015 0.00167
Cl28 -0.00038 -0.00230 -0.00022
Nb1 0.00050 -0.00547 -0.00385
Nb2 0.00032 -0.00045 -0.00064
Nb3 -0.00208 -0.00032 0.00587
Nb4 -0.00156 0.00370 0.00552
Nb5 -0.00485 0.00126 -0.04367
Ag1 -0.00133 -0.00097 0.00187
Ag2 0.00597 0.00075 -0.00032
Ag3 0.00113 0.00196 -0.00269

Cl2 moved by 0.01500 0.00002 0.00003; energy -75986.781966
Cl1 -0.00058 0.00084 0.00191
Cl2 -0.07565 0.09095 0.01455
Cl3 0.00364 0.00027 -0.00006
Cl4 0.00196 -0.00146 0.00093
Cl5 0.00005 -0.00015 -0.00248
Cl6 0.00138 -0.00081 0.00121
Cl7 0.00285 -0.00361 -0.00563
Cl8 -0.00238 0.00518 0.00222
Cl9 -0.00017 -0.00027 -0.00090
Cl10 -0.00058 -0.00065 0.00055
Cl11 -0.00100 0.00007 0.00043
Cl12 0.00102 -0.00274 0.00009
Cl13 0.00066 -0.00012 0.00044
Cl14 0.00034 -0.00058 -0.00034
Cl15 0.00126 0.00206 -0.00004
Cl16 -0.00152 -0.00050 -0.00042
Cl17 0.00003 -0.00079 -0.00052
Cl18 0.00061 0.00092 0.00103
Cl19 0.00016 0.00024 0.00011
Cl20 0.00031 0.00072 -0.00051
Cl21 0.00178 0.00068 0.00213
Cl22 -0.00043 -0.00082 -0.00160
Cl23 0.01764 -0.00761 0.00693
Cl24 -0.00239 0.00309 -0.00056
Cl25 0.00098 -0.00126 -0.00138
Cl26 -0.00083 -0.00036 0.00054
Cl27 -0.00011 0.00103 -0.00077
Cl28 0.00178 -0.01189 0.00405
Nb1 0.00004 0.00001 0.00268
Nb2 0.05115 -0.07575 -0.01991
Nb3 -0.00045 0.00133 -0.00486
Nb4 0.00140 -0.00073 -0.00096
Nb5 -0.00320 0.00242 0.00093
Ag1 -0.00155 -0.00153 0.00042
Ag2 0.00114 0.00023 0.00098
Ag3 0.00069 0.00160 -0.00118

Cl2 moved by -0.01500 -0.00002 -0.00003; energy -75986.781989
Cl1 -0.00039 0.00139 0.00110
Cl2 0.07392 -0.08849 -0.01212
Cl3 -0.00115 0.00288 -0.00326
Cl4 0.00055 -0.00051 -0.00158
Cl5 0.00219 0.00123 0.00203
Cl6 0.00178 -0.00074 0.00195
Cl7 -0.00518 0.00355 0.00747
Cl8 0.00552 -0.00717 -0.00139
Cl9 -0.00025 -0.00031 -0.00075
Cl10 -0.00049 -0.00106 0.00062
Cl11 -0.00152 -0.00034 0.00007
Cl12 0.00005 -0.00112 -0.00017
Cl13 0.00184 0.00016 -0.00126
Cl14 -0.00051 0.00227 -0.00106
Cl15 0.00232 0.00017 0.00004
Cl16 -0.00135 -0.00082 0.00059
Cl17 -0.00034 0.00003 -0.00019
Cl18 -0.00198 -0.00097 0.00146
Cl19 -0.00095 0.00016 -0.00056
Cl20 -0.00011 0.00141 -0.00031
Cl21 0.00257 0.00121 0.00143
Cl22 0.00062 -0.00007 -0.00178
Cl23 -0.01534 0.00813 -0.00457
Cl24 0.00109 0.00207 -0.00311
Cl25 0.00095 -0.00123 -0.00139
Cl26 -0.00051 -0.00012 0.00084
Cl27 -0.00064 0.00087 0.00042
Cl28 -0.00314 0.00635 -0.00244
Nb1 0.00043 -0.00027 0.00081
Nb2 -0.05170 0.07577 0.01450
Nb3 -0.00551 -0.00504 0.00418
Nb4 -0.00146 0.00004 -0.00692
Nb5 -0.00171 -0.00030 0.00439
Ag1 -0.00159 -0.00105 0.00094
Ag2 0.00105 -0.00014 0.00094
Ag3 0.00097 0.00205 -0.00092

Cl2 moved by 0.00404 0.01444 0.00003; energy -75986.781474
Cl1 -0.00027 0.00163 0.00070
Cl2 0.06361 -0.16384 -0.02975
Cl3 0.00277 0.00367 -0.00517
Cl4 0.00056 -0.00039 -0.00131
Cl5 0.00319 0.00146 0.00084
Cl6 0.00202 -0.00066 0.00226
Cl7 -0.00501 -0.00402 0.00782
Cl8 0.00591 0.01406 0.00831
Cl9 -0.00022 -0.00033 -0.00073
Cl10 -0.00037 -0.00133 0.00065
Cl11 -0.00195 -0.00048 -0.00003
Cl12 -0.00050 0.00011 -0.00024
Cl13 0.00191 0.00031 -0.00178
Cl14 -0.00138 0.00363 -0.00081
Cl15 0.00250 -0.00021 -0.00010
Cl16 -0.00130 -0.00083 0.00084
Cl17 -0.00046 0.00033 -0.00017
Cl18 -0.00030 0.00016 0.00480
Cl19 -0.00080 0.00122 -0.00120
Cl20 -0.00025 0.00167 -0.00027
Cl21 0.00180 0.00114 0.00102
Cl22 0.00047 -0.00011 -0.00195
Cl23 -0.00585 -0.00269 -0.00323
Cl24 -0.00109 0.01095 -0.00780
Cl25 0.00095 -0.00124 -0.00137
Cl26 -0.00021 0.00004 0.00095
Cl27 -0.00079 0.00070 0.00074
Cl28 -0.00201 0.00798 -0.00369
Nb1 0.00021 -0.00033 0.00008
Nb2 -0.05656 0.13760 0.02494
Nb3 -0.00336 -0.00822 0.00477
Nb4 -0.00205 0.00010 -0.00808
Nb5 -0.00175 -0.00321 0.00750
Ag1 -0.00148 -0.00079 0.00128
Ag2 0.00104 -0.00032 0.00100
Ag3 0.00102 0.00221 -0.00082

Cl2 moved by -0.00404 -0.01444 -0.00003; energy -75986.781457
Cl1 -0.00069 0.00060 0.00230
Cl2 -0.06955 0.17009 0.03338
Cl3 -0.00017 -0.00058 0.00184
Cl4 0.00198 -0.00164 0.00069
Cl5 -0.00100 -0.00041 -0.00136
Cl6 0.00114 -0.00089 0.00091
Cl7 0.00263 0.00418 -0.00595
Cl8 -0.00293 -0.01651 -0.00774
Cl9 -0.00020 -0.00025 -0.00092
Cl10 -0.00070 -0.00038 0.00052
Cl11 -0.00057 0.00020 0.00052
Cl12 0.00156 -0.00397 0.00016
Cl13 0.00059 -0.00027 0.00095
Cl14 0.00120 -0.00192 -0.00058
Cl15 0.00108 0.00243 0.00010
Cl16 -0.00157 -0.00049 -0.00067
Cl17 0.00015 -0.00109 -0.00054
Cl18 -0.00109 -0.00023 -0.00220
Cl19 0.00000 -0.00078 0.00070
Cl20 0.00045 0.00047 -0.00055
Cl21 0.00256 0.00075 0.00256
Cl22 -0.00028 -0.00077 -0.00142
Cl23 0.00784 0.00366 0.00548
Cl24 -0.00018 -0.00596 0.00428
Cl25 0.00097 -0.00126 -0.00141
Cl26 -0.00113 -0.00053 0.00043
Cl27 0.00004 0.00120 -0.00109
Cl28 0.00059 -0.01361 0.00533
Nb1 0.00025 0.00006 0.00341
Nb2 0.06064 -0.14130 -0.03144
Nb3 -0.00260 0.00445 -0.00548
Nb4 0.00210 -0.00071 0.00017
Nb5 -0.00320 0.00537 -0.00208
Ag1 -0.00166 -0.00179 0.00008
Ag2 0.00115 0.00041 0.00093
Ag3 0.00063 0.00144 -0.00129

Cl2 moved by 0.00005 0.00007 0.01500; energy -75986.782293
Cl1 -0.00045 0.00121 0.00135
Cl2 0.01311 -0.03750 -0.03356
Cl3 0.00152 0.00142 -0.00202
Cl4 0.00206 -0.00144 0.00175
Cl5 0.00119 0.00130 0.00417
Cl6 0.00172 -0.00070 0.00183
Cl7 -0.00664 0.00650 0.00409
Cl8 0.00352 0.00712 0.00170
Cl9 -0.00029 -0.00035 -0.00060
Cl10 -0.00048 -0.00099 0.00061
Cl11 -0.00127 -0.00008 0.00006
Cl12 0.00019 -0.00129 -0.00012
Cl13 0.00151 -0.00011 -0.00092
Cl14 0.00020 0.00095 -0.00117
Cl15 0.00182 0.00093 -0.00014
Cl16 -0.00140 -0.00072 0.00046
Cl17 -0.00024 -0.00021 -0.00039
Cl18 -0.00007 0.00036 0.00289
Cl19 -0.00055 -0.00006 -0.00015
Cl20 -0.00003 0.00128 -0.00032
Cl21 0.00220 0.00087 0.00143
Cl22 0.00000 -0.00056 -0.00211
Cl23 0.00469 -0.00406 -0.00154
Cl24 0.00100 -0.00452 -0.00083
Cl25 0.00102 -0.00122 -0.00130
Cl26 -0.00050 -0.00015 0.00077
Cl27 -0.00062 0.00081 0.00036
Cl28 -0.00218 0.00387 -0.00051
Nb1 0.00030 -0.00014 0.00060
Nb2 -0.01409 0.02855 0.01888
Nb3 -0.00543 -0.00099 0.00406
Nb4 -0.00065 -0.00033 -0.00429
Nb5 -0.00146 -0.00046 0.00467
Ag1 -0.00158 -0.00117 0.00058
Ag2 0.00109 -0.00009 0.00091
Ag3 0.00084 0.00193 -0.00117

Cl2 moved by -0.00005 -0.00007 -0.01500; energy -75986.782267
Cl1 -0.00051 0.00102 0.00166
Cl2 -0.01417 0.03679 0.03478
Cl3 0.00105 0.00166 -0.00129
Cl4 0.00043 -0.00056 -0.00250
Cl5 0.00101 -0.00019 -0.00439
Cl6 0.00145 -0.00084 0.00134
Cl7 0.00444 -0.00665 -0.00226
Cl8 -0.00043 -0.00921 -0.00082
Cl9 -0.00013 -0.00023 -0.00105
Cl10 -0.00058 -0.00072 0.00056
Cl11 -0.00123 -0.00020 0.00045
Cl12 0.00088 -0.00257 0.00003
Cl13 0.00100 0.00015 0.00010
Cl14 -0.00036 0.00073 -0.00024
Cl15 0.00175 0.00129 0.00013
Cl16 -0.00147 -0.00061 -0.00027
Cl17 -0.00008 -0.00054 -0.00031
Cl18 -0.00131 -0.00042 -0.00033
Cl19 -0.00024 0.00047 -0.00032
Cl20 0.00023 0.00085 -0.00050
Cl21 0.00216 0.00102 0.00214
Cl22 0.00019 -0.00033 -0.00127
Cl23 -0.00271 0.00491 0.00367
Cl24 -0.00226 0.00951 -0.00282
Cl25 0.00090 -0.00128 -0.00147
Cl26 -0.00084 -0.00033 0.00061
Cl27 -0.00013 0.00109 -0.00072
Cl28 0.00077 -0.00934 0.00207
Nb1 0.00016 -0.00013 0.00288
Nb2 0.01319 -0.02543 -0.02311
Nb3 -0.00058 -0.00272 -0.00470
Nb4 0.00062 -0.00032 -0.00362
Nb5 -0.00351 0.00263 0.00071
Ag1 -0.00156 -0.00141 0.00078
Ag2 0.00110 0.00019 0.00101
Ag3 0.00081 0.00172 -0.00094

Cl3 moved by 0.01500 0.00002 0.00003; energy -75986.782114
Cl1 0.00479 0.00276 -0.00756
Cl2 0.00170 0.00077 0.00124
Cl3 -0.05776 -0.02659 0.06582
Cl4 0.00547 -0.00709 -0.00862
Cl5 0.00065 0.00033 -0.00064
Cl6 0.00127 -0.00093 0.00135
Cl7 -0.00093 0.00050 0.00117
Cl8 0.00223 -0.00060 0.00087
Cl9 -0.00002 -0.00002 -0.00143
Cl10 -0.00058 -0.00067 0.00043
Cl11 -0.00138 -0.00035 0.00880
Cl12 -0.00330 -0.00205 0.00185
Cl13 0.00154 0.00008 -0.00099
Cl14 0.00151 0.00110 0.00026
Cl15 0.00192 0.00100 -0.00034
Cl16 -0.00067 -0.00047 -0.00161
Cl17 0.00008 -0.00087 -0.00107
Cl18 0.00032 0.00044 -0.00136
Cl19 0.01339 0.00832 -0.00539
Cl20 0.00001 0.00149 -0.00049
Cl21 0.00188 0.00064 0.00145
Cl22 -0.00037 -0.00120 -0.00240
Cl23 0.00183 0.00102 0.00151
Cl24 -0.00059 0.00257 -0.00198
Cl25 0.00080 -0.00111 -0.00167
Cl26 -0.00064 -0.00013 0.00065
Cl27 -0.00027 0.00120 -0.00057
Cl28 -0.00083 -0.00250 0.00086
Nb1 0.00025 -0.00116 0.00280
Nb2 -0.00122 -0.00109 -0.00398
Nb3 -0.00253 -0.00048 0.00108
Nb4 -0.00072 -0.00027 0.00037
Nb5 0.03239 0.02365 -0.05286
Ag1 -0.00156 -0.00127 0.00122
Ag2 -0.00021 0.00065 0.00148
Ag3 0.00157 0.00230 -0.00026

Cl3 moved by -0.01500 -0.00002 -0.00003; energy -75986.782076
Cl1 -0.00571 -0.00055 0.01067
Cl2 -0.00309 -0.00094 0.00079
Cl3 0.06025 0.02905 -0.06755
Cl4 -0.00294 0.00503 0.00788
Cl5 0.00155 0.00074 0.00018
Cl6 0.00191 -0.00061 0.00182
Cl7 -0.00143 -0.00049 0.00075
Cl8 0.00087 -0.00142 -0.00004
Cl9 -0.00040 -0.00057 -0.00022
Cl10 -0.00049 -0.00105 0.00074
Cl11 -0.00108 0.00009 -0.00831
Cl12 0.00438 -0.00189 -0.00187
Cl13 0.00096 -0.00005 0.00017
Cl14 -0.00163 0.00058 -0.00163
Cl15 0.00165 0.00123 0.00035
Cl16 -0.00220 -0.00085 0.00179
Cl17 -0.00040 0.00012 0.00037
Cl18 -0.00173 -0.00053 0.00389
Cl19 -0.01390 -0.00766 0.00470
Cl20 0.00020 0.00063 -0.00033
Cl21 0.00248 0.00124 0.00213
Cl22 0.00058 0.00032 -0.00096
Cl23 0.00017 -0.00017 0.00068
Cl24 -0.00070 0.00252 -0.00165
Cl25 0.00112 -0.00139 -0.00111
Cl26 -0.00071 -0.00036 0.00073
Cl27 -0.00048 0.00070 0.00022
Cl28 -0.00056 -0.00310 0.00077
Nb1 0.00020 0.00092 0.00069
Nb2 0.00071 0.00349 -0.00098
Nb3 -0.00349 -0.00317 -0.00181
Nb4 0.00072 -0.00040 -0.00832
Nb5 -0.03769 -0.02094 0.05675
Ag1 -0.00158 -0.00131 0.00013
Ag2 0.00240 -0.00056 0.00044
Ag3 0.00009 0.00134 -0.00186

Cl3 moved by 0.00404 0.01444 0.00003; energy -75986.782084
Cl1 0.00333 0.00493 -0.00803
Cl2 -0.00133 0.00264 0.00093
Cl3 -0.04169 -0.05309 0.06962
Cl4 -0.00141 -0.00383 0.00471
Cl5 0.00070 0.00032 -0.00060
Cl6 0.00101 -0.00092 0.00097
Cl7 -0.00072 0.00114 0.00116
Cl8 0.00256 -0.00041 0.00095
Cl9 0.00005 0.00010 -0.00157
Cl10 -0.00069 -0.00040 0.00043
Cl11 -0.00119 -0.00317 0.00428
Cl12 -0.00086 0.00975 -0.00989
Cl13 0.00154 0.00009 -0.00102
Cl14 0.00146 0.00109 0.00023
Cl15 0.00182 0.00113 -0.00028
Cl16 -0.00115 -0.00052 -0.00099
Cl17 0.00012 -0.00098 -0.00103
Cl18 0.00007 0.00045 -0.00064
Cl19 0.01165 0.00433 -0.00371
Cl20 -0.00028 0.00183 -0.00052
Cl21 0.00197 0.00071 0.00151
Cl22 -0.00019 0.00016 -0.00192
Cl23 0.00191 0.00242 0.00068
Cl24 -0.00054 0.00282 -0.00209
Cl25 0.00082 -0.00093 -0.00172
Cl26 -0.00046 0.00000 0.00067
Cl27 -0.00013 0.00130 -0.00085
Cl28 -0.00102 -0.00228 0.00075
Nb1 0.00026 -0.00241 0.00310
Nb2 -0.00067 -0.00209 -0.00366
Nb3 -0.00290 -0.00036 0.00106
Nb4 -0.00041 -0.00009 0.00031
Nb5 0.02714 0.03433 -0.05477
Ag1 -0.00156 -0.00136 0.00129
Ag2 -0.00007 0.00083 0.00147
Ag3 0.00090 0.00248 -0.00084

Cl3 moved by -0.00404 -0.01444 -0.00003; energy -75986.782029
Cl1 -0.00429 -0.00264 0.01112
Cl2 -0.00010 -0.00277 0.00105
Cl3 0.04364 0.05635 -0.07114
Cl4 0.00392 0.00190 -0.00533
Cl5 0.00151 0.00075 0.00014
Cl6 0.00217 -0.00062 0.00221
Cl7 -0.00168 -0.00120 0.00075
Cl8 0.00053 -0.00162 -0.00012
Cl9 -0.00047 -0.00068 -0.00009
Cl10 -0.00037 -0.00131 0.00074
Cl11 -0.00128 0.00293 -0.00369
Cl12 0.00187 -0.01333 0.00953
Cl13 0.00096 -0.00005 0.00019
Cl14 -0.00157 0.00058 -0.00160
Cl15 0.00175 0.00110 0.00029
Cl16 -0.00173 -0.00079 0.00117
Cl17 -0.00043 0.00023 0.00034
Cl18 -0.00148 -0.00054 0.00314
Cl19 -0.01220 -0.00391 0.00316
Cl20 0.00049 0.00030 -0.00030
Cl21 0.00238 0.00117 0.00206
Cl22 0.00035 -0.00102 -0.00146
Cl23 0.00007 -0.00167 0.00156
Cl24 -0.00075 0.00225 -0.00153
Cl25 0.00111 -0.00157 -0.00106
Cl26 -0.00089 -0.00048 0.00071
Cl27 -0.00062 0.00060 0.00049
Cl28 -0.00038 -0.00335 0.00090
Nb1 0.00021 0.00215 0.00040
Nb2 0.00014 0.00453 -0.00131
Nb3 -0.00306 -0.00322 -0.00173
Nb4 0.00041 -0.00059 -0.00827
Nb5 -0.03161 -0.03270 0.05844
Ag1 -0.00158 -0.00122 0.00007
Ag2 0.00225 -0.00074 0.00046
Ag3 0.00076 0.00116 -0.00127

Cl3 moved by 0.00005 0.00007 0.01500; energy -75986.781261
Cl1 -0.00330 -0.00021 0.01650
Cl2 0.00090 -0.00411 0.00064
Cl3 0.06566 0.05396 -0.16772
Cl4 -0.00669 0.00739 0.00715
Cl5 0.00219 0.00108 0.00080
Cl6 0.00319 -0.00013 0.00424
Cl7 -0.00071 0.00000 0.00024
Cl8 -0.00012 -0.00216 -0.00059
Cl9 -0.00063 -0.00086 0.00056
Cl10 -0.00068 -0.00074 0.00090
Cl11 0.00626 0.00246 0.01801
Cl12 0.00250 -0.01297 0.00280
Cl13 0.00045 -0.00020 0.00115
Cl14 -0.00035 0.00517 0.00127
Cl15 0.00148 0.00165 0.00073
Cl16 -0.00217 -0.00098 0.00368
Cl17 -0.00043 0.00036 0.00082
Cl18 -0.00337 -0.00118 0.00812
Cl19 -0.00949 -0.00353 -0.00500
Cl20 0.00089 -0.00029 -0.00029
Cl21 0.00321 0.00204 0.00292
Cl22 0.00147 0.00018 -0.00036
Cl23 -0.00052 -0.00160 0.00074
Cl24 -0.00082 0.00262 -0.00133
Cl25 0.00150 -0.00134 -0.00068
Cl26 -0.00083 -0.00051 0.00075
Cl27 -0.00041 0.00074 0.00012
Cl28 -0.00032 -0.00370 0.00084
Nb1 -0.00029 0.00179 -0.00009
Nb2 0.00129 0.00841 0.00140
Nb3 -0.00314 -0.00560 -0.00408
Nb4 0.00016 -0.00076 -0.01486
Nb5 -0.05785 -0.04592 0.12532
Ag1 -0.00154 -0.00149 -0.00069
Ag2 0.00174 0.00011 -0.00104
Ag3 0.00077 0.00029 -0.00295

Cl3 moved by -0.00005 -0.00007 -0.01500; energy -75986.781271
Cl1 0.00232 0.00243 -0.01370
Cl2 -0.00231 0.00403 0.00134
Cl3 -0.06771 -0.05467 0.17234
Cl4 0.00936 -0.00953 -0.00786
Cl5 0.00001 -0.00001 -0.00127
Cl6 -0.00003 -0.00141 -0.00108
Cl7 -0.00161 0.00004 0.00161
Cl8 0.00323 0.00015 0.00141
Cl9 0.00021 0.00027 -0.00220
Cl10 -0.00038 -0.00096 0.00027
Cl11 -0.00901 -0.00281 -0.01796
Cl12 -0.00147 0.00922 -0.00282
Cl13 0.00205 0.00024 -0.00196
Cl14 0.00020 -0.00340 -0.00261
Cl15 0.00210 0.00057 -0.00072
Cl16 -0.00071 -0.00035 -0.00348
Cl17 0.00011 -0.00111 -0.00152
Cl18 0.00190 0.00110 -0.00546
Cl19 0.00876 0.00392 0.00472
Cl20 -0.00069 0.00241 -0.00052
Cl21 0.00116 -0.00014 0.00066
Cl22 -0.00128 -0.00108 -0.00301
Cl23 0.00250 0.00242 0.00145
Cl24 -0.00046 0.00249 -0.00232
Cl25 0.00043 -0.00116 -0.00209
Cl26 -0.00052 0.00003 0.00063
Cl27 -0.00035 0.00115 -0.00046
Cl28 -0.00107 -0.00188 0.00077
Nb1 0.00075 -0.00205 0.00354
Nb2 -0.00185 -0.00606 -0.00623
Nb3 -0.00281 0.00188 0.00341
Nb4 -0.00015 0.00011 0.00691
Nb5 0.05763 0.05188 -0.12759
Ag1 -0.00160 -0.00109 0.00204
Ag2 0.00043 -0.00002 0.00295
Ag3 0.00089 0.00337 0.00082

Cl4 moved by 0.01500 0.00002 0.00003; energy -75986.782116
Cl1 -0.00273 0.00047 0.00251
Cl2 0.00001 -0.00099 0.00181
Cl3 0.00547 -0.00236 -0.00958
Cl4 -0.05743 0.04939 0.00379
Cl5 0.00123 0.00064 -0.00020
Cl6 0.00168 -0.00051 0.00204
Cl7 -0.00023 -0.00005 0.00159
Cl8 0.00195 -0.00110 0.00078
Cl9 -0.00022 -0.00053 -0.00079
Cl10 0.00031 0.00014 0.00119
Cl11 0.02543 -0.00777 0.00818
Cl12 0.00775 -0.00701 0.00176
Cl13 0.00122 -0.00003 -0.00046
Cl14 0.00012 0.00049 -0.00074
Cl15 0.00181 0.00119 -0.00007
Cl16 -0.00055 0.00002 -0.00119
Cl17 -0.00027 -0.00003 -0.00025
Cl18 -0.00046 0.00010 0.00098
Cl19 -0.00260 0.00620 0.00210
Cl20 0.00064 -0.00038 -0.00044
Cl21 0.00208 0.00076 0.00171
Cl22 -0.00040 -0.00071 -0.00199
Cl23 0.00145 0.00049 0.00140
Cl24 -0.00065 0.00200 -0.00146
Cl25 0.00085 -0.00149 -0.00146
Cl26 -0.00202 -0.00214 -0.00055
Cl27 -0.00054 0.00049 0.00033
Cl28 -0.00059 -0.00333 0.00109
Nb1 0.00158 0.00316 0.00256
Nb2 -0.00126 0.00234 -0.00385
Nb3 -0.00251 -0.00062 -0.00005
Nb4 -0.00069 -0.00151 -0.00326
Nb5 0.01760 -0.03722 -0.01299
Ag1 -0.00159 -0.00120 0.00066
Ag2 0.00015 -0.00003 -0.00049
Ag3 0.00345 0.00111 0.00537

Cl4 moved by -0.01500 -0.00002 -0.00003; energy -75986.782077
Cl1 0.00178 0.00165 0.00058
Cl2 -0.00141 0.00089 0.00017
Cl3 -0.00294 0.00549 0.00641
Cl4 0.06022 -0.05277 -0.00455
Cl5 0.00098 0.00043 -0.00027
Cl6 0.00149 -0.00103 0.00111
Cl7 -0.00214 0.00003 0.00036
Cl8 0.00116 -0.00093 0.00005
Cl9 -0.00020 -0.00005 -0.00087
Cl10 -0.00140 -0.00187 -0.00003
Cl11 -0.02834 0.00792 -0.00795
Cl12 -0.00671 0.00301 -0.00183
Cl13 0.00128 0.00007 -0.00036
Cl14 -0.00027 0.00118 -0.00066
Cl15 0.00177 0.00104 0.00007
Cl16 -0.00234 -0.00133 0.00136
Cl17 -0.00004 -0.00072 -0.00045
Cl18 -0.00094 -0.00018 0.00151
Cl19 0.00180 -0.00578 -0.00255
Cl20 -0.00044 0.00250 -0.00038
Cl21 0.00228 0.00113 0.00186
Cl22 0.00058 -0.00019 -0.00139
Cl23 0.00056 0.00035 0.00080
Cl24 -0.00064 0.00309 -0.00217
Cl25 0.00107 -0.00101 -0.00132
Cl26 0.00064 0.00165 0.00193
Cl27 -0.00022 0.00140 -0.00067
Cl28 -0.00081 -0.00227 0.00055
Nb1 -0.00108 -0.00341 0.00093
Nb2 0.00071 0.00007 -0.00109
Nb3 -0.00346 -0.00305 -0.00066
Nb4 0.00068 0.00084 -0.00464
Nb5 -0.02236 0.04056 0.01858
Ag1 -0.00155 -0.00138 0.00070
Ag2 0.00205 0.00012 0.00245
Ag3 -0.00176 0.00254 -0.00758

Cl4 moved by 0.00404 0.01444 0.00003; energy -75986.781770
Cl1 -0.00266 0.01469 -0.01300
Cl2 -0.00098 0.00049 0.00079
Cl3 -0.00345 -0.00080 0.00437
Cl4 0.03602 -0.11620 -0.01840
Cl5 0.00104 0.00039 -0.00010
Cl6 0.00071 -0.00053 0.00081
Cl7 0.00043 0.00108 -0.00202
Cl8 0.00132 -0.00019 -0.00032
Cl9 -0.00024 0.00013 -0.00077
Cl10 -0.00047 0.00446 0.00177
Cl11 -0.00454 -0.00511 -0.00328
Cl12 -0.00567 0.01353 -0.00369
Cl13 0.00112 0.00014 0.00011
Cl14 -0.00053 0.00171 -0.00059
Cl15 0.00180 0.00103 0.00016
Cl16 -0.00286 -0.00194 0.00201
Cl17 0.00019 -0.00122 -0.00054
Cl18 -0.00119 -0.00041 0.00198
Cl19 0.00465 0.01591 0.00883
Cl20 -0.00086 0.00375 -0.00003
Cl21 0.00255 0.00142 0.00216
Cl22 0.00108 0.00006 -0.00101
Cl23 0.00024 0.00045 0.00048
Cl24 -0.00068 0.00375 -0.00239
Cl25 0.00152 0.00022 -0.00080
Cl26 0.00082 0.00352 0.00290
Cl27 0.00023 0.00198 -0.00201
Cl28 -0.00121 -0.00158 0.00069
Nb1 -0.00033 -0.00988 0.00095
Nb2 -0.00015 -0.00157 0.00234
Nb3 -0.00360 -0.00444 -0.00234
Nb4 0.00081 0.00206 -0.00619
Nb5 -0.02249 0.07034 0.03086
Ag1 -0.00153 -0.00161 0.00049
Ag2 0.00019 0.00108 0.00168
Ag3 -0.00129 0.00325 -0.00587

Cl4 moved by -0.00404 -0.01444 -0.00003; energy -75986.781806
Cl1 0.00160 -0.01223 0.01572
Cl2 -0.00045 -0.00052 0.00119
Cl3 0.00601 0.00378 -0.00768
Cl4 -0.03107 0.10994 0.01649
Cl5 0.00117 0.00068 -0.00036
Cl6 0.00246 -0.00100 0.00236
Cl7 -0.00283 -0.00109 0.00398
Cl8 0.00181 -0.00185 0.00118
Cl9 -0.00018 -0.00071 -0.00089
Cl10 -0.00062 -0.00619 -0.00063
Cl11 0.00215 0.00470 0.00379
Cl12 0.00675 -0.01716 0.00355
Cl13 0.00138 -0.00010 -0.00092
Cl14 0.00037 -0.00005 -0.00081
Cl15 0.00177 0.00121 -0.00015
Cl16 -0.00003 0.00062 -0.00179
Cl17 -0.00050 0.00046 -0.00016
Cl18 -0.00022 0.00032 0.00052
Cl19 -0.00527 -0.01504 -0.00897
Cl20 0.00107 -0.00165 -0.00080
Cl21 0.00180 0.00047 0.00141
Cl22 -0.00089 -0.00095 -0.00236
Cl23 0.00178 0.00040 0.00173
Cl24 -0.00061 0.00134 -0.00123
Cl25 0.00040 -0.00272 -0.00198
Cl26 -0.00218 -0.00410 -0.00159
Cl27 -0.00099 -0.00009 0.00166
Cl28 -0.00019 -0.00402 0.00095
Nb1 0.00082 0.00966 0.00257
Nb2 -0.00037 0.00390 -0.00736
Nb3 -0.00238 0.00078 0.00161
Nb4 -0.00082 -0.00273 -0.00177
Nb5 0.01494 -0.06448 -0.02412
Ag1 -0.00161 -0.00098 0.00087
Ag2 0.00199 -0.00095 0.00021
Ag3 0.00296 0.00035 0.00378

Cl4 moved by 0.00005 0.00007 0.01500; energy -75986.782220
Cl1 0.00110 -0.01299 0.00271
Cl2 0.00057 -0.00144 0.00318
Cl3 -0.00714 0.00913 0.00596
Cl4 0.00572 -0.02081 -0.04172
Cl5 0.00155 0.00070 0.00022
Cl6 0.00077 0.00002 0.00082
Cl7 -0.00119 -0.00001 0.00080
Cl8 0.00152 -0.00113 0.00060
Cl9 -0.00039 -0.00027 -0.00063
Cl10 0.00044 0.00391 0.00179
Cl11 0.00343 -0.00554 -0.00461
Cl12 -0.00415 0.00589 0.00242
Cl13 0.00091 -0.00002 0.00043
Cl14 -0.00030 0.00114 -0.00073
Cl15 0.00142 0.00158 0.00050
Cl16 -0.00547 -0.00171 0.00613
Cl17 0.00002 -0.00077 -0.00014
Cl18 -0.00159 -0.00051 0.00264
Cl19 0.00172 0.01028 0.00160
Cl20 0.00014 0.00154 -0.00027
Cl21 0.00260 0.00129 0.00231
Cl22 0.00088 -0.00019 -0.00105
Cl23 0.00125 0.00043 0.00114
Cl24 -0.00077 0.00260 -0.00151
Cl25 0.00107 -0.00078 -0.00101
Cl26 -0.00109 0.00091 0.00106
Cl27 -0.00005 0.00155 -0.00140
Cl28 -0.00089 -0.00282 0.00125
Nb1 0.00164 -0.00351 0.00267
Nb2 -0.00052 0.00187 -0.00113
Nb3 -0.00358 -0.00260 -0.00302
Nb4 0.00122 0.00105 -0.00868
Nb5 -0.00401 0.01007 0.02108
Ag1 -0.00164 -0.00152 0.00010
Ag2 0.00176 0.00049 0.00070
Ag3 0.00305 0.00213 0.00578

Cl4 moved by -0.00005 -0.00007 -0.01500; energy -75986.782226
Cl1 -0.00207 0.01544 0.00035
Cl2 -0.00194 0.00135 -0.00108
Cl3 0.00943 -0.00586 -0.00906
Cl4 -0.00293 0.01860 0.04183
Cl5 0.00065 0.00036 -0.00069
Cl6 0.00244 -0.00159 0.00239
Cl7 -0.00118 0.00003 0.00112
Cl8 0.00160 -0.00090 0.00024
Cl9 -0.00003 -0.00032 -0.00102
Cl10 -0.00155 -0.00575 -0.00065
Cl11 -0.00586 0.00527 0.00526
Cl12 0.00531 -0.00987 -0.00238
Cl13 0.00159 0.00006 -0.00125
Cl14 0.00014 0.00053 -0.00068
Cl15 0.00216 0.00064 -0.00051
Cl16 0.00275 0.00042 -0.00616
Cl17 -0.00033 0.00003 -0.00056
Cl18 0.00020 0.00043 -0.00015
Cl19 -0.00245 -0.00979 -0.00211
Cl20 0.00008 0.00056 -0.00055
Cl21 0.00176 0.00059 0.00126
Cl22 -0.00069 -0.00071 -0.00233
Cl23 0.00076 0.00042 0.00106
Cl24 -0.00052 0.00250 -0.00213
Cl25 0.00085 -0.00173 -0.00177
Cl26 -0.00025 -0.00140 0.00032
Cl27 -0.00071 0.00034 0.00106
Cl28 -0.00050 -0.00278 0.00038
Nb1 -0.00123 0.00332 0.00081
Nb2 0.00000 0.00050 -0.00380
Nb3 -0.00240 -0.00107 0.00232
Nb4 -0.00127 -0.00177 0.00083
Nb5 -0.00100 -0.00799 -0.01629
Ag1 -0.00150 -0.00106 0.00126
Ag2 0.00041 -0.00039 0.00121
Ag3 -0.00170 0.00158 -0.00852

Cl5 moved by 0.01500 0.00002 0.00003; energy -75986.781331
Cl1 -0.00043 0.00116 0.00306
Cl2 -0.00181 0.00248 0.00111
Cl3 0.00082 0.00124 -0.00054
Cl4 0.00139 -0.00110 0.00014
Cl5 -0.16289 -0.06792 -0.06777
Cl6 0.01796 0.00297 0.01020
Cl7 -0.00199 0.00001 0.00227
Cl8 0.00223 -0.00039 0.00087
Cl9 0.00045 0.00072 -0.00285
Cl10 0.00001 -0.00175 0.00065
Cl11 -0.00077 0.00006 0.00125
Cl12 0.00035 -0.00162 0.00021
Cl13 0.00202 0.00045 -0.00186
Cl14 0.00032 0.00045 -0.00087
Cl15 0.02220 -0.00787 0.00304
Cl16 -0.00248 -0.00162 0.00621
Cl17 -0.00307 0.00428 0.00092
Cl18 0.01292 0.00899 -0.00730
Cl19 0.00011 0.00033 0.00027
Cl20 -0.00019 0.00198 -0.00037
Cl21 0.00180 0.00060 0.00107
Cl22 0.00053 -0.00004 -0.00161
Cl23 0.00121 0.00078 0.00141
Cl24 -0.00141 0.00370 -0.00178
Cl25 0.00120 -0.00118 -0.00134
Cl26 -0.00047 -0.00009 0.00071
Cl27 -0.00040 0.00092 0.00007
Cl28 -0.00103 -0.00177 0.00072
Nb1 -0.00102 -0.00083 0.00296
Nb2 0.00161 -0.00268 -0.00619
Nb3 -0.00341 -0.00376 0.00216
Nb4 0.11608 0.05969 0.05409
Nb5 -0.00265 0.00114 -0.00086
Ag1 -0.00063 -0.00134 0.00154
Ag2 0.00129 -0.00040 0.00020
Ag3 0.00014 0.00241 -0.00177

Cl5 moved by -0.01500 -0.00002 -0.00003; energy -75986.781333
Cl1 -0.00054 0.00107 -0.00005
Cl2 0.00035 -0.00249 0.00092
Cl3 0.00172 0.00183 -0.00274
Cl4 0.00113 -0.00089 -0.00077
Cl5 0.15814 0.06478 0.06274
Cl6 -0.01458 -0.00448 -0.00691
Cl7 -0.00038 0.00001 -0.00034
Cl8 0.00088 -0.00163 -0.00003
Cl9 -0.00087 -0.00129 0.00119
Cl10 -0.00107 0.00003 0.00052
Cl11 -0.00174 -0.00033 -0.00074
Cl12 0.00072 -0.00224 -0.00029
Cl13 0.00049 -0.00040 0.00103
Cl14 -0.00049 0.00122 -0.00053
Cl15 -0.01851 0.00982 -0.00286
Cl16 -0.00049 0.00028 -0.00608
Cl17 0.00262 -0.00508 -0.00168
Cl18 -0.01411 -0.00884 0.00962
Cl19 -0.00088 0.00007 -0.00072
Cl20 0.00039 0.00015 -0.00045
Cl21 0.00256 0.00128 0.00249
Cl22 -0.00034 -0.00085 -0.00176
Cl23 0.00076 0.00006 0.00078
Cl24 0.00009 0.00143 -0.00184
Cl25 0.00073 -0.00132 -0.00144
Cl26 -0.00088 -0.00040 0.00068
Cl27 -0.00036 0.00098 -0.00042
Cl28 -0.00036 -0.00381 0.00091
Nb1 0.00148 0.00058 0.00052
Nb2 -0.00208 0.00501 0.00119
Nb3 -0.00255 0.00004 -0.00285
Nb4 -0.10944 -0.05609 -0.05746
Nb5 -0.00230 0.00099 0.00619
Ag1 -0.00250 -0.00124 -0.00018
Ag2 0.00091 0.00049 0.00172
Ag3 0.00150 0.00126 -0.00036

Cl5 moved by 0.00404 0.01444 0.00003; energy -75986.781802
Cl1 -0.00052 0.00097 0.00274
Cl2 -0.00167 0.00176 0.00175
Cl3 0.00095 0.00130 -0.00082
Cl4 0.00139 -0.00120 -0.00003
Cl5 -0.10794 -0.07263 -0.05108
Cl6 0.01160 0.00535 0.00902
Cl7 -0.00177 0.00002 0.00196
Cl8 0.00206 -0.00055 0.00073
Cl9 0.00042 0.00191 -0.00366
Cl10 -0.00026 -0.00108 0.00056
Cl11 -0.00106 -0.00002 0.00076
Cl12 0.00041 -0.00173 0.00015
Cl13 0.00182 0.00035 -0.00168
Cl14 -0.00001 0.00161 -0.00084
Cl15 0.00337 -0.00339 -0.00232
Cl16 -0.00236 -0.00411 0.00175
Cl17 0.00452 0.01416 0.00886
Cl18 0.01162 0.00467 -0.00515
Cl19 -0.00007 0.00027 0.00012
Cl20 -0.00030 0.00279 -0.00017
Cl21 0.00203 0.00089 0.00145
Cl22 0.00038 -0.00013 -0.00169
Cl23 0.00136 0.00074 0.00130
Cl24 -0.00206 0.00536 -0.00093
Cl25 0.00121 -0.00096 -0.00137
Cl26 -0.00051 0.00004 0.00074
Cl27 -0.00034 0.00111 -0.00014
Cl28 -0.00098 -0.00185 0.00070
Nb1 -0.00042 -0.00231 0.00301
Nb2 0.00099 -0.00164 -0.00529
Nb3 -0.00317 -0.00444 0.00180
Nb4 0.08138 0.05103 0.03812
Nb5 -0.00246 0.00140 0.00013
Ag1 -0.00109 -0.00239 0.00144
Ag2 0.00115 -0.00004 -0.00044
Ag3 0.00033 0.00272 -0.00149

Cl5 moved by -0.00404 -0.01444 -0.00003; energy -75986.781787
Cl1 -0.00045 0.00126 0.00026
Cl2 0.00025 -0.00182 0.00026
Cl3 0.00159 0.00177 -0.00247
Cl4 0.00112 -0.00079 -0.00061
Cl5 0.10613 0.07286 0.04833
Cl6 -0.00840 -0.00679 -0.00587
Cl7 -0.00058 0.00000 -0.00005
Cl8 0.00104 -0.00147 0.00010
Cl9 -0.00087 -0.00259 0.00211
Cl10 -0.00081 -0.00061 0.00061
Cl11 -0.00146 -0.00026 -0.00027
Cl12 0.00067 -0.00214 -0.00023
Cl13 0.00068 -0.00031 0.00086
Cl14 -0.00011 0.00003 -0.00059
Cl15 0.00004 0.00568 0.00232
Cl16 -0.00057 0.00276 -0.00170
Cl17 -0.00473 -0.01446 -0.00926
Cl18 -0.01280 -0.00472 0.00754
Cl19 -0.00070 0.00013 -0.00058
Cl20 0.00051 -0.00066 -0.00064
Cl21 0.00233 0.00099 0.00212
Cl22 -0.00019 -0.00076 -0.00169
Cl23 0.00063 0.00010 0.00088
Cl24 0.00082 -0.00037 -0.00276
Cl25 0.00071 -0.00154 -0.00141
Cl26 -0.00084 -0.00052 0.00064
Cl27 -0.00042 0.00078 -0.00021
Cl28 -0.00040 -0.00376 0.00093
Nb1 0.00091 0.00204 0.00043
Nb2 -0.00152 0.00401 0.00036
Nb3 -0.00285 0.00088 -0.00250
Nb4 -0.07752 -0.05134 -0.04382
Nb5 -0.00247 0.00073 0.00523
Ag1 -0.00206 -0.00019 -0.00009
Ag2 0.00103 0.00015 0.00236
Ag3 0.00133 0.00093 -0.00061

Cl5 moved by 0.00005 0.00007 0.01500; energy -75986.782056
Cl1 -0.00047 0.00125 0.00259
Cl2 -0.00292 0.00171 0.00515
Cl3 0.00086 0.00127 -0.00060
Cl4 0.00129 -0.00087 0.00014
Cl5 -0.06575 -0.03368 -0.06355
Cl6 0.00562 0.00118 0.00831
Cl7 -0.00189 -0.00004 0.00212
Cl8 0.00205 -0.00068 0.00070
Cl9 0.00015 -0.00066 -0.00152
Cl10 -0.00012 -0.00167 0.00045
Cl11 -0.00039 0.00019 0.00144
Cl12 0.00037 -0.00160 0.00018
Cl13 0.00171 0.00017 -0.00129
Cl14 0.00017 0.00007 -0.00068
Cl15 0.00556 -0.00295 -0.00173
Cl16 0.00572 0.00031 0.01731
Cl17 0.00171 0.00756 0.00089
Cl18 -0.00571 -0.00280 -0.00349
Cl19 0.00013 0.00037 0.00022
Cl20 -0.00014 0.00155 -0.00035
Cl21 0.00192 0.00074 0.00141
Cl22 0.00032 -0.00026 -0.00168
Cl23 0.00143 0.00059 0.00140
Cl24 -0.00147 0.00383 -0.00121
Cl25 0.00094 -0.00128 -0.00154
Cl26 -0.00065 -0.00019 0.00059
Cl27 -0.00044 0.00084 0.00004
Cl28 -0.00100 -0.00224 0.00094
Nb1 -0.00031 -0.00018 0.00290
Nb2 0.00088 -0.00101 -0.00525
Nb3 -0.00329 -0.00216 0.00114
Nb4 0.05589 0.03044 0.03553
Nb5 -0.00285 0.00063 -0.00058
Ag1 -0.00134 -0.00156 0.00157
Ag2 0.00094 -0.00076 0.00027
Ag3 0.00111 0.00190 -0.00183

Cl5 moved by -0.00005 -0.00007 -0.01500; energy -75986.782062
Cl1 -0.00049 0.00098 0.00040
Cl2 0.00162 -0.00187 -0.00341
Cl3 0.00169 0.00181 -0.00270
Cl4 0.00122 -0.00111 -0.00078
Cl5 0.06610 0.03395 0.06314
Cl6 -0.00259 -0.00277 -0.00515
Cl7 -0.00045 0.00007 -0.00023
Cl8 0.00105 -0.00135 0.00013
Cl9 -0.00057 0.00006 -0.00014
Cl10 -0.00095 -0.00004 0.00071
Cl11 -0.00212 -0.00046 -0.00095
Cl12 0.00070 -0.00226 -0.00026
Cl13 0.00078 -0.00013 0.00049
Cl14 -0.00033 0.00163 -0.00072
Cl15 -0.00205 0.00522 0.00167
Cl16 -0.00837 -0.00160 -0.01660
Cl17 -0.00202 -0.00827 -0.00164
Cl18 0.00431 0.00273 0.00603
Cl19 -0.00090 0.00003 -0.00068
Cl20 0.00034 0.00057 -0.00047
Cl21 0.00245 0.00115 0.00217
Cl22 -0.00014 -0.00063 -0.00170
Cl23 0.00056 0.00024 0.00079
Cl24 0.00019 0.00124 -0.00242
Cl25 0.00099 -0.00122 -0.00124
Cl26 -0.00070 -0.00030 0.00078
Cl27 -0.00031 0.00106 -0.00041
Cl28 -0.00039 -0.00338 0.00069
Nb1 0.00077 -0.00008 0.00063
Nb2 -0.00146 0.00349 0.00033
Nb3 -0.00268 -0.00150 -0.00190
Nb4 -0.05415 -0.03031 -0.04377
Nb5 -0.00209 0.00148 0.00597
Ag1 -0.00179 -0.00103 -0.00022
Ag2 0.00123 0.00085 0.00168
Ag3 0.00056 0.00175 -0.00023

Cl6 moved by 0.01500 0.00002 0.00003; energy -75986.781848
Cl1 0.00201 0.00371 0.00720
Cl2 -0.00091 0.00047 0.00113
Cl3 0.00095 0.00102 -0.00003
Cl4 0.00135 -0.00194 -0.00115
Cl5 0.01726 0.00637 0.00380
Cl6 -0.09286 -0.01775 -0.03544
Cl7 -0.00146 -0.00004 0.00158
Cl8 0.00185 -0.00079 0.00068
Cl9 0.00034 0.00060 -0.00225
Cl10 0.00036 -0.00303 0.00108
Cl11 -0.00170 0.00071 0.00143
Cl12 0.00032 -0.00169 0.00016
Cl13 0.00187 0.00012 -0.00117
Cl14 0.00018 0.00014 -0.00069
Cl15 0.00004 0.00657 0.00090
Cl16 0.01897 0.01044 -0.01110
Cl17 0.02430 -0.01040 0.00447
Cl18 -0.00132 -0.00001 0.00834
Cl19 0.00014 0.00022 0.00067
Cl20 -0.00051 0.00026 -0.00081
Cl21 0.00250 0.00118 0.00205
Cl22 0.00022 -0.00043 -0.00166
Cl23 0.00155 0.00059 0.00153
Cl24 -0.00074 0.00280 -0.00161
Cl25 0.00057 -0.00157 -0.00197
Cl26 -0.00027 -0.00009 0.00071
Cl27 -0.00020 0.00088 -0.00036
Cl28 -0.00079 -0.00263 0.00095
Nb1 -0.00066 0.00003 0.00413
Nb2 -0.00044 0.00033 -0.00432
Nb3 -0.00434 -0.00173 0.00034
Nb4 0.02984 0.01027 0.02479
Nb5 -0.00269 0.00256 -0.00287
Ag1 -0.00160 -0.00182 0.00098
Ag2 0.00649 -0.00292 -0.00495
Ag3 -0.00061 -0.00247 0.00348

Cl6 moved by -0.01500 -0.00002 -0.00003; energy -75986.781783
Cl1 -0.00297 -0.00143 -0.00410
Cl2 -0.00050 -0.00056 0.00085
Cl3 0.00160 0.00205 -0.00328
Cl4 0.00115 -0.00006 0.00051
Cl5 -0.01529 -0.00533 -0.00427
Cl6 0.09940 0.01779 0.04030
Cl7 -0.00089 0.00006 0.00033
Cl8 0.00125 -0.00124 0.00015
Cl9 -0.00076 -0.00121 0.00063
Cl10 -0.00142 0.00133 0.00009
Cl11 -0.00084 -0.00100 -0.00100
Cl12 0.00075 -0.00217 -0.00024
Cl13 0.00063 -0.00010 0.00038
Cl14 -0.00035 0.00155 -0.00071
Cl15 0.00363 -0.00433 -0.00085
Cl16 -0.02211 -0.01204 0.01148
Cl17 -0.02510 0.00999 -0.00538
Cl18 0.00001 -0.00005 -0.00590
Cl19 -0.00092 0.00017 -0.00113
Cl20 0.00076 0.00177 -0.00002
Cl21 0.00186 0.00071 0.00152
Cl22 -0.00004 -0.00046 -0.00171
Cl23 0.00045 0.00025 0.00066
Cl24 -0.00054 0.00229 -0.00203
Cl25 0.00137 -0.00093 -0.00079
Cl26 -0.00108 -0.00041 0.00066
Cl27 -0.00056 0.00101 0.00001
Cl28 -0.00059 -0.00296 0.00068
Nb1 0.00107 -0.00020 -0.00068
Nb2 -0.00009 0.00208 -0.00060
Nb3 -0.00161 -0.00196 -0.00107
Nb4 -0.03237 -0.01249 -0.03505
Nb5 -0.00218 -0.00040 0.00827
Ag1 -0.00154 -0.00075 0.00038
Ag2 -0.00449 0.00315 0.00718
Ag3 0.00235 0.00586 -0.00527

Cl6 moved by 0.00404 0.01444 0.00003; energy -75986.782031
Cl1 0.00192 0.00155 0.00419
Cl2 -0.00080 0.00023 0.00109
Cl3 0.00103 0.00129 -0.00059
Cl4 0.00153 -0.00109 0.00023
Cl5 0.00907 0.00713 0.00274
Cl6 -0.04068 -0.05820 -0.01053
Cl7 -0.00136 0.00003 0.00148
Cl8 0.00181 -0.00081 0.00068
Cl9 0.00034 0.00086 -0.00249
Cl10 -0.00035 0.00257 -0.00020
Cl11 -0.00048 -0.00068 0.00096
Cl12 0.00040 -0.00166 0.00005
Cl13 0.00214 0.00232 -0.00321
Cl14 0.00014 0.00055 -0.00060
Cl15 0.00698 0.01874 0.00780
Cl16 0.01213 0.00517 -0.00800
Cl17 0.00026 -0.00609 -0.00379
Cl18 -0.00115 -0.00277 0.00504
Cl19 -0.00003 0.00027 0.00030
Cl20 -0.00185 0.00865 0.00116
Cl21 0.00269 0.00160 0.00238
Cl22 0.00013 -0.00034 -0.00168
Cl23 0.00160 0.00062 0.00154
Cl24 -0.00082 0.00331 -0.00145
Cl25 0.00059 -0.00114 -0.00181
Cl26 -0.00055 0.00037 0.00081
Cl27 -0.00040 0.00136 -0.00048
Cl28 -0.00077 -0.00239 0.00079
Nb1 0.00272 -0.00586 0.00355
Nb2 -0.00064 0.00047 -0.00419
Nb3 -0.00473 -0.00323 0.00115
Nb4 0.01908 0.01959 0.01427
Nb5 -0.00250 0.00106 -0.00049
Ag1 -0.00215 -0.00306 0.00122
Ag2 0.00209 -0.00088 -0.00077
Ag3 -0.00735 0.01046 -0.01115

Cl6 moved by -0.00404 -0.01444 -0.00003; energy -75986.782036
Cl1 -0.00287 0.00066 -0.00114
Cl2 -0.00062 -0.00030 0.00089
Cl3 0.00152 0.00178 -0.00270
Cl4 0.00099 -0.00091 -0.00087
Cl5 -0.00686 -0.00617 -0.00318
Cl6 0.04526 0.05720 0.01455
Cl7 -0.00100 0.00000 0.00044
Cl8 0.00129 -0.00120 0.00015
Cl9 -0.00077 -0.00145 0.00085
Cl10 -0.00075 -0.00425 0.00138
Cl11 -0.00204 0.00040 -0.00050
Cl12 0.00067 -0.00221 -0.00013
Cl13 0.00038 -0.00218 0.00229
Cl14 -0.00028 0.00110 -0.00080
Cl15 -0.00354 -0.01710 -0.00810
Cl16 -0.01535 -0.00656 0.00835
Cl17 -0.00042 0.00526 0.00311
Cl18 -0.00022 0.00271 -0.00249
Cl19 -0.00075 0.00012 -0.00076
Cl20 0.00200 -0.00638 -0.00192
Cl21 0.00167 0.00029 0.00119
Cl22 0.00005 -0.00055 -0.00170
Cl23 0.00041 0.00023 0.00066
Cl24 -0.00046 0.00179 -0.00220
Cl25 0.00134 -0.00136 -0.00096
Cl26 -0.00079 -0.00085 0.00057
Cl27 -0.00035 0.00054 0.00013
Cl28 -0.00062 -0.00319 0.00083
Nb1 -0.00222 0.00552 -0.00009
Nb2 0.00010 0.00190 -0.00075
Nb3 -0.00127 -0.00042 -0.00181
Nb4 -0.02043 -0.02020 -0.02318
Nb5 -0.00241 0.00110 0.00586
Ag1 -0.00099 0.00049 0.00011
Ag2 0.00013 0.00097 0.00266
Ag3 0.00921 -0.00678 0.00925

Cl6 moved by 0.00005 0.00007 0.01500; energy -75986.782065
Cl1 0.00441 0.00454 0.00677
Cl2 -0.00107 0.00077 0.00123
Cl3 0.00104 0.00095 0.00104
Cl4 0.00173 -0.00195 -0.00111
Cl5 0.00971 0.00590 0.00639
Cl6 -0.03614 -0.00287 -0.06450
Cl7 -0.00179 -0.00008 0.00219
Cl8 0.00207 -0.00066 0.00090
Cl9 0.00059 0.00059 -0.00305
Cl10 -0.00001 -0.00426 0.00111
Cl11 0.00025 0.00015 0.00849
Cl12 0.00034 -0.00140 0.00022
Cl13 0.00130 -0.00119 0.00054
Cl14 0.00004 0.00060 -0.00082
Cl15 0.00381 0.01287 0.00096
Cl16 -0.00402 -0.00465 -0.00661
Cl17 0.00749 -0.00577 -0.00434
Cl18 0.00732 0.00148 0.01805
Cl19 0.00065 0.00030 0.00096
Cl20 -0.00108 0.00712 0.00040
Cl21 0.00224 0.00121 0.00209
Cl22 0.00037 -0.00035 -0.00153
Cl23 0.00181 0.00058 0.00173
Cl24 -0.00083 0.00257 -0.00110
Cl25 0.00004 -0.00163 -0.00242
Cl26 -0.00036 0.00011 0.00080
Cl27 -0.00038 0.00079 -0.00008
Cl28 -0.00091 -0.00283 0.00125
Nb1 0.00095 -0.00109 0.00460
Nb2 -0.00028 0.00015 -0.00596
Nb3 -0.00328 -0.00151 -0.00138
Nb4 0.00543 0.00020 0.01996
Nb5 -0.00580 0.00108 -0.00458
Ag1 -0.00202 -0.00242 0.00180
Ag2 -0.00320 0.00177 0.00527
Ag3 0.00959 -0.01109 0.01076

Cl6 moved by -0.00005 -0.00007 -0.01500; energy -75986.782018
Cl1 -0.00525 -0.00222 -0.00368
Cl2 -0.00033 -0.00086 0.00074
Cl3 0.00152 0.00212 -0.00431
Cl4 0.00080 -0.00007 0.00045
Cl5 -0.00750 -0.00485 -0.00701
Cl6 0.04014 0.00249 0.06737
Cl7 -0.00057 0.00010 -0.00027
Cl8 0.00103 -0.00136 -0.00007
Cl9 -0.00101 -0.00117 0.00139
Cl10 -0.00106 0.00252 0.00007
Cl11 -0.00274 -0.00043 -0.00778
Cl12 0.00073 -0.00246 -0.00030
Cl13 0.00119 0.00125 -0.00134
Cl14 -0.00020 0.00108 -0.00057
Cl15 -0.00023 -0.01075 -0.00090
Cl16 0.00120 0.00333 0.00671
Cl17 -0.00779 0.00501 0.00373
Cl18 -0.00900 -0.00162 -0.01622
Cl19 -0.00142 0.00009 -0.00141
Cl20 0.00128 -0.00490 -0.00122
Cl21 0.00212 0.00068 0.00148
Cl22 -0.00018 -0.00054 -0.00184
Cl23 0.00020 0.00027 0.00048
Cl24 -0.00046 0.00252 -0.00253
Cl25 0.00189 -0.00086 -0.00036
Cl26 -0.00098 -0.00059 0.00059
Cl27 -0.00038 0.00111 -0.00027
Cl28 -0.00048 -0.00278 0.00039
Nb1 -0.00048 0.00079 -0.00110
Nb2 -0.00026 0.00226 0.00099
Nb3 -0.00268 -0.00216 0.00063
Nb4 -0.00651 -0.00133 -0.02806
Nb5 0.00078 0.00105 0.00992
Ag1 -0.00112 -0.00016 -0.00044
Ag2 0.00508 -0.00155 -0.00313
Ag3 -0.00729 0.01398 -0.01213

Cl7 moved by 0.01500 0.00002 0.00003; energy -75986.781946
Cl1 -0.00034 0.00127 0.00137
Cl2 0.00330 -0.00508 -0.00448
Cl3 0.00152 0.00197 -0.00120
Cl4 0.00223 0.00044 -0.00034
Cl5 0.00030 0.00014 -0.00095
Cl6 0.00130 -0.00088 0.00097
Cl7 -0.07778 -0.02138 0.09090
Cl8 0.01888 0.00786 -0.00461
Cl9 0.00038 -0.00006 -0.00232
Cl10 0.00008 -0.00171 -0.00065
Cl11 -0.00065 0.00069 0.00024
Cl12 0.00035 -0.00130 0.00000
Cl13 0.00136 0.00065 -0.00101
Cl14 -0.00068 0.00164 -0.00052
Cl15 0.00175 0.00104 -0.00021
Cl16 -0.00126 -0.00041 -0.00085
Cl17 -0.00019 -0.00047 -0.00063
Cl18 -0.00040 0.00018 0.00044
Cl19 0.00039 0.00051 0.00025
Cl20 0.00043 0.00053 -0.00089
Cl21 0.00171 0.00108 0.00141
Cl22 -0.00016 -0.00008 -0.00181
Cl23 -0.00290 -0.00023 0.00839
Cl24 0.00234 0.00868 -0.00929
Cl25 0.00038 -0.00155 -0.00202
Cl26 -0.00081 -0.00027 0.00072
Cl27 0.00042 0.00017 -0.00200
Cl28 -0.00248 -0.00191 0.00190
Nb1 0.00015 0.00142 0.00553
Nb2 0.05337 0.01433 -0.08077
Nb3 -0.00046 -0.00616 -0.00039
Nb4 0.00066 -0.00015 -0.00111
Nb5 -0.00355 -0.00140 0.00105
Ag1 -0.00150 -0.00120 0.00178
Ag2 0.00123 0.00005 0.00157
Ag3 0.00064 0.00159 -0.00047

Cl7 moved by -0.01500 -0.00002 -0.00003; energy -75986.781979
Cl1 -0.00063 0.00096 0.00164
Cl2 -0.00473 0.00505 0.00655
Cl3 0.00103 0.00111 -0.00209
Cl4 0.00032 -0.00240 -0.00031
Cl5 0.00190 0.00092 0.00047
Cl6 0.00186 -0.00067 0.00218
Cl7 0.07583 0.02208 -0.09168
Cl8 -0.01609 -0.01018 0.00568
Cl9 -0.00079 -0.00052 0.00066
Cl10 -0.00114 -0.00002 0.00182
Cl11 -0.00184 -0.00096 0.00027
Cl12 0.00073 -0.00256 -0.00009
Cl13 0.00114 -0.00060 0.00019
Cl14 0.00052 0.00004 -0.00088
Cl15 0.00183 0.00119 0.00021
Cl16 -0.00162 -0.00091 0.00102
Cl17 -0.00012 -0.00028 -0.00008
Cl18 -0.00100 -0.00026 0.00205
Cl19 -0.00116 -0.00011 -0.00070
Cl20 -0.00023 0.00160 0.00007
Cl21 0.00264 0.00081 0.00216
Cl22 0.00036 -0.00080 -0.00156
Cl23 0.00487 0.00109 -0.00620
Cl24 -0.00366 -0.00355 0.00561
Cl25 0.00154 -0.00095 -0.00076
Cl26 -0.00052 -0.00021 0.00064
Cl27 -0.00117 0.00172 0.00161
Cl28 0.00110 -0.00363 -0.00032
Nb1 0.00024 -0.00169 -0.00202
Nb2 -0.05393 -0.01246 0.07836
Nb3 -0.00552 0.00246 -0.00032
Nb4 -0.00066 -0.00051 -0.00678
Nb5 -0.00142 0.00353 0.00430
Ag1 -0.00164 -0.00138 -0.00042
Ag2 0.00095 0.00005 0.00036
Ag3 0.00101 0.00206 -0.00164

Cl7 moved by 0.00404 0.01444 0.00003; energy -75986.782191
Cl1 -0.00040 0.00119 0.00138
Cl2 -0.00310 -0.00454 0.00587
Cl3 0.00183 0.00273 -0.00155
Cl4 0.00148 0.00051 -0.00035
Cl5 0.00088 0.00044 -0.00048
Cl6 0.00146 -0.00077 0.00133
Cl7 -0.04270 -0.03589 0.05805
Cl8 0.01427 0.00284 -0.00432
Cl9 0.00006 -0.00018 -0.00162
Cl10 -0.00013 -0.00136 -0.00016
Cl11 -0.00100 0.00259 -0.00108
Cl12 0.00029 -0.00156 -0.00008
Cl13 0.00182 0.00008 -0.00155
Cl14 -0.00036 0.00133 -0.00077
Cl15 0.00180 0.00112 -0.00018
Cl16 -0.00130 -0.00050 -0.00036
Cl17 -0.00020 -0.00032 -0.00048
Cl18 -0.00053 0.00009 0.00076
Cl19 0.00016 0.00040 0.00004
Cl20 0.00030 0.00066 -0.00067
Cl21 0.00172 0.00071 0.00121
Cl22 0.00019 -0.00031 -0.00180
Cl23 -0.00031 -0.00251 0.00420
Cl24 -0.00050 0.00488 -0.00254
Cl25 0.00055 -0.00150 -0.00190
Cl26 -0.00058 -0.00029 0.00070
Cl27 -0.00106 0.00269 0.00028
Cl28 0.00050 0.00396 -0.00633
Nb1 0.00023 0.00147 0.00433
Nb2 0.03057 0.02534 -0.05632
Nb3 -0.00372 -0.00282 0.00291
Nb4 0.00009 -0.00057 -0.00262
Nb5 -0.00263 -0.00037 0.00238
Ag1 -0.00156 -0.00117 0.00130
Ag2 0.00115 0.00007 0.00122
Ag3 0.00077 0.00155 -0.00079

Cl7 moved by -0.00404 -0.01444 -0.00003; energy -75986.782203
Cl1 -0.00056 0.00105 0.00161
Cl2 0.00166 0.00446 -0.00388
Cl3 0.00075 0.00042 -0.00173
Cl4 0.00105 -0.00244 -0.00029
Cl5 0.00132 0.00063 0.00001
Cl6 0.00170 -0.00077 0.00183
Cl7 0.04040 0.03523 -0.05638
Cl8 -0.01139 -0.00486 0.00526
Cl9 -0.00047 -0.00040 -0.00004
Cl10 -0.00093 -0.00037 0.00135
Cl11 -0.00149 -0.00272 0.00151
Cl12 0.00078 -0.00228 -0.00001
Cl13 0.00068 -0.00002 0.00073
Cl14 0.00019 0.00036 -0.00062
Cl15 0.00178 0.00109 0.00017
Cl16 -0.00158 -0.00081 0.00051
Cl17 -0.00011 -0.00044 -0.00023
Cl18 -0.00087 -0.00017 0.00173
Cl19 -0.00092 0.00001 -0.00049
Cl20 -0.00009 0.00147 -0.00015
Cl21 0.00263 0.00118 0.00237
Cl22 0.00001 -0.00057 -0.00157
Cl23 0.00229 0.00332 -0.00209
Cl24 -0.00076 0.00031 -0.00125
Cl25 0.00137 -0.00100 -0.00088
Cl26 -0.00078 -0.00020 0.00066
Cl27 0.00034 -0.00087 -0.00067
Cl28 -0.00192 -0.00970 0.00816
Nb1 0.00022 -0.00171 -0.00083
Nb2 -0.03100 -0.02232 0.05166
Nb3 -0.00222 -0.00095 -0.00364
Nb4 -0.00009 -0.00009 -0.00525
Nb5 -0.00231 0.00244 0.00296
Ag1 -0.00158 -0.00141 0.00007
Ag2 0.00104 0.00002 0.00072
Ag3 0.00089 0.00210 -0.00130

Cl7 moved by 0.00005 0.00007 0.01500; energy -75986.780989
Cl1 -0.00079 0.00073 0.00208
Cl2 -0.00732 0.00900 0.00414
Cl3 0.00147 0.00167 -0.00230
Cl4 0.00188 -0.00426 -0.00046
Cl5 0.00240 0.00121 0.00093
Cl6 0.00220 -0.00041 0.00281
Cl7 0.09335 0.03510 -0.20961
Cl8 -0.00768 -0.00624 -0.00482
Cl9 -0.00138 -0.00083 0.00206
Cl10 -0.00233 0.00060 0.00504
Cl11 -0.00205 -0.00301 0.00141
Cl12 0.00087 -0.00307 -0.00006
Cl13 0.00075 -0.00092 0.00092
Cl14 0.00078 -0.00063 -0.00103
Cl15 0.00131 0.00200 0.00085
Cl16 -0.00196 -0.00102 0.00203
Cl17 -0.00020 0.00003 0.00028
Cl18 -0.00124 -0.00042 0.00266
Cl19 -0.00183 -0.00059 -0.00107
Cl20 -0.00053 0.00197 0.00050
Cl21 0.00251 0.00044 0.00203
Cl22 -0.00051 -0.00124 -0.00191
Cl23 0.00737 0.00113 0.02084
Cl24 -0.00342 -0.00728 0.00995
Cl25 0.00222 -0.00067 0.00005
Cl26 0.00194 0.00106 0.00284
Cl27 -0.00196 0.00135 0.00330
Cl28 -0.00007 -0.00919 0.00277
Nb1 0.00068 -0.00224 -0.00648
Nb2 -0.08034 -0.02561 0.16898
Nb3 -0.00479 0.00544 -0.00053
Nb4 -0.00049 -0.00195 -0.00956
Nb5 -0.00122 0.00691 0.00543
Ag1 -0.00151 -0.00123 -0.00125
Ag2 0.00085 -0.00001 -0.00034
Ag3 0.00106 0.00216 -0.00250

Cl7 moved by -0.00005 -0.00007 -0.01500; energy -75986.781009
Cl1 -0.00018 0.00149 0.00095
Cl2 0.00582 -0.00890 -0.00219
Cl3 0.00104 0.00135 -0.00093
Cl4 0.00063 0.00229 -0.00017
Cl5 -0.00019 -0.00015 -0.00140
Cl6 0.00096 -0.00113 0.00035
Cl7 -0.08940 -0.03271 0.20167
Cl8 0.01078 0.00422 0.00546
Cl9 0.00097 0.00024 -0.00373
Cl10 0.00134 -0.00235 -0.00407
Cl11 -0.00044 0.00279 -0.00090
Cl12 0.00020 -0.00080 -0.00001
Cl13 0.00177 0.00095 -0.00176
Cl14 -0.00093 0.00230 -0.00037
Cl15 0.00226 0.00024 -0.00084
Cl16 -0.00092 -0.00030 -0.00185
Cl17 -0.00011 -0.00078 -0.00098
Cl18 -0.00016 0.00034 -0.00018
Cl19 0.00106 0.00099 0.00062
Cl20 0.00074 0.00014 -0.00133
Cl21 0.00184 0.00144 0.00152
Cl22 0.00069 0.00035 -0.00148
Cl23 -0.00511 -0.00025 -0.01804
Cl24 0.00211 0.01223 -0.01337
Cl25 -0.00031 -0.00183 -0.00284
Cl26 -0.00335 -0.00158 -0.00152
Cl27 0.00121 0.00054 -0.00365
Cl28 -0.00128 0.00357 -0.00123
Nb1 -0.00021 0.00202 0.00996
Nb2 0.07335 0.02559 -0.16434
Nb3 -0.00124 -0.00906 -0.00007
Nb4 0.00049 0.00125 0.00167
Nb5 -0.00369 -0.00477 -0.00021
Ag1 -0.00163 -0.00135 0.00260
Ag2 0.00134 0.00011 0.00227
Ag3 0.00060 0.00148 0.00039

Cl8 moved by 0.01500 0.00002 0.00003; energy -75986.781478
Cl1 -0.00048 0.00123 0.00166
Cl2 -0.00472 0.00568 0.00293
Cl3 0.00196 0.00241 -0.00333
Cl4 0.00166 -0.00135 -0.00036
Cl5 0.00178 0.00088 0.00026
Cl6 0.00188 -0.00059 0.00210
Cl7 0.01648 0.00858 -0.00849
Cl8 -0.14361 -0.06680 -0.06215
Cl9 -0.00031 -0.00066 0.00062
Cl10 0.00008 -0.00168 0.00067
Cl11 -0.00093 0.00029 0.00028
Cl12 -0.00029 -0.00038 -0.00016
Cl13 0.00093 -0.00033 -0.00024
Cl14 -0.00054 0.00061 -0.00062
Cl15 0.00162 0.00137 0.00029
Cl16 -0.00168 -0.00080 0.00094
Cl17 -0.00029 0.00001 -0.00001
Cl18 -0.00099 -0.00015 0.00223
Cl19 -0.00070 0.00018 -0.00048
Cl20 -0.00007 0.00161 -0.00015
Cl21 0.00126 0.00041 0.00218
Cl22 -0.00294 -0.00075 -0.00370
Cl23 0.02181 0.00031 0.01212
Cl24 -0.00187 0.00077 0.00394
Cl25 0.00167 -0.00106 -0.00047
Cl26 0.00175 0.00104 0.00190
Cl27 -0.00050 0.00065 0.00241
Cl28 0.01284 -0.01362 0.00824
Nb1 -0.00237 -0.00017 -0.00353
Nb2 0.09602 0.06314 0.04401
Nb3 0.00292 0.00142 -0.00012
Nb4 -0.00015 -0.00122 -0.00679
Nb5 -0.00262 -0.00162 0.00442
Ag1 -0.00146 -0.00105 0.00001
Ag2 0.00116 -0.00028 0.00074
Ag3 0.00074 0.00192 -0.00133

Cl8 moved by -0.01500 -0.00002 -0.00003; energy -75986.781462
Cl1 -0.00048 0.00100 0.00136
Cl2 0.00317 -0.00578 -0.00101
Cl3 0.00059 0.00067 0.00003
Cl4 0.00086 -0.00063 -0.00028
Cl5 0.00043 0.00019 -0.00073
Cl6 0.00128 -0.00096 0.00106
Cl7 -0.01851 -0.00830 0.01022
Cl8 0.14061 0.06067 0.05909
Cl9 -0.00011 0.00008 -0.00227
Cl10 -0.00114 -0.00003 0.00050
Cl11 -0.00157 -0.00055 0.00023
Cl12 0.00134 -0.00345 0.00008
Cl13 0.00157 0.00037 -0.00058
Cl14 0.00038 0.00106 -0.00077
Cl15 0.00196 0.00085 -0.00029
Cl16 -0.00119 -0.00052 -0.00077
Cl17 -0.00003 -0.00077 -0.00069
Cl18 -0.00041 0.00007 0.00026
Cl19 -0.00008 0.00022 0.00003
Cl20 0.00027 0.00051 -0.00067
Cl21 0.00308 0.00148 0.00139
Cl22 0.00311 -0.00012 0.00029
Cl23 -0.01957 0.00050 -0.00984
Cl24 0.00049 0.00432 -0.00766
Cl25 0.00026 -0.00144 -0.00231
Cl26 -0.00306 -0.00151 -0.00047
Cl27 -0.00025 0.00125 -0.00282
Cl28 -0.01400 0.00781 -0.00645
Nb1 0.00276 -0.00013 0.00702
Nb2 -0.09098 -0.05660 -0.04498
Nb3 -0.00885 -0.00511 -0.00056
Nb4 0.00015 0.00056 -0.00112
Nb5 -0.00230 0.00368 0.00094
Ag1 -0.00168 -0.00152 0.00136
Ag2 0.00102 0.00037 0.00119
Ag3 0.00092 0.00173 -0.00078

Cl8 moved by 0.00404 0.01444 0.00003; energy -75986.781744
Cl1 -0.00045 0.00133 0.00146
Cl2 0.00421 0.01537 0.00945
Cl3 0.00185 0.00226 -0.00321
Cl4 0.00130 -0.00026 -0.00045
Cl5 0.00188 0.00092 0.00022
Cl6 0.00188 -0.00059 0.00206
Cl7 0.01233 0.00370 -0.00669
Cl8 -0.10014 -0.08151 -0.04700
Cl9 -0.00023 -0.00055 0.00005
Cl10 0.00000 -0.00160 0.00062
Cl11 -0.00103 0.00022 0.00024
Cl12 -0.00058 0.00082 0.00037
Cl13 0.00137 -0.00033 -0.00105
Cl14 -0.00060 0.00128 -0.00067
Cl15 0.00164 0.00117 0.00027
Cl16 -0.00162 -0.00073 0.00083
Cl17 -0.00039 0.00017 -0.00004
Cl18 -0.00101 -0.00018 0.00235
Cl19 -0.00055 0.00020 -0.00042
Cl20 -0.00004 0.00149 -0.00027
Cl21 0.00135 0.00042 0.00075
Cl22 -0.00262 0.00176 -0.00573
Cl23 0.01739 0.00502 0.01297
Cl24 -0.00143 -0.00111 0.00029
Cl25 0.00129 -0.00118 -0.00098
Cl26 0.00114 0.00070 0.00161
Cl27 -0.00027 0.00082 0.00157
Cl28 -0.00375 -0.00435 -0.00238
Nb1 -0.00168 -0.00008 -0.00154
Nb2 0.07149 0.05783 0.03381
Nb3 -0.00054 -0.00024 0.00387
Nb4 -0.00019 -0.00131 -0.00678
Nb5 -0.00240 -0.00230 0.00427
Ag1 -0.00149 -0.00084 0.00050
Ag2 0.00114 -0.00026 0.00085
Ag3 0.00079 0.00193 -0.00116

Cl8 moved by -0.00404 -0.01444 -0.00003; energy -75986.781773
Cl1 -0.00051 0.00089 0.00155
Cl2 -0.00548 -0.01496 -0.00717
Cl3 0.00069 0.00080 -0.00008
Cl4 0.00125 -0.00177 -0.00020
Cl5 0.00032 0.00014 -0.00069
Cl6 0.00128 -0.00096 0.00111
Cl7 -0.01447 -0.00369 0.00851
Cl8 0.09897 0.07824 0.04532
Cl9 -0.00018 -0.00003 -0.00170
Cl10 -0.00107 -0.00011 0.00055
Cl11 -0.00147 -0.00050 0.00026
Cl12 0.00169 -0.00477 -0.00048
Cl13 0.00113 0.00038 0.00025
Cl14 0.00045 0.00039 -0.00074
Cl15 0.00193 0.00105 -0.00027
Cl16 -0.00125 -0.00059 -0.00065
Cl17 0.00008 -0.00093 -0.00066
Cl18 -0.00040 0.00009 0.00015
Cl19 -0.00023 0.00020 -0.00003
Cl20 0.00024 0.00064 -0.00054
Cl21 0.00302 0.00148 0.00283
Cl22 0.00289 -0.00276 0.00251
Cl23 -0.01520 -0.00402 -0.01068
Cl24 0.00008 0.00623 -0.00409
Cl25 0.00064 -0.00132 -0.00180
Cl26 -0.00247 -0.00118 -0.00019
Cl27 -0.00048 0.00109 -0.00196
Cl28 0.00225 -0.00118 0.00397
Nb1 0.00211 -0.00022 0.00503
Nb2 -0.06817 -0.05466 -0.03646
Nb3 -0.00549 -0.00353 -0.00461
Nb4 0.00019 0.00066 -0.00114
Nb5 -0.00258 0.00454 0.00111
Ag1 -0.00165 -0.00174 0.00087
Ag2 0.00105 0.00036 0.00108
Ag3 0.00086 0.00172 -0.00096

Cl8 moved by 0.00005 0.00007 0.01500; energy -75986.782064
Cl1 -0.00054 0.00104 0.00182
Cl2 0.00111 0.00790 0.00223
Cl3 0.00173 0.00197 -0.00265
Cl4 0.00162 -0.00186 -0.00013
Cl5 0.00155 0.00073 0.00005
Cl6 0.00184 -0.00057 0.00206
Cl7 -0.00620 -0.00348 -0.00418
Cl8 -0.06049 -0.03282 -0.06310
Cl9 -0.00053 -0.00065 0.00074
Cl10 -0.00033 -0.00113 0.00068
Cl11 -0.00106 0.00008 0.00037
Cl12 -0.00010 -0.00045 0.00024
Cl13 0.00104 -0.00042 -0.00047
Cl14 0.00016 0.00025 -0.00094
Cl15 0.00156 0.00173 0.00043
Cl16 -0.00166 -0.00077 0.00082
Cl17 -0.00021 -0.00012 -0.00008
Cl18 -0.00090 -0.00011 0.00189
Cl19 -0.00071 0.00009 -0.00044
Cl20 -0.00002 0.00136 -0.00021
Cl21 0.00264 -0.00010 0.00170
Cl22 -0.00102 -0.00281 -0.00158
Cl23 0.00601 0.00091 0.01004
Cl24 0.00655 -0.00089 0.01799
Cl25 0.00154 -0.00104 -0.00058
Cl26 0.00045 0.00041 0.00424
Cl27 -0.00043 0.00068 0.00205
Cl28 0.00438 -0.00664 0.00046
Nb1 -0.00127 -0.00029 -0.00256
Nb2 0.04779 0.03428 0.03012
Nb3 -0.00228 0.00312 0.00282
Nb4 0.00009 -0.00128 -0.00611
Nb5 -0.00259 0.00029 0.00356
Ag1 -0.00159 -0.00118 -0.00039
Ag2 0.00112 -0.00012 0.00061
Ag3 0.00079 0.00188 -0.00149

Cl8 moved by -0.00005 -0.00007 -0.01500; energy -75986.782052
Cl1 -0.00042 0.00119 0.00119
Cl2 -0.00251 -0.00793 -0.00030
Cl3 0.00081 0.00109 -0.00062
Cl4 0.00089 -0.00010 -0.00050
Cl5 0.00064 0.00033 -0.00053
Cl6 0.00131 -0.00098 0.00109
Cl7 0.00385 0.00350 0.00616
Cl8 0.06196 0.03008 0.06382
Cl9 0.00011 0.00007 -0.00242
Cl10 -0.00074 -0.00057 0.00049
Cl11 -0.00146 -0.00035 0.00014
Cl12 0.00118 -0.00343 -0.00032
Cl13 0.00147 0.00046 -0.00037
Cl14 -0.00032 0.00143 -0.00046
Cl15 0.00202 0.00050 -0.00043
Cl16 -0.00121 -0.00054 -0.00067
Cl17 -0.00010 -0.00064 -0.00063
Cl18 -0.00050 0.00003 0.00059
Cl19 -0.00005 0.00031 -0.00001
Cl20 0.00023 0.00076 -0.00061
Cl21 0.00172 0.00198 0.00185
Cl22 0.00121 0.00187 -0.00180
Cl23 -0.00414 -0.00005 -0.00782
Cl24 -0.00763 0.00596 -0.02100
Cl25 0.00037 -0.00146 -0.00222
Cl26 -0.00183 -0.00092 -0.00306
Cl27 -0.00034 0.00121 -0.00245
Cl28 -0.00580 0.00108 0.00110
Nb1 0.00179 0.00005 0.00611
Nb2 -0.04678 -0.03115 -0.03537
Nb3 -0.00368 -0.00682 -0.00342
Nb4 -0.00008 0.00061 -0.00175
Nb5 -0.00234 0.00184 0.00176
Ag1 -0.00155 -0.00140 0.00176
Ag2 0.00106 0.00022 0.00132
Ag3 0.00087 0.00177 -0.00061

Cl9 moved by 0.01500 0.00002 0.00003; energy -75986.781921
Cl1 -0.00046 0.00153 0.00129
Cl2 -0.00066 -0.00006 0.00091
Cl3 0.00146 0.00175 -0.00206
Cl4 0.00125 -0.00102 -0.00050
Cl5 0.00176 0.00101 0.00012
Cl6 0.00213 -0.00035 0.00238
Cl7 -0.00060 0.00012 -0.00021
Cl8 0.00146 -0.00101 0.00010
Cl9 -0.08258 0.00018 0.02700
Cl10 0.00779 -0.00713 -0.01160
Cl11 -0.00117 -0.00025 0.00023
Cl12 0.00049 -0.00172 -0.00009
Cl13 0.00225 -0.00324 -0.00420
Cl14 0.00031 0.00060 -0.00089
Cl15 0.00719 0.00362 -0.00015
Cl16 -0.00107 0.00094 0.00103
Cl17 -0.00025 0.00017 -0.00015
Cl18 -0.00080 0.00033 0.00108
Cl19 -0.00046 0.00016 -0.00034
Cl20 -0.00168 -0.00083 0.00167
Cl21 0.00347 0.00251 0.00414
Cl22 0.00002 -0.00045 -0.00180
Cl23 0.00082 0.00043 0.00079
Cl24 0.00011 0.00252 -0.00427
Cl25 0.02041 0.00796 -0.00424
Cl26 -0.00220 -0.00087 0.00763
Cl27 0.00559 0.00286 -0.00421
Cl28 -0.00024 -0.00274 0.00024
Nb1 0.00447 0.00002 -0.00611
Nb2 -0.00112 0.00062 0.00031
Nb3 -0.00614 -0.00190 0.00183
Nb4 0.00069 -0.00356 -0.00540
Nb5 -0.00264 0.00066 0.00365
Ag1 0.03781 -0.00550 -0.00724
Ag2 0.00133 -0.00007 0.00054
Ag3 0.00130 0.00268 -0.00151

Cl9 moved by -0.01500 -0.00002 -0.00003; energy -75986.781942
Cl1 -0.00051 0.00070 0.00173
Cl2 -0.00075 -0.00002 0.00107
Cl3 0.00108 0.00132 -0.00122
Cl4 0.00127 -0.00096 -0.00014
Cl5 0.00044 0.00004 -0.00058
Cl6 0.00104 -0.00119 0.00079
Cl7 -0.00176 -0.00010 0.00213
Cl8 0.00165 -0.00101 0.00073
Cl9 0.07907 -0.00028 -0.02811
Cl10 -0.00896 0.00556 0.01305
Cl11 -0.00134 -0.00002 0.00027
Cl12 0.00058 -0.00213 0.00000
Cl13 0.00025 0.00324 0.00333
Cl14 -0.00046 0.00108 -0.00051
Cl15 -0.00363 -0.00119 0.00005
Cl16 -0.00180 -0.00224 -0.00086
Cl17 -0.00007 -0.00091 -0.00055
Cl18 -0.00060 -0.00041 0.00140
Cl19 -0.00031 0.00024 -0.00012
Cl20 0.00188 0.00301 -0.00253
Cl21 0.00089 -0.00061 -0.00056
Cl22 0.00017 -0.00043 -0.00158
Cl23 0.00119 0.00042 0.00141
Cl24 -0.00139 0.00257 0.00061
Cl25 -0.01869 -0.01086 0.00171
Cl26 0.00084 0.00040 -0.00621
Cl27 -0.00638 -0.00091 0.00370
Cl28 -0.00114 -0.00286 0.00138
Nb1 -0.00378 -0.00033 0.00965
Nb2 0.00058 0.00178 -0.00526
Nb3 0.00009 -0.00180 -0.00255
Nb4 -0.00068 0.00288 -0.00249
Nb5 -0.00230 0.00145 0.00169
Ag1 -0.03767 0.00245 0.00781
Ag2 0.00086 0.00016 0.00138
Ag3 0.00035 0.00096 -0.00060

Cl9 moved by 0.00404 0.01444 0.00003; energy -75986.782198
Cl1 -0.00026 0.00189 0.00120
Cl2 -0.00067 -0.00009 0.00091
Cl3 0.00159 0.00191 -0.00230
Cl4 0.00102 -0.00052 -0.00034
Cl5 0.00226 0.00267 -0.00051
Cl6 0.00261 0.00025 0.00263
Cl7 -0.00080 0.00009 0.00013
Cl8 0.00117 -0.00117 -0.00001
Cl9 -0.02153 -0.04064 0.03346
Cl10 -0.00264 -0.00417 0.00356
Cl11 -0.00130 0.00028 0.00004
Cl12 0.00016 -0.00127 -0.00019
Cl13 0.00034 0.00170 0.00071
Cl14 -0.00006 0.00071 -0.00076
Cl15 0.00105 0.00668 -0.00102
Cl16 0.00011 0.00293 0.00119
Cl17 -0.00076 0.00125 0.00015
Cl18 -0.00038 0.00061 0.00069
Cl19 -0.00037 0.00038 -0.00034
Cl20 -0.00204 0.01426 -0.00913
Cl21 0.00250 0.00145 0.00279
Cl22 -0.00013 -0.00058 -0.00182
Cl23 0.00067 0.00035 0.00076
Cl24 -0.00009 0.00247 -0.00327
Cl25 0.01572 0.00565 -0.00574
Cl26 -0.00184 -0.00348 0.00341
Cl27 0.00360 0.00623 -0.00523
Cl28 -0.00044 -0.00284 0.00047
Nb1 0.00428 0.01402 -0.01877
Nb2 -0.00043 0.00118 0.00018
Nb3 -0.00291 -0.00068 0.00037
Nb4 -0.00006 -0.00674 -0.00508
Nb5 -0.00242 -0.00079 0.00410
Ag1 -0.00003 -0.00326 -0.00008
Ag2 0.00080 -0.00191 0.00004
Ag3 0.00128 0.00114 -0.00218

Cl9 moved by -0.00404 -0.01444 -0.00003; energy -75986.782206
Cl1 -0.00071 0.00034 0.00181
Cl2 -0.00073 0.00000 0.00107
Cl3 0.00096 0.00116 -0.00098
Cl4 0.00150 -0.00148 -0.00029
Cl5 -0.00003 -0.00153 0.00001
Cl6 0.00057 -0.00179 0.00053
Cl7 -0.00156 -0.00007 0.00178
Cl8 0.00193 -0.00085 0.00084
Cl9 0.02154 0.04025 -0.03605
Cl10 0.00163 0.00238 -0.00246
Cl11 -0.00121 -0.00055 0.00046
Cl12 0.00092 -0.00258 0.00011
Cl13 0.00219 -0.00171 -0.00155
Cl14 -0.00010 0.00097 -0.00063
Cl15 0.00251 -0.00441 0.00100
Cl16 -0.00290 -0.00409 -0.00099
Cl17 0.00044 -0.00198 -0.00085
Cl18 -0.00101 -0.00069 0.00178
Cl19 -0.00040 0.00002 -0.00011
Cl20 0.00233 -0.01245 0.00858
Cl21 0.00184 0.00043 0.00075
Cl22 0.00032 -0.00031 -0.00155
Cl23 0.00133 0.00050 0.00144
Cl24 -0.00119 0.00262 -0.00036
Cl25 -0.01414 -0.00826 0.00309
Cl26 0.00047 0.00298 -0.00210
Cl27 -0.00434 -0.00438 0.00477
Cl28 -0.00094 -0.00276 0.00115
Nb1 -0.00398 -0.01410 0.02310
Nb2 -0.00011 0.00122 -0.00511
Nb3 -0.00306 -0.00300 -0.00109
Nb4 0.00004 0.00602 -0.00279
Nb5 -0.00253 0.00291 0.00123
Ag1 -0.00332 0.00065 0.00148
Ag2 0.00139 0.00200 0.00188
Ag3 0.00038 0.00252 0.00006

Cl9 moved by 0.00005 0.00007 0.01500; energy -75986.781724
Cl1 -0.00071 0.00035 0.00171
Cl2 -0.00078 0.00009 0.00121
Cl3 0.00067 0.00094 -0.00027
Cl4 0.00130 -0.00094 -0.00012
Cl5 -0.00089 -0.00186 -0.00091
Cl6 0.00015 -0.00210 -0.00062
Cl7 -0.00267 -0.00040 0.00386
Cl8 0.00300 -0.00050 0.00199
Cl9 0.02823 0.02908 -0.10875
Cl10 -0.01368 0.00835 0.01037
Cl11 -0.00120 -0.00035 0.00060
Cl12 0.00102 -0.00276 0.00007
Cl13 -0.00070 0.00302 0.00442
Cl14 -0.00088 0.00203 -0.00010
Cl15 0.00321 -0.00585 -0.00007
Cl16 -0.00074 -0.00042 -0.00198
Cl17 0.00033 -0.00240 -0.00151
Cl18 -0.00083 -0.00064 0.00130
Cl19 -0.00017 0.00016 0.00010
Cl20 0.00247 -0.01145 0.00162
Cl21 0.00455 0.00214 0.00390
Cl22 0.00148 -0.00022 -0.00047
Cl23 0.00190 0.00048 0.00214
Cl24 -0.00201 0.00187 0.00284
Cl25 -0.01040 -0.00731 -0.00541
Cl26 0.00549 0.00020 0.01781
Cl27 -0.00855 -0.00512 0.01565
Cl28 -0.00168 -0.00367 0.00316
Nb1 -0.00346 -0.01385 0.06111
Nb2 -0.00016 0.00242 -0.01103
Nb3 -0.00200 -0.00334 -0.00869
Nb4 0.00027 0.00836 0.00217
Nb5 -0.00252 0.00255 0.00016
Ag1 -0.00148 -0.00170 0.00077
Ag2 0.00118 0.00169 0.00245
Ag3 0.00030 0.00116 0.00052

Cl9 moved by -0.00005 -0.00007 -0.01500; energy -75986.781775
Cl1 -0.00025 0.00188 0.00128
Cl2 -0.00063 -0.00015 0.00077
Cl3 0.00188 0.00213 -0.00303
Cl4 0.00122 -0.00105 -0.00052
Cl5 0.00313 0.00297 0.00044
Cl6 0.00300 0.00055 0.00379
Cl7 0.00031 0.00042 -0.00193
Cl8 0.00012 -0.00151 -0.00115
Cl9 -0.02672 -0.02756 0.10181
Cl10 0.01231 -0.00985 -0.00903
Cl11 -0.00131 0.00008 -0.00011
Cl12 0.00006 -0.00111 -0.00016
Cl13 0.00320 -0.00299 -0.00521
Cl14 0.00073 -0.00036 -0.00129
Cl15 0.00037 0.00806 0.00010
Cl16 -0.00216 -0.00095 0.00216
Cl17 -0.00064 0.00163 0.00082
Cl18 -0.00058 0.00054 0.00121
Cl19 -0.00061 0.00024 -0.00056
Cl20 -0.00224 0.01342 -0.00248
Cl21 -0.00022 -0.00028 -0.00038
Cl22 -0.00129 -0.00067 -0.00291
Cl23 0.00012 0.00037 0.00007
Cl24 0.00075 0.00321 -0.00652
Cl25 0.01220 0.00484 0.00247
Cl26 -0.00657 -0.00066 -0.01584
Cl27 0.00767 0.00694 -0.01565
Cl28 0.00029 -0.00194 -0.00152
Nb1 0.00225 0.01153 -0.05316
Nb2 -0.00040 -0.00005 0.00604
Nb3 -0.00398 -0.00032 0.00793
Nb4 -0.00029 -0.00894 -0.01015
Nb5 -0.00241 -0.00041 0.00522
Ag1 -0.00162 -0.00094 0.00062
Ag2 0.00100 -0.00158 -0.00051
Ag3 0.00134 0.00250 -0.00260

Cl10 moved by 0.01500 0.00002 0.00003; energy -75986.781906
Cl1 -0.00093 -0.00017 0.00115
Cl2 -0.00075 0.00015 0.00104
Cl3 0.00123 0.00138 -0.00179
Cl4 0.00212 -0.00115 0.00070
Cl5 0.00164 0.00067 0.00018
Cl6 0.00248 -0.00081 0.00211
Cl7 -0.00057 0.00025 -0.00086
Cl8 0.00216 -0.00062 0.00061
Cl9 0.00819 -0.00487 -0.01391
Cl10 -0.08379 0.04437 0.01071
Cl11 -0.00169 -0.00176 -0.00066
Cl12 0.00104 -0.00320 -0.00018
Cl13 0.00166 -0.00009 -0.00140
Cl14 0.00015 0.00042 -0.00082
Cl15 0.00209 0.00053 0.00129
Cl16 0.00296 -0.00333 0.00169
Cl17 0.00027 -0.00132 -0.00023
Cl18 -0.00078 -0.00044 0.00198
Cl19 -0.00077 -0.00015 -0.00045
Cl20 0.00776 -0.00817 -0.00376
Cl21 0.00202 0.00087 0.00159
Cl22 -0.00012 -0.00047 -0.00193
Cl23 0.00109 0.00050 0.00107
Cl24 -0.00051 0.00292 -0.00233
Cl25 -0.00134 0.00394 -0.00059
Cl26 0.02277 -0.00386 0.00443
Cl27 -0.00332 -0.00110 0.00272
Cl28 -0.00068 -0.00248 0.00051
Nb1 0.03552 -0.04586 0.00313
Nb2 -0.00150 -0.00032 -0.00150
Nb3 -0.00328 -0.00158 0.00114
Nb4 -0.00121 0.00133 -0.00688
Nb5 -0.00186 0.00395 0.00400
Ag1 -0.00311 -0.00244 0.00030
Ag2 0.00155 0.00178 0.00084
Ag3 0.00951 0.02110 -0.00389

Cl10 moved by -0.01500 -0.00002 -0.00003; energy -75986.781926
Cl1 -0.00004 0.00239 0.00185
Cl2 -0.00066 -0.00022 0.00094
Cl3 0.00132 0.00169 -0.00150
Cl4 0.00041 -0.00084 -0.00132
Cl5 0.00057 0.00040 -0.00065
Cl6 0.00070 -0.00073 0.00107
Cl7 -0.00179 -0.00024 0.00279
Cl8 0.00095 -0.00140 0.00022
Cl9 -0.00855 0.00420 0.01203
Cl10 0.08190 -0.04409 -0.00936
Cl11 -0.00081 0.00149 0.00116
Cl12 0.00004 -0.00067 0.00010
Cl13 0.00084 0.00013 0.00058
Cl14 -0.00031 0.00125 -0.00057
Cl15 0.00149 0.00173 -0.00129
Cl16 -0.00592 0.00212 -0.00158
Cl17 -0.00058 0.00058 -0.00047
Cl18 -0.00062 0.00036 0.00051
Cl19 -0.00001 0.00054 -0.00001
Cl20 -0.00748 0.01032 0.00294
Cl21 0.00234 0.00102 0.00198
Cl22 0.00030 -0.00042 -0.00145
Cl23 0.00092 0.00035 0.00113
Cl24 -0.00078 0.00217 -0.00130
Cl25 0.00330 -0.00641 -0.00217
Cl26 -0.02395 0.00302 -0.00281
Cl27 0.00251 0.00305 -0.00309
Cl28 -0.00072 -0.00311 0.00112
Nb1 -0.03445 0.04335 0.00026
Nb2 0.00097 0.00271 -0.00348
Nb3 -0.00270 -0.00209 -0.00185
Nb4 0.00118 -0.00204 -0.00102
Nb5 -0.00311 -0.00179 0.00137
Ag1 -0.00003 -0.00013 0.00109
Ag2 0.00064 -0.00169 0.00109
Ag3 -0.00787 -0.01701 0.00170

Cl10 moved by 0.00404 0.01444 0.00003; energy -75986.781660
Cl1 -0.00009 0.00122 -0.00115
Cl2 -0.00052 -0.00052 0.00087
Cl3 0.00144 0.00189 -0.00158
Cl4 0.00246 0.00404 0.00463
Cl5 0.00038 0.00057 -0.00091
Cl6 -0.00029 0.00326 -0.00160
Cl7 -0.00182 -0.00019 0.00187
Cl8 0.00092 -0.00142 0.00020
Cl9 -0.00413 -0.00304 0.00451
Cl10 0.01802 -0.12556 0.00111
Cl11 -0.00231 0.00641 0.00501
Cl12 -0.00007 0.00094 0.00002
Cl13 0.00089 -0.00006 0.00050
Cl14 -0.00037 0.00143 -0.00055
Cl15 0.00160 0.00062 -0.00094
Cl16 0.00071 0.00283 -0.00436
Cl17 -0.00143 0.00209 0.00003
Cl18 -0.00028 0.00025 0.00025
Cl19 0.00056 0.00165 0.00018
Cl20 -0.00522 0.01542 0.00407
Cl21 0.00269 0.00128 0.00235
Cl22 0.00045 -0.00038 -0.00129
Cl23 0.00088 0.00030 0.00109
Cl24 -0.00074 0.00205 -0.00130
Cl25 0.00459 0.01578 0.00823
Cl26 -0.00217 -0.00408 -0.00207
Cl27 -0.00331 0.01325 -0.00963
Cl28 -0.00064 -0.00325 0.00126
Nb1 -0.02321 0.05241 -0.00255
Nb2 0.00088 0.00335 -0.00345
Nb3 -0.00331 -0.00241 -0.00250
Nb4 0.00160 -0.00319 0.00211
Nb5 -0.00448 -0.00897 0.00263
Ag1 -0.00112 0.00060 0.00009
Ag2 0.00152 -0.00316 0.00094
Ag3 0.01592 0.02457 -0.00808

Cl10 moved by -0.00404 -0.01444 -0.00003; energy -75986.781692
Cl1 -0.00088 0.00097 0.00410
Cl2 -0.00089 0.00044 0.00111
Cl3 0.00110 0.00117 -0.00170
Cl4 0.00010 -0.00597 -0.00516
Cl5 0.00181 0.00049 0.00043
Cl6 0.00342 -0.00472 0.00467
Cl7 -0.00052 0.00022 0.00000
Cl8 0.00219 -0.00059 0.00063
Cl9 0.00363 0.00254 -0.00609
Cl10 -0.02285 0.12439 0.00062
Cl11 -0.00024 -0.00655 -0.00440
Cl12 0.00115 -0.00479 -0.00011
Cl13 0.00161 0.00010 -0.00131
Cl14 0.00020 0.00025 -0.00085
Cl15 0.00198 0.00157 0.00096
Cl16 -0.00352 -0.00412 0.00448
Cl17 0.00111 -0.00286 -0.00074
Cl18 -0.00111 -0.00034 0.00223
Cl19 -0.00133 -0.00123 -0.00063
Cl20 0.00535 -0.01346 -0.00491
Cl21 0.00167 0.00061 0.00122
Cl22 -0.00026 -0.00051 -0.00208
Cl23 0.00113 0.00055 0.00111
Cl24 -0.00055 0.00306 -0.00233
Cl25 -0.00278 -0.01883 -0.01137
Cl26 0.00081 0.00371 0.00351
Cl27 0.00266 -0.01165 0.00956
Cl28 -0.00075 -0.00233 0.00038
Nb1 0.02618 -0.05508 0.00582
Nb2 -0.00144 -0.00096 -0.00147
Nb3 -0.00266 -0.00128 0.00178
Nb4 -0.00160 0.00258 -0.00997
Nb5 -0.00050 0.01103 0.00276
Ag1 -0.00201 -0.00320 0.00124
Ag2 0.00068 0.00326 0.00098
Ag3 -0.01287 -0.01847 0.00553

Cl10 moved by 0.00005 0.00007 0.01500; energy -75986.782312
Cl1 -0.00020 0.00145 0.00139
Cl2 -0.00074 0.00004 0.00101
Cl3 0.00112 0.00142 -0.00133
Cl4 0.00188 0.00012 0.00093
Cl5 0.00116 0.00049 -0.00037
Cl6 0.00206 -0.00171 0.00209
Cl7 -0.00246 -0.00043 0.00564
Cl8 0.00163 -0.00100 0.00050
Cl9 -0.01242 0.00618 0.00879
Cl10 0.00971 -0.00404 -0.03060
Cl11 -0.00161 0.00113 0.00102
Cl12 0.00064 -0.00176 0.00002
Cl13 0.00077 0.00019 0.00077
Cl14 -0.00021 0.00105 -0.00059
Cl15 0.00279 -0.00059 0.00250
Cl16 -0.00107 -0.00151 -0.00004
Cl17 -0.00002 -0.00054 -0.00034
Cl18 -0.00074 -0.00035 0.00144
Cl19 -0.00032 0.00040 -0.00010
Cl20 0.00098 -0.00058 0.00218
Cl21 0.00242 0.00106 0.00205
Cl22 0.00040 -0.00041 -0.00138
Cl23 0.00131 0.00046 0.00136
Cl24 -0.00086 0.00208 -0.00093
Cl25 0.00116 0.00654 -0.00114
Cl26 0.00255 -0.00364 -0.00115
Cl27 0.00195 -0.00857 0.00167
Cl28 -0.00084 -0.00315 0.00137
Nb1 -0.00426 0.00776 0.01120
Nb2 -0.00021 0.00182 -0.00445
Nb3 -0.00282 -0.00178 -0.00256
Nb4 -0.00099 0.00130 -0.00341
Nb5 -0.00236 0.00011 0.00204
Ag1 0.00015 -0.00125 0.00098
Ag2 0.00103 0.00015 0.00159
Ag3 -0.00155 -0.00243 -0.00219

Cl10 moved by -0.00005 -0.00007 -0.01500; energy -75986.782296
Cl1 -0.00076 0.00080 0.00161
Cl2 -0.00067 -0.00011 0.00097
Cl3 0.00143 0.00165 -0.00196
Cl4 0.00065 -0.00207 -0.00155
Cl5 0.00104 0.00058 -0.00010
Cl6 0.00109 0.00017 0.00107
Cl7 0.00004 0.00045 -0.00349
Cl8 0.00147 -0.00102 0.00032
Cl9 0.01229 -0.00691 -0.01063
Cl10 -0.01036 0.00211 0.03162
Cl11 -0.00090 -0.00138 -0.00052
Cl12 0.00042 -0.00208 -0.00010
Cl13 0.00173 -0.00016 -0.00158
Cl14 0.00005 0.00062 -0.00080
Cl15 0.00075 0.00288 -0.00265
Cl16 -0.00179 0.00019 0.00020
Cl17 -0.00030 -0.00020 -0.00037
Cl18 -0.00066 0.00027 0.00104
Cl19 -0.00045 0.00000 -0.00036
Cl20 -0.00087 0.00290 -0.00295
Cl21 0.00194 0.00084 0.00153
Cl22 -0.00021 -0.00048 -0.00199
Cl23 0.00069 0.00039 0.00084
Cl24 -0.00042 0.00300 -0.00269
Cl25 0.00078 -0.00908 -0.00157
Cl26 -0.00395 0.00314 0.00244
Cl27 -0.00268 0.01030 -0.00202
Cl28 -0.00055 -0.00245 0.00027
Nb1 0.00436 -0.00751 -0.00758
Nb2 -0.00032 0.00060 -0.00052
Nb3 -0.00316 -0.00189 0.00183
Nb4 0.00101 -0.00200 -0.00447
Nb5 -0.00258 0.00197 0.00330
Ag1 -0.00333 -0.00134 0.00035
Ag2 0.00115 -0.00008 0.00034
Ag3 0.00308 0.00589 0.00018

Cl11 moved by 0.01500 0.00002 0.00003; energy -75986.781801
Cl1 0.02099 0.01074 -0.01003
Cl2 -0.00044 -0.00084 0.00097
Cl3 0.00108 0.00160 0.00607
Cl4 0.02843 -0.01221 0.00437
Cl5 0.00159 0.00061 0.00063
Cl6 0.00116 0.00016 0.00313
Cl7 -0.00058 0.00011 0.00013
Cl8 0.00188 -0.00087 0.00062
Cl9 -0.00013 -0.00036 -0.00077
Cl10 -0.00100 -0.00175 0.00024
Cl11 -0.09735 -0.01345 -0.03775
Cl12 -0.00081 0.00353 0.00073
Cl13 0.00098 0.00000 0.00023
Cl14 -0.00031 0.00137 -0.00057
Cl15 0.00156 0.00149 0.00018
Cl16 0.00012 0.00107 0.00461
Cl17 0.00000 -0.00116 -0.00096
Cl18 -0.00100 -0.00043 0.00277
Cl19 0.01715 0.00337 0.00262
Cl20 0.00130 -0.00068 0.00012
Cl21 0.00247 0.00124 0.00216
Cl22 0.00069 -0.00027 -0.00125
Cl23 0.00110 0.00042 0.00113
Cl24 -0.00074 0.00274 -0.00163
Cl25 0.00122 -0.00106 -0.00137
Cl26 -0.00101 -0.00046 0.00042
Cl27 0.00021 0.00159 -0.00151
Cl28 -0.00081 -0.00264 0.00106
Nb1 -0.00096 0.00019 0.00373
Nb2 -0.00163 0.00156 -0.00165
Nb3 -0.00321 -0.00281 -0.00232
Nb4 -0.00044 0.00084 -0.00927
Nb5 0.02259 0.01658 0.03116
Ag1 -0.00149 -0.00163 0.00045
Ag2 0.00069 -0.00679 0.00887
Ag3 0.00672 -0.00182 -0.00732

Cl11 moved by -0.01500 -0.00002 -0.00003; energy -75986.781854
Cl1 -0.02170 -0.00828 0.01283
Cl2 -0.00096 0.00074 0.00100
Cl3 0.00138 0.00144 -0.00929
Cl4 -0.02536 0.00984 -0.00481
Cl5 0.00062 0.00047 -0.00110
Cl6 0.00202 -0.00169 0.00010
Cl7 -0.00177 -0.00006 0.00175
Cl8 0.00124 -0.00115 0.00022
Cl9 -0.00029 -0.00022 -0.00088
Cl10 -0.00011 0.00012 0.00093
Cl11 0.09170 0.01158 0.03690
Cl12 0.00179 -0.00735 -0.00085
Cl13 0.00151 0.00004 -0.00103
Cl14 0.00015 0.00031 -0.00083
Cl15 0.00201 0.00075 -0.00018
Cl16 -0.00300 -0.00243 -0.00451
Cl17 -0.00030 0.00041 0.00026
Cl18 -0.00041 0.00034 -0.00026
Cl19 -0.01773 -0.00298 -0.00308
Cl20 -0.00110 0.00278 -0.00093
Cl21 0.00189 0.00066 0.00142
Cl22 -0.00049 -0.00062 -0.00212
Cl23 0.00091 0.00042 0.00107
Cl24 -0.00055 0.00236 -0.00200
Cl25 0.00072 -0.00143 -0.00140
Cl26 -0.00035 -0.00002 0.00096
Cl27 -0.00095 0.00032 0.00112
Cl28 -0.00058 -0.00295 0.00058
Nb1 0.00145 -0.00052 -0.00021
Nb2 0.00106 0.00085 -0.00329
Nb3 -0.00276 -0.00088 0.00157
Nb4 0.00038 -0.00154 0.00132
Nb5 -0.02529 -0.01289 -0.02372
Ag1 -0.00165 -0.00095 0.00090
Ag2 0.00141 0.00723 -0.00738
Ag3 -0.00486 0.00532 0.00491

Cl11 moved by 0.00404 0.01444 0.00003; energy -75986.782028
Cl1 0.01293 0.00583 -0.00759
Cl2 -0.00044 -0.00063 0.00104
Cl3 0.00101 -0.00145 0.00297
Cl4 0.00089 -0.00671 -0.00427
Cl5 0.00143 0.00062 0.00031
Cl6 0.00230 -0.00129 0.00230
Cl7 -0.00023 0.00241 -0.00201
Cl8 0.00204 -0.00072 0.00067
Cl9 -0.00030 0.00014 -0.00102
Cl10 -0.00221 0.00575 0.00165
Cl11 -0.03945 -0.05910 -0.00676
Cl12 0.00690 0.01245 0.00739
Cl13 0.00106 0.00006 0.00014
Cl14 -0.00025 0.00125 -0.00059
Cl15 0.00162 0.00146 0.00010
Cl16 0.00042 -0.00035 0.00221
Cl17 0.00008 -0.00049 0.00005
Cl18 -0.00097 -0.00025 0.00227
Cl19 0.00955 0.00564 0.00318
Cl20 0.00044 0.00487 -0.00090
Cl21 0.00245 0.00123 0.00215
Cl22 0.00077 -0.00022 -0.00128
Cl23 0.00093 0.00048 0.00103
Cl24 -0.00073 0.00301 -0.00183
Cl25 0.00111 -0.00059 -0.00118
Cl26 -0.00104 -0.00017 0.00055
Cl27 0.00006 0.00175 -0.00159
Cl28 -0.00094 -0.00224 0.00104
Nb1 0.00235 -0.00578 0.00288
Nb2 -0.00183 0.00039 -0.00062
Nb3 -0.00336 -0.00288 -0.00226
Nb4 0.00001 -0.00028 -0.00726
Nb5 0.01281 0.02594 0.02121
Ag1 -0.00157 -0.00158 0.00052
Ag2 -0.00989 0.01033 -0.01227
Ag3 0.00205 0.00112 -0.00225

Cl11 moved by -0.00404 -0.01444 -0.00003; energy -75986.782047
Cl1 -0.01358 -0.00355 0.01041
Cl2 -0.00098 0.00058 0.00094
Cl3 0.00150 0.00449 -0.00631
Cl4 0.00145 0.00480 0.00360
Cl5 0.00078 0.00045 -0.00078
Cl6 0.00087 -0.00024 0.00091
Cl7 -0.00214 -0.00251 0.00403
Cl8 0.00106 -0.00130 0.00016
Cl9 -0.00012 -0.00072 -0.00063
Cl10 0.00118 -0.00759 -0.00053
Cl11 0.03553 0.05824 0.00642
Cl12 -0.00565 -0.01577 -0.00719
Cl13 0.00143 -0.00002 -0.00095
Cl14 0.00010 0.00042 -0.00081
Cl15 0.00195 0.00078 -0.00009
Cl16 -0.00331 -0.00095 -0.00208
Cl17 -0.00040 -0.00026 -0.00075
Cl18 -0.00043 0.00017 0.00024
Cl19 -0.01026 -0.00513 -0.00364
Cl20 -0.00021 -0.00276 0.00007
Cl21 0.00191 0.00065 0.00142
Cl22 -0.00058 -0.00068 -0.00210
Cl23 0.00109 0.00037 0.00118
Cl24 -0.00056 0.00208 -0.00179
Cl25 0.00081 -0.00192 -0.00160
Cl26 -0.00031 -0.00032 0.00083
Cl27 -0.00081 0.00014 0.00123
Cl28 -0.00046 -0.00337 0.00061
Nb1 -0.00193 0.00560 0.00064
Nb2 0.00132 0.00198 -0.00439
Nb3 -0.00261 -0.00077 0.00151
Nb4 -0.00004 -0.00043 -0.00067
Nb5 -0.01643 -0.02373 -0.01482
Ag1 -0.00156 -0.00101 0.00084
Ag2 0.01182 -0.01030 0.01394
Ag3 -0.00042 0.00255 0.00018

Cl11 moved by 0.00005 0.00007 0.01500; energy -75986.782025
Cl1 -0.00281 -0.00330 -0.00433
Cl2 -0.00052 -0.00038 0.00079
Cl3 0.00994 0.00327 0.01669
Cl4 0.00938 -0.00697 -0.00531
Cl5 0.00209 0.00079 0.00096
Cl6 0.00278 -0.00036 0.00961
Cl7 -0.00118 -0.00133 0.00210
Cl8 0.00158 -0.00103 0.00053
Cl9 -0.00023 -0.00050 -0.00047
Cl10 -0.00146 0.00428 0.00134
Cl11 -0.03906 0.00253 -0.06832
Cl12 0.00303 0.00729 0.00035
Cl13 0.00066 -0.00004 0.00091
Cl14 -0.00053 0.00176 -0.00047
Cl15 0.00157 0.00181 0.00026
Cl16 0.00213 0.00170 0.00418
Cl17 0.00036 -0.00116 -0.00085
Cl18 -0.00100 -0.00056 0.00378
Cl19 0.00828 0.00395 0.00644
Cl20 0.00096 -0.00210 0.00038
Cl21 0.00274 0.00147 0.00255
Cl22 0.00101 -0.00026 -0.00102
Cl23 0.00126 0.00047 0.00128
Cl24 -0.00085 0.00258 -0.00126
Cl25 0.00131 -0.00084 -0.00107
Cl26 -0.00158 -0.00059 0.00013
Cl27 0.00034 0.00166 -0.00196
Cl28 -0.00094 -0.00296 0.00155
Nb1 0.00029 -0.00091 0.00398
Nb2 -0.00043 0.00188 -0.00339
Nb3 -0.00311 -0.00316 -0.00422
Nb4 -0.00317 -0.00051 -0.01118
Nb5 -0.00161 0.00597 0.02493
Ag1 -0.00153 -0.00168 0.00004
Ag2 0.01300 -0.01658 0.01715
Ag3 -0.00267 0.00379 0.00394

Cl11 moved by -0.00005 -0.00007 -0.01500; energy -75986.782015
Cl1 0.00181 0.00555 0.00740
Cl2 -0.00088 0.00030 0.00118
Cl3 -0.00709 -0.00014 -0.01929
Cl4 -0.00689 0.00499 0.00458
Cl5 0.00010 0.00028 -0.00143
Cl6 0.00038 -0.00118 -0.00666
Cl7 -0.00116 0.00132 -0.00019
Cl8 0.00153 -0.00099 0.00030
Cl9 -0.00019 -0.00008 -0.00118
Cl10 0.00039 -0.00607 -0.00017
Cl11 0.03608 -0.00419 0.06933
Cl12 -0.00195 -0.01105 -0.00049
Cl13 0.00184 0.00008 -0.00172
Cl14 0.00037 -0.00007 -0.00092
Cl15 0.00200 0.00042 -0.00025
Cl16 -0.00511 -0.00308 -0.00407
Cl17 -0.00069 0.00043 0.00016
Cl18 -0.00042 0.00047 -0.00130
Cl19 -0.00907 -0.00353 -0.00674
Cl20 -0.00075 0.00425 -0.00122
Cl21 0.00162 0.00043 0.00103
Cl22 -0.00082 -0.00063 -0.00236
Cl23 0.00074 0.00037 0.00091
Cl24 -0.00044 0.00252 -0.00237
Cl25 0.00062 -0.00167 -0.00171
Cl26 0.00024 0.00010 0.00126
Cl27 -0.00110 0.00023 0.00162
Cl28 -0.00045 -0.00263 0.00008
Nb1 0.00016 0.00069 -0.00050
Nb2 -0.00012 0.00051 -0.00153
Nb3 -0.00286 -0.00054 0.00351
Nb4 0.00325 -0.00016 0.00329
Nb5 -0.00245 -0.00342 -0.01944
Ag1 -0.00160 -0.00090 0.00132
Ag2 -0.01166 0.01767 -0.01616
Ag3 0.00460 -0.00027 -0.00624

Cl12 moved by 0.01500 0.00002 0.00003; energy -75986.782036
Cl1 0.00564 -0.00481 -0.01174
Cl2 -0.00022 -0.00124 0.00065
Cl3 -0.00258 0.00123 0.00033
Cl4 0.00854 -0.00941 -0.00501
Cl5 0.00092 0.00045 -0.00040
Cl6 0.00137 -0.00085 0.00139
Cl7 -0.00137 -0.00019 0.00129
Cl8 0.00075 -0.00195 -0.00021
Cl9 -0.00026 -0.00067 -0.00034
Cl10 -0.00004 -0.00162 0.00070
Cl11 -0.00254 0.00678 0.00272
Cl12 -0.06745 0.07621 0.00247
Cl13 0.00126 0.00000 -0.00093
Cl14 -0.00055 0.00163 -0.00076
Cl15 0.00213 0.00058 -0.00019
Cl16 -0.00078 -0.00079 -0.00102
Cl17 -0.00018 -0.00034 -0.00056
Cl18 -0.00057 -0.00009 0.00102
Cl19 0.01832 -0.00590 0.00487
Cl20 0.00062 0.00026 0.00040
Cl21 0.00205 0.00084 0.00146
Cl22 -0.00082 -0.00097 -0.00366
Cl23 0.00074 0.00007 0.00091
Cl24 -0.00062 0.00229 -0.00182
Cl25 0.00118 -0.00117 -0.00120
Cl26 -0.00064 -0.00042 0.00072
Cl27 0.00118 -0.00096 0.00220
Cl28 0.00022 -0.00284 0.00105
Nb1 0.00005 0.00242 -0.00059
Nb2 0.00042 0.00444 -0.00191
Nb3 -0.00144 -0.00234 0.00165
Nb4 -0.00034 -0.00001 -0.00260
Nb5 0.03491 -0.06144 0.00790
Ag1 -0.00150 -0.00105 0.00068
Ag2 -0.00008 -0.00070 0.00069
Ag3 0.00168 0.00254 -0.00015

Cl12 moved by -0.01500 -0.00002 -0.00003; energy -75986.782022
Cl1 -0.00662 0.00696 0.01461
Cl2 -0.00119 0.00117 0.00133
Cl3 0.00509 0.00194 -0.00366
Cl4 -0.00595 0.00750 0.00439
Cl5 0.00128 0.00062 -0.00007
Cl6 0.00179 -0.00069 0.00177
Cl7 -0.00099 0.00021 0.00062
Cl8 0.00237 -0.00006 0.00105
Cl9 -0.00016 0.00009 -0.00131
Cl10 -0.00103 -0.00008 0.00047
Cl11 0.00007 -0.00705 -0.00222
Cl12 0.06815 -0.07771 -0.00252
Cl13 0.00124 0.00004 0.00012
Cl14 0.00039 0.00004 -0.00065
Cl15 0.00144 0.00165 0.00020
Cl16 -0.00210 -0.00053 0.00119
Cl17 -0.00013 -0.00042 -0.00014
Cl18 -0.00084 0.00001 0.00148
Cl19 -0.01884 0.00595 -0.00514
Cl20 -0.00042 0.00188 -0.00122
Cl21 0.00231 0.00105 0.00212
Cl22 0.00104 0.00009 0.00030
Cl23 0.00127 0.00077 0.00129
Cl24 -0.00066 0.00281 -0.00182
Cl25 0.00075 -0.00133 -0.00158
Cl26 -0.00071 -0.00006 0.00067
Cl27 -0.00198 0.00294 -0.00260
Cl28 -0.00158 -0.00274 0.00059
Nb1 0.00042 -0.00270 0.00407
Nb2 -0.00099 -0.00204 -0.00305
Nb3 -0.00457 -0.00135 -0.00236
Nb4 0.00034 -0.00066 -0.00531
Nb5 -0.03978 0.06133 -0.00259
Ag1 -0.00164 -0.00153 0.00068
Ag2 0.00227 0.00080 0.00125
Ag3 -0.00003 0.00111 -0.00196

Cl12 moved by 0.00404 0.01444 0.00003; energy -75986.781605
Cl1 -0.00454 -0.00087 0.00771
Cl2 -0.00136 0.00191 0.00151
Cl3 0.00020 0.01289 -0.01172
Cl4 -0.00168 0.01332 0.00591
Cl5 0.00135 0.00063 0.00004
Cl6 0.00176 -0.00058 0.00205
Cl7 -0.00062 0.00015 -0.00005
Cl8 0.00281 0.00115 0.00169
Cl9 -0.00002 0.00020 -0.00150
Cl10 -0.00162 0.00214 0.00075
Cl11 0.00354 0.01418 0.00954
Cl12 0.05467 -0.14190 -0.00185
Cl13 0.00119 0.00009 0.00054
Cl14 0.00063 -0.00021 -0.00072
Cl15 0.00140 0.00185 0.00018
Cl16 -0.00161 -0.00068 0.00118
Cl17 -0.00002 -0.00056 -0.00012
Cl18 -0.00081 0.00003 0.00157
Cl19 -0.00553 -0.00440 -0.00328
Cl20 -0.00043 0.00164 -0.00094
Cl21 0.00254 0.00120 0.00249
Cl22 0.00186 0.00024 0.00002
Cl23 0.00162 0.00125 0.00150
Cl24 -0.00066 0.00320 -0.00195
Cl25 0.00065 -0.00098 -0.00157
Cl26 -0.00063 0.00031 0.00050
Cl27 0.00102 0.00306 -0.00411
Cl28 -0.00077 -0.00115 0.00269
Nb1 0.00038 -0.00572 0.00646
Nb2 -0.00201 -0.00500 -0.00283
Nb3 -0.00533 -0.00127 -0.00422
Nb4 0.00010 -0.00073 -0.00578
Nb5 -0.04847 0.10359 -0.00340
Ag1 -0.00164 -0.00173 0.00063
Ag2 0.00117 0.00149 0.00026
Ag3 0.00087 0.00125 -0.00316

Cl12 moved by -0.00404 -0.01444 -0.00003; energy -75986.781635
Cl1 0.00351 0.00320 -0.00461
Cl2 -0.00005 -0.00196 0.00048
Cl3 0.00240 -0.01004 0.00868
Cl4 0.00413 -0.01549 -0.00660
Cl5 0.00086 0.00044 -0.00051
Cl6 0.00141 -0.00096 0.00113
Cl7 -0.00173 -0.00013 0.00196
Cl8 0.00031 -0.00310 -0.00081
Cl9 -0.00039 -0.00079 -0.00016
Cl10 0.00055 -0.00385 0.00041
Cl11 -0.00617 -0.01483 -0.00928
Cl12 -0.05745 0.14353 0.00178
Cl13 0.00131 -0.00006 -0.00136
Cl14 -0.00079 0.00187 -0.00068
Cl15 0.00217 0.00039 -0.00017
Cl16 -0.00127 -0.00063 -0.00099
Cl17 -0.00029 -0.00019 -0.00058
Cl18 -0.00060 -0.00011 0.00093
Cl19 0.00474 0.00493 0.00287
Cl20 0.00065 0.00045 0.00014
Cl21 0.00182 0.00069 0.00109
Cl22 -0.00169 -0.00115 -0.00345
Cl23 0.00040 -0.00039 0.00071
Cl24 -0.00063 0.00189 -0.00167
Cl25 0.00127 -0.00153 -0.00122
Cl26 -0.00073 -0.00078 0.00086
Cl27 -0.00173 -0.00114 0.00370
Cl28 -0.00062 -0.00443 -0.00099
Nb1 0.00006 0.00550 -0.00290
Nb2 0.00144 0.00734 -0.00216
Nb3 -0.00060 -0.00236 0.00350
Nb4 -0.00010 0.00005 -0.00214
Nb5 0.04755 -0.10648 0.00862
Ag1 -0.00150 -0.00085 0.00073
Ag2 0.00102 -0.00140 0.00164
Ag3 0.00078 0.00238 0.00106

Cl12 moved by 0.00005 0.00007 0.01500; energy -75986.782290
Cl1 -0.01175 0.01023 0.01304
Cl2 -0.00058 -0.00027 0.00092
Cl3 0.00313 -0.00913 0.00119
Cl4 0.00301 -0.00511 0.00218
Cl5 0.00136 0.00066 -0.00001
Cl6 0.00178 -0.00073 0.00184
Cl7 -0.00113 -0.00004 0.00092
Cl8 0.00144 -0.00052 0.00070
Cl9 -0.00025 -0.00043 -0.00071
Cl10 -0.00068 -0.00073 0.00065
Cl11 -0.00045 0.00729 0.00071
Cl12 0.00346 -0.00543 -0.03285
Cl13 0.00109 -0.00002 0.00027
Cl14 -0.00022 0.00093 -0.00084
Cl15 0.00156 0.00141 0.00025
Cl16 -0.00190 -0.00043 0.00120
Cl17 -0.00024 -0.00020 -0.00001
Cl18 -0.00105 -0.00020 0.00193
Cl19 0.00391 -0.00313 -0.00153
Cl20 0.00119 -0.00018 0.00179
Cl21 0.00239 0.00113 0.00218
Cl22 -0.00015 -0.00009 0.00202
Cl23 0.00101 0.00041 0.00116
Cl24 -0.00073 0.00250 -0.00171
Cl25 0.00103 -0.00125 -0.00143
Cl26 -0.00109 -0.00040 0.00039
Cl27 -0.00012 0.00076 -0.00034
Cl28 -0.00019 -0.00247 0.00185
Nb1 0.00052 0.00050 0.00325
Nb2 -0.00039 0.00153 -0.00253
Nb3 -0.00340 -0.00207 -0.00196
Nb4 0.00045 -0.00054 -0.00621
Nb5 -0.00420 0.00635 0.01182
Ag1 -0.00158 -0.00142 0.00040
Ag2 0.00204 -0.00007 0.00058
Ag3 0.00074 0.00116 -0.00112

Cl12 moved by -0.00005 -0.00007 -0.01500; energy -75986.782291
Cl1 0.01108 -0.00821 -0.01025
Cl2 -0.00084 0.00021 0.00107
Cl3 -0.00057 0.01197 -0.00444
Cl4 -0.00057 0.00332 -0.00269
Cl5 0.00085 0.00041 -0.00045
Cl6 0.00138 -0.00081 0.00132
Cl7 -0.00122 0.00006 0.00099
Cl8 0.00168 -0.00148 0.00014
Cl9 -0.00017 -0.00015 -0.00094
Cl10 -0.00039 -0.00097 0.00052
Cl11 -0.00205 -0.00760 -0.00015
Cl12 -0.00197 0.00081 0.03288
Cl13 0.00141 0.00006 -0.00107
Cl14 0.00006 0.00073 -0.00056
Cl15 0.00202 0.00082 -0.00025
Cl16 -0.00098 -0.00089 -0.00103
Cl17 -0.00007 -0.00056 -0.00069
Cl18 -0.00036 0.00011 0.00056
Cl19 -0.00472 0.00352 0.00099
Cl20 -0.00105 0.00237 -0.00277
Cl21 0.00197 0.00076 0.00140
Cl22 0.00031 -0.00077 -0.00521
Cl23 0.00100 0.00044 0.00104
Cl24 -0.00056 0.00259 -0.00193
Cl25 0.00089 -0.00125 -0.00134
Cl26 -0.00025 -0.00008 0.00099
Cl27 -0.00061 0.00113 -0.00002
Cl28 -0.00118 -0.00310 -0.00018
Nb1 -0.00006 -0.00080 0.00022
Nb2 -0.00016 0.00083 -0.00243
Nb3 -0.00259 -0.00159 0.00123
Nb4 -0.00046 -0.00012 -0.00170
Nb5 -0.00127 -0.00329 -0.00652
Ag1 -0.00156 -0.00116 0.00095
Ag2 0.00012 0.00017 0.00134
Ag3 0.00092 0.00249 -0.00102

Cl13 moved by 0.01500 0.00002 0.00003; energy -75986.782004
Cl1 -0.00030 0.00130 0.00060
Cl2 -0.00129 0.00081 0.00124
Cl3 0.00156 0.00176 -0.00244
Cl4 0.00123 -0.00112 -0.00065
Cl5 0.00186 0.00091 0.00023
Cl6 0.00219 -0.00004 0.00163
Cl7 -0.00107 0.00057 0.00045
Cl8 0.00123 -0.00080 0.00020
Cl9 0.00079 -0.00151 -0.00275
Cl10 -0.00013 -0.00134 0.00011
Cl11 -0.00151 -0.00025 -0.00034
Cl12 0.00054 -0.00199 -0.00020
Cl13 -0.07251 -0.02359 0.08057
Cl14 0.00398 -0.00393 -0.00633
Cl15 0.00171 0.00194 0.00007
Cl16 -0.00129 -0.00050 -0.00005
Cl17 0.00082 0.00115 -0.00046
Cl18 -0.00036 0.00055 0.00161
Cl19 -0.00113 -0.00011 -0.00090
Cl20 0.00068 0.00037 -0.00175
Cl21 0.02239 0.01191 -0.00348
Cl22 -0.00365 -0.00085 0.00552
Cl23 0.00066 0.00092 0.00095
Cl24 -0.00266 0.00320 -0.00027
Cl25 0.00116 -0.00138 -0.00083
Cl26 -0.00112 -0.00053 0.00040
Cl27 0.00023 0.00121 -0.00136
Cl28 0.00328 0.00331 -0.00577
Nb1 -0.00062 0.00099 0.00515
Nb2 0.00213 -0.00290 -0.00255
Nb3 0.04244 0.00820 -0.07071
Nb4 -0.00105 -0.00253 -0.00549
Nb5 -0.00190 0.00124 0.00536
Ag1 -0.00011 0.00135 0.00113
Ag2 0.00091 -0.00018 0.00154
Ag3 0.00097 0.00186 -0.00043

Cl13 moved by -0.01500 -0.00002 -0.00003; energy -75986.781969
Cl1 -0.00066 0.00092 0.00241
Cl2 -0.00011 -0.00089 0.00074
Cl3 0.00098 0.00131 -0.00085
Cl4 0.00129 -0.00087 0.00002
Cl5 0.00034 0.00015 -0.00070
Cl6 0.00096 -0.00150 0.00152
Cl7 -0.00129 -0.00056 0.00147
Cl8 0.00188 -0.00122 0.00063
Cl9 -0.00119 0.00094 0.00111
Cl10 -0.00094 -0.00037 0.00106
Cl11 -0.00099 -0.00002 0.00084
Cl12 0.00053 -0.00187 0.00011
Cl13 0.07461 0.02298 -0.07905
Cl14 -0.00411 0.00554 0.00484
Cl15 0.00187 0.00028 -0.00007
Cl16 -0.00159 -0.00081 0.00022
Cl17 -0.00117 -0.00196 -0.00023
Cl18 -0.00105 -0.00065 0.00090
Cl19 0.00036 0.00051 0.00045
Cl20 -0.00049 0.00178 0.00093
Cl21 -0.01767 -0.00964 0.00682
Cl22 0.00388 -0.00003 -0.00889
Cl23 0.00133 -0.00007 0.00124
Cl24 0.00135 0.00183 -0.00331
Cl25 0.00078 -0.00112 -0.00193
Cl26 -0.00023 0.00005 0.00098
Cl27 -0.00099 0.00069 0.00101
Cl28 -0.00462 -0.00895 0.00747
Nb1 0.00113 -0.00127 -0.00167
Nb2 -0.00266 0.00533 -0.00240
Nb3 -0.04847 -0.01144 0.06782
Nb4 0.00107 0.00187 -0.00241
Nb5 -0.00304 0.00088 -0.00002
Ag1 -0.00304 -0.00390 0.00023
Ag2 0.00128 0.00028 0.00039
Ag3 0.00069 0.00179 -0.00168

Cl13 moved by 0.00404 0.01444 0.00003; energy -75986.782169
Cl1 -0.00036 0.00124 0.00113
Cl2 -0.00099 0.00051 0.00093
Cl3 0.00141 0.00165 -0.00206
Cl4 0.00120 -0.00089 -0.00044
Cl5 0.00171 0.00085 0.00003
Cl6 0.00184 0.00158 0.00044
Cl7 -0.00054 0.00004 -0.00008
Cl8 0.00113 -0.00121 -0.00006
Cl9 -0.00312 0.00199 0.00159
Cl10 -0.00053 -0.00104 0.00063
Cl11 -0.00134 -0.00012 0.00003
Cl12 0.00052 -0.00186 -0.00012
Cl13 -0.04102 -0.03988 0.05227
Cl14 -0.00234 -0.00292 0.00372
Cl15 0.00141 0.00161 0.00015
Cl16 -0.00131 -0.00048 -0.00017
Cl17 0.00014 0.00132 -0.00041
Cl18 0.00016 0.00176 0.00114
Cl19 -0.00054 0.00016 -0.00041
Cl20 0.00072 0.00014 -0.00119
Cl21 0.01718 0.00466 -0.00385
Cl22 -0.00119 -0.00332 0.00245
Cl23 0.00110 0.00064 0.00102
Cl24 0.00094 0.01078 -0.01056
Cl25 0.00168 -0.00140 -0.00058
Cl26 -0.00092 -0.00049 0.00054
Cl27 -0.00021 0.00103 -0.00058
Cl28 -0.00048 -0.00035 0.00113
Nb1 0.00004 0.00177 0.00230
Nb2 -0.00127 0.00045 0.00083
Nb3 0.02519 0.01901 -0.05218
Nb4 -0.00015 -0.00216 -0.00385
Nb5 -0.00240 0.00070 0.00373
Ag1 0.00045 0.00266 0.00194
Ag2 0.00102 -0.00016 0.00130
Ag3 0.00090 0.00174 -0.00074

Cl13 moved by -0.00404 -0.01444 -0.00003; energy -75986.782157
Cl1 -0.00060 0.00099 0.00189
Cl2 -0.00041 -0.00060 0.00105
Cl3 0.00113 0.00142 -0.00122
Cl4 0.00132 -0.00110 -0.00019
Cl5 0.00048 0.00021 -0.00050
Cl6 0.00130 -0.00325 0.00278
Cl7 -0.00181 -0.00003 0.00200
Cl8 0.00198 -0.00081 0.00089
Cl9 0.00260 -0.00250 -0.00316
Cl10 -0.00054 -0.00068 0.00054
Cl11 -0.00116 -0.00015 0.00047
Cl12 0.00055 -0.00199 0.00004
Cl13 0.04334 0.04031 -0.05283
Cl14 0.00222 0.00460 -0.00513
Cl15 0.00218 0.00058 -0.00015
Cl16 -0.00157 -0.00085 0.00035
Cl17 -0.00047 -0.00214 -0.00029
Cl18 -0.00161 -0.00195 0.00134
Cl19 -0.00023 0.00024 -0.00004
Cl20 -0.00052 0.00200 0.00035
Cl21 -0.01256 -0.00277 0.00729
Cl22 0.00139 0.00247 -0.00574
Cl23 0.00090 0.00020 0.00118
Cl24 -0.00219 -0.00551 0.00669
Cl25 0.00027 -0.00110 -0.00217
Cl26 -0.00042 0.00001 0.00084
Cl27 -0.00055 0.00086 0.00024
Cl28 -0.00096 -0.00536 0.00065
Nb1 0.00044 -0.00204 0.00116
Nb2 0.00069 0.00203 -0.00576
Nb3 -0.03120 -0.02323 0.05109
Nb4 0.00013 0.00156 -0.00404
Nb5 -0.00254 0.00141 0.00160
Ag1 -0.00349 -0.00504 -0.00048
Ag2 0.00116 0.00026 0.00062
Ag3 0.00076 0.00191 -0.00138

Cl13 moved by 0.00005 0.00007 0.01500; energy -75986.781194
Cl1 -0.00105 0.00080 0.00360
Cl2 0.00014 -0.00168 0.00049
Cl3 0.00069 0.00107 -0.00008
Cl4 0.00121 -0.00045 0.00052
Cl5 -0.00034 -0.00038 -0.00112
Cl6 0.00080 -0.00342 0.00253
Cl7 -0.00178 -0.00100 0.00231
Cl8 0.00173 -0.00173 0.00037
Cl9 -0.00402 0.00197 0.00400
Cl10 -0.00153 0.00037 0.00176
Cl11 -0.00063 0.00025 0.00156
Cl12 0.00001 -0.00081 0.00062
Cl13 0.07839 0.03120 -0.17768
Cl14 -0.00704 0.00892 0.00256
Cl15 0.00158 -0.00051 0.00016
Cl16 -0.00171 -0.00094 0.00047
Cl17 0.00040 -0.00339 -0.00068
Cl18 -0.00027 0.00051 0.00034
Cl19 0.00097 0.00079 0.00101
Cl20 -0.00159 0.00197 0.00463
Cl21 -0.00674 -0.00512 -0.00518
Cl22 0.00612 0.00045 0.01867
Cl23 0.00033 -0.00054 0.00081
Cl24 -0.00013 -0.00499 -0.00030
Cl25 0.00444 -0.00037 0.00151
Cl26 0.00059 0.00042 0.00165
Cl27 -0.00175 0.00035 0.00272
Cl28 -0.00425 -0.01372 0.01337
Nb1 0.00119 -0.00208 -0.00745
Nb2 -0.00186 0.00891 -0.00272
Nb3 -0.06101 -0.01870 0.13640
Nb4 0.00105 0.00468 -0.00048
Nb5 -0.00290 -0.00075 -0.00326
Ag1 -0.00295 -0.00419 -0.00032
Ag2 0.00135 0.00052 -0.00038
Ag3 0.00057 0.00156 -0.00239

Cl13 moved by -0.00005 -0.00007 -0.01500; energy -75986.781162
Cl1 0.00009 0.00143 -0.00060
Cl2 -0.00156 0.00162 0.00150
Cl3 0.00185 0.00200 -0.00320
Cl4 0.00131 -0.00155 -0.00116
Cl5 0.00255 0.00144 0.00064
Cl6 0.00235 0.00183 0.00063
Cl7 -0.00059 0.00103 -0.00037
Cl8 0.00139 -0.00028 0.00048
Cl9 0.00357 -0.00251 -0.00565
Cl10 0.00045 -0.00206 -0.00058
Cl11 -0.00188 -0.00053 -0.00106
Cl12 0.00107 -0.00307 -0.00071
Cl13 -0.08129 -0.03323 0.18572
Cl14 0.00698 -0.00742 -0.00394
Cl15 0.00199 0.00273 -0.00016
Cl16 -0.00116 -0.00037 -0.00032
Cl17 -0.00072 0.00262 -0.00004
Cl18 -0.00110 -0.00055 0.00209
Cl19 -0.00175 -0.00040 -0.00146
Cl20 0.00172 0.00019 -0.00524
Cl21 0.01108 0.00699 0.00893
Cl22 -0.00620 -0.00139 -0.02273
Cl23 0.00169 0.00140 0.00141
Cl24 -0.00119 0.01013 -0.00324
Cl25 -0.00243 -0.00212 -0.00421
Cl26 -0.00192 -0.00090 -0.00026
Cl27 0.00099 0.00155 -0.00306
Cl28 0.00289 0.00829 -0.01200
Nb1 -0.00072 0.00176 0.01093
Nb2 0.00136 -0.00659 -0.00235
Nb3 0.06062 0.01713 -0.14558
Nb4 -0.00109 -0.00537 -0.00729
Nb5 -0.00204 0.00290 0.00861
Ag1 -0.00019 0.00160 0.00168
Ag2 0.00084 -0.00042 0.00231
Ag3 0.00109 0.00208 0.00030

Cl14 moved by 0.01500 0.00002 0.00003; energy -75986.781952
Cl1 -0.00050 0.00123 0.00096
Cl2 -0.00027 -0.00151 0.00127
Cl3 0.00283 0.00265 -0.00191
Cl4 0.00145 -0.00152 -0.00053
Cl5 0.00151 0.00047 0.00001
Cl6 0.00185 -0.00063 0.00170
Cl7 -0.00178 -0.00011 0.00182
Cl8 0.00110 -0.00142 0.00066
Cl9 0.00018 -0.00037 -0.00163
Cl10 -0.00030 -0.00122 0.00045
Cl11 -0.00148 -0.00025 -0.00019
Cl12 0.00006 -0.00106 -0.00018
Cl13 0.00528 -0.00343 -0.00735
Cl14 -0.07802 0.09117 0.01159
Cl15 0.00233 0.00021 0.00005
Cl16 -0.00152 -0.00100 0.00048
Cl17 0.00063 -0.00119 0.00072
Cl18 0.00152 -0.00112 0.00282
Cl19 -0.00125 -0.00040 -0.00243
Cl20 0.00003 0.00133 -0.00047
Cl21 -0.00150 0.00660 0.00384
Cl22 0.01685 -0.00709 0.00348
Cl23 0.00057 -0.00001 0.00120
Cl24 0.00258 -0.00770 0.00051
Cl25 0.00074 -0.00136 -0.00164
Cl26 -0.00070 -0.00024 0.00062
Cl27 -0.00034 0.00093 -0.00031
Cl28 -0.00289 -0.00223 0.00236
Nb1 0.00010 -0.00014 0.00273
Nb2 0.00202 0.00447 -0.00688
Nb3 0.05042 -0.07855 -0.01536
Nb4 -0.00079 0.00168 -0.00565
Nb5 -0.00138 0.00065 0.00601
Ag1 -0.00112 -0.00072 0.00134
Ag2 0.00097 -0.00018 0.00091
Ag3 0.00087 0.00205 -0.00099

Cl14 moved by -0.01500 -0.00002 -0.00003; energy -75986.781952
Cl1 -0.00047 0.00100 0.00205
Cl2 -0.00113 0.00141 0.00071
Cl3 -0.00031 0.00039 -0.00137
Cl4 0.00106 -0.00047 -0.00010
Cl5 0.00070 0.00060 -0.00048
Cl6 0.00132 -0.00091 0.00146
Cl7 -0.00058 0.00013 0.00010
Cl8 0.00202 -0.00059 0.00018
Cl9 -0.00060 -0.00021 -0.00002
Cl10 -0.00077 -0.00050 0.00072
Cl11 -0.00103 -0.00002 0.00070
Cl12 0.00101 -0.00280 0.00010
Cl13 -0.00280 0.00354 0.00663
Cl14 0.07834 -0.09232 -0.01341
Cl15 0.00125 0.00201 -0.00005
Cl16 -0.00135 -0.00032 -0.00032
Cl17 -0.00093 0.00041 -0.00142
Cl18 -0.00288 0.00096 -0.00030
Cl19 0.00044 0.00078 0.00196
Cl20 0.00017 0.00080 -0.00035
Cl21 0.00583 -0.00473 -0.00028
Cl22 -0.01694 0.00653 -0.00702
Cl23 0.00144 0.00086 0.00100
Cl24 -0.00391 0.01276 -0.00414
Cl25 0.00118 -0.00114 -0.00114
Cl26 -0.00064 -0.00025 0.00076
Cl27 -0.00042 0.00097 -0.00004
Cl28 0.00152 -0.00344 -0.00069
Nb1 0.00036 -0.00012 0.00076
Nb2 -0.00258 -0.00204 0.00191
Nb3 -0.05653 0.07753 0.01507
Nb4 0.00075 -0.00234 -0.00221
Nb5 -0.00350 0.00150 -0.00069
Ag1 -0.00202 -0.00186 0.00002
Ag2 0.00121 0.00027 0.00102
Ag3 0.00079 0.00160 -0.00112

Cl14 moved by 0.00404 0.01444 0.00003; energy -75986.781501
Cl1 -0.00045 0.00100 0.00226
Cl2 -0.00196 0.00270 0.00116
Cl3 0.00193 0.00201 0.00235
Cl4 0.00098 -0.00016 -0.00008
Cl5 0.00085 0.00140 -0.00090
Cl6 0.00098 -0.00082 0.00139
Cl7 -0.00057 0.00024 -0.00022
Cl8 0.00121 -0.00062 -0.00009
Cl9 -0.00034 -0.00038 0.00011
Cl10 -0.00087 -0.00025 0.00075
Cl11 -0.00081 0.00011 0.00100
Cl12 0.00117 -0.00294 0.00002
Cl13 -0.00222 -0.00347 0.00561
Cl14 0.06980 -0.16450 -0.02970
Cl15 0.00065 0.00397 0.00001
Cl16 -0.00126 -0.00001 -0.00068
Cl17 -0.00102 0.00092 -0.00108
Cl18 0.00110 0.00217 -0.00241
Cl19 0.00154 0.00100 0.00091
Cl20 0.00035 0.00052 -0.00034
Cl21 0.00625 0.01588 0.01123
Cl22 -0.00598 -0.00405 -0.00580
Cl23 0.00136 0.00084 0.00090
Cl24 -0.00192 0.01324 -0.00483
Cl25 0.00160 -0.00110 -0.00066
Cl26 -0.00059 -0.00025 0.00084
Cl27 -0.00039 0.00098 0.00007
Cl28 -0.00124 0.00757 -0.00628
Nb1 -0.00007 -0.00018 0.00009
Nb2 -0.00015 -0.00527 0.00136
Nb3 -0.06738 0.13448 0.02486
Nb4 0.00104 -0.00593 0.00058
Nb5 -0.00409 0.00134 -0.00155
Ag1 -0.00148 -0.00230 -0.00085
Ag2 0.00124 0.00041 0.00108
Ag3 0.00079 0.00142 -0.00109

Cl14 moved by -0.00404 -0.01444 -0.00003; energy -75986.781500
Cl1 -0.00051 0.00123 0.00075
Cl2 0.00057 -0.00282 0.00081
Cl3 0.00059 0.00104 -0.00575
Cl4 0.00154 -0.00183 -0.00055
Cl5 0.00137 -0.00036 0.00047
Cl6 0.00219 -0.00072 0.00178
Cl7 -0.00179 -0.00023 0.00215
Cl8 0.00189 -0.00141 0.00092
Cl9 -0.00008 -0.00021 -0.00176
Cl10 -0.00020 -0.00146 0.00042
Cl11 -0.00171 -0.00038 -0.00051
Cl12 -0.00010 -0.00090 -0.00010
Cl13 0.00475 0.00339 -0.00641
Cl14 -0.06540 0.16026 0.02696
Cl15 0.00293 -0.00175 0.00000
Cl16 -0.00162 -0.00131 0.00086
Cl17 0.00069 -0.00164 0.00036
Cl18 -0.00257 -0.00229 0.00495
Cl19 -0.00230 -0.00059 -0.00132
Cl20 -0.00014 0.00161 -0.00048
Cl21 -0.00177 -0.01361 -0.00738
Cl22 0.00619 0.00303 0.00236
Cl23 0.00065 -0.00001 0.00130
Cl24 0.00068 -0.00812 0.00119
Cl25 0.00032 -0.00140 -0.00211
Cl26 -0.00075 -0.00023 0.00054
Cl27 -0.00036 0.00091 -0.00042
Cl28 -0.00017 -0.01302 0.00778
Nb1 0.00053 -0.00008 0.00340
Nb2 -0.00040 0.00776 -0.00634
Nb3 0.05677 -0.13249 -0.02425
Nb4 -0.00102 0.00524 -0.00854
Nb5 -0.00089 0.00073 0.00691
Ag1 -0.00165 -0.00027 0.00221
Ag2 0.00095 -0.00032 0.00085
Ag3 0.00087 0.00223 -0.00103

Cl14 moved by 0.00005 0.00007 0.01500; energy -75986.782281
Cl1 -0.00050 0.00108 0.00180
Cl2 -0.00035 -0.00026 0.00053
Cl3 0.00220 0.00221 0.00027
Cl4 0.00121 -0.00087 -0.00034
Cl5 0.00093 0.00046 -0.00021
Cl6 0.00159 -0.00067 0.00145
Cl7 -0.00100 -0.00012 0.00063
Cl8 0.00163 -0.00100 0.00018
Cl9 -0.00040 -0.00031 -0.00023
Cl10 -0.00066 -0.00067 0.00069
Cl11 -0.00112 -0.00006 0.00047
Cl12 0.00048 -0.00193 -0.00018
Cl13 -0.00444 0.00623 0.00289
Cl14 0.01250 -0.03231 -0.03319
Cl15 0.00145 0.00193 0.00001
Cl16 -0.00144 -0.00055 -0.00005
Cl17 0.00061 -0.00059 0.00177
Cl18 -0.00066 -0.00014 0.00094
Cl19 -0.00047 0.00075 0.00318
Cl20 0.00015 0.00094 -0.00038
Cl21 0.00397 0.00952 0.00381
Cl22 0.00368 -0.00452 -0.00402
Cl23 0.00078 0.00020 0.00062
Cl24 -0.00192 0.00780 -0.00160
Cl25 0.00111 -0.00119 -0.00124
Cl26 -0.00058 -0.00021 0.00080
Cl27 -0.00049 0.00088 0.00011
Cl28 0.00103 -0.01137 0.00247
Nb1 0.00030 -0.00006 0.00057
Nb2 -0.00244 0.00290 0.00094
Nb3 -0.01594 0.02275 0.01704
Nb4 0.00112 -0.00202 -0.00214
Nb5 -0.00266 0.00110 0.00266
Ag1 -0.00155 -0.00175 0.00006
Ag2 0.00110 0.00013 0.00082
Ag3 0.00083 0.00169 -0.00113

Cl14 moved by -0.00005 -0.00007 -0.01500; energy -75986.782298
Cl1 -0.00046 0.00115 0.00119
Cl2 -0.00106 0.00017 0.00146
Cl3 0.00031 0.00082 -0.00364
Cl4 0.00130 -0.00112 -0.00029
Cl5 0.00128 0.00061 -0.00025
Cl6 0.00157 -0.00087 0.00170
Cl7 -0.00136 0.00014 0.00130
Cl8 0.00148 -0.00103 0.00066
Cl9 -0.00002 -0.00027 -0.00142
Cl10 -0.00041 -0.00105 0.00048
Cl11 -0.00139 -0.00022 0.00002
Cl12 0.00059 -0.00192 0.00010
Cl13 0.00678 -0.00604 -0.00362
Cl14 -0.01309 0.03472 0.03251
Cl15 0.00213 0.00029 -0.00001
Cl16 -0.00144 -0.00077 0.00022
Cl17 -0.00089 -0.00016 -0.00236
Cl18 -0.00076 0.00005 0.00157
Cl19 -0.00029 -0.00039 -0.00385
Cl20 0.00005 0.00119 -0.00044
Cl21 0.00042 -0.00754 -0.00027
Cl22 -0.00347 0.00363 0.00071
Cl23 0.00123 0.00064 0.00158
Cl24 0.00067 -0.00287 -0.00197
Cl25 0.00081 -0.00131 -0.00154
Cl26 -0.00077 -0.00028 0.00058
Cl27 -0.00027 0.00102 -0.00046
Cl28 -0.00245 0.00591 -0.00083
Nb1 0.00017 -0.00019 0.00293
Nb2 0.00194 -0.00047 -0.00597
Nb3 0.01043 -0.02725 -0.01844
Nb4 -0.00109 0.00133 -0.00578
Nb5 -0.00226 0.00100 0.00268
Ag1 -0.00159 -0.00083 0.00130
Ag2 0.00109 -0.00004 0.00111
Ag3 0.00083 0.00196 -0.00097

Cl15 moved by 0.01500 0.00002 0.00003; energy -75986.781997
Cl1 0.00009 0.00083 0.00033
Cl2 -0.00124 0.00085 0.00102
Cl3 0.00141 0.00153 -0.00195
Cl4 0.00128 -0.00098 -0.00069
Cl5 0.02136 -0.00328 0.00341
Cl6 -0.00023 0.00522 0.00359
Cl7 -0.00122 0.00003 0.00048
Cl8 0.00138 -0.00111 0.00019
Cl9 0.00525 -0.00262 0.00061
Cl10 -0.00023 -0.00115 0.00160
Cl11 -0.00148 -0.00025 0.00004
Cl12 0.00088 -0.00242 -0.00027
Cl13 0.00117 -0.00036 -0.00061
Cl14 0.00046 -0.00049 -0.00103
Cl15 -0.07376 0.03883 0.01375
Cl16 0.00582 -0.00608 -0.01288
Cl17 0.00686 -0.00920 -0.00437
Cl18 -0.00415 -0.00171 0.00387
Cl19 -0.00064 0.00011 -0.00042
Cl20 0.00081 0.00006 -0.00028
Cl21 0.00117 -0.00027 0.00081
Cl22 -0.00035 -0.00076 -0.00201
Cl23 -0.00032 -0.00031 -0.00138
Cl24 -0.00011 0.00258 -0.00102
Cl25 0.00261 -0.00128 -0.00024
Cl26 -0.00024 -0.00014 0.00102
Cl27 -0.00037 0.00059 0.00050
Cl28 -0.00075 -0.00296 0.00077
Nb1 -0.00151 0.00125 -0.00115
Nb2 0.00184 0.00079 -0.00094
Nb3 -0.00198 0.00107 0.00109
Nb4 0.03157 -0.04131 -0.00208
Nb5 -0.00271 0.00147 0.00417
Ag1 0.00599 0.01931 -0.00669
Ag2 0.00171 0.00090 0.00181
Ag3 -0.00033 0.00126 -0.00104

Cl15 moved by -0.01500 -0.00002 -0.00003; energy -75986.781941
Cl1 -0.00105 0.00140 0.00268
Cl2 -0.00017 -0.00093 0.00096
Cl3 0.00114 0.00154 -0.00134
Cl4 0.00124 -0.00101 0.00005
Cl5 -0.01934 0.00470 -0.00408
Cl6 0.00336 -0.00678 -0.00044
Cl7 -0.00114 -0.00001 0.00143
Cl8 0.00172 -0.00091 0.00065
Cl9 -0.00558 0.00193 -0.00220
Cl10 -0.00083 -0.00058 -0.00044
Cl11 -0.00103 -0.00003 0.00046
Cl12 0.00019 -0.00144 0.00019
Cl13 0.00133 0.00040 -0.00020
Cl14 -0.00063 0.00217 -0.00036
Cl15 0.07783 -0.03834 -0.01401
Cl16 -0.00875 0.00485 0.01327
Cl17 -0.00727 0.00842 0.00367
Cl18 0.00279 0.00156 -0.00135
Cl19 -0.00013 0.00029 -0.00003
Cl20 -0.00061 0.00206 -0.00054
Cl21 0.00318 0.00215 0.00276
Cl22 0.00053 -0.00013 -0.00137
Cl23 0.00229 0.00115 0.00359
Cl24 -0.00120 0.00251 -0.00262
Cl25 -0.00072 -0.00123 -0.00256
Cl26 -0.00111 -0.00035 0.00036
Cl27 -0.00038 0.00130 -0.00086
Cl28 -0.00064 -0.00264 0.00087
Nb1 0.00201 -0.00147 0.00466
Nb2 -0.00235 0.00163 -0.00402
Nb3 -0.00397 -0.00476 -0.00182
Nb4 -0.03190 0.04258 -0.00577
Nb5 -0.00223 0.00065 0.00118
Ag1 -0.00902 -0.02229 0.00819
Ag2 0.00048 -0.00081 0.00011
Ag3 0.00199 0.00239 -0.00107

Cl15 moved by 0.00404 0.01444 0.00003; energy -75986.781649
Cl1 -0.00049 0.00136 0.00271
Cl2 0.00006 -0.00137 0.00083
Cl3 0.00120 0.00158 -0.00121
Cl4 0.00134 -0.00110 0.00003
Cl5 -0.00191 -0.00275 -0.00315
Cl6 0.00636 0.01756 0.01358
Cl7 -0.00126 0.00005 0.00168
Cl8 0.00176 -0.00104 0.00095
Cl9 0.00353 0.00398 -0.00715
Cl10 -0.00103 -0.00123 -0.00081
Cl11 -0.00096 0.00008 0.00086
Cl12 0.00012 -0.00119 0.00018
Cl13 0.00203 0.00022 -0.00201
Cl14 -0.00081 0.00357 -0.00001
Cl15 0.02058 -0.13028 0.00800
Cl16 -0.00551 -0.00334 0.00631
Cl17 -0.00328 0.01389 0.00534
Cl18 -0.00320 0.01480 -0.01022
Cl19 0.00002 0.00033 0.00012
Cl20 -0.00133 0.00465 -0.00009
Cl21 0.00302 0.00737 0.00700
Cl22 0.00115 0.00064 -0.00100
Cl23 0.00186 0.00078 0.00320
Cl24 -0.00030 0.00436 0.00159
Cl25 0.00063 0.00196 -0.00367
Cl26 -0.00134 -0.00011 0.00008
Cl27 0.00010 0.00146 -0.00130
Cl28 -0.00061 -0.00251 0.00091
Nb1 0.00170 -0.00477 0.00879
Nb2 -0.00164 0.00295 -0.00530
Nb3 -0.00718 -0.01000 -0.00188
Nb4 -0.02682 0.05231 -0.01025
Nb5 -0.00261 0.00037 0.00065
Ag1 0.01281 0.02325 -0.01112
Ag2 0.00134 -0.00097 -0.00120
Ag3 0.00066 0.00314 -0.00242

Cl15 moved by -0.00404 -0.01444 -0.00003; energy -75986.781600
Cl1 -0.00047 0.00086 0.00029
Cl2 -0.00147 0.00130 0.00115
Cl3 0.00135 0.00149 -0.00209
Cl4 0.00118 -0.00089 -0.00067
Cl5 0.00412 0.00370 0.00262
Cl6 -0.00307 -0.01857 -0.01005
Cl7 -0.00109 -0.00003 0.00024
Cl8 0.00135 -0.00097 -0.00011
Cl9 -0.00404 -0.00460 0.00556
Cl10 -0.00005 -0.00045 0.00196
Cl11 -0.00155 -0.00035 -0.00036
Cl12 0.00096 -0.00267 -0.00026
Cl13 0.00047 -0.00017 0.00123
Cl14 0.00065 -0.00191 -0.00139
Cl15 -0.01321 0.13193 -0.00915
Cl16 0.00268 0.00191 -0.00620
Cl17 0.00305 -0.01447 -0.00601
Cl18 0.00169 -0.01452 0.01236
Cl19 -0.00080 0.00006 -0.00057
Cl20 0.00153 -0.00250 -0.00072
Cl21 0.00136 -0.00561 -0.00353
Cl22 -0.00096 -0.00154 -0.00238
Cl23 0.00017 0.00009 -0.00094
Cl24 -0.00101 0.00071 -0.00530
Cl25 0.00129 -0.00454 0.00095
Cl26 0.00000 -0.00036 0.00131
Cl27 -0.00087 0.00044 0.00095
Cl28 -0.00078 -0.00308 0.00072
Nb1 -0.00121 0.00447 -0.00531
Nb2 0.00105 -0.00059 0.00032
Nb3 0.00125 0.00635 0.00116
Nb4 0.02435 -0.05038 0.00255
Nb5 -0.00233 0.00177 0.00472
Ag1 -0.01740 -0.02849 0.01353
Ag2 0.00085 0.00108 0.00312
Ag3 0.00099 0.00052 0.00033

Cl15 moved by 0.00005 0.00007 0.01500; energy -75986.782269
Cl1 -0.00088 0.00137 0.00262
Cl2 -0.00074 -0.00013 0.00086
Cl3 0.00092 0.00134 -0.00092
Cl4 0.00118 -0.00081 0.00019
Cl5 0.00411 -0.00272 -0.00189
Cl6 0.00246 0.00737 0.00250
Cl7 -0.00139 -0.00011 0.00180
Cl8 0.00184 -0.00082 0.00084
Cl9 -0.00028 -0.00130 -0.00093
Cl10 0.00078 -0.00224 0.00323
Cl11 -0.00108 -0.00009 0.00050
Cl12 0.00034 -0.00169 0.00021
Cl13 0.00132 0.00016 -0.00025
Cl14 -0.00003 0.00083 -0.00069
Cl15 0.01553 0.00576 -0.03580
Cl16 -0.01285 0.00731 0.01038
Cl17 0.00101 -0.00255 0.00235
Cl18 0.00128 -0.01086 0.00414
Cl19 -0.00010 0.00031 0.00002
Cl20 0.00014 0.00105 -0.00027
Cl21 0.00206 0.00168 0.00221
Cl22 0.00014 -0.00038 -0.00158
Cl23 0.00073 0.00147 0.00715
Cl24 -0.00033 0.00297 -0.00080
Cl25 0.00123 -0.00243 -0.00100
Cl26 -0.00056 -0.00022 0.00059
Cl27 -0.00047 0.00067 -0.00002
Cl28 -0.00080 -0.00286 0.00092
Nb1 -0.00050 0.00114 0.00224
Nb2 -0.00102 0.00107 -0.00464
Nb3 -0.00302 -0.00211 -0.00073
Nb4 -0.00409 0.00662 0.00454
Nb5 -0.00207 0.00088 0.00037
Ag1 -0.00750 -0.01181 0.00279
Ag2 0.00102 -0.00044 0.00072
Ag3 0.00165 0.00153 -0.00165

Cl15 moved by -0.00005 -0.00007 -0.01500; energy -75986.782267
Cl1 -0.00008 0.00086 0.00039
Cl2 -0.00067 0.00006 0.00113
Cl3 0.00162 0.00174 -0.00238
Cl4 0.00133 -0.00117 -0.00082
Cl5 -0.00186 0.00380 0.00151
Cl6 0.00069 -0.00887 0.00059
Cl7 -0.00097 0.00014 0.00010
Cl8 0.00126 -0.00121 -0.00002
Cl9 -0.00015 0.00071 -0.00072
Cl10 -0.00180 0.00047 -0.00192
Cl11 -0.00144 -0.00019 -0.00001
Cl12 0.00073 -0.00217 -0.00029
Cl13 0.00118 -0.00012 -0.00056
Cl14 -0.00013 0.00083 -0.00071
Cl15 -0.01222 -0.00315 0.03613
Cl16 0.00969 -0.00846 -0.01001
Cl17 -0.00125 0.00162 -0.00312
Cl18 -0.00270 0.01098 -0.00167
Cl19 -0.00067 0.00009 -0.00047
Cl20 0.00008 0.00105 -0.00054
Cl21 0.00229 0.00020 0.00137
Cl22 0.00005 -0.00052 -0.00180
Cl23 0.00130 -0.00070 -0.00525
Cl24 -0.00097 0.00210 -0.00285
Cl25 0.00071 -0.00008 -0.00177
Cl26 -0.00078 -0.00027 0.00079
Cl27 -0.00029 0.00122 -0.00033
Cl28 -0.00059 -0.00274 0.00072
Nb1 0.00094 -0.00136 0.00124
Nb2 0.00052 0.00131 -0.00030
Nb3 -0.00295 -0.00153 0.00001
Nb4 0.00444 -0.00782 -0.01256
Nb5 -0.00286 0.00124 0.00499
Ag1 0.00439 0.00926 -0.00163
Ag2 0.00117 0.00054 0.00123
Ag3 0.00003 0.00212 -0.00045

Cl16 moved by 0.01500 0.00002 0.00003; energy -75986.782011
Cl1 0.00014 -0.00202 -0.00140
Cl2 -0.00079 0.00013 0.00102
Cl3 0.00203 0.00162 -0.00236
Cl4 0.00215 -0.00269 -0.00438
Cl5 0.00012 -0.00014 0.00683
Cl6 0.02222 0.00795 -0.00131
Cl7 -0.00100 0.00011 0.00045
Cl8 0.00131 -0.00113 0.00019
Cl9 0.00016 0.00116 -0.00013
Cl10 0.00393 -0.00001 0.00097
Cl11 0.00031 0.00135 0.00387
Cl12 0.00119 -0.00228 -0.00050
Cl13 0.00141 0.00011 -0.00068
Cl14 -0.00016 0.00104 -0.00070
Cl15 0.00911 -0.00521 -0.01134
Cl16 -0.06840 -0.00454 0.03038
Cl17 -0.00239 -0.00188 0.00128
Cl18 0.00479 0.00128 -0.00143
Cl19 -0.00044 0.00006 -0.00029
Cl20 -0.00014 0.00150 -0.00013
Cl21 0.00216 0.00091 0.00168
Cl22 -0.00006 -0.00050 -0.00183
Cl23 0.00036 0.00019 0.00040
Cl24 -0.00059 0.00264 -0.00209
Cl25 0.00142 -0.00085 -0.00084
Cl26 0.00009 0.00054 0.00104
Cl27 -0.00039 0.00119 -0.00030
Cl28 -0.00065 -0.00268 0.00062
Nb1 0.00030 -0.00277 0.00059
Nb2 0.00052 0.00116 -0.00095
Nb3 -0.00291 -0.00217 0.00040
Nb4 0.00588 0.00171 -0.01650
Nb5 -0.00634 0.00201 0.00499
Ag1 -0.00101 -0.00066 0.00012
Ag2 0.00214 0.00216 0.00154
Ag3 0.02357 0.00070 -0.00920

Cl16 moved by -0.01500 -0.00002 -0.00003; energy -75986.782046
Cl1 -0.00109 0.00430 0.00446
Cl2 -0.00062 -0.00020 0.00096
Cl3 0.00050 0.00145 -0.00091
Cl4 0.00035 0.00073 0.00380
Cl5 0.00210 0.00119 -0.00734
Cl6 -0.01883 -0.00909 0.00418
Cl7 -0.00136 -0.00009 0.00147
Cl8 0.00180 -0.00089 0.00064
Cl9 -0.00058 -0.00178 -0.00152
Cl10 -0.00496 -0.00190 0.00029
Cl11 -0.00281 -0.00165 -0.00338
Cl12 -0.00013 -0.00158 0.00042
Cl13 0.00110 -0.00007 -0.00014
Cl14 0.00001 0.00063 -0.00070
Cl15 -0.00546 0.00732 0.01112
Cl16 0.06735 0.00283 -0.03078
Cl17 0.00208 0.00107 -0.00194
Cl18 -0.00619 -0.00142 0.00407
Cl19 -0.00034 0.00033 -0.00017
Cl20 0.00035 0.00061 -0.00069
Cl21 0.00220 0.00098 0.00189
Cl22 0.00025 -0.00040 -0.00155
Cl23 0.00164 0.00066 0.00179
Cl24 -0.00070 0.00245 -0.00155
Cl25 0.00050 -0.00165 -0.00195
Cl26 -0.00144 -0.00102 0.00033
Cl27 -0.00037 0.00070 -0.00005
Cl28 -0.00075 -0.00291 0.00102
Nb1 0.00016 0.00255 0.00290
Nb2 -0.00106 0.00123 -0.00401
Nb3 -0.00306 -0.00150 -0.00110
Nb4 -0.00607 -0.00230 0.00849
Nb5 0.00148 0.00012 0.00034
Ag1 -0.00213 -0.00191 0.00124
Ag2 0.00001 -0.00205 0.00038
Ag3 -0.02393 0.00325 0.00798

Cl16 moved by 0.00404 0.01444 0.00003; energy -75986.782123
Cl1 -0.00300 0.00249 0.00365
Cl2 -0.00057 -0.00020 0.00095
Cl3 0.00166 0.00164 -0.00214
Cl4 0.00215 -0.00291 -0.00243
Cl5 -0.00007 -0.00282 0.00267
Cl6 0.01810 0.00440 -0.00313
Cl7 -0.00089 0.00013 0.00048
Cl8 0.00136 -0.00107 0.00025
Cl9 0.00137 0.00311 -0.00041
Cl10 -0.00195 0.00358 -0.00015
Cl11 0.00087 0.00009 0.00356
Cl12 0.00059 -0.00201 0.00006
Cl13 0.00144 0.00019 -0.00076
Cl14 -0.00043 0.00163 -0.00060
Cl15 -0.00156 -0.00168 0.00463
Cl16 -0.02352 -0.04986 0.03693
Cl17 -0.00140 0.01147 -0.01147
Cl18 0.00369 0.00478 -0.00298
Cl19 -0.00045 -0.00004 -0.00020
Cl20 -0.00113 0.00216 0.00032
Cl21 0.00234 0.00121 0.00182
Cl22 0.00012 -0.00027 -0.00172
Cl23 0.00084 0.00047 0.00091
Cl24 -0.00068 0.00295 -0.00212
Cl25 0.00191 -0.00026 -0.00079
Cl26 0.00048 0.00220 0.00023
Cl27 0.00001 0.00155 -0.00080
Cl28 -0.00059 -0.00243 0.00049
Nb1 0.00025 -0.00646 0.00154
Nb2 -0.00031 0.00110 -0.00113
Nb3 -0.00308 -0.00366 0.00035
Nb4 0.00468 0.01784 -0.03252
Nb5 -0.00412 0.00326 0.00287
Ag1 -0.00102 -0.00192 -0.00035
Ag2 0.00356 0.00770 0.00324
Ag3 -0.00063 0.00166 -0.00124

Cl16 moved by -0.00404 -0.01444 -0.00003; energy -75986.782157
Cl1 0.00197 -0.00024 -0.00062
Cl2 -0.00084 0.00013 0.00103
Cl3 0.00088 0.00143 -0.00114
Cl4 0.00036 0.00093 0.00179
Cl5 0.00228 0.00390 -0.00307
Cl6 -0.01460 -0.00587 0.00615
Cl7 -0.00147 -0.00011 0.00145
Cl8 0.00176 -0.00094 0.00059
Cl9 -0.00188 -0.00385 -0.00126
Cl10 0.00090 -0.00534 0.00133
Cl11 -0.00334 -0.00037 -0.00300
Cl12 0.00048 -0.00185 -0.00014
Cl13 0.00106 -0.00015 -0.00007
Cl14 0.00027 0.00004 -0.00080
Cl15 0.00509 0.00400 -0.00456
Cl16 0.02010 0.04802 -0.03589
Cl17 0.00101 -0.01191 0.01044
Cl18 -0.00512 -0.00481 0.00557
Cl19 -0.00033 0.00043 -0.00026
Cl20 0.00135 -0.00009 -0.00113
Cl21 0.00201 0.00068 0.00175
Cl22 0.00006 -0.00062 -0.00166
Cl23 0.00118 0.00038 0.00131
Cl24 -0.00061 0.00215 -0.00151
Cl25 0.00000 -0.00226 -0.00199
Cl26 -0.00185 -0.00276 0.00120
Cl27 -0.00078 0.00033 0.00046
Cl28 -0.00080 -0.00316 0.00114
Nb1 0.00020 0.00630 0.00192
Nb2 -0.00023 0.00128 -0.00385
Nb3 -0.00289 -0.00002 -0.00104
Nb4 -0.00449 -0.01871 0.02368
Nb5 -0.00082 -0.00115 0.00248
Ag1 -0.00212 -0.00068 0.00172
Ag2 -0.00123 -0.00713 -0.00111
Ag3 0.00245 0.00199 -0.00092

Cl16 moved by 0.00005 0.00007 0.01500; energy -75986.781750
Cl1 -0.00347 0.00466 0.00580
Cl2 -0.00121 0.00088 0.00135
Cl3 -0.00043 0.00089 0.00193
Cl4 -0.00005 0.00133 0.00586
Cl5 0.00706 0.00056 0.01643
Cl6 -0.00953 -0.00607 -0.00495
Cl7 -0.00211 -0.00018 0.00289
Cl8 0.00240 -0.00049 0.00115
Cl9 0.00076 0.00062 -0.00291
Cl10 0.00111 -0.00587 0.00047
Cl11 0.00334 0.00083 0.00442
Cl12 -0.00058 -0.00049 0.00107
Cl13 0.00111 -0.00021 -0.00001
Cl14 0.00032 -0.00006 -0.00083
Cl15 -0.01117 0.01112 0.01009
Cl16 0.02827 0.02742 -0.10450
Cl17 0.00103 -0.01315 0.00055
Cl18 -0.01043 -0.00483 0.01660
Cl19 0.00112 0.00086 0.00080
Cl20 -0.00023 -0.00127 -0.00081
Cl21 0.00224 0.00094 0.00209
Cl22 0.00049 -0.00045 -0.00135
Cl23 0.00250 0.00092 0.00258
Cl24 -0.00085 0.00228 -0.00102
Cl25 -0.00053 -0.00240 -0.00304
Cl26 -0.00232 -0.00283 0.00036
Cl27 -0.00060 0.00056 -0.00011
Cl28 -0.00102 -0.00296 0.00155
Nb1 0.00083 0.00594 0.00718
Nb2 -0.00105 -0.00023 -0.00797
Nb3 -0.00350 -0.00038 -0.00207
Nb4 0.00269 -0.01279 0.04857
Nb5 -0.00088 -0.00266 -0.00658
Ag1 -0.00236 -0.00211 0.00255
Ag2 0.00063 -0.00084 0.00195
Ag3 -0.00356 0.00045 -0.00008

Cl16 moved by -0.00005 -0.00007 -0.01500; energy -75986.781722
Cl1 0.00249 -0.00241 -0.00281
Cl2 -0.00019 -0.00098 0.00062
Cl3 0.00298 0.00219 -0.00523
Cl4 0.00252 -0.00330 -0.00638
Cl5 -0.00513 0.00049 -0.01750
Cl6 0.01275 0.00449 0.00830
Cl7 -0.00024 0.00020 -0.00099
Cl8 0.00070 -0.00154 -0.00032
Cl9 -0.00116 -0.00116 0.00124
Cl10 -0.00218 0.00418 0.00068
Cl11 -0.00579 -0.00107 -0.00384
Cl12 0.00164 -0.00336 -0.00115
Cl13 0.00139 0.00025 -0.00079
Cl14 -0.00048 0.00175 -0.00057
Cl15 0.01506 -0.00913 -0.01028
Cl16 -0.03278 -0.03087 0.10977
Cl17 -0.00136 0.01258 -0.00117
Cl18 0.00917 0.00479 -0.01447
Cl19 -0.00189 -0.00046 -0.00126
Cl20 0.00043 0.00340 -0.00002
Cl21 0.00213 0.00095 0.00149
Cl22 -0.00030 -0.00044 -0.00202
Cl23 -0.00051 -0.00008 -0.00039
Cl24 -0.00044 0.00281 -0.00261
Cl25 0.00247 -0.00009 0.00027
Cl26 0.00095 0.00230 0.00102
Cl27 -0.00015 0.00135 -0.00026
Cl28 -0.00037 -0.00264 0.00008
Nb1 -0.00037 -0.00625 -0.00362
Nb2 0.00051 0.00267 0.00305
Nb3 -0.00247 -0.00331 0.00133
Nb4 -0.00109 0.01414 -0.06088
Nb5 -0.00405 0.00475 0.01199
Ag1 -0.00075 -0.00049 -0.00123
Ag2 0.00157 0.00100 -0.00004
Ag3 0.00495 0.00328 -0.00202

Cl17 moved by 0.01500 0.00002 0.00003; energy -75986.782052
Cl1 0.00056 0.00193 0.00013
Cl2 -0.00052 -0.00041 0.00091
Cl3 0.00151 0.00175 -0.00191
Cl4 0.00114 -0.00060 -0.00015
Cl5 -0.00174 0.00616 0.00162
Cl6 0.02643 -0.00754 0.00929
Cl7 -0.00122 -0.00003 0.00092
Cl8 0.00143 -0.00122 0.00036
Cl9 -0.00030 -0.00088 -0.00035
Cl10 -0.00011 -0.00229 0.00073
Cl11 -0.00111 0.00007 0.00077
Cl12 0.00051 -0.00179 -0.00013
Cl13 0.00225 0.00008 0.00013
Cl14 0.00069 -0.00026 0.00006
Cl15 0.00885 -0.00404 0.00114
Cl16 -0.00368 -0.00125 0.00125
Cl17 -0.06472 0.06560 0.00971
Cl18 0.00399 -0.00421 -0.00719
Cl19 -0.00026 0.00029 -0.00019
Cl20 0.00095 0.00142 -0.00004
Cl21 0.00264 0.00074 0.00212
Cl22 0.00059 -0.00032 -0.00140
Cl23 0.00051 0.00010 0.00076
Cl24 -0.00050 0.00198 -0.00154
Cl25 0.00020 -0.00350 -0.00258
Cl26 -0.00083 -0.00056 0.00062
Cl27 -0.00042 0.00069 -0.00013
Cl28 -0.00074 -0.00342 0.00126
Nb1 0.00097 0.00322 0.00226
Nb2 0.00023 0.00251 -0.00219
Nb3 -0.00405 -0.00055 -0.00195
Nb4 0.02830 -0.05439 -0.02150
Nb5 -0.00303 -0.00028 0.00337
Ag1 -0.00142 -0.00021 0.00059
Ag2 0.00297 -0.00048 0.00566
Ag3 -0.00005 0.00166 -0.00243

Cl17 moved by -0.01500 -0.00002 -0.00003; energy -75986.782058
Cl1 -0.00151 0.00029 0.00289
Cl2 -0.00089 0.00033 0.00107
Cl3 0.00103 0.00132 -0.00137
Cl4 0.00137 -0.00139 -0.00049
Cl5 0.00395 -0.00511 -0.00210
Cl6 -0.02295 0.00563 -0.00586
Cl7 -0.00114 0.00005 0.00100
Cl8 0.00168 -0.00080 0.00047
Cl9 -0.00012 0.00030 -0.00131
Cl10 -0.00096 0.00058 0.00044
Cl11 -0.00140 -0.00034 -0.00027
Cl12 0.00056 -0.00208 0.00004
Cl13 0.00026 0.00000 -0.00097
Cl14 -0.00086 0.00196 -0.00146
Cl15 -0.00525 0.00642 -0.00113
Cl16 0.00079 0.00002 -0.00114
Cl17 0.06415 -0.06455 -0.01016
Cl18 -0.00537 0.00406 0.00955
Cl19 -0.00052 0.00011 -0.00027
Cl20 -0.00073 0.00072 -0.00077
Cl21 0.00171 0.00115 0.00146
Cl22 -0.00041 -0.00057 -0.00198
Cl23 0.00150 0.00074 0.00145
Cl24 -0.00079 0.00312 -0.00209
Cl25 0.00175 0.00101 -0.00020
Cl26 -0.00051 0.00007 0.00076
Cl27 -0.00034 0.00120 -0.00022
Cl28 -0.00065 -0.00217 0.00037
Nb1 -0.00053 -0.00348 0.00123
Nb2 -0.00077 -0.00012 -0.00277
Nb3 -0.00191 -0.00314 0.00122
Nb4 -0.02842 0.05206 0.01326
Nb5 -0.00190 0.00241 0.00198
Ag1 -0.00172 -0.00238 0.00077
Ag2 -0.00080 0.00057 -0.00367
Ag3 0.00169 0.00200 0.00030

Cl17 moved by 0.00404 0.01444 0.00003; energy -75986.781689
Cl1 -0.00201 -0.00012 0.00340
Cl2 -0.00105 0.00068 0.00113
Cl3 0.00086 0.00112 -0.00101
Cl4 0.00156 -0.00182 -0.00066
Cl5 0.00475 0.01488 0.00767
Cl6 -0.00161 -0.00541 -0.00153
Cl7 -0.00128 0.00009 0.00134
Cl8 0.00190 -0.00062 0.00065
Cl9 0.00028 0.00102 -0.00265
Cl10 -0.00133 0.00151 0.00045
Cl11 -0.00197 0.00001 -0.00038
Cl12 0.00057 -0.00209 0.00011
Cl13 0.00305 0.00136 -0.00319
Cl14 -0.00063 0.00202 -0.00070
Cl15 -0.00481 0.01616 -0.00173
Cl16 -0.00341 0.01115 -0.01190
Cl17 0.04385 -0.12857 -0.02119
Cl18 -0.00496 -0.00271 0.00641
Cl19 -0.00043 0.00007 -0.00010
Cl20 0.00015 0.00592 0.00097
Cl21 0.00199 0.00245 0.00134
Cl22 -0.00061 -0.00039 -0.00221
Cl23 0.00179 0.00090 0.00168
Cl24 -0.00121 0.00402 -0.00177
Cl25 0.00105 0.00372 0.00095
Cl26 -0.00014 0.00104 0.00110
Cl27 -0.00027 0.00137 -0.00033
Cl28 -0.00064 -0.00161 0.00018
Nb1 0.00015 -0.00885 0.00154
Nb2 -0.00072 -0.00103 -0.00403
Nb3 -0.00284 -0.00549 0.00382
Nb4 -0.02800 0.08581 0.02327
Nb5 -0.00183 0.00339 0.00060
Ag1 -0.00175 -0.00414 0.00080
Ag2 -0.00061 0.00104 -0.00359
Ag3 0.00022 0.00311 -0.00045

Cl17 moved by -0.00404 -0.01444 -0.00003; energy -75986.781683
Cl1 0.00106 0.00235 -0.00044
Cl2 -0.00036 -0.00075 0.00085
Cl3 0.00168 0.00195 -0.00229
Cl4 0.00096 -0.00017 0.00002
Cl5 -0.00267 -0.01425 -0.00842
Cl6 0.00467 0.00399 0.00468
Cl7 -0.00107 -0.00006 0.00057
Cl8 0.00121 -0.00140 0.00018
Cl9 -0.00071 -0.00160 0.00100
Cl10 0.00026 -0.00319 0.00072
Cl11 -0.00054 -0.00029 0.00087
Cl12 0.00050 -0.00178 -0.00019
Cl13 -0.00049 -0.00128 0.00232
Cl14 0.00050 -0.00039 -0.00069
Cl15 0.00839 -0.01415 0.00177
Cl16 0.00061 -0.01268 0.01233
Cl17 -0.04727 0.13256 0.02186
Cl18 0.00353 0.00273 -0.00388
Cl19 -0.00035 0.00032 -0.00036
Cl20 0.00008 -0.00376 -0.00176
Cl21 0.00235 -0.00053 0.00219
Cl22 0.00078 -0.00050 -0.00118
Cl23 0.00022 -0.00005 0.00052
Cl24 -0.00007 0.00108 -0.00187
Cl25 0.00087 -0.00610 -0.00363
Cl26 -0.00120 -0.00151 0.00029
Cl27 -0.00049 0.00052 -0.00002
Cl28 -0.00074 -0.00398 0.00144
Nb1 0.00029 0.00853 0.00190
Nb2 0.00018 0.00341 -0.00091
Nb3 -0.00315 0.00187 -0.00446
Nb4 0.03126 -0.09080 -0.03265
Nb5 -0.00311 -0.00127 0.00479
Ag1 -0.00138 0.00157 0.00055
Ag2 0.00279 -0.00090 0.00550
Ag3 0.00143 0.00050 -0.00161

Cl17 moved by 0.00005 0.00007 0.01500; energy -75986.782248
Cl1 -0.00438 0.00020 0.00723
Cl2 -0.00087 0.00020 0.00095
Cl3 0.00054 0.00102 -0.00046
Cl4 0.00136 -0.00123 -0.00011
Cl5 0.00238 0.00962 0.00105
Cl6 0.00653 -0.00577 -0.00252
Cl7 -0.00145 -0.00004 0.00160
Cl8 0.00189 -0.00078 0.00070
Cl9 0.00000 0.00018 -0.00201
Cl10 -0.00042 -0.00047 0.00060
Cl11 -0.00189 0.00047 -0.00028
Cl12 0.00032 -0.00163 0.00030
Cl13 0.00115 0.00000 -0.00074
Cl14 0.00096 -0.00020 0.00131
Cl15 -0.00232 0.00827 0.00267
Cl16 0.00018 -0.01252 0.00092
Cl17 0.00996 -0.02601 -0.03813
Cl18 -0.00940 0.00717 0.00846
Cl19 -0.00001 0.00030 0.00014
Cl20 0.00108 0.00488 0.00074
Cl21 0.00209 0.00089 0.00199
Cl22 0.00020 -0.00044 -0.00177
Cl23 0.00168 0.00069 0.00170
Cl24 -0.00082 0.00280 -0.00155
Cl25 0.00029 0.00084 -0.00082
Cl26 -0.00070 0.00018 0.00079
Cl27 -0.00051 0.00095 -0.00010
Cl28 -0.00080 -0.00268 0.00089
Nb1 0.00122 -0.00284 0.00233
Nb2 -0.00079 0.00049 -0.00446
Nb3 -0.00294 -0.00177 0.00129
Nb4 -0.00472 0.01465 0.01390
Nb5 -0.00159 0.00227 -0.00115
Ag1 -0.00190 -0.00203 0.00144
Ag2 0.00238 0.00002 0.00463
Ag3 0.00131 0.00233 -0.00152

Cl17 moved by -0.00005 -0.00007 -0.01500; energy -75986.782262
Cl1 0.00326 0.00200 -0.00400
Cl2 -0.00054 -0.00028 0.00103
Cl3 0.00199 0.00205 -0.00282
Cl4 0.00116 -0.00077 -0.00053
Cl5 -0.00021 -0.00865 -0.00147
Cl6 -0.00343 0.00422 0.00554
Cl7 -0.00090 0.00006 0.00033
Cl8 0.00122 -0.00124 0.00014
Cl9 -0.00042 -0.00075 0.00034
Cl10 -0.00065 -0.00122 0.00057
Cl11 -0.00066 -0.00072 0.00074
Cl12 0.00074 -0.00222 -0.00038
Cl13 0.00136 0.00004 -0.00008
Cl14 -0.00116 0.00188 -0.00282
Cl15 0.00579 -0.00589 -0.00275
Cl16 -0.00304 0.01102 -0.00079
Cl17 -0.01033 0.02523 0.03686
Cl18 0.00826 -0.00743 -0.00615
Cl19 -0.00076 0.00010 -0.00059
Cl20 -0.00084 -0.00263 -0.00153
Cl21 0.00226 0.00101 0.00157
Cl22 -0.00001 -0.00045 -0.00160
Cl23 0.00033 0.00016 0.00050
Cl24 -0.00047 0.00230 -0.00208
Cl25 0.00162 -0.00331 -0.00197
Cl26 -0.00065 -0.00065 0.00059
Cl27 -0.00025 0.00095 -0.00026
Cl28 -0.00060 -0.00292 0.00074
Nb1 -0.00072 0.00250 0.00117
Nb2 0.00025 0.00190 -0.00051
Nb3 -0.00306 -0.00188 -0.00202
Nb4 0.00472 -0.01510 -0.02119
Nb5 -0.00331 -0.00010 0.00645
Ag1 -0.00125 -0.00056 -0.00008
Ag2 -0.00003 0.00002 -0.00240
Ag3 0.00035 0.00133 -0.00057

Cl18 moved by 0.01500 0.00002 0.00003; energy -75986.782079
Cl1 0.00031 0.00121 -0.00023
Cl2 0.00057 0.00002 0.00160
Cl3 0.00230 0.00206 -0.00429
Cl4 0.00150 -0.00156 -0.00121
Cl5 0.01447 0.00929 -0.00524
Cl6 0.00089 -0.00108 0.00978
Cl7 -0.00088 0.00010 0.00042
Cl8 0.00127 -0.00124 0.00022
Cl9 -0.00031 0.00006 -0.00095
Cl10 -0.00062 -0.00040 0.00054
Cl11 -0.00155 -0.00033 -0.00004
Cl12 0.00067 -0.00208 -0.00039
Cl13 0.00160 0.00085 0.00000
Cl14 0.00212 0.00217 -0.00069
Cl15 -0.00169 -0.00041 0.00197
Cl16 0.00403 0.00240 -0.00976
Cl17 0.00451 -0.00603 -0.00908
Cl18 -0.06053 -0.02636 0.06955
Cl19 -0.00084 0.00002 -0.00065
Cl20 0.00009 0.00125 -0.00050
Cl21 0.00289 0.00140 0.00239
Cl22 0.00101 0.00016 -0.00119
Cl23 0.00058 -0.00021 0.00049
Cl24 -0.00079 0.00292 -0.00170
Cl25 0.00113 -0.00123 -0.00123
Cl26 -0.00062 -0.00012 0.00066
Cl27 -0.00015 0.00125 -0.00068
Cl28 -0.00063 -0.00272 0.00076
Nb1 0.00006 -0.00121 0.00248
Nb2 0.00010 0.00236 -0.00114
Nb3 -0.00400 -0.00422 -0.00205
Nb4 0.03573 0.01891 -0.05826
Nb5 -0.00319 0.00124 0.00704
Ag1 -0.00134 -0.00147 0.00008
Ag2 0.00168 0.00054 0.00169
Ag3 -0.00034 0.00242 -0.00038

Cl18 moved by -0.01500 -0.00002 -0.00003; energy -75986.782099
Cl1 -0.00127 0.00102 0.00322
Cl2 -0.00201 -0.00010 0.00036
Cl3 0.00025 0.00102 0.00097
Cl4 0.00102 -0.00043 0.00057
Cl5 -0.01255 -0.00851 0.00499
Cl6 0.00222 -0.00047 -0.00662
Cl7 -0.00148 -0.00008 0.00150
Cl8 0.00184 -0.00078 0.00061
Cl9 -0.00011 -0.00064 -0.00070
Cl10 -0.00046 -0.00130 0.00063
Cl11 -0.00097 0.00006 0.00053
Cl12 0.00040 -0.00178 0.00030
Cl13 0.00091 -0.00080 -0.00082
Cl14 -0.00228 -0.00041 -0.00076
Cl15 0.00524 0.00274 -0.00203
Cl16 -0.00697 -0.00369 0.00985
Cl17 -0.00485 0.00536 0.00851
Cl18 0.05922 0.02689 -0.06872
Cl19 0.00007 0.00038 0.00020
Cl20 0.00011 0.00088 -0.00032
Cl21 0.00148 0.00050 0.00119
Cl22 -0.00081 -0.00105 -0.00218
Cl23 0.00141 0.00105 0.00170
Cl24 -0.00050 0.00218 -0.00194
Cl25 0.00079 -0.00127 -0.00155
Cl26 -0.00072 -0.00036 0.00072
Cl27 -0.00060 0.00065 0.00032
Cl28 -0.00076 -0.00287 0.00087
Nb1 0.00041 0.00093 0.00101
Nb2 -0.00060 0.00001 -0.00381
Nb3 -0.00200 0.00054 0.00134
Nb4 -0.03536 -0.02020 0.05191
Nb5 -0.00176 0.00088 -0.00165
Ag1 -0.00180 -0.00112 0.00127
Ag2 0.00050 -0.00043 0.00024
Ag3 0.00199 0.00123 -0.00173

Cl18 moved by 0.00404 0.01444 0.00003; energy -75986.782067
Cl1 -0.00015 0.00126 0.00047
Cl2 0.00054 -0.00008 0.00152
Cl3 0.00202 0.00204 -0.00345
Cl4 0.00146 -0.00156 -0.00101
Cl5 0.01319 0.00520 -0.00427
Cl6 0.00141 -0.00361 0.00527
Cl7 -0.00089 0.00011 0.00045
Cl8 0.00137 -0.00118 0.00030
Cl9 0.00012 0.00035 -0.00143
Cl10 -0.00094 -0.00033 0.00028
Cl11 -0.00171 -0.00029 -0.00032
Cl12 0.00053 -0.00189 -0.00029
Cl13 0.00194 0.00200 0.00021
Cl14 -0.00048 0.00372 -0.00080
Cl15 -0.00067 0.01563 -0.00990
Cl16 0.00135 0.00457 -0.00726
Cl17 -0.00289 -0.00354 0.00432
Cl18 -0.04220 -0.05324 0.06903
Cl19 -0.00072 0.00006 -0.00056
Cl20 -0.00015 0.00159 -0.00049
Cl21 0.00323 0.00177 0.00268
Cl22 0.00128 0.00205 -0.00219
Cl23 0.00080 0.00088 0.00095
Cl24 -0.00098 0.00318 -0.00165
Cl25 0.00103 -0.00092 -0.00151
Cl26 -0.00072 -0.00006 0.00055
Cl27 -0.00003 0.00137 -0.00091
Cl28 -0.00055 -0.00252 0.00068
Nb1 0.00032 -0.00214 0.00348
Nb2 -0.00031 0.00247 -0.00139
Nb3 -0.00354 -0.00513 -0.00205
Nb4 0.03022 0.02729 -0.05791
Nb5 -0.00290 0.00117 0.00670
Ag1 -0.00205 -0.00321 -0.00014
Ag2 0.00113 0.00039 0.00116
Ag3 -0.00005 0.00259 -0.00055

Cl18 moved by -0.00404 -0.01444 -0.00003; energy -75986.782074
Cl1 -0.00081 0.00096 0.00252
Cl2 -0.00198 0.00001 0.00043
Cl3 0.00053 0.00104 0.00015
Cl4 0.00106 -0.00044 0.00037
Cl5 -0.01124 -0.00418 0.00391
Cl6 0.00171 0.00204 -0.00219
Cl7 -0.00147 -0.00008 0.00147
Cl8 0.00174 -0.00083 0.00054
Cl9 -0.00054 -0.00094 -0.00021
Cl10 -0.00013 -0.00137 0.00090
Cl11 -0.00081 0.00002 0.00081
Cl12 0.00055 -0.00198 0.00020
Cl13 0.00061 -0.00184 -0.00101
Cl14 0.00034 -0.00199 -0.00061
Cl15 0.00434 -0.01372 0.01018
Cl16 -0.00421 -0.00594 0.00730
Cl17 0.00258 0.00274 -0.00505
Cl18 0.04129 0.05286 -0.06809
Cl19 -0.00006 0.00034 0.00010
Cl20 0.00035 0.00053 -0.00033
Cl21 0.00115 0.00013 0.00090
Cl22 -0.00106 -0.00283 -0.00124
Cl23 0.00123 -0.00006 0.00124
Cl24 -0.00031 0.00194 -0.00200
Cl25 0.00090 -0.00158 -0.00125
Cl26 -0.00062 -0.00042 0.00083
Cl27 -0.00072 0.00053 0.00056
Cl28 -0.00083 -0.00305 0.00093
Nb1 0.00014 0.00187 -0.00001
Nb2 -0.00024 -0.00016 -0.00360
Nb3 -0.00245 0.00142 0.00134
Nb4 -0.03063 -0.02741 0.05149
Nb5 -0.00204 0.00097 -0.00129
Ag1 -0.00108 0.00063 0.00149
Ag2 0.00106 -0.00028 0.00077
Ag3 0.00170 0.00106 -0.00155

Cl18 moved by 0.00005 0.00007 0.01500; energy -75986.781265
Cl1 -0.00115 0.00100 0.00501
Cl2 -0.00092 0.00361 0.00256
Cl3 -0.00133 0.00030 0.00507
Cl4 0.00099 -0.00017 0.00107
Cl5 -0.00726 -0.00364 -0.00506
Cl6 0.00878 0.00114 0.01894
Cl7 -0.00198 -0.00027 0.00238
Cl8 0.00253 -0.00015 0.00105
Cl9 -0.00036 -0.00081 -0.00079
Cl10 0.00020 -0.00209 0.00078
Cl11 0.00025 0.00049 0.00278
Cl12 0.00030 -0.00153 0.00064
Cl13 0.00160 -0.00019 -0.00125
Cl14 0.00148 -0.00341 -0.00100
Cl15 0.00441 -0.01132 0.00288
Cl16 -0.00419 -0.00433 0.01572
Cl17 -0.00864 0.00736 0.00698
Cl18 0.07080 0.05348 -0.17278
Cl19 0.00066 0.00062 0.00075
Cl20 -0.00001 0.00107 -0.00026
Cl21 0.00044 -0.00057 0.00017
Cl22 -0.00177 -0.00282 -0.00216
Cl23 0.00225 0.00100 0.00222
Cl24 -0.00026 0.00147 -0.00216
Cl25 0.00066 -0.00152 -0.00160
Cl26 -0.00043 -0.00028 0.00090
Cl27 -0.00090 0.00032 0.00102
Cl28 -0.00092 -0.00282 0.00099
Nb1 0.00007 0.00170 0.00006
Nb2 -0.00046 -0.00226 -0.00600
Nb3 -0.00097 0.00601 0.00397
Nb4 -0.06272 -0.04285 0.12653
Nb5 -0.00229 0.00063 -0.00784
Ag1 -0.00136 0.00021 0.00227
Ag2 0.00109 -0.00114 -0.00074
Ag3 0.00144 0.00172 -0.00308

Cl18 moved by -0.00005 -0.00007 -0.01500; energy -75986.781267
Cl1 0.00020 0.00123 -0.00202
Cl2 -0.00049 -0.00378 -0.00063
Cl3 0.00394 0.00277 -0.00851
Cl4 0.00153 -0.00182 -0.00171
Cl5 0.00944 0.00471 0.00442
Cl6 -0.00538 -0.00263 -0.01534
Cl7 -0.00038 0.00029 -0.00046
Cl8 0.00057 -0.00188 -0.00023
Cl9 -0.00005 0.00023 -0.00088
Cl10 -0.00126 0.00037 0.00038
Cl11 -0.00276 -0.00076 -0.00227
Cl12 0.00076 -0.00232 -0.00072
Cl13 0.00087 0.00020 0.00050
Cl14 -0.00165 0.00508 -0.00040
Cl15 -0.00079 0.01346 -0.00294
Cl16 0.00132 0.00298 -0.01528
Cl17 0.00816 -0.00795 -0.00761
Cl18 -0.06748 -0.05003 0.16730
Cl19 -0.00143 -0.00022 -0.00120
Cl20 0.00021 0.00105 -0.00056
Cl21 0.00391 0.00246 0.00342
Cl22 0.00198 0.00196 -0.00120
Cl23 -0.00024 -0.00015 -0.00001
Cl24 -0.00103 0.00361 -0.00145
Cl25 0.00126 -0.00098 -0.00119
Cl26 -0.00092 -0.00021 0.00048
Cl27 0.00015 0.00158 -0.00139
Cl28 -0.00048 -0.00280 0.00066
Nb1 0.00040 -0.00196 0.00347
Nb2 -0.00010 0.00471 0.00101
Nb3 -0.00498 -0.00965 -0.00483
Nb4 0.05789 0.03860 -0.12680
Nb5 -0.00266 0.00148 0.01323
Ag1 -0.00178 -0.00280 -0.00091
Ag2 0.00109 0.00123 0.00268
Ag3 0.00023 0.00193 0.00099

Cl19 moved by 0.01500 0.00002 0.00003; energy -75986.781275
Cl1 -0.00158 0.00028 0.00733
Cl2 -0.00014 -0.00061 0.00084
Cl3 0.01483 0.01000 -0.01078
Cl4 -0.00088 0.00483 0.00179
Cl5 0.00159 0.00072 0.00028
Cl6 0.00211 -0.00054 0.00261
Cl7 -0.00040 0.00036 -0.00049
Cl8 0.00125 -0.00109 0.00009
Cl9 -0.00028 -0.00026 -0.00060
Cl10 -0.00092 0.00024 0.00064
Cl11 0.01605 0.00522 0.00876
Cl12 0.01902 -0.01236 0.00417
Cl13 0.00050 0.00007 0.00095
Cl14 -0.00091 0.00304 -0.00081
Cl15 0.00153 0.00161 0.00028
Cl16 -0.00150 -0.00071 0.00159
Cl17 -0.00003 -0.00045 0.00002
Cl18 -0.00116 -0.00026 0.00229
Cl19 -0.16631 -0.05326 -0.06260
Cl20 0.00082 -0.00010 -0.00049
Cl21 0.00286 0.00168 0.00251
Cl22 0.00061 0.00007 -0.00102
Cl23 0.00147 0.00082 0.00123
Cl24 -0.00099 0.00350 -0.00166
Cl25 0.00117 -0.00120 -0.00119
Cl26 -0.00029 -0.00012 0.00080
Cl27 0.00062 0.00221 -0.00250
Cl28 -0.00118 -0.00195 0.00117
Nb1 -0.00147 -0.00111 0.00402
Nb2 -0.00125 -0.00030 -0.00020
Nb3 -0.00156 -0.00537 -0.00434
Nb4 -0.00011 -0.00047 -0.00756
Nb5 0.11674 0.04512 0.05445
Ag1 -0.00160 -0.00161 0.00005
Ag2 0.00036 0.00077 0.00033
Ag3 0.00101 0.00125 -0.00197

Cl19 moved by -0.01500 -0.00002 -0.00003; energy -75986.781246
Cl1 0.00070 0.00197 -0.00429
Cl2 -0.00126 0.00054 0.00114
Cl3 -0.01248 -0.00715 0.00768
Cl4 0.00352 -0.00677 -0.00237
Cl5 0.00061 0.00034 -0.00075
Cl6 0.00105 -0.00100 0.00054
Cl7 -0.00196 -0.00034 0.00242
Cl8 0.00187 -0.00093 0.00075
Cl9 -0.00014 -0.00032 -0.00105
Cl10 -0.00015 -0.00195 0.00052
Cl11 -0.01879 -0.00560 -0.00845
Cl12 -0.01816 0.00876 -0.00441
Cl13 0.00201 -0.00003 -0.00178
Cl14 0.00080 -0.00143 -0.00064
Cl15 0.00205 0.00061 -0.00028
Cl16 -0.00138 -0.00061 -0.00143
Cl17 -0.00029 -0.00030 -0.00073
Cl18 -0.00024 0.00018 0.00019
Cl19 0.17363 0.05754 0.06690
Cl20 -0.00063 0.00224 -0.00033
Cl21 0.00150 0.00021 0.00106
Cl22 -0.00038 -0.00094 -0.00233
Cl23 0.00053 0.00002 0.00097
Cl24 -0.00030 0.00158 -0.00197
Cl25 0.00075 -0.00130 -0.00159
Cl26 -0.00106 -0.00037 0.00059
Cl27 -0.00139 -0.00033 0.00217
Cl28 -0.00018 -0.00367 0.00044
Nb1 0.00195 0.00085 -0.00054
Nb2 0.00070 0.00274 -0.00478
Nb3 -0.00451 0.00176 0.00367
Nb4 0.00012 -0.00020 -0.00032
Nb5 -0.12938 -0.04688 -0.05382
Ag1 -0.00154 -0.00097 0.00131
Ag2 0.00184 -0.00069 0.00163
Ag3 0.00063 0.00240 -0.00013

Cl19 moved by 0.00404 0.01444 0.00003; energy -75986.781891
Cl1 -0.00142 -0.00155 0.00341
Cl2 -0.00053 0.00081 0.00071
Cl3 0.01254 0.00580 -0.00772
Cl4 0.00633 0.01420 0.00966
Cl5 0.00136 0.00062 0.00007
Cl6 0.00175 -0.00064 0.00197
Cl7 -0.00067 0.00022 -0.00020
Cl8 0.00146 -0.00102 0.00023
Cl9 -0.00027 -0.00009 -0.00081
Cl10 -0.00098 0.00097 0.00078
Cl11 0.00650 0.00582 0.00618
Cl12 -0.00007 -0.00787 -0.00204
Cl13 0.00075 0.00007 0.00054
Cl14 -0.00087 0.00239 -0.00019
Cl15 0.00163 0.00141 0.00018
Cl16 -0.00158 -0.00087 0.00113
Cl17 -0.00003 -0.00055 -0.00015
Cl18 -0.00100 -0.00020 0.00194
Cl19 -0.09776 -0.06194 -0.04277
Cl20 0.00045 0.00076 -0.00044
Cl21 0.00265 0.00145 0.00224
Cl22 0.00067 0.00001 -0.00120
Cl23 0.00123 0.00069 0.00110
Cl24 -0.00092 0.00342 -0.00179
Cl25 0.00112 -0.00103 -0.00118
Cl26 -0.00019 -0.00002 0.00087
Cl27 0.00045 0.00378 -0.00339
Cl28 -0.00172 -0.00110 0.00135
Nb1 -0.00064 -0.00270 0.00356
Nb2 -0.00066 -0.00092 -0.00058
Nb3 -0.00202 -0.00435 -0.00312
Nb4 0.00008 -0.00010 -0.00620
Nb5 0.07248 0.04138 0.03741
Ag1 -0.00160 -0.00153 0.00028
Ag2 0.00079 0.00087 0.00078
Ag3 0.00072 0.00180 -0.00258

Cl19 moved by -0.00404 -0.01444 -0.00003; energy -75986.781882
Cl1 0.00050 0.00379 -0.00031
Cl2 -0.00091 -0.00086 0.00131
Cl3 -0.01020 -0.00275 0.00451
Cl4 -0.00394 -0.01665 -0.01061
Cl5 0.00084 0.00045 -0.00054
Cl6 0.00142 -0.00090 0.00121
Cl7 -0.00169 -0.00020 0.00212
Cl8 0.00165 -0.00099 0.00061
Cl9 -0.00015 -0.00049 -0.00085
Cl10 -0.00010 -0.00268 0.00038
Cl11 -0.00898 -0.00615 -0.00561
Cl12 0.00128 0.00396 0.00198
Cl13 0.00175 -0.00003 -0.00135
Cl14 0.00073 -0.00072 -0.00123
Cl15 0.00195 0.00082 -0.00018
Cl16 -0.00129 -0.00044 -0.00096
Cl17 -0.00028 -0.00021 -0.00055
Cl18 -0.00041 0.00011 0.00056
Cl19 0.10035 0.06270 0.04413
Cl20 -0.00024 0.00135 -0.00038
Cl21 0.00172 0.00044 0.00134
Cl22 -0.00046 -0.00089 -0.00216
Cl23 0.00078 0.00016 0.00110
Cl24 -0.00037 0.00169 -0.00184
Cl25 0.00080 -0.00147 -0.00160
Cl26 -0.00115 -0.00046 0.00052
Cl27 -0.00119 -0.00177 0.00293
Cl28 0.00029 -0.00443 0.00031
Nb1 0.00108 0.00244 -0.00002
Nb2 0.00016 0.00321 -0.00438
Nb3 -0.00396 0.00068 0.00237
Nb4 -0.00009 -0.00057 -0.00171
Nb5 -0.08066 -0.03917 -0.03379
Ag1 -0.00154 -0.00105 0.00107
Ag2 0.00139 -0.00076 0.00113
Ag3 0.00094 0.00182 0.00047

Cl19 moved by 0.00005 0.00007 0.01500; energy -75986.782097
Cl1 0.00519 0.00226 0.01547
Cl2 -0.00036 -0.00113 0.00108
Cl3 -0.00367 -0.00058 -0.00656
Cl4 0.00358 0.00766 0.00157
Cl5 0.00160 0.00076 0.00022
Cl6 0.00248 -0.00047 0.00277
Cl7 -0.00069 0.00016 0.00009
Cl8 0.00130 -0.00114 0.00020
Cl9 -0.00032 -0.00038 -0.00049
Cl10 -0.00076 -0.00036 0.00072
Cl11 0.00173 0.00266 0.00687
Cl12 0.00561 -0.00659 -0.00127
Cl13 0.00056 0.00001 0.00085
Cl14 -0.00234 0.00266 0.00292
Cl15 0.00159 0.00153 0.00025
Cl16 -0.00150 -0.00062 0.00113
Cl17 -0.00012 -0.00026 0.00002
Cl18 -0.00113 -0.00027 0.00224
Cl19 -0.06499 -0.02687 -0.05808
Cl20 0.00049 0.00031 -0.00053
Cl21 0.00270 0.00141 0.00229
Cl22 0.00071 -0.00009 -0.00108
Cl23 0.00123 0.00059 0.00115
Cl24 -0.00094 0.00310 -0.00153
Cl25 0.00112 -0.00123 -0.00124
Cl26 -0.00057 -0.00026 0.00068
Cl27 0.00017 0.00030 -0.00055
Cl28 -0.00130 -0.00218 0.00137
Nb1 -0.00055 -0.00024 0.00275
Nb2 -0.00086 0.00116 -0.00103
Nb3 -0.00187 -0.00423 -0.00344
Nb4 -0.00032 -0.00082 -0.00727
Nb5 0.05188 0.02354 0.03985
Ag1 -0.00161 -0.00152 0.00011
Ag2 0.00127 0.00017 0.00036
Ag3 0.00071 0.00096 -0.00186

Cl19 moved by -0.00005 -0.00007 -0.01500; energy -75986.782105
Cl1 -0.00635 -0.00006 -0.01289
Cl2 -0.00104 0.00102 0.00091
Cl3 0.00621 0.00364 0.00322
Cl4 -0.00109 -0.00970 -0.00215
Cl5 0.00061 0.00031 -0.00068
Cl6 0.00068 -0.00107 0.00040
Cl7 -0.00166 -0.00013 0.00180
Cl8 0.00181 -0.00088 0.00063
Cl9 -0.00010 -0.00021 -0.00115
Cl10 -0.00031 -0.00134 0.00046
Cl11 -0.00409 -0.00289 -0.00635
Cl12 -0.00448 0.00270 0.00124
Cl13 0.00192 0.00003 -0.00164
Cl14 0.00208 -0.00090 -0.00412
Cl15 0.00198 0.00070 -0.00024
Cl16 -0.00138 -0.00071 -0.00094
Cl17 -0.00020 -0.00050 -0.00072
Cl18 -0.00028 0.00018 0.00027
Cl19 0.06585 0.02791 0.05747
Cl20 -0.00029 0.00182 -0.00028
Cl21 0.00167 0.00049 0.00129
Cl22 -0.00051 -0.00079 -0.00228
Cl23 0.00078 0.00026 0.00105
Cl24 -0.00035 0.00201 -0.00210
Cl25 0.00082 -0.00127 -0.00152
Cl26 -0.00078 -0.00022 0.00071
Cl27 -0.00093 0.00162 0.00022
Cl28 -0.00009 -0.00340 0.00027
Nb1 0.00102 -0.00001 0.00069
Nb2 0.00030 0.00123 -0.00388
Nb3 -0.00407 0.00047 0.00268
Nb4 0.00032 0.00016 -0.00068
Nb5 -0.05837 -0.02204 -0.03415
Ag1 -0.00153 -0.00107 0.00123
Ag2 0.00090 -0.00006 0.00152
Ag3 0.00095 0.00269 -0.00027

Cl20 moved by 0.01500 0.00002 0.00003; energy -75986.781925
Cl1 0.00393 -0.00104 0.00272
Cl2 -0.00049 -0.00045 0.00086
Cl3 0.00117 0.00116 -0.00085
Cl4 0.00179 -0.00214 -0.00028
Cl5 0.00081 0.00020 -0.00047
Cl6 0.00094 -0.00258 0.00043
Cl7 -0.00085 0.00012 0.00033
Cl8 0.00139 -0.00110 0.00029
Cl9 -0.00198 -0.00209 0.00155
Cl10 0.00704 -0.00848 0.00152
Cl11 -0.00007 -0.00013 0.00108
Cl12 0.00106 -0.00266 0.00108
Cl13 0.00184 0.00050 -0.00206
Cl14 -0.00015 0.00111 -0.00066
Cl15 0.00249 -0.00056 0.00004
Cl16 -0.00167 -0.00187 -0.00024
Cl17 0.00067 -0.00057 0.00061
Cl18 -0.00072 -0.00030 0.00114
Cl19 0.00033 0.00035 0.00016
Cl20 -0.08179 0.04368 0.01815
Cl21 0.00282 0.00144 0.00229
Cl22 0.00027 -0.00038 -0.00168
Cl23 0.00084 0.00039 0.00091
Cl24 -0.00069 0.00280 -0.00190
Cl25 0.02861 -0.00479 0.00534
Cl26 -0.00395 0.00406 0.00187
Cl27 0.00536 -0.00314 -0.00922
Cl28 -0.00057 -0.00246 0.00051
Nb1 0.03234 -0.04698 -0.01493
Nb2 -0.00043 0.00158 -0.00132
Nb3 -0.00439 -0.00349 0.00038
Nb4 0.00051 0.00309 -0.00230
Nb5 -0.00439 0.00283 -0.00019
Ag1 -0.00236 -0.00107 -0.00104
Ag2 0.00908 0.01952 -0.00313
Ag3 0.00124 0.00344 -0.00098

Cl20 moved by -0.01500 -0.00002 -0.00003; energy -75986.781919
Cl1 -0.00480 0.00317 0.00034
Cl2 -0.00092 0.00038 0.00112
Cl3 0.00137 0.00191 -0.00244
Cl4 0.00072 0.00015 -0.00035
Cl5 0.00139 0.00087 0.00000
Cl6 0.00220 0.00103 0.00274
Cl7 -0.00151 -0.00010 0.00159
Cl8 0.00172 -0.00091 0.00054
Cl9 0.00158 0.00145 -0.00317
Cl10 -0.00817 0.00670 -0.00036
Cl11 -0.00246 -0.00014 -0.00061
Cl12 0.00002 -0.00123 -0.00117
Cl13 0.00067 -0.00046 0.00123
Cl14 -0.00001 0.00056 -0.00074
Cl15 0.00107 0.00280 -0.00004
Cl16 -0.00120 0.00056 0.00042
Cl17 -0.00100 -0.00019 -0.00133
Cl18 -0.00069 0.00021 0.00136
Cl19 -0.00111 0.00004 -0.00061
Cl20 0.08252 -0.04337 -0.01950
Cl21 0.00154 0.00045 0.00128
Cl22 -0.00008 -0.00051 -0.00170
Cl23 0.00117 0.00045 0.00129
Cl24 -0.00060 0.00229 -0.00173
Cl25 -0.02691 0.00264 -0.00840
Cl26 0.00260 -0.00458 -0.00050
Cl27 -0.00617 0.00511 0.00906
Cl28 -0.00082 -0.00313 0.00112
Nb1 -0.03220 0.04883 0.01889
Nb2 -0.00011 0.00080 -0.00364
Nb3 -0.00159 -0.00018 -0.00106
Nb4 -0.00048 -0.00378 -0.00563
Nb5 -0.00052 -0.00066 0.00557
Ag1 -0.00076 -0.00153 0.00243
Ag2 -0.00685 -0.01984 0.00515
Ag3 0.00042 0.00021 -0.00114

Cl20 moved by 0.00404 0.01444 0.00003; energy -75986.781645
Cl1 0.00180 0.00482 -0.00278
Cl2 -0.00098 0.00054 0.00116
Cl3 0.00166 0.00209 -0.00273
Cl4 0.00001 0.00180 0.00015
Cl5 0.00190 0.00191 0.00016
Cl6 0.00068 0.00638 0.00696
Cl7 -0.00161 -0.00022 0.00167
Cl8 0.00204 -0.00076 0.00067
Cl9 -0.00257 0.01325 -0.01236
Cl10 -0.00738 0.01413 -0.00091
Cl11 -0.00259 0.00410 -0.00255
Cl12 -0.00011 -0.00129 -0.00098
Cl13 0.00072 -0.00060 0.00004
Cl14 0.00015 0.00030 -0.00080
Cl15 0.00101 0.00450 0.00000
Cl16 -0.00107 0.00003 -0.00223
Cl17 0.00038 0.00429 0.00346
Cl18 -0.00053 0.00037 0.00122
Cl19 -0.00131 0.00026 -0.00084
Cl20 0.02200 -0.13063 -0.01268
Cl21 0.00158 0.00056 0.00150
Cl22 -0.00013 -0.00055 -0.00175
Cl23 0.00130 0.00047 0.00143
Cl24 -0.00053 0.00215 -0.00166
Cl25 0.00025 -0.00507 -0.00395
Cl26 0.00187 0.01726 0.00979
Cl27 -0.00432 -0.00227 0.00462
Cl28 -0.00076 -0.00326 0.00113
Nb1 -0.02273 0.05881 0.02100
Nb2 -0.00047 0.00061 -0.00430
Nb3 -0.00197 0.00030 -0.00091
Nb4 -0.00198 -0.01084 -0.00453
Nb5 -0.00022 -0.00289 0.00843
Ag1 -0.00244 -0.00026 0.00119
Ag2 0.01519 0.02129 -0.00724
Ag3 0.00120 -0.00159 -0.00138

Cl20 moved by -0.00404 -0.01444 -0.00003; energy -75986.781612
Cl1 -0.00283 -0.00264 0.00584
Cl2 -0.00043 -0.00062 0.00082
Cl3 0.00088 0.00099 -0.00055
Cl4 0.00250 -0.00376 -0.00079
Cl5 0.00030 -0.00086 -0.00063
Cl6 0.00252 -0.00807 -0.00392
Cl7 -0.00075 0.00024 0.00025
Cl8 0.00107 -0.00126 0.00016
Cl9 0.00206 -0.01355 0.01042
Cl10 0.00636 -0.01566 0.00204
Cl11 0.00010 -0.00446 0.00313
Cl12 0.00117 -0.00254 0.00087
Cl13 0.00177 0.00062 -0.00081
Cl14 -0.00032 0.00138 -0.00060
Cl15 0.00256 -0.00230 0.00001
Cl16 -0.00180 -0.00133 0.00245
Cl17 -0.00073 -0.00509 -0.00424
Cl18 -0.00087 -0.00045 0.00127
Cl19 0.00054 0.00014 0.00039
Cl20 -0.01799 0.13214 0.01041
Cl21 0.00279 0.00133 0.00207
Cl22 0.00032 -0.00034 -0.00162
Cl23 0.00071 0.00037 0.00077
Cl24 -0.00076 0.00294 -0.00197
Cl25 0.00178 0.00246 0.00116
Cl26 -0.00312 -0.01718 -0.00805
Cl27 0.00357 0.00406 -0.00498
Cl28 -0.00064 -0.00235 0.00051
Nb1 0.02067 -0.05647 -0.01653
Nb2 -0.00007 0.00180 -0.00067
Nb3 -0.00399 -0.00396 0.00015
Nb4 0.00202 0.01025 -0.00341
Nb5 -0.00470 0.00496 -0.00310
Ag1 -0.00070 -0.00226 0.00012
Ag2 -0.01443 -0.02374 0.00975
Ag3 0.00044 0.00522 -0.00073

Cl20 moved by 0.00005 0.00007 0.01500; energy -75986.782269
Cl1 -0.00029 0.00056 0.00120
Cl2 -0.00081 0.00014 0.00108
Cl3 0.00119 0.00145 -0.00153
Cl4 0.00122 -0.00058 -0.00018
Cl5 0.00114 0.00077 -0.00018
Cl6 0.00118 0.00096 0.00241
Cl7 -0.00166 -0.00013 0.00188
Cl8 0.00181 -0.00094 0.00062
Cl9 0.00187 -0.00994 0.00122
Cl10 -0.00387 0.00474 0.00316
Cl11 -0.00072 -0.00077 0.00105
Cl12 0.00136 -0.00272 0.00230
Cl13 -0.00006 -0.00041 0.00440
Cl14 -0.00014 0.00092 -0.00067
Cl15 0.00192 0.00141 0.00014
Cl16 -0.00116 0.00001 -0.00032
Cl17 0.00021 0.00094 0.00079
Cl18 -0.00079 -0.00010 0.00140
Cl19 -0.00046 0.00019 -0.00036
Cl20 0.01885 -0.01679 -0.03529
Cl21 0.00215 0.00090 0.00180
Cl22 0.00037 -0.00041 -0.00143
Cl23 0.00128 0.00044 0.00141
Cl24 -0.00071 0.00219 -0.00132
Cl25 0.00374 -0.00502 -0.00353
Cl26 0.00064 0.00881 0.00195
Cl27 -0.00945 0.00719 0.00688
Cl28 -0.00091 -0.00339 0.00159
Nb1 -0.00921 0.01638 0.01706
Nb2 -0.00018 0.00142 -0.00460
Nb3 -0.00261 -0.00102 -0.00243
Nb4 0.00003 -0.00196 -0.00412
Nb5 -0.00276 0.00098 0.00333
Ag1 -0.00126 -0.00112 0.00055
Ag2 -0.00241 -0.00610 0.00031
Ag3 0.00054 0.00101 -0.00054

Cl20 moved by -0.00005 -0.00007 -0.01500; energy -75986.782278
Cl1 -0.00067 0.00165 0.00182
Cl2 -0.00060 -0.00022 0.00090
Cl3 0.00135 0.00162 -0.00175
Cl4 0.00130 -0.00142 -0.00046
Cl5 0.00106 0.00029 -0.00029
Cl6 0.00198 -0.00253 0.00075
Cl7 -0.00070 0.00015 0.00004
Cl8 0.00129 -0.00108 0.00021
Cl9 -0.00232 0.00950 -0.00286
Cl10 0.00290 -0.00658 -0.00193
Cl11 -0.00176 0.00049 -0.00053
Cl12 -0.00026 -0.00115 -0.00226
Cl13 0.00264 0.00046 -0.00547
Cl14 -0.00002 0.00075 -0.00072
Cl15 0.00167 0.00080 -0.00013
Cl16 -0.00172 -0.00134 0.00050
Cl17 -0.00053 -0.00174 -0.00151
Cl18 -0.00061 0.00001 0.00110
Cl19 -0.00031 0.00021 -0.00010
Cl20 -0.01885 0.01883 0.03498
Cl21 0.00222 0.00100 0.00178
Cl22 -0.00018 -0.00048 -0.00194
Cl23 0.00073 0.00041 0.00079
Cl24 -0.00058 0.00291 -0.00231
Cl25 -0.00172 0.00252 0.00085
Cl26 -0.00196 -0.00921 -0.00061
Cl27 0.00844 -0.00513 -0.00707
Cl28 -0.00048 -0.00218 0.00003
Nb1 0.00973 -0.01691 -0.01412
Nb2 -0.00035 0.00097 -0.00035
Nb3 -0.00338 -0.00269 0.00174
Nb4 -0.00004 0.00136 -0.00377
Nb5 -0.00218 0.00113 0.00198
Ag1 -0.00188 -0.00146 0.00079
Ag2 0.00469 0.00639 0.00148
Ag3 0.00112 0.00267 -0.00156

Cl21 moved by 0.01500 0.00002 0.00003; energy -75986.781626
Cl1 -0.00074 0.00096 0.00239
Cl2 -0.00110 -0.00032 0.00101
Cl3 0.00097 0.00141 -0.00062
Cl4 0.00116 -0.00058 0.00010
Cl5 0.00072 0.00048 -0.00050
Cl6 0.00190 -0.00034 0.00163
Cl7 -0.00164 -0.00033 0.00130
Cl8 0.00065 -0.00162 0.00088
Cl9 0.00108 -0.00030 0.00158
Cl10 -0.00070 -0.00028 0.00082
Cl11 -0.00097 0.00006 0.00081
Cl12 0.00040 -0.00152 0.00016
Cl13 0.02109 0.00972 -0.00936
Cl14 -0.00369 0.00607 0.00110
Cl15 0.00079 0.00223 -0.00012
Cl16 -0.00146 -0.00049 0.00014
Cl17 0.00031 -0.00071 -0.00044
Cl18 0.00001 0.00084 -0.00049
Cl19 0.00029 0.00049 0.00028
Cl20 0.00074 0.00026 -0.00044
Cl21 -0.12267 -0.04607 -0.04816
Cl22 0.01881 0.00016 0.00637
Cl23 -0.00176 0.00036 -0.00089
Cl24 0.01390 -0.00868 0.00569
Cl25 0.00234 -0.00045 0.00007
Cl26 -0.00005 -0.00005 0.00149
Cl27 -0.00056 0.00059 0.00133
Cl28 -0.00228 -0.00465 0.00598
Nb1 -0.00179 -0.00001 -0.00343
Nb2 0.00532 0.00465 -0.00271
Nb3 0.06652 0.04376 0.04171
Nb4 -0.00017 -0.00269 -0.00196
Nb5 -0.00258 0.00021 -0.00021
Ag1 0.00325 -0.00483 -0.00483
Ag2 0.00102 0.00021 0.00068
Ag3 0.00088 0.00147 -0.00136

Cl21 moved by -0.01500 -0.00002 -0.00003; energy -75986.781536
Cl1 -0.00023 0.00126 0.00061
Cl2 -0.00031 0.00025 0.00097
Cl3 0.00158 0.00167 -0.00268
Cl4 0.00136 -0.00141 -0.00074
Cl5 0.00149 0.00058 0.00004
Cl6 0.00126 -0.00122 0.00153
Cl7 -0.00071 0.00035 0.00062
Cl8 0.00247 -0.00040 -0.00005
Cl9 -0.00150 -0.00026 -0.00319
Cl10 -0.00037 -0.00144 0.00034
Cl11 -0.00155 -0.00034 -0.00031
Cl12 0.00067 -0.00234 -0.00025
Cl13 -0.01898 -0.00996 0.00876
Cl14 0.00364 -0.00439 -0.00245
Cl15 0.00282 -0.00009 0.00012
Cl16 -0.00142 -0.00084 0.00003
Cl17 -0.00062 -0.00007 -0.00026
Cl18 -0.00142 -0.00094 0.00301
Cl19 -0.00107 -0.00009 -0.00074
Cl20 -0.00055 0.00188 -0.00038
Cl21 0.13189 0.05100 0.05496
Cl22 -0.01885 -0.00102 -0.00977
Cl23 0.00378 0.00047 0.00312
Cl24 -0.01546 0.01403 -0.00951
Cl25 -0.00046 -0.00205 -0.00293
Cl26 -0.00130 -0.00043 -0.00011
Cl27 -0.00019 0.00131 -0.00169
Cl28 0.00096 -0.00092 -0.00430
Nb1 0.00232 -0.00023 0.00695
Nb2 -0.00590 -0.00227 -0.00225
Nb3 -0.07658 -0.05061 -0.04599
Nb4 0.00013 0.00213 -0.00597
Nb5 -0.00235 0.00192 0.00560
Ag1 -0.00648 0.00238 0.00642
Ag2 0.00116 -0.00011 0.00125
Ag3 0.00078 0.00219 -0.00075

Cl21 moved by 0.00404 0.01444 0.00003; energy -75986.781905
Cl1 -0.00072 0.00101 0.00246
Cl2 -0.00107 0.00015 0.00093
Cl3 0.00090 0.00135 -0.00032
Cl4 0.00105 -0.00035 0.00013
Cl5 0.00067 0.00057 -0.00051
Cl6 0.00189 -0.00006 0.00185
Cl7 -0.00117 -0.00036 0.00057
Cl8 0.00079 -0.00157 -0.00046
Cl9 0.00165 -0.00021 0.00100
Cl10 -0.00065 -0.00034 0.00075
Cl11 -0.00090 0.00013 0.00090
Cl12 0.00040 -0.00153 0.00020
Cl13 0.01689 0.00349 -0.00866
Cl14 0.00429 0.01523 0.00776
Cl15 0.00032 0.00833 0.00067
Cl16 -0.00148 -0.00033 0.00010
Cl17 -0.00024 0.00110 -0.00042
Cl18 -0.00008 0.00090 -0.00069
Cl19 0.00050 0.00059 0.00035
Cl20 0.00075 0.00033 -0.00047
Cl21 -0.07714 -0.06712 -0.03675
Cl22 0.01539 0.00444 0.00763
Cl23 -0.00145 0.00283 -0.00308
Cl24 -0.00427 0.00047 -0.00568
Cl25 0.00293 -0.00135 0.00143
Cl26 -0.00022 -0.00016 0.00124
Cl27 -0.00048 0.00070 0.00112
Cl28 -0.00120 -0.00694 0.00404
Nb1 -0.00203 -0.00021 -0.00225
Nb2 0.00192 0.00361 0.00127
Nb3 0.04290 0.04193 0.03014
Nb4 0.00125 -0.00572 -0.00231
Nb5 -0.00261 -0.00008 -0.00076
Ag1 -0.00070 -0.00246 -0.00152
Ag2 0.00108 0.00019 0.00073
Ag3 0.00085 0.00146 -0.00136

Cl21 moved by -0.00404 -0.01444 -0.00003; energy -75986.781851
Cl1 -0.00024 0.00122 0.00054
Cl2 -0.00035 -0.00023 0.00105
Cl3 0.00165 0.00172 -0.00298
Cl4 0.00146 -0.00163 -0.00077
Cl5 0.00153 0.00050 0.00004
Cl6 0.00127 -0.00148 0.00131
Cl7 -0.00119 0.00037 0.00135
Cl8 0.00231 -0.00046 0.00129
Cl9 -0.00205 -0.00037 -0.00261
Cl10 -0.00041 -0.00137 0.00042
Cl11 -0.00161 -0.00040 -0.00040
Cl12 0.00067 -0.00232 -0.00028
Cl13 -0.01466 -0.00343 0.00797
Cl14 -0.00458 -0.01402 -0.00947
Cl15 0.00322 -0.00595 -0.00063
Cl16 -0.00140 -0.00098 0.00007
Cl17 -0.00010 -0.00182 -0.00026
Cl18 -0.00133 -0.00098 0.00318
Cl19 -0.00128 -0.00019 -0.00080
Cl20 -0.00055 0.00180 -0.00035
Cl21 0.08474 0.06993 0.04252
Cl22 -0.01536 -0.00548 -0.01105
Cl23 0.00339 -0.00187 0.00513
Cl24 0.00309 0.00456 0.00208
Cl25 -0.00101 -0.00116 -0.00423
Cl26 -0.00113 -0.00033 0.00014
Cl27 -0.00028 0.00120 -0.00147
Cl28 -0.00014 0.00134 -0.00227
Nb1 0.00252 -0.00003 0.00572
Nb2 -0.00240 -0.00113 -0.00621
Nb3 -0.05170 -0.04611 -0.03288
Nb4 -0.00120 0.00495 -0.00561
Nb5 -0.00233 0.00219 0.00613
Ag1 -0.00245 -0.00013 0.00287
Ag2 0.00111 -0.00009 0.00120
Ag3 0.00081 0.00219 -0.00075

Cl21 moved by 0.00005 0.00007 0.01500; energy -75986.782086
Cl1 -0.00083 0.00092 0.00270
Cl2 -0.00036 -0.00094 0.00064
Cl3 0.00092 0.00134 -0.00050
Cl4 0.00118 -0.00058 0.00021
Cl5 0.00039 0.00038 -0.00062
Cl6 0.00185 -0.00022 0.00188
Cl7 -0.00156 -0.00049 0.00123
Cl8 0.00194 -0.00220 0.00035
Cl9 0.00219 0.00012 0.00133
Cl10 -0.00073 -0.00020 0.00084
Cl11 -0.00088 0.00014 0.00101
Cl12 0.00021 -0.00111 0.00035
Cl13 -0.00373 -0.00427 -0.00753
Cl14 0.00197 0.00997 0.00136
Cl15 0.00079 0.00693 0.00040
Cl16 -0.00154 -0.00059 0.00039
Cl17 0.00018 -0.00091 -0.00014
Cl18 -0.00009 0.00073 -0.00041
Cl19 0.00035 0.00047 0.00028
Cl20 0.00061 0.00062 -0.00041
Cl21 -0.04891 -0.02578 -0.06156
Cl22 0.00786 0.00043 0.00795
Cl23 -0.00017 -0.00187 0.00113
Cl24 0.00561 -0.00257 -0.00293
Cl25 0.00429 -0.00217 0.00808
Cl26 0.00023 0.00004 0.00169
Cl27 -0.00057 0.00060 0.00210
Cl28 0.00601 -0.00656 0.01978
Nb1 -0.00325 -0.00150 -0.00434
Nb2 0.00008 0.00782 -0.00052
Nb3 0.02867 0.02435 0.03011
Nb4 0.00099 -0.00309 -0.00246
Nb5 -0.00236 -0.00015 -0.00086
Ag1 -0.00321 -0.00143 -0.00033
Ag2 0.00108 0.00024 0.00043
Ag3 0.00083 0.00152 -0.00162

Cl21 moved by -0.00005 -0.00007 -0.01500; energy -75986.782031
Cl1 -0.00014 0.00130 0.00032
Cl2 -0.00105 0.00086 0.00134
Cl3 0.00161 0.00172 -0.00277
Cl4 0.00134 -0.00141 -0.00084
Cl5 0.00181 0.00068 0.00014
Cl6 0.00131 -0.00131 0.00128
Cl7 -0.00081 0.00051 0.00071
Cl8 0.00116 0.00019 0.00050
Cl9 -0.00253 -0.00067 -0.00295
Cl10 -0.00034 -0.00149 0.00032
Cl11 -0.00163 -0.00041 -0.00051
Cl12 0.00087 -0.00276 -0.00043
Cl13 0.00627 0.00432 0.00662
Cl14 -0.00215 -0.00837 -0.00271
Cl15 0.00278 -0.00463 -0.00040
Cl16 -0.00133 -0.00073 -0.00022
Cl17 -0.00049 0.00014 -0.00056
Cl18 -0.00130 -0.00080 0.00288
Cl19 -0.00111 -0.00006 -0.00072
Cl20 -0.00040 0.00150 -0.00042
Cl21 0.05519 0.02847 0.06543
Cl22 -0.00756 -0.00132 -0.01143
Cl23 0.00219 0.00277 0.00108
Cl24 -0.00687 0.00763 -0.00062
Cl25 -0.00227 -0.00037 -0.01049
Cl26 -0.00155 -0.00052 -0.00028
Cl27 -0.00018 0.00129 -0.00241
Cl28 -0.00761 0.00101 -0.01878
Nb1 0.00360 0.00118 0.00776
Nb2 -0.00063 -0.00544 -0.00456
Nb3 -0.03641 -0.02890 -0.03082
Nb4 -0.00098 0.00238 -0.00541
Nb5 -0.00259 0.00228 0.00616
Ag1 -0.00012 -0.00105 0.00178
Ag2 0.00110 -0.00014 0.00150
Ag3 0.00083 0.00212 -0.00049

Cl22 moved by 0.01500 0.00002 0.00003; energy -75986.781383
Cl1 -0.00109 0.00113 0.00312
Cl2 -0.00123 0.00050 0.00089
Cl3 0.00078 0.00139 -0.00023
Cl4 0.00076 0.00017 0.00047
Cl5 0.00154 0.00071 -0.00001
Cl6 0.00171 -0.00077 0.00186
Cl7 -0.00143 0.00018 0.00036
Cl8 -0.00148 -0.00305 -0.00067
Cl9 -0.00029 -0.00050 0.00057
Cl10 -0.00074 -0.00043 0.00089
Cl11 -0.00067 0.00041 0.00116
Cl12 -0.00042 0.00021 -0.00025
Cl13 -0.00259 -0.00029 0.00577
Cl14 0.01696 -0.01036 0.00294
Cl15 0.00134 0.00234 0.00004
Cl16 -0.00160 -0.00058 0.00048
Cl17 0.00035 -0.00124 -0.00025
Cl18 0.00022 0.00093 -0.00065
Cl19 0.00009 0.00064 0.00037
Cl20 0.00028 0.00078 -0.00013
Cl21 0.02115 0.01173 0.00943
Cl22 -0.15495 -0.03634 -0.08611
Cl23 -0.00024 0.00119 0.00048
Cl24 -0.00195 0.00823 -0.00144
Cl25 0.00197 -0.00096 -0.00023
Cl26 -0.00027 -0.00009 0.00111
Cl27 -0.00073 0.00071 0.00086
Cl28 0.01392 0.00843 -0.00723
Nb1 -0.00032 -0.00018 -0.00183
Nb2 0.00580 -0.00070 0.00173
Nb3 0.10458 0.02016 0.07301
Nb4 -0.00130 -0.00134 -0.00245
Nb5 -0.00070 -0.00270 -0.00201
Ag1 -0.00138 -0.00200 -0.00057
Ag2 0.00118 0.00020 0.00025
Ag3 0.00078 0.00148 -0.00174

Cl22 moved by -0.01500 -0.00002 -0.00003; energy -75986.781414
Cl1 0.00012 0.00110 -0.00010
Cl2 -0.00018 -0.00057 0.00109
Cl3 0.00174 0.00169 -0.00301
Cl4 0.00175 -0.00215 -0.00110
Cl5 0.00066 0.00036 -0.00046
Cl6 0.00145 -0.00077 0.00131
Cl7 -0.00092 -0.00015 0.00155
Cl8 0.00457 0.00099 0.00152
Cl9 -0.00013 -0.00008 -0.00221
Cl10 -0.00032 -0.00128 0.00028
Cl11 -0.00184 -0.00067 -0.00066
Cl12 0.00146 -0.00402 0.00020
Cl13 0.00494 0.00029 -0.00667
Cl14 -0.01685 0.01179 -0.00418
Cl15 0.00223 -0.00011 -0.00004
Cl16 -0.00128 -0.00074 -0.00031
Cl17 -0.00065 0.00048 -0.00046
Cl18 -0.00161 -0.00100 0.00312
Cl19 -0.00091 -0.00026 -0.00085
Cl20 -0.00007 0.00134 -0.00068
Cl21 -0.01649 -0.00970 -0.00580
Cl22 0.14828 0.03313 0.07726
Cl23 0.00223 -0.00035 0.00172
Cl24 0.00057 -0.00321 -0.00224
Cl25 -0.00003 -0.00154 -0.00254
Cl26 -0.00107 -0.00040 0.00027
Cl27 -0.00002 0.00119 -0.00121
Cl28 -0.01508 -0.01375 0.00871
Nb1 0.00077 -0.00008 0.00529
Nb2 -0.00629 0.00309 -0.00669
Nb3 -0.10426 -0.02156 -0.06819
Nb4 0.00128 0.00069 -0.00545
Nb5 -0.00415 0.00478 0.00730
Ag1 -0.00175 -0.00059 0.00191
Ag2 0.00101 -0.00010 0.00167
Ag3 0.00088 0.00217 -0.00037

Cl22 moved by 0.00404 0.01444 0.00003; energy -75986.782041
Cl1 -0.00082 0.00120 0.00238
Cl2 -0.00120 0.00053 0.00085
Cl3 0.00043 0.00227 -0.00069
Cl4 0.00088 -0.00011 0.00014
Cl5 0.00161 0.00078 0.00000
Cl6 0.00163 -0.00067 0.00175
Cl7 -0.00090 0.00009 0.00004
Cl8 0.00043 0.00083 -0.00219
Cl9 -0.00024 -0.00048 -0.00024
Cl10 -0.00062 -0.00067 0.00070
Cl11 -0.00093 0.00019 0.00067
Cl12 -0.00023 -0.00052 0.00024
Cl13 -0.00017 -0.00285 0.00214
Cl14 -0.00210 -0.00383 -0.00364
Cl15 0.00137 0.00261 0.00008
Cl16 -0.00153 -0.00046 0.00019
Cl17 0.00009 -0.00058 -0.00032
Cl18 0.00012 0.00244 -0.00153
Cl19 0.00022 0.00063 0.00026
Cl20 0.00021 0.00087 -0.00030
Cl21 0.00777 0.00863 0.00462
Cl22 -0.07503 -0.04722 -0.04438
Cl23 0.00118 0.00127 0.00032
Cl24 0.00519 0.01913 0.00347
Cl25 0.00132 -0.00111 -0.00098
Cl26 -0.00057 -0.00022 0.00084
Cl27 -0.00053 0.00083 0.00028
Cl28 0.01061 0.00332 -0.00438
Nb1 0.00006 0.00006 0.00028
Nb2 0.00171 -0.00090 0.00321
Nb3 0.05220 0.01763 0.03929
Nb4 -0.00082 -0.00249 -0.00251
Nb5 -0.00164 -0.00143 0.00042
Ag1 -0.00161 -0.00152 -0.00028
Ag2 0.00117 0.00013 0.00065
Ag3 0.00078 0.00161 -0.00138

Cl22 moved by -0.00404 -0.01444 -0.00003; energy -75986.782056
Cl1 -0.00015 0.00103 0.00062
Cl2 -0.00020 -0.00062 0.00113
Cl3 0.00216 0.00076 -0.00266
Cl4 0.00165 -0.00190 -0.00078
Cl5 0.00059 0.00028 -0.00047
Cl6 0.00153 -0.00087 0.00141
Cl7 -0.00146 -0.00007 0.00189
Cl8 0.00266 -0.00277 0.00294
Cl9 -0.00018 -0.00010 -0.00142
Cl10 -0.00045 -0.00105 0.00047
Cl11 -0.00159 -0.00046 -0.00018
Cl12 0.00129 -0.00333 -0.00030
Cl13 0.00263 0.00287 -0.00306
Cl14 0.00186 0.00556 0.00223
Cl15 0.00222 -0.00040 -0.00007
Cl16 -0.00135 -0.00087 -0.00001
Cl17 -0.00041 -0.00016 -0.00039
Cl18 -0.00154 -0.00264 0.00412
Cl19 -0.00102 -0.00024 -0.00074
Cl20 -0.00001 0.00127 -0.00052
Cl21 -0.00351 -0.00676 -0.00114
Cl22 0.07351 0.04637 0.03993
Cl23 0.00083 -0.00043 0.00188
Cl24 -0.00633 -0.01358 -0.00687
Cl25 0.00059 -0.00139 -0.00181
Cl26 -0.00078 -0.00027 0.00054
Cl27 -0.00023 0.00107 -0.00064
Cl28 -0.01179 -0.00888 0.00594
Nb1 0.00041 -0.00032 0.00323
Nb2 -0.00219 0.00339 -0.00815
Nb3 -0.05664 -0.02184 -0.03886
Nb4 0.00084 0.00185 -0.00544
Nb5 -0.00329 0.00354 0.00499
Ag1 -0.00153 -0.00105 0.00165
Ag2 0.00101 -0.00003 0.00128
Ag3 0.00087 0.00204 -0.00073

Cl22 moved by 0.00005 0.00007 0.01500; energy -75986.781855
Cl1 -0.00105 0.00107 0.00295
Cl2 -0.00062 -0.00033 0.00057
Cl3 0.00055 0.00149 -0.00031
Cl4 0.00095 -0.00021 0.00032
Cl5 0.00118 0.00052 -0.00022
Cl6 0.00160 -0.00077 0.00173
Cl7 -0.00131 -0.00008 0.00074
Cl8 -0.00042 -0.00468 0.00053
Cl9 -0.00032 -0.00040 0.00040
Cl10 -0.00078 -0.00037 0.00089
Cl11 -0.00083 0.00017 0.00092
Cl12 -0.00142 0.00039 0.00347
Cl13 0.00852 0.00225 0.02066
Cl14 0.00518 -0.00492 -0.00310
Cl15 0.00146 0.00193 0.00011
Cl16 -0.00157 -0.00065 0.00041
Cl17 0.00013 -0.00100 -0.00044
Cl18 -0.00019 -0.00066 0.00072
Cl19 0.00026 0.00051 0.00036
Cl20 0.00011 0.00100 -0.00015
Cl21 0.01026 0.00843 0.01151
Cl22 -0.08366 -0.02207 -0.08895
Cl23 0.00039 -0.00024 0.00017
Cl24 0.00155 0.01078 -0.00253
Cl25 0.00220 -0.00090 -0.00001
Cl26 -0.00017 -0.00001 0.00116
Cl27 -0.00076 0.00072 0.00091
Cl28 -0.00513 -0.00663 -0.00181
Nb1 -0.00034 -0.00074 -0.00201
Nb2 0.00089 0.00394 0.00202
Nb3 0.06489 0.01399 0.05417
Nb4 -0.00048 -0.00065 -0.00281
Nb5 -0.00140 -0.00126 -0.00051
Ag1 -0.00164 -0.00247 -0.00052
Ag2 0.00120 0.00025 0.00034
Ag3 0.00076 0.00156 -0.00169

Cl22 moved by -0.00005 -0.00007 -0.01500; energy -75986.781911
Cl1 0.00010 0.00115 0.00003
Cl2 -0.00079 0.00025 0.00142
Cl3 0.00200 0.00157 -0.00298
Cl4 0.00157 -0.00179 -0.00096
Cl5 0.00102 0.00055 -0.00025
Cl6 0.00155 -0.00077 0.00142
Cl7 -0.00105 0.00009 0.00119
Cl8 0.00358 0.00275 0.00030
Cl9 -0.00010 -0.00017 -0.00206
Cl10 -0.00029 -0.00134 0.00028
Cl11 -0.00169 -0.00045 -0.00043
Cl12 0.00258 -0.00435 -0.00375
Cl13 -0.00577 -0.00214 -0.02072
Cl14 -0.00540 0.00660 0.00163
Cl15 0.00211 0.00030 -0.00011
Cl16 -0.00130 -0.00066 -0.00026
Cl17 -0.00045 0.00024 -0.00028
Cl18 -0.00119 0.00057 0.00172
Cl19 -0.00105 -0.00013 -0.00083
Cl20 0.00009 0.00114 -0.00067
Cl21 -0.00595 -0.00655 -0.00780
Cl22 0.08061 0.02024 0.08460
Cl23 0.00163 0.00109 0.00205
Cl24 -0.00285 -0.00573 -0.00114
Cl25 -0.00027 -0.00160 -0.00276
Cl26 -0.00118 -0.00048 0.00022
Cl27 0.00001 0.00118 -0.00126
Cl28 0.00370 0.00102 0.00350
Nb1 0.00080 0.00046 0.00552
Nb2 -0.00147 -0.00154 -0.00708
Nb3 -0.06781 -0.01676 -0.05447
Nb4 0.00046 -0.00003 -0.00500
Nb5 -0.00356 0.00345 0.00586
Ag1 -0.00150 -0.00012 0.00189
Ag2 0.00098 -0.00015 0.00160
Ag3 0.00090 0.00209 -0.00041

Cl23 moved by 0.01500 0.00002 0.00003; energy -75986.781488
Cl1 -0.00060 0.00109 0.00193
Cl2 0.01565 -0.01166 0.00461
Cl3 0.00211 0.00226 -0.00316
Cl4 0.00170 -0.00192 -0.00007
Cl5 0.00134 0.00086 0.00021
Cl6 0.00213 -0.00031 0.00238
Cl7 -0.00499 -0.00025 0.00730
Cl8 0.02212 0.01008 0.00538
Cl9 -0.00040 -0.00058 0.00006
Cl10 -0.00045 -0.00101 0.00089
Cl11 -0.00117 -0.00024 0.00051
Cl12 0.00027 -0.00122 -0.00004
Cl13 0.00092 0.00022 -0.00109
Cl14 -0.00052 0.00133 -0.00093
Cl15 0.00049 0.00235 -0.00029
Cl16 -0.00208 -0.00066 0.00159
Cl17 -0.00065 0.00057 0.00032
Cl18 -0.00111 -0.00016 0.00247
Cl19 0.00008 0.00030 0.00000
Cl20 -0.00007 0.00141 -0.00013
Cl21 -0.00058 -0.00078 0.00061
Cl22 -0.00113 0.00009 -0.00231
Cl23 -0.13964 -0.02741 -0.07662
Cl24 0.01314 0.01281 -0.00916
Cl25 0.00134 -0.00113 -0.00086
Cl26 0.00022 0.00023 0.00144
Cl27 -0.00081 0.00056 0.00115
Cl28 -0.00157 0.00374 0.00113
Nb1 -0.00024 -0.00031 -0.00176
Nb2 0.09323 0.01460 0.06574
Nb3 0.00242 -0.00325 0.00428
Nb4 0.00173 -0.00360 -0.00828
Nb5 -0.00378 0.00076 0.00382
Ag1 -0.00106 -0.00054 0.00034
Ag2 0.00107 -0.00019 0.00036
Ag3 0.00089 0.00192 -0.00180

Cl23 moved by -0.01500 -0.00002 -0.00003; energy -75986.781426
Cl1 -0.00036 0.00114 0.00108
Cl2 -0.01735 0.01184 -0.00278
Cl3 0.00043 0.00081 -0.00012
Cl4 0.00081 -0.00006 -0.00057
Cl5 0.00089 0.00022 -0.00066
Cl6 0.00103 -0.00123 0.00078
Cl7 0.00279 0.00030 -0.00530
Cl8 -0.01927 -0.01222 -0.00456
Cl9 -0.00002 0.00000 -0.00172
Cl10 -0.00061 -0.00070 0.00027
Cl11 -0.00135 -0.00003 -0.00001
Cl12 0.00080 -0.00264 -0.00004
Cl13 0.00158 -0.00018 0.00028
Cl14 0.00036 0.00034 -0.00047
Cl15 0.00312 -0.00015 0.00025
Cl16 -0.00079 -0.00066 -0.00143
Cl17 0.00034 -0.00133 -0.00103
Cl18 -0.00027 0.00006 -0.00002
Cl19 -0.00086 0.00010 -0.00046
Cl20 0.00027 0.00071 -0.00069
Cl21 0.00496 0.00271 0.00295
Cl22 0.00134 -0.00097 -0.00107
Cl23 0.14806 0.03021 0.08418
Cl24 -0.01465 -0.00796 0.00566
Cl25 0.00058 -0.00137 -0.00192
Cl26 -0.00158 -0.00072 -0.00006
Cl27 0.00006 0.00134 -0.00151
Cl28 0.00027 -0.00926 0.00053
Nb1 0.00071 0.00005 0.00528
Nb2 -0.09967 -0.01416 -0.07610
Nb3 -0.00844 -0.00045 -0.00499
Nb4 -0.00181 0.00296 0.00043
Nb5 -0.00114 0.00134 0.00153
Ag1 -0.00208 -0.00205 0.00103
Ag2 0.00112 0.00029 0.00157
Ag3 0.00077 0.00173 -0.00030

Cl23 moved by 0.00404 0.01444 0.00003; energy -75986.782093
Cl1 -0.00053 0.00126 0.00157
Cl2 -0.00378 -0.00430 -0.00230
Cl3 0.00208 0.00366 -0.00404
Cl4 0.00145 -0.00125 -0.00024
Cl5 0.00152 0.00085 0.00006
Cl6 0.00190 -0.00050 0.00195
Cl7 -0.00283 -0.00280 0.00341
Cl8 0.00710 0.00657 0.00224
Cl9 -0.00026 -0.00045 -0.00053
Cl10 -0.00044 -0.00104 0.00070
Cl11 -0.00123 -0.00011 0.00037
Cl12 0.00012 -0.00082 -0.00006
Cl13 0.00164 0.00016 -0.00153
Cl14 -0.00062 0.00152 -0.00097
Cl15 0.00073 0.00199 0.00096
Cl16 -0.00184 -0.00055 0.00098
Cl17 -0.00060 0.00045 0.00009
Cl18 -0.00144 0.00058 0.00217
Cl19 0.00013 0.00038 -0.00001
Cl20 0.00003 0.00122 -0.00032
Cl21 0.00138 0.00279 -0.00074
Cl22 0.00050 0.00034 -0.00250
Cl23 -0.06477 -0.04392 -0.03796
Cl24 0.00992 0.00812 -0.00673
Cl25 0.00099 -0.00124 -0.00130
Cl26 -0.00035 -0.00007 0.00096
Cl27 -0.00057 0.00072 0.00033
Cl28 0.00590 0.01503 0.00483
Nb1 0.00011 0.00003 0.00045
Nb2 0.04738 0.01761 0.03411
Nb3 -0.00202 -0.00389 0.00623
Nb4 0.00109 -0.00276 -0.00634
Nb5 -0.00335 -0.00068 0.00408
Ag1 -0.00128 -0.00069 0.00077
Ag2 0.00106 -0.00014 0.00070
Ag3 0.00089 0.00188 -0.00136

Cl23 moved by -0.00404 -0.01444 -0.00003; energy -75986.782070
Cl1 -0.00044 0.00097 0.00143
Cl2 0.00244 0.00415 0.00429
Cl3 0.00048 -0.00050 0.00067
Cl4 0.00107 -0.00075 -0.00039
Cl5 0.00070 0.00023 -0.00051
Cl6 0.00127 -0.00104 0.00122
Cl7 0.00052 0.00283 -0.00139
Cl8 -0.00387 -0.00855 -0.00134
Cl9 -0.00016 -0.00014 -0.00112
Cl10 -0.00063 -0.00067 0.00047
Cl11 -0.00128 -0.00016 0.00013
Cl12 0.00094 -0.00303 -0.00002
Cl13 0.00086 -0.00012 0.00071
Cl14 0.00046 0.00017 -0.00042
Cl15 0.00285 0.00022 -0.00099
Cl16 -0.00104 -0.00077 -0.00079
Cl17 0.00028 -0.00119 -0.00078
Cl18 0.00000 -0.00063 0.00039
Cl19 -0.00090 0.00002 -0.00044
Cl20 0.00017 0.00091 -0.00050
Cl21 0.00298 -0.00100 0.00439
Cl22 -0.00032 -0.00122 -0.00088
Cl23 0.06820 0.04483 0.04104
Cl24 -0.01140 -0.00305 0.00315
Cl25 0.00093 -0.00126 -0.00147
Cl26 -0.00099 -0.00042 0.00042
Cl27 -0.00019 0.00117 -0.00067
Cl28 -0.00745 -0.02112 -0.00343
Nb1 0.00035 -0.00029 0.00302
Nb2 -0.04917 -0.01469 -0.03999
Nb3 -0.00399 0.00011 -0.00694
Nb4 -0.00109 0.00210 -0.00162
Nb5 -0.00161 0.00279 0.00132
Ag1 -0.00186 -0.00188 0.00060
Ag2 0.00112 0.00023 0.00122
Ag3 0.00076 0.00177 -0.00076

Cl23 moved by 0.00005 0.00007 0.01500; energy -75986.781870
Cl1 -0.00063 0.00106 0.00197
Cl2 0.00511 -0.00622 -0.00158
Cl3 0.00168 0.00098 -0.00199
Cl4 0.00156 -0.00173 -0.00027
Cl5 0.00142 0.00067 0.00008
Cl6 0.00202 -0.00043 0.00221
Cl7 0.00593 0.00117 0.02004
Cl8 0.01256 0.00823 0.00920
Cl9 -0.00053 -0.00056 0.00022
Cl10 -0.00056 -0.00086 0.00085
Cl11 -0.00122 -0.00022 0.00044
Cl12 0.00034 -0.00146 0.00002
Cl13 0.00111 -0.00002 -0.00072
Cl14 0.00002 0.00061 -0.00118
Cl15 -0.00078 0.00402 0.00635
Cl16 -0.00215 -0.00067 0.00159
Cl17 -0.00051 0.00033 0.00025
Cl18 -0.00132 -0.00002 0.00237
Cl19 -0.00025 0.00016 -0.00018
Cl20 -0.00009 0.00146 -0.00010
Cl21 0.00014 -0.00280 0.00182
Cl22 -0.00053 -0.00108 -0.00264
Cl23 -0.07809 -0.01787 -0.08944
Cl24 -0.00511 -0.00147 -0.00438
Cl25 0.00144 -0.00105 -0.00076
Cl26 0.00028 0.00025 0.00149
Cl27 -0.00075 0.00057 0.00114
Cl28 0.00200 0.00635 -0.00042
Nb1 -0.00022 -0.00065 -0.00218
Nb2 0.05987 0.01136 0.05585
Nb3 -0.00213 0.00070 0.00533
Nb4 0.00173 -0.00309 -0.00712
Nb5 -0.00301 0.00127 0.00329
Ag1 -0.00129 -0.00080 -0.00013
Ag2 0.00105 -0.00016 0.00035
Ag3 0.00092 0.00195 -0.00177

Cl23 moved by -0.00005 -0.00007 -0.01500; energy -75986.781831
Cl1 -0.00034 0.00117 0.00106
Cl2 -0.00646 0.00613 0.00363
Cl3 0.00084 0.00209 -0.00125
Cl4 0.00096 -0.00025 -0.00035
Cl5 0.00079 0.00040 -0.00054
Cl6 0.00115 -0.00111 0.00096
Cl7 -0.00854 -0.00119 -0.01885
Cl8 -0.00948 -0.01030 -0.00854
Cl9 0.00011 -0.00003 -0.00187
Cl10 -0.00050 -0.00086 0.00032
Cl11 -0.00128 -0.00005 0.00007
Cl12 0.00073 -0.00241 -0.00010
Cl13 0.00140 0.00006 -0.00011
Cl14 -0.00018 0.00106 -0.00022
Cl15 0.00425 -0.00167 -0.00605
Cl16 -0.00074 -0.00064 -0.00139
Cl17 0.00019 -0.00107 -0.00094
Cl18 -0.00009 -0.00006 0.00012
Cl19 -0.00052 0.00024 -0.00027
Cl20 0.00030 0.00066 -0.00072
Cl21 0.00417 0.00459 0.00175
Cl22 0.00070 0.00018 -0.00075
Cl23 0.08351 0.01959 0.09277
Cl24 0.00386 0.00658 0.00069
Cl25 0.00048 -0.00145 -0.00202
Cl26 -0.00163 -0.00074 -0.00011
Cl27 -0.00001 0.00133 -0.00148
Cl28 -0.00338 -0.01190 0.00207
Nb1 0.00069 0.00040 0.00565
Nb2 -0.06356 -0.00979 -0.06150
Nb3 -0.00382 -0.00438 -0.00592
Nb4 -0.00169 0.00235 -0.00078
Nb5 -0.00191 0.00087 0.00198
Ag1 -0.00184 -0.00177 0.00149
Ag2 0.00114 0.00025 0.00157
Ag3 0.00073 0.00170 -0.00036

Cl24 moved by 0.01500 0.00002 0.00003; energy -75986.782037
Cl1 -0.00043 0.00118 0.00119
Cl2 -0.00243 -0.00003 0.00262
Cl3 0.00133 0.00163 -0.00182
Cl4 0.00126 -0.00103 -0.00044
Cl5 0.00037 -0.00074 -0.00105
Cl6 0.00148 -0.00093 0.00140
Cl7 0.00182 -0.00069 -0.00177
Cl8 0.00040 -0.00148 0.00756
Cl9 0.00054 0.00007 -0.00219
Cl10 -0.00040 -0.00099 0.00037
Cl11 -0.00135 -0.00020 0.00005
Cl12 0.00056 -0.00195 -0.00012
Cl13 -0.00075 0.00221 0.00010
Cl14 0.00316 -0.00138 -0.00198
Cl15 0.00234 0.00134 0.00033
Cl16 -0.00138 -0.00071 -0.00012
Cl17 -0.00001 -0.00101 -0.00052
Cl18 -0.00085 -0.00034 0.00163
Cl19 -0.00073 0.00001 -0.00052
Cl20 0.00006 0.00119 -0.00048
Cl21 0.01702 -0.00715 0.00812
Cl22 -0.00115 0.00592 0.00050
Cl23 0.01505 0.00775 -0.00357
Cl24 -0.06612 0.01642 0.01527
Cl25 0.00105 -0.00133 -0.00130
Cl26 -0.00063 -0.00020 0.00068
Cl27 -0.00003 0.00113 -0.00092
Cl28 0.00612 -0.00964 -0.00920
Nb1 -0.00047 -0.00078 0.00349
Nb2 0.01329 0.00683 -0.01767
Nb3 0.01077 -0.01833 -0.00331
Nb4 0.00091 0.00166 -0.00325
Nb5 -0.00215 0.00120 0.00355
Ag1 -0.00051 -0.00157 0.00307
Ag2 0.00108 0.00006 0.00114
Ag3 0.00081 0.00188 -0.00082

Cl24 moved by -0.01500 -0.00002 -0.00003; energy -75986.782060
Cl1 -0.00054 0.00105 0.00182
Cl2 0.00104 -0.00005 -0.00063
Cl3 0.00122 0.00144 -0.00146
Cl4 0.00126 -0.00096 -0.00019
Cl5 0.00186 0.00182 0.00059
Cl6 0.00168 -0.00062 0.00177
Cl7 -0.00417 0.00070 0.00375
Cl8 0.00277 -0.00054 -0.00671
Cl9 -0.00096 -0.00066 0.00056
Cl10 -0.00067 -0.00072 0.00080
Cl11 -0.00116 -0.00007 0.00045
Cl12 0.00052 -0.00191 0.00004
Cl13 0.00327 -0.00215 -0.00094
Cl14 -0.00332 0.00312 0.00060
Cl15 0.00125 0.00089 -0.00032
Cl16 -0.00149 -0.00061 0.00029
Cl17 -0.00030 0.00025 -0.00018
Cl18 -0.00055 0.00026 0.00086
Cl19 -0.00004 0.00039 0.00007
Cl20 0.00014 0.00093 -0.00034
Cl21 -0.01233 0.00875 -0.00432
Cl22 0.00139 -0.00681 -0.00387
Cl23 -0.01274 -0.00662 0.00559
Cl24 0.06427 -0.01098 -0.01842
Cl25 0.00087 -0.00117 -0.00148
Cl26 -0.00072 -0.00029 0.00071
Cl27 -0.00073 0.00076 0.00057
Cl28 -0.00745 0.00392 0.01064
Nb1 0.00094 0.00052 -0.00002
Nb2 -0.01395 -0.00424 0.01225
Nb3 -0.01687 0.01417 0.00258
Nb4 -0.00096 -0.00232 -0.00466
Nb5 -0.00279 0.00093 0.00179
Ag1 -0.00266 -0.00101 -0.00168
Ag2 0.00111 0.00004 0.00079
Ag3 0.00085 0.00176 -0.00129

Cl24 moved by 0.00404 0.01444 0.00003; energy -75986.781955
Cl1 -0.00037 0.00145 0.00129
Cl2 -0.00067 0.00841 -0.00549
Cl3 0.00131 0.00184 -0.00164
Cl4 0.00073 0.00034 -0.00031
Cl5 0.00198 0.00277 0.00079
Cl6 0.00180 -0.00012 0.00156
Cl7 0.00554 0.00051 -0.00919
Cl8 -0.00045 -0.00434 -0.00084
Cl9 -0.00002 -0.00026 -0.00185
Cl10 -0.00013 -0.00150 0.00008
Cl11 -0.00110 0.00026 0.00022
Cl12 0.00029 -0.00121 -0.00011
Cl13 0.00138 0.00841 -0.00745
Cl14 -0.00904 0.01353 0.00402
Cl15 0.00197 0.00299 0.00050
Cl16 -0.00134 -0.00030 -0.00023
Cl17 -0.00067 0.00107 -0.00016
Cl18 -0.00038 0.00039 0.00032
Cl19 0.00044 0.00075 0.00021
Cl20 0.00033 0.00064 -0.00077
Cl21 -0.00479 -0.00012 -0.00141
Cl22 0.00514 0.01578 0.00659
Cl23 0.01491 0.00517 -0.00412
Cl24 -0.00565 -0.08109 0.01041
Cl25 -0.00001 -0.00159 -0.00243
Cl26 -0.00151 -0.00073 0.00004
Cl27 -0.00010 0.00107 -0.00115
Cl28 -0.00572 -0.00738 0.00919
Nb1 0.00078 0.00182 0.00526
Nb2 -0.00477 0.01866 0.00455
Nb3 0.00344 0.01861 -0.00813
Nb4 -0.00083 -0.00488 -0.00378
Nb5 -0.00286 -0.00213 0.00214
Ag1 -0.00156 -0.00040 0.00113
Ag2 0.00111 -0.00009 0.00138
Ag3 0.00083 0.00165 -0.00058

Cl24 moved by -0.00404 -0.01444 -0.00003; energy -75986.781876
Cl1 -0.00059 0.00078 0.00171
Cl2 -0.00073 -0.00822 0.00722
Cl3 0.00124 0.00123 -0.00167
Cl4 0.00178 -0.00234 -0.00033
Cl5 0.00020 -0.00165 -0.00123
Cl6 0.00136 -0.00143 0.00161
Cl7 -0.00787 -0.00041 0.01110
Cl8 0.00357 0.00229 0.00182
Cl9 -0.00038 -0.00032 0.00017
Cl10 -0.00093 -0.00022 0.00109
Cl11 -0.00141 -0.00053 0.00027
Cl12 0.00078 -0.00265 0.00003
Cl13 0.00114 -0.00867 0.00691
Cl14 0.00896 -0.01211 -0.00549
Cl15 0.00162 -0.00077 -0.00049
Cl16 -0.00154 -0.00102 0.00040
Cl17 0.00036 -0.00184 -0.00054
Cl18 -0.00103 -0.00048 0.00218
Cl19 -0.00122 -0.00035 -0.00067
Cl20 -0.00014 0.00150 -0.00004
Cl21 0.00912 0.00214 0.00499
Cl22 -0.00513 -0.01728 -0.01030
Cl23 -0.01257 -0.00427 0.00621
Cl24 0.00287 0.08868 -0.01323
Cl25 0.00195 -0.00091 -0.00034
Cl26 0.00017 0.00025 0.00135
Cl27 -0.00066 0.00083 0.00080
Cl28 0.00431 0.00188 -0.00753
Nb1 -0.00032 -0.00210 -0.00177
Nb2 0.00442 -0.01606 -0.01015
Nb3 -0.00841 -0.02447 0.00749
Nb4 0.00084 0.00428 -0.00412
Nb5 -0.00208 0.00425 0.00325
Ag1 -0.00157 -0.00219 0.00026
Ag2 0.00107 0.00018 0.00055
Ag3 0.00082 0.00201 -0.00152

Cl24 moved by 0.00005 0.00007 0.01500; energy -75986.781900
Cl1 -0.00073 0.00080 0.00251
Cl2 0.00056 -0.00656 0.00198
Cl3 0.00111 0.00129 -0.00114
Cl4 0.00161 -0.00169 0.00000
Cl5 0.00113 0.00149 0.00037
Cl6 0.00179 -0.00044 0.00230
Cl7 -0.00857 0.00139 0.01246
Cl8 0.00717 -0.00041 0.01952
Cl9 -0.00269 -0.00113 0.00392
Cl10 -0.00105 -0.00018 0.00146
Cl11 -0.00107 -0.00020 0.00081
Cl12 0.00054 -0.00207 0.00007
Cl13 0.00279 -0.00943 0.00107
Cl14 0.00216 -0.00281 -0.00045
Cl15 0.00260 0.00453 0.00103
Cl16 -0.00171 -0.00090 0.00088
Cl17 0.00011 -0.00039 -0.00009
Cl18 -0.00058 0.00011 0.00087
Cl19 -0.00022 0.00018 0.00006
Cl20 0.00002 0.00124 0.00008
Cl21 0.00979 -0.00526 0.00057
Cl22 0.00050 0.00493 -0.00234
Cl23 -0.00629 -0.00260 -0.00138
Cl24 0.01561 0.00921 -0.08282
Cl25 0.00159 -0.00054 -0.00051
Cl26 0.00063 0.00045 0.00191
Cl27 -0.00140 0.00037 0.00219
Cl28 -0.01097 0.00882 0.00728
Nb1 0.00018 -0.00066 -0.00595
Nb2 -0.00132 -0.01012 0.02053
Nb3 -0.01127 0.01019 0.01970
Nb4 0.00046 -0.00206 -0.00497
Nb5 -0.00275 0.00238 0.00081
Ag1 -0.00164 -0.00183 -0.00085
Ag2 0.00112 0.00008 0.00013
Ag3 0.00082 0.00181 -0.00202

Cl24 moved by -0.00005 -0.00007 -0.01500; energy -75986.781940
Cl1 -0.00024 0.00143 0.00051
Cl2 -0.00199 0.00662 -0.00001
Cl3 0.00143 0.00178 -0.00213
Cl4 0.00090 -0.00029 -0.00062
Cl5 0.00107 -0.00041 -0.00084
Cl6 0.00137 -0.00110 0.00087
Cl7 0.00631 -0.00142 -0.01078
Cl8 -0.00432 -0.00163 -0.01944
Cl9 0.00219 0.00054 -0.00546
Cl10 -0.00002 -0.00153 -0.00029
Cl11 -0.00143 -0.00007 -0.00030
Cl12 0.00053 -0.00179 -0.00015
Cl13 -0.00027 0.00924 -0.00188
Cl14 -0.00242 0.00463 -0.00088
Cl15 0.00101 -0.00220 -0.00100
Cl16 -0.00116 -0.00042 -0.00071
Cl17 -0.00043 -0.00035 -0.00062
Cl18 -0.00082 -0.00019 0.00160
Cl19 -0.00054 0.00022 -0.00051
Cl20 0.00019 0.00087 -0.00090
Cl21 -0.00542 0.00710 0.00288
Cl22 -0.00034 -0.00578 -0.00099
Cl23 0.00831 0.00343 0.00368
Cl24 -0.01812 -0.00530 0.08205
Cl25 0.00031 -0.00195 -0.00229
Cl26 -0.00199 -0.00094 -0.00054
Cl27 0.00064 0.00153 -0.00254
Cl28 0.00981 -0.01460 -0.00576
Nb1 0.00032 0.00044 0.00943
Nb2 0.00193 0.01391 -0.02765
Nb3 0.00544 -0.01393 -0.02028
Nb4 -0.00044 0.00133 -0.00289
Nb5 -0.00219 -0.00028 0.00449
Ag1 -0.00148 -0.00077 0.00227
Ag2 0.00107 0.00002 0.00180
Ag3 0.00083 0.00183 -0.00009

Cl25 moved by 0.01500 0.00002 0.00003; energy -75986.781804
Cl1 -0.00002 0.00201 0.00043
Cl2 -0.00069 -0.00005 0.00105
Cl3 0.00111 0.00143 -0.00111
Cl4 0.00115 -0.00038 -0.00021
Cl5 0.00134 0.00073 -0.00026
Cl6 0.00118 -0.00105 0.00065
Cl7 -0.00176 -0.00026 0.00224
Cl8 0.00226 -0.00087 0.00101
Cl9 0.01944 0.00989 -0.01233
Cl10 -0.00290 0.00364 0.00075
Cl11 -0.00101 -0.00005 0.00059
Cl12 0.00076 -0.00232 0.00003
Cl13 0.00143 0.00069 0.00300
Cl14 -0.00030 0.00156 -0.00055
Cl15 0.00345 0.00028 0.00026
Cl16 -0.00097 0.00022 -0.00144
Cl17 -0.00095 -0.00003 -0.00101
Cl18 -0.00053 -0.00002 0.00095
Cl19 -0.00017 0.00030 -0.00008
Cl20 0.02806 -0.00768 0.00238
Cl21 0.00359 0.00262 0.00511
Cl22 0.00109 -0.00035 -0.00046
Cl23 0.00139 0.00035 0.00159
Cl24 -0.00055 0.00150 -0.00116
Cl25 -0.09905 -0.02500 -0.05380
Cl26 0.01600 0.00604 0.00544
Cl27 -0.00073 0.00119 0.00818
Cl28 -0.00068 -0.00390 0.00238
Nb1 0.03399 0.01998 0.03729
Nb2 -0.00065 0.00225 -0.00569
Nb3 -0.00545 -0.00193 -0.00673
Nb4 0.00005 -0.00139 -0.00127
Nb5 -0.00318 0.00080 0.00230
Ag1 0.00064 -0.01187 0.00966
Ag2 0.00182 0.00031 0.00175
Ag3 0.00088 0.00137 -0.00093

Cl25 moved by -0.01500 -0.00002 -0.00003; energy -75986.781791
Cl1 -0.00093 0.00023 0.00255
Cl2 -0.00072 -0.00002 0.00093
Cl3 0.00143 0.00164 -0.00218
Cl4 0.00137 -0.00161 -0.00043
Cl5 0.00087 0.00034 -0.00021
Cl6 0.00197 -0.00050 0.00250
Cl7 -0.00060 0.00028 -0.00031
Cl8 0.00085 -0.00115 -0.00017
Cl9 -0.01969 -0.01021 0.01054
Cl10 0.00174 -0.00541 0.00038
Cl11 -0.00150 -0.00023 -0.00009
Cl12 0.00032 -0.00155 -0.00012
Cl13 0.00107 -0.00067 -0.00388
Cl14 0.00014 0.00011 -0.00085
Cl15 0.00012 0.00190 -0.00026
Cl16 -0.00190 -0.00152 0.00159
Cl17 0.00060 -0.00068 0.00031
Cl18 -0.00088 -0.00006 0.00155
Cl19 -0.00060 0.00009 -0.00038
Cl20 -0.02749 0.00949 -0.00296
Cl21 0.00079 -0.00070 -0.00146
Cl22 -0.00091 -0.00054 -0.00292
Cl23 0.00062 0.00050 0.00062
Cl24 -0.00073 0.00359 -0.00246
Cl25 0.09793 0.01995 0.04905
Cl26 -0.01708 -0.00653 -0.00406
Cl27 -0.00015 0.00070 -0.00851
Cl28 -0.00071 -0.00169 -0.00074
Nb1 -0.03085 -0.01818 -0.03130
Nb2 0.00011 0.00015 0.00070
Nb3 -0.00059 -0.00178 0.00600
Nb4 -0.00004 0.00071 -0.00660
Nb5 -0.00177 0.00134 0.00306
Ag1 -0.00394 0.00992 -0.00891
Ag2 0.00038 -0.00021 0.00019
Ag3 0.00078 0.00228 -0.00117

Cl25 moved by 0.00404 0.01444 0.00003; energy -75986.781865
Cl1 0.00077 0.00493 -0.00231
Cl2 -0.00071 -0.00004 0.00104
Cl3 0.00136 0.00178 -0.00158
Cl4 0.00100 0.00071 0.00017
Cl5 0.00123 0.00085 -0.00028
Cl6 0.00117 -0.00065 0.00096
Cl7 -0.00163 -0.00023 0.00187
Cl8 0.00193 -0.00095 0.00078
Cl9 0.01430 0.00689 -0.00992
Cl10 0.00383 0.01656 0.00820
Cl11 -0.00101 0.00051 0.00074
Cl12 0.00067 -0.00177 -0.00002
Cl13 0.00117 0.00009 0.00135
Cl14 -0.00025 0.00122 -0.00060
Cl15 0.00224 0.00412 -0.00108
Cl16 -0.00092 0.00047 -0.00145
Cl17 -0.00251 0.00514 0.00140
Cl18 -0.00063 0.00028 0.00090
Cl19 -0.00028 0.00044 -0.00017
Cl20 0.00395 -0.00398 -0.00330
Cl21 0.00334 0.00109 0.00185
Cl22 0.00064 -0.00035 -0.00102
Cl23 0.00122 0.00038 0.00142
Cl24 -0.00070 0.00195 -0.00095
Cl25 -0.04807 -0.07876 -0.01794
Cl26 0.00844 0.00775 0.00384
Cl27 -0.00080 -0.00246 0.00349
Cl28 -0.00074 -0.00344 0.00172
Nb1 0.03310 0.02849 0.03183
Nb2 -0.00017 0.00204 -0.00489
Nb3 -0.00372 -0.00201 -0.00416
Nb4 0.00137 -0.00447 -0.00169
Nb5 -0.00335 -0.00134 0.00371
Ag1 -0.01818 0.01598 -0.01440
Ag2 0.00159 -0.00102 0.00156
Ag3 0.00038 -0.00019 -0.00107

Cl25 moved by -0.00404 -0.01444 -0.00003; energy -75986.781900
Cl1 -0.00178 -0.00286 0.00547
Cl2 -0.00069 -0.00005 0.00094
Cl3 0.00118 0.00128 -0.00169
Cl4 0.00152 -0.00269 -0.00079
Cl5 0.00096 0.00020 -0.00020
Cl6 0.00199 -0.00089 0.00220
Cl7 -0.00073 0.00025 0.00006
Cl8 0.00118 -0.00107 0.00006
Cl9 -0.01438 -0.00736 0.00806
Cl10 -0.00481 -0.01771 -0.00676
Cl11 -0.00150 -0.00077 -0.00023
Cl12 0.00040 -0.00207 -0.00006
Cl13 0.00133 -0.00004 -0.00219
Cl14 0.00009 0.00047 -0.00080
Cl15 0.00139 -0.00195 0.00107
Cl16 -0.00195 -0.00179 0.00160
Cl17 0.00227 -0.00607 -0.00220
Cl18 -0.00076 -0.00037 0.00158
Cl19 -0.00049 -0.00003 -0.00028
Cl20 -0.00391 0.00618 0.00247
Cl21 0.00104 0.00081 0.00178
Cl22 -0.00045 -0.00054 -0.00236
Cl23 0.00079 0.00046 0.00078
Cl24 -0.00059 0.00314 -0.00266
Cl25 0.04818 0.07544 0.01397
Cl26 -0.00976 -0.00809 -0.00248
Cl27 -0.00001 0.00433 -0.00392
Cl28 -0.00066 -0.00215 -0.00008
Nb1 -0.03063 -0.02860 -0.02680
Nb2 -0.00036 0.00038 -0.00009
Nb3 -0.00230 -0.00171 0.00342
Nb4 -0.00143 0.00393 -0.00616
Nb5 -0.00156 0.00345 0.00158
Ag1 0.01460 -0.01848 0.01537
Ag2 0.00059 0.00111 0.00037
Ag3 0.00127 0.00382 -0.00102

Cl25 moved by 0.00005 0.00007 0.01500; energy -75986.781975
Cl1 -0.00056 -0.00067 0.00231
Cl2 -0.00070 -0.00001 0.00108
Cl3 0.00099 0.00128 -0.00094
Cl4 0.00119 -0.00035 0.00006
Cl5 0.00116 0.00054 -0.00038
Cl6 0.00099 -0.00105 0.00055
Cl7 -0.00181 -0.00034 0.00241
Cl8 0.00248 -0.00084 0.00124
Cl9 -0.00306 -0.00398 -0.00479
Cl10 0.00025 0.00923 0.00076
Cl11 -0.00124 0.00008 0.00057
Cl12 0.00073 -0.00217 -0.00009
Cl13 0.00178 0.00068 0.00244
Cl14 -0.00033 0.00166 -0.00055
Cl15 0.00296 -0.00158 0.00039
Cl16 -0.00088 -0.00019 -0.00158
Cl17 -0.00136 0.00234 0.00022
Cl18 -0.00055 -0.00022 0.00104
Cl19 -0.00019 0.00036 -0.00009
Cl20 0.00704 -0.00354 -0.00266
Cl21 0.00366 0.00344 0.01092
Cl22 0.00125 -0.00034 -0.00032
Cl23 0.00153 0.00036 0.00173
Cl24 -0.00056 0.00143 -0.00091
Cl25 -0.05115 -0.00460 -0.07335
Cl26 0.00885 0.00479 0.00780
Cl27 0.00836 0.00275 0.01942
Cl28 -0.00062 -0.00406 0.00284
Nb1 0.01802 0.01037 0.03047
Nb2 -0.00085 0.00237 -0.00659
Nb3 -0.00699 -0.00264 -0.00741
Nb4 -0.00017 0.00026 -0.00091
Nb5 -0.00267 0.00084 0.00184
Ag1 0.01051 -0.01727 0.01126
Ag2 0.00134 0.00014 0.00189
Ag3 0.00062 0.00091 -0.00066

Cl25 moved by -0.00005 -0.00007 -0.01500; energy -75986.782017
Cl1 -0.00040 0.00286 0.00069
Cl2 -0.00071 -0.00005 0.00091
Cl3 0.00156 0.00180 -0.00236
Cl4 0.00133 -0.00163 -0.00070
Cl5 0.00105 0.00053 -0.00008
Cl6 0.00217 -0.00050 0.00262
Cl7 -0.00054 0.00036 -0.00050
Cl8 0.00064 -0.00117 -0.00040
Cl9 0.00262 0.00340 0.00318
Cl10 -0.00133 -0.01088 0.00036
Cl11 -0.00127 -0.00036 -0.00008
Cl12 0.00035 -0.00170 0.00000
Cl13 0.00070 -0.00066 -0.00330
Cl14 0.00017 0.00000 -0.00085
Cl15 0.00062 0.00383 -0.00039
Cl16 -0.00200 -0.00114 0.00176
Cl17 0.00106 -0.00314 -0.00093
Cl18 -0.00086 0.00013 0.00146
Cl19 -0.00060 0.00004 -0.00037
Cl20 -0.00687 0.00570 0.00174
Cl21 0.00069 -0.00159 -0.00762
Cl22 -0.00108 -0.00056 -0.00307
Cl23 0.00048 0.00048 0.00047
Cl24 -0.00074 0.00367 -0.00272
Cl25 0.05226 0.00047 0.07049
Cl26 -0.01020 -0.00527 -0.00628
Cl27 -0.00882 -0.00079 -0.01905
Cl28 -0.00078 -0.00151 -0.00123
Nb1 -0.01625 -0.00994 -0.02685
Nb2 0.00031 -0.00001 0.00163
Nb3 0.00108 -0.00102 0.00674
Nb4 0.00017 -0.00091 -0.00702
Nb5 -0.00228 0.00129 0.00357
Ag1 -0.01439 0.01557 -0.01040
Ag2 0.00085 -0.00007 0.00004
Ag3 0.00104 0.00274 -0.00145

Cl26 moved by 0.01500 0.00002 0.00003; energy -75986.781409
Cl1 -0.00007 0.00211 0.00004
Cl2 -0.00087 0.00049 0.00116
Cl3 0.00131 0.00174 -0.00180
Cl4 -0.00006 0.00092 -0.00074
Cl5 0.00131 0.00065 -0.00021
Cl6 0.00198 -0.00076 0.00189
Cl7 -0.00133 0.00015 0.00365
Cl8 0.00394 0.00018 0.00152
Cl9 -0.00169 -0.00106 0.00527
Cl10 0.02278 -0.00883 0.00368
Cl11 -0.00159 -0.00042 -0.00066
Cl12 0.00057 -0.00189 -0.00046
Cl13 0.00080 -0.00012 0.00085
Cl14 -0.00011 0.00093 -0.00061
Cl15 0.00222 0.00030 0.00011
Cl16 -0.00067 0.00034 -0.00155
Cl17 -0.00032 0.00022 -0.00038
Cl18 -0.00066 -0.00011 0.00149
Cl19 -0.00001 0.00059 -0.00013
Cl20 -0.00312 0.00466 0.00093
Cl21 0.00281 0.00124 0.00267
Cl22 0.00049 -0.00045 -0.00119
Cl23 0.00190 0.00050 0.00206
Cl24 -0.00060 0.00166 -0.00050
Cl25 0.01737 0.00356 0.00803
Cl26 -0.14844 -0.06690 -0.06280
Cl27 0.01201 0.01088 -0.00790
Cl28 -0.00069 -0.00371 0.00174
Nb1 0.09924 0.05559 0.05195
Nb2 -0.00255 0.00088 -0.00770
Nb3 -0.00342 -0.00110 -0.00357
Nb4 -0.00146 -0.00078 -0.00307
Nb5 -0.00167 -0.00194 0.00487
Ag1 -0.00245 -0.00030 0.00016
Ag2 0.00124 -0.00041 0.00104
Ag3 0.00181 0.00119 0.00016

Cl26 moved by -0.01500 -0.00002 -0.00003; energy -75986.781399
Cl1 -0.00090 0.00010 0.00298
Cl2 -0.00055 -0.00056 0.00082
Cl3 0.00124 0.00132 -0.00149
Cl4 0.00261 -0.00297 0.00010
Cl5 0.00089 0.00042 -0.00026
Cl6 0.00118 -0.00078 0.00127
Cl7 -0.00103 -0.00012 -0.00166
Cl8 -0.00087 -0.00222 -0.00075
Cl9 0.00135 0.00050 -0.00687
Cl10 -0.02396 0.00738 -0.00272
Cl11 -0.00092 0.00015 0.00116
Cl12 0.00051 -0.00198 0.00038
Cl13 0.00170 0.00016 -0.00167
Cl14 -0.00005 0.00074 -0.00079
Cl15 0.00135 0.00193 -0.00011
Cl16 -0.00221 -0.00166 0.00173
Cl17 0.00001 -0.00097 -0.00032
Cl18 -0.00075 0.00003 0.00100
Cl19 -0.00077 -0.00019 -0.00033
Cl20 0.00343 -0.00243 -0.00169
Cl21 0.00155 0.00064 0.00090
Cl22 -0.00031 -0.00044 -0.00219
Cl23 0.00010 0.00035 0.00015
Cl24 -0.00069 0.00343 -0.00314
Cl25 -0.01569 -0.00609 -0.01090
Cl26 0.15326 0.07056 0.06845
Cl27 -0.01298 -0.00922 0.00771
Cl28 -0.00070 -0.00188 -0.00011
Nb1 -0.10461 -0.06007 -0.05274
Nb2 0.00210 0.00154 0.00274
Nb3 -0.00255 -0.00257 0.00287
Nb4 0.00146 0.00010 -0.00483
Nb5 -0.00330 0.00412 0.00047
Ag1 -0.00067 -0.00229 0.00123
Ag2 0.00094 0.00051 0.00089
Ag3 -0.00017 0.00246 -0.00228

Cl26 moved by 0.00404 0.01444 0.00003; energy -75986.781751
Cl1 0.00007 0.00214 -0.00008
Cl2 -0.00086 0.00042 0.00112
Cl3 0.00139 0.00180 -0.00194
Cl4 -0.00097 0.00393 0.00070
Cl5 0.00130 0.00080 -0.00018
Cl6 0.00184 -0.00020 0.00200
Cl7 -0.00126 0.00001 0.00297
Cl8 0.00342 -0.00009 0.00134
Cl9 -0.00119 -0.00354 0.00132
Cl10 0.00256 -0.00604 -0.00179
Cl11 -0.00156 -0.00007 -0.00033
Cl12 0.00035 -0.00130 -0.00031
Cl13 0.00085 -0.00019 0.00057
Cl14 -0.00009 0.00085 -0.00064
Cl15 0.00201 0.00098 0.00005
Cl16 -0.00046 0.00193 -0.00290
Cl17 -0.00051 0.00114 0.00003
Cl18 -0.00057 0.00009 0.00127
Cl19 -0.00016 0.00050 -0.00022
Cl20 0.00331 0.01783 0.00838
Cl21 0.00254 0.00106 0.00230
Cl22 0.00035 -0.00046 -0.00132
Cl23 0.00171 0.00049 0.00184
Cl24 -0.00059 0.00180 -0.00078
Cl25 0.01144 0.00620 0.00596
Cl26 -0.10528 -0.07843 -0.05064
Cl27 0.01256 0.00686 -0.00653
Cl28 -0.00068 -0.00357 0.00156
Nb1 0.07639 0.05151 0.04168
Nb2 -0.00193 0.00094 -0.00656
Nb3 -0.00310 -0.00098 -0.00281
Nb4 -0.00117 -0.00261 -0.00284
Nb5 -0.00164 -0.00243 0.00516
Ag1 -0.00230 -0.00002 0.00074
Ag2 0.00078 -0.00177 0.00111
Ag3 0.00146 0.00041 -0.00021

Cl26 moved by -0.00404 -0.01444 -0.00003; energy -75986.781753
Cl1 -0.00103 0.00009 0.00310
Cl2 -0.00054 -0.00050 0.00086
Cl3 0.00115 0.00127 -0.00134
Cl4 0.00342 -0.00576 -0.00127
Cl5 0.00089 0.00026 -0.00029
Cl6 0.00132 -0.00134 0.00116
Cl7 -0.00111 0.00001 -0.00100
Cl8 -0.00033 -0.00194 -0.00055
Cl9 0.00083 0.00299 -0.00285
Cl10 -0.00345 0.00427 0.00297
Cl11 -0.00095 -0.00020 0.00083
Cl12 0.00068 -0.00251 0.00023
Cl13 0.00165 0.00023 -0.00138
Cl14 -0.00008 0.00083 -0.00076
Cl15 0.00157 0.00123 -0.00005
Cl16 -0.00239 -0.00315 0.00296
Cl17 0.00019 -0.00190 -0.00074
Cl18 -0.00083 -0.00017 0.00121
Cl19 -0.00061 -0.00009 -0.00023
Cl20 -0.00316 -0.01620 -0.00949
Cl21 0.00183 0.00083 0.00128
Cl22 -0.00016 -0.00043 -0.00205
Cl23 0.00030 0.00036 0.00037
Cl24 -0.00070 0.00329 -0.00285
Cl25 -0.00955 -0.00884 -0.00873
Cl26 0.10815 0.07908 0.05450
Cl27 -0.01359 -0.00504 0.00631
Cl28 -0.00071 -0.00203 0.00007
Nb1 -0.08001 -0.05237 -0.04061
Nb2 0.00144 0.00148 0.00159
Nb3 -0.00288 -0.00270 0.00209
Nb4 0.00114 0.00196 -0.00501
Nb5 -0.00324 0.00445 0.00018
Ag1 -0.00083 -0.00256 0.00061
Ag2 0.00140 0.00188 0.00081
Ag3 0.00021 0.00324 -0.00189

Cl26 moved by 0.00005 0.00007 0.01500; energy -75986.782058
Cl1 -0.00008 0.00151 0.00039
Cl2 -0.00086 0.00028 0.00107
Cl3 0.00123 0.00153 -0.00159
Cl4 -0.00001 0.00173 0.00005
Cl5 0.00112 0.00058 -0.00033
Cl6 0.00161 -0.00065 0.00169
Cl7 -0.00114 0.00002 0.00318
Cl8 0.00276 -0.00039 0.00417
Cl9 0.00655 0.00058 0.01572
Cl10 0.00320 -0.00483 -0.00117
Cl11 -0.00153 -0.00021 -0.00032
Cl12 0.00056 -0.00213 -0.00034
Cl13 0.00095 -0.00006 0.00057
Cl14 -0.00015 0.00101 -0.00059
Cl15 0.00212 0.00038 -0.00009
Cl16 -0.00108 -0.00123 -0.00026
Cl17 -0.00023 0.00007 -0.00025
Cl18 -0.00073 -0.00018 0.00147
Cl19 -0.00028 0.00035 -0.00024
Cl20 0.00128 0.01007 0.00089
Cl21 0.00298 0.00129 0.00277
Cl22 0.00052 -0.00041 -0.00121
Cl23 0.00177 0.00049 0.00192
Cl24 -0.00066 0.00186 -0.00057
Cl25 0.00585 0.00077 0.00568
Cl26 -0.06604 -0.03651 -0.06413
Cl27 -0.00583 -0.00252 -0.00455
Cl28 -0.00081 -0.00347 0.00161
Nb1 0.05425 0.03132 0.04157
Nb2 -0.00170 0.00102 -0.00648
Nb3 -0.00354 -0.00154 -0.00347
Nb4 -0.00072 -0.00032 -0.00307
Nb5 -0.00192 0.00007 0.00421
Ag1 -0.00148 -0.00090 0.00050
Ag2 0.00089 -0.00069 0.00125
Ag3 0.00115 0.00108 -0.00003

Cl26 moved by -0.00005 -0.00007 -0.01500; energy -75986.782037
Cl1 -0.00088 0.00072 0.00260
Cl2 -0.00055 -0.00035 0.00091
Cl3 0.00131 0.00154 -0.00171
Cl4 0.00251 -0.00368 -0.00069
Cl5 0.00109 0.00049 -0.00013
Cl6 0.00155 -0.00089 0.00147
Cl7 -0.00121 0.00001 -0.00121
Cl8 0.00038 -0.00160 -0.00313
Cl9 -0.00720 -0.00120 -0.01792
Cl10 -0.00419 0.00308 0.00241
Cl11 -0.00099 -0.00007 0.00081
Cl12 0.00051 -0.00174 0.00026
Cl13 0.00154 0.00010 -0.00137
Cl14 -0.00001 0.00065 -0.00081
Cl15 0.00146 0.00185 0.00010
Cl16 -0.00180 -0.00006 0.00044
Cl17 -0.00009 -0.00083 -0.00045
Cl18 -0.00068 0.00009 0.00104
Cl19 -0.00049 0.00005 -0.00021
Cl20 -0.00108 -0.00798 -0.00166
Cl21 0.00138 0.00060 0.00080
Cl22 -0.00033 -0.00048 -0.00216
Cl23 0.00026 0.00035 0.00030
Cl24 -0.00063 0.00322 -0.00304
Cl25 -0.00379 -0.00321 -0.00846
Cl26 0.06651 0.03692 0.06550
Cl27 0.00507 0.00441 0.00415
Cl28 -0.00058 -0.00213 0.00004
Nb1 -0.05557 -0.03250 -0.03778
Nb2 0.00111 0.00135 0.00148
Nb3 -0.00244 -0.00211 0.00272
Nb4 0.00072 -0.00035 -0.00488
Nb5 -0.00301 0.00203 0.00119
Ag1 -0.00166 -0.00168 0.00080
Ag2 0.00129 0.00078 0.00068
Ag3 0.00050 0.00259 -0.00207

Cl27 moved by 0.01500 0.00002 0.00003; energy -75986.782129
Cl1 -0.00020 0.00208 0.00261
Cl2 -0.00044 -0.00054 0.00075
Cl3 0.00138 0.00176 -0.00167
Cl4 0.00109 -0.00032 0.00001
Cl5 0.00108 0.00058 -0.00030
Cl6 0.00176 -0.00085 0.00158
Cl7 -0.00039 -0.00093 -0.00059
Cl8 0.00144 -0.00086 0.00039
Cl9 0.00580 0.00214 -0.00888
Cl10 -0.00343 -0.00318 0.00293
Cl11 -0.00068 0.00015 0.00096
Cl12 0.00213 -0.00098 0.00021
Cl13 0.00186 0.00003 -0.00177
Cl14 -0.00004 0.00081 -0.00081
Cl15 0.00180 0.00161 -0.00009
Cl16 -0.00145 -0.00025 -0.00014
Cl17 -0.00019 -0.00025 -0.00048
Cl18 -0.00048 0.00025 0.00072
Cl19 0.00060 0.00077 0.00031
Cl20 0.00589 -0.00467 -0.00940
Cl21 0.00200 0.00090 0.00160
Cl22 -0.00026 -0.00050 -0.00207
Cl23 0.00058 0.00035 0.00074
Cl24 -0.00029 0.00274 -0.00282
Cl25 0.00070 -0.00159 0.00724
Cl26 0.01194 0.00999 -0.00496
Cl27 -0.05412 -0.02623 0.06142
Cl28 -0.00019 -0.00252 -0.00033
Nb1 0.02955 0.02187 -0.04822
Nb2 -0.00025 0.00195 0.00042
Nb3 -0.00353 -0.00228 0.00273
Nb4 -0.00011 -0.00130 -0.00299
Nb5 -0.00309 -0.00203 0.00087
Ag1 -0.00304 -0.00072 0.00128
Ag2 0.00153 0.00035 0.00030
Ag3 0.00106 0.00166 -0.00152

Cl27 moved by -0.01500 -0.00002 -0.00003; energy -75986.782140
Cl1 -0.00077 0.00012 0.00039
Cl2 -0.00097 0.00047 0.00123
Cl3 0.00117 0.00131 -0.00161
Cl4 0.00142 -0.00167 -0.00064
Cl5 0.00112 0.00048 -0.00017
Cl6 0.00140 -0.00070 0.00158
Cl7 -0.00198 0.00095 0.00256
Cl8 0.00167 -0.00115 0.00047
Cl9 -0.00618 -0.00277 0.00735
Cl10 0.00240 0.00140 -0.00172
Cl11 -0.00183 -0.00043 -0.00046
Cl12 -0.00103 -0.00295 -0.00026
Cl13 0.00064 0.00002 0.00096
Cl14 -0.00012 0.00086 -0.00059
Cl15 0.00178 0.00061 0.00009
Cl16 -0.00143 -0.00107 0.00031
Cl17 -0.00012 -0.00050 -0.00023
Cl18 -0.00093 -0.00034 0.00177
Cl19 -0.00139 -0.00037 -0.00077
Cl20 -0.00564 0.00671 0.00842
Cl21 0.00237 0.00099 0.00198
Cl22 0.00045 -0.00039 -0.00131
Cl23 0.00143 0.00049 0.00147
Cl24 -0.00100 0.00235 -0.00080
Cl25 0.00128 -0.00091 -0.01003
Cl26 -0.01303 -0.01018 0.00615
Cl27 0.05339 0.02761 -0.06053
Cl28 -0.00120 -0.00308 0.00198
Nb1 -0.02961 -0.02165 0.05062
Nb2 -0.00024 0.00046 -0.00542
Nb3 -0.00245 -0.00139 -0.00348
Nb4 0.00010 0.00065 -0.00491
Nb5 -0.00182 0.00415 0.00448
Ag1 -0.00009 -0.00186 0.00007
Ag2 0.00065 -0.00025 0.00163
Ag3 0.00060 0.00199 -0.00058

Cl27 moved by 0.00404 0.01444 0.00003; energy -75986.782051
Cl1 0.00035 0.00329 0.00281
Cl2 -0.00055 -0.00045 0.00079
Cl3 0.00153 0.00187 -0.00184
Cl4 0.00078 0.00033 0.00035
Cl5 0.00107 0.00072 -0.00036
Cl6 0.00156 -0.00036 0.00142
Cl7 -0.00173 0.00178 0.00093
Cl8 0.00124 -0.00102 0.00016
Cl9 0.00322 0.00520 -0.00878
Cl10 -0.00336 0.01167 -0.00805
Cl11 -0.00050 0.00057 0.00112
Cl12 -0.00091 0.00093 -0.00016
Cl13 0.00166 0.00004 -0.00135
Cl14 -0.00009 0.00088 -0.00080
Cl15 0.00145 0.00185 -0.00029
Cl16 -0.00120 -0.00001 -0.00036
Cl17 -0.00041 0.00015 -0.00039
Cl18 -0.00035 0.00038 0.00050
Cl19 0.00108 0.00273 -0.00071
Cl20 -0.00235 -0.00249 0.00317
Cl21 0.00179 0.00078 0.00141
Cl22 -0.00023 -0.00051 -0.00201
Cl23 0.00051 0.00028 0.00064
Cl24 -0.00037 0.00267 -0.00265
Cl25 0.00115 -0.00479 0.00273
Cl26 0.01252 0.00576 -0.00427
Cl27 -0.04109 -0.05675 0.07325
Cl28 -0.00021 -0.00250 -0.00022
Nb1 0.02985 0.03387 -0.05770
Nb2 0.00036 0.00236 0.00021
Nb3 -0.00318 -0.00207 0.00271
Nb4 0.00006 -0.00247 -0.00237
Nb5 -0.00292 -0.00367 0.00082
Ag1 -0.00271 -0.00032 0.00123
Ag2 0.00150 -0.00068 -0.00002
Ag3 0.00051 -0.00001 -0.00193

Cl27 moved by -0.00404 -0.01444 -0.00003; energy -75986.782028
Cl1 -0.00138 -0.00119 0.00016
Cl2 -0.00085 0.00036 0.00119
Cl3 0.00100 0.00119 -0.00143
Cl4 0.00175 -0.00234 -0.00099
Cl5 0.00113 0.00035 -0.00011
Cl6 0.00159 -0.00118 0.00174
Cl7 -0.00066 -0.00169 0.00100
Cl8 0.00187 -0.00100 0.00068
Cl9 -0.00365 -0.00572 0.00723
Cl10 0.00220 -0.01312 0.00898
Cl11 -0.00202 -0.00085 -0.00063
Cl12 0.00199 -0.00484 0.00009
Cl13 0.00083 0.00001 0.00054
Cl14 -0.00007 0.00080 -0.00060
Cl15 0.00213 0.00037 0.00029
Cl16 -0.00167 -0.00131 0.00053
Cl17 0.00010 -0.00091 -0.00032
Cl18 -0.00105 -0.00046 0.00199
Cl19 -0.00190 -0.00243 0.00030
Cl20 0.00253 0.00468 -0.00395
Cl21 0.00258 0.00111 0.00217
Cl22 0.00042 -0.00038 -0.00136
Cl23 0.00149 0.00056 0.00156
Cl24 -0.00092 0.00243 -0.00099
Cl25 0.00081 0.00232 -0.00541
Cl26 -0.01356 -0.00616 0.00552
Cl27 0.03971 0.05870 -0.07165
Cl28 -0.00119 -0.00309 0.00185
Nb1 -0.02886 -0.03449 0.05927
Nb2 -0.00088 0.00004 -0.00512
Nb3 -0.00280 -0.00163 -0.00346
Nb4 -0.00006 0.00181 -0.00551
Nb5 -0.00200 0.00586 0.00452
Ag1 -0.00042 -0.00225 0.00013
Ag2 0.00068 0.00077 0.00196
Ag3 0.00114 0.00367 -0.00017

Cl27 moved by 0.00005 0.00007 0.01500; energy -75986.781298
Cl1 -0.00036 0.00065 -0.00033
Cl2 -0.00131 0.00109 0.00153
Cl3 0.00088 0.00096 -0.00136
Cl4 0.00176 -0.00303 -0.00155
Cl5 0.00135 0.00050 -0.00001
Cl6 0.00140 -0.00103 0.00168
Cl7 -0.00300 0.00102 0.00444
Cl8 0.00419 0.00010 0.00268
Cl9 -0.00416 -0.00435 0.01467
Cl10 0.00234 -0.01154 0.00247
Cl11 -0.00256 -0.00123 -0.00153
Cl12 0.00294 -0.00664 -0.00019
Cl13 0.00006 -0.00008 0.00249
Cl14 -0.00021 0.00112 -0.00042
Cl15 0.00247 -0.00023 0.00016
Cl16 -0.00156 -0.00127 0.00017
Cl17 -0.00012 -0.00054 -0.00027
Cl18 -0.00121 -0.00067 0.00246
Cl19 -0.00273 -0.00244 -0.00060
Cl20 -0.00898 0.00850 0.00653
Cl21 0.00368 0.00186 0.00403
Cl22 0.00112 -0.00026 -0.00061
Cl23 0.00233 0.00057 0.00241
Cl24 -0.00139 0.00174 0.00056
Cl25 0.00913 0.00019 0.01758
Cl26 -0.00836 -0.00468 -0.00357
Cl27 0.05849 0.05701 -0.16428
Cl28 -0.00192 -0.00384 0.00419
Nb1 -0.04973 -0.04640 0.12291
Nb2 -0.00038 0.00017 -0.01055
Nb3 -0.00350 -0.00128 -0.00912
Nb4 -0.00034 0.00167 -0.00574
Nb5 -0.00102 0.00970 0.00711
Ag1 -0.00083 -0.00085 -0.00118
Ag2 0.00059 0.00018 0.00272
Ag3 0.00094 0.00331 0.00054

Cl27 moved by -0.00005 -0.00007 -0.01500; energy -75986.781263
Cl1 -0.00058 0.00162 0.00331
Cl2 -0.00011 -0.00114 0.00046
Cl3 0.00167 0.00212 -0.00195
Cl4 0.00076 0.00104 0.00089
Cl5 0.00086 0.00057 -0.00045
Cl6 0.00177 -0.00051 0.00149
Cl7 0.00063 -0.00098 -0.00251
Cl8 -0.00102 -0.00209 -0.00178
Cl9 0.00375 0.00379 -0.01658
Cl10 -0.00345 0.00990 -0.00123
Cl11 0.00005 0.00096 0.00201
Cl12 -0.00186 0.00278 0.00010
Cl13 0.00244 0.00012 -0.00329
Cl14 0.00006 0.00054 -0.00098
Cl15 0.00110 0.00247 -0.00015
Cl16 -0.00132 -0.00004 0.00002
Cl17 -0.00020 -0.00021 -0.00043
Cl18 -0.00020 0.00058 0.00005
Cl19 0.00192 0.00280 0.00013
Cl20 0.00934 -0.00652 -0.00741
Cl21 0.00068 0.00002 -0.00046
Cl22 -0.00094 -0.00063 -0.00277
Cl23 -0.00031 0.00028 -0.00019
Cl24 0.00010 0.00336 -0.00418
Cl25 -0.00748 -0.00276 -0.02089
Cl26 0.00702 0.00417 0.00511
Cl27 -0.06348 -0.05910 0.17199
Cl28 0.00049 -0.00175 -0.00249
Nb1 0.05456 0.05025 -0.12695
Nb2 -0.00017 0.00219 0.00557
Nb3 -0.00245 -0.00236 0.00838
Nb4 0.00033 -0.00235 -0.00222
Nb5 -0.00392 -0.00761 -0.00164
Ag1 -0.00232 -0.00173 0.00252
Ag2 0.00161 -0.00012 -0.00081
Ag3 0.00071 0.00033 -0.00265

Cl28 moved by 0.01500 0.00002 0.00003; energy -75986.782027
Cl1 -0.00039 0.00108 0.00119
Cl2 0.00176 -0.00210 -0.00049
Cl3 0.00113 0.00124 -0.00127
Cl4 0.00137 -0.00155 -0.00051
Cl5 0.00077 0.00033 -0.00054
Cl6 0.00148 -0.00082 0.00137
Cl7 -0.00298 0.00175 0.00157
Cl8 0.01482 -0.00777 0.00539
Cl9 0.00024 -0.00016 -0.00181
Cl10 -0.00051 -0.00080 0.00044
Cl11 -0.00137 -0.00035 0.00001
Cl12 0.00143 -0.00225 0.00045
Cl13 0.00521 -0.00082 -0.00401
Cl14 -0.00230 0.00089 0.00104
Cl15 0.00173 0.00122 -0.00010
Cl16 -0.00139 -0.00056 -0.00024
Cl17 -0.00020 -0.00031 -0.00045
Cl18 -0.00063 0.00008 0.00103
Cl19 -0.00090 -0.00071 -0.00083
Cl20 0.00022 0.00096 -0.00063
Cl21 0.00053 0.00084 0.00863
Cl22 0.01443 0.00698 -0.00611
Cl23 0.00004 0.00764 0.00376
Cl24 0.00611 -0.00447 -0.01207
Cl25 0.00098 -0.00130 -0.00130
Cl26 -0.00067 -0.00022 0.00057
Cl27 0.00013 0.00132 -0.00139
Cl28 -0.06733 0.00463 0.02756
Nb1 -0.00050 -0.00071 0.00385
Nb2 0.01384 -0.01459 -0.00461
Nb3 0.01388 0.00707 -0.02217
Nb4 0.00040 -0.00045 -0.00303
Nb5 -0.00201 0.00330 0.00338
Ag1 -0.00122 -0.00134 0.00094
Ag2 0.00106 0.00007 0.00124
Ag3 0.00082 0.00188 -0.00082

Cl28 moved by -0.01500 -0.00002 -0.00003; energy -75986.782045
Cl1 -0.00058 0.00115 0.00182
Cl2 -0.00316 0.00196 0.00245
Cl3 0.00141 0.00183 -0.00202
Cl4 0.00115 -0.00044 -0.00012
Cl5 0.00143 0.00074 0.00007
Cl6 0.00168 -0.00072 0.00179
Cl7 0.00060 -0.00174 0.00037
Cl8 -0.01202 0.00602 -0.00475
Cl9 -0.00066 -0.00043 0.00015
Cl10 -0.00055 -0.00091 0.00073
Cl11 -0.00114 0.00008 0.00049
Cl12 -0.00037 -0.00161 -0.00055
Cl13 -0.00270 0.00087 0.00312
Cl14 0.00212 0.00078 -0.00244
Cl15 0.00184 0.00101 0.00011
Cl16 -0.00149 -0.00075 0.00041
Cl17 -0.00011 -0.00044 -0.00025
Cl18 -0.00077 -0.00017 0.00147
Cl19 0.00009 0.00109 0.00036
Cl20 -0.00002 0.00116 -0.00019
Cl21 0.00379 0.00105 -0.00507
Cl22 -0.01456 -0.00817 0.00292
Cl23 0.00190 -0.00680 -0.00157
Cl24 -0.00746 0.00969 0.00863
Cl25 0.00094 -0.00120 -0.00148
Cl26 -0.00068 -0.00026 0.00081
Cl27 -0.00088 0.00059 0.00101
Cl28 0.06646 -0.01046 -0.02656
Nb1 0.00095 0.00044 -0.00032
Nb2 -0.01425 0.01749 -0.00034
Nb3 -0.01970 -0.01100 0.02203
Nb4 -0.00040 -0.00022 -0.00487
Nb5 -0.00287 -0.00118 0.00198
Ag1 -0.00192 -0.00124 0.00043
Ag2 0.00112 0.00002 0.00069
Ag3 0.00083 0.00177 -0.00129

Cl28 moved by 0.00404 0.01444 0.00003; energy -75986.781853
Cl1 -0.00031 0.00148 0.00094
Cl2 -0.00888 0.01278 0.00697
Cl3 0.00153 0.00192 -0.00243
Cl4 0.00077 0.00023 -0.00039
Cl5 0.00200 0.00116 0.00023
Cl6 0.00171 -0.00042 0.00150
Cl7 -0.00083 0.00720 -0.00516
Cl8 -0.00512 -0.00162 -0.00190
Cl9 -0.00003 -0.00031 -0.00192
Cl10 -0.00022 -0.00139 0.00021
Cl11 -0.00114 0.00033 0.00002
Cl12 0.00071 -0.00035 0.00038
Cl13 0.00821 0.00061 -0.01197
Cl14 -0.00008 0.01082 -0.00845
Cl15 0.00162 0.00146 -0.00009
Cl16 -0.00132 -0.00030 -0.00015
Cl17 -0.00077 0.00099 -0.00026
Cl18 -0.00061 0.00023 0.00119
Cl19 0.00031 0.00138 0.00019
Cl20 0.00046 0.00049 -0.00105
Cl21 -0.00004 -0.00270 -0.00004
Cl22 0.01449 0.00468 -0.00659
Cl23 0.00708 0.01902 0.01069
Cl24 -0.00536 -0.00220 0.00669
Cl25 -0.00010 -0.00161 -0.00259
Cl26 -0.00156 -0.00076 0.00002
Cl27 0.00003 0.00126 -0.00150
Cl28 -0.01062 -0.08906 0.02025
Nb1 0.00071 0.00174 0.00597
Nb2 0.00488 0.01741 -0.01298
Nb3 -0.00451 0.02010 0.00074
Nb4 -0.00049 -0.00357 -0.00445
Nb5 -0.00295 -0.00233 0.00358
Ag1 -0.00151 -0.00026 0.00136
Ag2 0.00108 -0.00017 0.00152
Ag3 0.00086 0.00176 -0.00049

Cl28 moved by -0.00404 -0.01444 -0.00003; energy -75986.781949
Cl1 -0.00066 0.00075 0.00207
Cl2 0.00740 -0.01261 -0.00489
Cl3 0.00102 0.00117 -0.00087
Cl4 0.00174 -0.00220 -0.00024
Cl5 0.00021 -0.00009 -0.00069
Cl6 0.00145 -0.00112 0.00167
Cl7 -0.00153 -0.00694 0.00687
Cl8 0.00824 -0.00051 0.00274
Cl9 -0.00039 -0.00028 0.00026
Cl10 -0.00084 -0.00033 0.00096
Cl11 -0.00137 -0.00060 0.00048
Cl12 0.00033 -0.00350 -0.00048
Cl13 -0.00575 -0.00068 0.01116
Cl14 -0.00007 -0.00948 0.00735
Cl15 0.00196 0.00075 0.00009
Cl16 -0.00156 -0.00102 0.00033
Cl17 0.00046 -0.00174 -0.00044
Cl18 -0.00080 -0.00032 0.00133
Cl19 -0.00107 -0.00101 -0.00065
Cl20 -0.00026 0.00164 0.00023
Cl21 0.00439 0.00461 0.00346
Cl22 -0.01466 -0.00563 0.00332
Cl23 -0.00486 -0.01751 -0.00812
Cl24 0.00410 0.00722 -0.01037
Cl25 0.00201 -0.00089 -0.00020
Cl26 0.00020 0.00027 0.00136
Cl27 -0.00079 0.00063 0.00116
Cl28 0.01066 0.08120 -0.01969
Nb1 -0.00024 -0.00198 -0.00246
Nb2 -0.00636 -0.01300 0.00781
Nb3 -0.00171 -0.02393 -0.00059
Nb4 0.00048 0.00292 -0.00349
Nb5 -0.00200 0.00438 0.00176
Ag1 -0.00162 -0.00231 0.00001
Ag2 0.00110 0.00026 0.00040
Ag3 0.00079 0.00189 -0.00162

Cl28 moved by 0.00005 0.00007 0.01500; energy -75986.781817
Cl1 -0.00080 0.00077 0.00255
Cl2 0.00256 -0.00563 -0.00030
Cl3 0.00132 0.00144 -0.00160
Cl4 0.00153 -0.00120 0.00012
Cl5 0.00101 0.00043 -0.00011
Cl6 0.00171 -0.00083 0.00201
Cl7 -0.00007 -0.00769 0.00295
Cl8 0.00890 -0.00637 0.00014
Cl9 -0.00078 -0.00049 0.00151
Cl10 -0.00084 -0.00031 0.00113
Cl11 -0.00102 0.00002 0.00098
Cl12 0.00076 -0.00011 0.00095
Cl13 -0.00539 0.00214 0.01235
Cl14 0.00146 -0.00693 0.00096
Cl15 0.00174 0.00123 0.00010
Cl16 -0.00164 -0.00094 0.00082
Cl17 0.00029 -0.00116 -0.00028
Cl18 -0.00075 -0.00015 0.00140
Cl19 -0.00002 0.00064 0.00032
Cl20 -0.00020 0.00147 0.00037
Cl21 0.00737 0.00276 0.02140
Cl22 -0.00778 -0.00352 -0.00438
Cl23 0.00134 0.00470 -0.00014
Cl24 -0.01071 0.01406 0.00475
Cl25 0.00252 -0.00076 0.00065
Cl26 0.00025 0.00027 0.00147
Cl27 -0.00152 0.00020 0.00314
Cl28 0.02723 0.01090 -0.09753
Nb1 -0.00015 -0.00123 -0.00547
Nb2 -0.01118 0.01981 0.01655
Nb3 -0.01496 -0.02423 0.03995
Nb4 -0.00015 0.00102 -0.00490
Nb5 -0.00232 0.00035 0.00110
Ag1 -0.00161 -0.00260 -0.00108
Ag2 0.00113 0.00021 0.00008
Ag3 0.00081 0.00172 -0.00195

Cl28 moved by -0.00005 -0.00007 -0.01500; energy -75986.781810
Cl1 -0.00017 0.00145 0.00047
Cl2 -0.00389 0.00543 0.00220
Cl3 0.00122 0.00162 -0.00167
Cl4 0.00099 -0.00080 -0.00075
Cl5 0.00118 0.00063 -0.00036
Cl6 0.00144 -0.00071 0.00115
Cl7 -0.00230 0.00791 -0.00106
Cl8 -0.00579 0.00437 0.00078
Cl9 0.00037 -0.00009 -0.00316
Cl10 -0.00023 -0.00139 0.00004
Cl11 -0.00149 -0.00030 -0.00048
Cl12 0.00030 -0.00381 -0.00107
Cl13 0.00782 -0.00204 -0.01291
Cl14 -0.00160 0.00844 -0.00233
Cl15 0.00184 0.00100 -0.00010
Cl16 -0.00124 -0.00038 -0.00066
Cl17 -0.00059 0.00039 -0.00043
Cl18 -0.00065 0.00007 0.00107
Cl19 -0.00075 -0.00025 -0.00078
Cl20 0.00040 0.00066 -0.00118
Cl21 -0.00279 -0.00083 -0.01712
Cl22 0.00793 0.00265 0.00090
Cl23 0.00068 -0.00393 0.00229
Cl24 0.00921 -0.00877 -0.00829
Cl25 -0.00058 -0.00174 -0.00339
Cl26 -0.00158 -0.00075 -0.00008
Cl27 0.00079 0.00170 -0.00354
Cl28 -0.02691 -0.01482 0.09577
Nb1 0.00060 0.00095 0.00892
Nb2 0.01054 -0.01736 -0.02167
Nb3 0.00737 0.01871 -0.03793
Nb4 0.00014 -0.00166 -0.00296
Nb5 -0.00262 0.00182 0.00421
Ag1 -0.00153 0.00000 0.00243
Ag2 0.00106 -0.00011 0.00185
Ag3 0.00084 0.00192 -0.00016

Nb1 moved by 0.01500 0.00002 0.00003; energy -75986.780724
Cl1 -0.00018 0.00105 0.00125
Cl2 -0.00090 -0.00001 0.00106
Cl3 0.00130 0.00155 -0.00216
Cl4 0.00259 -0.00198 0.00111
Cl5 -0.00015 0.00019 -0.00076
Cl6 0.00071 0.00202 0.00229
Cl7 -0.00122 0.00003 0.00139
Cl8 -0.00101 -0.00226 -0.00111
Cl9 0.00384 0.00277 -0.00336
Cl10 0.03416 -0.03535 -0.00352
Cl11 -0.00246 0.00242 0.00031
Cl12 0.00035 -0.00171 0.00025
Cl13 0.00038 0.00006 0.00054
Cl14 -0.00021 0.00056 -0.00064
Cl15 0.00003 0.00312 -0.00073
Cl16 -0.00137 -0.00067 0.00071
Cl17 0.00059 -0.00068 0.00061
Cl18 -0.00088 0.00010 0.00108
Cl19 -0.00209 -0.00021 -0.00100
Cl20 0.03266 -0.03111 -0.00995
Cl21 0.00013 -0.00084 -0.00161
Cl22 -0.00046 -0.00047 -0.00226
Cl23 0.00053 0.00043 0.00064
Cl24 -0.00135 0.00332 -0.00190
Cl25 0.03204 0.02192 0.01459
Cl26 0.10434 0.05452 0.05717
Cl27 0.02950 0.02306 -0.05197
Cl28 -0.00141 -0.00209 0.00042
Nb1 -0.24263 -0.02161 -0.00816
Nb2 0.00409 0.00174 -0.00091
Nb3 0.00194 -0.00074 0.00100
Nb4 0.00229 -0.00188 -0.00471
Nb5 -0.00022 0.00143 0.00386
Ag1 0.01280 -0.00689 0.00685
Ag2 -0.00362 -0.00728 0.00136
Ag3 -0.00412 -0.00453 -0.00175

Nb1 moved by -0.01500 -0.00002 -0.00003; energy -75986.780736
Cl1 -0.00079 0.00118 0.00173
Cl2 -0.00051 -0.00006 0.00092
Cl3 0.00124 0.00151 -0.00112
Cl4 -0.00007 -0.00001 -0.00175
Cl5 0.00234 0.00086 0.00030
Cl6 0.00244 -0.00357 0.00086
Cl7 -0.00115 -0.00001 0.00054
Cl8 0.00414 0.00025 0.00193
Cl9 -0.00439 -0.00346 0.00216
Cl10 -0.03583 0.03537 0.00494
Cl11 -0.00006 -0.00269 0.00019
Cl12 0.00073 -0.00215 -0.00034
Cl13 0.00212 -0.00002 -0.00134
Cl14 0.00005 0.00112 -0.00076
Cl15 0.00357 -0.00092 0.00072
Cl16 -0.00149 -0.00066 -0.00052
Cl17 -0.00092 -0.00008 -0.00132
Cl18 -0.00053 -0.00018 0.00141
Cl19 0.00132 0.00062 0.00055
Cl20 -0.03182 0.03171 0.00881
Cl21 0.00424 0.00274 0.00523
Cl22 0.00065 -0.00042 -0.00111
Cl23 0.00149 0.00041 0.00157
Cl24 0.00006 0.00176 -0.00171
Cl25 -0.03288 -0.02628 -0.01939
Cl26 -0.09954 -0.05103 -0.05173
Cl27 -0.02968 -0.02135 0.05223
Cl28 0.00002 -0.00351 0.00121
Nb1 0.23928 0.01928 0.00861
Nb2 -0.00464 0.00067 -0.00409
Nb3 -0.00794 -0.00296 -0.00177
Nb4 -0.00227 0.00127 -0.00319
Nb5 -0.00474 0.00068 0.00151
Ag1 -0.01602 0.00429 -0.00549
Ag2 0.00582 0.00741 0.00059
Ag3 0.00579 0.00818 -0.00037

Nb1 moved by 0.00404 0.01444 0.00003; energy -75986.780538
Cl1 -0.00285 -0.00426 0.00665
Cl2 -0.00062 -0.00026 0.00100
Cl3 0.00027 -0.00046 0.00007
Cl4 0.00480 -0.01191 -0.00318
Cl5 0.00008 -0.00155 -0.00041
Cl6 0.00148 -0.00573 0.00092
Cl7 0.00031 0.00119 -0.00101
Cl8 0.00084 -0.00127 -0.00016
Cl9 0.00110 0.01446 -0.01384
Cl10 -0.03533 0.05671 0.00676
Cl11 -0.00124 -0.00525 -0.00049
Cl12 0.00296 -0.00816 0.00068
Cl13 0.00211 0.00163 -0.00201
Cl14 -0.00012 0.00071 -0.00062
Cl15 0.00263 -0.00332 0.00104
Cl16 -0.00396 -0.00631 0.00615
Cl17 0.00328 -0.01002 -0.00262
Cl18 -0.00178 -0.00172 0.00298
Cl19 -0.00178 -0.00220 -0.00053
Cl20 -0.03622 0.06175 0.01253
Cl21 0.00174 0.00034 -0.00042
Cl22 -0.00011 -0.00025 -0.00243
Cl23 0.00071 0.00064 0.00047
Cl24 -0.00146 0.00489 -0.00238
Cl25 0.02720 0.02850 0.01224
Cl26 0.08431 0.05076 0.04689
Cl27 0.02837 0.03540 -0.06005
Cl28 -0.00144 -0.00058 -0.00036
Nb1 -0.08502 -0.25312 -0.00556
Nb2 0.00017 -0.00165 0.00219
Nb3 -0.00173 -0.00493 0.00369
Nb4 0.00039 0.02066 -0.01090
Nb5 -0.00323 0.02446 -0.00343
Ag1 0.01011 -0.01275 0.00374
Ag2 0.00217 0.01562 0.00220
Ag3 0.00187 0.01798 0.00022

Nb1 moved by -0.00404 -0.01444 -0.00003; energy -75986.780544
Cl1 0.00183 0.00644 -0.00365
Cl2 -0.00079 0.00019 0.00098
Cl3 0.00226 0.00352 -0.00336
Cl4 -0.00228 0.00992 0.00254
Cl5 0.00210 0.00260 -0.00005
Cl6 0.00170 0.00421 0.00228
Cl7 -0.00268 -0.00117 0.00290
Cl8 0.00228 -0.00074 0.00099
Cl9 -0.00146 -0.01524 0.01205
Cl10 0.03190 -0.05575 -0.00534
Cl11 -0.00130 0.00495 0.00096
Cl12 -0.00188 0.00431 -0.00078
Cl13 0.00039 -0.00159 0.00122
Cl14 -0.00004 0.00096 -0.00078
Cl15 0.00097 0.00555 -0.00103
Cl16 0.00114 0.00502 -0.00600
Cl17 -0.00360 0.00931 0.00193
Cl18 0.00037 0.00164 -0.00048
Cl19 0.00102 0.00263 0.00007
Cl20 0.03895 -0.06244 -0.01414
Cl21 0.00263 0.00155 0.00402
Cl22 0.00029 -0.00064 -0.00095
Cl23 0.00132 0.00021 0.00174
Cl24 0.00017 0.00020 -0.00123
Cl25 -0.02698 -0.03132 -0.01618
Cl26 -0.08181 -0.05040 -0.04324
Cl27 -0.02950 -0.03321 0.06117
Cl28 0.00005 -0.00501 0.00199
Nb1 0.08347 0.25241 0.00711
Nb2 -0.00072 0.00403 -0.00718
Nb3 -0.00425 0.00126 -0.00445
Nb4 -0.00040 -0.02135 0.00300
Nb5 -0.00171 -0.02234 0.00880
Ag1 -0.01323 0.01014 -0.00233
Ag2 0.00005 -0.01553 -0.00027
Ag3 -0.00025 -0.01433 -0.00233

Nb1 moved by 0.00005 0.00007 0.01500; energy -75986.780461
Cl1 -0.00168 0.00141 0.00710
Cl2 0.00023 -0.00203 -0.00015
Cl3 0.00232 0.00263 -0.00345
Cl4 0.00210 -0.00212 0.00061
Cl5 0.00229 0.00150 0.00089
Cl6 0.00397 0.00042 0.00441
Cl7 0.00261 0.00163 -0.00729
Cl8 -0.00372 -0.00295 -0.00388
Cl9 -0.00735 -0.01881 0.05406
Cl10 0.00112 -0.00593 0.01004
Cl11 0.00071 0.00045 0.00248
Cl12 -0.00179 0.00357 0.00147
Cl13 0.00468 -0.00030 -0.00957
Cl14 0.00091 -0.00115 -0.00187
Cl15 -0.00113 0.00920 0.00047
Cl16 -0.00261 -0.00059 0.00551
Cl17 0.00037 -0.00075 0.00021
Cl18 0.00003 0.00156 -0.00047
Cl19 0.00189 0.00142 0.00078
Cl20 -0.01721 0.02584 0.01550
Cl21 -0.00298 -0.00172 -0.00421
Cl22 -0.00345 -0.00097 -0.00544
Cl23 -0.00250 0.00008 -0.00279
Cl24 0.00111 0.00573 -0.00950
Cl25 0.03486 0.01946 0.02724
Cl26 0.05287 0.02852 0.04035
Cl27 -0.05198 -0.04796 0.12878
Cl28 0.00140 0.00101 -0.00641
Nb1 -0.00742 -0.00418 -0.27931
Nb2 0.00152 0.00118 0.02339
Nb3 -0.00121 -0.00142 0.02567
Nb4 0.00039 -0.00990 -0.01048
Nb5 -0.00466 -0.00708 -0.00307
Ag1 -0.00989 -0.00278 0.00849
Ag2 0.00236 0.00134 -0.00377
Ag3 0.00184 0.00367 -0.00579

Nb1 moved by -0.00005 -0.00007 -0.01500; energy -75986.780430
Cl1 0.00072 0.00083 -0.00409
Cl2 -0.00165 0.00196 0.00213
Cl3 0.00022 0.00043 0.00019
Cl4 0.00042 0.00014 -0.00123
Cl5 -0.00012 -0.00047 -0.00136
Cl6 -0.00081 -0.00197 -0.00126
Cl7 -0.00498 -0.00164 0.00921
Cl8 0.00683 0.00092 0.00475
Cl9 0.00862 0.02028 -0.06032
Cl10 -0.00153 0.00316 -0.00883
Cl11 -0.00321 -0.00073 -0.00197
Cl12 0.00286 -0.00738 -0.00154
Cl13 -0.00219 0.00039 0.00885
Cl14 -0.00108 0.00284 0.00048
Cl15 0.00471 -0.00705 -0.00048
Cl16 -0.00025 -0.00076 -0.00537
Cl17 -0.00070 0.00001 -0.00093
Cl18 -0.00143 -0.00164 0.00294
Cl19 -0.00264 -0.00099 -0.00124
Cl20 0.01698 -0.02305 -0.01566
Cl21 0.00739 0.00365 0.00786
Cl22 0.00365 0.00009 0.00207
Cl23 0.00453 0.00076 0.00502
Cl24 -0.00241 -0.00065 0.00593
Cl25 -0.03394 -0.02258 -0.02986
Cl26 -0.05280 -0.02830 -0.03906
Cl27 0.04695 0.04579 -0.12107
Cl28 -0.00278 -0.00662 0.00805
Nb1 0.00979 0.00620 0.27853
Nb2 -0.00208 0.00124 -0.02841
Nb3 -0.00479 -0.00229 -0.02657
Nb4 -0.00039 0.00932 0.00266
Nb5 -0.00030 0.00916 0.00836
Ag1 0.00681 0.00024 -0.00719
Ag2 -0.00019 -0.00122 0.00573
Ag3 -0.00021 -0.00005 0.00371

Nb2 moved by 0.01500 0.00002 0.00003; energy -75986.780195
Cl1 -0.00046 0.00115 0.00091
Cl2 0.05064 -0.07391 -0.01219
Cl3 0.00030 0.00137 -0.00004
Cl4 0.00027 -0.00060 -0.00057
Cl5 0.00293 0.00131 0.00091
Cl6 0.00140 -0.00111 0.00156
Cl7 0.05256 0.01726 -0.07688
Cl8 0.09212 0.04361 0.04538
Cl9 -0.00106 -0.00021 -0.00074
Cl10 -0.00177 0.00069 0.00064
Cl11 -0.00259 -0.00139 0.00011
Cl12 0.00124 -0.00392 -0.00015
Cl13 0.00365 -0.00166 -0.00201
Cl14 0.00223 0.00033 -0.00289
Cl15 0.00389 -0.00088 -0.00079
Cl16 -0.00065 -0.00092 -0.00071
Cl17 0.00034 -0.00099 -0.00088
Cl18 -0.00035 -0.00018 0.00105
Cl19 -0.00135 0.00005 -0.00080
Cl20 -0.00005 0.00089 -0.00033
Cl21 0.00780 0.00165 0.00212
Cl22 0.00614 -0.00009 -0.00054
Cl23 0.10057 0.02460 0.06498
Cl24 0.01301 -0.00590 -0.00349
Cl25 0.00057 -0.00105 -0.00198
Cl26 -0.00301 -0.00135 -0.00070
Cl27 -0.00037 0.00160 -0.00030
Cl28 0.01331 -0.00074 -0.01009
Nb1 0.00461 -0.00089 0.00360
Nb2 -0.31208 -0.01207 -0.02032
Nb3 -0.03016 0.00603 0.01541
Nb4 -0.00433 0.00302 -0.00301
Nb5 0.00133 0.00390 0.00287
Ag1 -0.00274 -0.00209 -0.00037
Ag2 0.00087 0.00042 0.00097
Ag3 0.00122 0.00207 -0.00074

Nb2 moved by -0.01500 -0.00002 -0.00003; energy -75986.780204
Cl1 -0.00050 0.00109 0.00210
Cl2 -0.05220 0.07596 0.01455
Cl3 0.00224 0.00169 -0.00323
Cl4 0.00225 -0.00139 -0.00006
Cl5 -0.00073 -0.00025 -0.00139
Cl6 0.00176 -0.00043 0.00160
Cl7 -0.05472 -0.01674 0.07657
Cl8 -0.09493 -0.04927 -0.04837
Cl9 0.00064 -0.00037 -0.00094
Cl10 0.00070 -0.00240 0.00054
Cl11 0.00009 0.00113 0.00040
Cl12 -0.00018 0.00009 0.00007
Cl13 -0.00115 0.00170 0.00119
Cl14 -0.00238 0.00135 0.00149
Cl15 -0.00031 0.00309 0.00075
Cl16 -0.00223 -0.00040 0.00088
Cl17 -0.00066 0.00024 0.00017
Cl18 -0.00105 0.00008 0.00144
Cl19 0.00059 0.00035 0.00035
Cl20 0.00026 0.00124 -0.00049
Cl21 -0.00342 0.00028 0.00143
Cl22 -0.00596 -0.00076 -0.00288
Cl23 -0.09237 -0.02173 -0.05790
Cl24 -0.01422 0.01117 -0.00032
Cl25 0.00134 -0.00146 -0.00081
Cl26 0.00165 0.00086 0.00210
Cl27 -0.00038 0.00031 -0.00004
Cl28 -0.01478 -0.00460 0.01162
Nb1 -0.00413 0.00063 -0.00009
Nb2 0.31122 0.01308 0.01637
Nb3 0.02419 -0.00980 -0.01604
Nb4 0.00433 -0.00366 -0.00487
Nb5 -0.00627 -0.00183 0.00246
Ag1 -0.00041 -0.00049 0.00174
Ag2 0.00132 -0.00032 0.00096
Ag3 0.00044 0.00158 -0.00136

Nb2 moved by 0.00404 0.01444 0.00003; energy -75986.780300
Cl1 -0.00092 -0.00035 0.00295
Cl2 -0.06245 0.14299 0.02362
Cl3 -0.00121 -0.00122 0.00579
Cl4 0.00208 -0.00390 0.00030
Cl5 -0.00210 -0.00105 -0.00209
Cl6 0.00069 -0.00134 0.00057
Cl7 0.02607 0.02464 -0.04452
Cl8 0.08241 0.05134 0.04313
Cl9 -0.00099 -0.00013 0.00037
Cl10 -0.00232 0.00211 0.00118
Cl11 -0.00126 -0.00134 0.00088
Cl12 0.00384 -0.00946 0.00031
Cl13 -0.00208 -0.00012 0.00661
Cl14 0.00367 -0.00671 0.00036
Cl15 0.00195 0.00246 -0.00034
Cl16 -0.00126 -0.00080 -0.00152
Cl17 0.00124 -0.00310 -0.00117
Cl18 0.00052 0.00093 -0.00217
Cl19 -0.00209 -0.00149 -0.00038
Cl20 0.00044 0.00031 -0.00018
Cl21 0.00698 0.00257 0.00820
Cl22 -0.00011 -0.00201 0.00127
Cl23 0.04147 0.01893 0.02826
Cl24 0.00825 0.01623 -0.01371
Cl25 0.00185 -0.00066 -0.00042
Cl26 -0.00164 -0.00073 0.00015
Cl27 0.00034 0.00208 -0.00119
Cl28 -0.01199 0.01631 0.01572
Nb1 0.00194 -0.00328 0.00227
Nb2 -0.09253 -0.28530 -0.03096
Nb3 -0.00039 0.02068 -0.03793
Nb4 0.00170 0.00359 0.00512
Nb5 -0.00141 0.01886 -0.00655
Ag1 -0.00242 -0.00370 -0.00238
Ag2 0.00099 0.00117 0.00042
Ag3 0.00072 0.00148 -0.00195

Nb2 moved by -0.00404 -0.01444 -0.00003; energy -75986.780277
Cl1 -0.00005 0.00259 0.00007
Cl2 0.05634 -0.13639 -0.02014
Cl3 0.00375 0.00427 -0.00904
Cl4 0.00043 0.00195 -0.00090
Cl5 0.00431 0.00211 0.00158
Cl6 0.00248 -0.00020 0.00260
Cl7 -0.02852 -0.02494 0.04601
Cl8 -0.08307 -0.05389 -0.04439
Cl9 0.00058 -0.00045 -0.00205
Cl10 0.00127 -0.00384 0.00000
Cl11 -0.00123 0.00111 -0.00037
Cl12 -0.00280 0.00571 -0.00036
Cl13 0.00460 0.00015 -0.00747
Cl14 -0.00384 0.00835 -0.00176
Cl15 0.00162 -0.00023 0.00033
Cl16 -0.00163 -0.00051 0.00171
Cl17 -0.00157 0.00238 0.00047
Cl18 -0.00195 -0.00101 0.00467
Cl19 0.00135 0.00191 -0.00003
Cl20 -0.00023 0.00181 -0.00065
Cl21 -0.00267 -0.00067 -0.00472
Cl22 0.00027 0.00107 -0.00468
Cl23 -0.03825 -0.01812 -0.02511
Cl24 -0.00972 -0.01095 0.01039
Cl25 0.00006 -0.00185 -0.00238
Cl26 0.00027 0.00023 0.00123
Cl27 -0.00110 -0.00019 0.00086
Cl28 0.01148 -0.02373 -0.01417
Nb1 -0.00146 0.00309 0.00125
Nb2 0.09868 0.28378 0.02564
Nb3 -0.00558 -0.02453 0.03756
Nb4 -0.00168 -0.00429 -0.01305
Nb5 -0.00354 -0.01692 0.01179
Ag1 -0.00071 0.00114 0.00376
Ag2 0.00119 -0.00108 0.00151
Ag3 0.00094 0.00217 -0.00015

Nb2 moved by 0.00005 0.00007 0.01500; energy -75986.780160
Cl1 0.00017 0.00181 -0.00034
Cl2 -0.01792 0.03428 0.02153
Cl3 -0.00024 0.00071 0.00221
Cl4 -0.00013 0.00438 0.00099
Cl5 -0.00260 -0.00138 -0.00301
Cl6 -0.00027 -0.00204 -0.00189
Cl7 -0.07760 -0.03258 0.16262
Cl8 0.04595 0.02304 0.03312
Cl9 0.00259 0.00170 -0.00940
Cl10 0.00044 -0.00213 -0.00136
Cl11 -0.00044 0.00156 -0.00069
Cl12 0.00112 -0.00248 -0.00009
Cl13 0.00115 0.00345 -0.00055
Cl14 -0.00448 0.00604 0.00275
Cl15 0.00336 -0.00226 -0.00217
Cl16 0.00010 0.00033 -0.00545
Cl17 0.00015 -0.00210 -0.00232
Cl18 0.00064 0.00073 -0.00227
Cl19 0.00188 0.00152 0.00118
Cl20 0.00127 -0.00115 -0.00253
Cl21 0.00199 0.00492 0.00385
Cl22 0.00430 0.00430 0.00284
Cl23 0.07363 0.01955 0.05989
Cl24 -0.01613 0.01391 0.02326
Cl25 -0.00222 -0.00284 -0.00549
Cl26 -0.00590 -0.00302 -0.00328
Cl27 0.00256 0.00294 -0.00825
Cl28 -0.00297 -0.01262 0.01995
Nb1 0.00180 0.00423 0.02766
Nb2 -0.02279 -0.02493 -0.31285
Nb3 0.01278 -0.04018 -0.02274
Nb4 0.00089 0.00652 0.01197
Nb5 -0.00350 -0.00592 -0.00318
Ag1 -0.00132 -0.00183 0.00731
Ag2 0.00138 0.00054 0.00413
Ag3 0.00040 0.00100 0.00262

Nb2 moved by -0.00005 -0.00007 -0.01500; energy -75986.780190
Cl1 -0.00113 0.00042 0.00332
Cl2 0.01705 -0.03496 -0.02042
Cl3 0.00279 0.00234 -0.00553
Cl4 0.00265 -0.00643 -0.00164
Cl5 0.00479 0.00243 0.00254
Cl6 0.00343 0.00049 0.00505
Cl7 0.08178 0.03515 -0.17083
Cl8 -0.04403 -0.02570 -0.03248
Cl9 -0.00299 -0.00227 0.00770
Cl10 -0.00153 0.00043 0.00256
Cl11 -0.00208 -0.00187 0.00118
Cl12 -0.00006 -0.00137 0.00000
Cl13 0.00133 -0.00343 -0.00021
Cl14 0.00429 -0.00434 -0.00414
Cl15 0.00025 0.00443 0.00215
Cl16 -0.00298 -0.00165 0.00561
Cl17 -0.00047 0.00134 0.00162
Cl18 -0.00205 -0.00083 0.00479
Cl19 -0.00267 -0.00112 -0.00164
Cl20 -0.00107 0.00327 0.00171
Cl21 0.00239 -0.00299 -0.00022
Cl22 -0.00411 -0.00512 -0.00622
Cl23 -0.06866 -0.01791 -0.05733
Cl24 0.01380 -0.00976 -0.02477
Cl25 0.00413 0.00034 0.00269
Cl26 0.00454 0.00252 0.00462
Cl27 -0.00332 -0.00100 0.00792
Cl28 0.00142 0.00759 -0.01849
Nb1 -0.00129 -0.00451 -0.02410
Nb2 0.01451 0.02579 0.31678
Nb3 -0.01864 0.03627 0.02185
Nb4 -0.00089 -0.00708 -0.01984
Nb5 -0.00142 0.00807 0.00864
Ag1 -0.00183 -0.00076 -0.00593
Ag2 0.00080 -0.00045 -0.00220
Ag3 0.00126 0.00266 -0.00472

Nb3 moved by 0.01500 0.00002 0.00003; energy -75986.780351
Cl1 0.00021 0.00094 0.00057
Cl2 0.00183 -0.00113 -0.00142
Cl3 0.00175 0.00150 -0.00183
Cl4 0.00174 -0.00177 -0.00091
Cl5 0.00067 0.00048 -0.00054
Cl6 0.00022 -0.00219 0.00129
Cl7 0.00135 -0.00147 -0.00081
Cl8 0.00743 -0.00010 0.00111
Cl9 -0.00332 0.00066 0.00015
Cl10 -0.00082 -0.00111 0.00075
Cl11 -0.00149 -0.00047 0.00012
Cl12 0.00210 -0.00483 -0.00042
Cl13 0.04664 0.01643 -0.06025
Cl14 0.05351 -0.07951 -0.01380
Cl15 0.00280 -0.00357 -0.00001
Cl16 -0.00136 -0.00078 -0.00043
Cl17 -0.00123 0.00009 -0.00029
Cl18 -0.00171 -0.00033 0.00326
Cl19 0.00108 0.00079 0.00086
Cl20 -0.00130 0.00251 -0.00004
Cl21 0.07595 0.03145 0.03568
Cl22 0.10125 0.02569 0.06179
Cl23 0.00644 -0.00007 0.00196
Cl24 0.01319 0.00475 -0.01013
Cl25 -0.00145 -0.00131 -0.00542
Cl26 -0.00110 -0.00024 0.00014
Cl27 -0.00091 0.00090 -0.00070
Cl28 0.01604 -0.00896 -0.01032
Nb1 0.00516 -0.00021 0.00356
Nb2 -0.02744 0.01146 0.01314
Nb3 -0.28817 0.00007 -0.02152
Nb4 0.00289 0.00327 -0.00450
Nb5 -0.00619 0.00472 0.00395
Ag1 -0.00778 -0.00008 0.00479
Ag2 0.00139 0.00019 0.00120
Ag3 0.00067 0.00221 -0.00096

Nb3 moved by -0.01500 -0.00002 -0.00003; energy -75986.780430
Cl1 -0.00117 0.00129 0.00243
Cl2 -0.00324 0.00106 0.00341
Cl3 0.00079 0.00159 -0.00146
Cl4 0.00078 -0.00022 0.00028
Cl5 0.00152 0.00057 0.00006
Cl6 0.00294 0.00064 0.00187
Cl7 -0.00370 0.00149 0.00273
Cl8 -0.00434 -0.00196 -0.00026
Cl9 0.00290 -0.00124 -0.00181
Cl10 -0.00025 -0.00059 0.00042
Cl11 -0.00103 0.00019 0.00038
Cl12 -0.00105 0.00098 0.00037
Cl13 -0.04422 -0.01674 0.06119
Cl14 -0.05345 0.07877 0.01203
Cl15 0.00079 0.00578 0.00002
Cl16 -0.00152 -0.00054 0.00060
Cl17 0.00092 -0.00084 -0.00042
Cl18 0.00031 0.00026 -0.00080
Cl19 -0.00184 -0.00039 -0.00130
Cl20 0.00151 -0.00038 -0.00079
Cl21 -0.06727 -0.02690 -0.02886
Cl22 -0.10760 -0.02895 -0.07026
Cl23 -0.00443 0.00091 0.00027
Cl24 -0.01444 0.00010 0.00658
Cl25 0.00342 -0.00119 0.00267
Cl26 -0.00023 -0.00025 0.00125
Cl27 0.00015 0.00099 0.00038
Cl28 -0.01754 0.00324 0.01192
Nb1 -0.00472 -0.00007 -0.00011
Nb2 0.02691 -0.00898 -0.01817
Nb3 0.28432 -0.00088 0.02131
Nb4 -0.00290 -0.00391 -0.00337
Nb5 0.00126 -0.00261 0.00138
Ag1 0.00465 -0.00257 -0.00350
Ag2 0.00079 -0.00010 0.00073
Ag3 0.00099 0.00145 -0.00115

Nb3 moved by 0.00404 0.01444 0.00003; energy -75986.780352
Cl1 -0.00019 0.00092 -0.00024
Cl2 0.00305 -0.00752 0.00120
Cl3 0.00271 0.00260 -0.00532
Cl4 0.00257 -0.00416 -0.00121
Cl5 -0.00086 -0.00164 -0.00064
Cl6 0.00132 -0.00261 0.00181
Cl7 -0.00467 -0.00017 0.00749
Cl8 0.00629 0.00000 0.00541
Cl9 -0.00110 0.00115 -0.00204
Cl10 -0.00037 -0.00155 0.00069
Cl11 -0.00225 -0.00102 -0.00105
Cl12 0.00049 -0.00205 -0.00038
Cl13 0.02296 0.02307 -0.03379
Cl14 -0.05876 0.13091 0.01879
Cl15 0.00489 -0.00917 -0.00026
Cl16 -0.00174 -0.00243 0.00136
Cl17 0.00081 -0.00430 -0.00029
Cl18 -0.00327 -0.00275 0.00934
Cl19 -0.00343 -0.00119 -0.00216
Cl20 -0.00188 0.00404 0.00048
Cl21 0.06819 0.04026 0.03669
Cl22 0.04758 0.02109 0.03024
Cl23 0.00113 -0.00129 0.00380
Cl24 -0.01316 0.03009 0.00755
Cl25 0.00025 -0.00140 -0.00325
Cl26 -0.00008 0.00042 0.00081
Cl27 -0.00095 0.00084 0.00020
Cl28 0.01267 0.01503 -0.02324
Nb1 0.00262 -0.00357 0.00269
Nb2 0.00010 0.02451 -0.03537
Nb3 -0.08188 -0.27654 -0.02717
Nb4 0.00069 0.02022 -0.01268
Nb5 -0.00131 0.00558 0.01262
Ag1 -0.00421 -0.00014 0.00886
Ag2 0.00102 -0.00027 0.00040
Ag3 0.00074 0.00302 -0.00135

Nb3 moved by -0.00404 -0.01444 -0.00003; energy -75986.780418
Cl1 -0.00077 0.00130 0.00324
Cl2 -0.00445 0.00745 0.00078
Cl3 -0.00015 0.00047 0.00201
Cl4 -0.00004 0.00214 0.00057
Cl5 0.00302 0.00267 0.00012
Cl6 0.00182 0.00102 0.00134
Cl7 0.00229 0.00019 -0.00553
Cl8 -0.00315 -0.00202 -0.00450
Cl9 0.00066 -0.00172 0.00037
Cl10 -0.00071 -0.00015 0.00049
Cl11 -0.00027 0.00074 0.00154
Cl12 0.00058 -0.00182 0.00031
Cl13 -0.02032 -0.02279 0.03334
Cl14 0.06327 -0.13550 -0.02144
Cl15 -0.00129 0.01128 0.00024
Cl16 -0.00114 0.00110 -0.00120
Cl17 -0.00111 0.00350 -0.00046
Cl18 0.00189 0.00269 -0.00689
Cl19 0.00265 0.00160 0.00174
Cl20 0.00207 -0.00189 -0.00130
Cl21 -0.06111 -0.03806 -0.03140
Cl22 -0.04887 -0.02188 -0.03477
Cl23 0.00090 0.00221 -0.00159
Cl24 0.01083 -0.02297 -0.01106
Cl25 0.00171 -0.00110 0.00050
Cl26 -0.00125 -0.00090 0.00058
Cl27 0.00019 0.00106 -0.00053
Cl28 -0.01377 -0.02090 0.02423
Nb1 -0.00218 0.00324 0.00077
Nb2 -0.00062 -0.02194 0.03009
Nb3 0.07055 0.27660 0.02750
Nb4 -0.00069 -0.02069 0.00490
Nb5 -0.00365 -0.00342 -0.00723
Ag1 0.00105 -0.00253 -0.00751
Ag2 0.00116 0.00037 0.00153
Ag3 0.00091 0.00064 -0.00076

Nb3 moved by 0.00005 0.00007 0.01500; energy -75986.780279
Cl1 0.00125 0.00202 -0.00478
Cl2 -0.00521 0.00650 0.00535
Cl3 0.00274 0.00259 -0.00543
Cl4 0.00158 -0.00314 -0.00298
Cl5 0.00359 0.00205 0.00126
Cl6 0.00229 0.00057 0.00057
Cl7 -0.00122 0.00342 0.00072
Cl8 0.00178 0.00333 0.00351
Cl9 0.00199 -0.00014 -0.00916
Cl10 0.00097 -0.00350 -0.00160
Cl11 -0.00320 -0.00155 -0.00361
Cl12 0.00254 -0.00648 -0.00162
Cl13 -0.07095 -0.03541 0.14513
Cl14 -0.01589 0.03150 0.01745
Cl15 0.00327 -0.00094 -0.00036
Cl16 -0.00069 -0.00016 -0.00160
Cl17 -0.00175 0.00437 0.00129
Cl18 -0.00242 -0.00134 0.00571
Cl19 -0.00438 -0.00152 -0.00327
Cl20 0.00083 0.00032 -0.00251
Cl21 0.04707 0.02198 0.03233
Cl22 0.06962 0.02010 0.05247
Cl23 0.00564 0.00592 0.00671
Cl24 -0.00355 -0.00498 0.01834
Cl25 -0.00537 -0.00340 -0.00841
Cl26 -0.00388 -0.00188 -0.00238
Cl27 0.00274 0.00328 -0.00891
Cl28 -0.02202 0.00483 0.03820
Nb1 0.00155 0.00367 0.02782
Nb2 0.01546 -0.04214 -0.02471
Nb3 -0.02162 -0.02493 -0.30161
Nb4 -0.00154 -0.00554 -0.01068
Nb5 -0.00184 0.00922 0.01996
Ag1 -0.00115 0.00963 0.00953
Ag2 0.00057 -0.00104 0.00469
Ag3 0.00121 0.00276 0.00258

Nb3 moved by -0.00005 -0.00007 -0.01500; energy -75986.780324
Cl1 -0.00221 0.00020 0.00779
Cl2 0.00381 -0.00659 -0.00336
Cl3 -0.00019 0.00049 0.00212
Cl4 0.00094 0.00116 0.00234
Cl5 -0.00138 -0.00099 -0.00173
Cl6 0.00089 -0.00208 0.00260
Cl7 -0.00112 -0.00339 0.00115
Cl8 0.00130 -0.00536 -0.00274
Cl9 -0.00241 -0.00047 0.00749
Cl10 -0.00204 0.00179 0.00277
Cl11 0.00069 0.00128 0.00410
Cl12 -0.00149 0.00266 0.00154
Cl13 0.06780 0.03314 -0.13708
Cl14 0.01509 -0.02899 -0.01800
Cl15 0.00032 0.00316 0.00037
Cl16 -0.00219 -0.00117 0.00179
Cl17 0.00144 -0.00508 -0.00198
Cl18 0.00101 0.00128 -0.00320
Cl19 0.00363 0.00194 0.00282
Cl20 -0.00060 0.00178 0.00165
Cl21 -0.04136 -0.01939 -0.02859
Cl22 -0.07214 -0.02180 -0.05609
Cl23 -0.00362 -0.00513 -0.00449
Cl24 0.00248 0.00935 -0.02181
Cl25 0.00735 0.00090 0.00571
Cl26 0.00254 0.00140 0.00377
Cl27 -0.00351 -0.00140 0.00862
Cl28 0.02219 -0.00897 -0.03948
Nb1 -0.00114 -0.00392 -0.02439
Nb2 -0.01609 0.04474 0.01982
Nb3 0.02159 0.02196 0.29413
Nb4 0.00152 0.00486 0.00270
Nb5 -0.00311 -0.00717 -0.01463
Ag1 -0.00203 -0.01223 -0.00828
Ag2 0.00161 0.00113 -0.00276
Ag3 0.00045 0.00089 -0.00468

Nb4 moved by 0.01500 0.00002 0.00003; energy -75986.780743
Cl1 -0.00503 0.00036 0.00305
Cl2 0.00073 -0.00261 0.00038
Cl3 0.00056 0.00132 -0.00151
Cl4 0.00057 0.00003 0.00091
Cl5 0.11034 0.04955 0.05209
Cl6 0.03393 0.01172 0.00829
Cl7 -0.00050 -0.00008 0.00044
Cl8 0.00139 -0.00118 0.00049
Cl9 0.00045 -0.00054 -0.00053
Cl10 -0.00174 0.00116 -0.00042
Cl11 -0.00167 0.00000 -0.00299
Cl12 0.00020 -0.00174 0.00041
Cl13 0.00018 0.00017 0.00069
Cl14 -0.00086 0.00212 0.00041
Cl15 0.03365 -0.03498 -0.00429
Cl16 0.00449 0.00244 0.00188
Cl17 0.02803 -0.03826 -0.00479
Cl18 0.03460 0.02178 -0.05961
Cl19 -0.00051 0.00032 -0.00056
Cl20 0.00061 -0.00117 -0.00037
Cl21 0.00203 0.00225 0.00276
Cl22 -0.00119 -0.00095 -0.00215
Cl23 0.00276 0.00105 0.00279
Cl24 0.00029 0.00142 -0.00137
Cl25 0.00101 0.00018 -0.00157
Cl26 -0.00212 -0.00103 -0.00002
Cl27 -0.00048 0.00104 -0.00052
Cl28 -0.00029 -0.00342 0.00067
Nb1 0.00251 -0.00036 0.00210
Nb2 -0.00461 0.00419 -0.00153
Nb3 -0.00008 -0.00191 -0.00193
Nb4 -0.23840 -0.00466 -0.00087
Nb5 0.00045 0.00101 0.00201
Ag1 -0.00612 -0.00674 0.00201
Ag2 -0.00629 -0.00039 0.00006
Ag3 0.01111 -0.00210 0.00358

Nb4 moved by -0.01500 -0.00002 -0.00003; energy -75986.780716
Cl1 0.00405 0.00187 -0.00005
Cl2 -0.00214 0.00252 0.00163
Cl3 0.00198 0.00175 -0.00178
Cl4 0.00195 -0.00204 -0.00156
Cl5 -0.11522 -0.05254 -0.05699
Cl6 -0.02840 -0.01202 -0.00346
Cl7 -0.00184 0.00011 0.00146
Cl8 0.00171 -0.00085 0.00033
Cl9 -0.00090 -0.00003 -0.00114
Cl10 0.00065 -0.00285 0.00159
Cl11 -0.00084 -0.00028 0.00346
Cl12 0.00087 -0.00213 -0.00049
Cl13 0.00232 -0.00013 -0.00149
Cl14 0.00070 -0.00046 -0.00180
Cl15 -0.02984 0.03578 0.00407
Cl16 -0.00741 -0.00368 -0.00206
Cl17 -0.02861 0.03871 0.00435
Cl18 -0.03651 -0.02155 0.06092
Cl19 -0.00027 0.00008 0.00009
Cl20 -0.00039 0.00330 -0.00045
Cl21 0.00233 -0.00037 0.00081
Cl22 0.00138 0.00005 -0.00123
Cl23 -0.00075 -0.00020 -0.00059
Cl24 -0.00159 0.00369 -0.00227
Cl25 0.00092 -0.00269 -0.00122
Cl26 0.00078 0.00055 0.00140
Cl27 -0.00028 0.00086 0.00016
Cl28 -0.00110 -0.00218 0.00096
Nb1 -0.00204 0.00006 0.00140
Nb2 0.00405 -0.00179 -0.00339
Nb3 -0.00588 -0.00175 0.00120
Nb4 0.24368 0.00666 -0.00277
Nb5 -0.00538 0.00115 0.00340
Ag1 0.00297 0.00416 -0.00065
Ag2 0.00843 0.00048 0.00181
Ag3 -0.00936 0.00576 -0.00563

Nb4 moved by 0.00404 0.01444 0.00003; energy -75986.780525
Cl1 -0.00116 0.00267 -0.00196
Cl2 -0.00068 -0.00024 0.00082
Cl3 0.00115 0.00172 -0.00204
Cl4 -0.00006 0.00198 0.00135
Cl5 0.08528 0.04961 0.04234
Cl6 0.02144 0.01930 0.00412
Cl7 -0.00081 -0.00030 -0.00073
Cl8 0.00065 -0.00181 -0.00047
Cl9 -0.00317 -0.00590 0.00764
Cl10 0.00075 -0.00365 0.00191
Cl11 -0.00023 -0.00035 -0.00080
Cl12 0.00076 -0.00236 -0.00012
Cl13 -0.00116 -0.00121 0.00476
Cl14 0.00166 -0.00494 -0.00197
Cl15 -0.02896 0.05273 0.00552
Cl16 0.00206 0.01806 -0.01230
Cl17 -0.04555 0.09419 0.01306
Cl18 0.02782 0.02768 -0.05474
Cl19 -0.00056 0.00050 -0.00079
Cl20 0.00356 -0.01104 -0.00196
Cl21 -0.00016 -0.00338 -0.00053
Cl22 -0.00123 -0.00248 -0.00209
Cl23 -0.00168 -0.00095 -0.00103
Cl24 0.00154 -0.00288 -0.00331
Cl25 -0.00004 -0.00480 -0.00087
Cl26 -0.00147 -0.00261 0.00053
Cl27 -0.00134 -0.00091 0.00168
Cl28 -0.00070 -0.00618 0.00208
Nb1 -0.00068 0.02127 -0.00752
Nb2 0.00176 0.00506 0.00432
Nb3 0.00123 0.01763 -0.00595
Nb4 -0.06827 -0.25909 -0.01135
Nb5 -0.00136 -0.00284 0.00571
Ag1 0.00049 0.01399 -0.00040
Ag2 -0.00012 -0.00156 0.01304
Ag3 0.00926 -0.00693 0.00207

Nb4 moved by -0.00404 -0.01444 -0.00003; energy -75986.780535
Cl1 0.00018 -0.00042 0.00497
Cl2 -0.00072 0.00014 0.00118
Cl3 0.00139 0.00135 -0.00125
Cl4 0.00258 -0.00398 -0.00200
Cl5 -0.08680 -0.04907 -0.04489
Cl6 -0.01726 -0.02079 -0.00033
Cl7 -0.00153 0.00032 0.00263
Cl8 0.00245 -0.00022 0.00130
Cl9 0.00269 0.00528 -0.00926
Cl10 -0.00184 0.00193 -0.00075
Cl11 -0.00229 0.00008 0.00129
Cl12 0.00031 -0.00150 0.00004
Cl13 0.00367 0.00126 -0.00553
Cl14 -0.00182 0.00661 0.00061
Cl15 0.03490 -0.05348 -0.00582
Cl16 -0.00499 -0.01904 0.01258
Cl17 0.04208 -0.09043 -0.01252
Cl18 -0.02899 -0.02815 0.05617
Cl19 -0.00022 -0.00010 0.00033
Cl20 -0.00335 0.01311 0.00112
Cl21 0.00454 0.00528 0.00414
Cl22 0.00141 0.00158 -0.00128
Cl23 0.00368 0.00180 0.00326
Cl24 -0.00282 0.00796 -0.00032
Cl25 0.00194 0.00226 -0.00196
Cl26 0.00014 0.00214 0.00085
Cl27 0.00058 0.00280 -0.00204
Cl28 -0.00069 0.00058 -0.00045
Nb1 0.00115 -0.02148 0.01101
Nb2 -0.00230 -0.00264 -0.00926
Nb3 -0.00721 -0.02129 0.00514
Nb4 0.07168 0.25751 0.00500
Nb5 -0.00357 0.00498 -0.00032
Ag1 -0.00359 -0.01657 0.00174
Ag2 0.00226 0.00159 -0.01117
Ag3 -0.00761 0.01060 -0.00421

Nb4 moved by 0.00005 0.00007 0.01500; energy -75986.780391
Cl1 0.00142 -0.00017 -0.00805
Cl2 0.00230 -0.00517 0.00065
Cl3 0.00563 0.00478 -0.01256
Cl4 0.00196 -0.00347 -0.00507
Cl5 0.05667 0.02746 0.03948
Cl6 0.03203 0.01059 0.02539
Cl7 0.00168 0.00060 -0.00471
Cl8 -0.00129 -0.00315 -0.00176
Cl9 -0.00170 -0.00110 0.00540
Cl10 -0.00348 0.00626 0.00110
Cl11 -0.00655 -0.00208 -0.00700
Cl12 0.00190 -0.00420 -0.00229
Cl13 -0.00032 0.00052 0.00304
Cl14 -0.00181 0.00600 0.00110
Cl15 0.00322 -0.00534 0.00856
Cl16 -0.01488 -0.02738 0.05721
Cl17 -0.01761 0.03358 0.01673
Cl18 -0.05347 -0.03962 0.12380
Cl19 -0.00400 -0.00112 -0.00351
Cl20 0.00180 -0.00006 -0.00059
Cl21 0.00416 0.00208 0.00324
Cl22 0.00157 0.00062 -0.00061
Cl23 -0.00336 -0.00081 -0.00207
Cl24 0.00008 0.00249 -0.00287
Cl25 0.00361 0.00030 0.00165
Cl26 0.00021 0.00064 0.00159
Cl27 0.00057 0.00231 -0.00193
Cl28 0.00023 -0.00357 -0.00015
Nb1 -0.00050 -0.00704 -0.00486
Nb2 0.00062 0.01038 0.01346
Nb3 -0.00348 -0.01067 -0.00703
Nb4 -0.00024 -0.01084 -0.28148
Nb5 -0.00299 0.00436 0.03189
Ag1 0.00022 0.00032 -0.00506
Ag2 0.00164 0.00971 0.00930
Ag3 -0.00581 0.00280 0.00802

Nb4 moved by -0.00005 -0.00007 -0.01500; energy -75986.780486
Cl1 -0.00241 0.00235 0.01100
Cl2 -0.00369 0.00509 0.00130
Cl3 -0.00310 -0.00172 0.00929
Cl4 0.00056 0.00146 0.00439
Cl5 -0.05594 -0.02707 -0.03985
Cl6 -0.02797 -0.01177 -0.02236
Cl7 -0.00402 -0.00056 0.00657
Cl8 0.00437 0.00112 0.00257
Cl9 0.00126 0.00054 -0.00702
Cl10 0.00240 -0.00790 0.00008
Cl11 0.00399 0.00178 0.00744
Cl12 -0.00083 0.00034 0.00221
Cl13 0.00281 -0.00052 -0.00384
Cl14 0.00165 -0.00438 -0.00249
Cl15 -0.00026 0.00861 -0.00865
Cl16 0.01027 0.02397 -0.05247
Cl17 0.01764 -0.03495 -0.01826
Cl18 0.05680 0.04316 -0.12952
Cl19 0.00322 0.00151 0.00305
Cl20 -0.00157 0.00217 -0.00022
Cl21 0.00020 -0.00019 0.00034
Cl22 -0.00141 -0.00155 -0.00277
Cl23 0.00535 0.00167 0.00424
Cl24 -0.00136 0.00260 -0.00078
Cl25 -0.00168 -0.00282 -0.00444
Cl26 -0.00153 -0.00110 -0.00021
Cl27 -0.00133 -0.00041 0.00159
Cl28 -0.00161 -0.00203 0.00177
Nb1 0.00096 0.00674 0.00830
Nb2 -0.00115 -0.00798 -0.01832
Nb3 -0.00246 0.00706 0.00633
Nb4 -0.00189 0.00858 0.27827
Nb5 -0.00192 -0.00218 -0.02640
Ag1 -0.00333 -0.00287 0.00637
Ag2 0.00055 -0.00959 -0.00745
Ag3 0.00746 0.00084 -0.01003

Nb5 moved by 0.01500 0.00002 0.00003; energy -75986.780643
Cl1 0.00513 0.00342 0.00343
Cl2 -0.00146 0.00094 0.00201
Cl3 0.03657 0.02210 -0.05874
Cl4 0.02125 -0.02613 -0.00175
Cl5 0.00093 0.00059 -0.00062
Cl6 0.00133 -0.00075 -0.00170
Cl7 -0.00225 0.00015 0.00220
Cl8 0.00140 -0.00087 0.00029
Cl9 -0.00038 -0.00018 -0.00088
Cl10 0.00009 -0.00311 0.00070
Cl11 0.02169 0.00783 -0.00009
Cl12 0.03792 -0.06115 -0.00118
Cl13 0.00182 -0.00007 -0.00084
Cl14 0.00099 -0.00113 -0.00091
Cl15 0.00155 0.00103 0.00040
Cl16 -0.00534 -0.00128 0.00167
Cl17 -0.00073 0.00045 0.00050
Cl18 -0.00141 -0.00028 0.00142
Cl19 0.12671 0.04725 0.05669
Cl20 -0.00183 0.00393 -0.00070
Cl21 0.00206 0.00083 0.00190
Cl22 0.00181 -0.00007 -0.00062
Cl23 -0.00031 -0.00010 0.00056
Cl24 -0.00032 0.00205 -0.00209
Cl25 0.00026 -0.00199 -0.00158
Cl26 0.00014 0.00037 0.00123
Cl27 -0.00102 0.00063 0.00131
Cl28 -0.00026 -0.00342 0.00097
Nb1 0.00250 -0.00153 -0.00047
Nb2 0.00353 0.00122 -0.00354
Nb3 -0.00671 0.00044 0.00030
Nb4 0.00291 -0.00001 -0.00447
Nb5 -0.25127 0.01212 0.00025
Ag1 -0.00172 -0.00107 0.00063
Ag2 0.01199 -0.00406 0.00635
Ag3 -0.00754 0.00185 -0.00261

Nb5 moved by -0.01500 -0.00002 -0.00003; energy -75986.780750
Cl1 -0.00605 -0.00121 -0.00006
Cl2 0.00004 -0.00099 -0.00004
Cl3 -0.03353 -0.01932 0.05667
Cl4 -0.01863 0.02354 0.00104
Cl5 0.00129 0.00048 0.00016
Cl6 0.00184 -0.00079 0.00490
Cl7 -0.00009 -0.00011 -0.00031
Cl8 0.00171 -0.00114 0.00054
Cl9 -0.00004 -0.00040 -0.00076
Cl10 -0.00117 0.00141 0.00047
Cl11 -0.02635 -0.00927 -0.00081
Cl12 -0.03680 0.05915 0.00136
Cl13 0.00067 0.00011 0.00005
Cl14 -0.00115 0.00281 -0.00052
Cl15 0.00202 0.00121 -0.00039
Cl16 0.00247 -0.00004 -0.00147
Cl17 0.00041 -0.00119 -0.00119
Cl18 0.00000 0.00019 0.00109
Cl19 -0.11943 -0.04306 -0.05255
Cl20 0.00206 -0.00183 -0.00011
Cl21 0.00231 0.00107 0.00169
Cl22 -0.00161 -0.00081 -0.00275
Cl23 0.00232 0.00096 0.00164
Cl24 -0.00097 0.00306 -0.00153
Cl25 0.00167 -0.00052 -0.00119
Cl26 -0.00149 -0.00084 0.00016
Cl27 0.00027 0.00125 -0.00164
Cl28 -0.00113 -0.00218 0.00067
Nb1 -0.00204 0.00128 0.00395
Nb2 -0.00408 0.00113 -0.00138
Nb3 0.00073 -0.00413 -0.00107
Nb4 -0.00292 -0.00068 -0.00352
Nb5 0.23976 -0.01358 0.00017
Ag1 -0.00142 -0.00152 0.00072
Ag2 -0.00988 0.00415 -0.00448
Ag3 0.00923 0.00180 0.00053

Nb5 moved by 0.00404 0.01444 0.00003; energy -75986.780428
Cl1 -0.00179 0.01590 0.00129
Cl2 0.00041 -0.00442 -0.00022
Cl3 0.03202 0.03485 -0.06366
Cl4 -0.02973 0.06827 0.00722
Cl5 0.00112 0.00087 -0.00075
Cl6 0.00294 -0.00118 0.00071
Cl7 -0.00385 -0.00070 0.00691
Cl8 -0.00104 -0.00368 -0.00035
Cl9 -0.00064 -0.00200 0.00060
Cl10 0.00242 -0.01219 -0.00022
Cl11 0.01886 0.02302 0.00445
Cl12 -0.05057 0.10611 0.00399
Cl13 0.00158 -0.00041 -0.00227
Cl14 -0.00021 0.00073 -0.00071
Cl15 0.00212 0.00028 -0.00007
Cl16 -0.00156 0.00112 -0.00307
Cl17 -0.00161 0.00254 0.00101
Cl18 -0.00071 -0.00005 0.00087
Cl19 0.07856 0.04037 0.03699
Cl20 0.00127 -0.00255 -0.00053
Cl21 0.00133 0.00002 0.00066
Cl22 -0.00303 -0.00182 -0.00366
Cl23 0.00037 -0.00137 0.00115
Cl24 -0.00043 -0.00080 -0.00060
Cl25 0.00052 -0.00377 -0.00164
Cl26 -0.00335 -0.00268 -0.00006
Cl27 -0.00353 -0.00308 0.00860
Cl28 0.00158 -0.00691 0.00015
Nb1 0.00119 0.02275 -0.00681
Nb2 0.00350 0.01830 -0.00955
Nb3 -0.00049 0.00227 0.00768
Nb4 0.00071 -0.00414 -0.00091
Nb5 -0.05603 -0.27710 -0.00408
Ag1 -0.00160 -0.00004 0.00049
Ag2 0.00950 -0.00816 0.00420
Ag3 0.00017 -0.00033 0.01221

Nb5 moved by -0.00404 -0.01444 -0.00003; energy -75986.780427
Cl1 0.00080 -0.01387 0.00201
Cl2 -0.00181 0.00435 0.00217
Cl3 -0.02982 -0.03134 0.06168
Cl4 0.03472 -0.07419 -0.00897
Cl5 0.00108 0.00020 0.00029
Cl6 0.00024 -0.00035 0.00248
Cl7 0.00150 0.00072 -0.00504
Cl8 0.00413 0.00165 0.00115
Cl9 0.00022 0.00142 -0.00224
Cl10 -0.00349 0.01057 0.00142
Cl11 -0.02242 -0.02334 -0.00452
Cl12 0.04787 -0.10461 -0.00384
Cl13 0.00091 0.00045 0.00149
Cl14 0.00003 0.00096 -0.00071
Cl15 0.00146 0.00195 0.00007
Cl16 -0.00130 -0.00245 0.00325
Cl17 0.00129 -0.00328 -0.00170
Cl18 -0.00069 -0.00004 0.00163
Cl19 -0.07623 -0.03974 -0.03582
Cl20 -0.00105 0.00468 -0.00026
Cl21 0.00305 0.00189 0.00293
Cl22 0.00324 0.00093 0.00026
Cl23 0.00164 0.00223 0.00104
Cl24 -0.00086 0.00592 -0.00304
Cl25 0.00141 0.00127 -0.00112
Cl26 0.00202 0.00223 0.00148
Cl27 0.00280 0.00498 -0.00893
Cl28 -0.00298 0.00134 0.00147
Nb1 -0.00072 -0.02309 0.01025
Nb2 -0.00405 -0.01595 0.00469
Nb3 -0.00550 -0.00599 -0.00844
Nb4 -0.00073 0.00346 -0.00705
Nb5 0.05061 0.27728 0.00763
Ag1 -0.00154 -0.00254 0.00085
Ag2 -0.00733 0.00826 -0.00226
Ag3 0.00154 0.00403 -0.01430

Nb5 moved by 0.00005 0.00007 0.01500; energy -75986.780521
Cl1 -0.01035 -0.01867 0.04796
Cl2 -0.00244 0.00542 0.00294
Cl3 -0.05591 -0.04382 0.12893
Cl4 -0.01484 0.03245 0.01874
Cl5 -0.00240 -0.00112 -0.00348
Cl6 -0.00392 -0.00249 -0.00561
Cl7 -0.00282 0.00018 0.00381
Cl8 0.00328 0.00014 0.00130
Cl9 0.00077 0.00092 -0.00336
Cl10 0.00079 -0.00135 -0.00005
Cl11 0.02587 0.01084 0.02241
Cl12 0.00590 -0.00991 0.00934
Cl13 0.00395 0.00037 -0.00633
Cl14 0.00326 -0.00450 -0.00069
Cl15 0.00329 -0.00141 -0.00229
Cl16 0.00089 -0.00106 -0.00917
Cl17 0.00054 -0.00272 -0.00411
Cl18 0.00366 0.00290 -0.00932
Cl19 0.05494 0.02254 0.03673
Cl20 -0.00278 0.00781 0.00023
Cl21 -0.00070 -0.00181 -0.00168
Cl22 -0.00454 -0.00153 -0.00484
Cl23 0.00215 0.00154 0.00175
Cl24 0.00024 0.00171 -0.00363
Cl25 0.00057 -0.00007 -0.00225
Cl26 0.00150 0.00172 0.00218
Cl27 -0.00220 -0.00050 0.00424
Cl28 0.00001 -0.00207 -0.00073
Nb1 0.00144 -0.00666 -0.00395
Nb2 -0.00003 -0.00832 -0.00838
Nb3 -0.00176 0.00812 0.01685
Nb4 -0.00077 0.00291 0.02508
Nb5 -0.00147 -0.00452 -0.27235
Ag1 -0.00136 -0.00045 0.00449
Ag2 -0.00617 0.00081 0.00844
Ag3 0.00144 0.01258 0.00680

Nb5 moved by -0.00005 -0.00007 -0.01500; energy -75986.780468
Cl1 0.01098 0.02247 -0.04923
Cl2 0.00103 -0.00546 -0.00097
Cl3 0.05377 0.04302 -0.12393
Cl4 0.01714 -0.03406 -0.01849
Cl5 0.00463 0.00220 0.00303
Cl6 0.00716 0.00098 0.00886
Cl7 0.00048 -0.00012 -0.00191
Cl8 -0.00016 -0.00215 -0.00047
Cl9 -0.00120 -0.00150 0.00171
Cl10 -0.00188 -0.00035 0.00122
Cl11 -0.02917 -0.01145 -0.02171
Cl12 -0.00421 0.00470 -0.00907
Cl13 -0.00147 -0.00034 0.00559
Cl14 -0.00345 0.00617 -0.00069
Cl15 0.00028 0.00366 0.00231
Cl16 -0.00377 -0.00021 0.00944
Cl17 -0.00086 0.00199 0.00345
Cl18 -0.00506 -0.00299 0.01182
Cl19 -0.05435 -0.02164 -0.03730
Cl20 0.00300 -0.00575 -0.00107
Cl21 0.00509 0.00373 0.00530
Cl22 0.00477 0.00062 0.00150
Cl23 -0.00012 -0.00066 0.00046
Cl24 -0.00154 0.00339 0.00003
Cl25 0.00134 -0.00246 -0.00052
Cl26 -0.00286 -0.00219 -0.00079
Cl27 0.00146 0.00238 -0.00463
Cl28 -0.00141 -0.00353 0.00240
Nb1 -0.00098 0.00645 0.00751
Nb2 -0.00054 0.01065 0.00342
Nb3 -0.00424 -0.01179 -0.01772
Nb4 0.00074 -0.00364 -0.03321
Nb5 -0.00141 0.00972 0.27231
Ag1 -0.00178 -0.00215 -0.00317
Ag2 0.00839 -0.00071 -0.00661
Ag3 0.00022 -0.00899 -0.00886

Ag1 moved by 0.01500 0.00002 0.00003; energy -75986.782097
Cl1 -0.00042 0.00120 0.00126
Cl2 -0.00069 0.00006 0.00098
Cl3 0.00128 0.00154 -0.00162
Cl4 0.00124 -0.00095 -0.00039
Cl5 0.00204 0.00077 -0.00001
Cl6 0.00155 -0.00137 0.00113
Cl7 -0.00111 0.00000 0.00102
Cl8 0.00167 -0.00095 0.00039
Cl9 0.03586 -0.00893 -0.00042
Cl10 -0.00209 0.00006 0.00235
Cl11 -0.00117 -0.00017 0.00028
Cl12 0.00061 -0.00202 -0.00005
Cl13 0.00273 0.00164 -0.00183
Cl14 0.00038 0.00079 -0.00068
Cl15 0.00928 0.01487 -0.00613
Cl16 -0.00088 -0.00024 -0.00073
Cl17 -0.00001 -0.00062 -0.00068
Cl18 -0.00047 -0.00062 0.00147
Cl19 -0.00042 0.00017 -0.00027
Cl20 -0.00070 0.00037 -0.00009
Cl21 0.00708 0.00046 0.00016
Cl22 0.00028 -0.00054 -0.00177
Cl23 0.00152 0.00058 0.00137
Cl24 0.00045 0.00225 -0.00191
Cl25 0.00327 -0.01921 0.01137
Cl26 -0.00156 -0.00075 0.00080
Cl27 -0.00186 0.00017 0.00058
Cl28 -0.00034 -0.00284 0.00077
Nb1 0.01470 0.00798 -0.00668
Nb2 -0.00144 0.00062 -0.00221
Nb3 -0.00923 -0.00281 0.00014
Nb4 -0.00456 0.00310 -0.00217
Nb5 -0.00262 0.00107 0.00289
Ag1 -0.05662 0.00261 0.00060
Ag2 0.00124 0.00009 0.00112
Ag3 0.00105 0.00161 -0.00103

Ag1 moved by -0.01500 -0.00002 -0.00003; energy -75986.782128
Cl1 -0.00054 0.00103 0.00174
Cl2 -0.00072 -0.00013 0.00100
Cl3 0.00127 0.00153 -0.00167
Cl4 0.00128 -0.00104 -0.00024
Cl5 0.00016 0.00029 -0.00045
Cl6 0.00161 -0.00018 0.00202
Cl7 -0.00125 0.00002 0.00091
Cl8 0.00144 -0.00106 0.00044
Cl9 -0.03960 0.00877 -0.00035
Cl10 0.00101 -0.00173 -0.00114
Cl11 -0.00134 -0.00011 0.00022
Cl12 0.00047 -0.00184 -0.00003
Cl13 -0.00021 -0.00164 0.00097
Cl14 -0.00052 0.00087 -0.00071
Cl15 -0.00575 -0.01229 0.00597
Cl16 -0.00200 -0.00107 0.00088
Cl17 -0.00031 -0.00014 -0.00003
Cl18 -0.00093 0.00053 0.00103
Cl19 -0.00036 0.00022 -0.00019
Cl20 0.00090 0.00172 -0.00072
Cl21 -0.00262 0.00136 0.00328
Cl22 -0.00009 -0.00035 -0.00161
Cl23 0.00050 0.00027 0.00083
Cl24 -0.00172 0.00283 -0.00174
Cl25 -0.00131 0.01618 -0.01368
Cl26 0.00021 0.00027 0.00060
Cl27 0.00109 0.00172 -0.00093
Cl28 -0.00105 -0.00276 0.00086
Nb1 -0.01416 -0.00819 0.01016
Nb2 0.00089 0.00177 -0.00277
Nb3 0.00318 -0.00087 -0.00085
Nb4 0.00455 -0.00372 -0.00571
Nb5 -0.00232 0.00105 0.00246
Ag1 0.05670 -0.00538 -0.00029
Ag2 0.00095 0.00001 0.00081
Ag3 0.00061 0.00204 -0.00108

Ag1 moved by 0.00404 0.01444 0.00003; energy -75986.782147
Cl1 -0.00046 0.00081 0.00113
Cl2 -0.00093 0.00056 0.00110
Cl3 0.00130 0.00146 -0.00183
Cl4 0.00134 -0.00132 -0.00056
Cl5 0.00129 -0.00048 -0.00043
Cl6 0.00107 -0.00255 0.00039
Cl7 -0.00107 0.00011 0.00102
Cl8 0.00181 -0.00061 0.00051
Cl9 0.00623 -0.00355 -0.00120
Cl10 -0.00206 0.00159 0.00109
Cl11 -0.00156 -0.00034 -0.00011
Cl12 0.00078 -0.00245 -0.00017
Cl13 0.00411 0.00351 -0.00359
Cl14 0.00059 -0.00035 -0.00113
Cl15 0.02448 0.02633 -0.01241
Cl16 -0.00069 -0.00132 -0.00088
Cl17 0.00093 -0.00357 -0.00113
Cl18 -0.00080 -0.00206 0.00276
Cl19 -0.00070 0.00004 -0.00045
Cl20 0.00010 0.00181 -0.00016
Cl21 0.00003 0.00060 0.00116
Cl22 -0.00054 -0.00052 -0.00283
Cl23 0.00187 0.00086 0.00163
Cl24 -0.00062 0.00344 -0.00237
Cl25 -0.00867 0.01407 -0.01365
Cl26 0.00004 0.00062 0.00108
Cl27 -0.00023 0.00155 0.00044
Cl28 -0.00065 -0.00177 -0.00045
Nb1 -0.00126 -0.00788 -0.00189
Nb2 -0.00136 -0.00116 -0.00289
Nb3 -0.00343 -0.00120 0.01024
Nb4 -0.00645 0.01728 -0.00203
Nb5 -0.00229 0.00225 0.00355
Ag1 -0.01395 -0.04896 0.02273
Ag2 0.00109 0.00108 0.00151
Ag3 0.00069 0.00211 -0.00015

Ag1 moved by -0.00404 -0.01444 -0.00003; energy -75986.782210
Cl1 -0.00051 0.00142 0.00188
Cl2 -0.00047 -0.00063 0.00088
Cl3 0.00125 0.00161 -0.00146
Cl4 0.00117 -0.00067 -0.00008
Cl5 0.00088 0.00156 -0.00006
Cl6 0.00211 0.00103 0.00279
Cl7 -0.00128 -0.00009 0.00089
Cl8 0.00130 -0.00141 0.00032
Cl9 -0.00643 0.00299 -0.00049
Cl10 0.00100 -0.00331 0.00008
Cl11 -0.00095 0.00006 0.00061
Cl12 0.00029 -0.00141 0.00008
Cl13 -0.00174 -0.00367 0.00278
Cl14 -0.00076 0.00201 -0.00026
Cl15 -0.01961 -0.02153 0.01150
Cl16 -0.00220 0.00003 0.00111
Cl17 -0.00125 0.00285 0.00044
Cl18 -0.00060 0.00199 -0.00029
Cl19 -0.00007 0.00036 0.00000
Cl20 0.00010 0.00030 -0.00065
Cl21 0.00435 0.00124 0.00234
Cl22 0.00072 -0.00038 -0.00054
Cl23 0.00014 -0.00001 0.00057
Cl24 -0.00067 0.00165 -0.00128
Cl25 0.01103 -0.01672 0.01131
Cl26 -0.00139 -0.00111 0.00029
Cl27 -0.00052 0.00034 -0.00080
Cl28 -0.00075 -0.00383 0.00209
Nb1 0.00167 0.00763 0.00539
Nb2 0.00081 0.00356 -0.00206
Nb3 -0.00244 -0.00239 -0.01108
Nb4 0.00654 -0.01804 -0.00592
Nb5 -0.00264 -0.00013 0.00180
Ag1 0.00890 0.04412 -0.02065
Ag2 0.00109 -0.00099 0.00042
Ag3 0.00097 0.00154 -0.00196

Ag1 moved by 0.00005 0.00007 0.01500; energy -75986.782373
Cl1 -0.00007 0.00167 0.00030
Cl2 -0.00097 0.00066 0.00089
Cl3 0.00182 0.00201 -0.00301
Cl4 0.00124 -0.00119 -0.00089
Cl5 0.00195 0.00108 0.00065
Cl6 0.00188 -0.00028 0.00269
Cl7 -0.00008 0.00035 -0.00097
Cl8 0.00088 -0.00101 -0.00066
Cl9 -0.00754 0.00098 -0.00080
Cl10 -0.00095 -0.00130 0.00094
Cl11 -0.00148 -0.00024 -0.00039
Cl12 0.00054 -0.00198 -0.00032
Cl13 0.00171 0.00115 -0.00144
Cl14 0.00058 -0.00095 -0.00131
Cl15 -0.00551 -0.00935 0.00231
Cl16 -0.00200 -0.00158 0.00198
Cl17 -0.00024 -0.00024 0.00040
Cl18 -0.00130 -0.00073 0.00284
Cl19 -0.00101 -0.00003 -0.00078
Cl20 -0.00164 0.00210 -0.00052
Cl21 -0.00335 0.00018 0.00067
Cl22 -0.00115 -0.00109 -0.00290
Cl23 0.00067 0.00061 0.00030
Cl24 0.00169 0.00236 -0.00343
Cl25 0.01059 -0.01967 0.00973
Cl26 -0.00119 -0.00001 0.00057
Cl27 0.00023 0.00135 -0.00201
Cl28 -0.00044 -0.00216 -0.00095
Nb1 0.00637 0.00120 0.00947
Nb2 -0.00133 -0.00171 0.00413
Nb3 0.00111 0.00544 0.00857
Nb4 0.00133 -0.00175 -0.00966
Nb5 -0.00252 0.00089 0.00650
Ag1 -0.00177 0.02132 -0.02265
Ag2 0.00118 -0.00080 0.00082
Ag3 0.00080 0.00268 -0.00109

Ag1 moved by -0.00005 -0.00007 -0.01500; energy -75986.782355
Cl1 -0.00090 0.00056 0.00271
Cl2 -0.00044 -0.00074 0.00109
Cl3 0.00072 0.00105 -0.00027
Cl4 0.00127 -0.00080 0.00026
Cl5 0.00023 -0.00001 -0.00113
Cl6 0.00129 -0.00125 0.00048
Cl7 -0.00229 -0.00033 0.00290
Cl8 0.00223 -0.00101 0.00149
Cl9 0.00726 -0.00153 -0.00098
Cl10 -0.00013 -0.00035 0.00029
Cl11 -0.00103 -0.00004 0.00089
Cl12 0.00053 -0.00187 0.00024
Cl13 0.00077 -0.00116 0.00061
Cl14 -0.00075 0.00262 -0.00008
Cl15 0.00908 0.01175 -0.00212
Cl16 -0.00088 0.00026 -0.00180
Cl17 -0.00008 -0.00050 -0.00110
Cl18 -0.00011 0.00065 -0.00036
Cl19 0.00024 0.00043 0.00033
Cl20 0.00184 0.00002 -0.00029
Cl21 0.00790 0.00159 0.00275
Cl22 0.00134 0.00021 -0.00049
Cl23 0.00134 0.00023 0.00191
Cl24 -0.00307 0.00278 -0.00030
Cl25 -0.00790 0.01641 -0.01198
Cl26 -0.00013 -0.00045 0.00086
Cl27 -0.00098 0.00055 0.00168
Cl28 -0.00096 -0.00343 0.00258
Nb1 -0.00598 -0.00158 -0.00608
Nb2 0.00082 0.00413 -0.00915
Nb3 -0.00709 -0.00922 -0.00925
Nb4 -0.00127 0.00100 0.00173
Nb5 -0.00242 0.00123 -0.00117
Ag1 -0.00232 -0.02306 0.02367
Ag2 0.00100 0.00090 0.00110
Ag3 0.00085 0.00097 -0.00103

Ag2 moved by 0.01500 0.00002 0.00003; energy -75986.782184
Cl1 0.02996 -0.00754 -0.00285
Cl2 -0.00066 -0.00011 0.00098
Cl3 -0.00003 0.00069 -0.00098
Cl4 0.00030 -0.00167 0.00036
Cl5 0.00129 0.00054 -0.00038
Cl6 0.00713 -0.00133 -0.00268
Cl7 -0.00104 0.00003 0.00071
Cl8 0.00162 -0.00098 0.00045
Cl9 0.00002 -0.00067 -0.00073
Cl10 -0.00008 -0.00055 0.00053
Cl11 -0.00162 -0.01148 0.01283
Cl12 -0.00064 -0.00151 0.00093
Cl13 0.00107 0.00000 -0.00015
Cl14 -0.00020 0.00102 -0.00069
Cl15 0.00241 0.00119 -0.00008
Cl16 -0.00035 0.00152 -0.00044
Cl17 0.00176 -0.00269 0.00082
Cl18 -0.00010 -0.00017 0.00124
Cl19 -0.00112 0.00010 -0.00003
Cl20 0.00808 0.01444 -0.00411
Cl21 0.00211 0.00095 0.00177
Cl22 0.00018 -0.00039 -0.00158
Cl23 0.00098 0.00040 0.00105
Cl24 -0.00066 0.00257 -0.00179
Cl25 0.00168 -0.00093 -0.00114
Cl26 -0.00053 -0.00061 0.00049
Cl27 0.00006 0.00125 -0.00069
Cl28 -0.00073 -0.00280 0.00085
Nb1 -0.00450 0.00231 0.00302
Nb2 -0.00049 0.00116 -0.00218
Nb3 -0.00268 -0.00200 -0.00087
Nb4 -0.00742 0.00051 -0.00334
Nb5 0.00849 0.00675 -0.00465
Ag1 -0.00142 -0.00132 0.00077
Ag2 -0.04779 -0.00110 0.00285
Ag3 0.00493 0.00241 -0.00028

Ag2 moved by -0.01500 -0.00002 -0.00003; energy -75986.782139
Cl1 -0.03357 0.01012 0.00688
Cl2 -0.00075 0.00003 0.00099
Cl3 0.00257 0.00237 -0.00230
Cl4 0.00221 -0.00034 -0.00100
Cl5 0.00092 0.00053 -0.00009
Cl6 -0.00383 -0.00030 0.00560
Cl7 -0.00132 -0.00001 0.00121
Cl8 0.00148 -0.00104 0.00039
Cl9 -0.00044 0.00009 -0.00092
Cl10 -0.00099 -0.00116 0.00064
Cl11 -0.00089 0.01093 -0.01196
Cl12 0.00171 -0.00233 -0.00100
Cl13 0.00143 0.00004 -0.00066
Cl14 0.00004 0.00065 -0.00070
Cl15 0.00118 0.00103 0.00008
Cl16 -0.00248 -0.00289 0.00054
Cl17 -0.00203 0.00192 -0.00161
Cl18 -0.00129 0.00008 0.00124
Cl19 0.00035 0.00030 -0.00041
Cl20 -0.00787 -0.01186 0.00319
Cl21 0.00225 0.00094 0.00180
Cl22 0.00001 -0.00050 -0.00180
Cl23 0.00103 0.00045 0.00115
Cl24 -0.00063 0.00252 -0.00184
Cl25 0.00024 -0.00157 -0.00163
Cl26 -0.00082 0.00012 0.00088
Cl27 -0.00082 0.00065 0.00032
Cl28 -0.00067 -0.00280 0.00078
Nb1 0.00497 -0.00258 0.00049
Nb2 -0.00004 0.00124 -0.00278
Nb3 -0.00329 -0.00168 0.00015
Nb4 0.00732 -0.00119 -0.00453
Nb5 -0.01341 -0.00462 0.01000
Ag1 -0.00172 -0.00125 0.00059
Ag2 0.05244 0.00090 -0.00188
Ag3 -0.00327 0.00117 -0.00182

Ag2 moved by 0.00404 0.01444 0.00003; energy -75986.782205
Cl1 0.00653 -0.00185 -0.00053
Cl2 -0.00051 -0.00047 0.00086
Cl3 0.00151 0.00193 -0.00141
Cl4 0.00093 -0.00014 0.00028
Cl5 0.00072 0.00055 -0.00105
Cl6 0.00012 -0.00104 0.00206
Cl7 -0.00114 0.00004 0.00084
Cl8 0.00126 -0.00123 0.00026
Cl9 -0.00026 -0.00231 0.00078
Cl10 0.00126 -0.00444 0.00070
Cl11 -0.00796 0.00906 -0.01276
Cl12 -0.00050 -0.00017 0.00010
Cl13 0.00098 -0.00014 0.00011
Cl14 -0.00033 0.00131 -0.00062
Cl15 0.00278 -0.00013 -0.00049
Cl16 0.00080 0.00655 -0.00104
Cl17 -0.00015 0.00009 -0.00003
Cl18 -0.00008 0.00013 0.00010
Cl19 0.00011 0.00079 -0.00008
Cl20 0.02183 0.02303 -0.00781
Cl21 0.00231 0.00104 0.00196
Cl22 0.00026 -0.00039 -0.00147
Cl23 0.00076 0.00030 0.00089
Cl24 -0.00063 0.00241 -0.00178
Cl25 0.00139 -0.00229 -0.00123
Cl26 -0.00106 -0.00203 -0.00005
Cl27 0.00002 0.00023 -0.00014
Cl28 -0.00068 -0.00302 0.00098
Nb1 -0.00811 0.01806 0.00324
Nb2 0.00002 0.00221 -0.00193
Nb3 -0.00276 -0.00224 -0.00153
Nb4 -0.00237 -0.00148 0.00548
Nb5 -0.00347 -0.00451 0.00149
Ag1 -0.00149 -0.00027 -0.00012
Ag2 -0.01413 -0.04288 0.01534
Ag3 0.00207 0.00329 -0.00140

Ag2 moved by -0.00404 -0.01444 -0.00003; energy -75986.782207
Cl1 -0.00733 0.00413 0.00350
Cl2 -0.00090 0.00039 0.00112
Cl3 0.00104 0.00114 -0.00188
Cl4 0.00159 -0.00186 -0.00092
Cl5 0.00147 0.00050 0.00058
Cl6 0.00304 -0.00055 0.00106
Cl7 -0.00122 -0.00002 0.00109
Cl8 0.00185 -0.00079 0.00057
Cl9 -0.00016 0.00174 -0.00245
Cl10 -0.00234 0.00275 0.00047
Cl11 0.00568 -0.00931 0.01354
Cl12 0.00158 -0.00368 -0.00018
Cl13 0.00152 0.00018 -0.00093
Cl14 0.00017 0.00036 -0.00078
Cl15 0.00079 0.00234 0.00049
Cl16 -0.00382 -0.00833 0.00107
Cl17 -0.00016 -0.00088 -0.00069
Cl18 -0.00134 -0.00022 0.00240
Cl19 -0.00089 -0.00040 -0.00038
Cl20 -0.02036 -0.01848 0.00651
Cl21 0.00205 0.00084 0.00161
Cl22 -0.00007 -0.00050 -0.00191
Cl23 0.00124 0.00055 0.00131
Cl24 -0.00065 0.00268 -0.00185
Cl25 0.00051 -0.00019 -0.00158
Cl26 -0.00027 0.00157 0.00145
Cl27 -0.00080 0.00169 -0.00017
Cl28 -0.00071 -0.00258 0.00065
Nb1 0.00863 -0.01837 0.00022
Nb2 -0.00056 0.00018 -0.00303
Nb3 -0.00321 -0.00144 0.00082
Nb4 0.00247 0.00097 -0.01346
Nb5 -0.00150 0.00664 0.00386
Ag1 -0.00165 -0.00231 0.00148
Ag2 0.01479 0.04088 -0.01290
Ag3 -0.00049 0.00036 -0.00070

Ag2 moved by 0.00005 0.00007 0.01500; energy -75986.782316
Cl1 -0.01027 0.00337 0.00275
Cl2 -0.00068 -0.00001 0.00094
Cl3 0.00180 0.00192 -0.00363
Cl4 -0.00022 0.00018 -0.00056
Cl5 0.00034 -0.00071 -0.00094
Cl6 -0.00432 -0.00094 0.00566
Cl7 -0.00057 0.00011 -0.00035
Cl8 0.00133 -0.00107 0.00006
Cl9 -0.00063 -0.00114 0.00067
Cl10 -0.00065 -0.00086 0.00121
Cl11 0.00722 -0.01645 0.01734
Cl12 0.00025 -0.00254 -0.00040
Cl13 0.00183 0.00021 -0.00175
Cl14 -0.00013 0.00097 -0.00084
Cl15 0.00265 -0.00137 -0.00025
Cl16 -0.00087 0.00142 0.00104
Cl17 0.00439 -0.00634 0.00298
Cl18 0.00003 -0.00004 -0.00048
Cl19 -0.00102 0.00021 -0.00080
Cl20 -0.00394 -0.00649 -0.00092
Cl21 0.00189 0.00078 0.00125
Cl22 -0.00062 -0.00057 -0.00231
Cl23 0.00040 0.00032 0.00049
Cl24 -0.00047 0.00293 -0.00265
Cl25 0.00174 -0.00085 -0.00047
Cl26 -0.00060 -0.00011 0.00097
Cl27 -0.00104 0.00010 0.00160
Cl28 -0.00042 -0.00229 -0.00007
Nb1 0.00058 0.00114 -0.00301
Nb2 -0.00027 0.00063 0.00069
Nb3 -0.00276 -0.00249 0.00336
Nb4 -0.00092 0.01240 0.00444
Nb5 0.00292 0.00284 0.01013
Ag1 -0.00141 -0.00076 0.00054
Ag2 0.00292 0.01446 -0.03052
Ag3 0.00157 0.00104 -0.00618

Ag2 moved by -0.00005 -0.00007 -0.01500; energy -75986.782289
Cl1 0.00927 -0.00111 0.00013
Cl2 -0.00072 -0.00006 0.00104
Cl3 0.00075 0.00115 0.00036
Cl4 0.00273 -0.00218 -0.00006
Cl5 0.00186 0.00178 0.00046
Cl6 0.00783 -0.00076 -0.00277
Cl7 -0.00178 -0.00008 0.00227
Cl8 0.00178 -0.00095 0.00077
Cl9 0.00021 0.00056 -0.00232
Cl10 -0.00042 -0.00085 -0.00004
Cl11 -0.00893 0.01533 -0.01599
Cl12 0.00082 -0.00129 0.00035
Cl13 0.00067 -0.00017 0.00094
Cl14 -0.00002 0.00070 -0.00056
Cl15 0.00093 0.00360 0.00024
Cl16 -0.00205 -0.00285 -0.00090
Cl17 -0.00495 0.00573 -0.00408
Cl18 -0.00143 -0.00004 0.00295
Cl19 0.00027 0.00021 0.00037
Cl20 0.00406 0.00855 0.00024
Cl21 0.00247 0.00110 0.00232
Cl22 0.00081 -0.00032 -0.00106
Cl23 0.00161 0.00053 0.00171
Cl24 -0.00082 0.00216 -0.00098
Cl25 0.00018 -0.00165 -0.00231
Cl26 -0.00074 -0.00036 0.00041
Cl27 0.00029 0.00179 -0.00194
Cl28 -0.00097 -0.00330 0.00170
Nb1 -0.00010 -0.00143 0.00649
Nb2 -0.00027 0.00177 -0.00565
Nb3 -0.00322 -0.00117 -0.00408
Nb4 0.00096 -0.01321 -0.01229
Nb5 -0.00791 -0.00078 -0.00481
Ag1 -0.00172 -0.00182 0.00083
Ag2 -0.00150 -0.01318 0.03220
Ag3 0.00010 0.00262 0.00408

Ag3 moved by 0.01500 0.00002 0.00003; energy -75986.782232
Cl1 0.00057 0.00440 0.00121
Cl2 -0.00084 0.00020 0.00100
Cl3 0.00201 0.00140 -0.00171
Cl4 0.00385 -0.00394 0.00215
Cl5 0.00042 0.00020 0.00004
Cl6 0.00009 -0.00887 0.00993
Cl7 -0.00136 0.00000 0.00118
Cl8 0.00146 -0.00102 0.00038
Cl9 0.00027 0.00004 -0.00134
Cl10 0.00815 0.01142 -0.00179
Cl11 0.00445 -0.00042 -0.00328
Cl12 0.00138 -0.00212 -0.00013
Cl13 0.00139 0.00005 -0.00067
Cl14 -0.00004 0.00078 -0.00070
Cl15 0.00063 0.00126 0.00081
Cl16 0.02332 -0.00906 -0.00469
Cl17 -0.00103 -0.00075 0.00013
Cl18 -0.00186 -0.00062 0.00185
Cl19 -0.00020 0.00003 -0.00035
Cl20 0.00052 0.00134 -0.00070
Cl21 0.00223 0.00095 0.00178
Cl22 0.00004 -0.00048 -0.00176
Cl23 0.00106 0.00047 0.00119
Cl24 -0.00066 0.00256 -0.00182
Cl25 0.00102 -0.00173 -0.00159
Cl26 0.00032 0.00013 0.00101
Cl27 -0.00015 0.00055 -0.00006
Cl28 -0.00070 -0.00276 0.00080
Nb1 -0.00475 0.00240 0.00276
Nb2 0.00012 0.00097 -0.00290
Nb3 -0.00315 -0.00188 0.00004
Nb4 0.01023 0.00556 -0.01064
Nb5 -0.01081 0.00272 0.00331
Ag1 -0.00135 -0.00149 0.00065
Ag2 0.00519 0.00026 0.00166
Ag3 -0.04178 -0.00257 0.00224

Ag3 moved by -0.01500 -0.00002 -0.00003; energy -75986.782216
Cl1 -0.00158 -0.00209 0.00186
Cl2 -0.00056 -0.00028 0.00098
Cl3 0.00052 0.00167 -0.00157
Cl4 -0.00138 0.00197 -0.00264
Cl5 0.00178 0.00085 -0.00051
Cl6 0.00306 0.00755 -0.00705
Cl7 -0.00099 0.00002 0.00073
Cl8 0.00165 -0.00100 0.00046
Cl9 -0.00069 -0.00063 -0.00030
Cl10 -0.00925 -0.01362 0.00304
Cl11 -0.00710 0.00024 0.00400
Cl12 -0.00033 -0.00173 0.00006
Cl13 0.00111 -0.00001 -0.00015
Cl14 -0.00012 0.00089 -0.00070
Cl15 0.00295 0.00095 -0.00082
Cl16 -0.02417 0.00741 0.00393
Cl17 0.00072 0.00002 -0.00084
Cl18 0.00047 0.00054 0.00064
Cl19 -0.00058 0.00037 -0.00010
Cl20 -0.00031 0.00078 -0.00012
Cl21 0.00213 0.00094 0.00179
Cl22 0.00015 -0.00041 -0.00161
Cl23 0.00095 0.00037 0.00101
Cl24 -0.00063 0.00253 -0.00181
Cl25 0.00092 -0.00077 -0.00118
Cl26 -0.00167 -0.00062 0.00037
Cl27 -0.00060 0.00135 -0.00030
Cl28 -0.00069 -0.00284 0.00083
Nb1 0.00520 -0.00264 0.00072
Nb2 -0.00066 0.00142 -0.00205
Nb3 -0.00283 -0.00179 -0.00074
Nb4 -0.01027 -0.00623 0.00272
Nb5 0.00598 -0.00060 0.00199
Ag1 -0.00179 -0.00109 0.00070
Ag2 -0.00302 -0.00010 0.00025
Ag3 0.04166 0.00656 -0.00357

Ag3 moved by 0.00404 0.01444 0.00003; energy -75986.782227
Cl1 0.00260 0.01249 0.00131
Cl2 -0.00096 0.00047 0.00109
Cl3 0.00194 0.00203 -0.00315
Cl4 0.00128 -0.00013 0.00060
Cl5 0.00147 0.00119 -0.00009
Cl6 -0.00292 0.00677 -0.00834
Cl7 -0.00145 -0.00020 0.00135
Cl8 0.00162 -0.00093 0.00046
Cl9 0.00075 -0.00113 -0.00162
Cl10 0.01953 0.01773 -0.00404
Cl11 -0.00316 0.00004 0.00126
Cl12 0.00146 -0.00273 -0.00071
Cl13 0.00133 -0.00006 -0.00073
Cl14 0.00015 0.00035 -0.00083
Cl15 0.00093 0.00262 -0.00007
Cl16 0.00366 -0.00272 -0.00241
Cl17 -0.00056 0.00088 0.00025
Cl18 -0.00045 0.00041 0.00130
Cl19 -0.00089 0.00031 -0.00109
Cl20 0.00178 -0.00271 -0.00128
Cl21 0.00185 0.00068 0.00150
Cl22 -0.00025 -0.00058 -0.00196
Cl23 0.00111 0.00047 0.00125
Cl24 -0.00059 0.00236 -0.00183
Cl25 0.00053 -0.00327 -0.00232
Cl26 -0.00099 -0.00139 0.00008
Cl27 -0.00048 -0.00096 0.00131
Cl28 -0.00065 -0.00287 0.00072
Nb1 -0.00729 0.01844 0.00375
Nb2 0.00007 0.00073 -0.00339
Nb3 -0.00267 -0.00076 0.00065
Nb4 -0.00098 -0.00646 -0.00474
Nb5 -0.00477 -0.00075 0.01329
Ag1 -0.00172 -0.00101 0.00150
Ag2 0.00283 0.00139 0.00038
Ag3 -0.01410 -0.04070 0.00658

Ag3 moved by -0.00404 -0.01444 -0.00003; energy -75986.782158
Cl1 -0.00334 -0.00954 0.00193
Cl2 -0.00044 -0.00055 0.00089
Cl3 0.00061 0.00105 -0.00014
Cl4 0.00124 -0.00182 -0.00123
Cl5 0.00073 -0.00012 -0.00037
Cl6 0.00587 -0.00830 0.01125
Cl7 -0.00090 0.00022 0.00057
Cl8 0.00149 -0.00109 0.00038
Cl9 -0.00116 0.00053 -0.00006
Cl10 -0.02184 -0.02178 0.00558
Cl11 0.00063 -0.00028 -0.00072
Cl12 -0.00039 -0.00111 0.00062
Cl13 0.00118 0.00010 -0.00009
Cl14 -0.00031 0.00132 -0.00057
Cl15 0.00265 -0.00039 0.00007
Cl16 -0.00668 0.00137 0.00262
Cl17 0.00025 -0.00162 -0.00096
Cl18 -0.00096 -0.00050 0.00119
Cl19 0.00012 0.00011 0.00064
Cl20 -0.00156 0.00482 0.00045
Cl21 0.00251 0.00121 0.00207
Cl22 0.00044 -0.00032 -0.00141
Cl23 0.00090 0.00038 0.00096
Cl24 -0.00070 0.00274 -0.00181
Cl25 0.00138 0.00075 -0.00047
Cl26 -0.00031 0.00089 0.00134
Cl27 -0.00028 0.00285 -0.00165
Cl28 -0.00074 -0.00273 0.00092
Nb1 0.00769 -0.01865 -0.00025
Nb2 -0.00062 0.00167 -0.00157
Nb3 -0.00331 -0.00291 -0.00136
Nb4 0.00103 0.00577 -0.00315
Nb5 -0.00025 0.00272 -0.00786
Ag1 -0.00142 -0.00158 -0.00014
Ag2 -0.00058 -0.00130 0.00155
Ag3 0.01713 0.04607 -0.00920

Ag3 moved by 0.00005 0.00007 0.01500; energy -75986.782292
Cl1 0.00026 0.00431 0.00314
Cl2 -0.00084 0.00024 0.00087
Cl3 0.00208 0.00154 -0.00353
Cl4 0.00792 -0.00790 0.00720
Cl5 0.00040 0.00027 -0.00103
Cl6 0.00563 -0.01227 0.01272
Cl7 -0.00059 0.00011 -0.00049
Cl8 0.00128 -0.00104 -0.00002
Cl9 -0.00066 -0.00133 0.00073
Cl10 -0.00314 -0.00695 -0.00064
Cl11 -0.00756 0.00039 0.00549
Cl12 0.00145 -0.00438 -0.00008
Cl13 0.00188 0.00018 -0.00176
Cl14 -0.00001 0.00078 -0.00078
Cl15 0.00180 -0.00031 -0.00060
Cl16 -0.00987 0.00153 0.00108
Cl17 -0.00152 0.00061 -0.00083
Cl18 -0.00003 0.00030 -0.00079
Cl19 -0.00130 -0.00112 -0.00101
Cl20 0.00019 0.00068 0.00009
Cl21 0.00187 0.00071 0.00123
Cl22 -0.00059 -0.00059 -0.00232
Cl23 0.00026 0.00032 0.00040
Cl24 -0.00041 0.00297 -0.00278
Cl25 0.00108 -0.00133 -0.00100
Cl26 0.00055 0.00029 0.00170
Cl27 -0.00085 0.00016 0.00143
Cl28 -0.00046 -0.00227 -0.00009
Nb1 -0.00052 0.00151 -0.00298
Nb2 0.00004 0.00016 0.00119
Nb3 -0.00290 -0.00217 0.00328
Nb4 0.00460 0.00163 0.00504
Nb5 -0.00411 0.01533 0.01046
Ag1 -0.00154 -0.00036 0.00065
Ag2 0.00188 -0.00052 -0.00417
Ag3 0.00376 0.00850 -0.03179

Ag3 moved by -0.00005 -0.00007 -0.01500; energy -75986.782324
Cl1 -0.00117 -0.00195 -0.00012
Cl2 -0.00057 -0.00032 0.00111
Cl3 0.00046 0.00152 0.00027
Cl4 -0.00503 0.00577 -0.00714
Cl5 0.00179 0.00078 0.00055
Cl6 -0.00305 0.01136 -0.01019
Cl7 -0.00176 -0.00009 0.00240
Cl8 0.00183 -0.00098 0.00085
Cl9 0.00024 0.00075 -0.00239
Cl10 0.00218 0.00535 0.00170
Cl11 0.00469 -0.00050 -0.00473
Cl12 -0.00038 0.00052 0.00001
Cl13 0.00063 -0.00014 0.00094
Cl14 -0.00015 0.00089 -0.00062
Cl15 0.00178 0.00253 0.00058
Cl16 0.00714 -0.00288 -0.00084
Cl17 0.00121 -0.00136 0.00012
Cl18 -0.00138 -0.00038 0.00327
Cl19 0.00054 0.00152 0.00057
Cl20 0.00001 0.00144 -0.00092
Cl21 0.00248 0.00118 0.00235
Cl22 0.00078 -0.00030 -0.00105
Cl23 0.00174 0.00053 0.00180
Cl24 -0.00088 0.00213 -0.00085
Cl25 0.00084 -0.00118 -0.00178
Cl26 -0.00188 -0.00077 -0.00032
Cl27 0.00009 0.00175 -0.00179
Cl28 -0.00093 -0.00332 0.00172
Nb1 0.00094 -0.00174 0.00650
Nb2 -0.00058 0.00222 -0.00614
Nb3 -0.00307 -0.00151 -0.00399
Nb4 -0.00459 -0.00226 -0.01292
Nb5 -0.00084 -0.01306 -0.00518
Ag1 -0.00159 -0.00222 0.00071
Ag2 0.00028 0.00061 0.00610
Ag3 -0.00179 -0.00588 0.02944
```

The force constants are Φ(iα, jβ) = −ΔF(jβ)/Δu(iα), with the forces at rest taken off. In the first cell the force on Cl1 changes by -0.07547 eV/Å along its shift, so its spring that way is 0.07547/0.015 = 5.032 eV/Å² from this one sense. The two senses are averaged, and symmetry supplies the other atoms.

An exact Φ is symmetric, and each row sums to zero over the atoms, since moving the whole crystal costs nothing. The raw one is asymmetric by 0.0005 eV/Å² in root mean square and 0.0097 at most, and its sums miss zero by up to 0.00026. Both faults were taken out. That repair, weighted by the masses and applied to a mode's eigenvector, measures the mode's noise, which is taken as no less than the root-mean-square asymmetry divided by the mode's mean mass, weighted by the squared displacements. For the lowest mode its size is 1.34e-05 eV/Å²/amu, which is worth 521.47 × √1.34e-05 = 1.9 cm⁻¹. A mode whose frequency is under its own noise can't be told from zero.

Each site's own block of Φ gives the springs that hold it when all other atoms stand still, and the frequencies at which it would rattle alone:

| Site | Atoms | Principal springs (eV/Å²) | Lone frequencies (cm⁻¹) |
| --- | --- | --- | --- |
| Cl1 | 1 | 2.52 4.18 8.40 | 139 179 254 |
| Cl2 | 1 | 1.49 2.16 16.85 | 107 129 360 |
| Cl3 | 1 | 1.71 1.97 14.90 | 115 123 338 |
| Cl4 | 1 | 1.98 2.76 10.75 | 123 145 287 |
| Cl5 | 1 | 1.62 2.03 15.03 | 112 125 340 |
| Cl6 | 1 | 2.42 3.69 8.35 | 136 168 253 |
| Cl7 | 1 | 1.47 2.07 17.39 | 106 126 365 |
| Cl8 | 1 | 1.84 2.21 13.95 | 119 130 327 |
| Cl9 | 1 | 1.92 4.63 8.68 | 121 188 258 |
| Cl10 | 1 | 1.92 4.07 11.09 | 121 177 292 |
| Cl11 | 1 | 2.46 4.12 8.13 | 137 178 250 |
| Cl12 | 1 | 1.75 2.20 14.09 | 116 130 329 |
| Cl13 | 1 | 1.57 2.32 15.51 | 110 133 345 |
| Cl14 | 1 | 1.50 2.14 16.72 | 107 128 358 |
| Cl15 | 1 | 1.92 4.41 10.94 | 121 184 290 |
| Cl16 | 1 | 2.29 3.82 8.90 | 133 171 261 |
| Cl17 | 1 | 1.89 2.30 12.86 | 120 133 314 |
| Cl18 | 1 | 1.72 1.93 14.90 | 115 122 338 |
| Cl19 | 1 | 1.74 1.95 14.74 | 115 122 336 |
| Cl20 | 1 | 1.89 4.21 11.63 | 121 180 299 |
| Cl21 | 1 | 2.18 2.31 12.03 | 129 133 304 |
| Cl22 | 1 | 1.88 2.18 14.39 | 120 129 332 |
| Cl23 | 1 | 2.00 2.27 13.89 | 124 132 326 |
| Cl24 | 1 | 3.27 6.19 6.53 | 158 218 224 |
| Cl25 | 1 | 1.91 4.80 9.55 | 121 192 271 |
| Cl26 | 1 | 1.67 1.95 14.88 | 113 122 338 |
| Cl27 | 1 | 1.74 1.93 14.66 | 116 122 335 |
| Cl28 | 1 | 3.11 6.14 7.70 | 154 217 243 |
| Nb1 | 1 | 15.13 17.74 18.90 | 210 228 235 |
| Nb2 | 1 | 18.46 19.84 22.92 | 232 241 259 |
| Nb3 | 1 | 17.40 19.18 21.51 | 226 237 251 |
| Nb4 | 1 | 15.98 17.59 18.93 | 216 227 235 |
| Nb5 | 1 | 16.13 18.06 19.76 | 217 230 241 |
| Ag1 | 1 | 0.69 3.69 4.26 | 42 96 104 |
| Ag2 | 1 | 1.47 3.26 3.59 | 61 91 95 |
| Ag3 | 1 | 1.82 2.57 3.36 | 68 80 92 |

### The modes

Dividing Φ by the square roots of the two masses gives the dynamical matrix, whose eigenvalues are the squared frequencies. Three are the crystal's rigid translations, which leaves 105 optical modes. The matrix was first split by the point group's representations, so that each mode has a label however close two frequencies lie. By symmetry the optical modes are 105A, allowed in both Raman and infrared spectra.

For the highest mode the eigenvalue is 0.6651 eV/Å²/amu, and 521.47 × √0.6651 = 425.3 cm⁻¹. These are transverse frequencies, without the field of a long polar wave. The number of atoms that take part is the inverse of the sum of the squares of their shares of the kinetic energy.

| Mode | cm⁻¹ | THz | Symmetry | Allowed in | Atoms taking part | Kinetic energy and motion |
| --- | --- | --- | --- | --- | --- | --- |
| 1 | 24.6 | 0.74 | A | Raman and infrared | 6.9 | Ag 47%, Cl 37%, Nb 17% |
| 2 | 25.2 | 0.76 | A | Raman and infrared | 7.6 | Cl 40%, Ag 38%, Nb 22% |
| 3 | 28.9 | 0.87 | A | Raman and infrared | 18.6 | Cl 50%, Ag 27%, Nb 23% |
| 4 | 31.7 | 0.95 | A | Raman and infrared | 10.1 | Ag 47%, Cl 37%, Nb 16% |
| 5 | 32.8 | 0.98 | A | Raman and infrared | 14.5 | Cl 44%, Ag 34%, Nb 23% |
| 6 | 36.1 | 1.08 | A | Raman and infrared | 17.6 | Cl 49%, Ag 28%, Nb 23% |
| 7 | 36.5 | 1.09 | A | Raman and infrared | 11.2 | Cl 43%, Ag 35%, Nb 22% |
| 8 | 39.5 | 1.18 | A | Raman and infrared | 21.0 | Cl 57%, Nb 22%, Ag 22% |
| 9 | 40.6 | 1.22 | A | Raman and infrared | 9.6 | Cl 49%, Ag 43% |
| 10 | 43.7 | 1.31 | A | Raman and infrared | 12.1 | Cl 51%, Ag 39% |
| 11 | 47.4 | 1.42 | A | Raman and infrared | 15.6 | Cl 58%, Ag 26%, Nb 15% |
| 12 | 49.9 | 1.50 | A | Raman and infrared | 18.7 | Cl 67%, Ag 19% |
| 13 | 52.2 | 1.56 | A | Raman and infrared | 19.7 | Cl 56%, Ag 23%, Nb 21% |
| 14 | 53.7 | 1.61 | A | Raman and infrared | 19.6 | Cl 85% |
| 15 | 54.7 | 1.64 | A | Raman and infrared | 16.3 | Cl 72%, Nb 15% |
| 16 | 55.3 | 1.66 | A | Raman and infrared | 21.4 | Cl 80% |
| 17 | 59.1 | 1.77 | A | Raman and infrared | 14.4 | Cl 69%, Ag 23% |
| 18 | 59.8 | 1.79 | A | Raman and infrared | 15.3 | Cl 63%, Nb 27% |
| 19 | 62.4 | 1.87 | A | Raman and infrared | 15.7 | Cl 85% |
| 20 | 63.9 | 1.92 | A | Raman and infrared | 17.0 | Cl 91% |
| 21 | 69.2 | 2.07 | A | Raman and infrared | 18.2 | Cl 82% |
| 22 | 70.2 | 2.10 | A | Raman and infrared | 11.3 | Cl 76%, Ag 18% |
| 23 | 70.9 | 2.12 | A | Raman and infrared | 21.4 | Cl 80% |
| 24 | 73.2 | 2.20 | A | Raman and infrared | 16.4 | Cl 67%, Ag 21% |
| 25 | 76.3 | 2.29 | A | Raman and infrared | 18.3 | Cl 82% |
| 26 | 77.4 | 2.32 | A | Raman and infrared | 12.6 | Cl 89% |
| 27 | 80.0 | 2.40 | A | Raman and infrared | 17.5 | Cl 79% |
| 28 | 80.7 | 2.42 | A | Raman and infrared | 12.7 | Cl 68%, Ag 24% |
| 29 | 83.2 | 2.49 | A | Raman and infrared | 18.1 | Cl 77%, Ag 16% |
| 30 | 85.3 | 2.56 | A | Raman and infrared | 11.9 | Cl 70%, Ag 22% |
| 31 | 89.4 | 2.68 | A | Raman and infrared | 13.2 | Cl 76%, Ag 16% |
| 32 | 90.6 | 2.72 | A | Raman and infrared | 16.5 | Cl 76% |
| 33 | 93.5 | 2.80 | A | Raman and infrared | 10.9 | Cl 76% |
| 34 | 98.7 | 2.96 | A | Raman and infrared | 5.8 | Cl 81% |
| 35 | 102.0 | 3.06 | A | Raman and infrared | 8.5 | Cl 79%, Nb 21% |
| 36 | 103.8 | 3.11 | A | Raman and infrared | 14.9 | Cl 79%, Nb 17% |
| 37 | 106.7 | 3.20 | A | Raman and infrared | 13.3 | Cl 93% |
| 38 | 110.4 | 3.31 | A | Raman and infrared | 17.9 | Cl 91% |
| 39 | 113.3 | 3.40 | A | Raman and infrared | 12.1 | Cl 88% |
| 40 | 115.3 | 3.46 | A | Raman and infrared | 9.1 | Cl 82% |
| 41 | 118.6 | 3.55 | A | Raman and infrared | 13.4 | Cl 89% |
| 42 | 122.0 | 3.66 | A | Raman and infrared | 23.1 | Cl 90% |
| 43 | 124.1 | 3.72 | A | Raman and infrared | 15.0 | Cl 80%, Nb 17% |
| 44 | 125.0 | 3.75 | A | Raman and infrared | 14.0 | Cl 79%, Nb 18% |
| 45 | 130.4 | 3.91 | A | Raman and infrared | 14.5 | Cl 84% |
| 46 | 131.9 | 3.95 | A | Raman and infrared | 12.3 | Cl 90% |
| 47 | 133.8 | 4.01 | A | Raman and infrared | 17.5 | Cl 89% |
| 48 | 136.7 | 4.10 | A | Raman and infrared | 13.5 | Cl 82% |
| 49 | 143.4 | 4.30 | A | Raman and infrared | 10.6 | Cl 84%, Nb 16% |
| 50 | 149.2 | 4.47 | A | Raman and infrared | 10.6 | Cl 73%, Nb 26% |
| 51 | 153.1 | 4.59 | A | Raman and infrared | 18.5 | Cl 74%, Nb 25% |
| 52 | 155.1 | 4.65 | A | Raman and infrared | 13.4 | Cl 75%, Nb 24% |
| 53 | 158.7 | 4.76 | A | Raman and infrared | 12.6 | Cl 80%, Nb 19% |
| 54 | 159.4 | 4.78 | A | Raman and infrared | 13.0 | Cl 78%, Nb 21% |
| 55 | 160.9 | 4.82 | A | Raman and infrared | 11.1 | Cl 80%, Nb 20% |
| 56 | 162.6 | 4.87 | A | Raman and infrared | 11.0 | Cl 84%, Nb 15% |
| 57 | 164.5 | 4.93 | A | Raman and infrared | 10.5 | Cl 77%, Nb 22% |
| 58 | 166.1 | 4.98 | A | Raman and infrared | 9.1 | Cl 93% |
| 59 | 167.6 | 5.02 | A | Raman and infrared | 13.4 | Cl 91% |
| 60 | 168.5 | 5.05 | A | Raman and infrared | 14.2 | Cl 74%, Nb 25% |
| 61 | 170.2 | 5.10 | A | Raman and infrared | 16.4 | Cl 85%, Nb 15% |
| 62 | 172.7 | 5.18 | A | Raman and infrared | 9.8 | Cl 84%, Nb 15% |
| 63 | 176.2 | 5.28 | A | Raman and infrared | 7.7 | Cl 77%, Nb 17% |
| 64 | 179.1 | 5.37 | A | Raman and infrared | 10.9 | Cl 97% |
| 65 | 184.0 | 5.52 | A | Raman and infrared | 8.2 | Cl 83% |
| 66 | 189.6 | 5.68 | A | Raman and infrared | 15.2 | Cl 93% |
| 67 | 191.5 | 5.74 | A | Raman and infrared | 12.5 | Cl 86% |
| 68 | 193.4 | 5.80 | A | Raman and infrared | 15.3 | Cl 89% |
| 69 | 194.0 | 5.82 | A | Raman and infrared | 9.1 | Cl 93% |
| 70 | 196.9 | 5.90 | A | Raman and infrared | 5.6 | Cl 96% |
| 71 | 199.6 | 5.98 | A | Raman and infrared | 7.0 | Cl 87% |
| 72 | 206.4 | 6.19 | A | Raman and infrared | 4.2 | Cl 88% |
| 73 | 210.7 | 6.32 | A | Raman and infrared | 3.5 | Cl 90% |
| 74 | 213.0 | 6.39 | A | Raman and infrared | 4.3 | Cl 88%; stretches Nb–Cl |
| 75 | 214.8 | 6.44 | A | Raman and infrared | 5.6 | Cl 94% |
| 76 | 220.7 | 6.62 | A | Raman and infrared | 4.1 | Cl 85% |
| 77 | 227.3 | 6.81 | A | Raman and infrared | 2.0 | Cl 97%; stretches Nb–Cl |
| 78 | 239.6 | 7.18 | A | Raman and infrared | 3.2 | Cl 94%; stretches Nb–Cl |
| 79 | 243.2 | 7.29 | A | Raman and infrared | 2.9 | Cl 97%; stretches Nb–Cl |
| 80 | 247.1 | 7.41 | A | Raman and infrared | 2.9 | Cl 97%; stretches Nb–Cl |
| 81 | 255.9 | 7.67 | A | Raman and infrared | 3.2 | Cl 96%; stretches Nb–Cl |
| 82 | 261.4 | 7.84 | A | Raman and infrared | 3.0 | Cl 95%; stretches Nb–Cl |
| 83 | 265.5 | 7.96 | A | Raman and infrared | 5.2 | Cl 96%; stretches Nb–Cl |
| 84 | 270.6 | 8.11 | A | Raman and infrared | 8.2 | Cl 97%; stretches Nb–Cl |
| 85 | 284.6 | 8.53 | A | Raman and infrared | 8.7 | Cl 97%; stretches Nb–Cl |
| 86 | 318.2 | 9.54 | A | Raman and infrared | 6.5 | Cl 73%, Nb 27%; stretches Nb–Cl |
| 87 | 326.7 | 9.79 | A | Raman and infrared | 10.5 | Cl 76%, Nb 24%; stretches Nb–Cl |
| 88 | 333.0 | 9.98 | A | Raman and infrared | 6.6 | Cl 80%, Nb 20%; stretches Nb–Cl |
| 89 | 340.0 | 10.19 | A | Raman and infrared | 10.0 | Cl 83%, Nb 17%; stretches Nb–Cl |
| 90 | 341.8 | 10.25 | A | Raman and infrared | 9.5 | Cl 81%, Nb 19%; stretches Nb–Cl |
| 91 | 355.5 | 10.66 | A | Raman and infrared | 4.9 | Cl 87%; stretches Nb–Cl |
| 92 | 357.9 | 10.73 | A | Raman and infrared | 4.5 | Cl 78%, Nb 22%; stretches Nb–Cl |
| 93 | 367.2 | 11.01 | A | Raman and infrared | 6.0 | Cl 73%, Nb 27%; stretches Nb–Cl |
| 94 | 368.8 | 11.06 | A | Raman and infrared | 8.7 | Cl 72%, Nb 28%; stretches Nb–Cl |
| 95 | 372.3 | 11.16 | A | Raman and infrared | 8.2 | Cl 72%, Nb 28%; stretches Nb–Cl |
| 96 | 378.1 | 11.34 | A | Raman and infrared | 6.3 | Cl 74%, Nb 26%; stretches Nb–Cl |
| 97 | 380.8 | 11.42 | A | Raman and infrared | 8.0 | Cl 74%, Nb 25%; stretches Nb–Cl |
| 98 | 382.7 | 11.47 | A | Raman and infrared | 7.7 | Cl 80%, Nb 20%; stretches Nb–Cl |
| 99 | 385.0 | 11.54 | A | Raman and infrared | 9.2 | Cl 83%, Nb 17%; stretches Nb–Cl |
| 100 | 389.5 | 11.68 | A | Raman and infrared | 8.5 | Cl 79%, Nb 21%; stretches Nb–Cl |
| 101 | 393.8 | 11.81 | A | Raman and infrared | 14.5 | Cl 70%, Nb 30%; stretches Nb–Cl |
| 102 | 400.5 | 12.01 | A | Raman and infrared | 9.2 | Cl 80%, Nb 20%; stretches Nb–Cl |
| 103 | 411.7 | 12.34 | A | Raman and infrared | 9.2 | Cl 75%, Nb 25%; stretches Nb–Cl |
| 104 | 419.4 | 12.57 | A | Raman and infrared | 4.5 | Cl 75%, Nb 25%; stretches Nb–Cl |
| 105 | 425.3 | 12.75 | A | Raman and infrared | 3.8 | Cl 68%, Nb 32%; stretches Nb–Cl |

The eigenvectors of the lowest and highest modes follow, weighted by mass and of unit length, with one partner of any degenerate set:

| Atom | 25 cm⁻¹ (A) | 25 cm⁻¹ (A) | 29 cm⁻¹ (A) | 419 cm⁻¹ (A) | 425 cm⁻¹ (A) |
| --- | --- | --- | --- | --- | --- |
| Cl1 | 0.040 0.042 0.042 | 0.089 -0.038 -0.009 | 0.062 -0.007 0.012 | -0.005 -0.007 0.015 | 0.002 0.001 -0.007 |
| Cl2 | -0.143 -0.025 0.068 | -0.077 -0.007 -0.019 | 0.144 -0.037 -0.005 | -0.278 0.542 0.102 | -0.121 0.224 0.053 |
| Cl3 | -0.080 -0.001 -0.017 | 0.011 -0.056 -0.043 | 0.157 -0.060 0.039 | -0.069 -0.062 0.163 | -0.013 -0.013 0.032 |
| Cl4 | -0.025 0.017 0.034 | 0.059 -0.041 -0.028 | 0.157 -0.001 -0.004 | 0.007 -0.012 0.005 | -0.002 0.015 0.003 |
| Cl5 | 0.022 -0.044 0.101 | -0.010 -0.008 -0.011 | -0.145 0.006 0.008 | -0.078 -0.037 -0.044 | -0.072 -0.037 -0.039 |
| Cl6 | 0.054 0.035 -0.017 | 0.022 0.008 -0.076 | -0.160 0.106 -0.010 | -0.007 -0.001 -0.005 | -0.009 -0.002 -0.010 |
| Cl7 | -0.129 0.012 0.053 | -0.074 -0.005 -0.030 | 0.196 -0.037 0.032 | 0.068 0.034 -0.136 | -0.303 -0.111 0.574 |
| Cl8 | -0.126 -0.021 0.040 | -0.095 0.017 -0.061 | 0.137 0.006 -0.083 | 0.003 -0.002 0.001 | 0.123 0.065 0.062 |
| Cl9 | 0.140 0.059 0.020 | 0.066 -0.039 0.006 | -0.040 0.002 -0.056 | 0.001 0.000 -0.002 | 0.014 0.011 -0.039 |
| Cl10 | 0.118 0.061 0.021 | 0.103 -0.020 0.002 | 0.050 0.056 0.019 | -0.003 0.005 0.003 | 0.020 -0.024 -0.013 |
| Cl11 | -0.004 0.060 -0.043 | 0.075 -0.037 -0.060 | 0.119 -0.084 0.067 | 0.005 -0.001 0.005 | 0.002 0.009 -0.006 |
| Cl12 | -0.012 0.028 0.021 | 0.067 -0.049 -0.016 | 0.093 -0.069 0.022 | 0.027 -0.051 -0.001 | 0.009 -0.016 -0.001 |
| Cl13 | -0.076 -0.068 -0.021 | -0.224 0.035 0.012 | -0.161 -0.027 -0.045 | -0.048 -0.024 0.093 | -0.052 -0.015 0.092 |
| Cl14 | -0.091 -0.078 -0.005 | -0.175 0.072 0.036 | -0.097 -0.036 0.019 | 0.222 -0.413 -0.069 | -0.129 0.231 0.046 |
| Cl15 | 0.043 -0.017 0.106 | 0.025 0.016 -0.080 | -0.118 0.072 0.024 | -0.002 0.012 0.000 | 0.018 -0.032 -0.005 |
| Cl16 | 0.076 0.048 0.085 | 0.055 -0.034 -0.041 | -0.084 0.032 0.025 | 0.005 0.007 -0.015 | 0.007 0.006 -0.020 |
| Cl17 | 0.040 -0.007 0.020 | -0.002 -0.014 -0.009 | -0.190 0.015 0.028 | -0.004 0.009 -0.002 | 0.012 -0.020 -0.004 |
| Cl18 | -0.021 -0.069 0.010 | -0.054 0.009 -0.071 | -0.164 0.048 0.013 | 0.068 0.055 -0.154 | 0.018 0.011 -0.034 |
| Cl19 | -0.039 0.006 0.056 | 0.047 -0.057 0.020 | 0.129 0.003 0.022 | 0.055 0.020 0.031 | 0.002 -0.001 0.001 |
| Cl20 | 0.142 0.075 0.017 | 0.106 -0.020 0.043 | -0.042 0.007 -0.064 | 0.001 -0.001 -0.002 | 0.007 -0.004 -0.005 |
| Cl21 | -0.069 -0.082 -0.029 | -0.215 0.054 0.063 | -0.100 -0.072 0.069 | 0.016 0.012 0.013 | 0.032 0.018 0.020 |
| Cl22 | -0.101 -0.077 -0.015 | -0.176 0.045 -0.013 | -0.053 0.009 -0.074 | -0.068 -0.018 -0.040 | 0.069 0.021 0.046 |
| Cl23 | -0.140 -0.040 0.057 | -0.091 -0.012 -0.034 | 0.087 -0.098 0.068 | 0.099 0.024 0.066 | 0.059 0.017 0.036 |
| Cl24 | -0.113 -0.072 0.027 | -0.149 0.042 -0.031 | -0.014 -0.017 -0.040 | -0.002 0.013 -0.001 | -0.023 0.032 0.010 |
| Cl25 | 0.133 0.050 0.005 | 0.107 -0.062 0.053 | -0.067 0.081 0.048 | -0.001 0.000 -0.001 | -0.022 -0.009 -0.016 |
| Cl26 | 0.111 0.048 0.039 | 0.115 -0.009 -0.007 | 0.055 0.002 -0.088 | -0.004 -0.002 -0.002 | -0.090 -0.048 -0.050 |
| Cl27 | 0.091 0.046 -0.005 | 0.111 0.005 0.045 | 0.077 0.026 0.000 | 0.007 0.008 -0.017 | 0.054 0.047 -0.125 |
| Cl28 | -0.116 -0.033 0.001 | -0.136 0.005 0.017 | 0.039 -0.059 0.032 | -0.008 -0.027 0.030 | -0.031 0.001 0.044 |
| Nb1 | 0.184 0.121 0.015 | 0.171 -0.044 0.058 | 0.008 0.059 -0.053 | -0.001 -0.006 0.013 | 0.013 0.015 0.136 |
| Nb2 | -0.221 -0.018 0.071 | -0.144 -0.022 -0.062 | 0.206 -0.074 -0.017 | 0.061 -0.360 -0.017 | 0.156 -0.128 -0.446 |
| Nb3 | -0.155 -0.131 -0.062 | -0.345 0.098 0.069 | -0.151 -0.050 -0.004 | -0.066 0.274 -0.017 | 0.070 -0.170 -0.151 |
| Nb4 | 0.062 -0.051 0.097 | 0.003 0.003 -0.088 | -0.281 0.080 0.023 | 0.009 -0.023 0.124 | 0.018 0.044 0.062 |
| Nb5 | -0.043 0.031 0.017 | 0.103 -0.085 -0.022 | 0.236 -0.079 0.063 | -0.007 0.064 -0.121 | 0.002 0.007 -0.019 |
| Ag1 | 0.144 -0.354 -0.453 | 0.208 0.191 0.486 | -0.063 -0.048 -0.212 | 0.000 -0.002 -0.002 | 0.002 0.002 0.009 |
| Ag2 | 0.069 0.267 -0.050 | 0.141 -0.053 -0.099 | 0.164 -0.007 0.319 | -0.001 0.001 0.000 | 0.000 -0.002 0.004 |
| Ag3 | 0.105 0.159 -0.010 | 0.089 0.022 -0.149 | -0.157 0.189 -0.163 | 0.000 0.000 -0.002 | -0.001 0.000 0.005 |

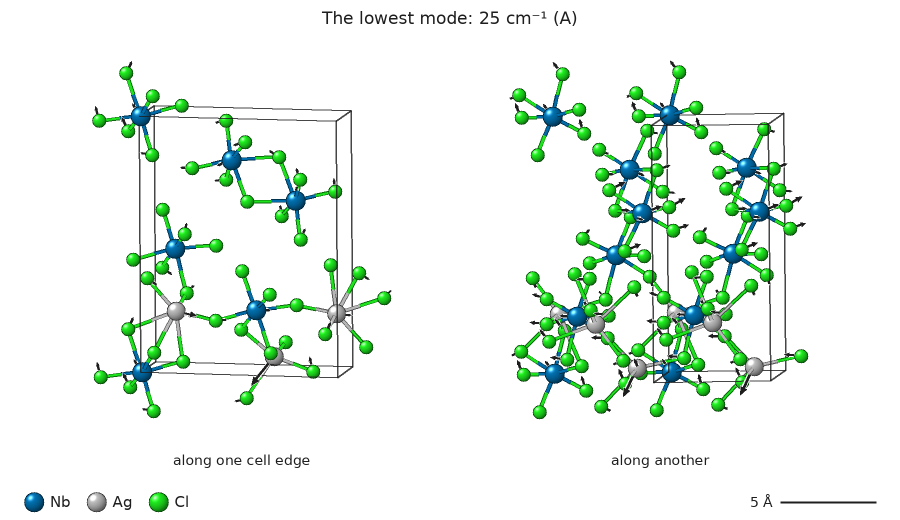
The lowest mode of polymorph S2 of Nb5Ag3Cl28, at 25 cm⁻¹ (A). Its kinetic energy and motion: Ag 47%, Cl 37%, Nb 17%. The arrows give the atoms' displacements, much enlarged and seen along two edges of the cell. Those under 15% of the largest are left out.

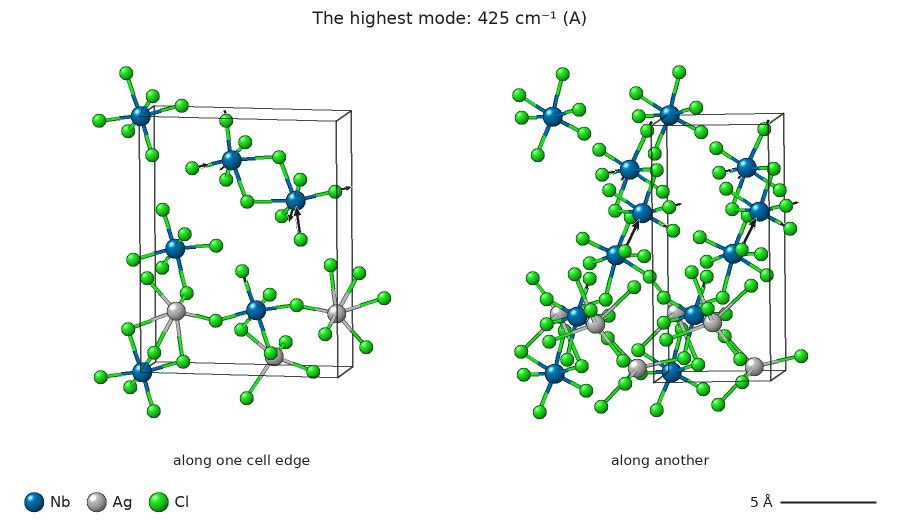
The highest mode of polymorph S2 of Nb5Ag3Cl28, at 425 cm⁻¹ (A). Its kinetic energy and motion: Cl 68%, Nb 32%; stretches Nb–Cl. The arrows give the atoms' displacements, much enlarged and seen along two edges of the cell. Those under 15% of the largest are left out.

### Convergence and error bars

To test the settings, a mode was frozen in, by 0.03 Å for the atom that moves most, in both senses. The table has its normal coordinate Q in Å √amu, and the returned forces projected on it, in eV/(Å √amu). The frequency is 521.47 times the root of (F₋ − F₊)/2Q.

| Mode | k-mesh | Cutoff (eV) | Q | F₊ | F₋ | cm⁻¹ |
| --- | --- | --- | --- | --- | --- | --- |
| 25 cm⁻¹ (A) | 5×3×2 | 500 | 0.52607 | -0.001140 | 0.001205 | 24.62 |
| 25 cm⁻¹ (A) | 7×4×4 | 500 | 0.52607 | -0.001140 | 0.001205 | 24.62 |
| 25 cm⁻¹ (A) | 5×3×2 | 650 | 0.52607 | -0.001141 | 0.001206 | 24.63 |
| 425 cm⁻¹ (A) | 5×3×2 | 500 | 0.27127 | -0.171089 | 0.190785 | 425.89 |
| 425 cm⁻¹ (A) | 7×4×4 | 500 | 0.27127 | -0.171090 | 0.190785 | 425.89 |
| 425 cm⁻¹ (A) | 5×3×2 | 650 | 0.27127 | -0.171137 | 0.190740 | 425.89 |

So the mode at 25 cm⁻¹ (A) moves by 0.00 for the finer mesh, 0.01 for the higher cutoff, 0.04 for freezing the mode in place of single atoms and 0.07 for the noise in the force constants, which add in quadrature to ±0.1 cm⁻¹.

So the mode at 425 cm⁻¹ (A) moves by 0.00 for the finer mesh, 0.00 for the higher cutoff, 0.61 for freezing the mode in place of single atoms and 0.03 for the noise in the force constants, which add in quadrature to ±0.7 cm⁻¹.

The error bars are numerical, and rounded up. They leave out the functional's own error, which is usually the larger, and all effects of temperature.

### Against the learned potential

The search for structures calculated the same modes in its learned interatomic potential, which is neither PET-MAD nor PET-OMat, and returned the frequencies in the last column.

| Place | DFT (cm⁻¹) | Potential (cm⁻¹) |
| --- | --- | --- |
| 1 | 25 | 24 |
| 2 | 25 | 27 |
| 3 | 29 | 28 |
| 4 | 32 | 30 |
| 5 | 33 | 32 |
| 6 | 36 | 34 |
| 7 | 36 | 38 |
| 8 | 40 | 39 |
| 9 | 41 | 41 |
| 10 | 44 | 44 |
| 11 | 47 | 44 |
| 12 | 50 | 47 |
| 13 | 52 | 49 |
| 14 | 54 | 51 |
| 15 | 55 | 53 |
| 16 | 55 | 56 |
| 17 | 59 | 57 |
| 18 | 60 | 58 |
| 19 | 62 | 59 |
| 20 | 64 | 62 |
| 21 | 69 | 67 |
| 22 | 70 | 68 |
| 23 | 71 | 71 |
| 24 | 73 | 72 |
| 25 | 76 | 75 |
| 26 | 77 | 76 |
| 27 | 80 | 76 |
| 28 | 81 | 81 |
| 29 | 83 | 85 |
| 30 | 85 | 86 |
| 31 | 89 | 88 |
| 32 | 91 | 90 |
| 33 | 94 | 92 |
| 34 | 99 | 97 |
| 35 | 102 | 104 |
| 36 | 104 | 105 |
| 37 | 107 | 107 |
| 38 | 110 | 110 |
| 39 | 113 | 113 |
| 40 | 115 | 116 |
| 41 | 119 | 119 |
| 42 | 122 | 120 |
| 43 | 124 | 122 |
| 44 | 125 | 125 |
| 45 | 130 | 129 |
| 46 | 132 | 133 |
| 47 | 134 | 133 |
| 48 | 137 | 138 |
| 49 | 143 | 144 |
| 50 | 149 | 150 |
| 51 | 153 | 152 |
| 52 | 155 | 155 |
| 53 | 159 | 158 |
| 54 | 159 | 160 |
| 55 | 161 | 160 |
| 56 | 163 | 162 |
| 57 | 164 | 165 |
| 58 | 166 | 167 |
| 59 | 168 | 168 |
| 60 | 169 | 171 |
| 61 | 170 | 172 |
| 62 | 173 | 173 |
| 63 | 176 | 176 |
| 64 | 179 | 181 |
| 65 | 184 | 187 |
| 66 | 190 | 187 |
| 67 | 192 | 189 |
| 68 | 193 | 193 |
| 69 | 194 | 199 |
| 70 | 197 | 203 |
| 71 | 200 | 206 |
| 72 | 206 | 217 |
| 73 | 211 | 219 |
| 74 | 213 | 223 |
| 75 | 215 | 224 |
| 76 | 221 | 229 |
| 77 | 227 | 236 |
| 78 | 240 | 249 |
| 79 | 243 | 250 |
| 80 | 247 | 251 |
| 81 | 256 | 257 |
| 82 | 261 | 265 |
| 83 | 265 | 267 |
| 84 | 271 | 273 |
| 85 | 285 | 286 |
| 86 | 318 | 324 |
| 87 | 327 | 335 |
| 88 | 333 | 350 |
| 89 | 340 | 352 |
| 90 | 342 | 357 |
| 91 | 355 | 363 |
| 92 | 358 | 375 |
| 93 | 367 | 378 |
| 94 | 369 | 383 |
| 95 | 372 | 386 |
| 96 | 378 | 393 |
| 97 | 381 | 394 |
| 98 | 383 | 398 |
| 99 | 385 | 399 |
| 100 | 390 | 403 |
| 101 | 394 | 406 |
| 102 | 400 | 412 |
| 103 | 412 | 425 |
| 104 | 419 | 427 |
| 105 | 425 | 435 |

Paired in order of frequency, the learned potential's 105 optical modes differ from DFT's by 6 cm⁻¹ in root mean square, and by 17 at most. Above 100 cm⁻¹ the potential is 1.3% higher at the median. Its lowest is 24 cm⁻¹ and its highest 435. Each method is on its own relaxed cell.

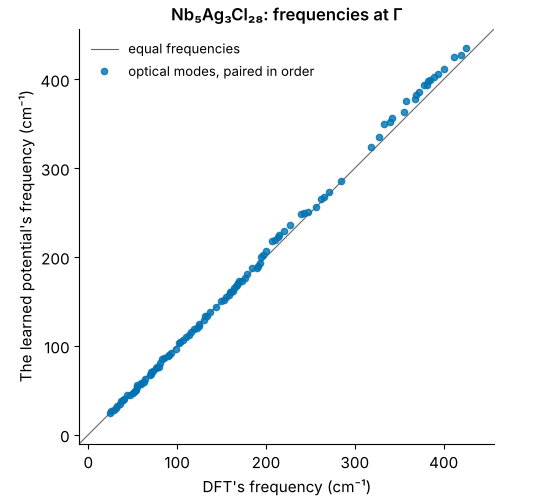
The optical frequencies at Γ of polymorph S2 of Nb5Ag3Cl28, in the learned potential against DFT, paired in order of frequency and not by symmetry. An imaginary frequency is drawn as negative.


```
Our DFT code, r²SCAN+rVV10, a relaxation of the cell and the atoms: 36 atoms (P1 at rest), 5×3×2 k-points, 500 eV, 10 s on one NVIDIA H100 GPU
Our DFT code, r²SCAN+rVV10, the forces and stress at rest: 36 atoms (P1 at rest), 5×3×2 k-points, 500 eV, 4 s on one NVIDIA H100 GPU
Our DFT code, r²SCAN+rVV10, the forces of a displaced cell: 36 atoms (P1 at rest), 5×3×2 k-points, 500 eV, 4 s (median of 216 runs) on one NVIDIA H100 GPU
Our DFT code, r²SCAN+rVV10, the forces of a frozen mode: 36 atoms (P1 at rest), 5×3×2 k-points, 500 eV, 4 s (median of 4 runs) on one NVIDIA H100 GPU
Our DFT code, r²SCAN+rVV10, the forces of a frozen mode: 36 atoms (P1 at rest), 7×4×4 k-points, 500 eV, 7 s (median of 4 runs) on one NVIDIA H100 GPU
Our DFT code, r²SCAN+rVV10, the forces of a frozen mode: 36 atoms (P1 at rest), 5×3×2 k-points, 650 eV, 5 s (median of 4 runs) on one NVIDIA H100 GPU
```

### Limits

Only Γ was calculated, so these modes say nothing of distortions that enlarge the cell. They are harmonic, at 0 K.

## The vibrations under pressure: polymorph S2 of Nb5Ag3Cl28

The modes are from r²SCAN+rVV10, in our DFT code.

Pressure shortens bonds and usually raises their frequencies, and a mode that falls instead may point to a coming distortion. The elastic constants and the atoms' shifts under strain, from strained cells, gave the cell and the atoms for a small pressure of each sign. Each of those cells then had its force constants calculated as the relaxed one had, by displacements of 0.015 Å in r²SCAN+rVV10, in our DFT code.

### The squeezed cell

Its vectors, as rows in Å, are:

```
 6.2410   0.0090   0.0086
 3.0183  10.7841   0.0170
 0.0368   0.0680  13.4591
```

It returned this stress in GPa, positive in tension:

```
-0.1840  -0.0009   0.0000
-0.0009  -0.1845  -0.0031
 0.0000  -0.0031  -0.1833
```

So its pressure is +0.1833 GPa from the relaxed cell's 0.0006, at a volume -1.20% from it. The largest force left on an atom is 3.9 meV/Å. Its displaced cells returned these forces in eV/Å, with the shifts in Å:

```
at rest
Cl1 0.00004 0.00057 0.00205
Cl2 -0.00046 -0.00104 0.00082
Cl3 0.00182 0.00164 -0.00304
Cl4 0.00071 -0.00044 -0.00036
Cl5 0.00164 0.00066 0.00021
Cl6 0.00126 -0.00128 0.00169
Cl7 -0.00143 -0.00021 0.00187
Cl8 0.00203 -0.00090 0.00094
Cl9 0.00040 -0.00070 -0.00018
Cl10 0.00028 -0.00142 0.00021
Cl11 -0.00086 0.00046 -0.00004
Cl12 0.00082 -0.00265 -0.00035
Cl13 0.00130 0.00008 -0.00101
Cl14 -0.00062 0.00220 -0.00048
Cl15 0.00108 0.00149 0.00034
Cl16 -0.00199 -0.00057 -0.00023
Cl17 0.00044 -0.00110 -0.00038
Cl18 -0.00109 -0.00043 0.00269
Cl19 -0.00096 0.00004 -0.00079
Cl20 -0.00107 0.00155 -0.00017
Cl21 0.00159 0.00098 0.00158
Cl22 0.00076 0.00004 -0.00122
Cl23 0.00051 0.00015 0.00077
Cl24 -0.00059 0.00227 -0.00228
Cl25 0.00191 -0.00026 -0.00126
Cl26 -0.00142 -0.00081 0.00014
Cl27 -0.00020 0.00125 -0.00072
Cl28 -0.00099 -0.00235 0.00126
Nb1 0.00021 -0.00016 0.00128
Nb2 -0.00020 0.00103 -0.00241
Nb3 -0.00281 -0.00181 -0.00051
Nb4 0.00029 -0.00030 -0.00368
Nb5 -0.00267 0.00109 0.00232
Ag1 -0.00173 -0.00105 0.00091
Ag2 0.00117 0.00001 0.00122
Ag3 0.00083 0.00196 -0.00119

Cl1 moved by 0.01500 0.00002 0.00002
Cl1 -0.07634 0.00103 0.03331
Cl2 -0.00056 -0.00079 0.00085
Cl3 0.00706 0.00417 -0.00589
Cl4 -0.00152 -0.00202 0.00116
Cl5 0.00170 0.00061 0.00023
Cl6 0.00375 0.00054 0.00665
Cl7 -0.00128 -0.00017 0.00156
Cl8 0.00203 -0.00087 0.00088
Cl9 0.00043 -0.00048 -0.00041
Cl10 -0.00017 -0.00090 0.00049
Cl11 0.02045 0.00800 -0.00226
Cl12 0.00694 -0.00852 -0.01167
Cl13 0.00147 0.00016 -0.00158
Cl14 -0.00064 0.00225 -0.00050
Cl15 0.00166 0.00132 -0.00007
Cl16 -0.00135 -0.00335 -0.00324
Cl17 0.00149 -0.00295 -0.00422
Cl18 -0.00029 -0.00030 0.00201
Cl19 -0.00205 -0.00064 0.00504
Cl20 0.00360 0.00254 0.00008
Cl21 0.00134 0.00080 0.00124
Cl22 0.00015 -0.00014 -0.00180
Cl23 0.00039 0.00014 0.00063
Cl24 -0.00054 0.00237 -0.00252
Cl25 0.00237 0.00102 -0.00137
Cl26 -0.00100 -0.00036 0.00054
Cl27 0.00013 0.00215 -0.00062
Cl28 -0.00089 -0.00219 0.00095
Nb1 0.00047 -0.00260 0.00009
Nb2 -0.00018 0.00057 -0.00176
Nb3 -0.00212 -0.00171 0.00120
Nb4 -0.00430 0.00022 -0.00177
Nb5 0.00293 -0.00177 -0.00857
Ag1 -0.00167 -0.00104 0.00133
Ag2 0.03464 -0.00195 -0.00958
Ag3 0.00190 0.00489 -0.00042

Cl1 moved by -0.01500 -0.00002 -0.00002
Cl1 0.07396 0.00053 -0.02854
Cl2 -0.00037 -0.00128 0.00080
Cl3 -0.00342 -0.00082 -0.00033
Cl4 0.00295 0.00124 -0.00197
Cl5 0.00159 0.00070 0.00018
Cl6 -0.00126 -0.00308 -0.00326
Cl7 -0.00158 -0.00026 0.00219
Cl8 0.00203 -0.00093 0.00099
Cl9 0.00037 -0.00092 0.00004
Cl10 0.00072 -0.00193 -0.00008
Cl11 -0.02239 -0.00746 0.00250
Cl12 -0.00533 0.00335 0.01118
Cl13 0.00112 0.00001 -0.00045
Cl14 -0.00060 0.00216 -0.00046
Cl15 0.00051 0.00167 0.00075
Cl16 -0.00264 0.00217 0.00274
Cl17 -0.00060 0.00074 0.00343
Cl18 -0.00187 -0.00055 0.00336
Cl19 0.00013 0.00072 -0.00655
Cl20 -0.00577 0.00077 -0.00050
Cl21 0.00184 0.00116 0.00191
Cl22 0.00137 0.00021 -0.00064
Cl23 0.00064 0.00017 0.00091
Cl24 -0.00065 0.00218 -0.00203
Cl25 0.00143 -0.00156 -0.00114
Cl26 -0.00182 -0.00126 -0.00025
Cl27 -0.00052 0.00036 -0.00082
Cl28 -0.00109 -0.00250 0.00157
Nb1 -0.00003 0.00224 0.00248
Nb2 -0.00022 0.00147 -0.00306
Nb3 -0.00350 -0.00191 -0.00222
Nb4 0.00481 -0.00084 -0.00561
Nb5 -0.00813 0.00390 0.01333
Ag1 -0.00179 -0.00106 0.00050
Ag2 -0.02968 0.00163 0.01101
Ag3 -0.00020 -0.00099 -0.00195

Cl1 moved by 0.00404 0.01444 0.00002
Cl1 -0.01961 -0.04872 0.03145
Cl2 -0.00076 -0.00037 0.00092
Cl3 0.00485 0.00565 -0.00510
Cl4 -0.00046 0.01264 -0.01358
Cl5 0.00170 0.00049 0.00034
Cl6 0.00446 -0.00105 0.00637
Cl7 -0.00124 -0.00018 0.00143
Cl8 0.00214 -0.00070 0.00085
Cl9 0.00083 0.00004 -0.00100
Cl10 -0.00111 -0.00080 0.00060
Cl11 0.01393 0.00468 -0.00497
Cl12 -0.00329 -0.00464 0.00557
Cl13 0.00153 0.00018 -0.00147
Cl14 -0.00052 0.00207 -0.00052
Cl15 0.00096 0.00177 0.00047
Cl16 -0.00481 0.00091 0.00234
Cl17 0.00151 -0.00303 -0.00226
Cl18 -0.00077 -0.00026 0.00240
Cl19 -0.00208 -0.00255 0.00185
Cl20 -0.00210 0.00624 -0.00072
Cl21 0.00138 0.00087 0.00131
Cl22 0.00061 0.00007 -0.00141
Cl23 0.00046 0.00030 0.00068
Cl24 -0.00051 0.00262 -0.00265
Cl25 0.00296 0.00408 -0.00323
Cl26 -0.00031 0.00009 0.00063
Cl27 0.00094 0.00366 -0.00114
Cl28 -0.00099 -0.00193 0.00084
Nb1 0.00023 -0.00618 0.00128
Nb2 -0.00017 -0.00058 -0.00156
Nb3 -0.00280 -0.00192 0.00083
Nb4 -0.00168 0.00155 -0.00435
Nb5 0.00106 0.01461 -0.02051
Ag1 -0.00163 -0.00138 0.00157
Ag2 0.00104 -0.00118 0.00076
Ag3 0.00427 0.01300 0.00199

Cl1 moved by -0.00404 -0.01444 -0.00002
Cl1 0.02025 0.05061 -0.02775
Cl2 -0.00017 -0.00170 0.00073
Cl3 -0.00115 -0.00237 -0.00109
Cl4 0.00196 -0.01384 0.01325
Cl5 0.00158 0.00083 0.00006
Cl6 -0.00201 -0.00150 -0.00308
Cl7 -0.00162 -0.00025 0.00232
Cl8 0.00192 -0.00110 0.00103
Cl9 -0.00002 -0.00143 0.00063
Cl10 0.00166 -0.00195 -0.00020
Cl11 -0.01594 -0.00379 0.00503
Cl12 0.00494 -0.00073 -0.00633
Cl13 0.00107 -0.00001 -0.00057
Cl14 -0.00073 0.00233 -0.00045
Cl15 0.00120 0.00121 0.00020
Cl16 0.00092 -0.00207 -0.00284
Cl17 -0.00062 0.00083 0.00152
Cl18 -0.00139 -0.00058 0.00297
Cl19 0.00014 0.00262 -0.00350
Cl20 -0.00005 -0.00309 0.00037
Cl21 0.00180 0.00109 0.00184
Cl22 0.00090 0.00000 -0.00104
Cl23 0.00057 0.00000 0.00086
Cl24 -0.00067 0.00192 -0.00191
Cl25 0.00089 -0.00446 0.00062
Cl26 -0.00250 -0.00169 -0.00034
Cl27 -0.00128 -0.00105 -0.00029
Cl28 -0.00098 -0.00276 0.00167
Nb1 0.00021 0.00576 0.00129
Nb2 -0.00024 0.00264 -0.00326
Nb3 -0.00282 -0.00169 -0.00182
Nb4 0.00227 -0.00215 -0.00300
Nb5 -0.00652 -0.01226 0.02572
Ag1 -0.00183 -0.00073 0.00026
Ag2 0.00108 0.00118 0.00172
Ag3 -0.00285 -0.00983 -0.00465

Cl1 moved by 0.00004 0.00008 0.01500
Cl1 0.03173 0.02333 -0.10322
Cl2 -0.00006 -0.00199 0.00067
Cl3 -0.00747 -0.00588 0.01239
Cl4 0.00169 -0.01569 0.00076
Cl5 0.00321 0.00150 0.00131
Cl6 0.00708 -0.00007 0.00715
Cl7 -0.00155 -0.00030 0.00243
Cl8 0.00218 -0.00099 0.00126
Cl9 0.00016 -0.00096 0.00006
Cl10 -0.00009 -0.00409 0.00013
Cl11 -0.01228 -0.00563 -0.00598
Cl12 -0.01268 0.00770 0.01162
Cl13 0.00038 -0.00005 0.00111
Cl14 -0.00119 0.00316 -0.00018
Cl15 -0.00010 0.00307 0.00146
Cl16 -0.00493 0.00247 0.00414
Cl17 -0.00089 0.00120 0.00517
Cl18 -0.00283 -0.00103 0.00628
Cl19 0.00493 0.00033 0.01355
Cl20 0.00031 -0.00338 -0.00042
Cl21 0.00249 0.00173 0.00277
Cl22 0.00240 0.00049 0.00026
Cl23 0.00094 0.00010 0.00123
Cl24 -0.00091 0.00216 -0.00126
Cl25 0.00083 -0.00423 -0.00033
Cl26 -0.00291 -0.00206 -0.00096
Cl27 0.00095 0.00238 -0.00252
Cl28 -0.00131 -0.00285 0.00230
Nb1 -0.00004 0.00531 0.00689
Nb2 -0.00081 0.00270 -0.00422
Nb3 -0.00375 -0.00340 -0.00684
Nb4 0.00178 -0.00425 -0.01335
Nb5 -0.00189 -0.00060 0.05366
Ag1 -0.00197 -0.00136 -0.00032
Ag2 -0.00401 -0.00075 0.00261
Ag3 0.00061 0.00193 0.00040

Cl1 moved by -0.00004 -0.00008 -0.01500
Cl1 -0.02995 -0.02063 0.10235
Cl2 -0.00087 -0.00010 0.00098
Cl3 0.01097 0.00906 -0.01810
Cl4 -0.00026 0.01457 -0.00157
Cl5 0.00008 -0.00019 -0.00089
Cl6 -0.00464 -0.00254 -0.00385
Cl7 -0.00130 -0.00013 0.00131
Cl8 0.00187 -0.00081 0.00062
Cl9 0.00063 -0.00045 -0.00039
Cl10 0.00065 0.00126 0.00029
Cl11 0.01045 0.00658 0.00567
Cl12 0.01392 -0.01270 -0.01203
Cl13 0.00221 0.00021 -0.00311
Cl14 -0.00007 0.00126 -0.00078
Cl15 0.00226 -0.00009 -0.00077
Cl16 0.00097 -0.00363 -0.00457
Cl17 0.00182 -0.00341 -0.00604
Cl18 0.00065 0.00017 -0.00088
Cl19 -0.00662 -0.00023 -0.01463
Cl20 -0.00243 0.00644 0.00009
Cl21 0.00071 0.00024 0.00040
Cl22 -0.00086 -0.00042 -0.00268
Cl23 0.00008 0.00020 0.00031
Cl24 -0.00028 0.00240 -0.00328
Cl25 0.00302 0.00376 -0.00220
Cl26 0.00006 0.00043 0.00125
Cl27 -0.00136 0.00009 0.00111
Cl28 -0.00067 -0.00185 0.00022
Nb1 0.00046 -0.00556 -0.00437
Nb2 0.00040 -0.00063 -0.00057
Nb3 -0.00189 -0.00027 0.00575
Nb4 -0.00120 0.00369 0.00589
Nb5 -0.00492 0.00144 -0.04475
Ag1 -0.00149 -0.00074 0.00212
Ag2 0.00655 0.00071 -0.00012
Ag3 0.00104 0.00190 -0.00276

Cl2 moved by 0.01500 0.00002 0.00002
Cl1 -0.00006 0.00029 0.00245
Cl2 -0.07576 0.09000 0.01427
Cl3 0.00454 0.00035 -0.00144
Cl4 0.00145 -0.00092 0.00101
Cl5 0.00059 -0.00004 -0.00220
Cl6 0.00105 -0.00132 0.00132
Cl7 0.00262 -0.00385 -0.00470
Cl8 -0.00187 0.00529 0.00274
Cl9 0.00044 -0.00068 -0.00026
Cl10 0.00023 -0.00121 0.00017
Cl11 -0.00060 0.00068 0.00013
Cl12 0.00130 -0.00346 -0.00021
Cl13 0.00071 -0.00006 -0.00018
Cl14 -0.00019 0.00074 -0.00015
Cl15 0.00054 0.00244 0.00030
Cl16 -0.00207 -0.00040 -0.00075
Cl17 0.00063 -0.00151 -0.00054
Cl18 0.00034 0.00063 0.00258
Cl19 -0.00039 0.00008 -0.00044
Cl20 -0.00085 0.00120 -0.00027
Cl21 0.00119 0.00071 0.00192
Cl22 0.00024 -0.00034 -0.00113
Cl23 0.01718 -0.00776 0.00655
Cl24 -0.00232 0.00279 -0.00102
Cl25 0.00192 -0.00028 -0.00126
Cl26 -0.00158 -0.00094 -0.00001
Cl27 0.00007 0.00132 -0.00133
Cl28 0.00147 -0.01145 0.00448
Nb1 0.00002 -0.00001 0.00224
Nb2 0.05095 -0.07604 -0.01979
Nb3 -0.00029 0.00140 -0.00500
Nb4 0.00171 -0.00071 -0.00063
Nb5 -0.00339 0.00241 0.00061
Ag1 -0.00171 -0.00128 0.00065
Ag2 0.00121 0.00020 0.00124
Ag3 0.00069 0.00173 -0.00132

Cl2 moved by -0.01500 -0.00002 -0.00002
Cl1 0.00014 0.00086 0.00164
Cl2 0.07453 -0.08956 -0.01217
Cl3 -0.00095 0.00302 -0.00468
Cl4 -0.00004 0.00006 -0.00174
Cl5 0.00274 0.00137 0.00263
Cl6 0.00146 -0.00125 0.00207
Cl7 -0.00545 0.00335 0.00836
Cl8 0.00595 -0.00707 -0.00086
Cl9 0.00036 -0.00072 -0.00010
Cl10 0.00032 -0.00162 0.00024
Cl11 -0.00113 0.00024 -0.00022
Cl12 0.00032 -0.00183 -0.00048
Cl13 0.00188 0.00022 -0.00185
Cl14 -0.00107 0.00368 -0.00082
Cl15 0.00162 0.00054 0.00038
Cl16 -0.00190 -0.00073 0.00029
Cl17 0.00025 -0.00068 -0.00021
Cl18 -0.00248 -0.00144 0.00279
Cl19 -0.00155 0.00000 -0.00114
Cl20 -0.00129 0.00189 -0.00007
Cl21 0.00199 0.00125 0.00123
Cl22 0.00128 0.00041 -0.00131
Cl23 -0.01587 0.00773 -0.00485
Cl24 0.00112 0.00182 -0.00356
Cl25 0.00190 -0.00025 -0.00126
Cl26 -0.00125 -0.00069 0.00030
Cl27 -0.00047 0.00117 -0.00011
Cl28 -0.00342 0.00682 -0.00198
Nb1 0.00040 -0.00031 0.00033
Nb2 -0.05137 0.07573 0.01454
Nb3 -0.00532 -0.00506 0.00401
Nb4 -0.00118 0.00008 -0.00672
Nb5 -0.00192 -0.00023 0.00400
Ag1 -0.00175 -0.00082 0.00118
Ag2 0.00112 -0.00017 0.00119
Ag3 0.00097 0.00219 -0.00105

Cl2 moved by 0.00404 0.01444 0.00002
Cl1 0.00025 0.00110 0.00123
Cl2 0.06380 -0.16611 -0.02999
Cl3 0.00346 0.00390 -0.00666
Cl4 -0.00001 0.00016 -0.00139
Cl5 0.00378 0.00159 0.00128
Cl6 0.00171 -0.00116 0.00240
Cl7 -0.00526 -0.00420 0.00876
Cl8 0.00642 0.01416 0.00880
Cl9 0.00039 -0.00074 -0.00008
Cl10 0.00044 -0.00189 0.00028
Cl11 -0.00158 0.00009 -0.00031
Cl12 -0.00023 -0.00058 -0.00055
Cl13 0.00196 0.00037 -0.00237
Cl14 -0.00196 0.00510 -0.00057
Cl15 0.00181 0.00015 0.00024
Cl16 -0.00185 -0.00074 0.00054
Cl17 0.00013 -0.00038 -0.00019
Cl18 -0.00057 -0.00014 0.00650
Cl19 -0.00142 0.00123 -0.00188
Cl20 -0.00142 0.00215 -0.00002
Cl21 0.00122 0.00119 0.00082
Cl22 0.00114 0.00036 -0.00148
Cl23 -0.00633 -0.00287 -0.00358
Cl24 -0.00104 0.01070 -0.00828
Cl25 0.00190 -0.00026 -0.00123
Cl26 -0.00094 -0.00052 0.00041
Cl27 -0.00062 0.00100 0.00021
Cl28 -0.00233 0.00852 -0.00324
Nb1 0.00018 -0.00037 -0.00041
Nb2 -0.05663 0.13804 0.02502
Nb3 -0.00319 -0.00827 0.00463
Nb4 -0.00177 0.00017 -0.00786
Nb5 -0.00196 -0.00320 0.00720
Ag1 -0.00164 -0.00056 0.00153
Ag2 0.00111 -0.00035 0.00124
Ag3 0.00103 0.00234 -0.00095

Cl2 moved by -0.00404 -0.01444 -0.00002
Cl1 -0.00017 0.00005 0.00284
Cl2 -0.06929 0.17040 0.03330
Cl3 0.00025 -0.00059 0.00054
Cl4 0.00146 -0.00108 0.00069
Cl5 -0.00051 -0.00029 -0.00093
Cl6 0.00081 -0.00140 0.00099
Cl7 0.00238 0.00392 -0.00505
Cl8 -0.00250 -0.01640 -0.00719
Cl9 0.00041 -0.00066 -0.00028
Cl10 0.00011 -0.00094 0.00013
Cl11 -0.00015 0.00083 0.00022
Cl12 0.00186 -0.00472 -0.00014
Cl13 0.00064 -0.00020 0.00034
Cl14 0.00069 -0.00065 -0.00039
Cl15 0.00036 0.00282 0.00044
Cl16 -0.00213 -0.00040 -0.00100
Cl17 0.00075 -0.00181 -0.00056
Cl18 -0.00159 -0.00070 -0.00101
Cl19 -0.00054 -0.00110 0.00025
Cl20 -0.00072 0.00095 -0.00032
Cl21 0.00197 0.00078 0.00234
Cl22 0.00039 -0.00028 -0.00095
Cl23 0.00734 0.00330 0.00517
Cl24 -0.00013 -0.00626 0.00383
Cl25 0.00191 -0.00028 -0.00129
Cl26 -0.00189 -0.00110 -0.00012
Cl27 0.00023 0.00150 -0.00165
Cl28 0.00033 -0.01325 0.00577
Nb1 0.00024 0.00004 0.00299
Nb2 0.06086 -0.14212 -0.03138
Nb3 -0.00241 0.00454 -0.00565
Nb4 0.00241 -0.00071 0.00048
Nb5 -0.00339 0.00543 -0.00249
Ag1 -0.00182 -0.00155 0.00031
Ag2 0.00122 0.00038 0.00119
Ag3 0.00063 0.00158 -0.00142

Cl2 moved by 0.00004 0.00008 0.01500
Cl1 0.00007 0.00067 0.00189
Cl2 0.01328 -0.03864 -0.03461
Cl3 0.00204 0.00148 -0.00340
Cl4 0.00162 -0.00093 0.00197
Cl5 0.00167 0.00146 0.00496
Cl6 0.00140 -0.00121 0.00195
Cl7 -0.00687 0.00628 0.00504
Cl8 0.00401 0.00717 0.00223
Cl9 0.00032 -0.00076 0.00004
Cl10 0.00033 -0.00155 0.00023
Cl11 -0.00087 0.00052 -0.00025
Cl12 0.00046 -0.00200 -0.00043
Cl13 0.00156 -0.00005 -0.00153
Cl14 -0.00037 0.00236 -0.00093
Cl15 0.00112 0.00131 0.00019
Cl16 -0.00195 -0.00063 0.00015
Cl17 0.00036 -0.00093 -0.00042
Cl18 -0.00035 0.00008 0.00450
Cl19 -0.00112 -0.00030 -0.00067
Cl20 -0.00120 0.00176 -0.00008
Cl21 0.00161 0.00091 0.00122
Cl22 0.00067 -0.00008 -0.00164
Cl23 0.00410 -0.00431 -0.00186
Cl24 0.00103 -0.00477 -0.00128
Cl25 0.00197 -0.00023 -0.00118
Cl26 -0.00125 -0.00072 0.00022
Cl27 -0.00045 0.00111 -0.00018
Cl28 -0.00246 0.00432 -0.00007
Nb1 0.00028 -0.00017 0.00014
Nb2 -0.01409 0.02858 0.01877
Nb3 -0.00524 -0.00097 0.00389
Nb4 -0.00035 -0.00027 -0.00393
Nb5 -0.00160 -0.00049 0.00438
Ag1 -0.00175 -0.00093 0.00081
Ag2 0.00116 -0.00013 0.00117
Ag3 0.00084 0.00206 -0.00131

Cl2 moved by -0.00004 -0.00008 -0.01500
Cl1 0.00001 0.00048 0.00220
Cl2 -0.01386 0.03592 0.03548
Cl3 0.00163 0.00181 -0.00270
Cl4 -0.00023 0.00004 -0.00282
Cl5 0.00161 -0.00010 -0.00430
Cl6 0.00112 -0.00135 0.00144
Cl7 0.00418 -0.00687 -0.00138
Cl8 0.00002 -0.00904 -0.00032
Cl9 0.00048 -0.00065 -0.00040
Cl10 0.00023 -0.00128 0.00019
Cl11 -0.00085 0.00040 0.00016
Cl12 0.00116 -0.00330 -0.00027
Cl13 0.00104 0.00022 -0.00051
Cl14 -0.00088 0.00206 -0.00004
Cl15 0.00105 0.00166 0.00048
Cl16 -0.00202 -0.00052 -0.00059
Cl17 0.00052 -0.00126 -0.00033
Cl18 -0.00180 -0.00090 0.00095
Cl19 -0.00082 0.00039 -0.00093
Cl20 -0.00094 0.00133 -0.00025
Cl21 0.00157 0.00105 0.00193
Cl22 0.00086 0.00015 -0.00080
Cl23 -0.00311 0.00461 0.00332
Cl24 -0.00219 0.00921 -0.00328
Cl25 0.00185 -0.00030 -0.00135
Cl26 -0.00158 -0.00090 0.00007
Cl27 0.00005 0.00138 -0.00126
Cl28 0.00047 -0.00888 0.00252
Nb1 0.00013 -0.00016 0.00243
Nb2 0.01332 -0.02579 -0.02285
Nb3 -0.00042 -0.00268 -0.00484
Nb4 0.00091 -0.00032 -0.00344
Nb5 -0.00378 0.00272 0.00029
Ag1 -0.00171 -0.00117 0.00102
Ag2 0.00117 0.00015 0.00126
Ag3 0.00082 0.00186 -0.00106

Cl3 moved by 0.01500 0.00002 0.00002
Cl1 0.00531 0.00223 -0.00714
Cl2 0.00229 -0.00019 0.00104
Cl3 -0.05807 -0.02684 0.06475
Cl4 0.00494 -0.00652 -0.00861
Cl5 0.00119 0.00046 -0.00021
Cl6 0.00092 -0.00145 0.00145
Cl7 -0.00117 0.00030 0.00211
Cl8 0.00271 -0.00050 0.00140
Cl9 0.00059 -0.00042 -0.00078
Cl10 0.00023 -0.00122 0.00005
Cl11 -0.00096 0.00023 0.00862
Cl12 -0.00298 -0.00271 0.00149
Cl13 0.00159 0.00014 -0.00159
Cl14 0.00110 0.00258 0.00062
Cl15 0.00121 0.00138 0.00000
Cl16 -0.00122 -0.00037 -0.00194
Cl17 0.00068 -0.00158 -0.00110
Cl18 -0.00002 0.00006 -0.00015
Cl19 0.01299 0.00810 -0.00583
Cl20 -0.00117 0.00196 -0.00025
Cl21 0.00129 0.00068 0.00125
Cl22 0.00030 -0.00079 -0.00196
Cl23 0.00136 0.00076 0.00118
Cl24 -0.00054 0.00229 -0.00243
Cl25 0.00175 -0.00012 -0.00154
Cl26 -0.00138 -0.00070 0.00010
Cl27 -0.00009 0.00151 -0.00112
Cl28 -0.00113 -0.00205 0.00132
Nb1 0.00023 -0.00121 0.00235
Nb2 -0.00115 -0.00124 -0.00396
Nb3 -0.00235 -0.00044 0.00091
Nb4 -0.00041 -0.00024 0.00069
Nb5 0.03220 0.02384 -0.05350
Ag1 -0.00172 -0.00103 0.00146
Ag2 -0.00011 0.00063 0.00173
Ag3 0.00156 0.00244 -0.00038

Cl3 moved by -0.01500 -0.00002 -0.00002
Cl1 -0.00519 -0.00110 0.01133
Cl2 -0.00320 -0.00199 0.00066
Cl3 0.06165 0.02951 -0.06926
Cl4 -0.00351 0.00557 0.00779
Cl5 0.00209 0.00086 0.00062
Cl6 0.00160 -0.00112 0.00195
Cl7 -0.00169 -0.00074 0.00164
Cl8 0.00134 -0.00131 0.00047
Cl9 0.00020 -0.00098 0.00043
Cl10 0.00032 -0.00162 0.00037
Cl11 -0.00071 0.00070 -0.00872
Cl12 0.00461 -0.00267 -0.00212
Cl13 0.00101 0.00002 -0.00044
Cl14 -0.00231 0.00183 -0.00156
Cl15 0.00095 0.00160 0.00069
Cl16 -0.00276 -0.00077 0.00149
Cl17 0.00020 -0.00060 0.00035
Cl18 -0.00216 -0.00092 0.00557
Cl19 -0.01466 -0.00774 0.00401
Cl20 -0.00097 0.00112 -0.00009
Cl21 0.00189 0.00127 0.00191
Cl22 0.00125 0.00087 -0.00046
Cl23 -0.00034 -0.00046 0.00035
Cl24 -0.00065 0.00226 -0.00211
Cl25 0.00207 -0.00042 -0.00098
Cl26 -0.00145 -0.00093 0.00019
Cl27 -0.00031 0.00099 -0.00032
Cl28 -0.00085 -0.00264 0.00120
Nb1 0.00018 0.00090 0.00022
Nb2 0.00077 0.00329 -0.00085
Nb3 -0.00332 -0.00316 -0.00195
Nb4 0.00100 -0.00037 -0.00811
Nb5 -0.03789 -0.02106 0.05668
Ag1 -0.00174 -0.00107 0.00036
Ag2 0.00245 -0.00060 0.00070
Ag3 0.00010 0.00147 -0.00200

Cl3 moved by 0.00404 0.01444 0.00002
Cl1 0.00386 0.00440 -0.00760
Cl2 -0.00102 0.00178 0.00071
Cl3 -0.04165 -0.05359 0.06827
Cl4 -0.00194 -0.00325 0.00465
Cl5 0.00124 0.00045 -0.00016
Cl6 0.00067 -0.00143 0.00107
Cl7 -0.00095 0.00099 0.00213
Cl8 0.00305 -0.00030 0.00148
Cl9 0.00066 -0.00031 -0.00092
Cl10 0.00012 -0.00096 0.00005
Cl11 -0.00079 -0.00261 0.00403
Cl12 -0.00055 0.00903 -0.01011
Cl13 0.00159 0.00015 -0.00162
Cl14 0.00105 0.00256 0.00060
Cl15 0.00111 0.00151 0.00006
Cl16 -0.00170 -0.00043 -0.00132
Cl17 0.00071 -0.00170 -0.00106
Cl18 -0.00030 0.00003 0.00075
Cl19 0.01108 0.00418 -0.00421
Cl20 -0.00146 0.00230 -0.00028
Cl21 0.00139 0.00075 0.00131
Cl22 0.00047 0.00074 -0.00142
Cl23 0.00146 0.00234 0.00026
Cl24 -0.00048 0.00254 -0.00255
Cl25 0.00176 0.00006 -0.00159
Cl26 -0.00120 -0.00057 0.00012
Cl27 0.00005 0.00160 -0.00140
Cl28 -0.00132 -0.00183 0.00120
Nb1 0.00023 -0.00245 0.00265
Nb2 -0.00056 -0.00223 -0.00365
Nb3 -0.00272 -0.00026 0.00092
Nb4 -0.00011 -0.00007 0.00064
Nb5 0.02704 0.03428 -0.05526
Ag1 -0.00172 -0.00112 0.00152
Ag2 0.00002 0.00080 0.00172
Ag3 0.00090 0.00262 -0.00096

Cl3 moved by -0.00404 -0.01444 -0.00002
Cl1 -0.00378 -0.00318 0.01176
Cl2 0.00007 -0.00391 0.00095
Cl3 0.04470 0.05708 -0.07258
Cl4 0.00336 0.00243 -0.00536
Cl5 0.00205 0.00087 0.00058
Cl6 0.00185 -0.00113 0.00233
Cl7 -0.00195 -0.00151 0.00161
Cl8 0.00098 -0.00152 0.00038
Cl9 0.00014 -0.00110 0.00057
Cl10 0.00044 -0.00187 0.00036
Cl11 -0.00089 0.00357 -0.00402
Cl12 0.00211 -0.01405 0.00914
Cl13 0.00100 0.00001 -0.00041
Cl14 -0.00225 0.00184 -0.00153
Cl15 0.00105 0.00147 0.00063
Cl16 -0.00228 -0.00071 0.00088
Cl17 0.00017 -0.00048 0.00032
Cl18 -0.00187 -0.00089 0.00464
Cl19 -0.01277 -0.00407 0.00254
Cl20 -0.00068 0.00079 -0.00006
Cl21 0.00179 0.00120 0.00183
Cl22 0.00102 -0.00064 -0.00102
Cl23 -0.00046 -0.00214 0.00133
Cl24 -0.00071 0.00198 -0.00199
Cl25 0.00205 -0.00059 -0.00093
Cl26 -0.00163 -0.00105 0.00016
Cl27 -0.00045 0.00090 -0.00005
Cl28 -0.00066 -0.00289 0.00133
Nb1 0.00019 0.00213 -0.00007
Nb2 0.00016 0.00433 -0.00117
Nb3 -0.00289 -0.00326 -0.00190
Nb4 0.00070 -0.00055 -0.00808
Nb5 -0.03191 -0.03258 0.05822
Ag1 -0.00174 -0.00098 0.00030
Ag2 0.00231 -0.00077 0.00071
Ag3 0.00076 0.00129 -0.00141

Cl3 moved by 0.00004 0.00008 0.01500
Cl1 -0.00274 -0.00073 0.01713
Cl2 0.00117 -0.00521 0.00049
Cl3 0.06642 0.05406 -0.17043
Cl4 -0.00719 0.00793 0.00710
Cl5 0.00272 0.00120 0.00123
Cl6 0.00288 -0.00064 0.00436
Cl7 -0.00094 -0.00021 0.00114
Cl8 0.00034 -0.00206 -0.00008
Cl9 -0.00002 -0.00128 0.00121
Cl10 0.00013 -0.00132 0.00053
Cl11 0.00676 0.00310 0.01805
Cl12 0.00275 -0.01366 0.00249
Cl13 0.00050 -0.00013 0.00053
Cl14 -0.00076 0.00681 0.00167
Cl15 0.00078 0.00202 0.00106
Cl16 -0.00272 -0.00089 0.00343
Cl17 0.00017 -0.00035 0.00080
Cl18 -0.00399 -0.00155 0.01015
Cl19 -0.01011 -0.00370 -0.00551
Cl20 -0.00026 0.00019 -0.00005
Cl21 0.00263 0.00209 0.00270
Cl22 0.00214 0.00071 0.00013
Cl23 -0.00105 -0.00201 0.00045
Cl24 -0.00077 0.00236 -0.00179
Cl25 0.00245 -0.00036 -0.00055
Cl26 -0.00157 -0.00108 0.00021
Cl27 -0.00024 0.00103 -0.00041
Cl28 -0.00060 -0.00325 0.00126
Nb1 -0.00032 0.00178 -0.00058
Nb2 0.00138 0.00829 0.00157
Nb3 -0.00292 -0.00561 -0.00416
Nb4 0.00045 -0.00071 -0.01470
Nb5 -0.05833 -0.04606 0.12491
Ag1 -0.00170 -0.00125 -0.00046
Ag2 0.00179 0.00006 -0.00081
Ag3 0.00078 0.00042 -0.00309

Cl3 moved by -0.00004 -0.00008 -0.01500
Cl1 0.00281 0.00187 -0.01326
Cl2 -0.00209 0.00314 0.00116
Cl3 -0.06738 -0.05456 0.17226
Cl4 0.00876 -0.00896 -0.00789
Cl5 0.00055 0.00012 -0.00082
Cl6 -0.00036 -0.00192 -0.00098
Cl7 -0.00187 -0.00019 0.00254
Cl8 0.00372 0.00026 0.00194
Cl9 0.00082 -0.00013 -0.00156
Cl10 0.00042 -0.00151 -0.00011
Cl11 -0.00873 -0.00224 -0.01860
Cl12 -0.00116 0.00847 -0.00312
Cl13 0.00209 0.00029 -0.00255
Cl14 -0.00047 -0.00229 -0.00258
Cl15 0.00139 0.00095 -0.00038
Cl16 -0.00126 -0.00026 -0.00386
Cl17 0.00071 -0.00183 -0.00154
Cl18 0.00174 0.00070 -0.00459
Cl19 0.00824 0.00377 0.00411
Cl20 -0.00188 0.00290 -0.00029
Cl21 0.00056 -0.00011 0.00046
Cl22 -0.00062 -0.00065 -0.00257
Cl23 0.00205 0.00228 0.00107
Cl24 -0.00041 0.00220 -0.00277
Cl25 0.00137 -0.00017 -0.00197
Cl26 -0.00126 -0.00054 0.00009
Cl27 -0.00017 0.00146 -0.00102
Cl28 -0.00137 -0.00143 0.00124
Nb1 0.00074 -0.00211 0.00311
Nb2 -0.00180 -0.00629 -0.00625
Nb3 -0.00267 0.00194 0.00317
Nb4 0.00014 0.00012 0.00728
Nb5 0.05772 0.05210 -0.12789
Ag1 -0.00175 -0.00086 0.00228
Ag2 0.00053 -0.00004 0.00323
Ag3 0.00089 0.00351 0.00069

Cl4 moved by 0.01500 0.00002 0.00002
Cl1 -0.00219 -0.00012 0.00304
Cl2 0.00029 -0.00202 0.00176
Cl3 0.00604 -0.00224 -0.01093
Cl4 -0.05872 0.04987 0.00347
Cl5 0.00177 0.00076 0.00024
Cl6 0.00134 -0.00103 0.00213
Cl7 -0.00028 -0.00026 0.00249
Cl8 0.00243 -0.00100 0.00131
Cl9 0.00039 -0.00094 -0.00014
Cl10 0.00115 -0.00036 0.00083
Cl11 0.02634 -0.00704 0.00778
Cl12 0.00800 -0.00781 0.00145
Cl13 0.00127 0.00003 -0.00107
Cl14 -0.00043 0.00186 -0.00053
Cl15 0.00110 0.00157 0.00027
Cl16 -0.00110 0.00011 -0.00149
Cl17 0.00032 -0.00076 -0.00028
Cl18 -0.00085 -0.00028 0.00242
Cl19 -0.00309 0.00605 0.00156
Cl20 -0.00053 0.00011 -0.00021
Cl21 0.00149 0.00080 0.00150
Cl22 0.00027 -0.00023 -0.00153
Cl23 0.00097 0.00022 0.00106
Cl24 -0.00060 0.00173 -0.00192
Cl25 0.00180 -0.00051 -0.00133
Cl26 -0.00278 -0.00283 -0.00116
Cl27 -0.00036 0.00079 -0.00020
Cl28 -0.00088 -0.00288 0.00153
Nb1 0.00160 0.00313 0.00212
Nb2 -0.00120 0.00214 -0.00372
Nb3 -0.00233 -0.00060 -0.00019
Nb4 -0.00037 -0.00146 -0.00299
Nb5 0.01722 -0.03701 -0.01340
Ag1 -0.00175 -0.00096 0.00089
Ag2 0.00024 -0.00007 -0.00021
Ag3 0.00346 0.00123 0.00544

Cl4 moved by -0.01500 -0.00002 -0.00002
Cl1 0.00228 0.00115 0.00112
Cl2 -0.00120 -0.00008 -0.00010
Cl3 -0.00240 0.00559 0.00497
Cl4 0.06041 -0.05213 -0.00432
Cl5 0.00152 0.00056 0.00017
Cl6 0.00118 -0.00153 0.00125
Cl7 -0.00258 -0.00022 0.00129
Cl8 0.00162 -0.00081 0.00056
Cl9 0.00041 -0.00046 -0.00022
Cl10 -0.00061 -0.00248 -0.00044
Cl11 -0.02845 0.00839 -0.00813
Cl12 -0.00640 0.00237 -0.00213
Cl13 0.00133 0.00014 -0.00096
Cl14 -0.00082 0.00255 -0.00044
Cl15 0.00106 0.00142 0.00041
Cl16 -0.00289 -0.00125 0.00102
Cl17 0.00056 -0.00143 -0.00047
Cl18 -0.00132 -0.00057 0.00296
Cl19 0.00114 -0.00594 -0.00313
Cl20 -0.00160 0.00298 -0.00013
Cl21 0.00169 0.00116 0.00165
Cl22 0.00126 0.00030 -0.00091
Cl23 0.00007 0.00007 0.00048
Cl24 -0.00059 0.00281 -0.00263
Cl25 0.00202 -0.00003 -0.00120
Cl26 -0.00008 0.00120 0.00144
Cl27 -0.00004 0.00171 -0.00123
Cl28 -0.00110 -0.00182 0.00099
Nb1 -0.00115 -0.00345 0.00045
Nb2 0.00079 -0.00007 -0.00107
Nb3 -0.00329 -0.00302 -0.00082
Nb4 0.00095 0.00085 -0.00438
Nb5 -0.02238 0.04041 0.01828
Ag1 -0.00171 -0.00114 0.00093
Ag2 0.00211 0.00009 0.00267
Ag3 -0.00177 0.00270 -0.00792

Cl4 moved by 0.00404 0.01444 0.00002
Cl1 -0.00218 0.01421 -0.01247
Cl2 -0.00074 -0.00053 0.00061
Cl3 -0.00287 -0.00067 0.00297
Cl4 0.03519 -0.11582 -0.01836
Cl5 0.00157 0.00051 0.00033
Cl6 0.00038 -0.00103 0.00091
Cl7 0.00029 0.00094 -0.00121
Cl8 0.00178 0.00002 0.00014
Cl9 0.00037 -0.00028 -0.00011
Cl10 0.00037 0.00394 0.00140
Cl11 -0.00405 -0.00440 -0.00360
Cl12 -0.00534 0.01285 -0.00400
Cl13 0.00116 0.00021 -0.00048
Cl14 -0.00108 0.00309 -0.00039
Cl15 0.00110 0.00140 0.00050
Cl16 -0.00339 -0.00185 0.00167
Cl17 0.00079 -0.00192 -0.00056
Cl18 -0.00157 -0.00079 0.00343
Cl19 0.00412 0.01578 0.00832
Cl20 -0.00205 0.00426 0.00022
Cl21 0.00197 0.00146 0.00195
Cl22 0.00176 0.00055 -0.00054
Cl23 -0.00027 0.00017 0.00014
Cl24 -0.00063 0.00348 -0.00286
Cl25 0.00247 0.00123 -0.00067
Cl26 0.00007 0.00323 0.00251
Cl27 0.00042 0.00228 -0.00257
Cl28 -0.00151 -0.00111 0.00114
Nb1 -0.00039 -0.00999 0.00045
Nb2 -0.00011 -0.00174 0.00249
Nb3 -0.00343 -0.00442 -0.00252
Nb4 0.00110 0.00207 -0.00591
Nb5 -0.02258 0.06986 0.03044
Ag1 -0.00169 -0.00137 0.00072
Ag2 0.00029 0.00105 0.00192
Ag3 -0.00131 0.00332 -0.00601

Cl4 moved by -0.00404 -0.01444 -0.00002
Cl1 0.00216 -0.01282 0.01627
Cl2 -0.00021 -0.00151 0.00103
Cl3 0.00653 0.00386 -0.00907
Cl4 -0.03135 0.11070 0.01637
Cl5 0.00172 0.00080 0.00009
Cl6 0.00214 -0.00153 0.00249
Cl7 -0.00319 -0.00140 0.00500
Cl8 0.00230 -0.00185 0.00177
Cl9 0.00043 -0.00112 -0.00025
Cl10 0.00016 -0.00679 -0.00102
Cl11 0.00246 0.00519 0.00351
Cl12 0.00697 -0.01791 0.00325
Cl13 0.00143 -0.00005 -0.00154
Cl14 -0.00017 0.00131 -0.00058
Cl15 0.00105 0.00159 0.00019
Cl16 -0.00060 0.00071 -0.00208
Cl17 0.00010 -0.00028 -0.00019
Cl18 -0.00060 -0.00006 0.00196
Cl19 -0.00588 -0.01523 -0.00959
Cl20 -0.00008 -0.00121 -0.00057
Cl21 0.00121 0.00050 0.00120
Cl22 -0.00023 -0.00048 -0.00190
Cl23 0.00131 0.00014 0.00141
Cl24 -0.00056 0.00106 -0.00168
Cl25 0.00134 -0.00177 -0.00186
Cl26 -0.00291 -0.00496 -0.00229
Cl27 -0.00081 0.00021 0.00113
Cl28 -0.00047 -0.00358 0.00138
Nb1 0.00084 0.00970 0.00215
Nb2 -0.00028 0.00374 -0.00737
Nb3 -0.00219 0.00081 0.00148
Nb4 -0.00051 -0.00268 -0.00152
Nb5 0.01465 -0.06394 -0.02441
Ag1 -0.00177 -0.00074 0.00110
Ag2 0.00204 -0.00099 0.00047
Ag3 0.00298 0.00056 0.00366

Cl4 moved by 0.00004 0.00008 0.01500
Cl1 0.00161 -0.01361 0.00322
Cl2 0.00094 -0.00251 0.00329
Cl3 -0.00654 0.00921 0.00456
Cl4 0.00493 -0.02014 -0.04252
Cl5 0.00210 0.00083 0.00066
Cl6 0.00044 -0.00045 0.00090
Cl7 -0.00145 -0.00026 0.00172
Cl8 0.00199 -0.00106 0.00115
Cl9 0.00021 -0.00068 0.00003
Cl10 0.00131 0.00344 0.00144
Cl11 0.00365 -0.00494 -0.00496
Cl12 -0.00386 0.00521 0.00210
Cl13 0.00096 0.00005 -0.00017
Cl14 -0.00085 0.00250 -0.00052
Cl15 0.00072 0.00196 0.00084
Cl16 -0.00603 -0.00163 0.00583
Cl17 0.00061 -0.00148 -0.00016
Cl18 -0.00198 -0.00090 0.00408
Cl19 0.00116 0.01015 0.00110
Cl20 -0.00103 0.00203 -0.00002
Cl21 0.00201 0.00133 0.00210
Cl22 0.00156 0.00029 -0.00058
Cl23 0.00078 0.00015 0.00081
Cl24 -0.00072 0.00232 -0.00196
Cl25 0.00202 0.00021 -0.00088
Cl26 -0.00185 0.00048 0.00057
Cl27 0.00013 0.00185 -0.00195
Cl28 -0.00119 -0.00237 0.00170
Nb1 0.00164 -0.00357 0.00220
Nb2 -0.00043 0.00170 -0.00097
Nb3 -0.00341 -0.00256 -0.00319
Nb4 0.00152 0.00109 -0.00843
Nb5 -0.00418 0.00997 0.02063
Ag1 -0.00180 -0.00128 0.00033
Ag2 0.00185 0.00045 0.00094
Ag3 0.00321 0.00223 0.00609

Cl4 moved by -0.00004 -0.00008 -0.01500
Cl1 -0.00153 0.01499 0.00091
Cl2 -0.00181 0.00042 -0.00151
Cl3 0.00994 -0.00573 -0.01044
Cl4 -0.00322 0.01905 0.04254
Cl5 0.00118 0.00048 -0.00025
Cl6 0.00213 -0.00214 0.00254
Cl7 -0.00141 -0.00016 0.00202
Cl8 0.00207 -0.00075 0.00073
Cl9 0.00059 -0.00072 -0.00038
Cl10 -0.00080 -0.00640 -0.00106
Cl11 -0.00529 0.00587 0.00502
Cl12 0.00557 -0.01063 -0.00267
Cl13 0.00164 0.00012 -0.00186
Cl14 -0.00040 0.00190 -0.00045
Cl15 0.00145 0.00102 -0.00017
Cl16 0.00221 0.00052 -0.00650
Cl17 0.00027 -0.00069 -0.00059
Cl18 -0.00017 0.00005 0.00128
Cl19 -0.00304 -0.00997 -0.00273
Cl20 -0.00109 0.00103 -0.00032
Cl21 0.00117 0.00063 0.00105
Cl22 -0.00004 -0.00022 -0.00186
Cl23 0.00025 0.00015 0.00072
Cl24 -0.00046 0.00223 -0.00259
Cl25 0.00179 -0.00075 -0.00165
Cl26 -0.00097 -0.00210 -0.00027
Cl27 -0.00053 0.00063 0.00053
Cl28 -0.00079 -0.00232 0.00082
Nb1 -0.00127 0.00332 0.00036
Nb2 0.00006 0.00032 -0.00381
Nb3 -0.00222 -0.00106 0.00218
Nb4 -0.00099 -0.00174 0.00111
Nb5 -0.00122 -0.00783 -0.01654
Ag1 -0.00166 -0.00082 0.00150
Ag2 0.00048 -0.00042 0.00148
Ag3 -0.00187 0.00176 -0.00912

Cl5 moved by 0.01500 0.00002 0.00002
Cl1 0.00010 0.00062 0.00362
Cl2 -0.00157 0.00152 0.00088
Cl3 0.00137 0.00135 -0.00195
Cl4 0.00084 -0.00055 0.00010
Cl5 -0.16332 -0.06781 -0.06722
Cl6 0.01779 0.00249 0.01026
Cl7 -0.00225 -0.00021 0.00320
Cl8 0.00272 -0.00027 0.00139
Cl9 0.00108 0.00029 -0.00219
Cl10 0.00082 -0.00230 0.00028
Cl11 -0.00037 0.00065 0.00095
Cl12 0.00063 -0.00234 -0.00009
Cl13 0.00208 0.00051 -0.00249
Cl14 -0.00019 0.00177 -0.00065
Cl15 0.02186 -0.00736 0.00326
Cl16 -0.00297 -0.00153 0.00587
Cl17 -0.00239 0.00356 0.00089
Cl18 0.01267 0.00859 -0.00590
Cl19 -0.00046 0.00017 -0.00029
Cl20 -0.00136 0.00245 -0.00013
Cl21 0.00121 0.00063 0.00086
Cl22 0.00121 0.00045 -0.00115
Cl23 0.00079 0.00055 0.00113
Cl24 -0.00136 0.00340 -0.00226
Cl25 0.00214 -0.00019 -0.00120
Cl26 -0.00120 -0.00065 0.00017
Cl27 -0.00022 0.00121 -0.00045
Cl28 -0.00133 -0.00131 0.00117
Nb1 -0.00103 -0.00086 0.00244
Nb2 0.00168 -0.00291 -0.00617
Nb3 -0.00327 -0.00371 0.00205
Nb4 0.11646 0.05963 0.05450
Nb5 -0.00285 0.00118 -0.00123
Ag1 -0.00079 -0.00115 0.00181
Ag2 0.00135 -0.00041 0.00046
Ag3 0.00015 0.00253 -0.00191

Cl5 moved by -0.01500 -0.00002 -0.00002
Cl1 -0.00002 0.00053 0.00048
Cl2 0.00059 -0.00354 0.00082
Cl3 0.00228 0.00194 -0.00413
Cl4 0.00058 -0.00033 -0.00082
Cl5 0.15966 0.06493 0.06305
Cl6 -0.01506 -0.00501 -0.00674
Cl7 -0.00062 -0.00021 0.00056
Cl8 0.00134 -0.00153 0.00048
Cl9 -0.00028 -0.00168 0.00182
Cl10 -0.00026 -0.00054 0.00014
Cl11 -0.00135 0.00027 -0.00104
Cl12 0.00100 -0.00296 -0.00060
Cl13 0.00052 -0.00034 0.00046
Cl14 -0.00106 0.00264 -0.00032
Cl15 -0.01960 0.01006 -0.00240
Cl16 -0.00109 0.00037 -0.00637
Cl17 0.00314 -0.00579 -0.00170
Cl18 -0.01463 -0.00921 0.01111
Cl19 -0.00146 -0.00009 -0.00129
Cl20 -0.00078 0.00064 -0.00021
Cl21 0.00197 0.00132 0.00229
Cl22 0.00032 -0.00037 -0.00129
Cl23 0.00020 -0.00026 0.00039
Cl24 0.00014 0.00118 -0.00229
Cl25 0.00167 -0.00034 -0.00132
Cl26 -0.00163 -0.00097 0.00012
Cl27 -0.00018 0.00128 -0.00098
Cl28 -0.00066 -0.00337 0.00135
Nb1 0.00145 0.00054 0.00013
Nb2 -0.00201 0.00490 0.00132
Nb3 -0.00233 0.00003 -0.00304
Nb4 -0.10921 -0.05598 -0.05733
Nb5 -0.00249 0.00101 0.00586
Ag1 -0.00265 -0.00096 0.00002
Ag2 0.00099 0.00044 0.00196
Ag3 0.00150 0.00140 -0.00048

Cl5 moved by 0.00404 0.01444 0.00002
Cl1 0.00001 0.00042 0.00328
Cl2 -0.00145 0.00078 0.00160
Cl3 0.00151 0.00141 -0.00222
Cl4 0.00084 -0.00064 -0.00007
Cl5 -0.10768 -0.07268 -0.05057
Cl6 0.01127 0.00490 0.00912
Cl7 -0.00203 -0.00021 0.00289
Cl8 0.00255 -0.00043 0.00125
Cl9 0.00104 0.00151 -0.00303
Cl10 0.00055 -0.00164 0.00019
Cl11 -0.00067 0.00058 0.00046
Cl12 0.00069 -0.00245 -0.00016
Cl13 0.00187 0.00042 -0.00229
Cl14 -0.00055 0.00311 -0.00069
Cl15 0.00298 -0.00295 -0.00205
Cl16 -0.00288 -0.00399 0.00141
Cl17 0.00514 0.01341 0.00881
Cl18 0.01123 0.00430 -0.00373
Cl19 -0.00065 0.00011 -0.00044
Cl20 -0.00147 0.00326 0.00008
Cl21 0.00144 0.00092 0.00124
Cl22 0.00105 0.00035 -0.00122
Cl23 0.00093 0.00050 0.00102
Cl24 -0.00208 0.00523 -0.00132
Cl25 0.00216 0.00003 -0.00124
Cl26 -0.00124 -0.00052 0.00021
Cl27 -0.00016 0.00141 -0.00067
Cl28 -0.00128 -0.00138 0.00114
Nb1 -0.00044 -0.00234 0.00250
Nb2 0.00106 -0.00184 -0.00524
Nb3 -0.00299 -0.00443 0.00169
Nb4 0.08162 0.05077 0.03842
Nb5 -0.00266 0.00144 -0.00022
Ag1 -0.00126 -0.00216 0.00168
Ag2 0.00122 -0.00005 -0.00017
Ag3 0.00035 0.00284 -0.00163

Cl5 moved by -0.00404 -0.01444 -0.00002
Cl1 0.00007 0.00072 0.00080
Cl2 0.00050 -0.00284 0.00008
Cl3 0.00214 0.00188 -0.00386
Cl4 0.00058 -0.00024 -0.00065
Cl5 0.10698 0.07319 0.04871
Cl6 -0.00872 -0.00736 -0.00575
Cl7 -0.00082 -0.00022 0.00085
Cl8 0.00150 -0.00138 0.00062
Cl9 -0.00027 -0.00301 0.00277
Cl10 -0.00001 -0.00118 0.00022
Cl11 -0.00106 0.00035 -0.00056
Cl12 0.00095 -0.00285 -0.00053
Cl13 0.00073 -0.00025 0.00026
Cl14 -0.00066 0.00126 -0.00031
Cl15 -0.00098 0.00599 0.00273
Cl16 -0.00115 0.00283 -0.00199
Cl17 -0.00415 -0.01515 -0.00926
Cl18 -0.01318 -0.00511 0.00900
Cl19 -0.00128 -0.00003 -0.00114
Cl20 -0.00066 -0.00016 -0.00041
Cl21 0.00174 0.00103 0.00192
Cl22 0.00048 -0.00028 -0.00122
Cl23 0.00007 -0.00022 0.00051
Cl24 0.00095 -0.00080 -0.00329
Cl25 0.00165 -0.00056 -0.00129
Cl26 -0.00158 -0.00110 0.00009
Cl27 -0.00024 0.00108 -0.00076
Cl28 -0.00069 -0.00332 0.00138
Nb1 0.00089 0.00200 0.00003
Nb2 -0.00145 0.00387 0.00046
Nb3 -0.00268 0.00091 -0.00269
Nb4 -0.07719 -0.05104 -0.04361
Nb5 -0.00267 0.00075 0.00487
Ag1 -0.00220 0.00006 0.00014
Ag2 0.00110 0.00010 0.00260
Ag3 0.00131 0.00108 -0.00073

Cl5 moved by 0.00004 0.00008 0.01500
Cl1 0.00006 0.00071 0.00314
Cl2 -0.00284 0.00075 0.00533
Cl3 0.00141 0.00138 -0.00201
Cl4 0.00075 -0.00032 0.00009
Cl5 -0.06501 -0.03346 -0.06364
Cl6 0.00531 0.00077 0.00849
Cl7 -0.00215 -0.00027 0.00306
Cl8 0.00252 -0.00056 0.00122
Cl9 0.00076 -0.00110 -0.00084
Cl10 0.00070 -0.00223 0.00008
Cl11 0.00001 0.00079 0.00116
Cl12 0.00065 -0.00232 -0.00013
Cl13 0.00178 0.00023 -0.00192
Cl14 -0.00036 0.00131 -0.00042
Cl15 0.00472 -0.00262 -0.00135
Cl16 0.00519 0.00039 0.01693
Cl17 0.00231 0.00684 0.00091
Cl18 -0.00604 -0.00318 -0.00198
Cl19 -0.00045 0.00021 -0.00034
Cl20 -0.00131 0.00202 -0.00011
Cl21 0.00133 0.00077 0.00120
Cl22 0.00099 0.00022 -0.00121
Cl23 0.00101 0.00036 0.00112
Cl24 -0.00145 0.00361 -0.00164
Cl25 0.00189 -0.00030 -0.00141
Cl26 -0.00138 -0.00075 0.00005
Cl27 -0.00027 0.00114 -0.00049
Cl28 -0.00129 -0.00179 0.00139
Nb1 -0.00034 -0.00022 0.00241
Nb2 0.00096 -0.00120 -0.00518
Nb3 -0.00315 -0.00209 0.00102
Nb4 0.05614 0.03035 0.03566
Nb5 -0.00306 0.00067 -0.00094
Ag1 -0.00150 -0.00134 0.00182
Ag2 0.00102 -0.00078 0.00053
Ag3 0.00110 0.00203 -0.00198

Cl5 moved by -0.00004 -0.00008 -0.01500
Cl1 0.00002 0.00044 0.00092
Cl2 0.00203 -0.00291 -0.00393
Cl3 0.00224 0.00192 -0.00408
Cl4 0.00068 -0.00055 -0.00082
Cl5 0.06645 0.03399 0.06414
Cl6 -0.00294 -0.00338 -0.00511
Cl7 -0.00068 -0.00016 0.00066
Cl8 0.00151 -0.00125 0.00065
Cl9 0.00004 -0.00032 0.00047
Cl10 -0.00015 -0.00060 0.00033
Cl11 -0.00173 0.00014 -0.00125
Cl12 0.00098 -0.00298 -0.00057
Cl13 0.00081 -0.00007 -0.00008
Cl14 -0.00089 0.00312 -0.00055
Cl15 -0.00263 0.00565 0.00198
Cl16 -0.00893 -0.00150 -0.01685
Cl17 -0.00142 -0.00898 -0.00170
Cl18 0.00388 0.00234 0.00741
Cl19 -0.00148 -0.00013 -0.00124
Cl20 -0.00083 0.00106 -0.00023
Cl21 0.00187 0.00119 0.00197
Cl22 0.00053 -0.00015 -0.00123
Cl23 0.00000 -0.00007 0.00041
Cl24 0.00028 0.00091 -0.00291
Cl25 0.00193 -0.00023 -0.00112
Cl26 -0.00145 -0.00087 0.00023
Cl27 -0.00012 0.00136 -0.00096
Cl28 -0.00068 -0.00293 0.00113
Nb1 0.00075 -0.00011 0.00021
Nb2 -0.00140 0.00334 0.00041
Nb3 -0.00247 -0.00152 -0.00209
Nb4 -0.05382 -0.03016 -0.04337
Nb5 -0.00228 0.00151 0.00563
Ag1 -0.00195 -0.00078 0.00000
Ag2 0.00130 0.00081 0.00193
Ag3 0.00057 0.00189 -0.00035

Cl6 moved by 0.01500 0.00002 0.00002
Cl1 0.00255 0.00326 0.00795
Cl2 -0.00067 -0.00052 0.00096
Cl3 0.00149 0.00113 -0.00142
Cl4 0.00079 -0.00137 -0.00121
Cl5 0.01795 0.00644 0.00427
Cl6 -0.09440 -0.01853 -0.03550
Cl7 -0.00171 -0.00026 0.00249
Cl8 0.00233 -0.00068 0.00120
Cl9 0.00094 0.00021 -0.00160
Cl10 0.00116 -0.00359 0.00072
Cl11 -0.00127 0.00127 0.00105
Cl12 0.00059 -0.00242 -0.00014
Cl13 0.00192 0.00018 -0.00180
Cl14 -0.00036 0.00148 -0.00047
Cl15 -0.00061 0.00699 0.00125
Cl16 0.01847 0.01051 -0.01141
Cl17 0.02538 -0.01115 0.00434
Cl18 -0.00169 -0.00041 0.00981
Cl19 -0.00043 0.00006 0.00011
Cl20 -0.00168 0.00066 -0.00059
Cl21 0.00192 0.00122 0.00185
Cl22 0.00089 0.00005 -0.00120
Cl23 0.00107 0.00032 0.00120
Cl24 -0.00069 0.00254 -0.00207
Cl25 0.00152 -0.00059 -0.00184
Cl26 -0.00102 -0.00066 0.00016
Cl27 -0.00001 0.00118 -0.00091
Cl28 -0.00109 -0.00218 0.00139
Nb1 -0.00069 0.00002 0.00368
Nb2 -0.00038 0.00014 -0.00424
Nb3 -0.00421 -0.00168 0.00023
Nb4 0.03058 0.01076 0.02526
Nb5 -0.00281 0.00263 -0.00326
Ag1 -0.00176 -0.00158 0.00120
Ag2 0.00667 -0.00303 -0.00494
Ag3 -0.00074 -0.00239 0.00349

Cl6 moved by -0.01500 -0.00002 -0.00002
Cl1 -0.00246 -0.00205 -0.00376
Cl2 -0.00026 -0.00157 0.00068
Cl3 0.00216 0.00217 -0.00468
Cl4 0.00062 0.00049 0.00047
Cl5 -0.01490 -0.00515 -0.00386
Cl6 0.10031 0.01755 0.04061
Cl7 -0.00114 -0.00017 0.00125
Cl8 0.00172 -0.00113 0.00067
Cl9 -0.00015 -0.00164 0.00127
Cl10 -0.00060 0.00077 -0.00030
Cl11 -0.00048 -0.00035 -0.00121
Cl12 0.00104 -0.00289 -0.00055
Cl13 0.00066 -0.00004 -0.00019
Cl14 -0.00090 0.00294 -0.00049
Cl15 0.00286 -0.00399 -0.00053
Cl16 -0.02270 -0.01192 0.01116
Cl17 -0.02497 0.00931 -0.00531
Cl18 -0.00039 -0.00042 -0.00448
Cl19 -0.00150 0.00002 -0.00169
Cl20 -0.00041 0.00233 0.00024
Cl21 0.00126 0.00074 0.00130
Cl22 0.00063 0.00002 -0.00124
Cl23 -0.00005 -0.00002 0.00033
Cl24 -0.00050 0.00201 -0.00248
Cl25 0.00231 0.00007 -0.00067
Cl26 -0.00182 -0.00097 0.00012
Cl27 -0.00038 0.00131 -0.00053
Cl28 -0.00089 -0.00251 0.00113
Nb1 0.00106 -0.00026 -0.00115
Nb2 -0.00002 0.00193 -0.00053
Nb3 -0.00139 -0.00196 -0.00127
Nb4 -0.03253 -0.01293 -0.03501
Nb5 -0.00246 -0.00041 0.00795
Ag1 -0.00170 -0.00052 0.00062
Ag2 -0.00453 0.00319 0.00768
Ag3 0.00248 0.00606 -0.00555

Cl6 moved by 0.00404 0.01444 0.00002
Cl1 0.00247 0.00102 0.00484
Cl2 -0.00056 -0.00076 0.00093
Cl3 0.00157 0.00140 -0.00198
Cl4 0.00097 -0.00051 0.00022
Cl5 0.00968 0.00730 0.00328
Cl6 -0.04159 -0.05963 -0.01033
Cl7 -0.00160 -0.00020 0.00239
Cl8 0.00229 -0.00070 0.00120
Cl9 0.00094 0.00046 -0.00184
Cl10 0.00049 0.00202 -0.00059
Cl11 -0.00013 -0.00006 0.00061
Cl12 0.00068 -0.00238 -0.00026
Cl13 0.00220 0.00266 -0.00405
Cl14 -0.00039 0.00188 -0.00039
Cl15 0.00635 0.01926 0.00820
Cl16 0.01143 0.00523 -0.00828
Cl17 0.00108 -0.00676 -0.00388
Cl18 -0.00154 -0.00316 0.00652
Cl19 -0.00061 0.00011 -0.00026
Cl20 -0.00305 0.00919 0.00147
Cl21 0.00210 0.00164 0.00217
Cl22 0.00079 0.00014 -0.00122
Cl23 0.00112 0.00035 0.00121
Cl24 -0.00076 0.00307 -0.00190
Cl25 0.00153 -0.00016 -0.00168
Cl26 -0.00130 -0.00019 0.00027
Cl27 -0.00022 0.00166 -0.00102
Cl28 -0.00106 -0.00192 0.00123
Nb1 0.00270 -0.00587 0.00311
Nb2 -0.00058 0.00028 -0.00412
Nb3 -0.00461 -0.00319 0.00108
Nb4 0.01973 0.01983 0.01463
Nb5 -0.00264 0.00109 -0.00085
Ag1 -0.00231 -0.00282 0.00143
Ag2 0.00216 -0.00095 -0.00049
Ag3 -0.00734 0.01068 -0.01163

Cl6 moved by -0.00404 -0.01444 -0.00002
Cl1 -0.00238 0.00011 -0.00070
Cl2 -0.00038 -0.00130 0.00072
Cl3 0.00207 0.00189 -0.00410
Cl4 0.00045 -0.00037 -0.00095
Cl5 -0.00639 -0.00608 -0.00284
Cl6 0.04553 0.05760 0.01458
Cl7 -0.00125 -0.00023 0.00135
Cl8 0.00176 -0.00110 0.00067
Cl9 -0.00015 -0.00186 0.00149
Cl10 0.00004 -0.00483 0.00101
Cl11 -0.00160 0.00098 -0.00074
Cl12 0.00095 -0.00293 -0.00043
Cl13 0.00041 -0.00239 0.00192
Cl14 -0.00084 0.00250 -0.00059
Cl15 -0.00433 -0.01688 -0.00782
Cl16 -0.01574 -0.00644 0.00800
Cl17 -0.00003 0.00449 0.00315
Cl18 -0.00060 0.00233 -0.00108
Cl19 -0.00132 -0.00003 -0.00132
Cl20 0.00086 -0.00596 -0.00175
Cl21 0.00108 0.00032 0.00098
Cl22 0.00073 -0.00007 -0.00123
Cl23 -0.00009 -0.00005 0.00032
Cl24 -0.00042 0.00148 -0.00267
Cl25 0.00228 -0.00036 -0.00084
Cl26 -0.00153 -0.00142 0.00003
Cl27 -0.00018 0.00084 -0.00041
Cl28 -0.00092 -0.00276 0.00128
Nb1 -0.00225 0.00546 -0.00056
Nb2 0.00018 0.00175 -0.00066
Nb3 -0.00104 -0.00041 -0.00204
Nb4 -0.02050 -0.02038 -0.02302
Nb5 -0.00267 0.00113 0.00551
Ag1 -0.00115 0.00072 0.00037
Ag2 0.00020 0.00097 0.00288
Ag3 0.00920 -0.00673 0.00948

Cl6 moved by 0.00004 0.00008 0.01500
Cl1 0.00506 0.00414 0.00758
Cl2 -0.00084 -0.00021 0.00107
Cl3 0.00158 0.00105 -0.00035
Cl4 0.00117 -0.00140 -0.00119
Cl5 0.01019 0.00603 0.00690
Cl6 -0.03663 -0.00323 -0.06535
Cl7 -0.00204 -0.00030 0.00311
Cl8 0.00255 -0.00055 0.00142
Cl9 0.00119 0.00017 -0.00239
Cl10 0.00078 -0.00487 0.00076
Cl11 0.00058 0.00074 0.00797
Cl12 0.00062 -0.00213 -0.00009
Cl13 0.00135 -0.00130 0.00003
Cl14 -0.00052 0.00198 -0.00061
Cl15 0.00312 0.01324 0.00129
Cl16 -0.00448 -0.00462 -0.00693
Cl17 0.00795 -0.00648 -0.00442
Cl18 0.00700 0.00109 0.01966
Cl19 0.00007 0.00014 0.00041
Cl20 -0.00227 0.00770 0.00069
Cl21 0.00164 0.00124 0.00188
Cl22 0.00104 0.00013 -0.00107
Cl23 0.00133 0.00030 0.00139
Cl24 -0.00078 0.00230 -0.00154
Cl25 0.00098 -0.00066 -0.00229
Cl26 -0.00110 -0.00045 0.00027
Cl27 -0.00020 0.00108 -0.00061
Cl28 -0.00120 -0.00237 0.00169
Nb1 0.00094 -0.00109 0.00411
Nb2 -0.00021 -0.00004 -0.00589
Nb3 -0.00309 -0.00149 -0.00155
Nb4 0.00589 0.00039 0.02020
Nb5 -0.00590 0.00120 -0.00500
Ag1 -0.00216 -0.00216 0.00202
Ag2 -0.00331 0.00182 0.00569
Ag3 0.00970 -0.01141 0.01117

Cl6 moved by -0.00004 -0.00008 -0.01500
Cl1 -0.00485 -0.00290 -0.00340
Cl2 -0.00008 -0.00188 0.00057
Cl3 0.00208 0.00224 -0.00571
Cl4 0.00027 0.00049 0.00044
Cl5 -0.00690 -0.00473 -0.00664
Cl6 0.03997 0.00184 0.06841
Cl7 -0.00082 -0.00012 0.00064
Cl8 0.00150 -0.00126 0.00045
Cl9 -0.00039 -0.00157 0.00203
Cl10 -0.00023 0.00200 -0.00034
Cl11 -0.00228 0.00018 -0.00785
Cl12 0.00101 -0.00317 -0.00061
Cl13 0.00123 0.00149 -0.00204
Cl14 -0.00074 0.00243 -0.00035
Cl15 -0.00096 -0.01036 -0.00055
Cl16 0.00056 0.00348 0.00639
Cl17 -0.00706 0.00429 0.00377
Cl18 -0.00946 -0.00199 -0.01495
Cl19 -0.00199 -0.00006 -0.00198
Cl20 0.00013 -0.00452 -0.00103
Cl21 0.00154 0.00071 0.00128
Cl22 0.00049 -0.00006 -0.00136
Cl23 -0.00030 0.00000 0.00015
Cl24 -0.00041 0.00224 -0.00301
Cl25 0.00283 0.00013 -0.00023
Cl26 -0.00173 -0.00116 0.00003
Cl27 -0.00020 0.00142 -0.00083
Cl28 -0.00077 -0.00233 0.00084
Nb1 -0.00051 0.00073 -0.00153
Nb2 -0.00020 0.00212 0.00108
Nb3 -0.00253 -0.00213 0.00048
Nb4 -0.00637 -0.00146 -0.02776
Nb5 0.00048 0.00099 0.00963
Ag1 -0.00129 0.00006 -0.00019
Ag2 0.00533 -0.00167 -0.00305
Ag3 -0.00739 0.01455 -0.01278

Cl7 moved by 0.01500 0.00002 0.00002
Cl1 0.00019 0.00073 0.00192
Cl2 0.00356 -0.00610 -0.00462
Cl3 0.00208 0.00210 -0.00258
Cl4 0.00188 0.00106 -0.00041
Cl5 0.00083 0.00026 -0.00052
Cl6 0.00097 -0.00139 0.00108
Cl7 -0.07857 -0.02160 0.09230
Cl8 0.01950 0.00788 -0.00399
Cl9 0.00099 -0.00046 -0.00169
Cl10 0.00090 -0.00229 -0.00113
Cl11 -0.00025 0.00131 -0.00005
Cl12 0.00063 -0.00201 -0.00030
Cl13 0.00141 0.00071 -0.00161
Cl14 -0.00122 0.00301 -0.00030
Cl15 0.00103 0.00141 0.00013
Cl16 -0.00181 -0.00032 -0.00117
Cl17 0.00040 -0.00120 -0.00065
Cl18 -0.00079 -0.00021 0.00189
Cl19 -0.00016 0.00035 -0.00029
Cl20 -0.00073 0.00100 -0.00065
Cl21 0.00113 0.00112 0.00121
Cl22 0.00052 0.00040 -0.00135
Cl23 -0.00334 -0.00051 0.00809
Cl24 0.00241 0.00842 -0.00982
Cl25 0.00133 -0.00058 -0.00190
Cl26 -0.00147 -0.00079 0.00027
Cl27 0.00062 0.00040 -0.00259
Cl28 -0.00275 -0.00145 0.00232
Nb1 0.00013 0.00140 0.00508
Nb2 0.05342 0.01417 -0.08117
Nb3 -0.00033 -0.00612 -0.00055
Nb4 0.00097 -0.00011 -0.00083
Nb5 -0.00378 -0.00137 0.00064
Ag1 -0.00165 -0.00096 0.00203
Ag2 0.00131 0.00001 0.00183
Ag3 0.00064 0.00172 -0.00060

Cl7 moved by -0.01500 -0.00002 -0.00002
Cl1 -0.00011 0.00042 0.00217
Cl2 -0.00451 0.00407 0.00637
Cl3 0.00157 0.00120 -0.00350
Cl4 -0.00041 -0.00190 -0.00034
Cl5 0.00246 0.00105 0.00093
Cl6 0.00154 -0.00118 0.00230
Cl7 0.07613 0.02185 -0.09127
Cl8 -0.01576 -0.00998 0.00610
Cl9 -0.00018 -0.00094 0.00132
Cl10 -0.00033 -0.00056 0.00154
Cl11 -0.00145 -0.00038 -0.00003
Cl12 0.00100 -0.00329 -0.00039
Cl13 0.00118 -0.00054 -0.00042
Cl14 -0.00003 0.00140 -0.00066
Cl15 0.00113 0.00157 0.00054
Cl16 -0.00216 -0.00082 0.00071
Cl17 0.00048 -0.00099 -0.00010
Cl18 -0.00139 -0.00064 0.00349
Cl19 -0.00175 -0.00026 -0.00128
Cl20 -0.00140 0.00209 0.00031
Cl21 0.00205 0.00084 0.00194
Cl22 0.00102 -0.00033 -0.00109
Cl23 0.00434 0.00082 -0.00656
Cl24 -0.00363 -0.00383 0.00522
Cl25 0.00248 0.00004 -0.00063
Cl26 -0.00135 -0.00084 0.00000
Cl27 -0.00101 0.00209 0.00111
Cl28 0.00079 -0.00319 0.00015
Nb1 0.00021 -0.00174 -0.00248
Nb2 -0.05385 -0.01264 0.07892
Nb3 -0.00530 0.00247 -0.00047
Nb4 -0.00038 -0.00049 -0.00653
Nb5 -0.00159 0.00357 0.00401
Ag1 -0.00180 -0.00114 -0.00020
Ag2 0.00103 0.00002 0.00061
Ag3 0.00101 0.00219 -0.00177

Cl7 moved by 0.00404 0.01444 0.00002
Cl1 0.00012 0.00064 0.00192
Cl2 -0.00288 -0.00549 0.00571
Cl3 0.00241 0.00291 -0.00292
Cl4 0.00101 0.00116 -0.00043
Cl5 0.00142 0.00056 -0.00005
Cl6 0.00114 -0.00128 0.00144
Cl7 -0.04306 -0.03672 0.05918
Cl8 0.01470 0.00293 -0.00377
Cl9 0.00067 -0.00059 -0.00098
Cl10 0.00068 -0.00194 -0.00057
Cl11 -0.00062 0.00348 -0.00154
Cl12 0.00057 -0.00228 -0.00038
Cl13 0.00187 0.00014 -0.00215
Cl14 -0.00090 0.00269 -0.00056
Cl15 0.00109 0.00151 0.00016
Cl16 -0.00184 -0.00041 -0.00067
Cl17 0.00040 -0.00104 -0.00050
Cl18 -0.00092 -0.00030 0.00220
Cl19 -0.00041 0.00024 -0.00051
Cl20 -0.00087 0.00114 -0.00044
Cl21 0.00114 0.00075 0.00101
Cl22 0.00086 0.00017 -0.00133
Cl23 -0.00078 -0.00276 0.00387
Cl24 -0.00044 0.00461 -0.00301
Cl25 0.00150 -0.00052 -0.00177
Cl26 -0.00124 -0.00083 0.00022
Cl27 -0.00094 0.00312 -0.00019
Cl28 0.00022 0.00447 -0.00594
Nb1 0.00021 0.00147 0.00390
Nb2 0.03059 0.02500 -0.05637
Nb3 -0.00355 -0.00278 0.00273
Nb4 0.00038 -0.00054 -0.00236
Nb5 -0.00281 -0.00029 0.00203
Ag1 -0.00172 -0.00093 0.00154
Ag2 0.00122 0.00004 0.00148
Ag3 0.00077 0.00168 -0.00093

Cl7 moved by -0.00404 -0.01444 -0.00002
Cl1 -0.00004 0.00052 0.00215
Cl2 0.00191 0.00342 -0.00405
Cl3 0.00127 0.00046 -0.00314
Cl4 0.00043 -0.00198 -0.00030
Cl5 0.00186 0.00075 0.00045
Cl6 0.00137 -0.00129 0.00194
Cl7 0.04025 0.03560 -0.05567
Cl8 -0.01087 -0.00474 0.00576
Cl9 0.00014 -0.00081 0.00061
Cl10 -0.00012 -0.00091 0.00101
Cl11 -0.00109 -0.00240 0.00136
Cl12 0.00105 -0.00299 -0.00031
Cl13 0.00072 0.00004 0.00013
Cl14 -0.00035 0.00173 -0.00041
Cl15 0.00108 0.00147 0.00051
Cl16 -0.00212 -0.00073 0.00019
Cl17 0.00049 -0.00115 -0.00025
Cl18 -0.00125 -0.00055 0.00317
Cl19 -0.00150 -0.00015 -0.00106
Cl20 -0.00127 0.00195 0.00009
Cl21 0.00204 0.00122 0.00215
Cl22 0.00067 -0.00009 -0.00110
Cl23 0.00178 0.00303 -0.00242
Cl24 -0.00071 0.00003 -0.00169
Cl25 0.00231 -0.00001 -0.00076
Cl26 -0.00161 -0.00079 0.00005
Cl27 0.00058 -0.00070 -0.00129
Cl28 -0.00223 -0.00931 0.00866
Nb1 0.00020 -0.00178 -0.00132
Nb2 -0.03089 -0.02231 0.05185
Nb3 -0.00204 -0.00094 -0.00377
Nb4 0.00020 -0.00005 -0.00498
Nb5 -0.00253 0.00242 0.00261
Ag1 -0.00174 -0.00117 0.00030
Ag2 0.00111 -0.00002 0.00097
Ag3 0.00089 0.00224 -0.00143

Cl7 moved by 0.00004 0.00008 0.01500
Cl1 -0.00028 0.00019 0.00262
Cl2 -0.00706 0.00802 0.00402
Cl3 0.00204 0.00183 -0.00370
Cl4 0.00132 -0.00381 -0.00049
Cl5 0.00296 0.00135 0.00139
Cl6 0.00188 -0.00092 0.00292
Cl7 0.09350 0.03499 -0.21038
Cl8 -0.00726 -0.00617 -0.00424
Cl9 -0.00078 -0.00124 0.00273
Cl10 -0.00163 0.00011 0.00509
Cl11 -0.00168 -0.00263 0.00119
Cl12 0.00115 -0.00380 -0.00037
Cl13 0.00079 -0.00085 0.00031
Cl14 0.00023 0.00074 -0.00081
Cl15 0.00058 0.00240 0.00120
Cl16 -0.00250 -0.00093 0.00171
Cl17 0.00039 -0.00067 0.00026
Cl18 -0.00162 -0.00080 0.00409
Cl19 -0.00244 -0.00075 -0.00166
Cl20 -0.00171 0.00245 0.00075
Cl21 0.00191 0.00046 0.00180
Cl22 0.00016 -0.00076 -0.00144
Cl23 0.00693 0.00084 0.02054
Cl24 -0.00340 -0.00755 0.00956
Cl25 0.00318 0.00033 0.00019
Cl26 0.00137 0.00057 0.00244
Cl27 -0.00183 0.00173 0.00282
Cl28 -0.00040 -0.00876 0.00325
Nb1 0.00068 -0.00228 -0.00696
Nb2 -0.08059 -0.02579 0.16969
Nb3 -0.00457 0.00541 -0.00064
Nb4 -0.00021 -0.00197 -0.00930
Nb5 -0.00138 0.00701 0.00518
Ag1 -0.00168 -0.00099 -0.00102
Ag2 0.00092 -0.00004 -0.00010
Ag3 0.00105 0.00229 -0.00264

Cl7 moved by -0.00004 -0.00008 -0.01500
Cl1 0.00035 0.00095 0.00149
Cl2 0.00605 -0.00992 -0.00239
Cl3 0.00156 0.00141 -0.00231
Cl4 0.00011 0.00295 -0.00022
Cl5 0.00033 -0.00003 -0.00099
Cl6 0.00064 -0.00165 0.00047
Cl7 -0.09002 -0.03304 0.20424
Cl8 0.01129 0.00437 0.00592
Cl9 0.00159 -0.00016 -0.00310
Cl10 0.00227 -0.00299 -0.00490
Cl11 -0.00002 0.00361 -0.00128
Cl12 0.00049 -0.00150 -0.00031
Cl13 0.00181 0.00101 -0.00235
Cl14 -0.00147 0.00366 -0.00016
Cl15 0.00157 0.00060 -0.00051
Cl16 -0.00147 -0.00021 -0.00217
Cl17 0.00049 -0.00151 -0.00101
Cl18 -0.00055 -0.00004 0.00128
Cl19 0.00051 0.00084 0.00009
Cl20 -0.00042 0.00062 -0.00109
Cl21 0.00127 0.00148 0.00134
Cl22 0.00136 0.00082 -0.00101
Cl23 -0.00564 -0.00051 -0.01840
Cl24 0.00219 0.01196 -0.01390
Cl25 0.00063 -0.00086 -0.00273
Cl26 -0.00427 -0.00223 -0.00222
Cl27 0.00143 0.00076 -0.00425
Cl28 -0.00154 0.00404 -0.00082
Nb1 -0.00025 0.00200 0.00951
Nb2 0.07372 0.02544 -0.16485
Nb3 -0.00111 -0.00898 -0.00026
Nb4 0.00080 0.00134 0.00193
Nb5 -0.00392 -0.00481 -0.00067
Ag1 -0.00179 -0.00111 0.00285
Ag2 0.00141 0.00008 0.00254
Ag3 0.00060 0.00162 0.00026

Cl8 moved by 0.01500 0.00002 0.00002
Cl1 0.00004 0.00069 0.00220
Cl2 -0.00445 0.00470 0.00279
Cl3 0.00251 0.00253 -0.00475
Cl4 0.00112 -0.00082 -0.00040
Cl5 0.00233 0.00101 0.00071
Cl6 0.00156 -0.00109 0.00222
Cl7 0.01636 0.00827 -0.00760
Cl8 -0.14389 -0.06661 -0.06157
Cl9 0.00031 -0.00108 0.00129
Cl10 0.00091 -0.00226 0.00028
Cl11 -0.00053 0.00090 -0.00002
Cl12 -0.00002 -0.00110 -0.00048
Cl13 0.00098 -0.00027 -0.00085
Cl14 -0.00109 0.00198 -0.00041
Cl15 0.00091 0.00176 0.00063
Cl16 -0.00223 -0.00071 0.00063
Cl17 0.00031 -0.00070 -0.00003
Cl18 -0.00138 -0.00053 0.00369
Cl19 -0.00129 0.00003 -0.00105
Cl20 -0.00124 0.00210 0.00009
Cl21 0.00068 0.00044 0.00197
Cl22 -0.00227 -0.00023 -0.00323
Cl23 0.02155 -0.00003 0.01175
Cl24 -0.00177 0.00049 0.00352
Cl25 0.00262 -0.00007 -0.00033
Cl26 0.00108 0.00052 0.00136
Cl27 -0.00027 0.00099 0.00196
Cl28 0.01268 -0.01316 0.00862
Nb1 -0.00247 -0.00023 -0.00404
Nb2 0.09619 0.06295 0.04401
Nb3 0.00309 0.00142 -0.00025
Nb4 0.00013 -0.00122 -0.00655
Nb5 -0.00281 -0.00162 0.00409
Ag1 -0.00162 -0.00082 0.00024
Ag2 0.00124 -0.00031 0.00099
Ag3 0.00073 0.00205 -0.00146

Cl8 moved by -0.01500 -0.00002 -0.00002
Cl1 0.00004 0.00046 0.00189
Cl2 0.00337 -0.00680 -0.00119
Cl3 0.00114 0.00076 -0.00134
Cl4 0.00031 -0.00005 -0.00033
Cl5 0.00095 0.00031 -0.00030
Cl6 0.00096 -0.00147 0.00117
Cl7 -0.01890 -0.00844 0.01117
Cl8 0.14181 0.06069 0.05954
Cl9 0.00050 -0.00032 -0.00164
Cl10 -0.00034 -0.00058 0.00013
Cl11 -0.00119 0.00004 -0.00007
Cl12 0.00162 -0.00415 -0.00021
Cl13 0.00161 0.00043 -0.00118
Cl14 -0.00016 0.00242 -0.00056
Cl15 0.00126 0.00122 0.00005
Cl16 -0.00174 -0.00043 -0.00109
Cl17 0.00057 -0.00149 -0.00071
Cl18 -0.00080 -0.00032 0.00169
Cl19 -0.00064 0.00006 -0.00053
Cl20 -0.00090 0.00099 -0.00043
Cl21 0.00250 0.00152 0.00118
Cl22 0.00377 0.00033 0.00076
Cl23 -0.02028 0.00030 -0.01013
Cl24 0.00050 0.00405 -0.00816
Cl25 0.00119 -0.00047 -0.00220
Cl26 -0.00387 -0.00213 -0.00101
Cl27 -0.00012 0.00151 -0.00346
Cl28 -0.01443 0.00826 -0.00594
Nb1 0.00281 -0.00014 0.00661
Nb2 -0.09098 -0.05675 -0.04483
Nb3 -0.00867 -0.00507 -0.00074
Nb4 0.00045 0.00061 -0.00084
Nb5 -0.00251 0.00374 0.00057
Ag1 -0.00184 -0.00129 0.00159
Ag2 0.00109 0.00034 0.00145
Ag3 0.00093 0.00186 -0.00092

Cl8 moved by 0.00404 0.01444 0.00002
Cl1 0.00007 0.00079 0.00200
Cl2 0.00448 0.01437 0.00923
Cl3 0.00240 0.00238 -0.00462
Cl4 0.00074 0.00039 -0.00053
Cl5 0.00244 0.00105 0.00067
Cl6 0.00156 -0.00110 0.00217
Cl7 0.01203 0.00346 -0.00582
Cl8 -0.09980 -0.08169 -0.04641
Cl9 0.00038 -0.00097 0.00071
Cl10 0.00083 -0.00216 0.00023
Cl11 -0.00063 0.00083 -0.00006
Cl12 -0.00035 0.00026 0.00012
Cl13 0.00142 -0.00027 -0.00165
Cl14 -0.00115 0.00266 -0.00045
Cl15 0.00093 0.00156 0.00060
Cl16 -0.00217 -0.00064 0.00052
Cl17 0.00021 -0.00054 -0.00006
Cl18 -0.00139 -0.00056 0.00381
Cl19 -0.00113 0.00003 -0.00099
Cl20 -0.00121 0.00198 -0.00003
Cl21 0.00077 0.00046 0.00055
Cl22 -0.00197 0.00236 -0.00533
Cl23 0.01699 0.00471 0.01268
Cl24 -0.00136 -0.00138 -0.00015
Cl25 0.00224 -0.00019 -0.00084
Cl26 0.00046 0.00016 0.00108
Cl27 -0.00004 0.00115 0.00110
Cl28 -0.00398 -0.00383 -0.00195
Nb1 -0.00177 -0.00014 -0.00201
Nb2 0.07153 0.05755 0.03382
Nb3 -0.00037 -0.00024 0.00372
Nb4 0.00010 -0.00130 -0.00654
Nb5 -0.00259 -0.00232 0.00392
Ag1 -0.00165 -0.00061 0.00073
Ag2 0.00121 -0.00030 0.00110
Ag3 0.00079 0.00207 -0.00129

Cl8 moved by -0.00404 -0.01444 -0.00002
Cl1 0.00001 0.00035 0.00209
Cl2 -0.00526 -0.01596 -0.00728
Cl3 0.00125 0.00090 -0.00146
Cl4 0.00071 -0.00131 -0.00021
Cl5 0.00085 0.00026 -0.00026
Cl6 0.00096 -0.00147 0.00121
Cl7 -0.01467 -0.00390 0.00946
Cl8 0.09957 0.07865 0.04578
Cl9 0.00042 -0.00043 -0.00107
Cl10 -0.00027 -0.00067 0.00018
Cl11 -0.00108 0.00009 -0.00003
Cl12 0.00202 -0.00565 -0.00085
Cl13 0.00117 0.00044 -0.00036
Cl14 -0.00009 0.00175 -0.00052
Cl15 0.00123 0.00141 0.00008
Cl16 -0.00180 -0.00050 -0.00098
Cl17 0.00068 -0.00165 -0.00069
Cl18 -0.00079 -0.00029 0.00158
Cl19 -0.00079 0.00005 -0.00059
Cl20 -0.00093 0.00111 -0.00030
Cl21 0.00243 0.00152 0.00262
Cl22 0.00357 -0.00240 0.00305
Cl23 -0.01577 -0.00426 -0.01105
Cl24 0.00012 0.00595 -0.00457
Cl25 0.00158 -0.00034 -0.00168
Cl26 -0.00328 -0.00177 -0.00075
Cl27 -0.00036 0.00135 -0.00258
Cl28 0.00189 -0.00079 0.00444
Nb1 0.00214 -0.00022 0.00459
Nb2 -0.06807 -0.05472 -0.03633
Nb3 -0.00531 -0.00349 -0.00477
Nb4 0.00049 0.00071 -0.00085
Nb5 -0.00279 0.00462 0.00076
Ag1 -0.00181 -0.00150 0.00110
Ag2 0.00112 0.00033 0.00133
Ag3 0.00087 0.00185 -0.00109

Cl8 moved by 0.00004 0.00008 0.01500
Cl1 -0.00002 0.00050 0.00237
Cl2 0.00135 0.00687 0.00208
Cl3 0.00229 0.00209 -0.00405
Cl4 0.00108 -0.00138 -0.00015
Cl5 0.00210 0.00086 0.00049
Cl6 0.00152 -0.00108 0.00217
Cl7 -0.00636 -0.00371 -0.00319
Cl8 -0.05988 -0.03261 -0.06311
Cl9 0.00008 -0.00106 0.00140
Cl10 0.00048 -0.00170 0.00029
Cl11 -0.00066 0.00068 0.00007
Cl12 0.00016 -0.00109 -0.00004
Cl13 0.00109 -0.00035 -0.00108
Cl14 -0.00039 0.00163 -0.00072
Cl15 0.00085 0.00213 0.00077
Cl16 -0.00221 -0.00068 0.00051
Cl17 0.00038 -0.00083 -0.00010
Cl18 -0.00128 -0.00049 0.00333
Cl19 -0.00130 -0.00007 -0.00101
Cl20 -0.00119 0.00184 0.00003
Cl21 0.00205 -0.00006 0.00148
Cl22 -0.00033 -0.00238 -0.00106
Cl23 0.00544 0.00067 0.00974
Cl24 0.00665 -0.00115 0.01760
Cl25 0.00249 -0.00005 -0.00044
Cl26 -0.00032 -0.00015 0.00404
Cl27 -0.00020 0.00101 0.00158
Cl28 0.00402 -0.00616 0.00088
Nb1 -0.00132 -0.00032 -0.00299
Nb2 0.04773 0.03401 0.03000
Nb3 -0.00211 0.00306 0.00268
Nb4 0.00039 -0.00127 -0.00584
Nb5 -0.00280 0.00033 0.00322
Ag1 -0.00176 -0.00094 -0.00017
Ag2 0.00120 -0.00016 0.00086
Ag3 0.00079 0.00201 -0.00162

Cl8 moved by -0.00004 -0.00008 -0.01500
Cl1 0.00010 0.00065 0.00173
Cl2 -0.00227 -0.00890 -0.00047
Cl3 0.00135 0.00120 -0.00200
Cl4 0.00033 0.00052 -0.00058
Cl5 0.00118 0.00045 -0.00008
Cl6 0.00099 -0.00149 0.00120
Cl7 0.00352 0.00329 0.00700
Cl8 0.06232 0.03010 0.06491
Cl9 0.00072 -0.00033 -0.00179
Cl10 0.00007 -0.00113 0.00012
Cl11 -0.00106 0.00024 -0.00015
Cl12 0.00148 -0.00423 -0.00065
Cl13 0.00151 0.00052 -0.00096
Cl14 -0.00086 0.00279 -0.00025
Cl15 0.00131 0.00086 -0.00009
Cl16 -0.00176 -0.00045 -0.00098
Cl17 0.00050 -0.00136 -0.00066
Cl18 -0.00089 -0.00036 0.00203
Cl19 -0.00062 0.00015 -0.00057
Cl20 -0.00094 0.00124 -0.00037
Cl21 0.00114 0.00201 0.00165
Cl22 0.00185 0.00240 -0.00138
Cl23 -0.00455 -0.00037 -0.00818
Cl24 -0.00762 0.00566 -0.02153
Cl25 0.00131 -0.00049 -0.00210
Cl26 -0.00254 -0.00149 -0.00398
Cl27 -0.00021 0.00148 -0.00307
Cl28 -0.00603 0.00151 0.00156
Nb1 0.00180 0.00001 0.00561
Nb2 -0.04660 -0.03123 -0.03510
Nb3 -0.00350 -0.00672 -0.00359
Nb4 0.00021 0.00066 -0.00149
Nb5 -0.00253 0.00186 0.00140
Ag1 -0.00170 -0.00116 0.00200
Ag2 0.00113 0.00019 0.00158
Ag3 0.00087 0.00191 -0.00075

Cl9 moved by 0.01500 0.00002 0.00002
Cl1 0.00007 0.00100 0.00181
Cl2 -0.00042 -0.00106 0.00074
Cl3 0.00202 0.00186 -0.00346
Cl4 0.00070 -0.00047 -0.00055
Cl5 0.00232 0.00114 0.00056
Cl6 0.00180 -0.00087 0.00248
Cl7 -0.00084 -0.00010 0.00069
Cl8 0.00193 -0.00090 0.00062
Cl9 -0.08331 0.00021 0.02817
Cl10 0.00876 -0.00774 -0.01215
Cl11 -0.00077 0.00035 -0.00006
Cl12 0.00077 -0.00244 -0.00039
Cl13 0.00231 -0.00328 -0.00484
Cl14 -0.00023 0.00196 -0.00068
Cl15 0.00682 0.00372 0.00033
Cl16 -0.00155 0.00117 0.00073
Cl17 0.00035 -0.00057 -0.00018
Cl18 -0.00118 -0.00005 0.00252
Cl19 -0.00104 0.00000 -0.00090
Cl20 -0.00280 -0.00041 0.00194
Cl21 0.00292 0.00264 0.00406
Cl22 0.00070 0.00003 -0.00132
Cl23 0.00033 0.00016 0.00046
Cl24 0.00018 0.00225 -0.00483
Cl25 0.02131 0.00899 -0.00404
Cl26 -0.00290 -0.00143 0.00703
Cl27 0.00574 0.00315 -0.00472
Cl28 -0.00052 -0.00230 0.00069
Nb1 0.00435 0.00004 -0.00672
Nb2 -0.00108 0.00044 0.00041
Nb3 -0.00603 -0.00186 0.00166
Nb4 0.00095 -0.00347 -0.00509
Nb5 -0.00284 0.00069 0.00331
Ag1 0.03846 -0.00554 -0.00741
Ag2 0.00140 -0.00011 0.00080
Ag3 0.00130 0.00280 -0.00164

Cl9 moved by -0.01500 -0.00002 -0.00002
Cl1 0.00001 0.00014 0.00228
Cl2 -0.00050 -0.00102 0.00091
Cl3 0.00163 0.00143 -0.00262
Cl4 0.00072 -0.00041 -0.00017
Cl5 0.00097 0.00016 -0.00014
Cl6 0.00071 -0.00170 0.00091
Cl7 -0.00201 -0.00033 0.00306
Cl8 0.00212 -0.00091 0.00125
Cl9 0.08101 -0.00111 -0.02794
Cl10 -0.00832 0.00506 0.01284
Cl11 -0.00095 0.00058 -0.00002
Cl12 0.00086 -0.00286 -0.00030
Cl13 0.00028 0.00341 0.00277
Cl14 -0.00101 0.00246 -0.00029
Cl15 -0.00469 -0.00052 0.00024
Cl16 -0.00242 -0.00228 -0.00119
Cl17 0.00052 -0.00161 -0.00057
Cl18 -0.00099 -0.00079 0.00285
Cl19 -0.00088 0.00009 -0.00067
Cl20 0.00065 0.00356 -0.00232
Cl21 0.00026 -0.00067 -0.00090
Cl22 0.00083 0.00004 -0.00112
Cl23 0.00070 0.00014 0.00108
Cl24 -0.00136 0.00229 0.00025
Cl25 -0.01769 -0.00992 0.00176
Cl26 0.00005 -0.00018 -0.00671
Cl27 -0.00617 -0.00059 0.00313
Cl28 -0.00145 -0.00240 0.00183
Nb1 -0.00371 -0.00041 0.00933
Nb2 0.00067 0.00162 -0.00521
Nb3 0.00033 -0.00180 -0.00268
Nb4 -0.00035 0.00285 -0.00228
Nb5 -0.00250 0.00148 0.00132
Ag1 -0.03862 0.00293 0.00841
Ag2 0.00093 0.00013 0.00163
Ag3 0.00035 0.00112 -0.00073

Cl9 moved by 0.00404 0.01444 0.00002
Cl1 0.00025 0.00136 0.00173
Cl2 -0.00043 -0.00109 0.00075
Cl3 0.00214 0.00202 -0.00370
Cl4 0.00048 0.00004 -0.00039
Cl5 0.00278 0.00282 -0.00010
Cl6 0.00230 -0.00026 0.00273
Cl7 -0.00104 -0.00013 0.00103
Cl8 0.00164 -0.00107 0.00050
Cl9 -0.02084 -0.04168 0.03446
Cl10 -0.00183 -0.00477 0.00317
Cl11 -0.00090 0.00088 -0.00026
Cl12 0.00044 -0.00199 -0.00050
Cl13 0.00039 0.00178 0.00012
Cl14 -0.00060 0.00207 -0.00055
Cl15 0.00014 0.00711 -0.00076
Cl16 -0.00028 0.00328 0.00091
Cl17 -0.00018 0.00054 0.00012
Cl18 -0.00076 0.00023 0.00212
Cl19 -0.00095 0.00022 -0.00091
Cl20 -0.00324 0.01471 -0.00888
Cl21 0.00197 0.00154 0.00267
Cl22 0.00054 -0.00010 -0.00135
Cl23 0.00018 0.00007 0.00043
Cl24 -0.00003 0.00220 -0.00377
Cl25 0.01675 0.00679 -0.00564
Cl26 -0.00259 -0.00402 0.00281
Cl27 0.00385 0.00652 -0.00583
Cl28 -0.00073 -0.00238 0.00091
Nb1 0.00415 0.01417 -0.01947
Nb2 -0.00036 0.00102 0.00029
Nb3 -0.00274 -0.00064 0.00021
Nb4 0.00028 -0.00674 -0.00475
Nb5 -0.00262 -0.00077 0.00377
Ag1 -0.00033 -0.00311 0.00015
Ag2 0.00088 -0.00194 0.00029
Ag3 0.00128 0.00130 -0.00231

Cl9 moved by -0.00404 -0.01444 -0.00002
Cl1 -0.00018 -0.00022 0.00236
Cl2 -0.00049 -0.00099 0.00090
Cl3 0.00150 0.00127 -0.00237
Cl4 0.00095 -0.00092 -0.00033
Cl5 0.00053 -0.00143 0.00048
Cl6 0.00023 -0.00230 0.00066
Cl7 -0.00181 -0.00029 0.00271
Cl8 0.00241 -0.00074 0.00137
Cl9 0.02207 0.04046 -0.03577
Cl10 0.00245 0.00186 -0.00283
Cl11 -0.00081 0.00004 0.00017
Cl12 0.00119 -0.00331 -0.00019
Cl13 0.00224 -0.00166 -0.00217
Cl14 -0.00065 0.00234 -0.00042
Cl15 0.00201 -0.00409 0.00142
Cl16 -0.00360 -0.00425 -0.00134
Cl17 0.00105 -0.00271 -0.00086
Cl18 -0.00140 -0.00107 0.00324
Cl19 -0.00097 -0.00014 -0.00067
Cl20 0.00119 -0.01193 0.00881
Cl21 0.00120 0.00041 0.00044
Cl22 0.00098 0.00017 -0.00109
Cl23 0.00084 0.00022 0.00111
Cl24 -0.00115 0.00235 -0.00078
Cl25 -0.01328 -0.00743 0.00324
Cl26 -0.00026 0.00239 -0.00259
Cl27 -0.00423 -0.00407 0.00429
Cl28 -0.00124 -0.00231 0.00160
Nb1 -0.00390 -0.01431 0.02289
Nb2 -0.00004 0.00105 -0.00507
Nb3 -0.00289 -0.00299 -0.00125
Nb4 0.00030 0.00608 -0.00260
Nb5 -0.00272 0.00296 0.00086
Ag1 -0.00335 0.00097 0.00173
Ag2 0.00145 0.00196 0.00214
Ag3 0.00038 0.00264 -0.00008

Cl9 moved by 0.00004 0.00008 0.01500
Cl1 -0.00018 -0.00020 0.00227
Cl2 -0.00055 -0.00090 0.00105
Cl3 0.00122 0.00104 -0.00165
Cl4 0.00075 -0.00038 -0.00016
Cl5 -0.00034 -0.00176 -0.00043
Cl6 -0.00017 -0.00261 -0.00050
Cl7 -0.00293 -0.00062 0.00480
Cl8 0.00349 -0.00038 0.00253
Cl9 0.02930 0.02892 -0.10856
Cl10 -0.01306 0.00783 0.01015
Cl11 -0.00081 0.00024 0.00032
Cl12 0.00130 -0.00349 -0.00023
Cl13 -0.00066 0.00317 0.00384
Cl14 -0.00143 0.00340 0.00011
Cl15 0.00271 -0.00562 0.00035
Cl16 -0.00129 -0.00029 -0.00226
Cl17 0.00094 -0.00314 -0.00154
Cl18 -0.00122 -0.00103 0.00276
Cl19 -0.00073 0.00000 -0.00045
Cl20 0.00133 -0.01093 0.00186
Cl21 0.00409 0.00224 0.00379
Cl22 0.00216 0.00025 0.00001
Cl23 0.00142 0.00021 0.00181
Cl24 -0.00199 0.00159 0.00254
Cl25 -0.00944 -0.00637 -0.00530
Cl26 0.00469 -0.00040 0.01716
Cl27 -0.00849 -0.00480 0.01514
Cl28 -0.00199 -0.00322 0.00362
Nb1 -0.00327 -0.01417 0.06070
Nb2 -0.00009 0.00224 -0.01103
Nb3 -0.00181 -0.00334 -0.00888
Nb4 0.00052 0.00842 0.00239
Nb5 -0.00273 0.00259 -0.00022
Ag1 -0.00227 -0.00146 0.00092
Ag2 0.00124 0.00164 0.00271
Ag3 0.00031 0.00133 0.00039

Cl9 moved by -0.00004 -0.00008 -0.01500
Cl1 0.00026 0.00135 0.00181
Cl2 -0.00039 -0.00116 0.00061
Cl3 0.00243 0.00225 -0.00443
Cl4 0.00067 -0.00050 -0.00057
Cl5 0.00365 0.00312 0.00084
Cl6 0.00268 0.00003 0.00388
Cl7 0.00007 0.00019 -0.00104
Cl8 0.00058 -0.00141 -0.00065
Cl9 -0.02658 -0.02820 0.10292
Cl10 0.01331 -0.01045 -0.00956
Cl11 -0.00092 0.00068 -0.00041
Cl12 0.00034 -0.00182 -0.00047
Cl13 0.00325 -0.00301 -0.00584
Cl14 0.00019 0.00099 -0.00108
Cl15 -0.00055 0.00859 0.00036
Cl16 -0.00271 -0.00090 0.00181
Cl17 -0.00005 0.00094 0.00080
Cl18 -0.00096 0.00016 0.00264
Cl19 -0.00120 0.00008 -0.00113
Cl20 -0.00344 0.01386 -0.00224
Cl21 -0.00094 -0.00032 -0.00069
Cl22 -0.00064 -0.00018 -0.00245
Cl23 -0.00037 0.00009 -0.00026
Cl24 0.00084 0.00294 -0.00715
Cl25 0.01314 0.00587 0.00260
Cl26 -0.00726 -0.00120 -0.01628
Cl27 0.00797 0.00723 -0.01623
Cl28 0.00002 -0.00148 -0.00110
Nb1 0.00203 0.01177 -0.05366
Nb2 -0.00033 -0.00021 0.00618
Nb3 -0.00381 -0.00027 0.00781
Nb4 0.00005 -0.00895 -0.00985
Nb5 -0.00261 -0.00039 0.00489
Ag1 -0.00114 -0.00071 0.00093
Ag2 0.00109 -0.00160 -0.00026
Ag3 0.00133 0.00260 -0.00273

Cl10 moved by 0.01500 0.00002 0.00002
Cl1 -0.00041 -0.00074 0.00168
Cl2 -0.00051 -0.00085 0.00088
Cl3 0.00178 0.00149 -0.00319
Cl4 0.00161 -0.00057 0.00070
Cl5 0.00218 0.00080 0.00063
Cl6 0.00214 -0.00129 0.00220
Cl7 -0.00082 0.00003 -0.00007
Cl8 0.00265 -0.00051 0.00114
Cl9 0.00897 -0.00534 -0.01345
Cl10 -0.08474 0.04386 0.01072
Cl11 -0.00131 -0.00118 -0.00097
Cl12 0.00132 -0.00393 -0.00049
Cl13 0.00171 -0.00004 -0.00202
Cl14 -0.00039 0.00178 -0.00061
Cl15 0.00135 0.00093 0.00162
Cl16 0.00273 -0.00354 0.00158
Cl17 0.00086 -0.00205 -0.00025
Cl18 -0.00117 -0.00083 0.00344
Cl19 -0.00135 -0.00031 -0.00101
Cl20 0.00668 -0.00771 -0.00360
Cl21 0.00142 0.00090 0.00138
Cl22 0.00055 0.00001 -0.00146
Cl23 0.00060 0.00022 0.00074
Cl24 -0.00045 0.00265 -0.00281
Cl25 -0.00037 0.00486 -0.00050
Cl26 0.02257 -0.00411 0.00373
Cl27 -0.00311 -0.00080 0.00218
Cl28 -0.00097 -0.00203 0.00095
Nb1 0.03570 -0.04653 0.00278
Nb2 -0.00145 -0.00051 -0.00141
Nb3 -0.00310 -0.00154 0.00100
Nb4 -0.00087 0.00138 -0.00672
Nb5 -0.00206 0.00399 0.00367
Ag1 -0.00326 -0.00217 0.00056
Ag2 0.00163 0.00175 0.00111
Ag3 0.00988 0.02194 -0.00411

Cl10 moved by -0.01500 -0.00002 -0.00002
Cl1 0.00048 0.00189 0.00241
Cl2 -0.00042 -0.00122 0.00078
Cl3 0.00187 0.00180 -0.00290
Cl4 -0.00016 -0.00031 -0.00142
Cl5 0.00111 0.00052 -0.00022
Cl6 0.00039 -0.00127 0.00121
Cl7 -0.00204 -0.00046 0.00382
Cl8 0.00140 -0.00130 0.00073
Cl9 -0.00811 0.00385 0.01287
Cl10 0.08448 -0.04470 -0.01013
Cl11 -0.00039 0.00212 0.00087
Cl12 0.00032 -0.00138 -0.00021
Cl13 0.00088 0.00020 -0.00001
Cl14 -0.00086 0.00262 -0.00036
Cl15 0.00081 0.00209 -0.00093
Cl16 -0.00680 0.00252 -0.00212
Cl17 0.00002 -0.00012 -0.00050
Cl18 -0.00101 -0.00002 0.00194
Cl19 -0.00058 0.00039 -0.00057
Cl20 -0.00873 0.01082 0.00326
Cl21 0.00176 0.00106 0.00177
Cl22 0.00098 0.00006 -0.00098
Cl23 0.00044 0.00008 0.00081
Cl24 -0.00073 0.00189 -0.00174
Cl25 0.00422 -0.00536 -0.00200
Cl26 -0.02526 0.00213 -0.00319
Cl27 0.00266 0.00335 -0.00363
Cl28 -0.00101 -0.00266 0.00157
Nb1 -0.03465 0.04393 -0.00031
Nb2 0.00106 0.00256 -0.00342
Nb3 -0.00252 -0.00208 -0.00201
Nb4 0.00143 -0.00204 -0.00066
Nb5 -0.00331 -0.00177 0.00100
Ag1 -0.00020 0.00007 0.00129
Ag2 0.00070 -0.00172 0.00133
Ag3 -0.00823 -0.01755 0.00165

Cl10 moved by 0.00404 0.01444 0.00002
Cl1 0.00041 0.00064 -0.00066
Cl2 -0.00028 -0.00152 0.00071
Cl3 0.00200 0.00200 -0.00299
Cl4 0.00198 0.00463 0.00468
Cl5 0.00093 0.00070 -0.00047
Cl6 -0.00062 0.00277 -0.00154
Cl7 -0.00209 -0.00043 0.00282
Cl8 0.00139 -0.00132 0.00072
Cl9 -0.00352 -0.00348 0.00514
Cl10 0.01840 -0.12762 0.00111
Cl11 -0.00196 0.00711 0.00480
Cl12 0.00021 0.00022 -0.00029
Cl13 0.00094 0.00001 -0.00009
Cl14 -0.00091 0.00279 -0.00034
Cl15 0.00090 0.00103 -0.00059
Cl16 -0.00009 0.00300 -0.00473
Cl17 -0.00083 0.00140 0.00003
Cl18 -0.00068 -0.00014 0.00170
Cl19 -0.00002 0.00150 -0.00039
Cl20 -0.00647 0.01587 0.00437
Cl21 0.00210 0.00131 0.00213
Cl22 0.00112 0.00010 -0.00082
Cl23 0.00039 0.00003 0.00076
Cl24 -0.00069 0.00177 -0.00175
Cl25 0.00545 0.01677 0.00831
Cl26 -0.00254 -0.00459 -0.00273
Cl27 -0.00314 0.01357 -0.01019
Cl28 -0.00094 -0.00280 0.00170
Nb1 -0.02361 0.05256 -0.00313
Nb2 0.00096 0.00318 -0.00340
Nb3 -0.00313 -0.00237 -0.00264
Nb4 0.00191 -0.00315 0.00233
Nb5 -0.00471 -0.00899 0.00234
Ag1 -0.00129 0.00079 0.00035
Ag2 0.00162 -0.00317 0.00119
Ag3 0.01677 0.02583 -0.00844

Cl10 moved by -0.00404 -0.01444 -0.00002
Cl1 -0.00035 0.00047 0.00469
Cl2 -0.00065 -0.00056 0.00094
Cl3 0.00164 0.00128 -0.00308
Cl4 -0.00051 -0.00545 -0.00531
Cl5 0.00234 0.00061 0.00087
Cl6 0.00310 -0.00526 0.00483
Cl7 -0.00074 0.00001 0.00087
Cl8 0.00266 -0.00049 0.00115
Cl9 0.00424 0.00217 -0.00543
Cl10 -0.02166 0.12524 -0.00014
Cl11 0.00019 -0.00605 -0.00478
Cl12 0.00143 -0.00551 -0.00040
Cl13 0.00166 0.00016 -0.00192
Cl14 -0.00034 0.00162 -0.00063
Cl15 0.00127 0.00192 0.00129
Cl16 -0.00382 -0.00411 0.00422
Cl17 0.00171 -0.00360 -0.00078
Cl18 -0.00148 -0.00072 0.00367
Cl19 -0.00190 -0.00140 -0.00119
Cl20 0.00426 -0.01294 -0.00473
Cl21 0.00109 0.00065 0.00103
Cl22 0.00041 -0.00002 -0.00161
Cl23 0.00063 0.00027 0.00077
Cl24 -0.00049 0.00278 -0.00280
Cl25 -0.00175 -0.01785 -0.01119
Cl26 -0.00030 0.00308 0.00308
Cl27 0.00285 -0.01137 0.00904
Cl28 -0.00104 -0.00188 0.00082
Nb1 0.02654 -0.05526 0.00550
Nb2 -0.00138 -0.00113 -0.00137
Nb3 -0.00249 -0.00127 0.00161
Nb4 -0.00132 0.00261 -0.00967
Nb5 -0.00068 0.01111 0.00234
Ag1 -0.00216 -0.00291 0.00145
Ag2 0.00072 0.00321 0.00125
Ag3 -0.01365 -0.01940 0.00561

Cl10 moved by 0.00004 0.00008 0.01500
Cl1 0.00033 0.00091 0.00194
Cl2 -0.00050 -0.00096 0.00084
Cl3 0.00166 0.00153 -0.00272
Cl4 0.00136 0.00068 0.00092
Cl5 0.00171 0.00062 0.00008
Cl6 0.00175 -0.00223 0.00223
Cl7 -0.00280 -0.00066 0.00701
Cl8 0.00210 -0.00090 0.00101
Cl9 -0.01198 0.00581 0.00960
Cl10 0.01096 -0.00437 -0.03160
Cl11 -0.00123 0.00179 0.00076
Cl12 0.00092 -0.00248 -0.00028
Cl13 0.00081 0.00027 0.00018
Cl14 -0.00076 0.00242 -0.00038
Cl15 0.00206 -0.00022 0.00289
Cl16 -0.00148 -0.00154 -0.00029
Cl17 0.00057 -0.00126 -0.00035
Cl18 -0.00113 -0.00074 0.00290
Cl19 -0.00090 0.00025 -0.00065
Cl20 -0.00018 -0.00013 0.00242
Cl21 0.00184 0.00108 0.00183
Cl22 0.00107 0.00007 -0.00091
Cl23 0.00083 0.00018 0.00103
Cl24 -0.00082 0.00179 -0.00135
Cl25 0.00206 0.00752 -0.00102
Cl26 0.00164 -0.00425 -0.00163
Cl27 0.00214 -0.00828 0.00118
Cl28 -0.00114 -0.00270 0.00181
Nb1 -0.00434 0.00776 0.01057
Nb2 -0.00015 0.00166 -0.00438
Nb3 -0.00263 -0.00175 -0.00273
Nb4 -0.00071 0.00134 -0.00318
Nb5 -0.00256 0.00014 0.00167
Ag1 0.00002 -0.00103 0.00122
Ag2 0.00110 0.00012 0.00184
Ag3 -0.00163 -0.00242 -0.00246

Cl10 moved by -0.00004 -0.00008 -0.01500
Cl1 -0.00025 0.00025 0.00214
Cl2 -0.00043 -0.00112 0.00081
Cl3 0.00198 0.00176 -0.00336
Cl4 0.00008 -0.00152 -0.00163
Cl5 0.00157 0.00069 0.00033
Cl6 0.00075 -0.00033 0.00115
Cl7 -0.00012 0.00024 -0.00300
Cl8 0.00195 -0.00091 0.00085
Cl9 0.01307 -0.00736 -0.01014
Cl10 -0.00997 0.00131 0.03185
Cl11 -0.00049 -0.00083 -0.00085
Cl12 0.00070 -0.00280 -0.00041
Cl13 0.00178 -0.00011 -0.00220
Cl14 -0.00049 0.00199 -0.00059
Cl15 0.00006 0.00327 -0.00237
Cl16 -0.00248 0.00041 -0.00017
Cl17 0.00030 -0.00091 -0.00040
Cl18 -0.00104 -0.00010 0.00247
Cl19 -0.00103 -0.00016 -0.00092
Cl20 -0.00205 0.00342 -0.00271
Cl21 0.00135 0.00088 0.00133
Cl22 0.00046 0.00000 -0.00153
Cl23 0.00020 0.00011 0.00051
Cl24 -0.00037 0.00274 -0.00318
Cl25 0.00178 -0.00809 -0.00144
Cl26 -0.00451 0.00262 0.00183
Cl27 -0.00251 0.01060 -0.00261
Cl28 -0.00084 -0.00199 0.00071
Nb1 0.00439 -0.00757 -0.00787
Nb2 -0.00024 0.00042 -0.00043
Nb3 -0.00300 -0.00187 0.00169
Nb4 0.00132 -0.00199 -0.00417
Nb5 -0.00278 0.00200 0.00297
Ag1 -0.00352 -0.00108 0.00057
Ag2 0.00122 -0.00011 0.00060
Ag3 0.00316 0.00614 0.00018

Cl11 moved by 0.01500 0.00002 0.00002
Cl1 0.02160 0.01022 -0.00955
Cl2 -0.00020 -0.00186 0.00081
Cl3 0.00166 0.00171 0.00477
Cl4 0.02838 -0.01170 0.00418
Cl5 0.00214 0.00073 0.00107
Cl6 0.00087 -0.00040 0.00317
Cl7 -0.00082 -0.00012 0.00102
Cl8 0.00235 -0.00076 0.00114
Cl9 0.00049 -0.00077 -0.00012
Cl10 -0.00020 -0.00235 -0.00015
Cl11 -0.09832 -0.01336 -0.03837
Cl12 -0.00046 0.00282 0.00043
Cl13 0.00103 0.00006 -0.00038
Cl14 -0.00086 0.00276 -0.00035
Cl15 0.00085 0.00186 0.00052
Cl16 -0.00039 0.00125 0.00445
Cl17 0.00058 -0.00188 -0.00101
Cl18 -0.00140 -0.00082 0.00422
Cl19 0.01681 0.00310 0.00208
Cl20 0.00011 -0.00025 0.00037
Cl21 0.00189 0.00127 0.00195
Cl22 0.00137 0.00021 -0.00078
Cl23 0.00060 0.00015 0.00080
Cl24 -0.00068 0.00247 -0.00209
Cl25 0.00217 -0.00007 -0.00124
Cl26 -0.00177 -0.00104 -0.00013
Cl27 0.00039 0.00190 -0.00206
Cl28 -0.00110 -0.00218 0.00150
Nb1 -0.00100 0.00017 0.00330
Nb2 -0.00159 0.00141 -0.00153
Nb3 -0.00304 -0.00280 -0.00248
Nb4 -0.00008 0.00092 -0.00904
Nb5 0.02296 0.01724 0.03105
Ag1 -0.00164 -0.00139 0.00068
Ag2 0.00061 -0.00681 0.00929
Ag3 0.00670 -0.00169 -0.00752

Cl11 moved by -0.01500 -0.00002 -0.00002
Cl1 -0.02126 -0.00883 0.01343
Cl2 -0.00072 -0.00023 0.00083
Cl3 0.00190 0.00155 -0.01078
Cl4 -0.02642 0.01043 -0.00470
Cl5 0.00115 0.00059 -0.00066
Cl6 0.00166 -0.00215 0.00029
Cl7 -0.00203 -0.00028 0.00269
Cl8 0.00170 -0.00104 0.00074
Cl9 0.00031 -0.00063 -0.00023
Cl10 0.00072 -0.00041 0.00057
Cl11 0.09343 0.01267 0.03689
Cl12 0.00200 -0.00808 -0.00115
Cl13 0.00156 0.00010 -0.00163
Cl14 -0.00039 0.00166 -0.00062
Cl15 0.00131 0.00113 0.00016
Cl16 -0.00358 -0.00242 -0.00498
Cl17 0.00031 -0.00031 0.00027
Cl18 -0.00078 -0.00003 0.00117
Cl19 -0.01854 -0.00303 -0.00367
Cl20 -0.00225 0.00331 -0.00071
Cl21 0.00130 0.00069 0.00121
Cl22 0.00017 -0.00014 -0.00165
Cl23 0.00043 0.00015 0.00074
Cl24 -0.00050 0.00208 -0.00245
Cl25 0.00166 -0.00045 -0.00128
Cl26 -0.00108 -0.00058 0.00042
Cl27 -0.00078 0.00061 0.00059
Cl28 -0.00088 -0.00251 0.00103
Nb1 0.00145 -0.00056 -0.00069
Nb2 0.00117 0.00066 -0.00326
Nb3 -0.00258 -0.00084 0.00142
Nb4 0.00062 -0.00156 0.00161
Nb5 -0.02604 -0.01346 -0.02429
Ag1 -0.00182 -0.00072 0.00114
Ag2 0.00165 0.00717 -0.00728
Ag3 -0.00484 0.00547 0.00485

Cl11 moved by 0.00404 0.01444 0.00002
Cl1 0.01342 0.00532 -0.00706
Cl2 -0.00018 -0.00167 0.00088
Cl3 0.00156 -0.00137 0.00164
Cl4 0.00060 -0.00610 -0.00436
Cl5 0.00196 0.00075 0.00075
Cl6 0.00194 -0.00178 0.00238
Cl7 -0.00046 0.00246 -0.00131
Cl8 0.00252 -0.00061 0.00120
Cl9 0.00031 -0.00027 -0.00038
Cl10 -0.00143 0.00529 0.00132
Cl11 -0.03991 -0.05915 -0.00689
Cl12 0.00718 0.01170 0.00702
Cl13 0.00111 0.00012 -0.00046
Cl14 -0.00080 0.00263 -0.00037
Cl15 0.00091 0.00184 0.00044
Cl16 -0.00011 -0.00024 0.00198
Cl17 0.00067 -0.00119 0.00006
Cl18 -0.00136 -0.00064 0.00372
Cl19 0.00905 0.00553 0.00278
Cl20 -0.00071 0.00537 -0.00066
Cl21 0.00187 0.00127 0.00194
Cl22 0.00146 0.00027 -0.00081
Cl23 0.00043 0.00020 0.00070
Cl24 -0.00068 0.00274 -0.00229
Cl25 0.00205 0.00040 -0.00105
Cl26 -0.00179 -0.00074 0.00000
Cl27 0.00024 0.00205 -0.00214
Cl28 -0.00123 -0.00177 0.00148
Nb1 0.00235 -0.00582 0.00243
Nb2 -0.00182 0.00024 -0.00048
Nb3 -0.00319 -0.00287 -0.00242
Nb4 0.00036 -0.00025 -0.00702
Nb5 0.01311 0.02622 0.02096
Ag1 -0.00173 -0.00134 0.00076
Ag2 -0.00975 0.01020 -0.01238
Ag3 0.00203 0.00121 -0.00236

Cl11 moved by -0.00404 -0.01444 -0.00002
Cl1 -0.01302 -0.00412 0.01096
Cl2 -0.00075 -0.00038 0.00077
Cl3 0.00205 0.00463 -0.00777
Cl4 0.00064 0.00530 0.00360
Cl5 0.00133 0.00058 -0.00034
Cl6 0.00058 -0.00077 0.00105
Cl7 -0.00241 -0.00301 0.00518
Cl8 0.00152 -0.00119 0.00067
Cl9 0.00049 -0.00113 0.00002
Cl10 0.00202 -0.00824 -0.00096
Cl11 0.03675 0.05951 0.00596
Cl12 -0.00537 -0.01646 -0.00743
Cl13 0.00148 0.00004 -0.00155
Cl14 -0.00045 0.00177 -0.00060
Cl15 0.00125 0.00115 0.00025
Cl16 -0.00387 -0.00088 -0.00248
Cl17 0.00021 -0.00099 -0.00080
Cl18 -0.00081 -0.00022 0.00167
Cl19 -0.01091 -0.00534 -0.00437
Cl20 -0.00140 -0.00230 0.00030
Cl21 0.00132 0.00069 0.00121
Cl22 0.00007 -0.00020 -0.00163
Cl23 0.00060 0.00010 0.00085
Cl24 -0.00051 0.00179 -0.00225
Cl25 0.00176 -0.00094 -0.00147
Cl26 -0.00104 -0.00089 0.00029
Cl27 -0.00064 0.00045 0.00069
Cl28 -0.00075 -0.00293 0.00106
Nb1 -0.00197 0.00557 0.00017
Nb2 0.00145 0.00179 -0.00438
Nb3 -0.00243 -0.00074 0.00137
Nb4 0.00020 -0.00041 -0.00039
Nb5 -0.01710 -0.02394 -0.01528
Ag1 -0.00173 -0.00077 0.00107
Ag2 0.01183 -0.01024 0.01455
Ag3 -0.00039 0.00272 0.00003

Cl11 moved by 0.00004 0.00008 0.01500
Cl1 -0.00224 -0.00389 -0.00378
Cl2 -0.00029 -0.00137 0.00062
Cl3 0.01062 0.00339 0.01564
Cl4 0.00870 -0.00639 -0.00540
Cl5 0.00264 0.00090 0.00140
Cl6 0.00237 -0.00090 0.00950
Cl7 -0.00143 -0.00172 0.00310
Cl8 0.00205 -0.00092 0.00105
Cl9 0.00038 -0.00092 0.00019
Cl10 -0.00066 0.00381 0.00099
Cl11 -0.03894 0.00338 -0.06980
Cl12 0.00328 0.00648 0.00001
Cl13 0.00070 0.00003 0.00030
Cl14 -0.00109 0.00315 -0.00026
Cl15 0.00086 0.00217 0.00060
Cl16 0.00165 0.00191 0.00410
Cl17 0.00094 -0.00189 -0.00092
Cl18 -0.00140 -0.00095 0.00523
Cl19 0.00757 0.00383 0.00601
Cl20 -0.00023 -0.00171 0.00065
Cl21 0.00216 0.00150 0.00233
Cl22 0.00169 0.00022 -0.00055
Cl23 0.00077 0.00020 0.00095
Cl24 -0.00080 0.00232 -0.00172
Cl25 0.00226 0.00015 -0.00094
Cl26 -0.00233 -0.00116 -0.00042
Cl27 0.00052 0.00196 -0.00250
Cl28 -0.00123 -0.00251 0.00199
Nb1 0.00025 -0.00092 0.00352
Nb2 -0.00034 0.00169 -0.00330
Nb3 -0.00292 -0.00316 -0.00437
Nb4 -0.00277 -0.00035 -0.01099
Nb5 -0.00150 0.00619 0.02458
Ag1 -0.00169 -0.00143 0.00026
Ag2 0.01320 -0.01701 0.01810
Ag3 -0.00274 0.00394 0.00383

Cl11 moved by -0.00004 -0.00008 -0.01500
Cl1 0.00228 0.00507 0.00793
Cl2 -0.00064 -0.00071 0.00102
Cl3 -0.00666 -0.00004 -0.02102
Cl4 -0.00731 0.00552 0.00458
Cl5 0.00064 0.00041 -0.00100
Cl6 0.00013 -0.00166 -0.00631
Cl7 -0.00142 0.00126 0.00064
Cl8 0.00200 -0.00088 0.00082
Cl9 0.00042 -0.00049 -0.00054
Cl10 0.00122 -0.00673 -0.00058
Cl11 0.03677 -0.00387 0.07025
Cl12 -0.00164 -0.01168 -0.00076
Cl13 0.00189 0.00014 -0.00233
Cl14 -0.00017 0.00127 -0.00070
Cl15 0.00130 0.00082 0.00009
Cl16 -0.00572 -0.00312 -0.00463
Cl17 -0.00007 -0.00027 0.00019
Cl18 -0.00078 0.00010 0.00014
Cl19 -0.00952 -0.00372 -0.00744
Cl20 -0.00190 0.00483 -0.00101
Cl21 0.00103 0.00046 0.00082
Cl22 -0.00016 -0.00015 -0.00189
Cl23 0.00026 0.00010 0.00059
Cl24 -0.00039 0.00223 -0.00283
Cl25 0.00155 -0.00069 -0.00159
Cl26 -0.00049 -0.00046 0.00071
Cl27 -0.00092 0.00053 0.00107
Cl28 -0.00075 -0.00218 0.00052
Nb1 0.00015 0.00064 -0.00096
Nb2 -0.00007 0.00036 -0.00147
Nb3 -0.00270 -0.00049 0.00335
Nb4 0.00343 -0.00027 0.00363
Nb5 -0.00296 -0.00358 -0.01982
Ag1 -0.00177 -0.00067 0.00156
Ag2 -0.01173 0.01805 -0.01664
Ag3 0.00468 -0.00014 -0.00640

Cl12 moved by 0.01500 0.00002 0.00002
Cl1 0.00617 -0.00543 -0.01128
Cl2 0.00003 -0.00226 0.00048
Cl3 -0.00198 0.00137 -0.00110
Cl4 0.00796 -0.00878 -0.00503
Cl5 0.00146 0.00058 0.00004
Cl6 0.00103 -0.00136 0.00150
Cl7 -0.00161 -0.00041 0.00220
Cl8 0.00122 -0.00189 0.00029
Cl9 0.00036 -0.00108 0.00030
Cl10 0.00078 -0.00217 0.00032
Cl11 -0.00207 0.00735 0.00240
Cl12 -0.06736 0.07537 0.00228
Cl13 0.00131 0.00006 -0.00155
Cl14 -0.00110 0.00301 -0.00054
Cl15 0.00142 0.00096 0.00015
Cl16 -0.00133 -0.00070 -0.00133
Cl17 0.00042 -0.00105 -0.00058
Cl18 -0.00095 -0.00048 0.00247
Cl19 0.01790 -0.00599 0.00428
Cl20 -0.00056 0.00075 0.00066
Cl21 0.00146 0.00088 0.00124
Cl22 -0.00016 -0.00050 -0.00333
Cl23 0.00025 -0.00020 0.00058
Cl24 -0.00057 0.00201 -0.00228
Cl25 0.00212 -0.00018 -0.00108
Cl26 -0.00138 -0.00099 0.00017
Cl27 0.00162 -0.00075 0.00173
Cl28 0.00001 -0.00233 0.00159
Nb1 0.00006 0.00236 -0.00105
Nb2 0.00049 0.00429 -0.00182
Nb3 -0.00124 -0.00233 0.00153
Nb4 -0.00003 0.00002 -0.00234
Nb5 0.03425 -0.06131 0.00751
Ag1 -0.00166 -0.00082 0.00092
Ag2 0.00003 -0.00070 0.00097
Ag3 0.00167 0.00268 -0.00028

Cl12 moved by -0.01500 -0.00002 -0.00002
Cl1 -0.00610 0.00650 0.01522
Cl2 -0.00095 0.00018 0.00117
Cl3 0.00560 0.00201 -0.00501
Cl4 -0.00646 0.00799 0.00433
Cl5 0.00183 0.00074 0.00037
Cl6 0.00148 -0.00120 0.00189
Cl7 -0.00124 -0.00001 0.00154
Cl8 0.00285 0.00010 0.00159
Cl9 0.00044 -0.00032 -0.00066
Cl10 -0.00023 -0.00064 0.00009
Cl11 0.00039 -0.00642 -0.00249
Cl12 0.06865 -0.07835 -0.00294
Cl13 0.00129 0.00010 -0.00047
Cl14 -0.00015 0.00139 -0.00043
Cl15 0.00073 0.00202 0.00053
Cl16 -0.00264 -0.00044 0.00087
Cl17 0.00047 -0.00114 -0.00016
Cl18 -0.00122 -0.00038 0.00292
Cl19 -0.01959 0.00571 -0.00567
Cl20 -0.00159 0.00236 -0.00100
Cl21 0.00172 0.00108 0.00191
Cl22 0.00172 0.00058 0.00091
Cl23 0.00078 0.00050 0.00096
Cl24 -0.00061 0.00253 -0.00228
Cl25 0.00169 -0.00035 -0.00145
Cl26 -0.00145 -0.00062 0.00012
Cl27 -0.00206 0.00333 -0.00322
Cl28 -0.00196 -0.00235 0.00094
Nb1 0.00036 -0.00271 0.00361
Nb2 -0.00092 -0.00224 -0.00299
Nb3 -0.00442 -0.00131 -0.00255
Nb4 0.00062 -0.00063 -0.00504
Nb5 -0.03953 0.06128 -0.00290
Ag1 -0.00180 -0.00129 0.00091
Ag2 0.00231 0.00074 0.00147
Ag3 -0.00001 0.00124 -0.00210

Cl12 moved by 0.00404 0.01444 0.00002
Cl1 -0.00408 -0.00134 0.00837
Cl2 -0.00112 0.00093 0.00135
Cl3 0.00081 0.01299 -0.01309
Cl4 -0.00231 0.01395 0.00591
Cl5 0.00189 0.00076 0.00048
Cl6 0.00143 -0.00109 0.00214
Cl7 -0.00086 -0.00008 0.00085
Cl8 0.00328 0.00141 0.00228
Cl9 0.00059 -0.00020 -0.00086
Cl10 -0.00082 0.00158 0.00037
Cl11 0.00396 0.01474 0.00916
Cl12 0.05481 -0.14365 -0.00234
Cl13 0.00124 0.00016 -0.00004
Cl14 0.00010 0.00113 -0.00050
Cl15 0.00069 0.00222 0.00052
Cl16 -0.00216 -0.00058 0.00087
Cl17 0.00057 -0.00128 -0.00014
Cl18 -0.00119 -0.00035 0.00301
Cl19 -0.00606 -0.00445 -0.00389
Cl20 -0.00161 0.00212 -0.00073
Cl21 0.00196 0.00123 0.00230
Cl22 0.00257 0.00072 0.00054
Cl23 0.00114 0.00100 0.00118
Cl24 -0.00060 0.00293 -0.00242
Cl25 0.00159 0.00000 -0.00145
Cl26 -0.00137 -0.00021 -0.00007
Cl27 0.00129 0.00344 -0.00476
Cl28 -0.00098 -0.00060 0.00331
Nb1 0.00031 -0.00578 0.00606
Nb2 -0.00198 -0.00527 -0.00275
Nb3 -0.00520 -0.00119 -0.00445
Nb4 0.00040 -0.00070 -0.00552
Nb5 -0.04858 0.10413 -0.00375
Ag1 -0.00179 -0.00149 0.00086
Ag2 0.00123 0.00143 0.00052
Ag3 0.00086 0.00138 -0.00330

Cl12 moved by -0.00404 -0.01444 -0.00002
Cl1 0.00409 0.00259 -0.00418
Cl2 0.00019 -0.00299 0.00031
Cl3 0.00289 -0.00993 0.00727
Cl4 0.00367 -0.01501 -0.00668
Cl5 0.00140 0.00056 -0.00007
Cl6 0.00109 -0.00147 0.00125
Cl7 -0.00199 -0.00035 0.00289
Cl8 0.00079 -0.00314 -0.00036
Cl9 0.00021 -0.00120 0.00050
Cl10 0.00137 -0.00442 0.00004
Cl11 -0.00580 -0.01419 -0.00949
Cl12 -0.05705 0.14388 0.00166
Cl13 0.00135 0.00000 -0.00198
Cl14 -0.00135 0.00326 -0.00047
Cl15 0.00146 0.00077 0.00016
Cl16 -0.00182 -0.00055 -0.00132
Cl17 0.00031 -0.00091 -0.00060
Cl18 -0.00098 -0.00050 0.00238
Cl19 0.00412 0.00467 0.00236
Cl20 -0.00051 0.00093 0.00040
Cl21 0.00123 0.00072 0.00086
Cl22 -0.00106 -0.00066 -0.00303
Cl23 -0.00010 -0.00069 0.00037
Cl24 -0.00058 0.00161 -0.00213
Cl25 0.00222 -0.00054 -0.00109
Cl26 -0.00148 -0.00141 0.00033
Cl27 -0.00163 -0.00092 0.00327
Cl28 -0.00099 -0.00407 -0.00072
Nb1 0.00008 0.00549 -0.00342
Nb2 0.00156 0.00727 -0.00209
Nb3 -0.00038 -0.00238 0.00342
Nb4 0.00019 0.00007 -0.00188
Nb5 0.04728 -0.10702 0.00826
Ag1 -0.00167 -0.00062 0.00097
Ag2 0.00110 -0.00141 0.00189
Ag3 0.00079 0.00252 0.00093

Cl12 moved by 0.00004 0.00008 0.01500
Cl1 -0.01128 0.00982 0.01376
Cl2 -0.00033 -0.00127 0.00075
Cl3 0.00363 -0.00892 -0.00022
Cl4 0.00247 -0.00455 0.00213
Cl5 0.00190 0.00078 0.00043
Cl6 0.00146 -0.00125 0.00196
Cl7 -0.00138 -0.00026 0.00183
Cl8 0.00190 -0.00034 0.00125
Cl9 0.00035 -0.00084 -0.00006
Cl10 0.00013 -0.00130 0.00027
Cl11 -0.00005 0.00781 0.00038
Cl12 0.00389 -0.00646 -0.03393
Cl13 0.00114 0.00004 -0.00032
Cl14 -0.00076 0.00229 -0.00063
Cl15 0.00085 0.00179 0.00059
Cl16 -0.00245 -0.00034 0.00089
Cl17 0.00036 -0.00092 -0.00003
Cl18 -0.00143 -0.00058 0.00337
Cl19 0.00329 -0.00331 -0.00205
Cl20 0.00006 0.00029 0.00217
Cl21 0.00180 0.00117 0.00198
Cl22 0.00045 0.00040 0.00282
Cl23 0.00051 0.00013 0.00084
Cl24 -0.00068 0.00222 -0.00217
Cl25 0.00198 -0.00026 -0.00131
Cl26 -0.00183 -0.00099 -0.00015
Cl27 0.00006 0.00102 -0.00085
Cl28 -0.00039 -0.00194 0.00241
Nb1 0.00054 0.00045 0.00283
Nb2 -0.00033 0.00136 -0.00245
Nb3 -0.00323 -0.00204 -0.00210
Nb4 0.00075 -0.00051 -0.00595
Nb5 -0.00446 0.00650 0.01135
Ag1 -0.00174 -0.00118 0.00063
Ag2 0.00211 -0.00012 0.00083
Ag3 0.00074 0.00129 -0.00125

Cl12 moved by -0.00004 -0.00008 -0.01500
Cl1 0.01165 -0.00888 -0.00989
Cl2 -0.00060 -0.00079 0.00090
Cl3 0.00003 0.01198 -0.00582
Cl4 -0.00111 0.00387 -0.00273
Cl5 0.00139 0.00054 -0.00001
Cl6 0.00105 -0.00131 0.00143
Cl7 -0.00147 -0.00016 0.00191
Cl8 0.00216 -0.00144 0.00063
Cl9 0.00044 -0.00056 -0.00029
Cl10 0.00042 -0.00151 0.00014
Cl11 -0.00166 -0.00692 -0.00041
Cl12 -0.00184 0.00038 0.03334
Cl13 0.00145 0.00012 -0.00169
Cl14 -0.00048 0.00210 -0.00034
Cl15 0.00131 0.00120 0.00009
Cl16 -0.00152 -0.00080 -0.00135
Cl17 0.00053 -0.00127 -0.00072
Cl18 -0.00074 -0.00027 0.00201
Cl19 -0.00525 0.00338 0.00038
Cl20 -0.00226 0.00285 -0.00267
Cl21 0.00139 0.00079 0.00119
Cl22 0.00104 -0.00030 -0.00506
Cl23 0.00051 0.00017 0.00070
Cl24 -0.00051 0.00232 -0.00238
Cl25 0.00183 -0.00027 -0.00121
Cl26 -0.00099 -0.00063 0.00044
Cl27 -0.00043 0.00148 -0.00060
Cl28 -0.00156 -0.00272 0.00015
Nb1 -0.00012 -0.00082 -0.00028
Nb2 -0.00009 0.00066 -0.00236
Nb3 -0.00241 -0.00158 0.00107
Nb4 -0.00017 -0.00010 -0.00143
Nb5 -0.00142 -0.00337 -0.00676
Ag1 -0.00172 -0.00092 0.00119
Ag2 0.00020 0.00015 0.00160
Ag3 0.00092 0.00263 -0.00115

Cl13 moved by 0.01500 0.00002 0.00002
Cl1 0.00022 0.00076 0.00113
Cl2 -0.00105 -0.00019 0.00108
Cl3 0.00211 0.00187 -0.00384
Cl4 0.00068 -0.00057 -0.00070
Cl5 0.00242 0.00103 0.00068
Cl6 0.00188 -0.00052 0.00174
Cl7 -0.00131 0.00034 0.00136
Cl8 0.00171 -0.00068 0.00072
Cl9 0.00142 -0.00193 -0.00211
Cl10 0.00069 -0.00190 -0.00028
Cl11 -0.00112 0.00035 -0.00064
Cl12 0.00082 -0.00271 -0.00050
Cl13 -0.07279 -0.02350 0.07982
Cl14 0.00344 -0.00258 -0.00607
Cl15 0.00101 0.00231 0.00041
Cl16 -0.00183 -0.00042 -0.00037
Cl17 0.00162 0.00048 -0.00049
Cl18 -0.00074 0.00018 0.00309
Cl19 -0.00173 -0.00027 -0.00148
Cl20 -0.00050 0.00085 -0.00156
Cl21 0.02202 0.01177 -0.00363
Cl22 -0.00294 -0.00037 0.00599
Cl23 0.00018 0.00065 0.00062
Cl24 -0.00260 0.00294 -0.00075
Cl25 0.00217 -0.00038 -0.00062
Cl26 -0.00187 -0.00110 -0.00014
Cl27 0.00041 0.00152 -0.00191
Cl28 0.00299 0.00379 -0.00535
Nb1 -0.00062 0.00096 0.00472
Nb2 0.00217 -0.00307 -0.00248
Nb3 0.04232 0.00796 -0.07088
Nb4 -0.00079 -0.00244 -0.00530
Nb5 -0.00209 0.00128 0.00504
Ag1 -0.00026 0.00183 0.00146
Ag2 0.00098 -0.00022 0.00180
Ag3 0.00097 0.00200 -0.00056

Cl13 moved by -0.01500 -0.00002 -0.00002
Cl1 -0.00014 0.00038 0.00296
Cl2 0.00012 -0.00189 0.00057
Cl3 0.00153 0.00142 -0.00224
Cl4 0.00074 -0.00031 -0.00002
Cl5 0.00087 0.00029 -0.00027
Cl6 0.00062 -0.00204 0.00164
Cl7 -0.00154 -0.00078 0.00239
Cl8 0.00234 -0.00112 0.00115
Cl9 -0.00060 0.00054 0.00177
Cl10 -0.00014 -0.00093 0.00069
Cl11 -0.00060 0.00058 0.00055
Cl12 0.00081 -0.00259 -0.00019
Cl13 0.07499 0.02301 -0.07951
Cl14 -0.00466 0.00693 0.00501
Cl15 0.00115 0.00066 0.00027
Cl16 -0.00214 -0.00072 -0.00009
Cl17 -0.00077 -0.00272 -0.00023
Cl18 -0.00144 -0.00105 0.00231
Cl19 -0.00020 0.00035 -0.00009
Cl20 -0.00166 0.00226 0.00122
Cl21 -0.01847 -0.00943 0.00654
Cl22 0.00450 0.00044 -0.00843
Cl23 0.00084 -0.00035 0.00091
Cl24 0.00140 0.00155 -0.00375
Cl25 0.00165 -0.00016 -0.00188
Cl26 -0.00096 -0.00052 0.00043
Cl27 -0.00082 0.00098 0.00049
Cl28 -0.00492 -0.00852 0.00793
Nb1 0.00109 -0.00130 -0.00217
Nb2 -0.00257 0.00516 -0.00233
Nb3 -0.04800 -0.01116 0.06768
Nb4 0.00140 0.00184 -0.00208
Nb5 -0.00325 0.00090 -0.00040
Ag1 -0.00322 -0.00391 0.00037
Ag2 0.00135 0.00025 0.00064
Ag3 0.00069 0.00193 -0.00182

Cl13 moved by 0.00404 0.01444 0.00002
Cl1 0.00016 0.00070 0.00168
Cl2 -0.00075 -0.00049 0.00076
Cl3 0.00196 0.00175 -0.00345
Cl4 0.00065 -0.00033 -0.00048
Cl5 0.00226 0.00097 0.00047
Cl6 0.00152 0.00135 0.00039
Cl7 -0.00079 -0.00019 0.00084
Cl8 0.00161 -0.00111 0.00046
Cl9 -0.00261 0.00163 0.00232
Cl10 0.00027 -0.00159 0.00026
Cl11 -0.00095 0.00048 -0.00026
Cl12 0.00079 -0.00257 -0.00042
Cl13 -0.04099 -0.04062 0.05144
Cl14 -0.00290 -0.00149 0.00396
Cl15 0.00069 0.00195 0.00051
Cl16 -0.00186 -0.00039 -0.00050
Cl17 0.00080 0.00070 -0.00047
Cl18 -0.00018 0.00147 0.00260
Cl19 -0.00111 0.00000 -0.00098
Cl20 -0.00044 0.00061 -0.00097
Cl21 0.01654 0.00456 -0.00409
Cl22 -0.00049 -0.00279 0.00293
Cl23 0.00062 0.00036 0.00069
Cl24 0.00103 0.01061 -0.01119
Cl25 0.00274 -0.00042 -0.00033
Cl26 -0.00166 -0.00106 0.00000
Cl27 -0.00004 0.00133 -0.00111
Cl28 -0.00079 0.00008 0.00163
Nb1 0.00003 0.00176 0.00179
Nb2 -0.00123 0.00031 0.00089
Nb3 0.02511 0.01875 -0.05218
Nb4 0.00017 -0.00206 -0.00357
Nb5 -0.00260 0.00072 0.00335
Ag1 0.00043 0.00336 0.00235
Ag2 0.00110 -0.00020 0.00155
Ag3 0.00090 0.00187 -0.00087

Cl13 moved by -0.00404 -0.01444 -0.00002
Cl1 -0.00008 0.00045 0.00242
Cl2 -0.00017 -0.00160 0.00088
Cl3 0.00169 0.00153 -0.00262
Cl4 0.00077 -0.00055 -0.00024
Cl5 0.00102 0.00033 -0.00007
Cl6 0.00098 -0.00405 0.00307
Cl7 -0.00206 -0.00025 0.00291
Cl8 0.00245 -0.00070 0.00141
Cl9 0.00331 -0.00295 -0.00259
Cl10 0.00028 -0.00124 0.00015
Cl11 -0.00077 0.00045 0.00017
Cl12 0.00083 -0.00272 -0.00026
Cl13 0.04341 0.04117 -0.05324
Cl14 0.00170 0.00590 -0.00493
Cl15 0.00148 0.00099 0.00018
Cl16 -0.00212 -0.00075 0.00005
Cl17 0.00006 -0.00295 -0.00027
Cl18 -0.00204 -0.00243 0.00276
Cl19 -0.00081 0.00009 -0.00060
Cl20 -0.00170 0.00250 0.00060
Cl21 -0.01309 -0.00260 0.00712
Cl22 0.00202 0.00290 -0.00528
Cl23 0.00041 -0.00007 0.00085
Cl24 -0.00218 -0.00588 0.00639
Cl25 0.00110 -0.00011 -0.00216
Cl26 -0.00116 -0.00056 0.00029
Cl27 -0.00036 0.00117 -0.00032
Cl28 -0.00123 -0.00488 0.00104
Nb1 0.00040 -0.00210 0.00075
Nb2 0.00078 0.00183 -0.00568
Nb3 -0.03078 -0.02292 0.05079
Nb4 0.00040 0.00152 -0.00379
Nb5 -0.00274 0.00145 0.00127
Ag1 -0.00378 -0.00525 -0.00042
Ag2 0.00123 0.00023 0.00087
Ag3 0.00076 0.00205 -0.00152

Cl13 moved by 0.00004 0.00008 0.01500
Cl1 -0.00053 0.00026 0.00415
Cl2 0.00037 -0.00267 0.00033
Cl3 0.00125 0.00117 -0.00149
Cl4 0.00066 0.00012 0.00048
Cl5 0.00018 -0.00026 -0.00070
Cl6 0.00045 -0.00417 0.00273
Cl7 -0.00202 -0.00122 0.00321
Cl8 0.00220 -0.00162 0.00088
Cl9 -0.00345 0.00158 0.00467
Cl10 -0.00074 -0.00018 0.00140
Cl11 -0.00024 0.00085 0.00126
Cl12 0.00027 -0.00150 0.00033
Cl13 0.07819 0.03113 -0.17876
Cl14 -0.00756 0.01031 0.00282
Cl15 0.00083 -0.00018 0.00052
Cl16 -0.00226 -0.00084 0.00014
Cl17 0.00100 -0.00420 -0.00069
Cl18 -0.00061 0.00021 0.00175
Cl19 0.00042 0.00064 0.00048
Cl20 -0.00278 0.00245 0.00506
Cl21 -0.00741 -0.00512 -0.00532
Cl22 0.00683 0.00093 0.01909
Cl23 -0.00016 -0.00081 0.00048
Cl24 -0.00012 -0.00532 -0.00075
Cl25 0.00564 0.00067 0.00188
Cl26 -0.00013 -0.00014 0.00111
Cl27 -0.00159 0.00064 0.00221
Cl28 -0.00459 -0.01334 0.01389
Nb1 0.00110 -0.00214 -0.00799
Nb2 -0.00179 0.00870 -0.00262
Nb3 -0.06058 -0.01822 0.13597
Nb4 0.00136 0.00473 -0.00007
Nb5 -0.00312 -0.00077 -0.00362
Ag1 -0.00308 -0.00390 -0.00016
Ag2 0.00142 0.00049 -0.00013
Ag3 0.00057 0.00170 -0.00254

Cl13 moved by -0.00004 -0.00008 -0.01500
Cl1 0.00061 0.00089 -0.00007
Cl2 -0.00131 0.00061 0.00133
Cl3 0.00240 0.00211 -0.00458
Cl4 0.00077 -0.00100 -0.00121
Cl5 0.00311 0.00157 0.00111
Cl6 0.00205 0.00155 0.00065
Cl7 -0.00084 0.00081 0.00055
Cl8 0.00186 -0.00018 0.00101
Cl9 0.00421 -0.00294 -0.00502
Cl10 0.00128 -0.00263 -0.00098
Cl11 -0.00149 0.00007 -0.00136
Cl12 0.00136 -0.00382 -0.00103
Cl13 -0.08100 -0.03301 0.18559
Cl14 0.00641 -0.00608 -0.00377
Cl15 0.00132 0.00315 0.00016
Cl16 -0.00171 -0.00029 -0.00063
Cl17 -0.00011 0.00200 -0.00006
Cl18 -0.00152 -0.00101 0.00357
Cl19 -0.00235 -0.00056 -0.00206
Cl20 0.00057 0.00067 -0.00519
Cl21 0.01057 0.00706 0.00865
Cl22 -0.00557 -0.00091 -0.02221
Cl23 0.00120 0.00112 0.00108
Cl24 -0.00110 0.00990 -0.00371
Cl25 -0.00174 -0.00118 -0.00434
Cl26 -0.00269 -0.00148 -0.00082
Cl27 0.00118 0.00186 -0.00364
Cl28 0.00264 0.00882 -0.01163
Nb1 -0.00067 0.00176 0.01055
Nb2 0.00144 -0.00672 -0.00231
Nb3 0.06053 0.01667 -0.14546
Nb4 -0.00081 -0.00536 -0.00717
Nb5 -0.00222 0.00299 0.00828
Ag1 -0.00038 0.00178 0.00198
Ag2 0.00091 -0.00045 0.00257
Ag3 0.00109 0.00222 0.00018

Cl14 moved by 0.01500 0.00002 0.00002
Cl1 0.00002 0.00069 0.00149
Cl2 -0.00002 -0.00254 0.00109
Cl3 0.00351 0.00287 -0.00318
Cl4 0.00091 -0.00096 -0.00058
Cl5 0.00209 0.00059 0.00047
Cl6 0.00153 -0.00112 0.00180
Cl7 -0.00202 -0.00033 0.00272
Cl8 0.00157 -0.00132 0.00118
Cl9 0.00079 -0.00079 -0.00098
Cl10 0.00051 -0.00177 0.00007
Cl11 -0.00109 0.00035 -0.00050
Cl12 0.00034 -0.00176 -0.00049
Cl13 0.00533 -0.00339 -0.00793
Cl14 -0.07871 0.09246 0.01150
Cl15 0.00163 0.00058 0.00040
Cl16 -0.00207 -0.00091 0.00016
Cl17 0.00126 -0.00191 0.00081
Cl18 0.00155 -0.00155 0.00431
Cl19 -0.00182 -0.00056 -0.00317
Cl20 -0.00114 0.00181 -0.00023
Cl21 -0.00204 0.00669 0.00364
Cl22 0.01755 -0.00652 0.00389
Cl23 0.00008 -0.00029 0.00087
Cl24 0.00261 -0.00792 -0.00002
Cl25 0.00168 -0.00038 -0.00152
Cl26 -0.00145 -0.00081 0.00007
Cl27 -0.00016 0.00123 -0.00085
Cl28 -0.00316 -0.00179 0.00280
Nb1 0.00009 -0.00018 0.00228
Nb2 0.00206 0.00433 -0.00678
Nb3 0.05002 -0.07859 -0.01533
Nb4 -0.00048 0.00165 -0.00535
Nb5 -0.00158 0.00065 0.00572
Ag1 -0.00129 -0.00048 0.00159
Ag2 0.00104 -0.00021 0.00116
Ag3 0.00087 0.00219 -0.00111

Cl14 moved by -0.01500 -0.00002 -0.00002
Cl1 0.00006 0.00046 0.00260
Cl2 -0.00090 0.00045 0.00057
Cl3 0.00010 0.00039 -0.00289
Cl4 0.00051 0.00009 -0.00014
Cl5 0.00121 0.00072 -0.00006
Cl6 0.00099 -0.00144 0.00158
Cl7 -0.00083 -0.00009 0.00103
Cl8 0.00249 -0.00048 0.00070
Cl9 0.00001 -0.00062 0.00063
Cl10 0.00004 -0.00106 0.00034
Cl11 -0.00063 0.00058 0.00041
Cl12 0.00129 -0.00354 -0.00020
Cl13 -0.00276 0.00363 0.00600
Cl14 0.07791 -0.09083 -0.01287
Cl15 0.00053 0.00239 0.00029
Cl16 -0.00190 -0.00023 -0.00063
Cl17 -0.00036 -0.00030 -0.00156
Cl18 -0.00368 0.00062 0.00110
Cl19 -0.00015 0.00063 0.00157
Cl20 -0.00100 0.00128 -0.00011
Cl21 0.00519 -0.00476 -0.00050
Cl22 -0.01629 0.00693 -0.00649
Cl23 0.00095 0.00059 0.00067
Cl24 -0.00383 0.01243 -0.00452
Cl25 0.00214 -0.00015 -0.00101
Cl26 -0.00138 -0.00081 0.00022
Cl27 -0.00024 0.00127 -0.00058
Cl28 0.00120 -0.00297 -0.00024
Nb1 0.00033 -0.00015 0.00029
Nb2 -0.00248 -0.00225 0.00195
Nb3 -0.05575 0.07758 0.01472
Nb4 0.00104 -0.00225 -0.00198
Nb5 -0.00370 0.00156 -0.00111
Ag1 -0.00217 -0.00163 0.00023
Ag2 0.00129 0.00024 0.00127
Ag3 0.00079 0.00173 -0.00126

Cl14 moved by 0.00404 0.01444 0.00002
Cl1 0.00008 0.00046 0.00281
Cl2 -0.00175 0.00180 0.00102
Cl3 0.00263 0.00223 0.00124
Cl4 0.00044 0.00040 -0.00013
Cl5 0.00135 0.00166 -0.00057
Cl6 0.00063 -0.00135 0.00151
Cl7 -0.00081 0.00002 0.00069
Cl8 0.00169 -0.00050 0.00044
Cl9 0.00026 -0.00079 0.00076
Cl10 -0.00006 -0.00081 0.00037
Cl11 -0.00040 0.00071 0.00073
Cl12 0.00146 -0.00369 -0.00029
Cl13 -0.00219 -0.00334 0.00504
Cl14 0.06915 -0.16507 -0.02965
Cl15 -0.00007 0.00438 0.00034
Cl16 -0.00181 0.00009 -0.00100
Cl17 -0.00045 0.00020 -0.00114
Cl18 0.00085 0.00192 -0.00110
Cl19 0.00101 0.00085 0.00037
Cl20 -0.00082 0.00100 -0.00010
Cl21 0.00573 0.01594 0.01098
Cl22 -0.00535 -0.00345 -0.00535
Cl23 0.00087 0.00057 0.00057
Cl24 -0.00194 0.01310 -0.00525
Cl25 0.00255 -0.00012 -0.00054
Cl26 -0.00133 -0.00083 0.00030
Cl27 -0.00021 0.00129 -0.00047
Cl28 -0.00151 0.00802 -0.00584
Nb1 -0.00009 -0.00020 -0.00039
Nb2 -0.00008 -0.00552 0.00148
Nb3 -0.06728 0.13568 0.02470
Nb4 0.00132 -0.00594 0.00094
Nb5 -0.00431 0.00143 -0.00194
Ag1 -0.00163 -0.00205 -0.00062
Ag2 0.00131 0.00037 0.00134
Ag3 0.00079 0.00155 -0.00122

Cl14 moved by -0.00404 -0.01444 -0.00002
Cl1 0.00000 0.00069 0.00128
Cl2 0.00085 -0.00392 0.00062
Cl3 0.00099 0.00105 -0.00744
Cl4 0.00099 -0.00127 -0.00059
Cl5 0.00196 -0.00039 0.00103
Cl6 0.00189 -0.00121 0.00189
Cl7 -0.00204 -0.00045 0.00306
Cl8 0.00236 -0.00131 0.00143
Cl9 0.00054 -0.00061 -0.00112
Cl10 0.00062 -0.00202 0.00004
Cl11 -0.00132 0.00022 -0.00083
Cl12 0.00016 -0.00159 -0.00040
Cl13 0.00481 0.00339 -0.00704
Cl14 -0.06580 0.16348 0.02734
Cl15 0.00224 -0.00139 0.00034
Cl16 -0.00217 -0.00123 0.00055
Cl17 0.00130 -0.00236 0.00038
Cl18 -0.00310 -0.00280 0.00653
Cl19 -0.00292 -0.00075 -0.00190
Cl20 -0.00132 0.00209 -0.00024
Cl21 -0.00242 -0.01360 -0.00755
Cl22 0.00688 0.00339 0.00285
Cl23 0.00016 -0.00028 0.00097
Cl24 0.00079 -0.00852 0.00069
Cl25 0.00127 -0.00041 -0.00199
Cl26 -0.00150 -0.00080 -0.00001
Cl27 -0.00019 0.00121 -0.00096
Cl28 -0.00049 -0.01256 0.00822
Nb1 0.00051 -0.00012 0.00295
Nb2 -0.00033 0.00767 -0.00631
Nb3 0.05700 -0.13355 -0.02439
Nb4 -0.00072 0.00530 -0.00838
Nb5 -0.00108 0.00070 0.00660
Ag1 -0.00182 -0.00005 0.00244
Ag2 0.00102 -0.00035 0.00110
Ag3 0.00087 0.00237 -0.00115

Cl14 moved by 0.00004 0.00008 0.01500
Cl1 0.00002 0.00054 0.00234
Cl2 -0.00013 -0.00122 0.00039
Cl3 0.00290 0.00243 -0.00094
Cl4 0.00067 -0.00032 -0.00040
Cl5 0.00148 0.00051 0.00027
Cl6 0.00127 -0.00118 0.00156
Cl7 -0.00125 -0.00034 0.00155
Cl8 0.00210 -0.00089 0.00070
Cl9 0.00020 -0.00072 0.00042
Cl10 0.00015 -0.00123 0.00031
Cl11 -0.00073 0.00054 0.00017
Cl12 0.00076 -0.00265 -0.00049
Cl13 -0.00435 0.00630 0.00234
Cl14 0.01168 -0.03111 -0.03385
Cl15 0.00074 0.00231 0.00034
Cl16 -0.00199 -0.00046 -0.00037
Cl17 0.00132 -0.00134 0.00202
Cl18 -0.00107 -0.00059 0.00241
Cl19 -0.00111 0.00061 0.00296
Cl20 -0.00102 0.00142 -0.00015
Cl21 0.00340 0.00948 0.00357
Cl22 0.00428 -0.00401 -0.00351
Cl23 0.00029 -0.00007 0.00030
Cl24 -0.00185 0.00746 -0.00204
Cl25 0.00205 -0.00021 -0.00112
Cl26 -0.00133 -0.00078 0.00025
Cl27 -0.00031 0.00118 -0.00044
Cl28 0.00070 -0.01085 0.00291
Nb1 0.00028 -0.00009 0.00012
Nb2 -0.00235 0.00273 0.00098
Nb3 -0.01574 0.02300 0.01665
Nb4 0.00150 -0.00205 -0.00179
Nb5 -0.00283 0.00117 0.00244
Ag1 -0.00172 -0.00151 0.00030
Ag2 0.00116 0.00010 0.00107
Ag3 0.00083 0.00183 -0.00126

Cl14 moved by -0.00004 -0.00008 -0.01500
Cl1 0.00006 0.00061 0.00173
Cl2 -0.00079 -0.00087 0.00127
Cl3 0.00072 0.00082 -0.00522
Cl4 0.00076 -0.00056 -0.00033
Cl5 0.00182 0.00080 0.00015
Cl6 0.00124 -0.00138 0.00182
Cl7 -0.00161 -0.00009 0.00221
Cl8 0.00195 -0.00092 0.00118
Cl9 0.00059 -0.00069 -0.00077
Cl10 0.00041 -0.00160 0.00010
Cl11 -0.00100 0.00038 -0.00027
Cl12 0.00087 -0.00264 -0.00020
Cl13 0.00678 -0.00598 -0.00427
Cl14 -0.01337 0.03629 0.03361
Cl15 0.00142 0.00067 0.00034
Cl16 -0.00199 -0.00068 -0.00009
Cl17 -0.00040 -0.00084 -0.00264
Cl18 -0.00112 -0.00027 0.00299
Cl19 -0.00079 -0.00056 -0.00477
Cl20 -0.00112 0.00167 -0.00019
Cl21 -0.00019 -0.00744 -0.00045
Cl22 -0.00273 0.00409 0.00114
Cl23 0.00073 0.00036 0.00124
Cl24 0.00070 -0.00307 -0.00245
Cl25 0.00176 -0.00032 -0.00141
Cl26 -0.00151 -0.00084 0.00003
Cl27 -0.00009 0.00132 -0.00100
Cl28 -0.00270 0.00629 -0.00038
Nb1 0.00015 -0.00024 0.00245
Nb2 0.00199 -0.00065 -0.00586
Nb3 0.01058 -0.02748 -0.01836
Nb4 -0.00088 0.00141 -0.00561
Nb5 -0.00249 0.00100 0.00219
Ag1 -0.00174 -0.00060 0.00153
Ag2 0.00117 -0.00007 0.00137
Ag3 0.00083 0.00209 -0.00111

Cl15 moved by 0.01500 0.00002 0.00002
Cl1 0.00061 0.00029 0.00087
Cl2 -0.00100 -0.00014 0.00086
Cl3 0.00195 0.00164 -0.00334
Cl4 0.00073 -0.00042 -0.00073
Cl5 0.02228 -0.00292 0.00373
Cl6 -0.00050 0.00477 0.00372
Cl7 -0.00147 -0.00019 0.00138
Cl8 0.00185 -0.00101 0.00070
Cl9 0.00621 -0.00334 0.00148
Cl10 0.00055 -0.00170 0.00120
Cl11 -0.00109 0.00035 -0.00026
Cl12 0.00116 -0.00315 -0.00058
Cl13 0.00123 -0.00031 -0.00125
Cl14 -0.00008 0.00086 -0.00082
Cl15 -0.07582 0.03949 0.01433
Cl16 0.00532 -0.00605 -0.01330
Cl17 0.00747 -0.00996 -0.00444
Cl18 -0.00452 -0.00208 0.00530
Cl19 -0.00122 -0.00005 -0.00098
Cl20 -0.00036 0.00053 -0.00003
Cl21 0.00059 -0.00024 0.00061
Cl22 0.00032 -0.00028 -0.00154
Cl23 -0.00084 -0.00061 -0.00188
Cl24 0.00000 0.00234 -0.00137
Cl25 0.00352 -0.00029 -0.00015
Cl26 -0.00099 -0.00071 0.00047
Cl27 -0.00019 0.00088 -0.00003
Cl28 -0.00104 -0.00251 0.00121
Nb1 -0.00147 0.00124 -0.00169
Nb2 0.00195 0.00062 -0.00083
Nb3 -0.00184 0.00111 0.00096
Nb4 0.03205 -0.04193 -0.00176
Nb5 -0.00289 0.00150 0.00382
Ag1 0.00605 0.01998 -0.00656
Ag2 0.00178 0.00086 0.00208
Ag3 -0.00031 0.00142 -0.00117

Cl15 moved by -0.01500 -0.00002 -0.00002
Cl1 -0.00054 0.00086 0.00322
Cl2 0.00007 -0.00194 0.00080
Cl3 0.00169 0.00165 -0.00273
Cl4 0.00069 -0.00046 0.00001
Cl5 -0.01916 0.00460 -0.00353
Cl6 0.00298 -0.00736 -0.00034
Cl7 -0.00138 -0.00023 0.00236
Cl8 0.00220 -0.00080 0.00117
Cl9 -0.00531 0.00181 -0.00176
Cl10 0.00001 -0.00116 -0.00080
Cl11 -0.00063 0.00058 0.00017
Cl12 0.00047 -0.00215 -0.00011
Cl13 0.00136 0.00047 -0.00076
Cl14 -0.00118 0.00356 -0.00015
Cl15 0.07846 -0.03823 -0.01391
Cl16 -0.00934 0.00501 0.01306
Cl17 -0.00668 0.00775 0.00370
Cl18 0.00239 0.00116 0.00011
Cl19 -0.00070 0.00013 -0.00060
Cl20 -0.00179 0.00255 -0.00030
Cl21 0.00258 0.00220 0.00254
Cl22 0.00121 0.00035 -0.00090
Cl23 0.00183 0.00090 0.00342
Cl24 -0.00121 0.00219 -0.00319
Cl25 0.00026 -0.00025 -0.00240
Cl26 -0.00185 -0.00092 -0.00019
Cl27 -0.00020 0.00161 -0.00141
Cl28 -0.00094 -0.00218 0.00131
Nb1 0.00192 -0.00153 0.00428
Nb2 -0.00233 0.00146 -0.00398
Nb3 -0.00376 -0.00476 -0.00200
Nb4 -0.03180 0.04327 -0.00556
Nb5 -0.00245 0.00068 0.00082
Ag1 -0.00940 -0.02250 0.00853
Ag2 0.00055 -0.00084 0.00035
Ag3 0.00197 0.00250 -0.00121

Cl15 moved by 0.00404 0.01444 0.00002
Cl1 0.00003 0.00082 0.00325
Cl2 0.00031 -0.00238 0.00067
Cl3 0.00175 0.00169 -0.00261
Cl4 0.00079 -0.00055 -0.00001
Cl5 -0.00114 -0.00253 -0.00280
Cl6 0.00610 0.01721 0.01369
Cl7 -0.00151 -0.00017 0.00261
Cl8 0.00224 -0.00093 0.00149
Cl9 0.00395 0.00363 -0.00659
Cl10 -0.00021 -0.00177 -0.00121
Cl11 -0.00058 0.00068 0.00054
Cl12 0.00040 -0.00192 -0.00013
Cl13 0.00207 0.00024 -0.00267
Cl14 -0.00135 0.00496 0.00020
Cl15 0.01983 -0.13187 0.00842
Cl16 -0.00606 -0.00322 0.00599
Cl17 -0.00268 0.01320 0.00536
Cl18 -0.00356 0.01444 -0.00883
Cl19 -0.00055 0.00017 -0.00045
Cl20 -0.00249 0.00512 0.00015
Cl21 0.00236 0.00749 0.00679
Cl22 0.00183 0.00115 -0.00054
Cl23 0.00138 0.00050 0.00296
Cl24 -0.00016 0.00420 0.00139
Cl25 0.00158 0.00297 -0.00351
Cl26 -0.00206 -0.00068 -0.00046
Cl27 0.00028 0.00175 -0.00183
Cl28 -0.00090 -0.00204 0.00133
Nb1 0.00163 -0.00484 0.00829
Nb2 -0.00158 0.00279 -0.00530
Nb3 -0.00699 -0.01007 -0.00195
Nb4 -0.02716 0.05316 -0.00997
Nb5 -0.00281 0.00041 0.00031
Ag1 0.01319 0.02410 -0.01115
Ag2 0.00142 -0.00097 -0.00093
Ag3 0.00065 0.00326 -0.00252

Cl15 moved by -0.00404 -0.01444 -0.00002
Cl1 0.00005 0.00033 0.00083
Cl2 -0.00124 0.00031 0.00098
Cl3 0.00190 0.00160 -0.00347
Cl4 0.00063 -0.00033 -0.00071
Cl5 0.00443 0.00373 0.00314
Cl6 -0.00345 -0.01924 -0.00994
Cl7 -0.00134 -0.00026 0.00114
Cl8 0.00181 -0.00087 0.00039
Cl9 -0.00325 -0.00506 0.00629
Cl10 0.00076 -0.00104 0.00159
Cl11 -0.00115 0.00025 -0.00064
Cl12 0.00123 -0.00339 -0.00057
Cl13 0.00052 -0.00007 0.00068
Cl14 0.00010 -0.00057 -0.00117
Cl15 -0.01382 0.13428 -0.00889
Cl16 0.00214 0.00198 -0.00651
Cl17 0.00364 -0.01522 -0.00607
Cl18 0.00128 -0.01492 0.01386
Cl19 -0.00137 -0.00009 -0.00113
Cl20 0.00035 -0.00201 -0.00049
Cl21 0.00085 -0.00566 -0.00374
Cl22 -0.00030 -0.00108 -0.00190
Cl23 -0.00033 -0.00018 -0.00137
Cl24 -0.00104 0.00032 -0.00602
Cl25 0.00223 -0.00359 0.00104
Cl26 -0.00076 -0.00094 0.00076
Cl27 -0.00069 0.00075 0.00039
Cl28 -0.00108 -0.00264 0.00119
Nb1 -0.00118 0.00446 -0.00572
Nb2 0.00113 -0.00077 0.00048
Nb3 0.00141 0.00647 0.00091
Nb4 0.02525 -0.05114 0.00279
Nb5 -0.00253 0.00179 0.00435
Ag1 -0.01814 -0.02890 0.01404
Ag2 0.00092 0.00101 0.00335
Ag3 0.00100 0.00068 0.00016

Cl15 moved by 0.00004 0.00008 0.01500
Cl1 -0.00037 0.00083 0.00316
Cl2 -0.00050 -0.00113 0.00068
Cl3 0.00148 0.00144 -0.00231
Cl4 0.00064 -0.00026 0.00015
Cl5 0.00451 -0.00263 -0.00142
Cl6 0.00215 0.00691 0.00260
Cl7 -0.00163 -0.00034 0.00273
Cl8 0.00231 -0.00071 0.00137
Cl9 0.00046 -0.00183 -0.00021
Cl10 0.00157 -0.00278 0.00291
Cl11 -0.00068 0.00051 0.00021
Cl12 0.00062 -0.00241 -0.00009
Cl13 0.00137 0.00023 -0.00084
Cl14 -0.00057 0.00219 -0.00048
Cl15 0.01509 0.00612 -0.03602
Cl16 -0.01346 0.00746 0.01019
Cl17 0.00162 -0.00328 0.00234
Cl18 0.00088 -0.01128 0.00565
Cl19 -0.00068 0.00015 -0.00054
Cl20 -0.00104 0.00152 -0.00003
Cl21 0.00146 0.00173 0.00199
Cl22 0.00080 0.00010 -0.00111
Cl23 0.00015 0.00125 0.00723
Cl24 -0.00022 0.00274 -0.00117
Cl25 0.00218 -0.00144 -0.00086
Cl26 -0.00130 -0.00078 0.00005
Cl27 -0.00029 0.00097 -0.00056
Cl28 -0.00110 -0.00242 0.00136
Nb1 -0.00052 0.00111 0.00175
Nb2 -0.00095 0.00092 -0.00456
Nb3 -0.00282 -0.00207 -0.00089
Nb4 -0.00387 0.00677 0.00464
Nb5 -0.00227 0.00092 0.00001
Ag1 -0.00777 -0.01170 0.00288
Ag2 0.00109 -0.00047 0.00098
Ag3 0.00165 0.00166 -0.00177

Cl15 moved by -0.00004 -0.00008 -0.01500
Cl1 0.00045 0.00032 0.00092
Cl2 -0.00043 -0.00093 0.00097
Cl3 0.00217 0.00185 -0.00376
Cl4 0.00078 -0.00062 -0.00087
Cl5 -0.00119 0.00396 0.00191
Cl6 0.00036 -0.00943 0.00072
Cl7 -0.00122 -0.00009 0.00100
Cl8 0.00173 -0.00110 0.00050
Cl9 0.00032 0.00042 -0.00015
Cl10 -0.00097 -0.00011 -0.00234
Cl11 -0.00104 0.00041 -0.00031
Cl12 0.00101 -0.00289 -0.00060
Cl13 0.00122 -0.00007 -0.00118
Cl14 -0.00067 0.00220 -0.00049
Cl15 -0.01321 -0.00274 0.03705
Cl16 0.00920 -0.00842 -0.01045
Cl17 -0.00066 0.00092 -0.00315
Cl18 -0.00307 0.01065 -0.00030
Cl19 -0.00125 -0.00007 -0.00104
Cl20 -0.00109 0.00155 -0.00031
Cl21 0.00171 0.00022 0.00116
Cl22 0.00072 -0.00003 -0.00133
Cl23 0.00091 -0.00102 -0.00601
Cl24 -0.00098 0.00178 -0.00339
Cl25 0.00165 0.00090 -0.00166
Cl26 -0.00153 -0.00084 0.00024
Cl27 -0.00011 0.00152 -0.00087
Cl28 -0.00088 -0.00228 0.00116
Nb1 0.00091 -0.00140 0.00081
Nb2 0.00058 0.00112 -0.00023
Nb3 -0.00279 -0.00153 -0.00014
Nb4 0.00482 -0.00792 -0.01213
Nb5 -0.00306 0.00127 0.00464
Ag1 0.00434 0.00962 -0.00125
Ag2 0.00124 0.00051 0.00147
Ag3 0.00003 0.00226 -0.00059

Cl16 moved by 0.01500 0.00002 0.00002
Cl1 0.00069 -0.00254 -0.00086
Cl2 -0.00055 -0.00086 0.00086
Cl3 0.00258 0.00173 -0.00376
Cl4 0.00161 -0.00212 -0.00444
Cl5 0.00071 0.00000 0.00727
Cl6 0.02194 0.00727 -0.00109
Cl7 -0.00125 -0.00012 0.00136
Cl8 0.00178 -0.00102 0.00071
Cl9 0.00083 0.00089 0.00052
Cl10 0.00506 -0.00092 0.00074
Cl11 0.00074 0.00196 0.00363
Cl12 0.00146 -0.00301 -0.00081
Cl13 0.00145 0.00018 -0.00129
Cl14 -0.00071 0.00241 -0.00048
Cl15 0.00845 -0.00486 -0.01107
Cl16 -0.06991 -0.00440 0.03032
Cl17 -0.00176 -0.00260 0.00121
Cl18 0.00438 0.00091 0.00000
Cl19 -0.00102 -0.00009 -0.00085
Cl20 -0.00130 0.00195 0.00011
Cl21 0.00158 0.00094 0.00147
Cl22 0.00060 -0.00002 -0.00136
Cl23 -0.00013 -0.00009 0.00006
Cl24 -0.00054 0.00236 -0.00255
Cl25 0.00236 0.00014 -0.00072
Cl26 -0.00063 -0.00001 0.00049
Cl27 -0.00020 0.00149 -0.00084
Cl28 -0.00094 -0.00223 0.00106
Nb1 0.00022 -0.00274 0.00018
Nb2 0.00060 0.00099 -0.00088
Nb3 -0.00274 -0.00214 0.00025
Nb4 0.00609 0.00176 -0.01647
Nb5 -0.00653 0.00203 0.00465
Ag1 -0.00118 -0.00045 0.00035
Ag2 0.00218 0.00235 0.00191
Ag3 0.02405 0.00087 -0.00968

Cl16 moved by -0.01500 -0.00002 -0.00002
Cl1 -0.00060 0.00374 0.00500
Cl2 -0.00038 -0.00121 0.00079
Cl3 0.00105 0.00156 -0.00231
Cl4 -0.00019 0.00127 0.00378
Cl5 0.00259 0.00131 -0.00691
Cl6 -0.01921 -0.00943 0.00418
Cl7 -0.00160 -0.00031 0.00239
Cl8 0.00227 -0.00078 0.00116
Cl9 -0.00004 -0.00233 -0.00088
Cl10 -0.00446 -0.00212 -0.00023
Cl11 -0.00245 -0.00105 -0.00373
Cl12 0.00016 -0.00229 0.00012
Cl13 0.00114 -0.00001 -0.00074
Cl14 -0.00054 0.00199 -0.00048
Cl15 -0.00621 0.00772 0.01152
Cl16 0.06777 0.00288 -0.03137
Cl17 0.00264 0.00035 -0.00191
Cl18 -0.00655 -0.00182 0.00552
Cl19 -0.00091 0.00018 -0.00073
Cl20 -0.00082 0.00113 -0.00045
Cl21 0.00161 0.00101 0.00168
Cl22 0.00092 0.00009 -0.00108
Cl23 0.00116 0.00039 0.00148
Cl24 -0.00065 0.00218 -0.00200
Cl25 0.00145 -0.00067 -0.00181
Cl26 -0.00220 -0.00161 -0.00021
Cl27 -0.00020 0.00100 -0.00059
Cl28 -0.00104 -0.00246 0.00146
Nb1 0.00018 0.00245 0.00239
Nb2 -0.00100 0.00106 -0.00393
Nb3 -0.00289 -0.00147 -0.00126
Nb4 -0.00570 -0.00230 0.00899
Nb5 0.00126 0.00016 -0.00002
Ag1 -0.00228 -0.00165 0.00148
Ag2 0.00011 -0.00230 0.00052
Ag3 -0.02441 0.00335 0.00822

Cl16 moved by 0.00404 0.01444 0.00002
Cl1 -0.00249 0.00197 0.00421
Cl2 -0.00033 -0.00120 0.00078
Cl3 0.00222 0.00175 -0.00353
Cl4 0.00161 -0.00235 -0.00250
Cl5 0.00049 -0.00266 0.00310
Cl6 0.01775 0.00382 -0.00304
Cl7 -0.00114 -0.00010 0.00140
Cl8 0.00183 -0.00096 0.00077
Cl9 0.00212 0.00294 0.00027
Cl10 -0.00135 0.00309 -0.00061
Cl11 0.00136 0.00070 0.00340
Cl12 0.00086 -0.00273 -0.00025
Cl13 0.00148 0.00025 -0.00136
Cl14 -0.00098 0.00301 -0.00038
Cl15 -0.00231 -0.00127 0.00501
Cl16 -0.02426 -0.05073 0.03656
Cl17 -0.00083 0.01076 -0.01158
Cl18 0.00331 0.00439 -0.00153
Cl19 -0.00102 -0.00020 -0.00076
Cl20 -0.00235 0.00257 0.00058
Cl21 0.00174 0.00124 0.00160
Cl22 0.00079 0.00021 -0.00125
Cl23 0.00035 0.00020 0.00058
Cl24 -0.00063 0.00268 -0.00258
Cl25 0.00287 0.00074 -0.00067
Cl26 -0.00029 0.00163 -0.00034
Cl27 0.00020 0.00185 -0.00135
Cl28 -0.00088 -0.00197 0.00093
Nb1 0.00026 -0.00649 0.00113
Nb2 -0.00024 0.00093 -0.00106
Nb3 -0.00289 -0.00364 0.00020
Nb4 0.00501 0.01786 -0.03260
Nb5 -0.00435 0.00328 0.00254
Ag1 -0.00119 -0.00167 -0.00010
Ag2 0.00386 0.00838 0.00382
Ag3 -0.00059 0.00170 -0.00139

Cl16 moved by -0.00404 -0.01444 -0.00002
Cl1 0.00250 -0.00080 -0.00009
Cl2 -0.00060 -0.00087 0.00087
Cl3 0.00143 0.00153 -0.00254
Cl4 -0.00019 0.00148 0.00177
Cl5 0.00281 0.00399 -0.00262
Cl6 -0.01490 -0.00631 0.00629
Cl7 -0.00172 -0.00033 0.00236
Cl8 0.00223 -0.00083 0.00111
Cl9 -0.00142 -0.00452 -0.00065
Cl10 0.00193 -0.00597 0.00103
Cl11 -0.00304 0.00023 -0.00342
Cl12 0.00077 -0.00258 -0.00045
Cl13 0.00111 -0.00008 -0.00068
Cl14 -0.00027 0.00139 -0.00059
Cl15 0.00443 0.00434 -0.00425
Cl16 0.01973 0.04904 -0.03616
Cl17 0.00164 -0.01263 0.01050
Cl18 -0.00551 -0.00519 0.00701
Cl19 -0.00090 0.00028 -0.00082
Cl20 0.00023 0.00045 -0.00091
Cl21 0.00144 0.00071 0.00155
Cl22 0.00073 -0.00014 -0.00119
Cl23 0.00069 0.00010 0.00097
Cl24 -0.00055 0.00187 -0.00197
Cl25 0.00093 -0.00129 -0.00186
Cl26 -0.00257 -0.00334 0.00067
Cl27 -0.00061 0.00063 -0.00008
Cl28 -0.00110 -0.00272 0.00159
Nb1 0.00014 0.00627 0.00141
Nb2 -0.00016 0.00111 -0.00377
Nb3 -0.00273 0.00001 -0.00120
Nb4 -0.00423 -0.01867 0.02428
Nb5 -0.00099 -0.00110 0.00210
Ag1 -0.00228 -0.00045 0.00194
Ag2 -0.00137 -0.00785 -0.00116
Ag3 0.00242 0.00222 -0.00103

Cl16 moved by 0.00004 0.00008 0.01500
Cl1 -0.00298 0.00411 0.00638
Cl2 -0.00098 -0.00011 0.00119
Cl3 0.00011 0.00099 0.00060
Cl4 -0.00057 0.00185 0.00584
Cl5 0.00759 0.00066 0.01681
Cl6 -0.00987 -0.00655 -0.00484
Cl7 -0.00236 -0.00040 0.00381
Cl8 0.00288 -0.00037 0.00167
Cl9 0.00138 0.00025 -0.00222
Cl10 0.00213 -0.00655 0.00015
Cl11 0.00389 0.00148 0.00436
Cl12 -0.00029 -0.00120 0.00077
Cl13 0.00116 -0.00016 -0.00062
Cl14 -0.00023 0.00130 -0.00062
Cl15 -0.01198 0.01152 0.01056
Cl16 0.02795 0.02739 -0.10530
Cl17 0.00162 -0.01383 0.00049
Cl18 -0.01086 -0.00524 0.01809
Cl19 0.00056 0.00070 0.00025
Cl20 -0.00142 -0.00086 -0.00056
Cl21 0.00166 0.00097 0.00189
Cl22 0.00117 0.00003 -0.00088
Cl23 0.00204 0.00065 0.00227
Cl24 -0.00080 0.00200 -0.00147
Cl25 0.00041 -0.00143 -0.00291
Cl26 -0.00304 -0.00342 -0.00015
Cl27 -0.00043 0.00086 -0.00064
Cl28 -0.00132 -0.00251 0.00200
Nb1 0.00076 0.00591 0.00669
Nb2 -0.00100 -0.00043 -0.00793
Nb3 -0.00334 -0.00035 -0.00223
Nb4 0.00302 -0.01276 0.04880
Nb5 -0.00117 -0.00261 -0.00704
Ag1 -0.00250 -0.00183 0.00277
Ag2 0.00081 -0.00064 0.00216
Ag3 -0.00400 0.00058 -0.00013

Cl16 moved by -0.00004 -0.00008 -0.01500
Cl1 0.00304 -0.00294 -0.00232
Cl2 0.00006 -0.00199 0.00045
Cl3 0.00354 0.00231 -0.00669
Cl4 0.00195 -0.00271 -0.00645
Cl5 -0.00458 0.00064 -0.01699
Cl6 0.01244 0.00395 0.00842
Cl7 -0.00048 -0.00003 -0.00008
Cl8 0.00116 -0.00144 0.00020
Cl9 -0.00056 -0.00160 0.00185
Cl10 -0.00158 0.00373 0.00024
Cl11 -0.00555 -0.00051 -0.00438
Cl12 0.00192 -0.00409 -0.00147
Cl13 0.00143 0.00033 -0.00139
Cl14 -0.00102 0.00312 -0.00035
Cl15 0.01446 -0.00878 -0.01007
Cl16 -0.03356 -0.03067 0.10995
Cl17 -0.00075 0.01184 -0.00115
Cl18 0.00884 0.00443 -0.01308
Cl19 -0.00248 -0.00061 -0.00183
Cl20 -0.00072 0.00394 0.00022
Cl21 0.00153 0.00099 0.00127
Cl22 0.00036 0.00004 -0.00155
Cl23 -0.00102 -0.00035 -0.00075
Cl24 -0.00039 0.00254 -0.00308
Cl25 0.00342 0.00090 0.00039
Cl26 0.00018 0.00175 0.00044
Cl27 0.00003 0.00165 -0.00081
Cl28 -0.00066 -0.00219 0.00052
Nb1 -0.00035 -0.00629 -0.00405
Nb2 0.00061 0.00252 0.00316
Nb3 -0.00228 -0.00329 0.00118
Nb4 -0.00083 0.01417 -0.06058
Nb5 -0.00416 0.00476 0.01174
Ag1 -0.00093 -0.00029 -0.00098
Ag2 0.00154 0.00074 0.00026
Ag3 0.00539 0.00342 -0.00223

Cl17 moved by 0.01500 0.00002 0.00002
Cl1 0.00108 0.00139 0.00070
Cl2 -0.00028 -0.00141 0.00075
Cl3 0.00206 0.00186 -0.00331
Cl4 0.00059 -0.00005 -0.00019
Cl5 -0.00111 0.00627 0.00206
Cl6 0.02658 -0.00796 0.00928
Cl7 -0.00146 -0.00025 0.00183
Cl8 0.00190 -0.00111 0.00088
Cl9 0.00032 -0.00131 0.00032
Cl10 0.00070 -0.00285 0.00035
Cl11 -0.00073 0.00067 0.00046
Cl12 0.00079 -0.00251 -0.00043
Cl13 0.00250 0.00015 -0.00048
Cl14 0.00018 0.00108 0.00038
Cl15 0.00815 -0.00367 0.00149
Cl16 -0.00420 -0.00119 0.00092
Cl17 -0.06474 0.06494 0.00947
Cl18 0.00360 -0.00457 -0.00568
Cl19 -0.00083 0.00013 -0.00075
Cl20 -0.00020 0.00196 0.00024
Cl21 0.00209 0.00077 0.00194
Cl22 0.00127 0.00017 -0.00094
Cl23 0.00002 -0.00017 0.00042
Cl24 -0.00045 0.00170 -0.00200
Cl25 0.00113 -0.00267 -0.00255
Cl26 -0.00158 -0.00112 0.00008
Cl27 -0.00024 0.00100 -0.00068
Cl28 -0.00104 -0.00297 0.00171
Nb1 0.00099 0.00319 0.00181
Nb2 0.00030 0.00235 -0.00210
Nb3 -0.00390 -0.00058 -0.00207
Nb4 0.02828 -0.05430 -0.02135
Nb5 -0.00321 -0.00024 0.00302
Ag1 -0.00159 0.00002 0.00083
Ag2 0.00306 -0.00053 0.00615
Ag3 -0.00004 0.00180 -0.00254

Cl17 moved by -0.01500 -0.00002 -0.00002
Cl1 -0.00099 -0.00024 0.00340
Cl2 -0.00065 -0.00067 0.00090
Cl3 0.00159 0.00143 -0.00277
Cl4 0.00083 -0.00083 -0.00053
Cl5 0.00441 -0.00498 -0.00166
Cl6 -0.02375 0.00502 -0.00563
Cl7 -0.00139 -0.00018 0.00192
Cl8 0.00215 -0.00069 0.00099
Cl9 0.00048 -0.00009 -0.00068
Cl10 -0.00014 0.00001 0.00006
Cl11 -0.00100 0.00026 -0.00055
Cl12 0.00084 -0.00279 -0.00026
Cl13 0.00011 0.00006 -0.00157
Cl14 -0.00144 0.00335 -0.00135
Cl15 -0.00597 0.00680 -0.00081
Cl16 0.00021 0.00014 -0.00143
Cl17 0.06538 -0.06533 -0.00996
Cl18 -0.00575 0.00365 0.01093
Cl19 -0.00109 -0.00005 -0.00083
Cl20 -0.00192 0.00114 -0.00056
Cl21 0.00110 0.00119 0.00122
Cl22 0.00025 -0.00010 -0.00150
Cl23 0.00101 0.00047 0.00112
Cl24 -0.00074 0.00284 -0.00255
Cl25 0.00271 0.00214 0.00002
Cl26 -0.00125 -0.00050 0.00021
Cl27 -0.00016 0.00150 -0.00076
Cl28 -0.00094 -0.00172 0.00081
Nb1 -0.00060 -0.00352 0.00077
Nb2 -0.00070 -0.00029 -0.00271
Nb3 -0.00170 -0.00307 0.00102
Nb4 -0.02782 0.05205 0.01364
Nb5 -0.00212 0.00243 0.00163
Ag1 -0.00187 -0.00214 0.00100
Ag2 -0.00075 0.00055 -0.00365
Ag3 0.00169 0.00213 0.00014

Cl17 moved by 0.00404 0.01444 0.00002
Cl1 -0.00146 -0.00064 0.00389
Cl2 -0.00082 -0.00031 0.00096
Cl3 0.00141 0.00123 -0.00240
Cl4 0.00101 -0.00124 -0.00070
Cl5 0.00531 0.01498 0.00810
Cl6 -0.00184 -0.00584 -0.00144
Cl7 -0.00153 -0.00014 0.00227
Cl8 0.00237 -0.00051 0.00117
Cl9 0.00088 0.00062 -0.00202
Cl10 -0.00055 0.00098 0.00006
Cl11 -0.00158 0.00063 -0.00069
Cl12 0.00086 -0.00281 -0.00020
Cl13 0.00319 0.00151 -0.00389
Cl14 -0.00117 0.00337 -0.00049
Cl15 -0.00557 0.01658 -0.00141
Cl16 -0.00396 0.01124 -0.01220
Cl17 0.04434 -0.12982 -0.02125
Cl18 -0.00531 -0.00306 0.00785
Cl19 -0.00101 -0.00008 -0.00067
Cl20 -0.00099 0.00644 0.00125
Cl21 0.00134 0.00262 0.00100
Cl22 0.00003 0.00008 -0.00175
Cl23 0.00131 0.00063 0.00136
Cl24 -0.00117 0.00376 -0.00221
Cl25 0.00191 0.00503 0.00131
Cl26 -0.00089 0.00049 0.00057
Cl27 -0.00009 0.00167 -0.00086
Cl28 -0.00093 -0.00115 0.00062
Nb1 0.00010 -0.00897 0.00104
Nb2 -0.00066 -0.00121 -0.00399
Nb3 -0.00266 -0.00543 0.00375
Nb4 -0.02761 0.08565 0.02368
Nb5 -0.00204 0.00340 0.00027
Ag1 -0.00189 -0.00390 0.00102
Ag2 -0.00057 0.00098 -0.00340
Ag3 0.00024 0.00324 -0.00059

Cl17 moved by -0.00404 -0.01444 -0.00002
Cl1 0.00155 0.00180 0.00015
Cl2 -0.00011 -0.00176 0.00069
Cl3 0.00224 0.00206 -0.00369
Cl4 0.00042 0.00037 -0.00003
Cl5 -0.00215 -0.01410 -0.00797
Cl6 0.00425 0.00340 0.00482
Cl7 -0.00132 -0.00029 0.00148
Cl8 0.00168 -0.00129 0.00070
Cl9 -0.00008 -0.00202 0.00167
Cl10 0.00110 -0.00378 0.00035
Cl11 -0.00015 0.00030 0.00059
Cl12 0.00078 -0.00250 -0.00050
Cl13 -0.00053 -0.00131 0.00181
Cl14 -0.00005 0.00099 -0.00047
Cl15 0.00773 -0.01382 0.00213
Cl16 0.00006 -0.01259 0.01200
Cl17 -0.04656 0.13237 0.02189
Cl18 0.00311 0.00232 -0.00244
Cl19 -0.00092 0.00016 -0.00091
Cl20 -0.00112 -0.00332 -0.00156
Cl21 0.00182 -0.00063 0.00210
Cl22 0.00148 -0.00001 -0.00070
Cl23 -0.00028 -0.00033 0.00018
Cl24 -0.00001 0.00079 -0.00235
Cl25 0.00189 -0.00544 -0.00374
Cl26 -0.00194 -0.00209 -0.00027
Cl27 -0.00031 0.00083 -0.00057
Cl28 -0.00104 -0.00353 0.00190
Nb1 0.00029 0.00858 0.00149
Nb2 0.00026 0.00325 -0.00080
Nb3 -0.00298 0.00186 -0.00469
Nb4 0.03145 -0.09057 -0.03255
Nb5 -0.00330 -0.00122 0.00442
Ag1 -0.00155 0.00180 0.00080
Ag2 0.00289 -0.00091 0.00582
Ag3 0.00142 0.00064 -0.00174

Cl17 moved by 0.00004 0.00008 0.01500
Cl1 -0.00388 -0.00035 0.00778
Cl2 -0.00063 -0.00080 0.00078
Cl3 0.00109 0.00112 -0.00185
Cl4 0.00081 -0.00067 -0.00015
Cl5 0.00292 0.00972 0.00153
Cl6 0.00608 -0.00632 -0.00247
Cl7 -0.00170 -0.00026 0.00251
Cl8 0.00237 -0.00067 0.00122
Cl9 0.00060 -0.00023 -0.00137
Cl10 0.00040 -0.00101 0.00022
Cl11 -0.00153 0.00110 -0.00063
Cl12 0.00060 -0.00235 0.00000
Cl13 0.00119 0.00003 -0.00134
Cl14 0.00053 0.00109 0.00178
Cl15 -0.00308 0.00871 0.00301
Cl16 -0.00042 -0.01250 0.00056
Cl17 0.01036 -0.02677 -0.03889
Cl18 -0.00972 0.00676 0.00991
Cl19 -0.00059 0.00014 -0.00042
Cl20 -0.00003 0.00546 0.00104
Cl21 0.00151 0.00086 0.00182
Cl22 0.00087 0.00004 -0.00130
Cl23 0.00120 0.00042 0.00137
Cl24 -0.00077 0.00252 -0.00200
Cl25 0.00118 0.00206 -0.00058
Cl26 -0.00143 -0.00037 0.00026
Cl27 -0.00033 0.00125 -0.00063
Cl28 -0.00109 -0.00223 0.00134
Nb1 0.00121 -0.00294 0.00182
Nb2 -0.00073 0.00032 -0.00441
Nb3 -0.00273 -0.00174 0.00124
Nb4 -0.00434 0.01467 0.01402
Nb5 -0.00177 0.00232 -0.00152
Ag1 -0.00205 -0.00179 0.00167
Ag2 0.00261 -0.00004 0.00534
Ag3 0.00133 0.00246 -0.00167

Cl17 moved by -0.00004 -0.00008 -0.01500
Cl1 0.00380 0.00146 -0.00347
Cl2 -0.00030 -0.00128 0.00087
Cl3 0.00254 0.00216 -0.00421
Cl4 0.00062 -0.00022 -0.00058
Cl5 0.00033 -0.00849 -0.00107
Cl6 -0.00363 0.00374 0.00572
Cl7 -0.00115 -0.00016 0.00124
Cl8 0.00168 -0.00113 0.00066
Cl9 0.00020 -0.00116 0.00099
Cl10 0.00015 -0.00180 0.00018
Cl11 -0.00024 -0.00015 0.00050
Cl12 0.00102 -0.00294 -0.00069
Cl13 0.00142 0.00014 -0.00069
Cl14 -0.00183 0.00333 -0.00288
Cl15 0.00514 -0.00558 -0.00241
Cl16 -0.00354 0.01118 -0.00106
Cl17 -0.00954 0.02456 0.03757
Cl18 0.00781 -0.00779 -0.00472
Cl19 -0.00133 -0.00006 -0.00115
Cl20 -0.00207 -0.00224 -0.00134
Cl21 0.00167 0.00111 0.00132
Cl22 0.00065 0.00003 -0.00114
Cl23 -0.00017 -0.00012 0.00016
Cl24 -0.00042 0.00202 -0.00254
Cl25 0.00263 -0.00257 -0.00195
Cl26 -0.00140 -0.00124 0.00003
Cl27 -0.00007 0.00125 -0.00081
Cl28 -0.00089 -0.00246 0.00118
Nb1 -0.00074 0.00254 0.00076
Nb2 0.00033 0.00173 -0.00042
Nb3 -0.00292 -0.00186 -0.00228
Nb4 0.00492 -0.01507 -0.02078
Nb5 -0.00352 -0.00008 0.00612
Ag1 -0.00141 -0.00033 0.00016
Ag2 -0.00010 0.00001 -0.00257
Ag3 0.00034 0.00147 -0.00069

Cl18 moved by 0.01500 0.00002 0.00002
Cl1 0.00083 0.00068 0.00030
Cl2 0.00093 -0.00090 0.00154
Cl3 0.00289 0.00217 -0.00591
Cl4 0.00095 -0.00101 -0.00127
Cl5 0.01515 0.00937 -0.00474
Cl6 0.00058 -0.00161 0.00995
Cl7 -0.00113 -0.00012 0.00134
Cl8 0.00174 -0.00113 0.00075
Cl9 0.00030 -0.00034 -0.00031
Cl10 0.00019 -0.00097 0.00016
Cl11 -0.00117 0.00026 -0.00035
Cl12 0.00095 -0.00279 -0.00069
Cl13 0.00165 0.00096 -0.00056
Cl14 0.00199 0.00357 -0.00050
Cl15 -0.00239 0.00000 0.00229
Cl16 0.00345 0.00251 -0.01014
Cl17 0.00511 -0.00672 -0.00904
Cl18 -0.06168 -0.02702 0.07137
Cl19 -0.00142 -0.00014 -0.00122
Cl20 -0.00108 0.00173 -0.00026
Cl21 0.00231 0.00142 0.00218
Cl22 0.00170 0.00066 -0.00073
Cl23 0.00010 -0.00053 0.00014
Cl24 -0.00074 0.00264 -0.00215
Cl25 0.00208 -0.00025 -0.00111
Cl26 -0.00137 -0.00069 0.00011
Cl27 0.00003 0.00155 -0.00123
Cl28 -0.00092 -0.00227 0.00121
Nb1 0.00004 -0.00124 0.00205
Nb2 0.00016 0.00221 -0.00108
Nb3 -0.00381 -0.00416 -0.00227
Nb4 0.03601 0.01902 -0.05833
Nb5 -0.00337 0.00128 0.00674
Ag1 -0.00151 -0.00124 0.00032
Ag2 0.00175 0.00052 0.00195
Ag3 -0.00031 0.00256 -0.00051

Cl18 moved by -0.01500 -0.00002 -0.00002
Cl1 -0.00076 0.00047 0.00378
Cl2 -0.00189 -0.00118 0.00009
Cl3 0.00076 0.00113 -0.00019
Cl4 0.00047 0.00012 0.00054
Cl5 -0.01214 -0.00835 0.00537
Cl6 0.00188 -0.00097 -0.00656
Cl7 -0.00173 -0.00030 0.00241
Cl8 0.00231 -0.00067 0.00113
Cl9 0.00050 -0.00106 -0.00004
Cl10 0.00035 -0.00185 0.00025
Cl11 -0.00056 0.00066 0.00025
Cl12 0.00068 -0.00251 0.00000
Cl13 0.00095 -0.00078 -0.00147
Cl14 -0.00324 0.00093 -0.00053
Cl15 0.00452 0.00309 -0.00167
Cl16 -0.00749 -0.00362 0.00960
Cl17 -0.00425 0.00461 0.00842
Cl18 0.05960 0.02678 -0.06766
Cl19 -0.00050 0.00022 -0.00036
Cl20 -0.00106 0.00136 -0.00008
Cl21 0.00089 0.00055 0.00098
Cl22 -0.00016 -0.00060 -0.00170
Cl23 0.00091 0.00082 0.00138
Cl24 -0.00045 0.00191 -0.00240
Cl25 0.00174 -0.00028 -0.00141
Cl26 -0.00146 -0.00093 0.00018
Cl27 -0.00043 0.00095 -0.00021
Cl28 -0.00106 -0.00242 0.00130
Nb1 0.00039 0.00090 0.00052
Nb2 -0.00052 -0.00018 -0.00372
Nb3 -0.00183 0.00054 0.00125
Nb4 -0.03506 -0.02025 0.05251
Nb5 -0.00198 0.00091 -0.00205
Ag1 -0.00196 -0.00087 0.00150
Ag2 0.00058 -0.00048 0.00049
Ag3 0.00197 0.00136 -0.00186

Cl18 moved by 0.00404 0.01444 0.00002
Cl1 0.00038 0.00073 0.00099
Cl2 0.00089 -0.00099 0.00148
Cl3 0.00258 0.00212 -0.00489
Cl4 0.00092 -0.00100 -0.00106
Cl5 0.01375 0.00533 -0.00380
Cl6 0.00108 -0.00413 0.00540
Cl7 -0.00113 -0.00012 0.00137
Cl8 0.00185 -0.00106 0.00082
Cl9 0.00073 -0.00005 -0.00079
Cl10 -0.00013 -0.00090 -0.00011
Cl11 -0.00133 0.00031 -0.00064
Cl12 0.00080 -0.00261 -0.00059
Cl13 0.00201 0.00216 -0.00031
Cl14 -0.00095 0.00523 -0.00065
Cl15 -0.00137 0.01603 -0.00961
Cl16 0.00081 0.00465 -0.00761
Cl17 -0.00227 -0.00422 0.00430
Cl18 -0.04300 -0.05430 0.07077
Cl19 -0.00130 -0.00010 -0.00112
Cl20 -0.00131 0.00207 -0.00025
Cl21 0.00265 0.00180 0.00247
Cl22 0.00200 0.00279 -0.00186
Cl23 0.00031 0.00066 0.00064
Cl24 -0.00093 0.00290 -0.00210
Cl25 0.00198 0.00006 -0.00139
Cl26 -0.00147 -0.00063 0.00000
Cl27 0.00015 0.00167 -0.00146
Cl28 -0.00084 -0.00207 0.00113
Nb1 0.00029 -0.00217 0.00304
Nb2 -0.00025 0.00234 -0.00131
Nb3 -0.00327 -0.00506 -0.00228
Nb4 0.03053 0.02722 -0.05780
Nb5 -0.00309 0.00119 0.00641
Ag1 -0.00221 -0.00296 0.00009
Ag2 0.00120 0.00037 0.00142
Ag3 -0.00003 0.00273 -0.00068

Cl18 moved by -0.00404 -0.01444 -0.00002
Cl1 -0.00029 0.00042 0.00308
Cl2 -0.00186 -0.00108 0.00015
Cl3 0.00107 0.00118 -0.00119
Cl4 0.00051 0.00011 0.00033
Cl5 -0.01072 -0.00406 0.00432
Cl6 0.00140 0.00154 -0.00209
Cl7 -0.00172 -0.00030 0.00239
Cl8 0.00220 -0.00073 0.00105
Cl9 0.00007 -0.00135 0.00044
Cl10 0.00069 -0.00193 0.00053
Cl11 -0.00041 0.00062 0.00053
Cl12 0.00083 -0.00270 -0.00010
Cl13 0.00064 -0.00187 -0.00169
Cl14 -0.00027 -0.00077 -0.00033
Cl15 0.00362 -0.01336 0.01057
Cl16 -0.00476 -0.00584 0.00703
Cl17 0.00315 0.00199 -0.00506
Cl18 0.04132 0.05313 -0.06693
Cl19 -0.00064 0.00018 -0.00047
Cl20 -0.00082 0.00102 -0.00009
Cl21 0.00056 0.00017 0.00070
Cl22 -0.00044 -0.00260 -0.00063
Cl23 0.00074 -0.00038 0.00089
Cl24 -0.00025 0.00167 -0.00247
Cl25 0.00184 -0.00059 -0.00113
Cl26 -0.00136 -0.00099 0.00029
Cl27 -0.00055 0.00083 0.00002
Cl28 -0.00113 -0.00259 0.00137
Nb1 0.00012 0.00183 -0.00049
Nb2 -0.00017 -0.00037 -0.00353
Nb3 -0.00236 0.00140 0.00126
Nb4 -0.03035 -0.02728 0.05191
Nb5 -0.00225 0.00101 -0.00170
Ag1 -0.00125 0.00085 0.00173
Ag2 0.00113 -0.00033 0.00102
Ag3 0.00169 0.00119 -0.00169

Cl18 moved by 0.00004 0.00008 0.01500
Cl1 -0.00063 0.00046 0.00561
Cl2 -0.00057 0.00284 0.00256
Cl3 -0.00100 0.00042 0.00424
Cl4 0.00044 0.00039 0.00103
Cl5 -0.00678 -0.00353 -0.00456
Cl6 0.00849 0.00066 0.01922
Cl7 -0.00223 -0.00049 0.00328
Cl8 0.00301 -0.00003 0.00157
Cl9 0.00024 -0.00123 -0.00013
Cl10 0.00103 -0.00265 0.00042
Cl11 0.00066 0.00109 0.00249
Cl12 0.00059 -0.00225 0.00033
Cl13 0.00167 -0.00011 -0.00189
Cl14 0.00099 -0.00219 -0.00076
Cl15 0.00369 -0.01099 0.00329
Cl16 -0.00474 -0.00423 0.01546
Cl17 -0.00798 0.00663 0.00697
Cl18 0.07070 0.05333 -0.17296
Cl19 0.00008 0.00046 0.00018
Cl20 -0.00118 0.00154 -0.00002
Cl21 -0.00015 -0.00053 -0.00004
Cl22 -0.00115 -0.00251 -0.00163
Cl23 0.00175 0.00075 0.00188
Cl24 -0.00020 0.00119 -0.00265
Cl25 0.00161 -0.00053 -0.00147
Cl26 -0.00115 -0.00084 0.00036
Cl27 -0.00073 0.00062 0.00049
Cl28 -0.00121 -0.00236 0.00143
Nb1 0.00003 0.00168 -0.00044
Nb2 -0.00035 -0.00247 -0.00587
Nb3 -0.00081 0.00613 0.00392
Nb4 -0.06269 -0.04298 0.12718
Nb5 -0.00249 0.00067 -0.00830
Ag1 -0.00152 0.00044 0.00251
Ag2 0.00117 -0.00118 -0.00049
Ag3 0.00142 0.00183 -0.00322

Cl18 moved by -0.00004 -0.00008 -0.01500
Cl1 0.00072 0.00069 -0.00154
Cl2 -0.00037 -0.00501 -0.00096
Cl3 0.00473 0.00287 -0.01050
Cl4 0.00099 -0.00128 -0.00176
Cl5 0.01004 0.00485 0.00479
Cl6 -0.00575 -0.00316 -0.01539
Cl7 -0.00062 0.00007 0.00047
Cl8 0.00103 -0.00179 0.00029
Cl9 0.00056 -0.00017 -0.00025
Cl10 -0.00047 -0.00018 -0.00001
Cl11 -0.00238 -0.00017 -0.00258
Cl12 0.00104 -0.00303 -0.00103
Cl13 0.00088 0.00025 -0.00007
Cl14 -0.00224 0.00660 -0.00021
Cl15 -0.00149 0.01388 -0.00267
Cl16 0.00077 0.00307 -0.01566
Cl17 0.00870 -0.00866 -0.00765
Cl18 -0.06814 -0.05063 0.17035
Cl19 -0.00199 -0.00038 -0.00175
Cl20 -0.00096 0.00155 -0.00032
Cl21 0.00333 0.00248 0.00321
Cl22 0.00271 0.00262 -0.00080
Cl23 -0.00072 -0.00045 -0.00034
Cl24 -0.00099 0.00335 -0.00188
Cl25 0.00220 0.00000 -0.00107
Cl26 -0.00168 -0.00078 -0.00008
Cl27 0.00034 0.00188 -0.00194
Cl28 -0.00077 -0.00235 0.00111
Nb1 0.00039 -0.00200 0.00306
Nb2 -0.00008 0.00457 0.00103
Nb3 -0.00479 -0.00972 -0.00508
Nb4 0.05843 0.03878 -0.12688
Nb5 -0.00286 0.00151 0.01299
Ag1 -0.00194 -0.00255 -0.00068
Ag2 0.00116 0.00120 0.00294
Ag3 0.00025 0.00209 0.00087

Cl19 moved by 0.01500 0.00002 0.00002
Cl1 -0.00101 -0.00027 0.00786
Cl2 0.00012 -0.00165 0.00068
Cl3 0.01555 0.01007 -0.01221
Cl4 -0.00134 0.00540 0.00176
Cl5 0.00214 0.00084 0.00072
Cl6 0.00179 -0.00106 0.00272
Cl7 -0.00063 0.00013 0.00040
Cl8 0.00171 -0.00099 0.00060
Cl9 0.00032 -0.00067 0.00005
Cl10 -0.00011 -0.00033 0.00027
Cl11 0.01669 0.00583 0.00834
Cl12 0.01946 -0.01307 0.00384
Cl13 0.00054 0.00013 0.00037
Cl14 -0.00144 0.00444 -0.00067
Cl15 0.00082 0.00199 0.00062
Cl16 -0.00204 -0.00062 0.00129
Cl17 0.00057 -0.00118 0.00000
Cl18 -0.00155 -0.00064 0.00373
Cl19 -0.16761 -0.05303 -0.06309
Cl20 -0.00033 0.00037 -0.00024
Cl21 0.00228 0.00172 0.00230
Cl22 0.00136 0.00062 -0.00046
Cl23 0.00099 0.00056 0.00090
Cl24 -0.00094 0.00323 -0.00211
Cl25 0.00213 -0.00022 -0.00105
Cl26 -0.00103 -0.00069 0.00025
Cl27 0.00080 0.00253 -0.00305
Cl28 -0.00146 -0.00152 0.00162
Nb1 -0.00151 -0.00114 0.00355
Nb2 -0.00119 -0.00047 -0.00007
Nb3 -0.00137 -0.00540 -0.00456
Nb4 0.00018 -0.00043 -0.00731
Nb5 0.11644 0.04476 0.05423
Ag1 -0.00176 -0.00137 0.00028
Ag2 0.00045 0.00071 0.00056
Ag3 0.00100 0.00139 -0.00209

Cl19 moved by -0.01500 -0.00002 -0.00002
Cl1 0.00117 0.00144 -0.00374
Cl2 -0.00104 -0.00042 0.00097
Cl3 -0.01210 -0.00699 0.00632
Cl4 0.00289 -0.00623 -0.00243
Cl5 0.00114 0.00047 -0.00031
Cl6 0.00072 -0.00150 0.00066
Cl7 -0.00223 -0.00056 0.00336
Cl8 0.00235 -0.00081 0.00128
Cl9 0.00048 -0.00073 -0.00041
Cl10 0.00066 -0.00251 0.00014
Cl11 -0.01864 -0.00502 -0.00863
Cl12 -0.01804 0.00804 -0.00469
Cl13 0.00207 0.00003 -0.00241
Cl14 0.00025 -0.00011 -0.00034
Cl15 0.00134 0.00099 0.00006
Cl16 -0.00193 -0.00052 -0.00176
Cl17 0.00031 -0.00101 -0.00075
Cl18 -0.00062 -0.00021 0.00165
Cl19 0.17377 0.05697 0.06629
Cl20 -0.00181 0.00272 -0.00010
Cl21 0.00090 0.00023 0.00084
Cl22 0.00022 -0.00053 -0.00195
Cl23 0.00004 -0.00026 0.00064
Cl24 -0.00024 0.00130 -0.00244
Cl25 0.00169 -0.00031 -0.00147
Cl26 -0.00180 -0.00093 0.00004
Cl27 -0.00121 -0.00006 0.00164
Cl28 -0.00048 -0.00320 0.00089
Nb1 0.00195 0.00081 -0.00099
Nb2 0.00078 0.00256 -0.00476
Nb3 -0.00435 0.00184 0.00359
Nb4 0.00041 -0.00017 -0.00004
Nb5 -0.12948 -0.04643 -0.05432
Ag1 -0.00170 -0.00073 0.00155
Ag2 0.00190 -0.00070 0.00190
Ag3 0.00065 0.00254 -0.00027

Cl19 moved by 0.00404 0.01444 0.00002
Cl1 -0.00088 -0.00205 0.00396
Cl2 -0.00029 -0.00004 0.00047
Cl3 0.01307 0.00592 -0.00913
Cl4 0.00582 0.01479 0.00965
Cl5 0.00190 0.00074 0.00051
Cl6 0.00142 -0.00116 0.00207
Cl7 -0.00092 -0.00001 0.00071
Cl8 0.00192 -0.00093 0.00074
Cl9 0.00034 -0.00050 -0.00016
Cl10 -0.00017 0.00043 0.00041
Cl11 0.00686 0.00650 0.00588
Cl12 0.00032 -0.00850 -0.00238
Cl13 0.00079 0.00014 -0.00005
Cl14 -0.00142 0.00377 0.00002
Cl15 0.00092 0.00179 0.00052
Cl16 -0.00213 -0.00078 0.00082
Cl17 0.00057 -0.00127 -0.00018
Cl18 -0.00138 -0.00058 0.00337
Cl19 -0.09817 -0.06227 -0.04324
Cl20 -0.00071 0.00123 -0.00020
Cl21 0.00206 0.00149 0.00203
Cl22 0.00142 0.00055 -0.00065
Cl23 0.00074 0.00041 0.00076
Cl24 -0.00088 0.00315 -0.00225
Cl25 0.00207 -0.00004 -0.00105
Cl26 -0.00093 -0.00059 0.00032
Cl27 0.00063 0.00422 -0.00404
Cl28 -0.00209 -0.00051 0.00186
Nb1 -0.00067 -0.00275 0.00310
Nb2 -0.00057 -0.00112 -0.00048
Nb3 -0.00185 -0.00434 -0.00329
Nb4 0.00038 -0.00007 -0.00593
Nb5 0.07198 0.04089 0.03702
Ag1 -0.00176 -0.00129 0.00052
Ag2 0.00089 0.00081 0.00100
Ag3 0.00072 0.00194 -0.00270

Cl19 moved by -0.00404 -0.01444 -0.00002
Cl1 0.00100 0.00322 0.00023
Cl2 -0.00067 -0.00202 0.00123
Cl3 -0.00962 -0.00266 0.00313
Cl4 -0.00452 -0.01612 -0.01068
Cl5 0.00139 0.00057 -0.00010
Cl6 0.00109 -0.00141 0.00133
Cl7 -0.00194 -0.00042 0.00304
Cl8 0.00213 -0.00087 0.00113
Cl9 0.00046 -0.00090 -0.00021
Cl10 0.00071 -0.00325 0.00000
Cl11 -0.00855 -0.00563 -0.00591
Cl12 0.00145 0.00315 0.00171
Cl13 0.00180 0.00003 -0.00197
Cl14 0.00019 0.00062 -0.00102
Cl15 0.00124 0.00120 0.00016
Cl16 -0.00184 -0.00035 -0.00127
Cl17 0.00032 -0.00092 -0.00057
Cl18 -0.00079 -0.00027 0.00201
Cl19 0.09957 0.06269 0.04346
Cl20 -0.00142 0.00184 -0.00015
Cl21 0.00113 0.00047 0.00113
Cl22 0.00013 -0.00046 -0.00177
Cl23 0.00029 -0.00011 0.00078
Cl24 -0.00031 0.00141 -0.00230
Cl25 0.00175 -0.00049 -0.00147
Cl26 -0.00190 -0.00103 -0.00003
Cl27 -0.00101 -0.00160 0.00249
Cl28 0.00007 -0.00410 0.00070
Nb1 0.00107 0.00241 -0.00047
Nb2 0.00021 0.00307 -0.00434
Nb3 -0.00379 0.00072 0.00223
Nb4 0.00021 -0.00055 -0.00145
Nb5 -0.08054 -0.03861 -0.03410
Ag1 -0.00170 -0.00081 0.00131
Ag2 0.00144 -0.00078 0.00142
Ag3 0.00095 0.00196 0.00033

Cl19 moved by 0.00004 0.00008 0.01500
Cl1 0.00571 0.00168 0.01592
Cl2 -0.00011 -0.00225 0.00096
Cl3 -0.00301 -0.00044 -0.00789
Cl4 0.00305 0.00826 0.00158
Cl5 0.00214 0.00088 0.00066
Cl6 0.00215 -0.00099 0.00289
Cl7 -0.00092 -0.00007 0.00098
Cl8 0.00176 -0.00104 0.00071
Cl9 0.00028 -0.00079 0.00018
Cl10 0.00005 -0.00092 0.00034
Cl11 0.00215 0.00343 0.00671
Cl12 0.00585 -0.00735 -0.00153
Cl13 0.00059 0.00008 0.00029
Cl14 -0.00306 0.00409 0.00349
Cl15 0.00088 0.00191 0.00059
Cl16 -0.00205 -0.00053 0.00083
Cl17 0.00048 -0.00099 -0.00001
Cl18 -0.00152 -0.00065 0.00367
Cl19 -0.06541 -0.02690 -0.05927
Cl20 -0.00067 0.00079 -0.00029
Cl21 0.00212 0.00144 0.00208
Cl22 0.00147 0.00046 -0.00053
Cl23 0.00075 0.00032 0.00081
Cl24 -0.00090 0.00283 -0.00198
Cl25 0.00207 -0.00024 -0.00111
Cl26 -0.00131 -0.00083 0.00013
Cl27 0.00035 0.00051 -0.00103
Cl28 -0.00163 -0.00167 0.00185
Nb1 -0.00058 -0.00027 0.00225
Nb2 -0.00080 0.00100 -0.00090
Nb3 -0.00167 -0.00424 -0.00360
Nb4 -0.00003 -0.00077 -0.00703
Nb5 0.05152 0.02331 0.03936
Ag1 -0.00177 -0.00128 0.00034
Ag2 0.00134 0.00013 0.00057
Ag3 0.00072 0.00110 -0.00200

Cl19 moved by -0.00004 -0.00008 -0.01500
Cl1 -0.00583 -0.00057 -0.01226
Cl2 -0.00081 0.00015 0.00070
Cl3 0.00666 0.00373 0.00176
Cl4 -0.00165 -0.00919 -0.00226
Cl5 0.00115 0.00044 -0.00024
Cl6 0.00036 -0.00158 0.00050
Cl7 -0.00192 -0.00036 0.00275
Cl8 0.00229 -0.00077 0.00115
Cl9 0.00051 -0.00061 -0.00051
Cl10 0.00050 -0.00190 0.00007
Cl11 -0.00371 -0.00246 -0.00678
Cl12 -0.00417 0.00202 0.00089
Cl13 0.00199 0.00009 -0.00227
Cl14 0.00170 0.00040 -0.00424
Cl15 0.00128 0.00108 0.00010
Cl16 -0.00193 -0.00061 -0.00127
Cl17 0.00040 -0.00121 -0.00074
Cl18 -0.00066 -0.00021 0.00172
Cl19 0.06512 0.02762 0.05751
Cl20 -0.00146 0.00230 -0.00004
Cl21 0.00108 0.00053 0.00109
Cl22 0.00008 -0.00037 -0.00189
Cl23 0.00028 -0.00002 0.00072
Cl24 -0.00029 0.00173 -0.00257
Cl25 0.00175 -0.00028 -0.00140
Cl26 -0.00152 -0.00079 0.00016
Cl27 -0.00076 0.00201 -0.00040
Cl28 -0.00035 -0.00300 0.00068
Nb1 0.00100 -0.00005 0.00026
Nb2 0.00039 0.00104 -0.00386
Nb3 -0.00391 0.00053 0.00254
Nb4 0.00062 0.00018 -0.00040
Nb5 -0.05841 -0.02174 -0.03436
Ag1 -0.00169 -0.00083 0.00147
Ag2 0.00099 -0.00009 0.00181
Ag3 0.00095 0.00282 -0.00039

Cl20 moved by 0.01500 0.00002 0.00002
Cl1 0.00478 -0.00185 0.00343
Cl2 -0.00025 -0.00146 0.00069
Cl3 0.00172 0.00126 -0.00223
Cl4 0.00124 -0.00161 -0.00033
Cl5 0.00136 0.00032 -0.00003
Cl6 0.00061 -0.00312 0.00052
Cl7 -0.00109 -0.00010 0.00123
Cl8 0.00186 -0.00100 0.00081
Cl9 -0.00132 -0.00254 0.00222
Cl10 0.00794 -0.00915 0.00115
Cl11 0.00030 0.00050 0.00077
Cl12 0.00133 -0.00338 0.00081
Cl13 0.00188 0.00057 -0.00269
Cl14 -0.00070 0.00248 -0.00044
Cl15 0.00179 -0.00018 0.00037
Cl16 -0.00222 -0.00184 -0.00057
Cl17 0.00129 -0.00126 0.00064
Cl18 -0.00110 -0.00068 0.00258
Cl19 -0.00023 0.00020 -0.00040
Cl20 -0.08527 0.04437 0.01857
Cl21 0.00223 0.00147 0.00207
Cl22 0.00094 0.00010 -0.00121
Cl23 0.00035 0.00012 0.00057
Cl24 -0.00064 0.00253 -0.00236
Cl25 0.03054 -0.00354 0.00536
Cl26 -0.00470 0.00346 0.00132
Cl27 0.00556 -0.00276 -0.00971
Cl28 -0.00087 -0.00200 0.00095
Nb1 0.03281 -0.04774 -0.01573
Nb2 -0.00036 0.00142 -0.00123
Nb3 -0.00421 -0.00347 0.00021
Nb4 0.00081 0.00311 -0.00201
Nb5 -0.00458 0.00289 -0.00063
Ag1 -0.00251 -0.00084 -0.00082
Ag2 0.00944 0.02014 -0.00282
Ag3 0.00125 0.00358 -0.00111

Cl20 moved by -0.01500 -0.00002 -0.00002
Cl1 -0.00460 0.00290 0.00071
Cl2 -0.00068 -0.00061 0.00096
Cl3 0.00192 0.00202 -0.00385
Cl4 0.00017 0.00073 -0.00040
Cl5 0.00193 0.00099 0.00044
Cl6 0.00188 0.00055 0.00287
Cl7 -0.00176 -0.00032 0.00252
Cl8 0.00220 -0.00080 0.00106
Cl9 0.00213 0.00108 -0.00254
Cl10 -0.00745 0.00625 -0.00076
Cl11 -0.00205 0.00043 -0.00089
Cl12 0.00030 -0.00195 -0.00151
Cl13 0.00072 -0.00041 0.00065
Cl14 -0.00055 0.00192 -0.00053
Cl15 0.00036 0.00317 0.00031
Cl16 -0.00175 0.00070 0.00012
Cl17 -0.00043 -0.00093 -0.00141
Cl18 -0.00107 -0.00017 0.00281
Cl19 -0.00170 -0.00012 -0.00118
Cl20 0.08367 -0.04313 -0.01945
Cl21 0.00095 0.00049 0.00108
Cl22 0.00058 -0.00003 -0.00124
Cl23 0.00068 0.00018 0.00097
Cl24 -0.00055 0.00202 -0.00219
Cl25 -0.02693 0.00337 -0.00818
Cl26 0.00186 -0.00511 -0.00104
Cl27 -0.00602 0.00533 0.00846
Cl28 -0.00111 -0.00269 0.00156
Nb1 -0.03274 0.04956 0.01879
Nb2 -0.00004 0.00062 -0.00358
Nb3 -0.00142 -0.00015 -0.00120
Nb4 -0.00019 -0.00375 -0.00540
Nb5 -0.00072 -0.00066 0.00530
Ag1 -0.00093 -0.00128 0.00267
Ag2 -0.00707 -0.02054 0.00535
Ag3 0.00041 0.00034 -0.00127

Cl20 moved by 0.00404 0.01444 0.00002
Cl1 0.00212 0.00435 -0.00232
Cl2 -0.00074 -0.00046 0.00099
Cl3 0.00220 0.00219 -0.00412
Cl4 -0.00053 0.00238 0.00012
Cl5 0.00243 0.00203 0.00059
Cl6 0.00028 0.00594 0.00716
Cl7 -0.00186 -0.00045 0.00259
Cl8 0.00252 -0.00065 0.00119
Cl9 -0.00203 0.01280 -0.01167
Cl10 -0.00657 0.01351 -0.00132
Cl11 -0.00225 0.00475 -0.00294
Cl12 0.00017 -0.00201 -0.00128
Cl13 0.00076 -0.00055 -0.00057
Cl14 -0.00039 0.00167 -0.00058
Cl15 0.00029 0.00487 0.00032
Cl16 -0.00165 0.00006 -0.00261
Cl17 0.00104 0.00360 0.00355
Cl18 -0.00091 -0.00002 0.00265
Cl19 -0.00189 0.00010 -0.00141
Cl20 0.02046 -0.13165 -0.01261
Cl21 0.00099 0.00061 0.00131
Cl22 0.00055 -0.00007 -0.00128
Cl23 0.00081 0.00020 0.00110
Cl24 -0.00048 0.00188 -0.00211
Cl25 0.00163 -0.00410 -0.00390
Cl26 0.00108 0.01681 0.00935
Cl27 -0.00405 -0.00198 0.00399
Cl28 -0.00105 -0.00281 0.00158
Nb1 -0.02329 0.05891 0.02081
Nb2 -0.00041 0.00045 -0.00423
Nb3 -0.00181 0.00031 -0.00107
Nb4 -0.00168 -0.01083 -0.00417
Nb5 -0.00041 -0.00283 0.00808
Ag1 -0.00255 0.00003 0.00136
Ag2 0.01600 0.02238 -0.00702
Ag3 0.00123 -0.00142 -0.00151

Cl20 moved by -0.00404 -0.01444 -0.00002
Cl1 -0.00211 -0.00323 0.00645
Cl2 -0.00019 -0.00162 0.00066
Cl3 0.00144 0.00111 -0.00195
Cl4 0.00195 -0.00324 -0.00084
Cl5 0.00085 -0.00073 -0.00018
Cl6 0.00227 -0.00865 -0.00390
Cl7 -0.00100 0.00002 0.00116
Cl8 0.00154 -0.00116 0.00068
Cl9 0.00273 -0.01393 0.01103
Cl10 0.00718 -0.01616 0.00170
Cl11 0.00054 -0.00391 0.00294
Cl12 0.00144 -0.00325 0.00056
Cl13 0.00182 0.00070 -0.00141
Cl14 -0.00086 0.00275 -0.00038
Cl15 0.00186 -0.00191 0.00036
Cl16 -0.00231 -0.00117 0.00220
Cl17 -0.00019 -0.00584 -0.00437
Cl18 -0.00126 -0.00083 0.00273
Cl19 -0.00003 -0.00002 -0.00017
Cl20 -0.01874 0.13423 0.01082
Cl21 0.00219 0.00135 0.00185
Cl22 0.00098 0.00014 -0.00116
Cl23 0.00022 0.00010 0.00043
Cl24 -0.00070 0.00266 -0.00244
Cl25 0.00230 0.00345 0.00136
Cl26 -0.00381 -0.01787 -0.00870
Cl27 0.00367 0.00438 -0.00543
Cl28 -0.00093 -0.00189 0.00095
Nb1 0.02118 -0.05668 -0.01726
Nb2 0.00001 0.00162 -0.00059
Nb3 -0.00380 -0.00393 0.00001
Nb4 0.00232 0.01030 -0.00323
Nb5 -0.00491 0.00495 -0.00345
Ag1 -0.00090 -0.00209 0.00041
Ag2 -0.01515 -0.02496 0.01003
Ag3 0.00042 0.00533 -0.00087

Cl20 moved by 0.00004 0.00008 0.01500
Cl1 0.00035 -0.00006 0.00178
Cl2 -0.00057 -0.00086 0.00091
Cl3 0.00174 0.00155 -0.00292
Cl4 0.00067 -0.00001 -0.00021
Cl5 0.00169 0.00090 0.00027
Cl6 0.00083 0.00053 0.00257
Cl7 -0.00191 -0.00036 0.00280
Cl8 0.00229 -0.00083 0.00113
Cl9 0.00251 -0.01035 0.00187
Cl10 -0.00314 0.00427 0.00277
Cl11 -0.00032 -0.00017 0.00078
Cl12 0.00165 -0.00348 0.00214
Cl13 -0.00007 -0.00035 0.00399
Cl14 -0.00068 0.00229 -0.00046
Cl15 0.00121 0.00179 0.00048
Cl16 -0.00171 0.00012 -0.00064
Cl17 0.00084 0.00025 0.00082
Cl18 -0.00118 -0.00048 0.00284
Cl19 -0.00104 0.00004 -0.00092
Cl20 0.01790 -0.01659 -0.03525
Cl21 0.00156 0.00093 0.00158
Cl22 0.00104 0.00007 -0.00097
Cl23 0.00079 0.00016 0.00108
Cl24 -0.00066 0.00191 -0.00178
Cl25 0.00452 -0.00411 -0.00345
Cl26 -0.00012 0.00837 0.00148
Cl27 -0.00918 0.00736 0.00627
Cl28 -0.00121 -0.00295 0.00204
Nb1 -0.00941 0.01663 0.01655
Nb2 -0.00011 0.00125 -0.00454
Nb3 -0.00244 -0.00098 -0.00259
Nb4 0.00031 -0.00196 -0.00388
Nb5 -0.00295 0.00099 0.00299
Ag1 -0.00144 -0.00090 0.00080
Ag2 -0.00231 -0.00612 0.00032
Ag3 0.00054 0.00113 -0.00067

Cl20 moved by -0.00004 -0.00008 -0.01500
Cl1 -0.00027 0.00119 0.00233
Cl2 -0.00036 -0.00122 0.00074
Cl3 0.00190 0.00173 -0.00315
Cl4 0.00076 -0.00088 -0.00051
Cl5 0.00160 0.00041 0.00014
Cl6 0.00168 -0.00312 0.00081
Cl7 -0.00094 -0.00007 0.00095
Cl8 0.00176 -0.00097 0.00074
Cl9 -0.00174 0.00908 -0.00221
Cl10 0.00380 -0.00724 -0.00230
Cl11 -0.00138 0.00109 -0.00085
Cl12 0.00000 -0.00183 -0.00270
Cl13 0.00273 0.00052 -0.00628
Cl14 -0.00057 0.00212 -0.00051
Cl15 0.00095 0.00117 0.00020
Cl16 -0.00226 -0.00128 0.00018
Cl17 0.00003 -0.00248 -0.00159
Cl18 -0.00099 -0.00037 0.00254
Cl19 -0.00088 0.00005 -0.00066
Cl20 -0.02025 0.01959 0.03543
Cl21 0.00163 0.00103 0.00158
Cl22 0.00048 0.00000 -0.00147
Cl23 0.00023 0.00014 0.00046
Cl24 -0.00052 0.00264 -0.00278
Cl25 -0.00061 0.00359 0.00103
Cl26 -0.00268 -0.00991 -0.00123
Cl27 0.00853 -0.00470 -0.00754
Cl28 -0.00076 -0.00172 0.00046
Nb1 0.00989 -0.01723 -0.01453
Nb2 -0.00028 0.00080 -0.00026
Nb3 -0.00320 -0.00268 0.00159
Nb4 0.00027 0.00142 -0.00349
Nb5 -0.00239 0.00118 0.00161
Ag1 -0.00202 -0.00121 0.00100
Ag2 0.00474 0.00635 0.00198
Ag3 0.00112 0.00281 -0.00170

Cl21 moved by 0.01500 0.00002 0.00002
Cl1 -0.00021 0.00042 0.00294
Cl2 -0.00086 -0.00131 0.00085
Cl3 0.00152 0.00152 -0.00201
Cl4 0.00061 -0.00002 0.00006
Cl5 0.00126 0.00060 -0.00006
Cl6 0.00158 -0.00085 0.00174
Cl7 -0.00188 -0.00055 0.00219
Cl8 0.00112 -0.00151 0.00140
Cl9 0.00173 -0.00066 0.00236
Cl10 0.00011 -0.00085 0.00044
Cl11 -0.00057 0.00067 0.00051
Cl12 0.00068 -0.00223 -0.00014
Cl13 0.02136 0.00967 -0.01002
Cl14 -0.00418 0.00748 0.00134
Cl15 0.00010 0.00253 0.00022
Cl16 -0.00200 -0.00041 -0.00017
Cl17 0.00094 -0.00149 -0.00046
Cl18 -0.00038 0.00046 0.00095
Cl19 -0.00027 0.00033 -0.00027
Cl20 -0.00044 0.00075 -0.00020
Cl21 -0.12435 -0.04588 -0.04830
Cl22 0.01974 0.00059 0.00682
Cl23 -0.00223 0.00011 -0.00123
Cl24 0.01401 -0.00888 0.00507
Cl25 0.00327 0.00055 0.00014
Cl26 -0.00078 -0.00062 0.00095
Cl27 -0.00039 0.00089 0.00079
Cl28 -0.00253 -0.00421 0.00649
Nb1 -0.00177 -0.00003 -0.00393
Nb2 0.00536 0.00443 -0.00257
Nb3 0.06701 0.04378 0.04167
Nb4 0.00007 -0.00257 -0.00168
Nb5 -0.00279 0.00023 -0.00057
Ag1 0.00319 -0.00472 -0.00474
Ag2 0.00109 0.00017 0.00093
Ag3 0.00088 0.00161 -0.00149

Cl21 moved by -0.01500 -0.00002 -0.00002
Cl1 0.00029 0.00073 0.00114
Cl2 -0.00007 -0.00076 0.00080
Cl3 0.00213 0.00177 -0.00408
Cl4 0.00082 -0.00086 -0.00079
Cl5 0.00203 0.00071 0.00048
Cl6 0.00093 -0.00173 0.00164
Cl7 -0.00097 0.00013 0.00155
Cl8 0.00293 -0.00029 0.00048
Cl9 -0.00093 -0.00072 -0.00267
Cl10 0.00045 -0.00199 -0.00004
Cl11 -0.00115 0.00026 -0.00061
Cl12 0.00095 -0.00307 -0.00055
Cl13 -0.01915 -0.00979 0.00821
Cl14 0.00304 -0.00307 -0.00225
Cl15 0.00210 0.00037 0.00046
Cl16 -0.00197 -0.00074 -0.00029
Cl17 -0.00005 -0.00072 -0.00029
Cl18 -0.00180 -0.00132 0.00446
Cl19 -0.00166 -0.00025 -0.00131
Cl20 -0.00172 0.00235 -0.00014
Cl21 0.13244 0.05088 0.05469
Cl22 -0.01844 -0.00049 -0.00928
Cl23 0.00328 0.00016 0.00280
Cl24 -0.01546 0.01368 -0.00980
Cl25 0.00050 -0.00108 -0.00274
Cl26 -0.00205 -0.00100 -0.00066
Cl27 0.00000 0.00161 -0.00224
Cl28 0.00063 -0.00046 -0.00392
Nb1 0.00225 -0.00028 0.00654
Nb2 -0.00579 -0.00239 -0.00224
Nb3 -0.07676 -0.05059 -0.04627
Nb4 0.00048 0.00207 -0.00572
Nb5 -0.00255 0.00196 0.00526
Ag1 -0.00674 0.00275 0.00681
Ag2 0.00125 -0.00014 0.00151
Ag3 0.00078 0.00232 -0.00088

Cl21 moved by 0.00404 0.01444 0.00002
Cl1 -0.00020 0.00047 0.00301
Cl2 -0.00083 -0.00084 0.00076
Cl3 0.00146 0.00147 -0.00170
Cl4 0.00051 0.00021 0.00008
Cl5 0.00120 0.00068 -0.00007
Cl6 0.00157 -0.00056 0.00196
Cl7 -0.00141 -0.00058 0.00147
Cl8 0.00126 -0.00146 0.00007
Cl9 0.00236 -0.00057 0.00175
Cl10 0.00015 -0.00091 0.00037
Cl11 -0.00050 0.00073 0.00061
Cl12 0.00068 -0.00225 -0.00011
Cl13 0.01682 0.00344 -0.00931
Cl14 0.00382 0.01662 0.00791
Cl15 -0.00040 0.00877 0.00102
Cl16 -0.00202 -0.00024 -0.00022
Cl17 0.00036 0.00050 -0.00051
Cl18 -0.00047 0.00051 0.00076
Cl19 -0.00006 0.00043 -0.00021
Cl20 -0.00042 0.00083 -0.00023
Cl21 -0.07789 -0.06722 -0.03689
Cl22 0.01612 0.00489 0.00811
Cl23 -0.00194 0.00265 -0.00346
Cl24 -0.00415 0.00028 -0.00619
Cl25 0.00384 -0.00037 0.00153
Cl26 -0.00096 -0.00073 0.00070
Cl27 -0.00030 0.00100 0.00058
Cl28 -0.00149 -0.00649 0.00447
Nb1 -0.00202 -0.00025 -0.00272
Nb2 0.00198 0.00339 0.00138
Nb3 0.04312 0.04176 0.02993
Nb4 0.00154 -0.00567 -0.00204
Nb5 -0.00281 -0.00005 -0.00112
Ag1 -0.00091 -0.00220 -0.00117
Ag2 0.00115 0.00015 0.00099
Ag3 0.00085 0.00160 -0.00149

Cl21 moved by -0.00404 -0.01444 -0.00002
Cl1 0.00028 0.00068 0.00108
Cl2 -0.00010 -0.00124 0.00089
Cl3 0.00219 0.00183 -0.00439
Cl4 0.00092 -0.00108 -0.00081
Cl5 0.00208 0.00064 0.00048
Cl6 0.00094 -0.00199 0.00143
Cl7 -0.00144 0.00015 0.00227
Cl8 0.00278 -0.00036 0.00180
Cl9 -0.00154 -0.00083 -0.00206
Cl10 0.00040 -0.00193 0.00004
Cl11 -0.00122 0.00020 -0.00070
Cl12 0.00095 -0.00304 -0.00058
Cl13 -0.01450 -0.00326 0.00740
Cl14 -0.00520 -0.01268 -0.00919
Cl15 0.00252 -0.00563 -0.00030
Cl16 -0.00195 -0.00088 -0.00024
Cl17 0.00050 -0.00265 -0.00021
Cl18 -0.00170 -0.00136 0.00462
Cl19 -0.00187 -0.00035 -0.00137
Cl20 -0.00171 0.00226 -0.00011
Cl21 0.08431 0.07008 0.04222
Cl22 -0.01475 -0.00497 -0.01060
Cl23 0.00291 -0.00223 0.00485
Cl24 0.00307 0.00419 0.00167
Cl25 -0.00004 -0.00017 -0.00408
Cl26 -0.00187 -0.00090 -0.00041
Cl27 -0.00010 0.00149 -0.00201
Cl28 -0.00043 0.00178 -0.00181
Nb1 0.00246 -0.00006 0.00527
Nb2 -0.00233 -0.00125 -0.00617
Nb3 -0.05156 -0.04589 -0.03296
Nb4 -0.00090 0.00495 -0.00536
Nb5 -0.00252 0.00222 0.00578
Ag1 -0.00255 0.00009 0.00299
Ag2 0.00119 -0.00013 0.00145
Ag3 0.00081 0.00232 -0.00088

Cl21 moved by 0.00004 0.00008 0.01500
Cl1 -0.00030 0.00039 0.00324
Cl2 -0.00012 -0.00192 0.00048
Cl3 0.00149 0.00146 -0.00190
Cl4 0.00063 -0.00002 0.00017
Cl5 0.00092 0.00050 -0.00018
Cl6 0.00153 -0.00073 0.00199
Cl7 -0.00180 -0.00071 0.00212
Cl8 0.00242 -0.00209 0.00086
Cl9 0.00292 -0.00022 0.00208
Cl10 0.00008 -0.00078 0.00046
Cl11 -0.00049 0.00074 0.00072
Cl12 0.00048 -0.00181 0.00005
Cl13 -0.00365 -0.00427 -0.00806
Cl14 0.00144 0.01129 0.00155
Cl15 0.00009 0.00732 0.00073
Cl16 -0.00209 -0.00051 0.00008
Cl17 0.00081 -0.00177 -0.00012
Cl18 -0.00047 0.00034 0.00103
Cl19 -0.00022 0.00031 -0.00029
Cl20 -0.00056 0.00111 -0.00017
Cl21 -0.04939 -0.02565 -0.06213
Cl22 0.00844 0.00094 0.00845
Cl23 -0.00063 -0.00217 0.00082
Cl24 0.00552 -0.00275 -0.00351
Cl25 0.00512 -0.00121 0.00824
Cl26 -0.00052 -0.00053 0.00115
Cl27 -0.00040 0.00091 0.00156
Cl28 0.00582 -0.00613 0.02038
Nb1 -0.00322 -0.00152 -0.00480
Nb2 0.00011 0.00759 -0.00038
Nb3 0.02886 0.02420 0.02974
Nb4 0.00124 -0.00297 -0.00220
Nb5 -0.00255 -0.00014 -0.00119
Ag1 -0.00349 -0.00106 0.00011
Ag2 0.00115 0.00019 0.00068
Ag3 0.00083 0.00166 -0.00175

Cl21 moved by -0.00004 -0.00008 -0.01500
Cl1 0.00038 0.00076 0.00086
Cl2 -0.00081 -0.00015 0.00118
Cl3 0.00216 0.00182 -0.00416
Cl4 0.00079 -0.00085 -0.00089
Cl5 0.00235 0.00081 0.00059
Cl6 0.00098 -0.00183 0.00139
Cl7 -0.00107 0.00028 0.00165
Cl8 0.00163 0.00029 0.00103
Cl9 -0.00205 -0.00115 -0.00241
Cl10 0.00047 -0.00204 -0.00005
Cl11 -0.00123 0.00019 -0.00080
Cl12 0.00115 -0.00350 -0.00074
Cl13 0.00627 0.00444 0.00594
Cl14 -0.00271 -0.00695 -0.00247
Cl15 0.00206 -0.00425 -0.00005
Cl16 -0.00188 -0.00063 -0.00054
Cl17 0.00008 -0.00043 -0.00062
Cl18 -0.00169 -0.00118 0.00432
Cl19 -0.00169 -0.00022 -0.00128
Cl20 -0.00157 0.00197 -0.00017
Cl21 0.05448 0.02839 0.06557
Cl22 -0.00681 -0.00087 -0.01099
Cl23 0.00168 0.00252 0.00072
Cl24 -0.00667 0.00726 -0.00096
Cl25 -0.00122 0.00063 -0.01040
Cl26 -0.00229 -0.00108 -0.00084
Cl27 0.00001 0.00159 -0.00295
Cl28 -0.00801 0.00148 -0.01851
Nb1 0.00353 0.00113 0.00730
Nb2 -0.00052 -0.00555 -0.00455
Nb3 -0.03623 -0.02869 -0.03073
Nb4 -0.00064 0.00233 -0.00515
Nb5 -0.00279 0.00234 0.00578
Ag1 -0.00017 -0.00094 0.00181
Ag2 0.00118 -0.00016 0.00175
Ag3 0.00083 0.00225 -0.00063

Cl22 moved by 0.01500 0.00002 0.00002
Cl1 -0.00058 0.00059 0.00369
Cl2 -0.00099 -0.00050 0.00073
Cl3 0.00133 0.00150 -0.00163
Cl4 0.00021 0.00074 0.00044
Cl5 0.00209 0.00083 0.00044
Cl6 0.00139 -0.00129 0.00197
Cl7 -0.00168 -0.00005 0.00127
Cl8 -0.00101 -0.00295 -0.00013
Cl9 0.00033 -0.00092 0.00123
Cl10 0.00006 -0.00099 0.00051
Cl11 -0.00026 0.00102 0.00088
Cl12 -0.00014 -0.00048 -0.00063
Cl13 -0.00249 -0.00021 0.00518
Cl14 0.01643 -0.00902 0.00310
Cl15 0.00063 0.00272 0.00037
Cl16 -0.00215 -0.00049 0.00017
Cl17 0.00095 -0.00200 -0.00026
Cl18 -0.00015 0.00059 0.00074
Cl19 -0.00042 0.00054 -0.00011
Cl20 -0.00089 0.00127 0.00011
Cl21 0.02081 0.01175 0.00914
Cl22 -0.15529 -0.03559 -0.08549
Cl23 -0.00073 0.00093 0.00015
Cl24 -0.00185 0.00800 -0.00188
Cl25 0.00292 0.00003 -0.00008
Cl26 -0.00101 -0.00065 0.00057
Cl27 -0.00056 0.00101 0.00032
Cl28 0.01387 0.00883 -0.00682
Nb1 -0.00035 -0.00022 -0.00232
Nb2 0.00586 -0.00085 0.00183
Nb3 0.10508 0.01987 0.07278
Nb4 -0.00104 -0.00130 -0.00213
Nb5 -0.00089 -0.00274 -0.00243
Ag1 -0.00154 -0.00176 -0.00033
Ag2 0.00124 0.00016 0.00049
Ag3 0.00078 0.00161 -0.00188

Cl22 moved by -0.01500 -0.00002 -0.00002
Cl1 0.00065 0.00056 0.00041
Cl2 0.00006 -0.00157 0.00092
Cl3 0.00229 0.00180 -0.00440
Cl4 0.00121 -0.00161 -0.00115
Cl5 0.00120 0.00049 -0.00003
Cl6 0.00113 -0.00128 0.00142
Cl7 -0.00118 -0.00038 0.00247
Cl8 0.00503 0.00111 0.00202
Cl9 0.00047 -0.00049 -0.00158
Cl10 0.00049 -0.00184 -0.00010
Cl11 -0.00146 -0.00009 -0.00096
Cl12 0.00174 -0.00478 -0.00003
Cl13 0.00494 0.00034 -0.00729
Cl14 -0.01742 0.01318 -0.00391
Cl15 0.00153 0.00026 0.00031
Cl16 -0.00183 -0.00065 -0.00063
Cl17 -0.00007 -0.00020 -0.00049
Cl18 -0.00201 -0.00142 0.00462
Cl19 -0.00156 -0.00048 -0.00150
Cl20 -0.00125 0.00182 -0.00045
Cl21 -0.01734 -0.00965 -0.00593
Cl22 0.14993 0.03335 0.07757
Cl23 0.00174 -0.00063 0.00139
Cl24 0.00058 -0.00353 -0.00271
Cl25 0.00090 -0.00056 -0.00243
Cl26 -0.00182 -0.00097 -0.00028
Cl27 0.00016 0.00149 -0.00175
Cl28 -0.01562 -0.01325 0.00918
Nb1 0.00076 -0.00011 0.00487
Nb2 -0.00620 0.00291 -0.00663
Nb3 -0.10437 -0.02123 -0.06826
Nb4 0.00161 0.00071 -0.00524
Nb5 -0.00436 0.00489 0.00701
Ag1 -0.00190 -0.00036 0.00214
Ag2 0.00109 -0.00014 0.00193
Ag3 0.00088 0.00230 -0.00050

Cl22 moved by 0.00404 0.01444 0.00002
Cl1 -0.00030 0.00066 0.00292
Cl2 -0.00096 -0.00048 0.00068
Cl3 0.00092 0.00249 -0.00205
Cl4 0.00033 0.00045 0.00010
Cl5 0.00215 0.00090 0.00044
Cl6 0.00130 -0.00118 0.00186
Cl7 -0.00115 -0.00014 0.00095
Cl8 0.00093 0.00105 -0.00171
Cl9 0.00037 -0.00089 0.00041
Cl10 0.00019 -0.00123 0.00032
Cl11 -0.00053 0.00079 0.00037
Cl12 0.00003 -0.00123 -0.00007
Cl13 -0.00010 -0.00274 0.00154
Cl14 -0.00256 -0.00237 -0.00342
Cl15 0.00066 0.00301 0.00041
Cl16 -0.00208 -0.00036 -0.00013
Cl17 0.00070 -0.00132 -0.00034
Cl18 -0.00024 0.00232 -0.00027
Cl19 -0.00027 0.00052 -0.00022
Cl20 -0.00096 0.00135 -0.00006
Cl21 0.00720 0.00865 0.00442
Cl22 -0.07437 -0.04701 -0.04364
Cl23 0.00070 0.00100 0.00000
Cl24 0.00527 0.01884 0.00304
Cl25 0.00227 -0.00012 -0.00085
Cl26 -0.00131 -0.00078 0.00029
Cl27 -0.00035 0.00113 -0.00026
Cl28 0.01032 0.00376 -0.00394
Nb1 0.00004 0.00002 -0.00018
Nb2 0.00175 -0.00105 0.00325
Nb3 0.05221 0.01729 0.03888
Nb4 -0.00055 -0.00247 -0.00219
Nb5 -0.00186 -0.00141 0.00010
Ag1 -0.00178 -0.00128 -0.00005
Ag2 0.00124 0.00009 0.00091
Ag3 0.00079 0.00175 -0.00151

Cl22 moved by -0.00404 -0.01444 -0.00002
Cl1 0.00038 0.00049 0.00116
Cl2 0.00004 -0.00161 0.00096
Cl3 0.00277 0.00075 -0.00410
Cl4 0.00110 -0.00135 -0.00083
Cl5 0.00113 0.00041 -0.00004
Cl6 0.00121 -0.00138 0.00152
Cl7 -0.00171 -0.00029 0.00280
Cl8 0.00310 -0.00277 0.00349
Cl9 0.00042 -0.00051 -0.00077
Cl10 0.00037 -0.00160 0.00009
Cl11 -0.00120 0.00013 -0.00047
Cl12 0.00158 -0.00406 -0.00059
Cl13 0.00266 0.00288 -0.00367
Cl14 0.00123 0.00683 0.00244
Cl15 0.00151 -0.00005 0.00027
Cl16 -0.00189 -0.00078 -0.00033
Cl17 0.00017 -0.00086 -0.00041
Cl18 -0.00195 -0.00328 0.00575
Cl19 -0.00168 -0.00045 -0.00138
Cl20 -0.00118 0.00174 -0.00028
Cl21 -0.00412 -0.00671 -0.00135
Cl22 0.07421 0.04715 0.04015
Cl23 0.00033 -0.00070 0.00154
Cl24 -0.00631 -0.01384 -0.00736
Cl25 0.00154 -0.00041 -0.00168
Cl26 -0.00152 -0.00084 0.00000
Cl27 -0.00005 0.00136 -0.00118
Cl28 -0.01208 -0.00842 0.00640
Nb1 0.00038 -0.00034 0.00276
Nb2 -0.00209 0.00320 -0.00804
Nb3 -0.05632 -0.02146 -0.03877
Nb4 0.00116 0.00190 -0.00523
Nb5 -0.00348 0.00358 0.00461
Ag1 -0.00168 -0.00081 0.00189
Ag2 0.00109 -0.00006 0.00153
Ag3 0.00088 0.00217 -0.00086

Cl22 moved by 0.00004 0.00008 0.01500
Cl1 -0.00053 0.00054 0.00351
Cl2 -0.00038 -0.00133 0.00041
Cl3 0.00107 0.00165 -0.00168
Cl4 0.00041 0.00035 0.00027
Cl5 0.00172 0.00064 0.00021
Cl6 0.00128 -0.00128 0.00184
Cl7 -0.00156 -0.00030 0.00166
Cl8 0.00005 -0.00464 0.00111
Cl9 0.00030 -0.00081 0.00105
Cl10 0.00003 -0.00094 0.00051
Cl11 -0.00043 0.00077 0.00062
Cl12 -0.00127 -0.00025 0.00348
Cl13 0.00859 0.00232 0.02001
Cl14 0.00456 -0.00354 -0.00284
Cl15 0.00076 0.00230 0.00045
Cl16 -0.00212 -0.00056 0.00009
Cl17 0.00073 -0.00173 -0.00046
Cl18 -0.00058 -0.00118 0.00223
Cl19 -0.00023 0.00041 -0.00012
Cl20 -0.00106 0.00148 0.00008
Cl21 0.00965 0.00848 0.01134
Cl22 -0.08277 -0.02133 -0.08886
Cl23 -0.00010 -0.00050 -0.00015
Cl24 0.00163 0.01052 -0.00293
Cl25 0.00316 0.00009 0.00013
Cl26 -0.00091 -0.00057 0.00062
Cl27 -0.00058 0.00102 0.00036
Cl28 -0.00540 -0.00619 -0.00134
Nb1 -0.00037 -0.00078 -0.00247
Nb2 0.00095 0.00376 0.00208
Nb3 0.06497 0.01378 0.05367
Nb4 -0.00018 -0.00060 -0.00254
Nb5 -0.00161 -0.00124 -0.00081
Ag1 -0.00180 -0.00223 -0.00027
Ag2 0.00127 0.00021 0.00059
Ag3 0.00076 0.00170 -0.00182

Cl22 moved by -0.00004 -0.00008 -0.01500
Cl1 0.00063 0.00061 0.00055
Cl2 -0.00055 -0.00074 0.00125
Cl3 0.00258 0.00164 -0.00440
Cl4 0.00103 -0.00125 -0.00101
Cl5 0.00157 0.00068 0.00019
Cl6 0.00123 -0.00128 0.00154
Cl7 -0.00130 -0.00013 0.00210
Cl8 0.00405 0.00294 0.00076
Cl9 0.00050 -0.00059 -0.00142
Cl10 0.00052 -0.00189 -0.00010
Cl11 -0.00130 0.00015 -0.00072
Cl12 0.00300 -0.00515 -0.00438
Cl13 -0.00575 -0.00209 -0.02127
Cl14 -0.00587 0.00796 0.00181
Cl15 0.00140 0.00069 0.00023
Cl16 -0.00184 -0.00057 -0.00058
Cl17 0.00015 -0.00047 -0.00030
Cl18 -0.00157 0.00033 0.00310
Cl19 -0.00172 -0.00034 -0.00148
Cl20 -0.00108 0.00161 -0.00042
Cl21 -0.00651 -0.00653 -0.00804
Cl22 0.08108 0.02048 0.08549
Cl23 0.00114 0.00081 0.00171
Cl24 -0.00283 -0.00601 -0.00164
Cl25 0.00067 -0.00062 -0.00264
Cl26 -0.00192 -0.00105 -0.00033
Cl27 0.00019 0.00148 -0.00179
Cl28 0.00339 0.00148 0.00391
Nb1 0.00078 0.00044 0.00506
Nb2 -0.00139 -0.00170 -0.00699
Nb3 -0.06756 -0.01651 -0.05431
Nb4 0.00075 -0.00002 -0.00474
Nb5 -0.00375 0.00349 0.00545
Ag1 -0.00166 0.00011 0.00211
Ag2 0.00106 -0.00018 0.00185
Ag3 0.00091 0.00223 -0.00054

Cl23 moved by 0.01500 0.00002 0.00002
Cl1 -0.00008 0.00055 0.00247
Cl2 0.01593 -0.01265 0.00436
Cl3 0.00267 0.00241 -0.00459
Cl4 0.00116 -0.00138 -0.00010
Cl5 0.00195 0.00103 0.00072
Cl6 0.00182 -0.00082 0.00250
Cl7 -0.00519 -0.00046 0.00823
Cl8 0.02280 0.01021 0.00582
Cl9 0.00021 -0.00100 0.00072
Cl10 0.00036 -0.00156 0.00052
Cl11 -0.00077 0.00035 0.00021
Cl12 0.00055 -0.00192 -0.00035
Cl13 0.00097 0.00028 -0.00169
Cl14 -0.00106 0.00269 -0.00071
Cl15 -0.00024 0.00275 -0.00005
Cl16 -0.00263 -0.00056 0.00130
Cl17 -0.00006 -0.00013 0.00030
Cl18 -0.00148 -0.00054 0.00391
Cl19 -0.00049 0.00014 -0.00056
Cl20 -0.00124 0.00190 0.00011
Cl21 -0.00115 -0.00075 0.00043
Cl22 -0.00047 0.00058 -0.00184
Cl23 -0.14082 -0.02749 -0.07668
Cl24 0.01342 0.01247 -0.00963
Cl25 0.00229 -0.00014 -0.00073
Cl26 -0.00049 -0.00032 0.00092
Cl27 -0.00063 0.00086 0.00062
Cl28 -0.00182 0.00422 0.00158
Nb1 -0.00027 -0.00036 -0.00226
Nb2 0.09337 0.01418 0.06565
Nb3 0.00256 -0.00320 0.00413
Nb4 0.00202 -0.00364 -0.00806
Nb5 -0.00400 0.00079 0.00351
Ag1 -0.00122 -0.00030 0.00058
Ag2 0.00114 -0.00023 0.00061
Ag3 0.00089 0.00206 -0.00193

Cl23 moved by -0.01500 -0.00002 -0.00002
Cl1 0.00016 0.00060 0.00161
Cl2 -0.01714 0.01083 -0.00286
Cl3 0.00097 0.00087 -0.00147
Cl4 0.00026 0.00052 -0.00063
Cl5 0.00137 0.00030 -0.00029
Cl6 0.00069 -0.00175 0.00088
Cl7 0.00249 0.00007 -0.00441
Cl8 -0.01901 -0.01214 -0.00397
Cl9 0.00058 -0.00040 -0.00108
Cl10 0.00020 -0.00127 -0.00012
Cl11 -0.00095 0.00058 -0.00030
Cl12 0.00108 -0.00337 -0.00034
Cl13 0.00163 -0.00012 -0.00033
Cl14 -0.00019 0.00172 -0.00026
Cl15 0.00244 0.00021 0.00069
Cl16 -0.00133 -0.00057 -0.00177
Cl17 0.00094 -0.00206 -0.00106
Cl18 -0.00067 -0.00032 0.00143
Cl19 -0.00144 -0.00006 -0.00102
Cl20 -0.00090 0.00119 -0.00045
Cl21 0.00436 0.00275 0.00271
Cl22 0.00201 -0.00050 -0.00060
Cl23 0.14827 0.02974 0.08358
Cl24 -0.01482 -0.00817 0.00522
Cl25 0.00152 -0.00039 -0.00180
Cl26 -0.00235 -0.00131 -0.00063
Cl27 0.00024 0.00164 -0.00206
Cl28 -0.00007 -0.00884 0.00098
Nb1 0.00070 0.00004 0.00486
Nb2 -0.09970 -0.01406 -0.07588
Nb3 -0.00823 -0.00045 -0.00515
Nb4 -0.00151 0.00306 0.00075
Nb5 -0.00132 0.00138 0.00113
Ag1 -0.00225 -0.00181 0.00126
Ag2 0.00119 0.00026 0.00183
Ag3 0.00078 0.00186 -0.00043

Cl23 moved by 0.00404 0.01444 0.00002
Cl1 -0.00001 0.00072 0.00211
Cl2 -0.00342 -0.00523 -0.00247
Cl3 0.00265 0.00398 -0.00558
Cl4 0.00091 -0.00070 -0.00029
Cl5 0.00212 0.00101 0.00056
Cl6 0.00158 -0.00101 0.00206
Cl7 -0.00307 -0.00300 0.00432
Cl8 0.00757 0.00667 0.00277
Cl9 0.00035 -0.00086 0.00012
Cl10 0.00037 -0.00160 0.00033
Cl11 -0.00084 0.00048 0.00007
Cl12 0.00040 -0.00151 -0.00037
Cl13 0.00170 0.00022 -0.00213
Cl14 -0.00117 0.00288 -0.00075
Cl15 -0.00001 0.00237 0.00132
Cl16 -0.00240 -0.00045 0.00067
Cl17 -0.00001 -0.00026 0.00007
Cl18 -0.00187 0.00027 0.00363
Cl19 -0.00044 0.00022 -0.00057
Cl20 -0.00115 0.00170 -0.00008
Cl21 0.00083 0.00291 -0.00096
Cl22 0.00118 0.00082 -0.00202
Cl23 -0.06527 -0.04437 -0.03809
Cl24 0.00998 0.00783 -0.00721
Cl25 0.00194 -0.00025 -0.00117
Cl26 -0.00109 -0.00063 0.00042
Cl27 -0.00039 0.00102 -0.00022
Cl28 0.00563 0.01544 0.00526
Nb1 0.00009 -0.00002 -0.00002
Nb2 0.04730 0.01721 0.03400
Nb3 -0.00189 -0.00386 0.00604
Nb4 0.00139 -0.00276 -0.00607
Nb5 -0.00357 -0.00068 0.00377
Ag1 -0.00144 -0.00045 0.00101
Ag2 0.00114 -0.00017 0.00095
Ag3 0.00090 0.00202 -0.00149

Cl23 moved by -0.00404 -0.01444 -0.00002
Cl1 0.00009 0.00043 0.00197
Cl2 0.00256 0.00309 0.00413
Cl3 0.00101 -0.00059 -0.00058
Cl4 0.00052 -0.00018 -0.00044
Cl5 0.00118 0.00031 -0.00013
Cl6 0.00094 -0.00156 0.00133
Cl7 0.00026 0.00258 -0.00047
Cl8 -0.00339 -0.00843 -0.00084
Cl9 0.00044 -0.00055 -0.00048
Cl10 0.00019 -0.00124 0.00009
Cl11 -0.00088 0.00044 -0.00016
Cl12 0.00122 -0.00378 -0.00033
Cl13 0.00090 -0.00006 0.00010
Cl14 -0.00009 0.00154 -0.00021
Cl15 0.00218 0.00059 -0.00068
Cl16 -0.00158 -0.00069 -0.00112
Cl17 0.00088 -0.00192 -0.00081
Cl18 -0.00035 -0.00107 0.00181
Cl19 -0.00148 -0.00014 -0.00101
Cl20 -0.00100 0.00139 -0.00026
Cl21 0.00236 -0.00105 0.00420
Cl22 0.00034 -0.00075 -0.00041
Cl23 0.06771 0.04471 0.04050
Cl24 -0.01137 -0.00331 0.00271
Cl25 0.00188 -0.00028 -0.00135
Cl26 -0.00174 -0.00099 -0.00013
Cl27 -0.00002 0.00147 -0.00121
Cl28 -0.00777 -0.02064 -0.00297
Nb1 0.00033 -0.00031 0.00257
Nb2 -0.04894 -0.01463 -0.03971
Nb3 -0.00377 0.00013 -0.00707
Nb4 -0.00079 0.00216 -0.00136
Nb5 -0.00179 0.00284 0.00091
Ag1 -0.00202 -0.00164 0.00083
Ag2 0.00119 0.00020 0.00148
Ag3 0.00077 0.00191 -0.00089

Cl23 moved by 0.00004 0.00008 0.01500
Cl1 -0.00011 0.00052 0.00252
Cl2 0.00528 -0.00722 -0.00173
Cl3 0.00224 0.00098 -0.00334
Cl4 0.00101 -0.00118 -0.00031
Cl5 0.00202 0.00082 0.00057
Cl6 0.00170 -0.00094 0.00232
Cl7 0.00573 0.00094 0.02098
Cl8 0.01299 0.00838 0.00975
Cl9 0.00008 -0.00097 0.00086
Cl10 0.00025 -0.00142 0.00047
Cl11 -0.00083 0.00038 0.00014
Cl12 0.00062 -0.00217 -0.00028
Cl13 0.00116 0.00005 -0.00132
Cl14 -0.00053 0.00197 -0.00096
Cl15 -0.00165 0.00455 0.00711
Cl16 -0.00271 -0.00057 0.00130
Cl17 0.00008 -0.00037 0.00023
Cl18 -0.00171 -0.00038 0.00381
Cl19 -0.00083 0.00000 -0.00074
Cl20 -0.00127 0.00195 0.00014
Cl21 -0.00044 -0.00281 0.00164
Cl22 0.00014 -0.00059 -0.00216
Cl23 -0.07827 -0.01799 -0.09027
Cl24 -0.00504 -0.00178 -0.00481
Cl25 0.00239 -0.00006 -0.00062
Cl26 -0.00044 -0.00031 0.00096
Cl27 -0.00057 0.00087 0.00060
Cl28 0.00174 0.00680 0.00005
Nb1 -0.00025 -0.00070 -0.00266
Nb2 0.05976 0.01104 0.05567
Nb3 -0.00196 0.00071 0.00517
Nb4 0.00205 -0.00313 -0.00683
Nb5 -0.00321 0.00130 0.00294
Ag1 -0.00146 -0.00057 0.00010
Ag2 0.00112 -0.00019 0.00060
Ag3 0.00092 0.00208 -0.00190

Cl23 moved by -0.00004 -0.00008 -0.01500
Cl1 0.00018 0.00063 0.00159
Cl2 -0.00615 0.00513 0.00345
Cl3 0.00139 0.00230 -0.00269
Cl4 0.00042 0.00031 -0.00040
Cl5 0.00128 0.00050 -0.00015
Cl6 0.00082 -0.00162 0.00107
Cl7 -0.00884 -0.00141 -0.01796
Cl8 -0.00896 -0.01023 -0.00805
Cl9 0.00071 -0.00043 -0.00122
Cl10 0.00031 -0.00142 -0.00006
Cl11 -0.00088 0.00055 -0.00022
Cl12 0.00101 -0.00313 -0.00041
Cl13 0.00144 0.00012 -0.00072
Cl14 -0.00072 0.00244 -0.00001
Cl15 0.00369 -0.00143 -0.00612
Cl16 -0.00128 -0.00056 -0.00173
Cl17 0.00079 -0.00180 -0.00097
Cl18 -0.00046 -0.00047 0.00157
Cl19 -0.00109 0.00008 -0.00083
Cl20 -0.00087 0.00114 -0.00048
Cl21 0.00358 0.00467 0.00152
Cl22 0.00137 0.00065 -0.00030
Cl23 0.08269 0.01914 0.09290
Cl24 0.00390 0.00633 0.00020
Cl25 0.00142 -0.00047 -0.00190
Cl26 -0.00239 -0.00132 -0.00068
Cl27 0.00016 0.00163 -0.00202
Cl28 -0.00369 -0.01144 0.00248
Nb1 0.00068 0.00039 0.00522
Nb2 -0.06329 -0.00980 -0.06115
Nb3 -0.00363 -0.00435 -0.00606
Nb4 -0.00142 0.00244 -0.00054
Nb5 -0.00211 0.00089 0.00162
Ag1 -0.00200 -0.00153 0.00172
Ag2 0.00121 0.00022 0.00182
Ag3 0.00074 0.00184 -0.00048

Cl24 moved by 0.01500 0.00002 0.00002
Cl1 0.00009 0.00064 0.00173
Cl2 -0.00217 -0.00104 0.00243
Cl3 0.00188 0.00175 -0.00322
Cl4 0.00071 -0.00047 -0.00049
Cl5 0.00092 -0.00069 -0.00064
Cl6 0.00116 -0.00143 0.00151
Cl7 0.00160 -0.00091 -0.00090
Cl8 0.00091 -0.00136 0.00811
Cl9 0.00116 -0.00034 -0.00158
Cl10 0.00042 -0.00156 -0.00002
Cl11 -0.00095 0.00040 -0.00025
Cl12 0.00084 -0.00267 -0.00043
Cl13 -0.00069 0.00232 -0.00054
Cl14 0.00259 -0.00006 -0.00174
Cl15 0.00170 0.00179 0.00073
Cl16 -0.00193 -0.00062 -0.00043
Cl17 0.00059 -0.00173 -0.00055
Cl18 -0.00123 -0.00073 0.00308
Cl19 -0.00131 -0.00015 -0.00109
Cl20 -0.00112 0.00167 -0.00024
Cl21 0.01649 -0.00706 0.00777
Cl22 -0.00043 0.00641 0.00100
Cl23 0.01479 0.00743 -0.00388
Cl24 -0.06634 0.01591 0.01490
Cl25 0.00199 -0.00035 -0.00118
Cl26 -0.00137 -0.00077 0.00014
Cl27 0.00016 0.00143 -0.00148
Cl28 0.00573 -0.00912 -0.00864
Nb1 -0.00049 -0.00081 0.00306
Nb2 0.01328 0.00678 -0.01776
Nb3 0.01085 -0.01827 -0.00358
Nb4 0.00121 0.00171 -0.00299
Nb5 -0.00235 0.00122 0.00321
Ag1 -0.00064 -0.00135 0.00352
Ag2 0.00115 0.00003 0.00139
Ag3 0.00081 0.00202 -0.00095

Cl24 moved by -0.01500 -0.00002 -0.00002
Cl1 -0.00002 0.00051 0.00236
Cl2 0.00126 -0.00105 -0.00078
Cl3 0.00177 0.00154 -0.00286
Cl4 0.00072 -0.00041 -0.00023
Cl5 0.00241 0.00203 0.00106
Cl6 0.00135 -0.00113 0.00187
Cl7 -0.00445 0.00048 0.00470
Cl8 0.00319 -0.00044 -0.00622
Cl9 -0.00037 -0.00107 0.00125
Cl10 0.00014 -0.00127 0.00043
Cl11 -0.00077 0.00053 0.00016
Cl12 0.00079 -0.00263 -0.00026
Cl13 0.00331 -0.00214 -0.00150
Cl14 -0.00384 0.00454 0.00079
Cl15 0.00048 0.00119 -0.00003
Cl16 -0.00204 -0.00051 -0.00003
Cl17 0.00029 -0.00045 -0.00020
Cl18 -0.00094 -0.00011 0.00229
Cl19 -0.00062 0.00023 -0.00049
Cl20 -0.00102 0.00142 -0.00010
Cl21 -0.01298 0.00872 -0.00440
Cl22 0.00200 -0.00634 -0.00344
Cl23 -0.01346 -0.00685 0.00523
Cl24 0.06461 -0.01103 -0.01896
Cl25 0.00182 -0.00018 -0.00135
Cl26 -0.00146 -0.00085 0.00016
Cl27 -0.00056 0.00106 0.00005
Cl28 -0.00765 0.00431 0.01098
Nb1 0.00092 0.00049 -0.00052
Nb2 -0.01381 -0.00453 0.01250
Nb3 -0.01660 0.01416 0.00254
Nb4 -0.00068 -0.00232 -0.00439
Nb5 -0.00299 0.00097 0.00143
Ag1 -0.00284 -0.00076 -0.00166
Ag2 0.00118 0.00000 0.00104
Ag3 0.00085 0.00190 -0.00142

Cl24 moved by 0.00404 0.01444 0.00002
Cl1 0.00015 0.00091 0.00184
Cl2 -0.00046 0.00745 -0.00564
Cl3 0.00186 0.00195 -0.00302
Cl4 0.00019 0.00091 -0.00036
Cl5 0.00250 0.00303 0.00128
Cl6 0.00148 -0.00061 0.00167
Cl7 0.00530 0.00029 -0.00828
Cl8 0.00003 -0.00422 -0.00030
Cl9 0.00059 -0.00067 -0.00122
Cl10 0.00068 -0.00207 -0.00031
Cl11 -0.00070 0.00087 -0.00007
Cl12 0.00057 -0.00192 -0.00042
Cl13 0.00144 0.00859 -0.00811
Cl14 -0.00954 0.01500 0.00417
Cl15 0.00132 0.00348 0.00090
Cl16 -0.00189 -0.00021 -0.00055
Cl17 -0.00007 0.00037 -0.00019
Cl18 -0.00078 0.00000 0.00176
Cl19 -0.00013 0.00060 -0.00035
Cl20 -0.00084 0.00113 -0.00053
Cl21 -0.00529 0.00000 -0.00157
Cl22 0.00586 0.01624 0.00708
Cl23 0.01441 0.00489 -0.00446
Cl24 -0.00587 -0.08175 0.01005
Cl25 0.00093 -0.00061 -0.00231
Cl26 -0.00226 -0.00130 -0.00052
Cl27 0.00008 0.00136 -0.00169
Cl28 -0.00596 -0.00688 0.00957
Nb1 0.00076 0.00180 0.00482
Nb2 -0.00456 0.01844 0.00437
Nb3 0.00348 0.01845 -0.00812
Nb4 -0.00053 -0.00489 -0.00351
Nb5 -0.00307 -0.00211 0.00177
Ag1 -0.00171 -0.00020 0.00134
Ag2 0.00118 -0.00012 0.00163
Ag3 0.00084 0.00178 -0.00071

Cl24 moved by -0.00404 -0.01444 -0.00002
Cl1 -0.00007 0.00024 0.00224
Cl2 -0.00046 -0.00926 0.00704
Cl3 0.00180 0.00134 -0.00308
Cl4 0.00124 -0.00179 -0.00037
Cl5 0.00077 -0.00166 -0.00084
Cl6 0.00102 -0.00197 0.00172
Cl7 -0.00813 -0.00064 0.01202
Cl8 0.00403 0.00239 0.00231
Cl9 0.00023 -0.00073 0.00084
Cl10 -0.00012 -0.00077 0.00072
Cl11 -0.00103 0.00006 -0.00003
Cl12 0.00106 -0.00338 -0.00027
Cl13 0.00118 -0.00873 0.00636
Cl14 0.00837 -0.01085 -0.00521
Cl15 0.00086 -0.00052 -0.00021
Cl16 -0.00209 -0.00094 0.00008
Cl17 0.00095 -0.00256 -0.00056
Cl18 -0.00141 -0.00086 0.00363
Cl19 -0.00180 -0.00052 -0.00123
Cl20 -0.00131 0.00198 0.00020
Cl21 0.00845 0.00209 0.00474
Cl22 -0.00452 -0.01677 -0.00985
Cl23 -0.01305 -0.00454 0.00589
Cl24 0.00320 0.08879 -0.01379
Cl25 0.00289 0.00007 -0.00020
Cl26 -0.00057 -0.00031 0.00081
Cl27 -0.00048 0.00114 0.00025
Cl28 0.00397 0.00228 -0.00702
Nb1 -0.00035 -0.00215 -0.00224
Nb2 0.00435 -0.01620 -0.00982
Nb3 -0.00809 -0.02426 0.00716
Nb4 0.00113 0.00435 -0.00386
Nb5 -0.00227 0.00429 0.00292
Ag1 -0.00174 -0.00191 0.00051
Ag2 0.00115 0.00015 0.00080
Ag3 0.00082 0.00214 -0.00166

Cl24 moved by 0.00004 0.00008 0.01500
Cl1 -0.00020 0.00026 0.00306
Cl2 0.00080 -0.00758 0.00182
Cl3 0.00166 0.00139 -0.00254
Cl4 0.00106 -0.00114 -0.00004
Cl5 0.00166 0.00169 0.00084
Cl6 0.00146 -0.00094 0.00242
Cl7 -0.00888 0.00116 0.01344
Cl8 0.00770 -0.00030 0.02011
Cl9 -0.00219 -0.00156 0.00473
Cl10 -0.00026 -0.00073 0.00111
Cl11 -0.00068 0.00039 0.00051
Cl12 0.00081 -0.00280 -0.00024
Cl13 0.00282 -0.00954 0.00048
Cl14 0.00154 -0.00138 -0.00021
Cl15 0.00201 0.00515 0.00145
Cl16 -0.00226 -0.00081 0.00057
Cl17 0.00071 -0.00109 -0.00010
Cl18 -0.00095 -0.00026 0.00229
Cl19 -0.00079 0.00003 -0.00049
Cl20 -0.00115 0.00173 0.00033
Cl21 0.00902 -0.00522 0.00025
Cl22 0.00118 0.00544 -0.00182
Cl23 -0.00680 -0.00290 -0.00168
Cl24 0.01572 0.00900 -0.08414
Cl25 0.00252 0.00049 -0.00040
Cl26 -0.00008 -0.00010 0.00140
Cl27 -0.00124 0.00067 0.00167
Cl28 -0.01118 0.00923 0.00773
Nb1 0.00016 -0.00071 -0.00651
Nb2 -0.00134 -0.01043 0.02088
Nb3 -0.01098 0.01015 0.01950
Nb4 0.00082 -0.00212 -0.00469
Nb5 -0.00296 0.00242 0.00045
Ag1 -0.00173 -0.00162 -0.00037
Ag2 0.00119 0.00004 0.00038
Ag3 0.00082 0.00195 -0.00216

Cl24 moved by -0.00004 -0.00008 -0.01500
Cl1 0.00028 0.00089 0.00104
Cl2 -0.00175 0.00563 -0.00019
Cl3 0.00198 0.00189 -0.00352
Cl4 0.00035 0.00027 -0.00068
Cl5 0.00163 -0.00036 -0.00043
Cl6 0.00105 -0.00162 0.00096
Cl7 0.00612 -0.00165 -0.00993
Cl8 -0.00391 -0.00153 -0.01899
Cl9 0.00290 0.00014 -0.00497
Cl10 0.00081 -0.00210 -0.00070
Cl11 -0.00104 0.00054 -0.00060
Cl12 0.00081 -0.00250 -0.00045
Cl13 -0.00020 0.00947 -0.00249
Cl14 -0.00289 0.00593 -0.00069
Cl15 0.00019 -0.00206 -0.00074
Cl16 -0.00171 -0.00032 -0.00104
Cl17 0.00017 -0.00109 -0.00065
Cl18 -0.00121 -0.00058 0.00306
Cl19 -0.00113 0.00006 -0.00108
Cl20 -0.00098 0.00135 -0.00067
Cl21 -0.00583 0.00714 0.00279
Cl22 0.00032 -0.00532 -0.00057
Cl23 0.00785 0.00318 0.00332
Cl24 -0.01815 -0.00565 0.08246
Cl25 0.00127 -0.00100 -0.00215
Cl26 -0.00276 -0.00153 -0.00111
Cl27 0.00084 0.00183 -0.00311
Cl28 0.00942 -0.01410 -0.00532
Nb1 0.00029 0.00042 0.00908
Nb2 0.00209 0.01390 -0.02788
Nb3 0.00550 -0.01386 -0.02039
Nb4 -0.00021 0.00145 -0.00265
Nb5 -0.00237 -0.00026 0.00415
Ag1 -0.00171 -0.00050 0.00227
Ag2 0.00114 -0.00001 0.00206
Ag3 0.00084 0.00196 -0.00021

Cl25 moved by 0.01500 0.00002 0.00002
Cl1 0.00052 0.00153 0.00092
Cl2 -0.00045 -0.00105 0.00089
Cl3 0.00166 0.00154 -0.00250
Cl4 0.00060 0.00018 -0.00025
Cl5 0.00188 0.00086 0.00018
Cl6 0.00086 -0.00156 0.00076
Cl7 -0.00201 -0.00048 0.00316
Cl8 0.00274 -0.00076 0.00153
Cl9 0.01999 0.00959 -0.01166
Cl10 -0.00207 0.00298 0.00032
Cl11 -0.00061 0.00054 0.00031
Cl12 0.00103 -0.00305 -0.00027
Cl13 0.00155 0.00085 0.00265
Cl14 -0.00085 0.00293 -0.00034
Cl15 0.00271 0.00067 0.00061
Cl16 -0.00153 0.00032 -0.00175
Cl17 -0.00037 -0.00083 -0.00109
Cl18 -0.00092 -0.00040 0.00239
Cl19 -0.00074 0.00015 -0.00063
Cl20 0.02785 -0.00702 0.00248
Cl21 0.00299 0.00262 0.00479
Cl22 0.00177 0.00013 0.00002
Cl23 0.00091 0.00007 0.00126
Cl24 -0.00051 0.00122 -0.00164
Cl25 -0.09920 -0.02471 -0.05400
Cl26 0.01517 0.00542 0.00496
Cl27 -0.00061 0.00149 0.00757
Cl28 -0.00098 -0.00346 0.00283
Nb1 0.03411 0.02068 0.03714
Nb2 -0.00058 0.00206 -0.00562
Nb3 -0.00518 -0.00183 -0.00694
Nb4 0.00037 -0.00141 -0.00102
Nb5 -0.00339 0.00083 0.00194
Ag1 0.00046 -0.01183 0.01009
Ag2 0.00191 0.00019 0.00203
Ag3 0.00089 0.00151 -0.00107

Cl25 moved by -0.01500 -0.00002 -0.00002
Cl1 -0.00042 -0.00036 0.00313
Cl2 -0.00048 -0.00103 0.00077
Cl3 0.00198 0.00175 -0.00358
Cl4 0.00082 -0.00106 -0.00047
Cl5 0.00141 0.00046 0.00023
Cl6 0.00164 -0.00101 0.00261
Cl7 -0.00085 0.00005 0.00060
Cl8 0.00132 -0.00104 0.00035
Cl9 -0.01903 -0.01073 0.01117
Cl10 0.00252 -0.00587 0.00005
Cl11 -0.00111 0.00038 -0.00040
Cl12 0.00060 -0.00227 -0.00042
Cl13 0.00104 -0.00070 -0.00473
Cl14 -0.00039 0.00147 -0.00062
Cl15 -0.00055 0.00226 0.00007
Cl16 -0.00244 -0.00145 0.00127
Cl17 0.00122 -0.00132 0.00034
Cl18 -0.00126 -0.00045 0.00299
Cl19 -0.00118 -0.00007 -0.00095
Cl20 -0.02965 0.00979 -0.00257
Cl21 0.00022 -0.00063 -0.00155
Cl22 -0.00025 -0.00006 -0.00247
Cl23 0.00013 0.00023 0.00029
Cl24 -0.00068 0.00332 -0.00290
Cl25 0.10000 0.02163 0.04949
Cl26 -0.01774 -0.00705 -0.00468
Cl27 0.00009 0.00100 -0.00898
Cl28 -0.00100 -0.00123 -0.00030
Nb1 -0.03105 -0.01893 -0.03206
Nb2 0.00018 -0.00001 0.00078
Nb3 -0.00052 -0.00183 0.00590
Nb4 0.00023 0.00079 -0.00633
Nb5 -0.00196 0.00137 0.00272
Ag1 -0.00408 0.01034 -0.00887
Ag2 0.00044 -0.00016 0.00042
Ag3 0.00077 0.00240 -0.00130

Cl25 moved by 0.00404 0.01444 0.00002
Cl1 0.00139 0.00467 -0.00204
Cl2 -0.00048 -0.00103 0.00087
Cl3 0.00192 0.00190 -0.00297
Cl4 0.00045 0.00129 0.00014
Cl5 0.00178 0.00098 0.00016
Cl6 0.00083 -0.00117 0.00105
Cl7 -0.00189 -0.00046 0.00280
Cl8 0.00241 -0.00084 0.00131
Cl9 0.01493 0.00666 -0.00930
Cl10 0.00459 0.01599 0.00779
Cl11 -0.00061 0.00111 0.00045
Cl12 0.00095 -0.00250 -0.00032
Cl13 0.00126 0.00017 0.00087
Cl14 -0.00080 0.00259 -0.00039
Cl15 0.00153 0.00453 -0.00074
Cl16 -0.00147 0.00058 -0.00178
Cl17 -0.00206 0.00477 0.00159
Cl18 -0.00102 -0.00010 0.00235
Cl19 -0.00085 0.00028 -0.00072
Cl20 0.00328 -0.00352 -0.00318
Cl21 0.00276 0.00111 0.00158
Cl22 0.00132 0.00013 -0.00054
Cl23 0.00074 0.00011 0.00110
Cl24 -0.00066 0.00167 -0.00138
Cl25 -0.04810 -0.07924 -0.01800
Cl26 0.00781 0.00723 0.00337
Cl27 -0.00061 -0.00215 0.00298
Cl28 -0.00103 -0.00300 0.00217
Nb1 0.03347 0.02899 0.03188
Nb2 -0.00009 0.00186 -0.00487
Nb3 -0.00349 -0.00198 -0.00436
Nb4 0.00170 -0.00451 -0.00140
Nb5 -0.00358 -0.00133 0.00338
Ag1 -0.01839 0.01628 -0.01446
Ag2 0.00165 -0.00104 0.00182
Ag3 0.00039 -0.00004 -0.00123

Cl25 moved by -0.00404 -0.01444 -0.00002
Cl1 -0.00135 -0.00369 0.00629
Cl2 -0.00045 -0.00105 0.00077
Cl3 0.00172 0.00138 -0.00308
Cl4 0.00098 -0.00216 -0.00084
Cl5 0.00150 0.00032 0.00024
Cl6 0.00168 -0.00140 0.00232
Cl7 -0.00097 0.00003 0.00096
Cl8 0.00164 -0.00097 0.00057
Cl9 -0.01378 -0.00794 0.00873
Cl10 -0.00395 -0.01826 -0.00712
Cl11 -0.00111 -0.00017 -0.00054
Cl12 0.00067 -0.00278 -0.00037
Cl13 0.00134 0.00000 -0.00292
Cl14 -0.00045 0.00183 -0.00058
Cl15 0.00069 -0.00160 0.00141
Cl16 -0.00250 -0.00172 0.00130
Cl17 0.00302 -0.00713 -0.00244
Cl18 -0.00115 -0.00076 0.00302
Cl19 -0.00106 -0.00019 -0.00085
Cl20 -0.00559 0.00669 0.00284
Cl21 0.00044 0.00086 0.00163
Cl22 0.00021 -0.00006 -0.00190
Cl23 0.00029 0.00019 0.00044
Cl24 -0.00053 0.00287 -0.00316
Cl25 0.05007 0.07789 0.01426
Cl26 -0.01061 -0.00871 -0.00311
Cl27 0.00017 0.00462 -0.00449
Cl28 -0.00094 -0.00170 0.00036
Nb1 -0.03101 -0.02915 -0.02774
Nb2 -0.00030 0.00021 0.00003
Nb3 -0.00218 -0.00170 0.00331
Nb4 -0.00117 0.00402 -0.00593
Nb5 -0.00172 0.00350 0.00120
Ag1 0.01449 -0.01830 0.01589
Ag2 0.00067 0.00107 0.00062
Ag3 0.00127 0.00395 -0.00114

Cl25 moved by 0.00004 0.00008 0.01500
Cl1 -0.00007 -0.00139 0.00296
Cl2 -0.00047 -0.00100 0.00091
Cl3 0.00154 0.00138 -0.00233
Cl4 0.00064 0.00021 0.00002
Cl5 0.00170 0.00067 0.00006
Cl6 0.00067 -0.00156 0.00066
Cl7 -0.00206 -0.00057 0.00334
Cl8 0.00296 -0.00073 0.00177
Cl9 -0.00240 -0.00444 -0.00414
Cl10 0.00103 0.00863 0.00037
Cl11 -0.00084 0.00068 0.00028
Cl12 0.00100 -0.00289 -0.00040
Cl13 0.00191 0.00084 0.00208
Cl14 -0.00088 0.00303 -0.00035
Cl15 0.00221 -0.00116 0.00075
Cl16 -0.00144 -0.00009 -0.00189
Cl17 -0.00086 0.00189 0.00031
Cl18 -0.00094 -0.00060 0.00249
Cl19 -0.00076 0.00020 -0.00065
Cl20 0.00576 -0.00311 -0.00247
Cl21 0.00302 0.00347 0.01074
Cl22 0.00193 0.00014 0.00016
Cl23 0.00105 0.00009 0.00141
Cl24 -0.00051 0.00115 -0.00139
Cl25 -0.05052 -0.00371 -0.07437
Cl26 0.00817 0.00420 0.00730
Cl27 0.00851 0.00308 0.01907
Cl28 -0.00091 -0.00363 0.00330
Nb1 0.01823 0.01080 0.03021
Nb2 -0.00079 0.00219 -0.00655
Nb3 -0.00677 -0.00254 -0.00764
Nb4 0.00016 0.00023 -0.00066
Nb5 -0.00287 0.00086 0.00149
Ag1 0.01051 -0.01746 0.01178
Ag2 0.00142 0.00006 0.00216
Ag3 0.00063 0.00106 -0.00080

Cl25 moved by -0.00004 -0.00008 -0.01500
Cl1 0.00015 0.00250 0.00111
Cl2 -0.00046 -0.00106 0.00074
Cl3 0.00211 0.00191 -0.00376
Cl4 0.00078 -0.00109 -0.00075
Cl5 0.00158 0.00065 0.00035
Cl6 0.00184 -0.00101 0.00273
Cl7 -0.00079 0.00014 0.00040
Cl8 0.00109 -0.00107 0.00011
Cl9 0.00317 0.00304 0.00383
Cl10 -0.00048 -0.01139 -0.00001
Cl11 -0.00088 0.00025 -0.00038
Cl12 0.00063 -0.00241 -0.00030
Cl13 0.00066 -0.00069 -0.00415
Cl14 -0.00036 0.00137 -0.00062
Cl15 -0.00005 0.00416 -0.00007
Cl16 -0.00254 -0.00105 0.00144
Cl17 0.00175 -0.00413 -0.00106
Cl18 -0.00124 -0.00025 0.00290
Cl19 -0.00118 -0.00012 -0.00094
Cl20 -0.00793 0.00622 0.00202
Cl21 0.00015 -0.00154 -0.00786
Cl22 -0.00042 -0.00007 -0.00261
Cl23 -0.00002 0.00021 0.00013
Cl24 -0.00068 0.00340 -0.00316
Cl25 0.05352 0.00153 0.07178
Cl26 -0.01101 -0.00583 -0.00686
Cl27 -0.00861 -0.00052 -0.01978
Cl28 -0.00107 -0.00105 -0.00080
Nb1 -0.01649 -0.01043 -0.02750
Nb2 0.00039 -0.00017 0.00174
Nb3 0.00122 -0.00107 0.00666
Nb4 0.00043 -0.00082 -0.00674
Nb5 -0.00247 0.00133 0.00321
Ag1 -0.01472 0.01625 -0.01047
Ag2 0.00091 -0.00005 0.00027
Ag3 0.00103 0.00286 -0.00158

Cl26 moved by 0.01500 0.00002 0.00002
Cl1 0.00045 0.00159 0.00055
Cl2 -0.00063 -0.00050 0.00099
Cl3 0.00186 0.00186 -0.00320
Cl4 -0.00063 0.00147 -0.00081
Cl5 0.00186 0.00078 0.00024
Cl6 0.00166 -0.00128 0.00201
Cl7 -0.00149 -0.00001 0.00474
Cl8 0.00448 0.00034 0.00201
Cl9 -0.00104 -0.00150 0.00585
Cl10 0.02415 -0.00915 0.00315
Cl11 -0.00120 0.00018 -0.00096
Cl12 0.00085 -0.00261 -0.00076
Cl13 0.00084 -0.00005 0.00027
Cl14 -0.00066 0.00230 -0.00039
Cl15 0.00151 0.00070 0.00046
Cl16 -0.00120 0.00040 -0.00184
Cl17 0.00028 -0.00050 -0.00039
Cl18 -0.00104 -0.00050 0.00295
Cl19 -0.00058 0.00043 -0.00069
Cl20 -0.00429 0.00509 0.00115
Cl21 0.00222 0.00127 0.00246
Cl22 0.00117 0.00003 -0.00071
Cl23 0.00144 0.00023 0.00175
Cl24 -0.00055 0.00138 -0.00094
Cl25 0.01823 0.00468 0.00823
Cl26 -0.14983 -0.06794 -0.06361
Cl27 0.01225 0.01118 -0.00844
Cl28 -0.00099 -0.00327 0.00219
Nb1 0.09911 0.05577 0.05185
Nb2 -0.00255 0.00069 -0.00768
Nb3 -0.00324 -0.00107 -0.00376
Nb4 -0.00114 -0.00075 -0.00288
Nb5 -0.00186 -0.00196 0.00456
Ag1 -0.00260 -0.00009 0.00033
Ag2 0.00132 -0.00044 0.00129
Ag3 0.00181 0.00125 0.00006

Cl26 moved by -0.01500 -0.00002 -0.00002
Cl1 -0.00038 -0.00046 0.00355
Cl2 -0.00030 -0.00157 0.00066
Cl3 0.00179 0.00143 -0.00288
Cl4 0.00209 -0.00240 0.00008
Cl5 0.00143 0.00054 0.00017
Cl6 0.00085 -0.00129 0.00138
Cl7 -0.00137 -0.00041 -0.00091
Cl8 -0.00047 -0.00216 -0.00020
Cl9 0.00191 0.00011 -0.00616
Cl10 -0.02369 0.00659 -0.00294
Cl11 -0.00052 0.00075 0.00088
Cl12 0.00078 -0.00270 0.00007
Cl13 0.00175 0.00022 -0.00230
Cl14 -0.00059 0.00211 -0.00057
Cl15 0.00065 0.00230 0.00022
Cl16 -0.00277 -0.00154 0.00140
Cl17 0.00061 -0.00169 -0.00036
Cl18 -0.00113 -0.00035 0.00243
Cl19 -0.00135 -0.00036 -0.00090
Cl20 0.00226 -0.00190 -0.00142
Cl21 0.00096 0.00068 0.00069
Cl22 0.00035 0.00004 -0.00173
Cl23 -0.00041 0.00007 -0.00020
Cl24 -0.00064 0.00317 -0.00362
Cl25 -0.01467 -0.00525 -0.01085
Cl26 0.15311 0.07044 0.06820
Cl27 -0.01285 -0.00892 0.00717
Cl28 -0.00099 -0.00141 0.00033
Nb1 -0.10449 -0.06032 -0.05357
Nb2 0.00223 0.00139 0.00287
Nb3 -0.00238 -0.00256 0.00275
Nb4 0.00173 0.00013 -0.00450
Nb5 -0.00351 0.00421 0.00008
Ag1 -0.00084 -0.00202 0.00153
Ag2 0.00101 0.00047 0.00114
Ag3 -0.00017 0.00267 -0.00245

Cl26 moved by 0.00404 0.01444 0.00002
Cl1 0.00058 0.00162 0.00043
Cl2 -0.00063 -0.00057 0.00095
Cl3 0.00194 0.00191 -0.00334
Cl4 -0.00164 0.00481 0.00078
Cl5 0.00186 0.00093 0.00027
Cl6 0.00151 -0.00071 0.00212
Cl7 -0.00142 -0.00019 0.00401
Cl8 0.00396 0.00004 0.00186
Cl9 -0.00056 -0.00394 0.00192
Cl10 0.00383 -0.00657 -0.00226
Cl11 -0.00117 0.00052 -0.00063
Cl12 0.00063 -0.00196 -0.00063
Cl13 0.00089 -0.00012 -0.00002
Cl14 -0.00063 0.00222 -0.00043
Cl15 0.00130 0.00137 0.00040
Cl16 -0.00099 0.00201 -0.00323
Cl17 0.00009 0.00044 0.00003
Cl18 -0.00095 -0.00030 0.00273
Cl19 -0.00074 0.00034 -0.00078
Cl20 0.00211 0.01842 0.00873
Cl21 0.00195 0.00109 0.00209
Cl22 0.00103 0.00002 -0.00085
Cl23 0.00124 0.00022 0.00152
Cl24 -0.00054 0.00152 -0.00122
Cl25 0.01232 0.00728 0.00610
Cl26 -0.10665 -0.07975 -0.05178
Cl27 0.01276 0.00719 -0.00709
Cl28 -0.00097 -0.00312 0.00201
Nb1 0.07654 0.05157 0.04165
Nb2 -0.00191 0.00075 -0.00653
Nb3 -0.00292 -0.00095 -0.00298
Nb4 -0.00086 -0.00259 -0.00262
Nb5 -0.00182 -0.00245 0.00487
Ag1 -0.00245 0.00020 0.00092
Ag2 0.00086 -0.00181 0.00134
Ag3 0.00145 0.00054 -0.00032

Cl26 moved by -0.00404 -0.01444 -0.00002
Cl1 -0.00051 -0.00047 0.00366
Cl2 -0.00030 -0.00151 0.00069
Cl3 0.00170 0.00138 -0.00273
Cl4 0.00299 -0.00552 -0.00143
Cl5 0.00143 0.00038 0.00014
Cl6 0.00100 -0.00186 0.00127
Cl7 -0.00144 -0.00025 -0.00021
Cl8 0.00008 -0.00185 -0.00002
Cl9 0.00141 0.00256 -0.00216
Cl10 -0.00309 0.00367 0.00268
Cl11 -0.00055 0.00041 0.00054
Cl12 0.00097 -0.00329 -0.00006
Cl13 0.00170 0.00029 -0.00200
Cl14 -0.00062 0.00220 -0.00054
Cl15 0.00087 0.00160 0.00028
Cl16 -0.00295 -0.00305 0.00266
Cl17 0.00079 -0.00263 -0.00079
Cl18 -0.00121 -0.00055 0.00264
Cl19 -0.00118 -0.00025 -0.00079
Cl20 -0.00430 -0.01583 -0.00937
Cl21 0.00124 0.00087 0.00108
Cl22 0.00050 0.00005 -0.00158
Cl23 -0.00021 0.00008 0.00002
Cl24 -0.00065 0.00302 -0.00333
Cl25 -0.00853 -0.00796 -0.00862
Cl26 0.10803 0.07925 0.05456
Cl27 -0.01344 -0.00477 0.00578
Cl28 -0.00100 -0.00157 0.00051
Nb1 -0.08022 -0.05250 -0.04151
Nb2 0.00156 0.00134 0.00170
Nb3 -0.00271 -0.00269 0.00195
Nb4 0.00142 0.00200 -0.00470
Nb5 -0.00346 0.00453 -0.00023
Ag1 -0.00101 -0.00230 0.00090
Ag2 0.00147 0.00184 0.00108
Ag3 0.00022 0.00338 -0.00204

Cl26 moved by 0.00004 0.00008 0.01500
Cl1 0.00044 0.00098 0.00091
Cl2 -0.00063 -0.00071 0.00090
Cl3 0.00179 0.00164 -0.00298
Cl4 -0.00061 0.00247 0.00005
Cl5 0.00167 0.00072 0.00012
Cl6 0.00128 -0.00116 0.00182
Cl7 -0.00129 -0.00016 0.00425
Cl8 0.00324 -0.00027 0.00506
Cl9 0.00712 0.00013 0.01627
Cl10 0.00383 -0.00545 -0.00148
Cl11 -0.00114 0.00039 -0.00062
Cl12 0.00084 -0.00286 -0.00064
Cl13 0.00100 0.00000 -0.00003
Cl14 -0.00070 0.00238 -0.00037
Cl15 0.00141 0.00077 0.00026
Cl16 -0.00163 -0.00116 -0.00054
Cl17 0.00037 -0.00063 -0.00026
Cl18 -0.00112 -0.00057 0.00292
Cl19 -0.00085 0.00020 -0.00080
Cl20 0.00011 0.01066 0.00121
Cl21 0.00240 0.00133 0.00257
Cl22 0.00119 0.00007 -0.00074
Cl23 0.00130 0.00022 0.00160
Cl24 -0.00060 0.00157 -0.00100
Cl25 0.00686 0.00182 0.00584
Cl26 -0.06699 -0.03756 -0.06565
Cl27 -0.00559 -0.00222 -0.00506
Cl28 -0.00111 -0.00303 0.00205
Nb1 0.05449 0.03154 0.04132
Nb2 -0.00167 0.00084 -0.00640
Nb3 -0.00336 -0.00150 -0.00364
Nb4 -0.00042 -0.00031 -0.00284
Nb5 -0.00212 0.00009 0.00389
Ag1 -0.00164 -0.00067 0.00069
Ag2 0.00097 -0.00072 0.00149
Ag3 0.00116 0.00117 -0.00014

Cl26 moved by -0.00004 -0.00008 -0.01500
Cl1 -0.00036 0.00018 0.00315
Cl2 -0.00031 -0.00135 0.00075
Cl3 0.00186 0.00166 -0.00310
Cl4 0.00202 -0.00330 -0.00078
Cl5 0.00162 0.00060 0.00030
Cl6 0.00123 -0.00140 0.00157
Cl7 -0.00155 -0.00026 -0.00044
Cl8 0.00085 -0.00151 -0.00296
Cl9 -0.00655 -0.00156 -0.01717
Cl10 -0.00320 0.00259 0.00197
Cl11 -0.00059 0.00053 0.00052
Cl12 0.00079 -0.00245 -0.00005
Cl13 0.00159 0.00016 -0.00198
Cl14 -0.00055 0.00202 -0.00059
Cl15 0.00075 0.00222 0.00043
Cl16 -0.00234 0.00005 0.00008
Cl17 0.00051 -0.00156 -0.00049
Cl18 -0.00106 -0.00029 0.00247
Cl19 -0.00107 -0.00012 -0.00078
Cl20 -0.00225 -0.00762 -0.00150
Cl21 0.00078 0.00063 0.00059
Cl22 0.00034 0.00000 -0.00169
Cl23 -0.00025 0.00008 -0.00004
Cl24 -0.00058 0.00296 -0.00353
Cl25 -0.00291 -0.00229 -0.00838
Cl26 0.06599 0.03685 0.06591
Cl27 0.00519 0.00471 0.00357
Cl28 -0.00087 -0.00168 0.00048
Nb1 -0.05588 -0.03280 -0.03846
Nb2 0.00121 0.00119 0.00154
Nb3 -0.00226 -0.00210 0.00258
Nb4 0.00101 -0.00030 -0.00458
Nb5 -0.00321 0.00207 0.00080
Ag1 -0.00182 -0.00143 0.00108
Ag2 0.00136 0.00075 0.00095
Ag3 0.00050 0.00276 -0.00222

Cl27 moved by 0.01500 0.00002 0.00002
Cl1 0.00036 0.00162 0.00319
Cl2 -0.00019 -0.00155 0.00058
Cl3 0.00193 0.00187 -0.00307
Cl4 0.00055 0.00024 -0.00004
Cl5 0.00162 0.00071 0.00013
Cl6 0.00144 -0.00136 0.00169
Cl7 -0.00062 -0.00122 0.00027
Cl8 0.00195 -0.00071 0.00095
Cl9 0.00638 0.00182 -0.00837
Cl10 -0.00259 -0.00375 0.00255
Cl11 -0.00028 0.00076 0.00067
Cl12 0.00267 -0.00169 -0.00009
Cl13 0.00191 0.00008 -0.00239
Cl14 -0.00059 0.00218 -0.00059
Cl15 0.00109 0.00199 0.00025
Cl16 -0.00199 -0.00015 -0.00047
Cl17 0.00040 -0.00097 -0.00051
Cl18 -0.00086 -0.00013 0.00216
Cl19 0.00003 0.00061 -0.00025
Cl20 0.00475 -0.00411 -0.00907
Cl21 0.00140 0.00093 0.00138
Cl22 0.00041 -0.00002 -0.00160
Cl23 0.00009 0.00008 0.00041
Cl24 -0.00023 0.00246 -0.00331
Cl25 0.00159 -0.00059 0.00732
Cl26 0.01126 0.00944 -0.00544
Cl27 -0.05457 -0.02624 0.06113
Cl28 -0.00046 -0.00207 0.00004
Nb1 0.02972 0.02194 -0.04891
Nb2 -0.00018 0.00180 0.00052
Nb3 -0.00335 -0.00225 0.00263
Nb4 0.00018 -0.00128 -0.00271
Nb5 -0.00327 -0.00203 0.00050
Ag1 -0.00318 -0.00048 0.00153
Ag2 0.00159 0.00030 0.00055
Ag3 0.00106 0.00178 -0.00165

Cl27 moved by -0.01500 -0.00002 -0.00002
Cl1 -0.00029 -0.00050 0.00090
Cl2 -0.00074 -0.00052 0.00107
Cl3 0.00172 0.00141 -0.00300
Cl4 0.00088 -0.00112 -0.00069
Cl5 0.00166 0.00061 0.00028
Cl6 0.00107 -0.00121 0.00170
Cl7 -0.00225 0.00080 0.00352
Cl8 0.00210 -0.00109 0.00094
Cl9 -0.00554 -0.00326 0.00812
Cl10 0.00318 0.00085 -0.00210
Cl11 -0.00144 0.00017 -0.00076
Cl12 -0.00101 -0.00368 -0.00056
Cl13 0.00068 0.00009 0.00037
Cl14 -0.00066 0.00223 -0.00037
Cl15 0.00108 0.00099 0.00043
Cl16 -0.00198 -0.00099 0.00000
Cl17 0.00048 -0.00122 -0.00024
Cl18 -0.00132 -0.00072 0.00323
Cl19 -0.00197 -0.00052 -0.00134
Cl20 -0.00683 0.00712 0.00857
Cl21 0.00179 0.00103 0.00178
Cl22 0.00112 0.00009 -0.00084
Cl23 0.00095 0.00022 0.00114
Cl24 -0.00096 0.00208 -0.00123
Cl25 0.00229 0.00006 -0.00985
Cl26 -0.01384 -0.01076 0.00554
Cl27 0.05419 0.02821 -0.06131
Cl28 -0.00152 -0.00262 0.00249
Nb1 -0.02982 -0.02178 0.05036
Nb2 -0.00017 0.00026 -0.00538
Nb3 -0.00227 -0.00137 -0.00369
Nb4 0.00040 0.00069 -0.00466
Nb5 -0.00204 0.00421 0.00414
Ag1 -0.00027 -0.00162 0.00029
Ag2 0.00074 -0.00026 0.00189
Ag3 0.00060 0.00214 -0.00071

Cl27 moved by 0.00404 0.01444 0.00002
Cl1 0.00095 0.00291 0.00342
Cl2 -0.00032 -0.00145 0.00063
Cl3 0.00209 0.00198 -0.00324
Cl4 0.00023 0.00089 0.00030
Cl5 0.00160 0.00084 0.00008
Cl6 0.00124 -0.00088 0.00152
Cl7 -0.00204 0.00169 0.00191
Cl8 0.00176 -0.00088 0.00073
Cl9 0.00379 0.00480 -0.00816
Cl10 -0.00254 0.01112 -0.00843
Cl11 -0.00009 0.00116 0.00083
Cl12 -0.00065 0.00032 -0.00051
Cl13 0.00172 0.00009 -0.00196
Cl14 -0.00063 0.00225 -0.00058
Cl15 0.00073 0.00222 0.00004
Cl16 -0.00175 0.00009 -0.00068
Cl17 0.00019 -0.00057 -0.00042
Cl18 -0.00073 0.00000 0.00193
Cl19 0.00053 0.00270 -0.00135
Cl20 -0.00343 -0.00203 0.00331
Cl21 0.00120 0.00082 0.00120
Cl22 0.00044 -0.00003 -0.00154
Cl23 0.00002 0.00001 0.00031
Cl24 -0.00032 0.00239 -0.00311
Cl25 0.00208 -0.00379 0.00288
Cl26 0.01179 0.00523 -0.00478
Cl27 -0.04131 -0.05716 0.07283
Cl28 -0.00049 -0.00205 0.00021
Nb1 0.03002 0.03388 -0.05821
Nb2 0.00044 0.00221 0.00027
Nb3 -0.00302 -0.00205 0.00259
Nb4 0.00035 -0.00243 -0.00207
Nb5 -0.00308 -0.00365 0.00046
Ag1 -0.00285 -0.00008 0.00145
Ag2 0.00157 -0.00070 0.00025
Ag3 0.00052 0.00013 -0.00207

Cl27 moved by -0.00404 -0.01444 -0.00002
Cl1 -0.00094 -0.00190 0.00063
Cl2 -0.00061 -0.00064 0.00102
Cl3 0.00154 0.00129 -0.00281
Cl4 0.00121 -0.00179 -0.00103
Cl5 0.00168 0.00047 0.00033
Cl6 0.00127 -0.00169 0.00186
Cl7 -0.00084 -0.00205 0.00186
Cl8 0.00229 -0.00092 0.00116
Cl9 -0.00301 -0.00615 0.00789
Cl10 0.00302 -0.01369 0.00861
Cl11 -0.00165 -0.00025 -0.00093
Cl12 0.00229 -0.00566 -0.00017
Cl13 0.00087 0.00007 -0.00005
Cl14 -0.00062 0.00217 -0.00039
Cl15 0.00143 0.00075 0.00063
Cl16 -0.00222 -0.00122 0.00021
Cl17 0.00069 -0.00161 -0.00033
Cl18 -0.00144 -0.00085 0.00344
Cl19 -0.00249 -0.00272 -0.00018
Cl20 0.00127 0.00517 -0.00360
Cl21 0.00199 0.00114 0.00196
Cl22 0.00109 0.00010 -0.00090
Cl23 0.00100 0.00029 0.00123
Cl24 -0.00087 0.00216 -0.00144
Cl25 0.00177 0.00328 -0.00530
Cl26 -0.01431 -0.00676 0.00494
Cl27 0.04029 0.05971 -0.07231
Cl28 -0.00149 -0.00263 0.00232
Nb1 -0.02907 -0.03456 0.05886
Nb2 -0.00083 -0.00016 -0.00504
Nb3 -0.00260 -0.00160 -0.00365
Nb4 0.00024 0.00183 -0.00528
Nb5 -0.00225 0.00589 0.00418
Ag1 -0.00060 -0.00201 0.00037
Ag2 0.00076 0.00073 0.00220
Ag3 0.00114 0.00380 -0.00030

Cl27 moved by 0.00004 0.00008 0.01500
Cl1 0.00017 0.00015 0.00022
Cl2 -0.00108 0.00011 0.00136
Cl3 0.00143 0.00106 -0.00274
Cl4 0.00123 -0.00249 -0.00160
Cl5 0.00191 0.00063 0.00044
Cl6 0.00108 -0.00155 0.00181
Cl7 -0.00329 0.00089 0.00541
Cl8 0.00475 0.00027 0.00328
Cl9 -0.00351 -0.00483 0.01535
Cl10 0.00316 -0.01212 0.00214
Cl11 -0.00218 -0.00063 -0.00182
Cl12 0.00329 -0.00749 -0.00046
Cl13 0.00009 0.00000 0.00191
Cl14 -0.00076 0.00249 -0.00021
Cl15 0.00177 0.00016 0.00050
Cl16 -0.00211 -0.00119 -0.00014
Cl17 0.00048 -0.00125 -0.00028
Cl18 -0.00160 -0.00105 0.00391
Cl19 -0.00331 -0.00270 -0.00109
Cl20 -0.01010 0.00888 0.00670
Cl21 0.00310 0.00190 0.00382
Cl22 0.00179 0.00022 -0.00015
Cl23 0.00186 0.00029 0.00208
Cl24 -0.00136 0.00148 0.00012
Cl25 0.01001 0.00122 0.01789
Cl26 -0.00912 -0.00527 -0.00408
Cl27 0.05880 0.05740 -0.16517
Cl28 -0.00230 -0.00339 0.00482
Nb1 -0.04995 -0.04636 0.12218
Nb2 -0.00028 -0.00002 -0.01050
Nb3 -0.00331 -0.00125 -0.00934
Nb4 -0.00004 0.00169 -0.00552
Nb5 -0.00125 0.00981 0.00676
Ag1 -0.00100 -0.00064 -0.00097
Ag2 0.00070 0.00016 0.00296
Ag3 0.00094 0.00345 0.00041

Cl27 moved by -0.00004 -0.00008 -0.01500
Cl1 -0.00006 0.00105 0.00383
Cl2 0.00014 -0.00216 0.00029
Cl3 0.00223 0.00224 -0.00335
Cl4 0.00020 0.00162 0.00086
Cl5 0.00139 0.00069 -0.00002
Cl6 0.00145 -0.00102 0.00159
Cl7 0.00043 -0.00130 -0.00165
Cl8 -0.00065 -0.00204 -0.00134
Cl9 0.00431 0.00345 -0.01597
Cl10 -0.00264 0.00937 -0.00166
Cl11 0.00046 0.00156 0.00172
Cl12 -0.00166 0.00219 -0.00024
Cl13 0.00249 0.00016 -0.00392
Cl14 -0.00048 0.00190 -0.00076
Cl15 0.00039 0.00284 0.00019
Cl16 -0.00186 0.00005 -0.00031
Cl17 0.00040 -0.00093 -0.00046
Cl18 -0.00058 0.00020 0.00148
Cl19 0.00135 0.00274 -0.00050
Cl20 0.00811 -0.00593 -0.00710
Cl21 0.00008 0.00006 -0.00067
Cl22 -0.00028 -0.00015 -0.00229
Cl23 -0.00081 0.00001 -0.00053
Cl24 0.00017 0.00307 -0.00466
Cl25 -0.00648 -0.00182 -0.02096
Cl26 0.00629 0.00362 0.00453
Cl27 -0.06345 -0.05889 0.17177
Cl28 0.00029 -0.00130 -0.00223
Nb1 0.05475 0.05014 -0.12712
Nb2 -0.00013 0.00204 0.00567
Nb3 -0.00230 -0.00234 0.00829
Nb4 0.00063 -0.00231 -0.00191
Nb5 -0.00408 -0.00765 -0.00199
Ag1 -0.00247 -0.00147 0.00278
Ag2 0.00165 -0.00016 -0.00054
Ag3 0.00072 0.00047 -0.00279

Cl28 moved by 0.01500 0.00002 0.00002
Cl1 0.00013 0.00054 0.00172
Cl2 0.00198 -0.00312 -0.00064
Cl3 0.00168 0.00134 -0.00265
Cl4 0.00082 -0.00101 -0.00056
Cl5 0.00131 0.00045 -0.00010
Cl6 0.00116 -0.00133 0.00148
Cl7 -0.00321 0.00155 0.00245
Cl8 0.01543 -0.00763 0.00586
Cl9 0.00086 -0.00056 -0.00119
Cl10 0.00030 -0.00136 0.00005
Cl11 -0.00097 0.00025 -0.00029
Cl12 0.00179 -0.00291 0.00023
Cl13 0.00526 -0.00078 -0.00467
Cl14 -0.00281 0.00229 0.00121
Cl15 0.00103 0.00160 0.00023
Cl16 -0.00194 -0.00047 -0.00056
Cl17 0.00039 -0.00102 -0.00048
Cl18 -0.00102 -0.00030 0.00247
Cl19 -0.00147 -0.00095 -0.00143
Cl20 -0.00094 0.00144 -0.00039
Cl21 -0.00002 0.00086 0.00851
Cl22 0.01535 0.00740 -0.00561
Cl23 -0.00039 0.00737 0.00346
Cl24 0.00607 -0.00467 -0.01244
Cl25 0.00192 -0.00031 -0.00118
Cl26 -0.00141 -0.00079 0.00003
Cl27 0.00034 0.00162 -0.00203
Cl28 -0.06811 0.00487 0.02831
Nb1 -0.00052 -0.00075 0.00344
Nb2 0.01383 -0.01483 -0.00461
Nb3 0.01409 0.00731 -0.02263
Nb4 0.00069 -0.00043 -0.00276
Nb5 -0.00220 0.00337 0.00303
Ag1 -0.00137 -0.00109 0.00119
Ag2 0.00113 0.00004 0.00150
Ag3 0.00083 0.00201 -0.00095

Cl28 moved by -0.01500 -0.00002 -0.00002
Cl1 -0.00006 0.00061 0.00237
Cl2 -0.00290 0.00098 0.00227
Cl3 0.00196 0.00194 -0.00342
Cl4 0.00060 0.00013 -0.00016
Cl5 0.00198 0.00087 0.00051
Cl6 0.00135 -0.00124 0.00190
Cl7 0.00033 -0.00199 0.00132
Cl8 -0.01168 0.00609 -0.00417
Cl9 -0.00006 -0.00084 0.00082
Cl10 0.00026 -0.00147 0.00036
Cl11 -0.00075 0.00068 0.00019
Cl12 -0.00018 -0.00239 -0.00094
Cl13 -0.00266 0.00095 0.00257
Cl14 0.00155 0.00212 -0.00218
Cl15 0.00113 0.00139 0.00045
Cl16 -0.00204 -0.00067 0.00009
Cl17 0.00049 -0.00116 -0.00027
Cl18 -0.00116 -0.00055 0.00291
Cl19 -0.00049 0.00101 -0.00017
Cl20 -0.00119 0.00164 0.00005
Cl21 0.00316 0.00110 -0.00537
Cl22 -0.01414 -0.00763 0.00336
Cl23 0.00136 -0.00708 -0.00193
Cl24 -0.00731 0.00934 0.00808
Cl25 0.00189 -0.00022 -0.00135
Cl26 -0.00141 -0.00083 0.00026
Cl27 -0.00072 0.00088 0.00056
Cl28 0.06665 -0.00979 -0.02642
Nb1 0.00093 0.00042 -0.00083
Nb2 -0.01409 0.01739 -0.00020
Nb3 -0.01955 -0.01120 0.02219
Nb4 -0.00010 -0.00018 -0.00461
Nb5 -0.00308 -0.00119 0.00162
Ag1 -0.00208 -0.00101 0.00064
Ag2 0.00120 -0.00001 0.00094
Ag3 0.00083 0.00191 -0.00142

Cl28 moved by 0.00404 0.01444 0.00002
Cl1 0.00022 0.00094 0.00148
Cl2 -0.00866 0.01187 0.00679
Cl3 0.00207 0.00202 -0.00382
Cl4 0.00023 0.00079 -0.00044
Cl5 0.00255 0.00129 0.00067
Cl6 0.00139 -0.00092 0.00161
Cl7 -0.00107 0.00704 -0.00428
Cl8 -0.00461 -0.00144 -0.00139
Cl9 0.00058 -0.00072 -0.00128
Cl10 0.00059 -0.00195 -0.00018
Cl11 -0.00073 0.00095 -0.00027
Cl12 0.00107 -0.00098 0.00017
Cl13 0.00828 0.00063 -0.01265
Cl14 -0.00064 0.01219 -0.00818
Cl15 0.00091 0.00186 0.00024
Cl16 -0.00186 -0.00020 -0.00047
Cl17 -0.00018 0.00029 -0.00029
Cl18 -0.00100 -0.00015 0.00263
Cl19 -0.00028 0.00133 -0.00033
Cl20 -0.00071 0.00097 -0.00082
Cl21 -0.00063 -0.00267 -0.00024
Cl22 0.01517 0.00515 -0.00612
Cl23 0.00663 0.01871 0.01036
Cl24 -0.00527 -0.00243 0.00621
Cl25 0.00084 -0.00063 -0.00248
Cl26 -0.00231 -0.00133 -0.00053
Cl27 0.00021 0.00156 -0.00207
Cl28 -0.01122 -0.08900 0.02091
Nb1 0.00070 0.00173 0.00555
Nb2 0.00490 0.01712 -0.01285
Nb3 -0.00416 0.02017 0.00027
Nb4 -0.00020 -0.00357 -0.00419
Nb5 -0.00315 -0.00229 0.00325
Ag1 -0.00167 -0.00001 0.00158
Ag2 0.00115 -0.00020 0.00179
Ag3 0.00087 0.00189 -0.00061

Cl28 moved by -0.00404 -0.01444 -0.00002
Cl1 -0.00014 0.00021 0.00261
Cl2 0.00766 -0.01370 -0.00504
Cl3 0.00158 0.00128 -0.00227
Cl4 0.00119 -0.00165 -0.00028
Cl5 0.00075 0.00002 -0.00025
Cl6 0.00112 -0.00164 0.00178
Cl7 -0.00179 -0.00722 0.00780
Cl8 0.00867 -0.00047 0.00326
Cl9 0.00022 -0.00069 0.00092
Cl10 -0.00003 -0.00089 0.00059
Cl11 -0.00099 -0.00001 0.00018
Cl12 0.00053 -0.00431 -0.00088
Cl13 -0.00572 -0.00057 0.01064
Cl14 -0.00060 -0.00812 0.00751
Cl15 0.00125 0.00111 0.00044
Cl16 -0.00211 -0.00094 0.00002
Cl17 0.00106 -0.00247 -0.00045
Cl18 -0.00118 -0.00070 0.00277
Cl19 -0.00162 -0.00128 -0.00126
Cl20 -0.00143 0.00212 0.00048
Cl21 0.00380 0.00464 0.00324
Cl22 -0.01401 -0.00514 0.00378
Cl23 -0.00539 -0.01774 -0.00845
Cl24 0.00410 0.00689 -0.01080
Cl25 0.00297 0.00009 -0.00005
Cl26 -0.00053 -0.00029 0.00082
Cl27 -0.00061 0.00093 0.00064
Cl28 0.01068 0.08203 -0.01946
Nb1 -0.00027 -0.00203 -0.00296
Nb2 -0.00624 -0.01305 0.00783
Nb3 -0.00171 -0.02396 -0.00042
Nb4 0.00078 0.00298 -0.00323
Nb5 -0.00220 0.00439 0.00139
Ag1 -0.00178 -0.00208 0.00026
Ag2 0.00118 0.00022 0.00065
Ag3 0.00079 0.00203 -0.00176

Cl28 moved by 0.00004 0.00008 0.01500
Cl1 -0.00028 0.00023 0.00309
Cl2 0.00278 -0.00661 -0.00046
Cl3 0.00188 0.00156 -0.00302
Cl4 0.00098 -0.00064 0.00008
Cl5 0.00155 0.00056 0.00033
Cl6 0.00138 -0.00135 0.00212
Cl7 -0.00034 -0.00797 0.00390
Cl8 0.00930 -0.00626 0.00064
Cl9 -0.00017 -0.00090 0.00218
Cl10 -0.00003 -0.00087 0.00076
Cl11 -0.00062 0.00062 0.00069
Cl12 0.00113 -0.00067 0.00076
Cl13 -0.00536 0.00227 0.01182
Cl14 0.00091 -0.00555 0.00117
Cl15 0.00103 0.00158 0.00044
Cl16 -0.00218 -0.00085 0.00051
Cl17 0.00089 -0.00188 -0.00030
Cl18 -0.00113 -0.00054 0.00284
Cl19 -0.00060 0.00054 -0.00021
Cl20 -0.00137 0.00195 0.00062
Cl21 0.00687 0.00276 0.02136
Cl22 -0.00715 -0.00305 -0.00389
Cl23 0.00085 0.00441 -0.00044
Cl24 -0.01055 0.01369 0.00430
Cl25 0.00347 0.00024 0.00079
Cl26 -0.00048 -0.00029 0.00093
Cl27 -0.00141 0.00049 0.00277
Cl28 0.02723 0.01151 -0.09844
Nb1 -0.00018 -0.00129 -0.00598
Nb2 -0.01112 0.01983 0.01655
Nb3 -0.01512 -0.02459 0.04058
Nb4 0.00013 0.00108 -0.00463
Nb5 -0.00250 0.00034 0.00078
Ag1 -0.00177 -0.00237 -0.00085
Ag2 0.00120 0.00018 0.00032
Ag3 0.00081 0.00186 -0.00209

Cl28 moved by -0.00004 -0.00008 -0.01500
Cl1 0.00035 0.00092 0.00101
Cl2 -0.00363 0.00442 0.00203
Cl3 0.00176 0.00172 -0.00304
Cl4 0.00045 -0.00025 -0.00080
Cl5 0.00172 0.00075 0.00007
Cl6 0.00112 -0.00122 0.00126
Cl7 -0.00253 0.00773 -0.00019
Cl8 -0.00524 0.00447 0.00132
Cl9 0.00097 -0.00050 -0.00253
Cl10 0.00058 -0.00195 -0.00034
Cl11 -0.00110 0.00030 -0.00078
Cl12 0.00048 -0.00469 -0.00149
Cl13 0.00788 -0.00204 -0.01358
Cl14 -0.00213 0.00980 -0.00211
Cl15 0.00113 0.00140 0.00024
Cl16 -0.00179 -0.00028 -0.00098
Cl17 0.00000 -0.00032 -0.00046
Cl18 -0.00104 -0.00031 0.00252
Cl19 -0.00133 -0.00047 -0.00137
Cl20 -0.00076 0.00114 -0.00095
Cl21 -0.00346 -0.00076 -0.01749
Cl22 0.00864 0.00314 0.00135
Cl23 0.00019 -0.00418 0.00193
Cl24 0.00915 -0.00896 -0.00875
Cl25 0.00036 -0.00076 -0.00329
Cl26 -0.00233 -0.00132 -0.00062
Cl27 0.00104 0.00200 -0.00427
Cl28 -0.02747 -0.01450 0.09753
Nb1 0.00058 0.00094 0.00851
Nb2 0.01062 -0.01771 -0.02152
Nb3 0.00786 0.01911 -0.03882
Nb4 0.00045 -0.00166 -0.00270
Nb5 -0.00285 0.00188 0.00382
Ag1 -0.00168 0.00025 0.00267
Ag2 0.00113 -0.00015 0.00211
Ag3 0.00085 0.00206 -0.00028

Nb1 moved by 0.01500 0.00002 0.00002
Cl1 0.00029 0.00051 0.00180
Cl2 -0.00066 -0.00101 0.00090
Cl3 0.00185 0.00165 -0.00357
Cl4 0.00210 -0.00149 0.00109
Cl5 0.00040 0.00031 -0.00033
Cl6 0.00037 0.00152 0.00240
Cl7 -0.00147 -0.00020 0.00233
Cl8 -0.00061 -0.00219 -0.00063
Cl9 0.00436 0.00229 -0.00255
Cl10 0.03514 -0.03633 -0.00393
Cl11 -0.00209 0.00304 0.00000
Cl12 0.00067 -0.00249 -0.00001
Cl13 0.00044 0.00013 -0.00013
Cl14 -0.00074 0.00192 -0.00042
Cl15 -0.00061 0.00342 -0.00038
Cl16 -0.00196 -0.00052 0.00035
Cl17 0.00123 -0.00143 0.00059
Cl18 -0.00126 -0.00029 0.00251
Cl19 -0.00268 -0.00037 -0.00157
Cl20 0.03202 -0.03136 -0.00987
Cl21 -0.00041 -0.00078 -0.00177
Cl22 0.00021 0.00001 -0.00180
Cl23 0.00003 0.00016 0.00031
Cl24 -0.00130 0.00305 -0.00234
Cl25 0.03314 0.02323 0.01495
Cl26 0.10345 0.05416 0.05696
Cl27 0.02986 0.02355 -0.05279
Cl28 -0.00171 -0.00164 0.00087
Nb1 -0.24325 -0.02132 -0.00880
Nb2 0.00427 0.00161 -0.00085
Nb3 0.00204 -0.00076 0.00086
Nb4 0.00251 -0.00180 -0.00436
Nb5 -0.00040 0.00153 0.00353
Ag1 0.01248 -0.00656 0.00710
Ag2 -0.00356 -0.00725 0.00152
Ag3 -0.00414 -0.00432 -0.00194

Nb1 moved by -0.01500 -0.00002 -0.00002
Cl1 -0.00021 0.00065 0.00226
Cl2 -0.00027 -0.00106 0.00075
Cl3 0.00180 0.00163 -0.00250
Cl4 -0.00066 0.00060 -0.00182
Cl5 0.00288 0.00099 0.00074
Cl6 0.00213 -0.00410 0.00097
Cl7 -0.00141 -0.00024 0.00143
Cl8 0.00468 0.00039 0.00248
Cl9 -0.00369 -0.00381 0.00265
Cl10 -0.03522 0.03525 0.00459
Cl11 0.00036 -0.00211 -0.00008
Cl12 0.00097 -0.00280 -0.00068
Cl13 0.00215 0.00003 -0.00187
Cl14 -0.00051 0.00249 -0.00055
Cl15 0.00279 -0.00046 0.00105
Cl16 -0.00199 -0.00062 -0.00079
Cl17 -0.00037 -0.00075 -0.00135
Cl18 -0.00091 -0.00056 0.00287
Cl19 0.00077 0.00047 -0.00001
Cl20 -0.03349 0.03288 0.00920
Cl21 0.00361 0.00275 0.00497
Cl22 0.00132 0.00006 -0.00064
Cl23 0.00101 0.00014 0.00125
Cl24 0.00011 0.00148 -0.00218
Cl25 -0.03207 -0.02562 -0.01949
Cl26 -0.10017 -0.05180 -0.05260
Cl27 -0.02969 -0.02125 0.05200
Cl28 -0.00026 -0.00306 0.00165
Nb1 0.23988 0.01897 0.00832
Nb2 -0.00468 0.00046 -0.00400
Nb3 -0.00769 -0.00289 -0.00194
Nb4 -0.00190 0.00125 -0.00302
Nb5 -0.00495 0.00064 0.00113
Ag1 -0.01601 0.00444 -0.00527
Ag2 0.00591 0.00731 0.00094
Ag3 0.00582 0.00823 -0.00043

Nb1 moved by 0.00404 0.01444 0.00002
Cl1 -0.00226 -0.00479 0.00725
Cl2 -0.00037 -0.00127 0.00084
Cl3 0.00081 -0.00036 -0.00130
Cl4 0.00427 -0.01144 -0.00324
Cl5 0.00063 -0.00142 0.00002
Cl6 0.00118 -0.00621 0.00106
Cl7 0.00008 0.00100 -0.00010
Cl8 0.00127 -0.00120 0.00034
Cl9 0.00172 0.01420 -0.01342
Cl10 -0.03508 0.05635 0.00636
Cl11 -0.00084 -0.00464 -0.00077
Cl12 0.00322 -0.00892 0.00037
Cl13 0.00216 0.00172 -0.00266
Cl14 -0.00066 0.00209 -0.00040
Cl15 0.00197 -0.00300 0.00138
Cl16 -0.00445 -0.00623 0.00583
Cl17 0.00390 -0.01084 -0.00270
Cl18 -0.00216 -0.00210 0.00443
Cl19 -0.00235 -0.00238 -0.00109
Cl20 -0.03797 0.06242 0.01296
Cl21 0.00117 0.00038 -0.00060
Cl22 0.00056 0.00023 -0.00197
Cl23 0.00019 0.00036 0.00012
Cl24 -0.00141 0.00463 -0.00284
Cl25 0.02887 0.02990 0.01286
Cl26 0.08376 0.05029 0.04674
Cl27 0.02865 0.03576 -0.06057
Cl28 -0.00174 -0.00011 0.00006
Nb1 -0.08486 -0.25431 -0.00693
Nb2 0.00030 -0.00182 0.00235
Nb3 -0.00156 -0.00496 0.00354
Nb4 0.00060 0.02083 -0.01067
Nb5 -0.00341 0.02467 -0.00390
Ag1 0.00985 -0.01251 0.00404
Ag2 0.00215 0.01558 0.00253
Ag3 0.00182 0.01812 0.00009

Nb1 moved by -0.00404 -0.01444 -0.00002
Cl1 0.00227 0.00590 -0.00317
Cl2 -0.00056 -0.00079 0.00081
Cl3 0.00283 0.00364 -0.00478
Cl4 -0.00284 0.01057 0.00251
Cl5 0.00263 0.00272 0.00039
Cl6 0.00135 0.00367 0.00237
Cl7 -0.00294 -0.00143 0.00382
Cl8 0.00280 -0.00060 0.00152
Cl9 -0.00086 -0.01580 0.01291
Cl10 0.03326 -0.05654 -0.00570
Cl11 -0.00091 0.00555 0.00065
Cl12 -0.00158 0.00363 -0.00108
Cl13 0.00043 -0.00156 0.00067
Cl14 -0.00058 0.00231 -0.00057
Cl15 0.00022 0.00598 -0.00069
Cl16 0.00054 0.00511 -0.00631
Cl17 -0.00303 0.00870 0.00197
Cl18 -0.00001 0.00126 0.00096
Cl19 0.00044 0.00248 -0.00049
Cl20 0.03836 -0.06211 -0.01409
Cl21 0.00202 0.00159 0.00378
Cl22 0.00097 -0.00015 -0.00047
Cl23 0.00085 -0.00006 0.00143
Cl24 0.00022 -0.00010 -0.00168
Cl25 -0.02679 -0.03076 -0.01658
Cl26 -0.08274 -0.05105 -0.04416
Cl27 -0.02942 -0.03298 0.06062
Cl28 -0.00023 -0.00458 0.00245
Nb1 0.08329 0.25354 0.00758
Nb2 -0.00071 0.00385 -0.00720
Nb3 -0.00406 0.00133 -0.00460
Nb4 -0.00002 -0.02145 0.00330
Nb5 -0.00192 -0.02249 0.00856
Ag1 -0.01328 0.01038 -0.00216
Ag2 0.00022 -0.01555 -0.00009
Ag3 -0.00020 -0.01420 -0.00246

Nb1 moved by 0.00004 0.00008 0.01500
Cl1 -0.00117 0.00087 0.00770
Cl2 0.00050 -0.00307 -0.00031
Cl3 0.00288 0.00275 -0.00487
Cl4 0.00157 -0.00161 0.00055
Cl5 0.00277 0.00159 0.00129
Cl6 0.00366 -0.00008 0.00449
Cl7 0.00236 0.00143 -0.00639
Cl8 -0.00329 -0.00284 -0.00333
Cl9 -0.00685 -0.01943 0.05476
Cl10 0.00201 -0.00662 0.00949
Cl11 0.00113 0.00105 0.00219
Cl12 -0.00151 0.00292 0.00119
Cl13 0.00475 -0.00030 -0.01025
Cl14 0.00037 0.00019 -0.00164
Cl15 -0.00191 0.00954 0.00078
Cl16 -0.00310 -0.00046 0.00516
Cl17 0.00097 -0.00152 0.00014
Cl18 -0.00033 0.00119 0.00093
Cl19 0.00130 0.00126 0.00019
Cl20 -0.01876 0.02673 0.01569
Cl21 -0.00361 -0.00168 -0.00443
Cl22 -0.00282 -0.00048 -0.00497
Cl23 -0.00303 -0.00019 -0.00315
Cl24 0.00120 0.00545 -0.01006
Cl25 0.03610 0.02086 0.02757
Cl26 0.05245 0.02827 0.04003
Cl27 -0.05194 -0.04768 0.12795
Cl28 0.00115 0.00149 -0.00601
Nb1 -0.00763 -0.00511 -0.28001
Nb2 0.00160 0.00108 0.02368
Nb3 -0.00105 -0.00138 0.02570
Nb4 0.00071 -0.00986 -0.01005
Nb5 -0.00484 -0.00713 -0.00345
Ag1 -0.00988 -0.00239 0.00892
Ag2 0.00239 0.00136 -0.00352
Ag3 0.00183 0.00379 -0.00597

Nb1 moved by -0.00004 -0.00008 -0.01500
Cl1 0.00126 0.00029 -0.00361
Cl2 -0.00143 0.00100 0.00196
Cl3 0.00076 0.00054 -0.00118
Cl4 -0.00014 0.00074 -0.00127
Cl5 0.00049 -0.00031 -0.00089
Cl6 -0.00115 -0.00249 -0.00112
Cl7 -0.00523 -0.00190 0.01014
Cl8 0.00735 0.00103 0.00524
Cl9 0.00933 0.02010 -0.05972
Cl10 -0.00080 0.00273 -0.00904
Cl11 -0.00284 -0.00013 -0.00227
Cl12 0.00314 -0.00817 -0.00188
Cl13 -0.00217 0.00051 0.00832
Cl14 -0.00163 0.00422 0.00068
Cl15 0.00408 -0.00664 -0.00011
Cl16 -0.00086 -0.00072 -0.00565
Cl17 -0.00011 -0.00066 -0.00090
Cl18 -0.00184 -0.00204 0.00443
Cl19 -0.00321 -0.00114 -0.00177
Cl20 0.01618 -0.02299 -0.01536
Cl21 0.00685 0.00368 0.00765
Cl22 0.00436 0.00055 0.00254
Cl23 0.00409 0.00049 0.00471
Cl24 -0.00239 -0.00092 0.00558
Cl25 -0.03330 -0.02201 -0.02994
Cl26 -0.05385 -0.02917 -0.03982
Cl27 0.04725 0.04610 -0.12134
Cl28 -0.00312 -0.00620 0.00853
Nb1 0.00997 0.00705 0.27831
Nb2 -0.00202 0.00100 -0.02856
Nb3 -0.00460 -0.00228 -0.02692
Nb4 -0.00012 0.00934 0.00275
Nb5 -0.00052 0.00926 0.00804
Ag1 0.00648 0.00032 -0.00716
Ag2 -0.00007 -0.00130 0.00598
Ag3 -0.00019 0.00010 0.00362

Nb2 moved by 0.01500 0.00002 0.00002
Cl1 0.00006 0.00061 0.00144
Cl2 0.05062 -0.07500 -0.01239
Cl3 0.00086 0.00152 -0.00142
Cl4 -0.00029 -0.00007 -0.00060
Cl5 0.00348 0.00144 0.00136
Cl6 0.00107 -0.00163 0.00169
Cl7 0.05231 0.01703 -0.07638
Cl8 0.09267 0.04365 0.04583
Cl9 -0.00047 -0.00062 -0.00008
Cl10 -0.00098 0.00015 0.00025
Cl11 -0.00223 -0.00085 -0.00016
Cl12 0.00152 -0.00468 -0.00046
Cl13 0.00367 -0.00162 -0.00261
Cl14 0.00165 0.00170 -0.00265
Cl15 0.00323 -0.00053 -0.00045
Cl16 -0.00118 -0.00083 -0.00105
Cl17 0.00094 -0.00171 -0.00091
Cl18 -0.00074 -0.00057 0.00254
Cl19 -0.00195 -0.00009 -0.00138
Cl20 -0.00122 0.00136 -0.00009
Cl21 0.00718 0.00169 0.00187
Cl22 0.00679 0.00036 -0.00007
Cl23 0.10016 0.02412 0.06449
Cl24 0.01299 -0.00601 -0.00405
Cl25 0.00152 -0.00006 -0.00186
Cl26 -0.00382 -0.00195 -0.00128
Cl27 -0.00020 0.00192 -0.00081
Cl28 0.01292 -0.00030 -0.00966
Nb1 0.00469 -0.00089 0.00314
Nb2 -0.31187 -0.01195 -0.01940
Nb3 -0.02980 0.00593 0.01522
Nb4 -0.00403 0.00313 -0.00276
Nb5 0.00122 0.00400 0.00254
Ag1 -0.00293 -0.00185 -0.00020
Ag2 0.00094 0.00039 0.00121
Ag3 0.00123 0.00221 -0.00087

Nb2 moved by -0.01500 -0.00002 -0.00002
Cl1 0.00002 0.00055 0.00265
Cl2 -0.05169 0.07503 0.01442
Cl3 0.00279 0.00175 -0.00464
Cl4 0.00171 -0.00081 -0.00012
Cl5 -0.00019 -0.00012 -0.00096
Cl6 0.00144 -0.00094 0.00170
Cl7 -0.05496 -0.01696 0.07789
Cl8 -0.09455 -0.04910 -0.04778
Cl9 0.00127 -0.00078 -0.00030
Cl10 0.00153 -0.00298 0.00017
Cl11 0.00052 0.00178 0.00008
Cl12 0.00010 -0.00059 -0.00023
Cl13 -0.00107 0.00178 0.00059
Cl14 -0.00289 0.00271 0.00168
Cl15 -0.00106 0.00349 0.00108
Cl16 -0.00279 -0.00030 0.00059
Cl17 -0.00007 -0.00047 0.00016
Cl18 -0.00143 -0.00030 0.00283
Cl19 0.00003 0.00018 -0.00019
Cl20 -0.00091 0.00173 -0.00025
Cl21 -0.00398 0.00031 0.00125
Cl22 -0.00527 -0.00025 -0.00240
Cl23 -0.09292 -0.02181 -0.05807
Cl24 -0.01410 0.01074 -0.00068
Cl25 0.00228 -0.00048 -0.00068
Cl26 0.00097 0.00032 0.00159
Cl27 -0.00019 0.00059 -0.00062
Cl28 -0.01498 -0.00413 0.01207
Nb1 -0.00426 0.00056 -0.00054
Nb2 0.31113 0.01264 0.01562
Nb3 0.02418 -0.00966 -0.01616
Nb4 0.00462 -0.00372 -0.00459
Nb5 -0.00656 -0.00186 0.00208
Ag1 -0.00054 -0.00025 0.00205
Ag2 0.00139 -0.00036 0.00123
Ag3 0.00043 0.00171 -0.00150

Nb2 moved by 0.00404 0.01444 0.00002
Cl1 -0.00039 -0.00090 0.00349
Cl2 -0.06241 0.14266 0.02358
Cl3 -0.00063 -0.00108 0.00446
Cl4 0.00151 -0.00335 0.00027
Cl5 -0.00161 -0.00094 -0.00167
Cl6 0.00035 -0.00186 0.00065
Cl7 0.02580 0.02424 -0.04371
Cl8 0.08291 0.05133 0.04359
Cl9 -0.00040 -0.00054 0.00101
Cl10 -0.00154 0.00156 0.00081
Cl11 -0.00085 -0.00074 0.00057
Cl12 0.00415 -0.01030 0.00001
Cl13 -0.00203 -0.00003 0.00596
Cl14 0.00316 -0.00543 0.00059
Cl15 0.00125 0.00283 0.00002
Cl16 -0.00180 -0.00072 -0.00187
Cl17 0.00184 -0.00384 -0.00119
Cl18 0.00016 0.00058 -0.00074
Cl19 -0.00266 -0.00167 -0.00093
Cl20 -0.00072 0.00079 0.00007
Cl21 0.00635 0.00256 0.00792
Cl22 0.00057 -0.00152 0.00172
Cl23 0.04075 0.01845 0.02774
Cl24 0.00839 0.01594 -0.01434
Cl25 0.00279 0.00033 -0.00031
Cl26 -0.00241 -0.00133 -0.00041
Cl27 0.00054 0.00241 -0.00173
Cl28 -0.01236 0.01665 0.01633
Nb1 0.00199 -0.00331 0.00187
Nb2 -0.09211 -0.28576 -0.03048
Nb3 -0.00017 0.02091 -0.03810
Nb4 0.00204 0.00365 0.00549
Nb5 -0.00161 0.01909 -0.00703
Ag1 -0.00260 -0.00344 -0.00220
Ag2 0.00106 0.00113 0.00067
Ag3 0.00072 0.00163 -0.00210

Nb2 moved by -0.00404 -0.01444 -0.00002
Cl1 0.00047 0.00206 0.00061
Cl2 0.05676 -0.13800 -0.02041
Cl3 0.00427 0.00434 -0.01049
Cl4 -0.00009 0.00252 -0.00096
Cl5 0.00491 0.00225 0.00204
Cl6 0.00217 -0.00069 0.00274
Cl7 -0.02874 -0.02499 0.04702
Cl8 -0.08262 -0.05366 -0.04381
Cl9 0.00120 -0.00087 -0.00139
Cl10 0.00211 -0.00442 -0.00039
Cl11 -0.00084 0.00171 -0.00065
Cl12 -0.00254 0.00510 -0.00067
Cl13 0.00464 0.00019 -0.00803
Cl14 -0.00441 0.00980 -0.00156
Cl15 0.00090 0.00015 0.00065
Cl16 -0.00217 -0.00042 0.00142
Cl17 -0.00098 0.00168 0.00044
Cl18 -0.00235 -0.00143 0.00614
Cl19 0.00077 0.00177 -0.00061
Cl20 -0.00141 0.00229 -0.00041
Cl21 -0.00321 -0.00059 -0.00486
Cl22 0.00093 0.00155 -0.00420
Cl23 -0.03852 -0.01818 -0.02527
Cl24 -0.00976 -0.01120 0.01009
Cl25 0.00101 -0.00087 -0.00224
Cl26 -0.00044 -0.00030 0.00070
Cl27 -0.00094 0.00008 0.00033
Cl28 0.01127 -0.02317 -0.01389
Nb1 -0.00155 0.00305 0.00072
Nb2 0.09843 0.28384 0.02529
Nb3 -0.00545 -0.02472 0.03742
Nb4 -0.00143 -0.00430 -0.01289
Nb5 -0.00374 -0.01709 0.01156
Ag1 -0.00085 0.00135 0.00405
Ag2 0.00128 -0.00111 0.00177
Ag3 0.00094 0.00229 -0.00027

Nb2 moved by 0.00004 0.00008 0.01500
Cl1 0.00069 0.00127 0.00020
Cl2 -0.01768 0.03335 0.02118
Cl3 0.00025 0.00076 0.00091
Cl4 -0.00061 0.00501 0.00103
Cl5 -0.00212 -0.00126 -0.00258
Cl6 -0.00060 -0.00257 -0.00179
Cl7 -0.07822 -0.03283 0.16412
Cl8 0.04630 0.02308 0.03345
Cl9 0.00322 0.00131 -0.00883
Cl10 0.00127 -0.00272 -0.00175
Cl11 0.00000 0.00222 -0.00097
Cl12 0.00141 -0.00320 -0.00039
Cl13 0.00119 0.00350 -0.00111
Cl14 -0.00499 0.00744 0.00292
Cl15 0.00268 -0.00197 -0.00183
Cl16 -0.00045 0.00042 -0.00579
Cl17 0.00075 -0.00285 -0.00237
Cl18 0.00024 0.00036 -0.00077
Cl19 0.00136 0.00138 0.00067
Cl20 0.00012 -0.00068 -0.00230
Cl21 0.00146 0.00497 0.00371
Cl22 0.00499 0.00475 0.00330
Cl23 0.07294 0.01909 0.05928
Cl24 -0.01625 0.01342 0.02310
Cl25 -0.00129 -0.00190 -0.00539
Cl26 -0.00670 -0.00361 -0.00383
Cl27 0.00276 0.00322 -0.00882
Cl28 -0.00333 -0.01209 0.02034
Nb1 0.00179 0.00430 0.02742
Nb2 -0.02188 -0.02489 -0.31321
Nb3 0.01281 -0.04007 -0.02303
Nb4 0.00120 0.00673 0.01230
Nb5 -0.00375 -0.00598 -0.00374
Ag1 -0.00143 -0.00160 0.00765
Ag2 0.00146 0.00051 0.00441
Ag3 0.00040 0.00114 0.00252

Nb2 moved by -0.00004 -0.00008 -0.01500
Cl1 -0.00061 -0.00012 0.00386
Cl2 0.01729 -0.03603 -0.02039
Cl3 0.00340 0.00251 -0.00701
Cl4 0.00205 -0.00594 -0.00176
Cl5 0.00539 0.00256 0.00298
Cl6 0.00311 -0.00001 0.00517
Cl7 0.08193 0.03494 -0.17055
Cl8 -0.04342 -0.02552 -0.03176
Cl9 -0.00241 -0.00270 0.00841
Cl10 -0.00073 -0.00009 0.00219
Cl11 -0.00173 -0.00133 0.00088
Cl12 0.00021 -0.00210 -0.00031
Cl13 0.00139 -0.00336 -0.00085
Cl14 0.00371 -0.00301 -0.00389
Cl15 -0.00049 0.00490 0.00249
Cl16 -0.00352 -0.00156 0.00533
Cl17 0.00013 0.00066 0.00162
Cl18 -0.00242 -0.00122 0.00618
Cl19 -0.00330 -0.00130 -0.00226
Cl20 -0.00225 0.00376 0.00196
Cl21 0.00175 -0.00297 -0.00050
Cl22 -0.00346 -0.00460 -0.00574
Cl23 -0.06897 -0.01801 -0.05741
Cl24 0.01401 -0.00983 -0.02551
Cl25 0.00509 0.00137 0.00285
Cl26 0.00384 0.00198 0.00407
Cl27 -0.00316 -0.00068 0.00740
Cl28 0.00119 0.00797 -0.01798
Nb1 -0.00132 -0.00464 -0.02478
Nb2 0.01374 0.02542 0.31731
Nb3 -0.01832 0.03620 0.02184
Nb4 -0.00062 -0.00724 -0.01965
Nb5 -0.00157 0.00819 0.00849
Ag1 -0.00204 -0.00052 -0.00581
Ag2 0.00087 -0.00047 -0.00197
Ag3 0.00126 0.00279 -0.00488

Nb3 moved by 0.01500 0.00002 0.00002
Cl1 0.00073 0.00039 0.00110
Cl2 0.00205 -0.00215 -0.00157
Cl3 0.00231 0.00161 -0.00317
Cl4 0.00120 -0.00123 -0.00096
Cl5 0.00117 0.00062 -0.00013
Cl6 -0.00015 -0.00274 0.00142
Cl7 0.00106 -0.00169 0.00016
Cl8 0.00790 0.00001 0.00163
Cl9 -0.00278 0.00027 0.00081
Cl10 -0.00001 -0.00167 0.00039
Cl11 -0.00109 0.00013 -0.00016
Cl12 0.00241 -0.00559 -0.00073
Cl13 0.04639 0.01636 -0.06067
Cl14 0.05236 -0.07803 -0.01352
Cl15 0.00205 -0.00316 0.00035
Cl16 -0.00191 -0.00068 -0.00076
Cl17 -0.00066 -0.00062 -0.00028
Cl18 -0.00208 -0.00062 0.00469
Cl19 0.00052 0.00063 0.00032
Cl20 -0.00246 0.00297 0.00020
Cl21 0.07571 0.03142 0.03552
Cl22 0.10220 0.02592 0.06221
Cl23 0.00592 -0.00039 0.00162
Cl24 0.01314 0.00436 -0.01047
Cl25 -0.00040 -0.00029 -0.00524
Cl26 -0.00184 -0.00080 -0.00041
Cl27 -0.00074 0.00119 -0.00122
Cl28 0.01579 -0.00833 -0.01023
Nb1 0.00506 -0.00024 0.00306
Nb2 -0.02718 0.01132 0.01305
Nb3 -0.28776 0.00043 -0.02155
Nb4 0.00335 0.00322 -0.00418
Nb5 -0.00640 0.00483 0.00358
Ag1 -0.00800 0.00005 0.00481
Ag2 0.00148 0.00016 0.00145
Ag3 0.00067 0.00234 -0.00111

Nb3 moved by -0.01500 -0.00002 -0.00002
Cl1 -0.00066 0.00076 0.00299
Cl2 -0.00298 0.00007 0.00323
Cl3 0.00133 0.00170 -0.00290
Cl4 0.00023 0.00034 0.00024
Cl5 0.00211 0.00068 0.00053
Cl6 0.00266 0.00018 0.00196
Cl7 -0.00391 0.00126 0.00360
Cl8 -0.00386 -0.00185 0.00025
Cl9 0.00358 -0.00167 -0.00117
Cl10 0.00056 -0.00116 0.00002
Cl11 -0.00063 0.00080 0.00007
Cl12 -0.00079 0.00031 0.00007
Cl13 -0.04389 -0.01653 0.06040
Cl14 -0.05341 0.08006 0.01218
Cl15 0.00012 0.00613 0.00034
Cl16 -0.00206 -0.00047 0.00030
Cl17 0.00154 -0.00157 -0.00047
Cl18 -0.00008 -0.00020 0.00066
Cl19 -0.00244 -0.00055 -0.00189
Cl20 0.00033 0.00012 -0.00055
Cl21 -0.06816 -0.02680 -0.02911
Cl22 -0.10726 -0.02820 -0.06975
Cl23 -0.00488 0.00068 -0.00005
Cl24 -0.01428 -0.00007 0.00601
Cl25 0.00426 -0.00024 0.00275
Cl26 -0.00098 -0.00082 0.00071
Cl27 0.00034 0.00131 -0.00019
Cl28 -0.01787 0.00353 0.01270
Nb1 -0.00467 -0.00011 -0.00053
Nb2 0.02680 -0.00919 -0.01794
Nb3 0.28428 -0.00126 0.02103
Nb4 -0.00277 -0.00379 -0.00316
Nb5 0.00106 -0.00266 0.00105
Ag1 0.00455 -0.00223 -0.00306
Ag2 0.00085 -0.00013 0.00098
Ag3 0.00099 0.00158 -0.00127

Nb3 moved by 0.00404 0.01444 0.00002
Cl1 0.00033 0.00038 0.00027
Cl2 0.00333 -0.00860 0.00104
Cl3 0.00328 0.00277 -0.00673
Cl4 0.00202 -0.00361 -0.00124
Cl5 -0.00029 -0.00153 -0.00016
Cl6 0.00100 -0.00313 0.00193
Cl7 -0.00491 -0.00038 0.00837
Cl8 0.00674 0.00010 0.00586
Cl9 -0.00049 0.00076 -0.00142
Cl10 0.00046 -0.00210 0.00031
Cl11 -0.00187 -0.00044 -0.00137
Cl12 0.00076 -0.00272 -0.00067
Cl13 0.02265 0.02287 -0.03388
Cl14 -0.05949 0.13340 0.01917
Cl15 0.00419 -0.00888 0.00011
Cl16 -0.00229 -0.00234 0.00105
Cl17 0.00135 -0.00496 -0.00029
Cl18 -0.00362 -0.00307 0.01086
Cl19 -0.00405 -0.00135 -0.00275
Cl20 -0.00305 0.00450 0.00073
Cl21 0.06771 0.04007 0.03635
Cl22 0.04806 0.02123 0.03050
Cl23 0.00066 -0.00158 0.00345
Cl24 -0.01309 0.02958 0.00706
Cl25 0.00129 -0.00041 -0.00304
Cl26 -0.00081 -0.00013 0.00028
Cl27 -0.00077 0.00113 -0.00033
Cl28 0.01258 0.01552 -0.02325
Nb1 0.00254 -0.00365 0.00223
Nb2 0.00008 0.02459 -0.03524
Nb3 -0.08128 -0.27681 -0.02725
Nb4 0.00100 0.02034 -0.01262
Nb5 -0.00146 0.00558 0.01239
Ag1 -0.00439 0.00001 0.00916
Ag2 0.00110 -0.00029 0.00063
Ag3 0.00074 0.00316 -0.00149

Nb3 moved by -0.00404 -0.01444 -0.00002
Cl1 -0.00024 0.00076 0.00380
Cl2 -0.00425 0.00653 0.00062
Cl3 0.00039 0.00052 0.00063
Cl4 -0.00058 0.00270 0.00051
Cl5 0.00355 0.00281 0.00053
Cl6 0.00149 0.00052 0.00144
Cl7 0.00204 -0.00005 -0.00458
Cl8 -0.00265 -0.00190 -0.00391
Cl9 0.00128 -0.00214 0.00103
Cl10 0.00009 -0.00072 0.00010
Cl11 0.00014 0.00135 0.00127
Cl12 0.00088 -0.00259 -0.00001
Cl13 -0.01992 -0.02247 0.03220
Cl14 0.06295 -0.13535 -0.02140
Cl15 -0.00201 0.01175 0.00055
Cl16 -0.00169 0.00119 -0.00152
Cl17 -0.00046 0.00273 -0.00050
Cl18 0.00147 0.00225 -0.00553
Cl19 0.00212 0.00144 0.00121
Cl20 0.00090 -0.00139 -0.00107
Cl21 -0.06180 -0.03782 -0.03149
Cl22 -0.04799 -0.02105 -0.03408
Cl23 0.00039 0.00195 -0.00190
Cl24 0.01087 -0.02303 -0.01149
Cl25 0.00256 -0.00011 0.00055
Cl26 -0.00200 -0.00148 0.00002
Cl27 0.00036 0.00137 -0.00108
Cl28 -0.01426 -0.02049 0.02512
Nb1 -0.00214 0.00324 0.00031
Nb2 -0.00046 -0.02236 0.03011
Nb3 0.07025 0.27704 0.02731
Nb4 -0.00040 -0.02075 0.00538
Nb5 -0.00390 -0.00335 -0.00770
Ag1 0.00091 -0.00221 -0.00734
Ag2 0.00123 0.00032 0.00180
Ag3 0.00092 0.00077 -0.00089

Nb3 moved by 0.00004 0.00008 0.01500
Cl1 0.00176 0.00148 -0.00427
Cl2 -0.00496 0.00551 0.00517
Cl3 0.00327 0.00272 -0.00674
Cl4 0.00104 -0.00262 -0.00304
Cl5 0.00418 0.00220 0.00174
Cl6 0.00201 0.00013 0.00067
Cl7 -0.00148 0.00318 0.00167
Cl8 0.00228 0.00344 0.00405
Cl9 0.00258 -0.00055 -0.00855
Cl10 0.00179 -0.00405 -0.00199
Cl11 -0.00281 -0.00096 -0.00391
Cl12 0.00286 -0.00729 -0.00192
Cl13 -0.07084 -0.03521 0.14426
Cl14 -0.01628 0.03289 0.01743
Cl15 0.00259 -0.00047 -0.00002
Cl16 -0.00124 -0.00006 -0.00193
Cl17 -0.00111 0.00373 0.00137
Cl18 -0.00287 -0.00178 0.00725
Cl19 -0.00503 -0.00168 -0.00385
Cl20 -0.00035 0.00079 -0.00227
Cl21 0.04657 0.02188 0.03189
Cl22 0.07018 0.02033 0.05262
Cl23 0.00515 0.00561 0.00637
Cl24 -0.00361 -0.00505 0.01783
Cl25 -0.00448 -0.00245 -0.00836
Cl26 -0.00465 -0.00246 -0.00294
Cl27 0.00296 0.00361 -0.00952
Cl28 -0.02260 0.00504 0.03937
Nb1 0.00156 0.00363 0.02755
Nb2 0.01551 -0.04233 -0.02478
Nb3 -0.02134 -0.02491 -0.30143
Nb4 -0.00124 -0.00566 -0.01063
Nb5 -0.00199 0.00944 0.01967
Ag1 -0.00129 0.01006 0.00978
Ag2 0.00066 -0.00105 0.00497
Ag3 0.00122 0.00288 0.00248

Nb3 moved by -0.00004 -0.00008 -0.01500
Cl1 -0.00168 -0.00033 0.00836
Cl2 0.00404 -0.00760 -0.00351
Cl3 0.00038 0.00058 0.00064
Cl4 0.00039 0.00174 0.00232
Cl5 -0.00088 -0.00089 -0.00133
Cl6 0.00051 -0.00266 0.00271
Cl7 -0.00136 -0.00359 0.00203
Cl8 0.00174 -0.00524 -0.00224
Cl9 -0.00177 -0.00088 0.00817
Cl10 -0.00124 0.00122 0.00241
Cl11 0.00109 0.00189 0.00381
Cl12 -0.00124 0.00203 0.00122
Cl13 0.06778 0.03308 -0.13740
Cl14 0.01439 -0.02764 -0.01754
Cl15 -0.00042 0.00345 0.00071
Cl16 -0.00274 -0.00108 0.00149
Cl17 0.00199 -0.00587 -0.00211
Cl18 0.00069 0.00095 -0.00186
Cl19 0.00313 0.00178 0.00227
Cl20 -0.00176 0.00228 0.00189
Cl21 -0.04205 -0.01923 -0.02858
Cl22 -0.07134 -0.02105 -0.05529
Cl23 -0.00411 -0.00538 -0.00481
Cl24 0.00264 0.00887 -0.02222
Cl25 0.00835 0.00191 0.00592
Cl26 0.00184 0.00084 0.00325
Cl27 -0.00337 -0.00112 0.00814
Cl28 0.02220 -0.00826 -0.03981
Nb1 -0.00120 -0.00395 -0.02504
Nb2 -0.01599 0.04458 0.02003
Nb3 0.02162 0.02194 0.29368
Nb4 0.00181 0.00504 0.00318
Nb5 -0.00336 -0.00733 -0.01505
Ag1 -0.00220 -0.01218 -0.00807
Ag2 0.00167 0.00108 -0.00254
Ag3 0.00044 0.00104 -0.00484

Nb4 moved by 0.01500 0.00002 0.00002
Cl1 -0.00452 -0.00021 0.00353
Cl2 0.00099 -0.00363 0.00022
Cl3 0.00113 0.00142 -0.00290
Cl4 0.00005 0.00058 0.00087
Cl5 0.11095 0.04959 0.05255
Cl6 0.03404 0.01145 0.00857
Cl7 -0.00074 -0.00030 0.00135
Cl8 0.00186 -0.00107 0.00102
Cl9 0.00103 -0.00090 0.00007
Cl10 -0.00088 0.00060 -0.00081
Cl11 -0.00121 0.00065 -0.00317
Cl12 0.00049 -0.00246 0.00010
Cl13 0.00019 0.00027 0.00010
Cl14 -0.00139 0.00347 0.00071
Cl15 0.03313 -0.03528 -0.00400
Cl16 0.00387 0.00262 0.00156
Cl17 0.02833 -0.03880 -0.00472
Cl18 0.03420 0.02146 -0.05850
Cl19 -0.00109 0.00016 -0.00112
Cl20 -0.00055 -0.00069 -0.00014
Cl21 0.00139 0.00229 0.00251
Cl22 -0.00056 -0.00048 -0.00168
Cl23 0.00226 0.00078 0.00249
Cl24 0.00036 0.00114 -0.00177
Cl25 0.00198 0.00120 -0.00141
Cl26 -0.00284 -0.00159 -0.00057
Cl27 -0.00031 0.00134 -0.00106
Cl28 -0.00058 -0.00298 0.00110
Nb1 0.00241 -0.00046 0.00168
Nb2 -0.00453 0.00406 -0.00145
Nb3 0.00026 -0.00192 -0.00207
Nb4 -0.23831 -0.00444 -0.00054
Nb5 0.00013 0.00101 0.00164
Ag1 -0.00625 -0.00641 0.00218
Ag2 -0.00624 -0.00050 0.00018
Ag3 0.01097 -0.00195 0.00348

Nb4 moved by -0.01500 -0.00002 -0.00002
Cl1 0.00458 0.00135 0.00055
Cl2 -0.00192 0.00153 0.00146
Cl3 0.00252 0.00187 -0.00318
Cl4 0.00138 -0.00147 -0.00161
Cl5 -0.11476 -0.05233 -0.05658
Cl6 -0.02915 -0.01277 -0.00351
Cl7 -0.00210 -0.00012 0.00238
Cl8 0.00218 -0.00074 0.00084
Cl9 -0.00026 -0.00049 -0.00044
Cl10 0.00142 -0.00342 0.00122
Cl11 -0.00051 0.00028 0.00305
Cl12 0.00114 -0.00285 -0.00080
Cl13 0.00240 -0.00011 -0.00210
Cl14 0.00014 0.00092 -0.00167
Cl15 -0.03073 0.03683 0.00446
Cl16 -0.00789 -0.00367 -0.00238
Cl17 -0.02771 0.03781 0.00423
Cl18 -0.03688 -0.02199 0.06270
Cl19 -0.00085 -0.00008 -0.00046
Cl20 -0.00157 0.00378 -0.00020
Cl21 0.00180 -0.00034 0.00064
Cl22 0.00208 0.00055 -0.00076
Cl23 -0.00124 -0.00048 -0.00095
Cl24 -0.00155 0.00342 -0.00279
Cl25 0.00184 -0.00174 -0.00113
Cl26 0.00002 -0.00002 0.00085
Cl27 -0.00009 0.00116 -0.00039
Cl28 -0.00139 -0.00172 0.00141
Nb1 -0.00199 0.00009 0.00091
Nb2 0.00412 -0.00200 -0.00333
Nb3 -0.00587 -0.00169 0.00103
Nb4 0.24417 0.00651 -0.00257
Nb5 -0.00546 0.00121 0.00306
Ag1 0.00278 0.00431 -0.00036
Ag2 0.00853 0.00053 0.00219
Ag3 -0.00921 0.00589 -0.00579

Nb4 moved by 0.00404 0.01444 0.00002
Cl1 -0.00068 0.00208 -0.00140
Cl2 -0.00044 -0.00120 0.00069
Cl3 0.00171 0.00182 -0.00341
Cl4 -0.00059 0.00251 0.00131
Cl5 0.08579 0.04946 0.04272
Cl6 0.02168 0.01894 0.00444
Cl7 -0.00105 -0.00053 0.00013
Cl8 0.00110 -0.00171 0.00003
Cl9 -0.00251 -0.00634 0.00831
Cl10 0.00160 -0.00421 0.00154
Cl11 0.00023 0.00025 -0.00094
Cl12 0.00104 -0.00307 -0.00042
Cl13 -0.00107 -0.00108 0.00419
Cl14 0.00105 -0.00360 -0.00179
Cl15 -0.03024 0.05389 0.00592
Cl16 0.00150 0.01815 -0.01262
Cl17 -0.04498 0.09331 0.01301
Cl18 0.02747 0.02719 -0.05351
Cl19 -0.00112 0.00034 -0.00134
Cl20 0.00240 -0.01057 -0.00175
Cl21 -0.00067 -0.00334 -0.00067
Cl22 -0.00056 -0.00202 -0.00160
Cl23 -0.00224 -0.00123 -0.00142
Cl24 0.00161 -0.00320 -0.00383
Cl25 0.00086 -0.00385 -0.00079
Cl26 -0.00221 -0.00319 -0.00004
Cl27 -0.00117 -0.00060 0.00112
Cl28 -0.00099 -0.00577 0.00255
Nb1 -0.00068 0.02134 -0.00796
Nb2 0.00192 0.00491 0.00458
Nb3 0.00137 0.01776 -0.00624
Nb4 -0.06785 -0.25936 -0.01121
Nb5 -0.00163 -0.00282 0.00527
Ag1 0.00029 0.01425 -0.00010
Ag2 -0.00004 -0.00177 0.01331
Ag3 0.00912 -0.00675 0.00194

Nb4 moved by -0.00404 -0.01444 -0.00002
Cl1 0.00074 -0.00092 0.00549
Cl2 -0.00047 -0.00089 0.00098
Cl3 0.00194 0.00148 -0.00267
Cl4 0.00201 -0.00340 -0.00205
Cl5 -0.08621 -0.04867 -0.04438
Cl6 -0.01815 -0.02145 -0.00042
Cl7 -0.00179 0.00011 0.00360
Cl8 0.00294 -0.00010 0.00184
Cl9 0.00324 0.00490 -0.00864
Cl10 -0.00106 0.00137 -0.00114
Cl11 -0.00196 0.00067 0.00084
Cl12 0.00059 -0.00223 -0.00027
Cl13 0.00367 0.00126 -0.00615
Cl14 -0.00231 0.00800 0.00085
Cl15 0.03480 -0.05392 -0.00554
Cl16 -0.00553 -0.01896 0.01226
Cl17 0.04272 -0.09098 -0.01252
Cl18 -0.02941 -0.02844 0.05783
Cl19 -0.00080 -0.00027 -0.00024
Cl20 -0.00453 0.01360 0.00139
Cl21 0.00388 0.00531 0.00386
Cl22 0.00208 0.00208 -0.00083
Cl23 0.00327 0.00154 0.00298
Cl24 -0.00280 0.00773 -0.00071
Cl25 0.00293 0.00328 -0.00179
Cl26 -0.00060 0.00159 0.00033
Cl27 0.00078 0.00308 -0.00257
Cl28 -0.00098 0.00107 -0.00003
Nb1 0.00111 -0.02162 0.01053
Nb2 -0.00232 -0.00283 -0.00937
Nb3 -0.00700 -0.02136 0.00513
Nb4 0.07178 0.25786 0.00536
Nb5 -0.00371 0.00503 -0.00058
Ag1 -0.00370 -0.01635 0.00190
Ag2 0.00233 0.00173 -0.01093
Ag3 -0.00746 0.01069 -0.00434

Nb4 moved by 0.00004 0.00008 0.01500
Cl1 0.00195 -0.00067 -0.00762
Cl2 0.00260 -0.00623 0.00058
Cl3 0.00623 0.00495 -0.01405
Cl4 0.00141 -0.00290 -0.00513
Cl5 0.05729 0.02756 0.03980
Cl6 0.03191 0.01011 0.02548
Cl7 0.00145 0.00036 -0.00379
Cl8 -0.00085 -0.00307 -0.00124
Cl9 -0.00104 -0.00145 0.00601
Cl10 -0.00277 0.00569 0.00069
Cl11 -0.00619 -0.00150 -0.00737
Cl12 0.00217 -0.00492 -0.00260
Cl13 -0.00034 0.00062 0.00258
Cl14 -0.00232 0.00746 0.00140
Cl15 0.00254 -0.00492 0.00874
Cl16 -0.01562 -0.02759 0.05686
Cl17 -0.01715 0.03310 0.01655
Cl18 -0.05410 -0.04009 0.12559
Cl19 -0.00460 -0.00127 -0.00410
Cl20 0.00066 0.00051 -0.00037
Cl21 0.00360 0.00211 0.00303
Cl22 0.00229 0.00115 -0.00014
Cl23 -0.00391 -0.00106 -0.00238
Cl24 0.00013 0.00223 -0.00331
Cl25 0.00455 0.00132 0.00176
Cl26 -0.00061 0.00004 0.00101
Cl27 0.00077 0.00263 -0.00252
Cl28 -0.00005 -0.00313 0.00029
Nb1 -0.00044 -0.00714 -0.00515
Nb2 0.00069 0.01032 0.01361
Nb3 -0.00326 -0.01088 -0.00740
Nb4 0.00009 -0.01096 -0.28139
Nb5 -0.00316 0.00432 0.03184
Ag1 0.00004 0.00051 -0.00482
Ag2 0.00169 0.00975 0.00964
Ag3 -0.00566 0.00302 0.00793

Nb4 moved by -0.00004 -0.00008 -0.01500
Cl1 -0.00190 0.00177 0.01164
Cl2 -0.00350 0.00415 0.00104
Cl3 -0.00259 -0.00167 0.00800
Cl4 0.00002 0.00200 0.00437
Cl5 -0.05547 -0.02691 -0.03927
Cl6 -0.02851 -0.01232 -0.02225
Cl7 -0.00427 -0.00077 0.00748
Cl8 0.00487 0.00125 0.00308
Cl9 0.00181 0.00007 -0.00633
Cl10 0.00331 -0.00845 -0.00026
Cl11 0.00442 0.00239 0.00722
Cl12 -0.00054 -0.00039 0.00191
Cl13 0.00292 -0.00050 -0.00458
Cl14 0.00107 -0.00310 -0.00236
Cl15 -0.00099 0.00895 -0.00815
Cl16 0.00991 0.02435 -0.05275
Cl17 0.01837 -0.03590 -0.01813
Cl18 0.05668 0.04288 -0.12846
Cl19 0.00266 0.00134 0.00251
Cl20 -0.00277 0.00257 0.00004
Cl21 -0.00041 -0.00016 0.00013
Cl22 -0.00079 -0.00112 -0.00230
Cl23 0.00491 0.00137 0.00388
Cl24 -0.00131 0.00231 -0.00126
Cl25 -0.00073 -0.00186 -0.00430
Cl26 -0.00221 -0.00163 -0.00071
Cl27 -0.00117 -0.00013 0.00109
Cl28 -0.00192 -0.00157 0.00221
Nb1 0.00086 0.00677 0.00767
Nb2 -0.00108 -0.00827 -0.01832
Nb3 -0.00233 0.00732 0.00638
Nb4 -0.00163 0.00872 0.27876
Nb5 -0.00215 -0.00207 -0.02706
Ag1 -0.00347 -0.00259 0.00659
Ag2 0.00064 -0.00970 -0.00729
Ag3 0.00733 0.00089 -0.01019

Nb5 moved by 0.01500 0.00002 0.00002
Cl1 0.00557 0.00295 0.00380
Cl2 -0.00121 -0.00007 0.00191
Cl3 0.03712 0.02236 -0.06049
Cl4 0.02053 -0.02544 -0.00177
Cl5 0.00146 0.00072 -0.00019
Cl6 0.00108 -0.00121 -0.00149
Cl7 -0.00252 -0.00004 0.00314
Cl8 0.00187 -0.00076 0.00080
Cl9 0.00023 -0.00060 -0.00023
Cl10 0.00091 -0.00369 0.00032
Cl11 0.02261 0.00877 -0.00008
Cl12 0.03775 -0.06165 -0.00152
Cl13 0.00188 -0.00001 -0.00146
Cl14 0.00045 0.00023 -0.00066
Cl15 0.00086 0.00141 0.00074
Cl16 -0.00588 -0.00123 0.00128
Cl17 -0.00011 -0.00028 0.00050
Cl18 -0.00178 -0.00067 0.00287
Cl19 0.12604 0.04677 0.05605
Cl20 -0.00299 0.00442 -0.00045
Cl21 0.00148 0.00086 0.00170
Cl22 0.00249 0.00039 -0.00016
Cl23 -0.00082 -0.00039 0.00023
Cl24 -0.00027 0.00177 -0.00257
Cl25 0.00119 -0.00104 -0.00145
Cl26 -0.00059 -0.00018 0.00069
Cl27 -0.00082 0.00097 0.00073
Cl28 -0.00054 -0.00297 0.00143
Nb1 0.00249 -0.00154 -0.00090
Nb2 0.00369 0.00103 -0.00350
Nb3 -0.00654 0.00051 0.00018
Nb4 0.00309 -0.00002 -0.00420
Nb5 -0.25123 0.01157 0.00011
Ag1 -0.00188 -0.00082 0.00086
Ag2 0.01190 -0.00406 0.00662
Ag3 -0.00749 0.00195 -0.00281

Nb5 moved by -0.01500 -0.00002 -0.00002
Cl1 -0.00544 -0.00182 0.00065
Cl2 0.00027 -0.00198 -0.00027
Cl3 -0.03299 -0.01937 0.05565
Cl4 -0.01901 0.02396 0.00097
Cl5 0.00184 0.00060 0.00061
Cl6 0.00144 -0.00135 0.00491
Cl7 -0.00031 -0.00037 0.00057
Cl8 0.00218 -0.00104 0.00107
Cl9 0.00057 -0.00080 -0.00011
Cl10 -0.00037 0.00088 0.00009
Cl11 -0.02650 -0.00902 -0.00143
Cl12 -0.03606 0.05818 0.00108
Cl13 0.00070 0.00017 -0.00053
Cl14 -0.00169 0.00419 -0.00034
Cl15 0.00130 0.00159 -0.00005
Cl16 0.00190 0.00009 -0.00171
Cl17 0.00099 -0.00190 -0.00124
Cl18 -0.00040 -0.00019 0.00252
Cl19 -0.11991 -0.04292 -0.05303
Cl20 0.00088 -0.00135 0.00012
Cl21 0.00172 0.00111 0.00147
Cl22 -0.00095 -0.00031 -0.00227
Cl23 0.00185 0.00070 0.00131
Cl24 -0.00092 0.00279 -0.00198
Cl25 0.00262 0.00050 -0.00107
Cl26 -0.00224 -0.00142 -0.00039
Cl27 0.00043 0.00151 -0.00215
Cl28 -0.00143 -0.00173 0.00109
Nb1 -0.00208 0.00123 0.00346
Nb2 -0.00410 0.00098 -0.00127
Nb3 0.00091 -0.00415 -0.00126
Nb4 -0.00250 -0.00061 -0.00327
Nb5 0.23934 -0.01290 -0.00039
Ag1 -0.00158 -0.00129 0.00095
Ag2 -0.00964 0.00408 -0.00425
Ag3 0.00918 0.00197 0.00047

Nb5 moved by 0.00404 0.01444 0.00002
Cl1 -0.00124 0.01530 0.00164
Cl2 0.00061 -0.00544 -0.00042
Cl3 0.03267 0.03488 -0.06529
Cl4 -0.03016 0.06831 0.00703
Cl5 0.00167 0.00100 -0.00031
Cl6 0.00267 -0.00169 0.00093
Cl7 -0.00410 -0.00087 0.00789
Cl8 -0.00060 -0.00362 0.00017
Cl9 -0.00003 -0.00243 0.00125
Cl10 0.00323 -0.01281 -0.00060
Cl11 0.01998 0.02379 0.00443
Cl12 -0.05035 0.10600 0.00373
Cl13 0.00164 -0.00036 -0.00293
Cl14 -0.00078 0.00216 -0.00046
Cl15 0.00142 0.00067 0.00028
Cl16 -0.00212 0.00119 -0.00339
Cl17 -0.00099 0.00180 0.00101
Cl18 -0.00109 -0.00045 0.00233
Cl19 0.07756 0.03970 0.03618
Cl20 0.00013 -0.00204 -0.00030
Cl21 0.00073 0.00005 0.00043
Cl22 -0.00243 -0.00134 -0.00321
Cl23 -0.00012 -0.00167 0.00083
Cl24 -0.00038 -0.00109 -0.00105
Cl25 0.00146 -0.00282 -0.00152
Cl26 -0.00415 -0.00328 -0.00062
Cl27 -0.00336 -0.00276 0.00811
Cl28 0.00133 -0.00645 0.00057
Nb1 0.00123 0.02289 -0.00734
Nb2 0.00365 0.01831 -0.00958
Nb3 -0.00023 0.00225 0.00773
Nb4 0.00094 -0.00413 -0.00071
Nb5 -0.05667 -0.27690 -0.00415
Ag1 -0.00177 0.00020 0.00073
Ag2 0.00944 -0.00816 0.00452
Ag3 0.00022 -0.00019 0.01211

Nb5 moved by -0.00404 -0.01444 -0.00002
Cl1 0.00130 -0.01434 0.00274
Cl2 -0.00154 0.00338 0.00204
Cl3 -0.02937 -0.03115 0.06053
Cl4 0.03404 -0.07311 -0.00886
Cl5 0.00162 0.00032 0.00072
Cl6 -0.00014 -0.00087 0.00247
Cl7 0.00126 0.00043 -0.00420
Cl8 0.00463 0.00180 0.00167
Cl9 0.00083 0.00103 -0.00159
Cl10 -0.00269 0.01007 0.00103
Cl11 -0.02278 -0.02291 -0.00509
Cl12 0.04819 -0.10588 -0.00418
Cl13 0.00094 0.00052 0.00094
Cl14 -0.00049 0.00227 -0.00053
Cl15 0.00074 0.00232 0.00040
Cl16 -0.00183 -0.00234 0.00294
Cl17 0.00187 -0.00397 -0.00174
Cl18 -0.00109 -0.00041 0.00306
Cl19 -0.07640 -0.03940 -0.03614
Cl20 -0.00225 0.00513 -0.00001
Cl21 0.00247 0.00192 0.00274
Cl22 0.00398 0.00141 0.00074
Cl23 0.00116 0.00199 0.00070
Cl24 -0.00080 0.00565 -0.00351
Cl25 0.00236 0.00228 -0.00099
Cl26 0.00133 0.00169 0.00095
Cl27 0.00299 0.00526 -0.00954
Cl28 -0.00332 0.00178 0.00194
Nb1 -0.00081 -0.02329 0.00986
Nb2 -0.00406 -0.01631 0.00487
Nb3 -0.00540 -0.00592 -0.00880
Nb4 -0.00037 0.00350 -0.00672
Nb5 0.05094 0.27709 0.00700
Ag1 -0.00169 -0.00230 0.00108
Ag2 -0.00713 0.00819 -0.00207
Ag3 0.00150 0.00417 -0.01445

Nb5 moved by 0.00004 0.00008 0.01500
Cl1 -0.01017 -0.01958 0.04922
Cl2 -0.00217 0.00447 0.00284
Cl3 -0.05556 -0.04380 0.12749
Cl4 -0.01545 0.03297 0.01858
Cl5 -0.00188 -0.00098 -0.00306
Cl6 -0.00429 -0.00299 -0.00557
Cl7 -0.00312 -0.00003 0.00482
Cl8 0.00377 0.00024 0.00183
Cl9 0.00139 0.00052 -0.00273
Cl10 0.00162 -0.00185 -0.00045
Cl11 0.02650 0.01148 0.02216
Cl12 0.00612 -0.01055 0.00893
Cl13 0.00401 0.00040 -0.00694
Cl14 0.00278 -0.00319 -0.00033
Cl15 0.00259 -0.00102 -0.00196
Cl16 0.00036 -0.00095 -0.00958
Cl17 0.00114 -0.00341 -0.00415
Cl18 0.00332 0.00257 -0.00798
Cl19 0.05443 0.02226 0.03602
Cl20 -0.00403 0.00831 0.00049
Cl21 -0.00130 -0.00178 -0.00187
Cl22 -0.00394 -0.00100 -0.00432
Cl23 0.00171 0.00131 0.00142
Cl24 0.00030 0.00141 -0.00411
Cl25 0.00151 0.00094 -0.00212
Cl26 0.00080 0.00120 0.00168
Cl27 -0.00203 -0.00021 0.00370
Cl28 -0.00027 -0.00160 -0.00025
Nb1 0.00143 -0.00682 -0.00444
Nb2 0.00006 -0.00863 -0.00851
Nb3 -0.00159 0.00827 0.01676
Nb4 -0.00047 0.00285 0.02565
Nb5 -0.00148 -0.00427 -0.27346
Ag1 -0.00152 -0.00023 0.00475
Ag2 -0.00598 0.00089 0.00879
Ag3 0.00142 0.01277 0.00674

Nb5 moved by -0.00004 -0.00008 -0.01500
Cl1 0.01185 0.02232 -0.04946
Cl2 0.00124 -0.00650 -0.00120
Cl3 0.05452 0.04321 -0.12526
Cl4 0.01665 -0.03348 -0.01842
Cl5 0.00519 0.00231 0.00348
Cl6 0.00688 0.00046 0.00904
Cl7 0.00029 -0.00035 -0.00110
Cl8 0.00028 -0.00203 0.00004
Cl9 -0.00060 -0.00193 0.00238
Cl10 -0.00109 -0.00098 0.00086
Cl11 -0.02900 -0.01088 -0.02204
Cl12 -0.00387 0.00391 -0.00927
Cl13 -0.00144 -0.00025 0.00500
Cl14 -0.00406 0.00760 -0.00061
Cl15 -0.00043 0.00402 0.00265
Cl16 -0.00433 -0.00014 0.00923
Cl17 -0.00026 0.00125 0.00345
Cl18 -0.00549 -0.00342 0.01337
Cl19 -0.05500 -0.02169 -0.03772
Cl20 0.00191 -0.00529 -0.00085
Cl21 0.00452 0.00376 0.00507
Cl22 0.00551 0.00105 0.00192
Cl23 -0.00066 -0.00098 0.00013
Cl24 -0.00149 0.00314 -0.00042
Cl25 0.00230 -0.00151 -0.00039
Cl26 -0.00364 -0.00281 -0.00138
Cl27 0.00165 0.00269 -0.00517
Cl28 -0.00171 -0.00310 0.00280
Nb1 -0.00102 0.00655 0.00708
Nb2 -0.00050 0.01061 0.00370
Nb3 -0.00406 -0.01190 -0.01794
Nb4 0.00103 -0.00352 -0.03325
Nb5 -0.00180 0.00953 0.27276
Ag1 -0.00194 -0.00189 -0.00297
Ag2 0.00834 -0.00086 -0.00645
Ag3 0.00024 -0.00891 -0.00906

Ag1 moved by 0.01500 0.00002 0.00002
Cl1 0.00010 0.00066 0.00180
Cl2 -0.00045 -0.00094 0.00081
Cl3 0.00183 0.00165 -0.00301
Cl4 0.00069 -0.00039 -0.00044
Cl5 0.00257 0.00088 0.00043
Cl6 0.00123 -0.00188 0.00126
Cl7 -0.00135 -0.00022 0.00193
Cl8 0.00214 -0.00085 0.00090
Cl9 0.03727 -0.00969 -0.00036
Cl10 -0.00126 -0.00052 0.00199
Cl11 -0.00077 0.00044 -0.00001
Cl12 0.00088 -0.00274 -0.00036
Cl13 0.00280 0.00184 -0.00241
Cl14 -0.00017 0.00217 -0.00047
Cl15 0.00879 0.01580 -0.00590
Cl16 -0.00143 -0.00016 -0.00103
Cl17 0.00058 -0.00132 -0.00070
Cl18 -0.00086 -0.00100 0.00291
Cl19 -0.00099 0.00002 -0.00083
Cl20 -0.00186 0.00089 0.00013
Cl21 0.00660 0.00041 -0.00016
Cl22 0.00094 -0.00007 -0.00130
Cl23 0.00103 0.00031 0.00104
Cl24 0.00052 0.00197 -0.00230
Cl25 0.00420 -0.01825 0.01166
Cl26 -0.00230 -0.00131 0.00025
Cl27 -0.00166 0.00049 0.00002
Cl28 -0.00063 -0.00239 0.00121
Nb1 0.01450 0.00788 -0.00697
Nb2 -0.00140 0.00044 -0.00210
Nb3 -0.00912 -0.00280 0.00000
Nb4 -0.00424 0.00308 -0.00193
Nb5 -0.00282 0.00110 0.00254
Ag1 -0.05773 0.00271 0.00121
Ag2 0.00131 0.00004 0.00137
Ag3 0.00106 0.00174 -0.00117

Ag1 moved by -0.01500 -0.00002 -0.00002
Cl1 -0.00002 0.00049 0.00229
Cl2 -0.00048 -0.00113 0.00084
Cl3 0.00181 0.00164 -0.00306
Cl4 0.00073 -0.00048 -0.00029
Cl5 0.00072 0.00043 -0.00001
Cl6 0.00128 -0.00069 0.00212
Cl7 -0.00150 -0.00021 0.00183
Cl8 0.00192 -0.00095 0.00097
Cl9 -0.03981 0.00874 0.00092
Cl10 0.00181 -0.00228 -0.00154
Cl11 -0.00095 0.00049 -0.00008
Cl12 0.00075 -0.00256 -0.00034
Cl13 -0.00018 -0.00172 0.00034
Cl14 -0.00106 0.00223 -0.00049
Cl15 -0.00668 -0.01244 0.00642
Cl16 -0.00254 -0.00097 0.00055
Cl17 0.00030 -0.00088 -0.00006
Cl18 -0.00131 0.00014 0.00248
Cl19 -0.00093 0.00007 -0.00075
Cl20 -0.00028 0.00216 -0.00046
Cl21 -0.00331 0.00148 0.00318
Cl22 0.00059 0.00014 -0.00115
Cl23 0.00000 -0.00001 0.00050
Cl24 -0.00169 0.00256 -0.00227
Cl25 -0.00036 0.01720 -0.01372
Cl26 -0.00054 -0.00031 0.00006
Cl27 0.00125 0.00200 -0.00146
Cl28 -0.00134 -0.00231 0.00130
Nb1 -0.01400 -0.00816 0.00953
Nb2 0.00099 0.00161 -0.00273
Nb3 0.00342 -0.00084 -0.00102
Nb4 0.00481 -0.00364 -0.00542
Nb5 -0.00252 0.00109 0.00210
Ag1 0.05751 -0.00505 -0.00045
Ag2 0.00102 -0.00001 0.00107
Ag3 0.00060 0.00218 -0.00120

Ag1 moved by 0.00404 0.01444 0.00002
Cl1 0.00006 0.00027 0.00168
Cl2 -0.00068 -0.00045 0.00093
Cl3 0.00185 0.00157 -0.00322
Cl4 0.00080 -0.00076 -0.00060
Cl5 0.00179 -0.00036 -0.00001
Cl6 0.00075 -0.00306 0.00053
Cl7 -0.00132 -0.00012 0.00194
Cl8 0.00228 -0.00050 0.00103
Cl9 0.00681 -0.00407 -0.00072
Cl10 -0.00121 0.00097 0.00070
Cl11 -0.00116 0.00026 -0.00040
Cl12 0.00106 -0.00317 -0.00047
Cl13 0.00439 0.00399 -0.00414
Cl14 0.00005 0.00103 -0.00091
Cl15 0.02426 0.02737 -0.01222
Cl16 -0.00127 -0.00121 -0.00115
Cl17 0.00152 -0.00428 -0.00114
Cl18 -0.00120 -0.00242 0.00419
Cl19 -0.00128 -0.00012 -0.00102
Cl20 -0.00107 0.00237 0.00006
Cl21 -0.00066 0.00067 0.00104
Cl22 0.00013 -0.00004 -0.00236
Cl23 0.00138 0.00058 0.00130
Cl24 -0.00057 0.00312 -0.00283
Cl25 -0.00793 0.01516 -0.01390
Cl26 -0.00073 0.00004 0.00053
Cl27 -0.00004 0.00186 -0.00013
Cl28 -0.00093 -0.00131 -0.00002
Nb1 -0.00125 -0.00795 -0.00216
Nb2 -0.00130 -0.00131 -0.00281
Nb3 -0.00336 -0.00124 0.01027
Nb4 -0.00607 0.01730 -0.00183
Nb5 -0.00249 0.00228 0.00318
Ag1 -0.01447 -0.04976 0.02323
Ag2 0.00116 0.00104 0.00174
Ag3 0.00070 0.00227 -0.00030

Ag1 moved by -0.00404 -0.01444 -0.00002
Cl1 0.00001 0.00087 0.00241
Cl2 -0.00024 -0.00162 0.00072
Cl3 0.00180 0.00172 -0.00285
Cl4 0.00063 -0.00011 -0.00013
Cl5 0.00146 0.00169 0.00040
Cl6 0.00178 0.00051 0.00287
Cl7 -0.00153 -0.00031 0.00180
Cl8 0.00177 -0.00130 0.00084
Cl9 -0.00579 0.00269 0.00031
Cl10 0.00178 -0.00381 -0.00029
Cl11 -0.00056 0.00066 0.00031
Cl12 0.00057 -0.00213 -0.00022
Cl13 -0.00194 -0.00404 0.00212
Cl14 -0.00130 0.00337 -0.00005
Cl15 -0.02077 -0.02179 0.01197
Cl16 -0.00272 0.00011 0.00075
Cl17 -0.00065 0.00212 0.00040
Cl18 -0.00097 0.00159 0.00117
Cl19 -0.00065 0.00020 -0.00056
Cl20 -0.00107 0.00071 -0.00039
Cl21 0.00387 0.00124 0.00204
Cl22 0.00138 0.00010 -0.00007
Cl23 -0.00035 -0.00028 0.00024
Cl24 -0.00061 0.00141 -0.00173
Cl25 0.01218 -0.01584 0.01182
Cl26 -0.00211 -0.00167 -0.00024
Cl27 -0.00035 0.00064 -0.00131
Cl28 -0.00105 -0.00339 0.00254
Nb1 0.00161 0.00764 0.00474
Nb2 0.00089 0.00336 -0.00198
Nb3 -0.00216 -0.00230 -0.01142
Nb4 0.00675 -0.01799 -0.00560
Nb5 -0.00285 -0.00010 0.00147
Ag1 0.00906 0.04540 -0.02068
Ag2 0.00116 -0.00102 0.00069
Ag3 0.00096 0.00166 -0.00207

Ag1 moved by 0.00004 0.00008 0.01500
Cl1 0.00045 0.00114 0.00082
Cl2 -0.00073 -0.00033 0.00072
Cl3 0.00237 0.00213 -0.00441
Cl4 0.00070 -0.00063 -0.00095
Cl5 0.00253 0.00120 0.00110
Cl6 0.00154 -0.00082 0.00279
Cl7 -0.00031 0.00012 -0.00006
Cl8 0.00135 -0.00090 -0.00015
Cl9 -0.00735 0.00068 -0.00024
Cl10 -0.00010 -0.00184 0.00057
Cl11 -0.00109 0.00037 -0.00069
Cl12 0.00082 -0.00271 -0.00062
Cl13 0.00185 0.00136 -0.00212
Cl14 0.00006 0.00042 -0.00109
Cl15 -0.00633 -0.00924 0.00250
Cl16 -0.00255 -0.00148 0.00165
Cl17 0.00036 -0.00097 0.00038
Cl18 -0.00168 -0.00112 0.00430
Cl19 -0.00160 -0.00019 -0.00135
Cl20 -0.00282 0.00253 -0.00026
Cl21 -0.00409 0.00037 0.00067
Cl22 -0.00047 -0.00062 -0.00241
Cl23 0.00018 0.00034 -0.00003
Cl24 0.00195 0.00201 -0.00366
Cl25 0.01173 -0.01903 0.01015
Cl26 -0.00200 -0.00062 -0.00003
Cl27 0.00043 0.00164 -0.00258
Cl28 -0.00071 -0.00172 -0.00051
Nb1 0.00636 0.00123 0.00922
Nb2 -0.00133 -0.00191 0.00432
Nb3 0.00109 0.00559 0.00844
Nb4 0.00156 -0.00163 -0.00939
Nb5 -0.00272 0.00093 0.00618
Ag1 -0.00153 0.02174 -0.02312
Ag2 0.00127 -0.00082 0.00108
Ag3 0.00080 0.00281 -0.00120

Ag1 moved by -0.00004 -0.00008 -0.01500
Cl1 -0.00038 0.00001 0.00327
Cl2 -0.00020 -0.00175 0.00093
Cl3 0.00127 0.00116 -0.00166
Cl4 0.00073 -0.00025 0.00023
Cl5 0.00074 0.00011 -0.00070
Cl6 0.00097 -0.00173 0.00060
Cl7 -0.00255 -0.00055 0.00382
Cl8 0.00270 -0.00090 0.00202
Cl9 0.00828 -0.00204 -0.00025
Cl10 0.00065 -0.00093 -0.00010
Cl11 -0.00063 0.00056 0.00060
Cl12 0.00081 -0.00259 -0.00007
Cl13 0.00072 -0.00125 0.00008
Cl14 -0.00131 0.00399 0.00013
Cl15 0.00848 0.01239 -0.00164
Cl16 -0.00143 0.00034 -0.00210
Cl17 0.00052 -0.00120 -0.00112
Cl18 -0.00049 0.00028 0.00107
Cl19 -0.00032 0.00028 -0.00022
Cl20 0.00067 0.00055 -0.00006
Cl21 0.00747 0.00146 0.00233
Cl22 0.00199 0.00070 -0.00003
Cl23 0.00085 -0.00005 0.00158
Cl24 -0.00324 0.00258 -0.00101
Cl25 -0.00715 0.01772 -0.01214
Cl26 -0.00081 -0.00098 0.00037
Cl27 -0.00082 0.00086 0.00117
Cl28 -0.00127 -0.00296 0.00303
Nb1 -0.00601 -0.00168 -0.00675
Nb2 0.00095 0.00399 -0.00918
Nb3 -0.00671 -0.00933 -0.00943
Nb4 -0.00092 0.00095 0.00199
Nb5 -0.00262 0.00126 -0.00155
Ag1 -0.00288 -0.02298 0.02461
Ag2 0.00107 0.00086 0.00135
Ag3 0.00086 0.00111 -0.00118

Ag2 moved by 0.01500 0.00002 0.00002
Cl1 0.03088 -0.00826 -0.00277
Cl2 -0.00042 -0.00111 0.00082
Cl3 0.00054 0.00081 -0.00240
Cl4 -0.00022 -0.00109 0.00033
Cl5 0.00183 0.00067 0.00006
Cl6 0.00693 -0.00187 -0.00275
Cl7 -0.00129 -0.00020 0.00163
Cl8 0.00210 -0.00087 0.00097
Cl9 0.00063 -0.00107 -0.00010
Cl10 0.00074 -0.00108 0.00015
Cl11 -0.00139 -0.01075 0.01265
Cl12 -0.00034 -0.00225 0.00062
Cl13 0.00111 0.00006 -0.00076
Cl14 -0.00075 0.00239 -0.00048
Cl15 0.00170 0.00157 0.00026
Cl16 -0.00092 0.00184 -0.00064
Cl17 0.00237 -0.00344 0.00095
Cl18 -0.00049 -0.00055 0.00269
Cl19 -0.00169 -0.00004 -0.00061
Cl20 0.00720 0.01566 -0.00385
Cl21 0.00151 0.00098 0.00156
Cl22 0.00084 0.00009 -0.00111
Cl23 0.00049 0.00012 0.00072
Cl24 -0.00061 0.00229 -0.00225
Cl25 0.00264 0.00004 -0.00101
Cl26 -0.00126 -0.00118 -0.00005
Cl27 0.00023 0.00155 -0.00120
Cl28 -0.00102 -0.00235 0.00129
Nb1 -0.00454 0.00218 0.00253
Nb2 -0.00043 0.00098 -0.00211
Nb3 -0.00250 -0.00197 -0.00102
Nb4 -0.00715 0.00054 -0.00310
Nb5 0.00812 0.00669 -0.00487
Ag1 -0.00158 -0.00109 0.00101
Ag2 -0.04826 -0.00187 0.00328
Ag3 0.00498 0.00256 -0.00039

Ag2 moved by -0.01500 -0.00002 -0.00002
Cl1 -0.03345 0.00977 0.00790
Cl2 -0.00051 -0.00097 0.00083
Cl3 0.00310 0.00247 -0.00367
Cl4 0.00165 0.00020 -0.00105
Cl5 0.00146 0.00065 0.00035
Cl6 -0.00427 -0.00078 0.00590
Cl7 -0.00157 -0.00023 0.00212
Cl8 0.00195 -0.00093 0.00091
Cl9 0.00016 -0.00034 -0.00025
Cl10 -0.00019 -0.00175 0.00026
Cl11 -0.00035 0.01141 -0.01238
Cl12 0.00196 -0.00303 -0.00130
Cl13 0.00148 0.00010 -0.00126
Cl14 -0.00050 0.00202 -0.00048
Cl15 0.00047 0.00141 0.00041
Cl16 -0.00300 -0.00303 0.00012
Cl17 -0.00145 0.00124 -0.00178
Cl18 -0.00167 -0.00030 0.00268
Cl19 -0.00023 0.00013 -0.00096
Cl20 -0.00933 -0.01208 0.00340
Cl21 0.00167 0.00098 0.00159
Cl22 0.00069 -0.00002 -0.00133
Cl23 0.00054 0.00017 0.00081
Cl24 -0.00058 0.00225 -0.00230
Cl25 0.00118 -0.00057 -0.00151
Cl26 -0.00158 -0.00045 0.00033
Cl27 -0.00063 0.00095 -0.00025
Cl28 -0.00096 -0.00234 0.00123
Nb1 0.00496 -0.00253 0.00007
Nb2 0.00003 0.00108 -0.00270
Nb3 -0.00312 -0.00166 -0.00001
Nb4 0.00764 -0.00116 -0.00424
Nb5 -0.01343 -0.00449 0.00953
Ag1 -0.00188 -0.00101 0.00081
Ag2 0.05304 0.00155 -0.00181
Ag3 -0.00331 0.00130 -0.00196

Ag2 moved by 0.00404 0.01444 0.00002
Cl1 0.00706 -0.00252 -0.00011
Cl2 -0.00028 -0.00147 0.00069
Cl3 0.00207 0.00204 -0.00283
Cl4 0.00038 0.00042 0.00024
Cl5 0.00128 0.00069 -0.00060
Cl6 -0.00024 -0.00157 0.00220
Cl7 -0.00139 -0.00018 0.00175
Cl8 0.00173 -0.00112 0.00078
Cl9 0.00035 -0.00271 0.00140
Cl10 0.00207 -0.00497 0.00032
Cl11 -0.00760 0.00959 -0.01342
Cl12 -0.00019 -0.00093 -0.00023
Cl13 0.00102 -0.00007 -0.00049
Cl14 -0.00087 0.00267 -0.00040
Cl15 0.00206 0.00028 -0.00015
Cl16 0.00045 0.00733 -0.00112
Cl17 0.00044 -0.00066 -0.00004
Cl18 -0.00045 -0.00025 0.00154
Cl19 -0.00048 0.00062 -0.00065
Cl20 0.02138 0.02471 -0.00753
Cl21 0.00172 0.00108 0.00174
Cl22 0.00093 0.00009 -0.00101
Cl23 0.00027 0.00003 0.00056
Cl24 -0.00058 0.00214 -0.00224
Cl25 0.00226 -0.00128 -0.00115
Cl26 -0.00179 -0.00260 -0.00059
Cl27 0.00018 0.00055 -0.00066
Cl28 -0.00097 -0.00257 0.00142
Nb1 -0.00808 0.01797 0.00281
Nb2 0.00010 0.00203 -0.00186
Nb3 -0.00258 -0.00220 -0.00166
Nb4 -0.00216 -0.00161 0.00581
Nb5 -0.00368 -0.00447 0.00128
Ag1 -0.00166 -0.00004 0.00012
Ag2 -0.01488 -0.04445 0.01564
Ag3 0.00214 0.00341 -0.00155

Ag2 moved by -0.00404 -0.01444 -0.00002
Cl1 -0.00680 0.00372 0.00415
Cl2 -0.00065 -0.00061 0.00096
Cl3 0.00158 0.00125 -0.00325
Cl4 0.00104 -0.00132 -0.00096
Cl5 0.00200 0.00061 0.00101
Cl6 0.00275 -0.00103 0.00114
Cl7 -0.00146 -0.00025 0.00200
Cl8 0.00232 -0.00068 0.00109
Cl9 0.00045 0.00132 -0.00177
Cl10 -0.00153 0.00216 0.00010
Cl11 0.00611 -0.00864 0.01361
Cl12 0.00182 -0.00437 -0.00047
Cl13 0.00157 0.00024 -0.00153
Cl14 -0.00038 0.00173 -0.00056
Cl15 0.00009 0.00268 0.00083
Cl16 -0.00457 -0.00897 0.00049
Cl17 0.00044 -0.00156 -0.00072
Cl18 -0.00173 -0.00061 0.00384
Cl19 -0.00145 -0.00054 -0.00094
Cl20 -0.02221 -0.01913 0.00673
Cl21 0.00147 0.00088 0.00141
Cl22 0.00060 -0.00002 -0.00143
Cl23 0.00076 0.00027 0.00098
Cl24 -0.00060 0.00241 -0.00231
Cl25 0.00152 0.00077 -0.00140
Cl26 -0.00102 0.00100 0.00090
Cl27 -0.00059 0.00197 -0.00072
Cl28 -0.00100 -0.00213 0.00110
Nb1 0.00856 -0.01836 -0.00026
Nb2 -0.00050 0.00002 -0.00296
Nb3 -0.00304 -0.00143 0.00065
Nb4 0.00284 0.00115 -0.01326
Nb5 -0.00169 0.00667 0.00336
Ag1 -0.00179 -0.00206 0.00170
Ag2 0.01565 0.04235 -0.01268
Ag3 -0.00055 0.00051 -0.00082

Ag2 moved by 0.00004 0.00008 0.01500
Cl1 -0.01020 0.00293 0.00334
Cl2 -0.00044 -0.00102 0.00078
Cl3 0.00234 0.00202 -0.00505
Cl4 -0.00073 0.00072 -0.00063
Cl5 0.00089 -0.00057 -0.00050
Cl6 -0.00489 -0.00135 0.00594
Cl7 -0.00081 -0.00012 0.00055
Cl8 0.00180 -0.00096 0.00058
Cl9 -0.00002 -0.00156 0.00132
Cl10 0.00018 -0.00143 0.00083
Cl11 0.00780 -0.01627 0.01778
Cl12 0.00055 -0.00327 -0.00071
Cl13 0.00188 0.00027 -0.00236
Cl14 -0.00068 0.00234 -0.00063
Cl15 0.00195 -0.00098 0.00010
Cl16 -0.00131 0.00180 0.00069
Cl17 0.00523 -0.00719 0.00339
Cl18 -0.00035 -0.00042 0.00096
Cl19 -0.00162 0.00002 -0.00139
Cl20 -0.00506 -0.00607 -0.00092
Cl21 0.00130 0.00082 0.00104
Cl22 0.00005 -0.00008 -0.00184
Cl23 -0.00010 0.00005 0.00016
Cl24 -0.00042 0.00265 -0.00312
Cl25 0.00271 0.00013 -0.00032
Cl26 -0.00134 -0.00070 0.00041
Cl27 -0.00086 0.00041 0.00104
Cl28 -0.00071 -0.00183 0.00037
Nb1 0.00047 0.00120 -0.00347
Nb2 -0.00021 0.00046 0.00079
Nb3 -0.00258 -0.00249 0.00323
Nb4 -0.00075 0.01248 0.00480
Nb5 0.00273 0.00293 0.00989
Ag1 -0.00158 -0.00054 0.00077
Ag2 0.00319 0.01443 -0.03149
Ag3 0.00158 0.00116 -0.00630

Ag2 moved by -0.00004 -0.00008 -0.01500
Cl1 0.01022 -0.00176 0.00062
Cl2 -0.00049 -0.00106 0.00087
Cl3 0.00131 0.00126 -0.00101
Cl4 0.00216 -0.00160 -0.00009
Cl5 0.00238 0.00189 0.00090
Cl6 0.00775 -0.00137 -0.00283
Cl7 -0.00204 -0.00031 0.00320
Cl8 0.00226 -0.00084 0.00129
Cl9 0.00081 0.00015 -0.00167
Cl10 0.00038 -0.00139 -0.00042
Cl11 -0.00871 0.01633 -0.01698
Cl12 0.00107 -0.00200 0.00004
Cl13 0.00072 -0.00011 0.00034
Cl14 -0.00056 0.00206 -0.00033
Cl15 0.00020 0.00396 0.00057
Cl16 -0.00272 -0.00306 -0.00118
Cl17 -0.00460 0.00514 -0.00456
Cl18 -0.00182 -0.00042 0.00440
Cl19 -0.00028 0.00007 -0.00016
Cl20 0.00283 0.00908 0.00072
Cl21 0.00188 0.00113 0.00211
Cl22 0.00148 0.00015 -0.00059
Cl23 0.00112 0.00025 0.00138
Cl24 -0.00077 0.00189 -0.00143
Cl25 0.00109 -0.00066 -0.00221
Cl26 -0.00149 -0.00091 -0.00012
Cl27 0.00047 0.00208 -0.00247
Cl28 -0.00127 -0.00286 0.00216
Nb1 -0.00003 -0.00156 0.00603
Nb2 -0.00019 0.00160 -0.00560
Nb3 -0.00304 -0.00113 -0.00427
Nb4 0.00137 -0.01324 -0.01212
Nb5 -0.00813 -0.00080 -0.00527
Ag1 -0.00188 -0.00156 0.00106
Ag2 -0.00161 -0.01319 0.03367
Ag3 0.00010 0.00276 0.00394

Ag3 moved by 0.01500 0.00002 0.00002
Cl1 0.00106 0.00404 0.00184
Cl2 -0.00061 -0.00079 0.00084
Cl3 0.00255 0.00151 -0.00309
Cl4 0.00331 -0.00340 0.00226
Cl5 0.00097 0.00034 0.00047
Cl6 -0.00036 -0.00934 0.01014
Cl7 -0.00161 -0.00022 0.00209
Cl8 0.00193 -0.00092 0.00089
Cl9 0.00088 -0.00037 -0.00069
Cl10 0.00932 0.01160 -0.00224
Cl11 0.00483 0.00015 -0.00365
Cl12 0.00165 -0.00285 -0.00044
Cl13 0.00144 0.00012 -0.00128
Cl14 -0.00059 0.00215 -0.00048
Cl15 -0.00005 0.00162 0.00115
Cl16 0.02326 -0.00907 -0.00544
Cl17 -0.00043 -0.00145 0.00012
Cl18 -0.00222 -0.00100 0.00328
Cl19 -0.00079 -0.00013 -0.00090
Cl20 -0.00064 0.00184 -0.00047
Cl21 0.00164 0.00099 0.00157
Cl22 0.00071 0.00000 -0.00129
Cl23 0.00057 0.00020 0.00086
Cl24 -0.00061 0.00228 -0.00228
Cl25 0.00197 -0.00074 -0.00146
Cl26 -0.00043 -0.00045 0.00047
Cl27 0.00003 0.00086 -0.00061
Cl28 -0.00099 -0.00231 0.00124
Nb1 -0.00479 0.00232 0.00229
Nb2 0.00020 0.00080 -0.00282
Nb3 -0.00298 -0.00186 -0.00011
Nb4 0.01037 0.00548 -0.01023
Nb5 -0.01096 0.00277 0.00293
Ag1 -0.00150 -0.00125 0.00088
Ag2 0.00531 0.00029 0.00193
Ag3 -0.04245 -0.00322 0.00224

Ag3 moved by -0.01500 -0.00002 -0.00002
Cl1 -0.00103 -0.00281 0.00231
Cl2 -0.00032 -0.00128 0.00081
Cl3 0.00108 0.00178 -0.00297
Cl4 -0.00193 0.00254 -0.00285
Cl5 0.00232 0.00096 -0.00006
Cl6 0.00286 0.00698 -0.00702
Cl7 -0.00124 -0.00020 0.00165
Cl8 0.00212 -0.00089 0.00098
Cl9 -0.00008 -0.00103 0.00034
Cl10 -0.00881 -0.01495 0.00274
Cl11 -0.00670 0.00086 0.00378
Cl12 -0.00004 -0.00244 -0.00025
Cl13 0.00115 0.00005 -0.00075
Cl14 -0.00066 0.00225 -0.00048
Cl15 0.00222 0.00135 -0.00048
Cl16 -0.02520 0.00760 0.00402
Cl17 0.00131 -0.00071 -0.00087
Cl18 0.00006 0.00015 0.00210
Cl19 -0.00114 0.00021 -0.00067
Cl20 -0.00149 0.00124 0.00013
Cl21 0.00154 0.00097 0.00158
Cl22 0.00082 0.00007 -0.00114
Cl23 0.00046 0.00010 0.00068
Cl24 -0.00057 0.00226 -0.00227
Cl25 0.00185 0.00021 -0.00106
Cl26 -0.00241 -0.00117 -0.00019
Cl27 -0.00043 0.00164 -0.00084
Cl28 -0.00098 -0.00238 0.00128
Nb1 0.00520 -0.00262 0.00027
Nb2 -0.00060 0.00125 -0.00197
Nb3 -0.00265 -0.00177 -0.00090
Nb4 -0.00982 -0.00608 0.00284
Nb5 0.00572 -0.00060 0.00167
Ag1 -0.00196 -0.00085 0.00094
Ag2 -0.00299 -0.00019 0.00049
Ag3 0.04233 0.00752 -0.00382

Ag3 moved by 0.00404 0.01444 0.00002
Cl1 0.00325 0.01250 0.00206
Cl2 -0.00072 -0.00053 0.00092
Cl3 0.00250 0.00215 -0.00455
Cl4 0.00072 0.00035 0.00056
Cl5 0.00200 0.00130 0.00034
Cl6 -0.00335 0.00637 -0.00864
Cl7 -0.00170 -0.00043 0.00226
Cl8 0.00209 -0.00082 0.00097
Cl9 0.00134 -0.00152 -0.00094
Cl10 0.02107 0.01826 -0.00454
Cl11 -0.00277 0.00059 0.00095
Cl12 0.00174 -0.00346 -0.00102
Cl13 0.00137 0.00000 -0.00133
Cl14 -0.00039 0.00172 -0.00061
Cl15 0.00025 0.00296 0.00026
Cl16 0.00326 -0.00275 -0.00285
Cl17 0.00004 0.00016 0.00023
Cl18 -0.00082 0.00003 0.00272
Cl19 -0.00146 0.00015 -0.00165
Cl20 0.00062 -0.00220 -0.00104
Cl21 0.00126 0.00072 0.00129
Cl22 0.00042 -0.00009 -0.00150
Cl23 0.00062 0.00019 0.00091
Cl24 -0.00054 0.00208 -0.00228
Cl25 0.00149 -0.00228 -0.00218
Cl26 -0.00180 -0.00195 -0.00051
Cl27 -0.00031 -0.00066 0.00077
Cl28 -0.00094 -0.00242 0.00116
Nb1 -0.00724 0.01838 0.00325
Nb2 0.00015 0.00057 -0.00331
Nb3 -0.00249 -0.00074 0.00048
Nb4 -0.00072 -0.00642 -0.00436
Nb5 -0.00498 -0.00071 0.01299
Ag1 -0.00188 -0.00075 0.00172
Ag2 0.00293 0.00136 0.00063
Ag3 -0.01501 -0.04211 0.00683

Ag3 moved by -0.00404 -0.01444 -0.00002
Cl1 -0.00295 -0.01060 0.00227
Cl2 -0.00020 -0.00155 0.00073
Cl3 0.00116 0.00115 -0.00153
Cl4 0.00070 -0.00119 -0.00128
Cl5 0.00129 0.00002 0.00008
Cl6 0.00565 -0.00893 0.01176
Cl7 -0.00115 0.00000 0.00149
Cl8 0.00196 -0.00098 0.00090
Cl9 -0.00054 0.00010 0.00055
Cl10 -0.02181 -0.02348 0.00533
Cl11 0.00103 0.00037 -0.00100
Cl12 -0.00010 -0.00182 0.00032
Cl13 0.00122 0.00017 -0.00069
Cl14 -0.00085 0.00269 -0.00036
Cl15 0.00191 0.00002 0.00042
Cl16 -0.00739 0.00158 0.00243
Cl17 0.00084 -0.00233 -0.00098
Cl18 -0.00136 -0.00088 0.00266
Cl19 -0.00045 -0.00005 0.00007
Cl20 -0.00275 0.00526 0.00070
Cl21 0.00192 0.00124 0.00186
Cl22 0.00111 0.00016 -0.00094
Cl23 0.00041 0.00011 0.00063
Cl24 -0.00065 0.00247 -0.00227
Cl25 0.00231 0.00173 -0.00036
Cl26 -0.00098 0.00031 0.00083
Cl27 -0.00009 0.00314 -0.00219
Cl28 -0.00104 -0.00227 0.00136
Nb1 0.00759 -0.01866 -0.00067
Nb2 -0.00055 0.00149 -0.00150
Nb3 -0.00313 -0.00289 -0.00150
Nb4 0.00136 0.00579 -0.00300
Nb5 -0.00044 0.00274 -0.00826
Ag1 -0.00158 -0.00136 0.00010
Ag2 -0.00052 -0.00133 0.00181
Ag3 0.01809 0.04779 -0.00973

Ag3 moved by 0.00004 0.00008 0.01500
Cl1 0.00084 0.00393 0.00361
Cl2 -0.00060 -0.00075 0.00070
Cl3 0.00264 0.00165 -0.00492
Cl4 0.00759 -0.00741 0.00763
Cl5 0.00092 0.00039 -0.00061
Cl6 0.00546 -0.01317 0.01334
Cl7 -0.00084 -0.00012 0.00041
Cl8 0.00176 -0.00093 0.00050
Cl9 -0.00005 -0.00174 0.00138
Cl10 -0.00241 -0.00771 -0.00116
Cl11 -0.00723 0.00103 0.00521
Cl12 0.00173 -0.00510 -0.00038
Cl13 0.00193 0.00024 -0.00237
Cl14 -0.00055 0.00214 -0.00056
Cl15 0.00111 0.00009 -0.00025
Cl16 -0.01079 0.00171 0.00084
Cl17 -0.00090 -0.00011 -0.00087
Cl18 -0.00041 -0.00008 0.00063
Cl19 -0.00187 -0.00127 -0.00158
Cl20 -0.00098 0.00117 0.00034
Cl21 0.00129 0.00075 0.00102
Cl22 0.00007 -0.00011 -0.00186
Cl23 -0.00024 0.00005 0.00006
Cl24 -0.00036 0.00270 -0.00326
Cl25 0.00202 -0.00036 -0.00088
Cl26 -0.00016 -0.00027 0.00118
Cl27 -0.00067 0.00045 0.00089
Cl28 -0.00075 -0.00181 0.00035
Nb1 -0.00061 0.00149 -0.00349
Nb2 0.00011 -0.00002 0.00130
Nb3 -0.00273 -0.00215 0.00316
Nb4 0.00493 0.00164 0.00535
Nb5 -0.00437 0.01540 0.01018
Ag1 -0.00171 -0.00014 0.00090
Ag2 0.00196 -0.00058 -0.00391
Ag3 0.00388 0.00899 -0.03288

Ag3 moved by -0.00004 -0.00008 -0.01500
Cl1 -0.00071 -0.00265 0.00049
Cl2 -0.00033 -0.00132 0.00095
Cl3 0.00100 0.00163 -0.00112
Cl4 -0.00578 0.00639 -0.00763
Cl5 0.00235 0.00092 0.00101
Cl6 -0.00354 0.01127 -0.01062
Cl7 -0.00201 -0.00031 0.00332
Cl8 0.00230 -0.00087 0.00137
Cl9 0.00085 0.00034 -0.00175
Cl10 0.00308 0.00500 0.00146
Cl11 0.00516 0.00005 -0.00505
Cl12 -0.00010 -0.00020 -0.00030
Cl13 0.00066 -0.00008 0.00035
Cl14 -0.00070 0.00226 -0.00040
Cl15 0.00106 0.00287 0.00091
Cl16 0.00697 -0.00288 -0.00124
Cl17 0.00179 -0.00207 0.00011
Cl18 -0.00176 -0.00076 0.00473
Cl19 -0.00005 0.00136 0.00002
Cl20 -0.00116 0.00192 -0.00068
Cl21 0.00190 0.00121 0.00213
Cl22 0.00146 0.00018 -0.00058
Cl23 0.00126 0.00025 0.00147
Cl24 -0.00083 0.00185 -0.00130
Cl25 0.00180 -0.00018 -0.00165
Cl26 -0.00266 -0.00134 -0.00088
Cl27 0.00027 0.00205 -0.00234
Cl28 -0.00123 -0.00288 0.00217
Nb1 0.00099 -0.00180 0.00609
Nb2 -0.00051 0.00207 -0.00609
Nb3 -0.00289 -0.00149 -0.00418
Nb4 -0.00433 -0.00221 -0.01270
Nb5 -0.00098 -0.01308 -0.00560
Ag1 -0.00174 -0.00197 0.00093
Ag2 0.00035 0.00060 0.00634
Ag3 -0.00192 -0.00612 0.03027
```

### The stretched cell

Its vectors, as rows in Å, are:

```
 6.2986   0.0074   0.0189
 3.0432  10.8705   0.0207
 0.0592   0.0669  13.5504
```

It returned this stress in GPa, positive in tension:

```
 0.1698  -0.0010   0.0001
-0.0010   0.1694  -0.0031
 0.0001  -0.0031   0.1706
```

So its pressure is -0.1706 GPa from the relaxed cell's 0.0006, at a volume +1.20% from it. The largest force left on an atom is 3.8 meV/Å. Its displaced cells returned these forces in eV/Å, with the shifts in Å:

```
at rest
Cl1 -0.00004 0.00067 0.00202
Cl2 -0.00056 -0.00086 0.00087
Cl3 0.00173 0.00160 -0.00289
Cl4 0.00082 -0.00057 -0.00037
Cl5 0.00156 0.00061 0.00011
Cl6 0.00132 -0.00121 0.00170
Cl7 -0.00137 -0.00018 0.00181
Cl8 0.00197 -0.00095 0.00088
Cl9 0.00027 -0.00063 -0.00020
Cl10 0.00013 -0.00138 0.00022
Cl11 -0.00093 0.00041 -0.00006
Cl12 0.00073 -0.00250 -0.00034
Cl13 0.00126 0.00006 -0.00098
Cl14 -0.00053 0.00200 -0.00052
Cl15 0.00121 0.00143 0.00033
Cl16 -0.00192 -0.00065 -0.00022
Cl17 0.00032 -0.00095 -0.00037
Cl18 -0.00101 -0.00036 0.00253
Cl19 -0.00086 0.00010 -0.00067
Cl20 -0.00089 0.00151 -0.00020
Cl21 0.00167 0.00099 0.00160
Cl22 0.00066 -0.00003 -0.00131
Cl23 0.00061 0.00021 0.00086
Cl24 -0.00065 0.00234 -0.00220
Cl25 0.00184 -0.00038 -0.00130
Cl26 -0.00135 -0.00073 0.00024
Cl27 -0.00027 0.00119 -0.00064
Cl28 -0.00091 -0.00242 0.00119
Nb1 0.00025 -0.00016 0.00133
Nb2 -0.00022 0.00104 -0.00253
Nb3 -0.00281 -0.00183 -0.00040
Nb4 0.00024 -0.00031 -0.00375
Nb5 -0.00261 0.00106 0.00240
Ag1 -0.00166 -0.00109 0.00084
Ag2 0.00122 -0.00002 0.00116
Ag3 0.00078 0.00199 -0.00115

Cl1 moved by 0.01500 0.00002 0.00005
Cl1 -0.07474 0.00092 0.03212
Cl2 -0.00065 -0.00062 0.00090
Cl3 0.00695 0.00410 -0.00579
Cl4 -0.00146 -0.00208 0.00120
Cl5 0.00162 0.00057 0.00012
Cl6 0.00379 0.00055 0.00640
Cl7 -0.00123 -0.00014 0.00151
Cl8 0.00197 -0.00092 0.00082
Cl9 0.00029 -0.00039 -0.00044
Cl10 -0.00033 -0.00083 0.00048
Cl11 0.02020 0.00805 -0.00241
Cl12 0.00684 -0.00824 -0.01155
Cl13 0.00143 0.00013 -0.00154
Cl14 -0.00054 0.00204 -0.00054
Cl15 0.00178 0.00127 -0.00006
Cl16 -0.00134 -0.00338 -0.00316
Cl17 0.00137 -0.00286 -0.00417
Cl18 -0.00022 -0.00025 0.00186
Cl19 -0.00205 -0.00059 0.00518
Cl20 0.00317 0.00304 -0.00018
Cl21 0.00141 0.00081 0.00126
Cl22 0.00007 -0.00021 -0.00187
Cl23 0.00050 0.00020 0.00072
Cl24 -0.00059 0.00243 -0.00244
Cl25 0.00227 0.00072 -0.00136
Cl26 -0.00094 -0.00027 0.00064
Cl27 -0.00001 0.00195 -0.00055
Cl28 -0.00082 -0.00227 0.00088
Nb1 0.00062 -0.00277 0.00018
Nb2 -0.00021 0.00058 -0.00189
Nb3 -0.00214 -0.00172 0.00132
Nb4 -0.00433 0.00027 -0.00187
Nb5 0.00316 -0.00190 -0.00772
Ag1 -0.00160 -0.00108 0.00125
Ag2 0.03389 -0.00176 -0.00878
Ag3 0.00189 0.00463 -0.00051

Cl1 moved by -0.01500 -0.00002 -0.00005
Cl1 0.07219 0.00082 -0.02745
Cl2 -0.00046 -0.00109 0.00085
Cl3 -0.00351 -0.00084 -0.00012
Cl4 0.00311 0.00104 -0.00201
Cl5 0.00150 0.00066 0.00010
Cl6 -0.00117 -0.00296 -0.00299
Cl7 -0.00152 -0.00022 0.00212
Cl8 0.00197 -0.00098 0.00094
Cl9 0.00024 -0.00086 0.00003
Cl10 0.00058 -0.00192 -0.00006
Cl11 -0.02227 -0.00762 0.00261
Cl12 -0.00540 0.00336 0.01107
Cl13 0.00108 -0.00002 -0.00041
Cl14 -0.00051 0.00197 -0.00049
Cl15 0.00066 0.00159 0.00072
Cl16 -0.00251 0.00205 0.00268
Cl17 -0.00072 0.00094 0.00338
Cl18 -0.00178 -0.00048 0.00320
Cl19 0.00033 0.00080 -0.00645
Cl20 -0.00497 0.00016 -0.00030
Cl21 0.00192 0.00117 0.00194
Cl22 0.00126 0.00014 -0.00075
Cl23 0.00073 0.00022 0.00100
Cl24 -0.00070 0.00224 -0.00196
Cl25 0.00140 -0.00150 -0.00123
Cl26 -0.00176 -0.00119 -0.00015
Cl27 -0.00052 0.00044 -0.00074
Cl28 -0.00100 -0.00258 0.00150
Nb1 -0.00011 0.00242 0.00249
Nb2 -0.00023 0.00149 -0.00318
Nb3 -0.00348 -0.00194 -0.00211
Nb4 0.00474 -0.00092 -0.00564
Nb5 -0.00825 0.00396 0.01264
Ag1 -0.00171 -0.00110 0.00044
Ag2 -0.02880 0.00139 0.01016
Ag3 -0.00030 -0.00067 -0.00179

Cl1 moved by 0.00404 0.01444 0.00003
Cl1 -0.01950 -0.04657 0.03074
Cl2 -0.00084 -0.00021 0.00097
Cl3 0.00474 0.00559 -0.00501
Cl4 -0.00025 0.01240 -0.01340
Cl5 0.00162 0.00045 0.00024
Cl6 0.00435 -0.00097 0.00605
Cl7 -0.00118 -0.00014 0.00136
Cl8 0.00208 -0.00076 0.00080
Cl9 0.00066 0.00010 -0.00100
Cl10 -0.00119 -0.00069 0.00059
Cl11 0.01379 0.00460 -0.00492
Cl12 -0.00324 -0.00463 0.00536
Cl13 0.00149 0.00015 -0.00144
Cl14 -0.00042 0.00187 -0.00056
Cl15 0.00109 0.00171 0.00047
Cl16 -0.00479 0.00080 0.00239
Cl17 0.00140 -0.00293 -0.00224
Cl18 -0.00070 -0.00022 0.00223
Cl19 -0.00199 -0.00257 0.00205
Cl20 -0.00159 0.00609 -0.00066
Cl21 0.00145 0.00087 0.00133
Cl22 0.00051 0.00000 -0.00151
Cl23 0.00057 0.00035 0.00077
Cl24 -0.00058 0.00268 -0.00257
Cl25 0.00278 0.00339 -0.00292
Cl26 -0.00029 0.00014 0.00072
Cl27 0.00070 0.00329 -0.00112
Cl28 -0.00092 -0.00201 0.00078
Nb1 0.00030 -0.00624 0.00134
Nb2 -0.00020 -0.00054 -0.00169
Nb3 -0.00279 -0.00194 0.00095
Nb4 -0.00168 0.00163 -0.00450
Nb5 0.00107 0.01471 -0.01951
Ag1 -0.00157 -0.00142 0.00149
Ag2 0.00124 -0.00100 0.00073
Ag3 0.00390 0.01202 0.00169

Cl1 moved by -0.00404 -0.01444 -0.00003
Cl1 0.01997 0.04865 -0.02710
Cl2 -0.00027 -0.00150 0.00078
Cl3 -0.00124 -0.00238 -0.00089
Cl4 0.00198 -0.01386 0.01306
Cl5 0.00149 0.00078 -0.00003
Cl6 -0.00176 -0.00144 -0.00272
Cl7 -0.00157 -0.00022 0.00226
Cl8 0.00187 -0.00114 0.00097
Cl9 -0.00012 -0.00134 0.00058
Cl10 0.00144 -0.00199 -0.00017
Cl11 -0.01592 -0.00382 0.00496
Cl12 0.00472 -0.00044 -0.00613
Cl13 0.00103 -0.00004 -0.00052
Cl14 -0.00063 0.00213 -0.00048
Cl15 0.00134 0.00115 0.00019
Cl16 0.00104 -0.00213 -0.00287
Cl17 -0.00076 0.00103 0.00151
Cl18 -0.00130 -0.00051 0.00282
Cl19 0.00026 0.00276 -0.00345
Cl20 -0.00020 -0.00303 0.00025
Cl21 0.00187 0.00110 0.00187
Cl22 0.00081 -0.00007 -0.00112
Cl23 0.00067 0.00006 0.00095
Cl24 -0.00072 0.00199 -0.00184
Cl25 0.00093 -0.00401 0.00024
Cl26 -0.00239 -0.00158 -0.00022
Cl27 -0.00119 -0.00082 -0.00016
Cl28 -0.00090 -0.00284 0.00159
Nb1 0.00021 0.00582 0.00133
Nb2 -0.00025 0.00263 -0.00338
Nb3 -0.00283 -0.00170 -0.00172
Nb4 0.00217 -0.00225 -0.00299
Nb5 -0.00641 -0.01243 0.02488
Ag1 -0.00175 -0.00076 0.00021
Ag2 0.00101 0.00092 0.00163
Ag3 -0.00257 -0.00873 -0.00426

Cl1 moved by 0.00007 0.00007 0.01500
Cl1 0.03055 0.02302 -0.10033
Cl2 -0.00015 -0.00180 0.00072
Cl3 -0.00735 -0.00576 0.01236
Cl4 0.00180 -0.01580 0.00080
Cl5 0.00309 0.00147 0.00118
Cl6 0.00674 -0.00010 0.00664
Cl7 -0.00150 -0.00026 0.00237
Cl8 0.00212 -0.00104 0.00119
Cl9 0.00006 -0.00088 0.00001
Cl10 -0.00021 -0.00396 0.00011
Cl11 -0.01217 -0.00568 -0.00599
Cl12 -0.01261 0.00755 0.01125
Cl13 0.00035 -0.00009 0.00113
Cl14 -0.00106 0.00294 -0.00021
Cl15 0.00004 0.00302 0.00144
Cl16 -0.00486 0.00236 0.00406
Cl17 -0.00108 0.00145 0.00514
Cl18 -0.00273 -0.00094 0.00600
Cl19 0.00502 0.00038 0.01386
Cl20 0.00016 -0.00317 -0.00052
Cl21 0.00255 0.00174 0.00280
Cl22 0.00225 0.00043 0.00012
Cl23 0.00104 0.00016 0.00131
Cl24 -0.00096 0.00221 -0.00122
Cl25 0.00084 -0.00382 -0.00059
Cl26 -0.00279 -0.00194 -0.00083
Cl27 0.00081 0.00220 -0.00248
Cl28 -0.00123 -0.00291 0.00223
Nb1 -0.00002 0.00518 0.00680
Nb2 -0.00081 0.00270 -0.00435
Nb3 -0.00371 -0.00337 -0.00665
Nb4 0.00186 -0.00435 -0.01320
Nb5 -0.00156 -0.00032 0.05217
Ag1 -0.00189 -0.00142 -0.00034
Ag2 -0.00297 -0.00082 0.00246
Ag3 0.00037 0.00159 0.00057

Cl1 moved by -0.00007 -0.00007 -0.01500
Cl1 -0.02895 -0.02016 0.09954
Cl2 -0.00096 0.00007 0.00102
Cl3 0.01065 0.00886 -0.01777
Cl4 -0.00014 0.01442 -0.00162
Cl5 0.00002 -0.00024 -0.00097
Cl6 -0.00417 -0.00237 -0.00331
Cl7 -0.00124 -0.00010 0.00124
Cl8 0.00182 -0.00086 0.00057
Cl9 0.00047 -0.00039 -0.00040
Cl10 0.00046 0.00119 0.00033
Cl11 0.01021 0.00652 0.00567
Cl12 0.01369 -0.01227 -0.01167
Cl13 0.00216 0.00021 -0.00305
Cl14 0.00000 0.00109 -0.00082
Cl15 0.00239 -0.00017 -0.00077
Cl16 0.00104 -0.00367 -0.00447
Cl17 0.00176 -0.00337 -0.00600
Cl18 0.00071 0.00020 -0.00092
Cl19 -0.00651 -0.00016 -0.01469
Cl20 -0.00193 0.00616 0.00013
Cl21 0.00079 0.00025 0.00042
Cl22 -0.00091 -0.00049 -0.00273
Cl23 0.00019 0.00025 0.00041
Cl24 -0.00034 0.00247 -0.00319
Cl25 0.00286 0.00312 -0.00202
Cl26 0.00007 0.00048 0.00132
Cl27 -0.00136 0.00015 0.00122
Cl28 -0.00059 -0.00194 0.00015
Nb1 0.00052 -0.00544 -0.00419
Nb2 0.00035 -0.00060 -0.00069
Nb3 -0.00192 -0.00033 0.00579
Nb4 -0.00139 0.00376 0.00562
Nb5 -0.00512 0.00112 -0.04321
Ag1 -0.00142 -0.00076 0.00201
Ag2 0.00560 0.00069 -0.00008
Ag3 0.00117 0.00231 -0.00285

Cl2 moved by 0.01500 0.00002 0.00005
Cl1 -0.00014 0.00040 0.00243
Cl2 -0.07519 0.09006 0.01454
Cl3 0.00378 0.00036 -0.00133
Cl4 0.00149 -0.00102 0.00078
Cl5 0.00052 -0.00005 -0.00199
Cl6 0.00112 -0.00125 0.00134
Cl7 0.00263 -0.00377 -0.00479
Cl8 -0.00200 0.00523 0.00269
Cl9 0.00031 -0.00061 -0.00027
Cl10 0.00008 -0.00118 0.00018
Cl11 -0.00067 0.00060 0.00012
Cl12 0.00121 -0.00330 -0.00022
Cl13 0.00067 -0.00009 -0.00012
Cl14 -0.00012 0.00062 -0.00014
Cl15 0.00069 0.00236 0.00030
Cl16 -0.00200 -0.00049 -0.00072
Cl17 0.00050 -0.00135 -0.00053
Cl18 0.00020 0.00051 0.00222
Cl19 -0.00033 0.00014 -0.00034
Cl20 -0.00068 0.00116 -0.00030
Cl21 0.00127 0.00073 0.00195
Cl22 0.00014 -0.00041 -0.00123
Cl23 0.01723 -0.00794 0.00674
Cl24 -0.00241 0.00290 -0.00094
Cl25 0.00186 -0.00039 -0.00129
Cl26 -0.00151 -0.00084 0.00010
Cl27 -0.00001 0.00127 -0.00123
Cl28 0.00158 -0.01150 0.00445
Nb1 0.00005 -0.00003 0.00224
Nb2 0.05145 -0.07579 -0.02000
Nb3 -0.00026 0.00130 -0.00491
Nb4 0.00163 -0.00071 -0.00082
Nb5 -0.00335 0.00245 0.00063
Ag1 -0.00164 -0.00133 0.00058
Ag2 0.00127 0.00016 0.00118
Ag3 0.00064 0.00176 -0.00128

Cl2 moved by -0.01500 -0.00002 -0.00005
Cl1 0.00005 0.00094 0.00162
Cl2 0.07374 -0.08921 -0.01234
Cl3 -0.00038 0.00292 -0.00448
Cl4 0.00015 -0.00010 -0.00152
Cl5 0.00264 0.00130 0.00222
Cl6 0.00152 -0.00118 0.00207
Cl7 -0.00535 0.00334 0.00833
Cl8 0.00597 -0.00710 -0.00092
Cl9 0.00022 -0.00064 -0.00013
Cl10 0.00017 -0.00159 0.00025
Cl11 -0.00119 0.00021 -0.00024
Cl12 0.00025 -0.00169 -0.00047
Cl13 0.00185 0.00020 -0.00183
Cl14 -0.00095 0.00340 -0.00089
Cl15 0.00174 0.00050 0.00036
Cl16 -0.00183 -0.00081 0.00028
Cl17 0.00014 -0.00054 -0.00021
Cl18 -0.00218 -0.00122 0.00284
Cl19 -0.00140 0.00005 -0.00099
Cl20 -0.00110 0.00186 -0.00010
Cl21 0.00206 0.00124 0.00125
Cl22 0.00119 0.00034 -0.00140
Cl23 -0.01570 0.00803 -0.00487
Cl24 0.00110 0.00184 -0.00350
Cl25 0.00182 -0.00037 -0.00131
Cl26 -0.00120 -0.00061 0.00039
Cl27 -0.00053 0.00110 -0.00005
Cl28 -0.00337 0.00671 -0.00209
Nb1 0.00044 -0.00030 0.00042
Nb2 -0.05191 0.07548 0.01449
Nb3 -0.00536 -0.00499 0.00415
Nb4 -0.00120 0.00005 -0.00666
Nb5 -0.00185 -0.00034 0.00415
Ag1 -0.00167 -0.00084 0.00111
Ag2 0.00118 -0.00021 0.00115
Ag3 0.00091 0.00222 -0.00102

Cl2 moved by 0.00404 0.01444 0.00003
Cl1 0.00017 0.00117 0.00123
Cl2 0.06378 -0.16344 -0.02980
Cl3 0.00311 0.00363 -0.00632
Cl4 0.00015 0.00005 -0.00132
Cl5 0.00361 0.00154 0.00118
Cl6 0.00175 -0.00110 0.00236
Cl7 -0.00520 -0.00425 0.00865
Cl8 0.00629 0.01412 0.00880
Cl9 0.00026 -0.00066 -0.00012
Cl10 0.00029 -0.00186 0.00028
Cl11 -0.00159 0.00010 -0.00035
Cl12 -0.00029 -0.00049 -0.00055
Cl13 0.00192 0.00035 -0.00235
Cl14 -0.00180 0.00471 -0.00065
Cl15 0.00191 0.00012 0.00024
Cl16 -0.00179 -0.00082 0.00053
Cl17 0.00001 -0.00025 -0.00018
Cl18 -0.00071 -0.00025 0.00585
Cl19 -0.00124 0.00098 -0.00153
Cl20 -0.00123 0.00211 -0.00006
Cl21 0.00128 0.00118 0.00082
Cl22 0.00105 0.00031 -0.00157
Cl23 -0.00624 -0.00299 -0.00345
Cl24 -0.00109 0.01071 -0.00817
Cl25 0.00182 -0.00038 -0.00129
Cl26 -0.00090 -0.00045 0.00050
Cl27 -0.00068 0.00094 0.00026
Cl28 -0.00219 0.00827 -0.00332
Nb1 0.00023 -0.00035 -0.00030
Nb2 -0.05637 0.13684 0.02488
Nb3 -0.00317 -0.00815 0.00471
Nb4 -0.00180 0.00008 -0.00784
Nb5 -0.00189 -0.00318 0.00717
Ag1 -0.00156 -0.00058 0.00144
Ag2 0.00116 -0.00039 0.00120
Ag3 0.00097 0.00238 -0.00092

Cl2 moved by -0.00404 -0.01444 -0.00003
Cl1 -0.00024 0.00016 0.00281
Cl2 -0.06940 0.16802 0.03319
Cl3 0.00039 -0.00039 0.00050
Cl4 0.00152 -0.00122 0.00061
Cl5 -0.00051 -0.00032 -0.00102
Cl6 0.00090 -0.00132 0.00105
Cl7 0.00243 0.00403 -0.00508
Cl8 -0.00247 -0.01645 -0.00731
Cl9 0.00027 -0.00059 -0.00029
Cl10 -0.00003 -0.00091 0.00015
Cl11 -0.00026 0.00072 0.00023
Cl12 0.00175 -0.00451 -0.00014
Cl13 0.00060 -0.00023 0.00039
Cl14 0.00073 -0.00066 -0.00037
Cl15 0.00052 0.00273 0.00042
Cl16 -0.00205 -0.00048 -0.00097
Cl17 0.00062 -0.00165 -0.00056
Cl18 -0.00130 -0.00048 -0.00069
Cl19 -0.00051 -0.00074 0.00015
Cl20 -0.00055 0.00091 -0.00034
Cl21 0.00206 0.00081 0.00238
Cl22 0.00029 -0.00036 -0.00105
Cl23 0.00745 0.00353 0.00521
Cl24 -0.00019 -0.00613 0.00387
Cl25 0.00185 -0.00038 -0.00132
Cl26 -0.00180 -0.00100 -0.00001
Cl27 0.00014 0.00144 -0.00154
Cl28 0.00034 -0.01315 0.00571
Nb1 0.00026 0.00001 0.00297
Nb2 0.06053 -0.14080 -0.03148
Nb3 -0.00244 0.00439 -0.00550
Nb4 0.00233 -0.00066 0.00033
Nb5 -0.00335 0.00534 -0.00230
Ag1 -0.00175 -0.00160 0.00025
Ag2 0.00129 0.00034 0.00113
Ag3 0.00058 0.00161 -0.00138

Cl2 moved by 0.00007 0.00007 0.01500
Cl1 -0.00001 0.00076 0.00187
Cl2 0.01331 -0.03817 -0.03287
Cl3 0.00199 0.00154 -0.00328
Cl4 0.00153 -0.00097 0.00146
Cl5 0.00170 0.00135 0.00417
Cl6 0.00146 -0.00115 0.00195
Cl7 -0.00685 0.00631 0.00490
Cl8 0.00391 0.00724 0.00216
Cl9 0.00018 -0.00069 0.00002
Cl10 0.00018 -0.00152 0.00024
Cl11 -0.00095 0.00046 -0.00024
Cl12 0.00039 -0.00187 -0.00042
Cl13 0.00152 -0.00007 -0.00149
Cl14 -0.00023 0.00209 -0.00101
Cl15 0.00125 0.00125 0.00020
Cl16 -0.00189 -0.00070 0.00015
Cl17 0.00024 -0.00078 -0.00040
Cl18 -0.00048 -0.00004 0.00402
Cl19 -0.00102 -0.00010 -0.00063
Cl20 -0.00102 0.00172 -0.00011
Cl21 0.00169 0.00092 0.00125
Cl22 0.00057 -0.00016 -0.00174
Cl23 0.00439 -0.00430 -0.00180
Cl24 0.00101 -0.00475 -0.00122
Cl25 0.00190 -0.00035 -0.00122
Cl26 -0.00118 -0.00064 0.00033
Cl27 -0.00051 0.00105 -0.00010
Cl28 -0.00241 0.00426 -0.00014
Nb1 0.00032 -0.00017 0.00018
Nb2 -0.01398 0.02820 0.01901
Nb3 -0.00527 -0.00097 0.00403
Nb4 -0.00041 -0.00034 -0.00417
Nb5 -0.00167 -0.00041 0.00433
Ag1 -0.00167 -0.00096 0.00075
Ag2 0.00122 -0.00016 0.00111
Ag3 0.00080 0.00210 -0.00126

Cl2 moved by -0.00007 -0.00007 -0.01500
Cl1 -0.00007 0.00057 0.00218
Cl2 -0.01409 0.03585 0.03387
Cl3 0.00147 0.00168 -0.00252
Cl4 0.00010 -0.00018 -0.00230
Cl5 0.00142 -0.00008 -0.00373
Cl6 0.00119 -0.00128 0.00147
Cl7 0.00426 -0.00683 -0.00136
Cl8 0.00001 -0.00920 -0.00035
Cl9 0.00035 -0.00057 -0.00043
Cl10 0.00008 -0.00125 0.00019
Cl11 -0.00090 0.00035 0.00013
Cl12 0.00107 -0.00313 -0.00027
Cl13 0.00100 0.00018 -0.00047
Cl14 -0.00083 0.00193 -0.00004
Cl15 0.00118 0.00160 0.00045
Cl16 -0.00195 -0.00059 -0.00057
Cl17 0.00039 -0.00112 -0.00034
Cl18 -0.00152 -0.00067 0.00111
Cl19 -0.00071 0.00030 -0.00072
Cl20 -0.00076 0.00129 -0.00029
Cl21 0.00164 0.00106 0.00195
Cl22 0.00076 0.00009 -0.00089
Cl23 -0.00319 0.00471 0.00344
Cl24 -0.00228 0.00932 -0.00319
Cl25 0.00178 -0.00041 -0.00139
Cl26 -0.00152 -0.00082 0.00016
Cl27 -0.00003 0.00133 -0.00118
Cl28 0.00057 -0.00898 0.00244
Nb1 0.00018 -0.00016 0.00247
Nb2 0.01317 -0.02539 -0.02334
Nb3 -0.00039 -0.00272 -0.00475
Nb4 0.00086 -0.00027 -0.00334
Nb5 -0.00359 0.00257 0.00050
Ag1 -0.00165 -0.00121 0.00094
Ag2 0.00123 0.00011 0.00121
Ag3 0.00076 0.00189 -0.00104

Cl3 moved by 0.01500 0.00002 0.00005
Cl1 0.00523 0.00231 -0.00692
Cl2 0.00154 -0.00008 0.00114
Cl3 -0.05651 -0.02616 0.06426
Cl4 0.00501 -0.00668 -0.00871
Cl5 0.00112 0.00041 -0.00030
Cl6 0.00102 -0.00137 0.00149
Cl7 -0.00114 0.00028 0.00200
Cl8 0.00264 -0.00054 0.00133
Cl9 0.00046 -0.00036 -0.00080
Cl10 0.00009 -0.00120 0.00006
Cl11 -0.00108 0.00020 0.00838
Cl12 -0.00314 -0.00267 0.00160
Cl13 0.00154 0.00013 -0.00156
Cl14 0.00093 0.00216 0.00031
Cl15 0.00135 0.00131 -0.00001
Cl16 -0.00115 -0.00046 -0.00190
Cl17 0.00056 -0.00143 -0.00108
Cl18 -0.00003 0.00012 0.00013
Cl19 0.01275 0.00828 -0.00594
Cl20 -0.00098 0.00194 -0.00028
Cl21 0.00136 0.00068 0.00125
Cl22 0.00021 -0.00073 -0.00199
Cl23 0.00143 0.00078 0.00127
Cl24 -0.00059 0.00237 -0.00237
Cl25 0.00168 -0.00025 -0.00158
Cl26 -0.00131 -0.00062 0.00020
Cl27 -0.00017 0.00143 -0.00103
Cl28 -0.00104 -0.00212 0.00122
Nb1 0.00027 -0.00118 0.00237
Nb2 -0.00118 -0.00127 -0.00397
Nb3 -0.00237 -0.00050 0.00106
Nb4 -0.00049 -0.00025 0.00052
Nb5 0.03223 0.02349 -0.05284
Ag1 -0.00165 -0.00106 0.00139
Ag2 -0.00010 0.00057 0.00168
Ag3 0.00152 0.00246 -0.00036

Cl3 moved by -0.01500 -0.00002 -0.00005
Cl1 -0.00527 -0.00099 0.01107
Cl2 -0.00263 -0.00171 0.00065
Cl3 0.05991 0.02877 -0.06849
Cl4 -0.00336 0.00547 0.00787
Cl5 0.00200 0.00082 0.00052
Cl6 0.00163 -0.00105 0.00193
Cl7 -0.00162 -0.00065 0.00163
Cl8 0.00129 -0.00136 0.00043
Cl9 0.00007 -0.00090 0.00040
Cl10 0.00017 -0.00156 0.00037
Cl11 -0.00072 0.00062 -0.00851
Cl12 0.00461 -0.00240 -0.00222
Cl13 0.00097 -0.00001 -0.00039
Cl14 -0.00196 0.00185 -0.00131
Cl15 0.00107 0.00155 0.00068
Cl16 -0.00268 -0.00083 0.00147
Cl17 0.00007 -0.00046 0.00034
Cl18 -0.00199 -0.00086 0.00497
Cl19 -0.01421 -0.00781 0.00436
Cl20 -0.00079 0.00106 -0.00012
Cl21 0.00197 0.00129 0.00195
Cl22 0.00115 0.00067 -0.00061
Cl23 -0.00021 -0.00037 0.00044
Cl24 -0.00070 0.00231 -0.00204
Cl25 0.00200 -0.00051 -0.00102
Cl26 -0.00139 -0.00084 0.00029
Cl27 -0.00037 0.00095 -0.00026
Cl28 -0.00077 -0.00274 0.00115
Nb1 0.00022 0.00087 0.00030
Nb2 0.00076 0.00335 -0.00109
Nb3 -0.00330 -0.00314 -0.00187
Nb4 0.00098 -0.00038 -0.00807
Nb5 -0.03782 -0.02079 0.05621
Ag1 -0.00166 -0.00111 0.00030
Ag2 0.00255 -0.00062 0.00064
Ag3 0.00003 0.00152 -0.00194

Cl3 moved by 0.00404 0.01444 0.00003
Cl1 0.00377 0.00447 -0.00741
Cl2 -0.00123 0.00169 0.00087
Cl3 -0.04074 -0.05246 0.06831
Cl4 -0.00187 -0.00343 0.00468
Cl5 0.00116 0.00040 -0.00026
Cl6 0.00075 -0.00136 0.00111
Cl7 -0.00093 0.00088 0.00196
Cl8 0.00297 -0.00035 0.00141
Cl9 0.00052 -0.00024 -0.00094
Cl10 -0.00003 -0.00093 0.00007
Cl11 -0.00086 -0.00260 0.00393
Cl12 -0.00070 0.00918 -0.01027
Cl13 0.00155 0.00013 -0.00159
Cl14 0.00088 0.00216 0.00028
Cl15 0.00125 0.00144 0.00005
Cl16 -0.00164 -0.00052 -0.00127
Cl17 0.00059 -0.00155 -0.00105
Cl18 -0.00025 0.00015 0.00070
Cl19 0.01117 0.00423 -0.00421
Cl20 -0.00127 0.00228 -0.00031
Cl21 0.00145 0.00075 0.00132
Cl22 0.00039 0.00048 -0.00157
Cl23 0.00148 0.00203 0.00053
Cl24 -0.00054 0.00261 -0.00248
Cl25 0.00169 -0.00007 -0.00162
Cl26 -0.00114 -0.00049 0.00022
Cl27 -0.00003 0.00154 -0.00131
Cl28 -0.00122 -0.00190 0.00112
Nb1 0.00028 -0.00243 0.00268
Nb2 -0.00067 -0.00226 -0.00364
Nb3 -0.00272 -0.00041 0.00100
Nb4 -0.00017 -0.00005 0.00044
Nb5 0.02688 0.03441 -0.05490
Ag1 -0.00165 -0.00116 0.00145
Ag2 0.00005 0.00076 0.00167
Ag3 0.00085 0.00264 -0.00094

Cl3 moved by -0.00404 -0.01444 -0.00003
Cl1 -0.00385 -0.00307 0.01154
Cl2 0.00011 -0.00345 0.00089
Cl3 0.04360 0.05585 -0.07231
Cl4 0.00351 0.00235 -0.00539
Cl5 0.00197 0.00083 0.00048
Cl6 0.00190 -0.00106 0.00231
Cl7 -0.00186 -0.00132 0.00165
Cl8 0.00096 -0.00155 0.00035
Cl9 0.00001 -0.00101 0.00053
Cl10 0.00029 -0.00183 0.00037
Cl11 -0.00095 0.00345 -0.00396
Cl12 0.00210 -0.01390 0.00930
Cl13 0.00097 -0.00002 -0.00037
Cl14 -0.00189 0.00184 -0.00129
Cl15 0.00118 0.00142 0.00062
Cl16 -0.00220 -0.00077 0.00085
Cl17 0.00004 -0.00033 0.00031
Cl18 -0.00178 -0.00088 0.00438
Cl19 -0.01266 -0.00400 0.00278
Cl20 -0.00051 0.00073 -0.00010
Cl21 0.00188 0.00122 0.00188
Cl22 0.00091 -0.00053 -0.00105
Cl23 -0.00028 -0.00170 0.00122
Cl24 -0.00076 0.00204 -0.00191
Cl25 0.00199 -0.00068 -0.00098
Cl26 -0.00156 -0.00097 0.00026
Cl27 -0.00051 0.00084 0.00002
Cl28 -0.00060 -0.00298 0.00127
Nb1 0.00022 0.00210 0.00000
Nb2 0.00023 0.00439 -0.00143
Nb3 -0.00289 -0.00315 -0.00177
Nb4 0.00065 -0.00059 -0.00800
Nb5 -0.03164 -0.03278 0.05803
Ag1 -0.00166 -0.00102 0.00024
Ag2 0.00240 -0.00081 0.00065
Ag3 0.00070 0.00134 -0.00136

Cl3 moved by 0.00007 0.00007 0.01500
Cl1 -0.00289 -0.00067 0.01692
Cl2 0.00103 -0.00482 0.00051
Cl3 0.06590 0.05403 -0.16775
Cl4 -0.00717 0.00783 0.00711
Cl5 0.00265 0.00116 0.00115
Cl6 0.00292 -0.00057 0.00435
Cl7 -0.00092 -0.00020 0.00111
Cl8 0.00032 -0.00209 -0.00011
Cl9 -0.00016 -0.00119 0.00117
Cl10 -0.00002 -0.00125 0.00053
Cl11 0.00649 0.00297 0.01737
Cl12 0.00273 -0.01356 0.00251
Cl13 0.00046 -0.00017 0.00059
Cl14 -0.00091 0.00609 0.00127
Cl15 0.00090 0.00197 0.00106
Cl16 -0.00265 -0.00097 0.00331
Cl17 0.00004 -0.00021 0.00080
Cl18 -0.00347 -0.00151 0.00888
Cl19 -0.00991 -0.00362 -0.00550
Cl20 -0.00012 0.00016 -0.00009
Cl21 0.00268 0.00207 0.00274
Cl22 0.00204 0.00056 -0.00001
Cl23 -0.00086 -0.00169 0.00046
Cl24 -0.00083 0.00240 -0.00171
Cl25 0.00237 -0.00046 -0.00060
Cl26 -0.00150 -0.00099 0.00031
Cl27 -0.00030 0.00099 -0.00035
Cl28 -0.00054 -0.00333 0.00124
Nb1 -0.00026 0.00172 -0.00048
Nb2 0.00131 0.00819 0.00126
Nb3 -0.00300 -0.00555 -0.00420
Nb4 0.00040 -0.00077 -0.01456
Nb5 -0.05773 -0.04575 0.12509
Ag1 -0.00163 -0.00129 -0.00052
Ag2 0.00190 0.00006 -0.00081
Ag3 0.00071 0.00046 -0.00304

Cl3 moved by -0.00007 -0.00007 -0.01500
Cl1 0.00280 0.00200 -0.01309
Cl2 -0.00214 0.00311 0.00124
Cl3 -0.06704 -0.05458 0.16989
Cl4 0.00897 -0.00912 -0.00791
Cl5 0.00046 0.00006 -0.00094
Cl6 -0.00028 -0.00185 -0.00095
Cl7 -0.00179 -0.00014 0.00244
Cl8 0.00362 0.00020 0.00186
Cl9 0.00069 -0.00007 -0.00157
Cl10 0.00028 -0.00150 -0.00010
Cl11 -0.00858 -0.00223 -0.01792
Cl12 -0.00131 0.00868 -0.00314
Cl13 0.00205 0.00028 -0.00254
Cl14 -0.00014 -0.00198 -0.00226
Cl15 0.00153 0.00088 -0.00040
Cl16 -0.00119 -0.00033 -0.00372
Cl17 0.00059 -0.00168 -0.00154
Cl18 0.00140 0.00078 -0.00368
Cl19 0.00823 0.00381 0.00434
Cl20 -0.00167 0.00286 -0.00031
Cl21 0.00066 -0.00008 0.00048
Cl22 -0.00071 -0.00063 -0.00261
Cl23 0.00206 0.00208 0.00124
Cl24 -0.00047 0.00230 -0.00270
Cl25 0.00131 -0.00029 -0.00200
Cl26 -0.00119 -0.00046 0.00019
Cl27 -0.00025 0.00138 -0.00092
Cl28 -0.00127 -0.00150 0.00112
Nb1 0.00075 -0.00206 0.00311
Nb2 -0.00178 -0.00615 -0.00619
Nb3 -0.00259 0.00185 0.00344
Nb4 0.00009 0.00015 0.00701
Nb5 0.05719 0.05169 -0.12790
Ag1 -0.00168 -0.00089 0.00220
Ag2 0.00054 -0.00011 0.00312
Ag3 0.00084 0.00353 0.00073

Cl4 moved by 0.01500 0.00002 0.00005
Cl1 -0.00232 0.00007 0.00303
Cl2 0.00012 -0.00177 0.00160
Cl3 0.00590 -0.00230 -0.01087
Cl4 -0.05716 0.04990 0.00400
Cl5 0.00169 0.00072 0.00014
Cl6 0.00143 -0.00095 0.00219
Cl7 -0.00059 -0.00026 0.00246
Cl8 0.00236 -0.00102 0.00124
Cl9 0.00026 -0.00087 -0.00016
Cl10 0.00095 -0.00044 0.00079
Cl11 0.02527 -0.00735 0.00798
Cl12 0.00797 -0.00750 0.00145
Cl13 0.00122 0.00000 -0.00102
Cl14 -0.00033 0.00166 -0.00056
Cl15 0.00124 0.00151 0.00026
Cl16 -0.00103 0.00002 -0.00152
Cl17 0.00020 -0.00060 -0.00027
Cl18 -0.00077 -0.00022 0.00227
Cl19 -0.00316 0.00609 0.00165
Cl20 -0.00035 0.00006 -0.00023
Cl21 0.00157 0.00081 0.00153
Cl22 0.00018 -0.00029 -0.00161
Cl23 0.00106 0.00027 0.00116
Cl24 -0.00065 0.00179 -0.00184
Cl25 0.00173 -0.00061 -0.00137
Cl26 -0.00267 -0.00251 -0.00094
Cl27 -0.00043 0.00074 -0.00015
Cl28 -0.00080 -0.00296 0.00146
Nb1 0.00154 0.00312 0.00214
Nb2 -0.00121 0.00221 -0.00396
Nb3 -0.00234 -0.00060 -0.00010
Nb4 -0.00047 -0.00150 -0.00306
Nb5 0.01764 -0.03739 -0.01321
Ag1 -0.00168 -0.00100 0.00083
Ag2 0.00026 -0.00010 -0.00032
Ag3 0.00338 0.00129 0.00507

Cl4 moved by -0.01500 -0.00002 -0.00005
Cl1 0.00225 0.00116 0.00110
Cl2 -0.00122 0.00004 0.00015
Cl3 -0.00246 0.00557 0.00520
Cl4 0.05910 -0.05242 -0.00486
Cl5 0.00143 0.00051 0.00007
Cl6 0.00121 -0.00147 0.00122
Cl7 -0.00216 -0.00014 0.00119
Cl8 0.00158 -0.00087 0.00053
Cl9 0.00027 -0.00038 -0.00024
Cl10 -0.00071 -0.00234 -0.00037
Cl11 -0.02754 0.00857 -0.00836
Cl12 -0.00654 0.00236 -0.00213
Cl13 0.00129 0.00011 -0.00093
Cl14 -0.00072 0.00235 -0.00047
Cl15 0.00119 0.00135 0.00040
Cl16 -0.00282 -0.00132 0.00107
Cl17 0.00044 -0.00130 -0.00047
Cl18 -0.00125 -0.00051 0.00279
Cl19 0.00141 -0.00587 -0.00298
Cl20 -0.00143 0.00295 -0.00018
Cl21 0.00177 0.00117 0.00168
Cl22 0.00115 0.00022 -0.00101
Cl23 0.00017 0.00014 0.00056
Cl24 -0.00065 0.00288 -0.00256
Cl25 0.00194 -0.00015 -0.00124
Cl26 -0.00006 0.00105 0.00143
Cl27 -0.00011 0.00164 -0.00113
Cl28 -0.00102 -0.00189 0.00092
Nb1 -0.00101 -0.00344 0.00053
Nb2 0.00074 -0.00011 -0.00109
Nb3 -0.00328 -0.00305 -0.00069
Nb4 0.00095 0.00087 -0.00444
Nb5 -0.02269 0.04073 0.01826
Ag1 -0.00164 -0.00118 0.00086
Ag2 0.00220 0.00004 0.00268
Ag3 -0.00180 0.00270 -0.00747

Cl4 moved by 0.00404 0.01444 0.00003
Cl1 -0.00217 0.01419 -0.01247
Cl2 -0.00083 -0.00032 0.00068
Cl3 -0.00302 -0.00076 0.00313
Cl4 0.03586 -0.11562 -0.01853
Cl5 0.00150 0.00047 0.00024
Cl6 0.00044 -0.00099 0.00094
Cl7 0.00014 0.00081 -0.00107
Cl8 0.00175 -0.00022 0.00021
Cl9 0.00024 -0.00020 -0.00015
Cl10 0.00017 0.00389 0.00138
Cl11 -0.00428 -0.00466 -0.00358
Cl12 -0.00554 0.01293 -0.00399
Cl13 0.00113 0.00018 -0.00047
Cl14 -0.00098 0.00288 -0.00040
Cl15 0.00122 0.00135 0.00049
Cl16 -0.00336 -0.00193 0.00174
Cl17 0.00067 -0.00181 -0.00057
Cl18 -0.00149 -0.00073 0.00326
Cl19 0.00413 0.01578 0.00833
Cl20 -0.00183 0.00416 0.00017
Cl21 0.00204 0.00147 0.00197
Cl22 0.00164 0.00047 -0.00064
Cl23 -0.00013 0.00024 0.00025
Cl24 -0.00069 0.00353 -0.00277
Cl25 0.00239 0.00106 -0.00073
Cl26 0.00015 0.00278 0.00231
Cl27 0.00034 0.00222 -0.00246
Cl28 -0.00141 -0.00121 0.00106
Nb1 -0.00027 -0.00983 0.00059
Nb2 -0.00008 -0.00171 0.00221
Nb3 -0.00341 -0.00443 -0.00235
Nb4 0.00106 0.00209 -0.00600
Nb5 -0.02274 0.07085 0.03065
Ag1 -0.00162 -0.00140 0.00065
Ag2 0.00030 0.00100 0.00189
Ag3 -0.00133 0.00349 -0.00596

Cl4 moved by -0.00404 -0.01444 -0.00003
Cl1 0.00200 -0.01261 0.01623
Cl2 -0.00031 -0.00135 0.00106
Cl3 0.00648 0.00387 -0.00893
Cl4 -0.03175 0.11019 0.01652
Cl5 0.00163 0.00076 -0.00002
Cl6 0.00220 -0.00142 0.00247
Cl7 -0.00293 -0.00119 0.00473
Cl8 0.00221 -0.00170 0.00159
Cl9 0.00030 -0.00105 -0.00027
Cl10 0.00007 -0.00667 -0.00098
Cl11 0.00255 0.00534 0.00347
Cl12 0.00700 -0.01769 0.00325
Cl13 0.00138 -0.00006 -0.00148
Cl14 -0.00008 0.00113 -0.00063
Cl15 0.00119 0.00152 0.00017
Cl16 -0.00050 0.00063 -0.00213
Cl17 -0.00003 -0.00009 -0.00017
Cl18 -0.00053 0.00000 0.00181
Cl19 -0.00570 -0.01511 -0.00936
Cl20 0.00005 -0.00118 -0.00058
Cl21 0.00130 0.00051 0.00123
Cl22 -0.00030 -0.00054 -0.00198
Cl23 0.00137 0.00018 0.00148
Cl24 -0.00061 0.00114 -0.00162
Cl25 0.00128 -0.00183 -0.00189
Cl26 -0.00287 -0.00432 -0.00188
Cl27 -0.00087 0.00016 0.00118
Cl28 -0.00041 -0.00364 0.00133
Nb1 0.00079 0.00955 0.00212
Nb2 -0.00035 0.00374 -0.00733
Nb3 -0.00221 0.00079 0.00154
Nb4 -0.00058 -0.00272 -0.00155
Nb5 0.01488 -0.06498 -0.02445
Ag1 -0.00169 -0.00078 0.00103
Ag2 0.00215 -0.00102 0.00039
Ag3 0.00289 0.00046 0.00368

Cl4 moved by 0.00007 0.00007 0.01500
Cl1 0.00156 -0.01334 0.00325
Cl2 0.00061 -0.00219 0.00281
Cl3 -0.00673 0.00922 0.00472
Cl4 0.00553 -0.02048 -0.04107
Cl5 0.00201 0.00079 0.00056
Cl6 0.00052 -0.00045 0.00098
Cl7 -0.00136 -0.00017 0.00164
Cl8 0.00193 -0.00103 0.00104
Cl9 0.00009 -0.00060 -0.00001
Cl10 0.00106 0.00330 0.00138
Cl11 0.00392 -0.00500 -0.00487
Cl12 -0.00397 0.00528 0.00212
Cl13 0.00092 0.00002 -0.00014
Cl14 -0.00074 0.00231 -0.00053
Cl15 0.00085 0.00190 0.00083
Cl16 -0.00593 -0.00168 0.00580
Cl17 0.00049 -0.00135 -0.00017
Cl18 -0.00189 -0.00083 0.00392
Cl19 0.00122 0.01016 0.00110
Cl20 -0.00086 0.00197 -0.00007
Cl21 0.00208 0.00134 0.00213
Cl22 0.00144 0.00023 -0.00068
Cl23 0.00085 0.00022 0.00089
Cl24 -0.00077 0.00239 -0.00190
Cl25 0.00195 0.00008 -0.00094
Cl26 -0.00175 0.00030 0.00057
Cl27 0.00006 0.00179 -0.00186
Cl28 -0.00110 -0.00244 0.00161
Nb1 0.00164 -0.00351 0.00226
Nb2 -0.00049 0.00171 -0.00126
Nb3 -0.00339 -0.00260 -0.00304
Nb4 0.00145 0.00106 -0.00846
Nb5 -0.00418 0.01019 0.02091
Ag1 -0.00173 -0.00132 0.00028
Ag2 0.00189 0.00042 0.00091
Ag3 0.00285 0.00234 0.00527

Cl4 moved by -0.00007 -0.00007 -0.01500
Cl1 -0.00164 0.01491 0.00085
Cl2 -0.00168 0.00046 -0.00095
Cl3 0.00993 -0.00582 -0.01031
Cl4 -0.00362 0.01913 0.04107
Cl5 0.00111 0.00044 -0.00036
Cl6 0.00217 -0.00200 0.00247
Cl7 -0.00139 -0.00018 0.00198
Cl8 0.00202 -0.00087 0.00073
Cl9 0.00044 -0.00066 -0.00039
Cl10 -0.00084 -0.00619 -0.00098
Cl11 -0.00569 0.00582 0.00490
Cl12 0.00552 -0.01040 -0.00269
Cl13 0.00159 0.00010 -0.00182
Cl14 -0.00031 0.00169 -0.00050
Cl15 0.00159 0.00096 -0.00018
Cl16 0.00225 0.00041 -0.00645
Cl17 0.00014 -0.00053 -0.00057
Cl18 -0.00011 0.00010 0.00114
Cl19 -0.00290 -0.00986 -0.00249
Cl20 -0.00092 0.00102 -0.00033
Cl21 0.00125 0.00064 0.00107
Cl22 -0.00011 -0.00030 -0.00195
Cl23 0.00038 0.00020 0.00082
Cl24 -0.00052 0.00228 -0.00251
Cl25 0.00173 -0.00085 -0.00167
Cl26 -0.00095 -0.00176 -0.00008
Cl27 -0.00060 0.00058 0.00059
Cl28 -0.00072 -0.00241 0.00076
Nb1 -0.00118 0.00326 0.00039
Nb2 0.00006 0.00035 -0.00377
Nb3 -0.00223 -0.00105 0.00226
Nb4 -0.00102 -0.00174 0.00101
Nb5 -0.00113 -0.00812 -0.01666
Ag1 -0.00158 -0.00085 0.00141
Ag2 0.00056 -0.00047 0.00139
Ag3 -0.00159 0.00171 -0.00816

Cl5 moved by 0.01500 0.00002 0.00005
Cl1 0.00001 0.00072 0.00357
Cl2 -0.00165 0.00161 0.00104
Cl3 0.00128 0.00131 -0.00179
Cl4 0.00095 -0.00067 0.00009
Cl5 -0.16150 -0.06783 -0.06752
Cl6 0.01755 0.00250 0.01037
Cl7 -0.00217 -0.00018 0.00310
Cl8 0.00263 -0.00034 0.00133
Cl9 0.00091 0.00040 -0.00224
Cl10 0.00067 -0.00228 0.00028
Cl11 -0.00045 0.00061 0.00094
Cl12 0.00055 -0.00220 -0.00009
Cl13 0.00201 0.00048 -0.00241
Cl14 -0.00015 0.00167 -0.00069
Cl15 0.02128 -0.00767 0.00347
Cl16 -0.00301 -0.00160 0.00593
Cl17 -0.00267 0.00372 0.00090
Cl18 0.01249 0.00868 -0.00597
Cl19 -0.00038 0.00023 -0.00018
Cl20 -0.00118 0.00243 -0.00017
Cl21 0.00129 0.00065 0.00090
Cl22 0.00109 0.00037 -0.00124
Cl23 0.00077 0.00052 0.00112
Cl24 -0.00142 0.00352 -0.00215
Cl25 0.00207 -0.00031 -0.00125
Cl26 -0.00115 -0.00058 0.00025
Cl27 -0.00028 0.00116 -0.00040
Cl28 -0.00125 -0.00140 0.00109
Nb1 -0.00101 -0.00088 0.00261
Nb2 0.00165 -0.00277 -0.00619
Nb3 -0.00320 -0.00378 0.00208
Nb4 0.11623 0.05979 0.05414
Nb5 -0.00278 0.00113 -0.00111
Ag1 -0.00070 -0.00110 0.00168
Ag2 0.00142 -0.00049 0.00038
Ag3 0.00008 0.00259 -0.00185

Cl5 moved by -0.01500 -0.00002 -0.00005
Cl1 -0.00009 0.00062 0.00049
Cl2 0.00050 -0.00327 0.00075
Cl3 0.00217 0.00190 -0.00399
Cl4 0.00070 -0.00047 -0.00082
Cl5 0.15766 0.06484 0.06319
Cl6 -0.01469 -0.00489 -0.00684
Cl7 -0.00059 -0.00017 0.00053
Cl8 0.00131 -0.00155 0.00043
Cl9 -0.00038 -0.00165 0.00183
Cl10 -0.00041 -0.00048 0.00016
Cl11 -0.00141 0.00020 -0.00105
Cl12 0.00091 -0.00280 -0.00060
Cl13 0.00051 -0.00036 0.00044
Cl14 -0.00091 0.00234 -0.00034
Cl15 -0.01873 0.01026 -0.00265
Cl16 -0.00092 0.00029 -0.00641
Cl17 0.00317 -0.00565 -0.00170
Cl18 -0.01428 -0.00918 0.01086
Cl19 -0.00134 -0.00003 -0.00115
Cl20 -0.00060 0.00058 -0.00023
Cl21 0.00204 0.00132 0.00230
Cl22 0.00024 -0.00043 -0.00138
Cl23 0.00043 -0.00012 0.00058
Cl24 0.00009 0.00120 -0.00225
Cl25 0.00161 -0.00045 -0.00135
Cl26 -0.00155 -0.00088 0.00024
Cl27 -0.00025 0.00121 -0.00088
Cl28 -0.00058 -0.00343 0.00128
Nb1 0.00150 0.00055 0.00005
Nb2 -0.00203 0.00480 0.00109
Nb3 -0.00241 0.00008 -0.00284
Nb4 -0.10912 -0.05615 -0.05711
Nb5 -0.00245 0.00099 0.00590
Ag1 -0.00259 -0.00107 0.00001
Ag2 0.00104 0.00043 0.00193
Ag3 0.00145 0.00141 -0.00048

Cl5 moved by 0.00404 0.01444 0.00003
Cl1 -0.00008 0.00052 0.00326
Cl2 -0.00151 0.00092 0.00162
Cl3 0.00141 0.00136 -0.00206
Cl4 0.00096 -0.00077 -0.00008
Cl5 -0.10720 -0.07240 -0.05081
Cl6 0.01135 0.00486 0.00915
Cl7 -0.00196 -0.00017 0.00280
Cl8 0.00247 -0.00049 0.00120
Cl9 0.00089 0.00156 -0.00302
Cl10 0.00040 -0.00161 0.00018
Cl11 -0.00073 0.00053 0.00046
Cl12 0.00060 -0.00230 -0.00016
Cl13 0.00183 0.00039 -0.00223
Cl14 -0.00047 0.00267 -0.00060
Cl15 0.00250 -0.00314 -0.00193
Cl16 -0.00286 -0.00412 0.00148
Cl17 0.00498 0.01361 0.00886
Cl18 0.01132 0.00433 -0.00385
Cl19 -0.00055 0.00017 -0.00032
Cl20 -0.00130 0.00324 0.00003
Cl21 0.00152 0.00095 0.00127
Cl22 0.00095 0.00028 -0.00131
Cl23 0.00092 0.00049 0.00102
Cl24 -0.00199 0.00501 -0.00137
Cl25 0.00209 -0.00009 -0.00129
Cl26 -0.00119 -0.00045 0.00029
Cl27 -0.00023 0.00136 -0.00061
Cl28 -0.00120 -0.00148 0.00107
Nb1 -0.00040 -0.00235 0.00265
Nb2 0.00103 -0.00176 -0.00532
Nb3 -0.00300 -0.00442 0.00173
Nb4 0.08167 0.05132 0.03827
Nb5 -0.00260 0.00139 -0.00015
Ag1 -0.00117 -0.00218 0.00160
Ag2 0.00129 -0.00013 -0.00025
Ag3 0.00026 0.00291 -0.00157

Cl5 moved by -0.00404 -0.01444 -0.00003
Cl1 -0.00001 0.00081 0.00078
Cl2 0.00038 -0.00262 0.00015
Cl3 0.00204 0.00184 -0.00372
Cl4 0.00069 -0.00037 -0.00066
Cl5 0.10630 0.07278 0.04873
Cl6 -0.00867 -0.00718 -0.00575
Cl7 -0.00079 -0.00019 0.00081
Cl8 0.00147 -0.00140 0.00057
Cl9 -0.00038 -0.00291 0.00271
Cl10 -0.00015 -0.00114 0.00025
Cl11 -0.00113 0.00028 -0.00059
Cl12 0.00086 -0.00271 -0.00053
Cl13 0.00068 -0.00027 0.00028
Cl14 -0.00055 0.00131 -0.00046
Cl15 -0.00023 0.00605 0.00258
Cl16 -0.00103 0.00280 -0.00203
Cl17 -0.00424 -0.01506 -0.00930
Cl18 -0.01311 -0.00503 0.00881
Cl19 -0.00117 0.00003 -0.00102
Cl20 -0.00048 -0.00022 -0.00042
Cl21 0.00181 0.00103 0.00193
Cl22 0.00038 -0.00035 -0.00132
Cl23 0.00029 -0.00009 0.00068
Cl24 0.00075 -0.00043 -0.00308
Cl25 0.00159 -0.00066 -0.00131
Cl26 -0.00151 -0.00100 0.00021
Cl27 -0.00031 0.00101 -0.00066
Cl28 -0.00062 -0.00338 0.00131
Nb1 0.00092 0.00201 -0.00003
Nb2 -0.00147 0.00383 0.00029
Nb3 -0.00267 0.00087 -0.00251
Nb4 -0.07732 -0.05159 -0.04357
Nb5 -0.00262 0.00073 0.00496
Ag1 -0.00215 0.00000 0.00008
Ag2 0.00116 0.00010 0.00258
Ag3 0.00129 0.00108 -0.00072

Cl5 moved by 0.00007 0.00007 0.01500
Cl1 -0.00003 0.00081 0.00309
Cl2 -0.00263 0.00085 0.00472
Cl3 0.00131 0.00134 -0.00184
Cl4 0.00086 -0.00044 0.00009
Cl5 -0.06548 -0.03368 -0.06272
Cl6 0.00533 0.00065 0.00837
Cl7 -0.00207 -0.00023 0.00295
Cl8 0.00246 -0.00062 0.00117
Cl9 0.00063 -0.00096 -0.00094
Cl10 0.00054 -0.00220 0.00008
Cl11 -0.00007 0.00073 0.00112
Cl12 0.00057 -0.00217 -0.00013
Cl13 0.00171 0.00021 -0.00183
Cl14 -0.00029 0.00134 -0.00053
Cl15 0.00510 -0.00259 -0.00143
Cl16 0.00522 0.00034 0.01706
Cl17 0.00218 0.00700 0.00083
Cl18 -0.00605 -0.00313 -0.00226
Cl19 -0.00035 0.00027 -0.00023
Cl20 -0.00113 0.00200 -0.00015
Cl21 0.00141 0.00079 0.00123
Cl22 0.00089 0.00015 -0.00130
Cl23 0.00099 0.00034 0.00112
Cl24 -0.00145 0.00356 -0.00162
Cl25 0.00181 -0.00041 -0.00146
Cl26 -0.00134 -0.00068 0.00014
Cl27 -0.00033 0.00109 -0.00044
Cl28 -0.00121 -0.00187 0.00131
Nb1 -0.00029 -0.00022 0.00253
Nb2 0.00092 -0.00115 -0.00529
Nb3 -0.00309 -0.00219 0.00106
Nb4 0.05617 0.03058 0.03586
Nb5 -0.00299 0.00062 -0.00083
Ag1 -0.00143 -0.00135 0.00172
Ag2 0.00107 -0.00084 0.00047
Ag3 0.00107 0.00207 -0.00192

Cl5 moved by -0.00007 -0.00007 -0.01500
Cl1 -0.00005 0.00053 0.00093
Cl2 0.00162 -0.00265 -0.00320
Cl3 0.00215 0.00188 -0.00395
Cl4 0.00079 -0.00069 -0.00083
Cl5 0.06675 0.03411 0.06297
Cl6 -0.00283 -0.00312 -0.00497
Cl7 -0.00066 -0.00012 0.00064
Cl8 0.00147 -0.00129 0.00059
Cl9 -0.00010 -0.00031 0.00052
Cl10 -0.00028 -0.00057 0.00035
Cl11 -0.00178 0.00008 -0.00124
Cl12 0.00090 -0.00283 -0.00057
Cl13 0.00080 -0.00010 -0.00010
Cl14 -0.00077 0.00269 -0.00050
Cl15 -0.00274 0.00549 0.00203
Cl16 -0.00883 -0.00160 -0.01696
Cl17 -0.00154 -0.00884 -0.00162
Cl18 0.00405 0.00241 0.00738
Cl19 -0.00137 -0.00007 -0.00112
Cl20 -0.00065 0.00101 -0.00026
Cl21 0.00193 0.00120 0.00199
Cl22 0.00044 -0.00022 -0.00132
Cl23 0.00023 0.00006 0.00059
Cl24 0.00016 0.00109 -0.00278
Cl25 0.00186 -0.00035 -0.00115
Cl26 -0.00137 -0.00078 0.00035
Cl27 -0.00020 0.00129 -0.00086
Cl28 -0.00061 -0.00300 0.00107
Nb1 0.00078 -0.00011 0.00019
Nb2 -0.00141 0.00332 0.00027
Nb3 -0.00253 -0.00145 -0.00190
Nb4 -0.05395 -0.03041 -0.04369
Nb5 -0.00224 0.00149 0.00569
Ag1 -0.00188 -0.00084 -0.00005
Ag2 0.00137 0.00079 0.00188
Ag3 0.00049 0.00191 -0.00034

Cl6 moved by 0.01500 0.00002 0.00005
Cl1 0.00244 0.00318 0.00752
Cl2 -0.00076 -0.00036 0.00101
Cl3 0.00142 0.00109 -0.00129
Cl4 0.00093 -0.00151 -0.00119
Cl5 0.01757 0.00650 0.00411
Cl6 -0.09194 -0.01793 -0.03511
Cl7 -0.00166 -0.00023 0.00243
Cl8 0.00227 -0.00073 0.00114
Cl9 0.00082 0.00025 -0.00163
Cl10 0.00103 -0.00355 0.00070
Cl11 -0.00140 0.00131 0.00121
Cl12 0.00052 -0.00226 -0.00015
Cl13 0.00186 0.00016 -0.00171
Cl14 -0.00027 0.00134 -0.00051
Cl15 -0.00059 0.00685 0.00122
Cl16 0.01845 0.01048 -0.01141
Cl17 0.02433 -0.01093 0.00454
Cl18 -0.00164 -0.00032 0.00960
Cl19 -0.00033 0.00012 0.00023
Cl20 -0.00150 0.00078 -0.00058
Cl21 0.00198 0.00122 0.00186
Cl22 0.00080 -0.00002 -0.00129
Cl23 0.00115 0.00037 0.00129
Cl24 -0.00075 0.00258 -0.00199
Cl25 0.00144 -0.00068 -0.00188
Cl26 -0.00095 -0.00057 0.00027
Cl27 -0.00009 0.00112 -0.00083
Cl28 -0.00101 -0.00227 0.00133
Nb1 -0.00063 -0.00003 0.00371
Nb2 -0.00039 0.00019 -0.00437
Nb3 -0.00413 -0.00174 0.00026
Nb4 0.02965 0.00983 0.02477
Nb5 -0.00292 0.00252 -0.00311
Ag1 -0.00169 -0.00163 0.00115
Ag2 0.00651 -0.00292 -0.00452
Ag3 -0.00054 -0.00223 0.00322

Cl6 moved by -0.01500 -0.00002 -0.00005
Cl1 -0.00251 -0.00179 -0.00338
Cl2 -0.00035 -0.00136 0.00074
Cl3 0.00204 0.00212 -0.00452
Cl4 0.00070 0.00038 0.00045
Cl5 -0.01469 -0.00530 -0.00389
Cl6 0.09793 0.01709 0.04020
Cl7 -0.00108 -0.00013 0.00117
Cl8 0.00167 -0.00117 0.00062
Cl9 -0.00029 -0.00153 0.00126
Cl10 -0.00077 0.00080 -0.00026
Cl11 -0.00048 -0.00050 -0.00140
Cl12 0.00093 -0.00275 -0.00054
Cl13 0.00064 -0.00007 -0.00022
Cl14 -0.00080 0.00269 -0.00052
Cl15 0.00310 -0.00398 -0.00051
Cl16 -0.02255 -0.01205 0.01118
Cl17 -0.02418 0.00938 -0.00549
Cl18 -0.00028 -0.00039 -0.00459
Cl19 -0.00140 0.00007 -0.00157
Cl20 -0.00024 0.00213 0.00017
Cl21 0.00135 0.00076 0.00134
Cl22 0.00053 -0.00005 -0.00134
Cl23 0.00007 0.00003 0.00042
Cl24 -0.00055 0.00210 -0.00242
Cl25 0.00225 -0.00007 -0.00070
Cl26 -0.00176 -0.00090 0.00022
Cl27 -0.00044 0.00125 -0.00046
Cl28 -0.00081 -0.00258 0.00105
Nb1 0.00107 -0.00021 -0.00108
Nb2 -0.00005 0.00191 -0.00065
Nb3 -0.00148 -0.00194 -0.00106
Nb4 -0.03167 -0.01199 -0.03462
Nb5 -0.00225 -0.00037 0.00796
Ag1 -0.00162 -0.00054 0.00053
Ag2 -0.00425 0.00301 0.00714
Ag3 0.00219 0.00595 -0.00519

Cl6 moved by 0.00404 0.01444 0.00003
Cl1 0.00233 0.00109 0.00461
Cl2 -0.00065 -0.00060 0.00097
Cl3 0.00149 0.00136 -0.00184
Cl4 0.00111 -0.00068 0.00015
Cl5 0.00946 0.00718 0.00298
Cl6 -0.04039 -0.05775 -0.01048
Cl7 -0.00156 -0.00017 0.00233
Cl8 0.00223 -0.00075 0.00114
Cl9 0.00083 0.00052 -0.00188
Cl10 0.00029 0.00202 -0.00056
Cl11 -0.00011 -0.00016 0.00070
Cl12 0.00060 -0.00223 -0.00025
Cl13 0.00212 0.00210 -0.00355
Cl14 -0.00033 0.00175 -0.00042
Cl15 0.00632 0.01890 0.00807
Cl16 0.01181 0.00522 -0.00835
Cl17 0.00053 -0.00670 -0.00375
Cl18 -0.00145 -0.00308 0.00630
Cl19 -0.00050 0.00017 -0.00014
Cl20 -0.00281 0.00903 0.00130
Cl21 0.00217 0.00164 0.00219
Cl22 0.00070 0.00007 -0.00131
Cl23 0.00120 0.00040 0.00130
Cl24 -0.00083 0.00307 -0.00184
Cl25 0.00147 -0.00026 -0.00173
Cl26 -0.00123 -0.00011 0.00037
Cl27 -0.00030 0.00160 -0.00094
Cl28 -0.00098 -0.00203 0.00117
Nb1 0.00272 -0.00592 0.00313
Nb2 -0.00059 0.00033 -0.00423
Nb3 -0.00451 -0.00323 0.00103
Nb4 0.01897 0.01940 0.01437
Nb5 -0.00271 0.00106 -0.00076
Ag1 -0.00223 -0.00286 0.00142
Ag2 0.00222 -0.00092 -0.00060
Ag3 -0.00740 0.01054 -0.01089

Cl6 moved by -0.00404 -0.01444 -0.00003
Cl1 -0.00239 0.00023 -0.00052
Cl2 -0.00047 -0.00111 0.00077
Cl3 0.00197 0.00185 -0.00395
Cl4 0.00054 -0.00046 -0.00089
Cl5 -0.00634 -0.00605 -0.00273
Cl6 0.04443 0.05587 0.01474
Cl7 -0.00119 -0.00019 0.00129
Cl8 0.00171 -0.00114 0.00062
Cl9 -0.00030 -0.00178 0.00148
Cl10 -0.00006 -0.00476 0.00100
Cl11 -0.00175 0.00097 -0.00086
Cl12 0.00086 -0.00278 -0.00044
Cl13 0.00041 -0.00189 0.00151
Cl14 -0.00072 0.00223 -0.00062
Cl15 -0.00403 -0.01663 -0.00772
Cl16 -0.01598 -0.00658 0.00809
Cl17 0.00025 0.00473 0.00303
Cl18 -0.00053 0.00237 -0.00117
Cl19 -0.00123 0.00003 -0.00120
Cl20 0.00098 -0.00588 -0.00165
Cl21 0.00117 0.00034 0.00101
Cl22 0.00062 -0.00014 -0.00132
Cl23 0.00003 0.00001 0.00042
Cl24 -0.00046 0.00161 -0.00258
Cl25 0.00221 -0.00050 -0.00087
Cl26 -0.00148 -0.00133 0.00013
Cl27 -0.00024 0.00078 -0.00034
Cl28 -0.00084 -0.00281 0.00120
Nb1 -0.00219 0.00552 -0.00049
Nb2 0.00014 0.00173 -0.00081
Nb3 -0.00115 -0.00041 -0.00177
Nb4 -0.01982 -0.01997 -0.02287
Nb5 -0.00249 0.00110 0.00559
Ag1 -0.00107 0.00069 0.00025
Ag2 0.00026 0.00087 0.00290
Ag3 0.00915 -0.00652 0.00880

Cl6 moved by 0.00007 0.00007 0.01500
Cl1 0.00472 0.00395 0.00703
Cl2 -0.00092 -0.00008 0.00111
Cl3 0.00150 0.00104 -0.00022
Cl4 0.00132 -0.00151 -0.00112
Cl5 0.01022 0.00598 0.00666
Cl6 -0.03620 -0.00346 -0.06343
Cl7 -0.00198 -0.00027 0.00305
Cl8 0.00248 -0.00061 0.00136
Cl9 0.00108 0.00026 -0.00244
Cl10 0.00067 -0.00474 0.00071
Cl11 0.00065 0.00071 0.00841
Cl12 0.00054 -0.00195 -0.00009
Cl13 0.00131 -0.00099 -0.00012
Cl14 -0.00040 0.00176 -0.00063
Cl15 0.00321 0.01319 0.00130
Cl16 -0.00458 -0.00457 -0.00692
Cl17 0.00809 -0.00635 -0.00429
Cl18 0.00694 0.00116 0.01918
Cl19 0.00018 0.00021 0.00051
Cl20 -0.00205 0.00746 0.00055
Cl21 0.00173 0.00126 0.00191
Cl22 0.00094 0.00006 -0.00115
Cl23 0.00141 0.00037 0.00149
Cl24 -0.00084 0.00236 -0.00150
Cl25 0.00091 -0.00075 -0.00234
Cl26 -0.00105 -0.00038 0.00034
Cl27 -0.00027 0.00104 -0.00056
Cl28 -0.00112 -0.00245 0.00162
Nb1 0.00096 -0.00115 0.00422
Nb2 -0.00025 0.00002 -0.00600
Nb3 -0.00313 -0.00150 -0.00142
Nb4 0.00551 0.00005 0.02018
Nb5 -0.00604 0.00099 -0.00479
Ag1 -0.00212 -0.00225 0.00197
Ag2 -0.00288 0.00162 0.00529
Ag3 0.00941 -0.01046 0.01012

Cl6 moved by -0.00007 -0.00007 -0.01500
Cl1 -0.00468 -0.00253 -0.00291
Cl2 -0.00019 -0.00165 0.00063
Cl3 0.00196 0.00218 -0.00554
Cl4 0.00034 0.00035 0.00036
Cl5 -0.00710 -0.00477 -0.00660
Cl6 0.03969 0.00218 0.06658
Cl7 -0.00077 -0.00008 0.00057
Cl8 0.00146 -0.00129 0.00040
Cl9 -0.00055 -0.00151 0.00203
Cl10 -0.00042 0.00194 -0.00027
Cl11 -0.00248 0.00010 -0.00831
Cl12 0.00092 -0.00304 -0.00061
Cl13 0.00119 0.00113 -0.00182
Cl14 -0.00066 0.00225 -0.00039
Cl15 -0.00079 -0.01043 -0.00059
Cl16 0.00081 0.00328 0.00641
Cl17 -0.00745 0.00446 0.00365
Cl18 -0.00924 -0.00194 -0.01477
Cl19 -0.00189 -0.00001 -0.00184
Cl20 0.00026 -0.00436 -0.00096
Cl21 0.00160 0.00072 0.00130
Cl22 0.00039 -0.00013 -0.00147
Cl23 -0.00018 0.00004 0.00023
Cl24 -0.00046 0.00231 -0.00290
Cl25 0.00276 0.00000 -0.00027
Cl26 -0.00165 -0.00107 0.00015
Cl27 -0.00027 0.00134 -0.00073
Cl28 -0.00070 -0.00240 0.00076
Nb1 -0.00046 0.00079 -0.00155
Nb2 -0.00021 0.00209 0.00093
Nb3 -0.00249 -0.00215 0.00058
Nb4 -0.00610 -0.00115 -0.02790
Nb5 0.00073 0.00113 0.00958
Ag1 -0.00120 0.00007 -0.00029
Ag2 0.00503 -0.00154 -0.00276
Ag3 -0.00722 0.01371 -0.01171

Cl7 moved by 0.01500 0.00002 0.00005
Cl1 0.00010 0.00083 0.00189
Cl2 0.00342 -0.00589 -0.00461
Cl3 0.00197 0.00203 -0.00247
Cl4 0.00163 0.00082 -0.00037
Cl5 0.00077 0.00023 -0.00059
Cl6 0.00104 -0.00132 0.00110
Cl7 -0.07746 -0.02158 0.09125
Cl8 0.01916 0.00800 -0.00424
Cl9 0.00085 -0.00040 -0.00168
Cl10 0.00074 -0.00221 -0.00094
Cl11 -0.00033 0.00121 -0.00007
Cl12 0.00054 -0.00188 -0.00030
Cl13 0.00136 0.00069 -0.00158
Cl14 -0.00113 0.00280 -0.00034
Cl15 0.00117 0.00136 0.00012
Cl16 -0.00174 -0.00040 -0.00116
Cl17 0.00028 -0.00104 -0.00064
Cl18 -0.00071 -0.00015 0.00173
Cl19 -0.00010 0.00042 -0.00021
Cl20 -0.00056 0.00098 -0.00068
Cl21 0.00119 0.00112 0.00122
Cl22 0.00041 0.00033 -0.00144
Cl23 -0.00333 -0.00045 0.00811
Cl24 0.00231 0.00846 -0.00962
Cl25 0.00126 -0.00068 -0.00194
Cl26 -0.00157 -0.00081 0.00020
Cl27 0.00051 0.00049 -0.00242
Cl28 -0.00271 -0.00154 0.00230
Nb1 0.00017 0.00137 0.00511
Nb2 0.05342 0.01418 -0.08035
Nb3 -0.00025 -0.00616 -0.00042
Nb4 0.00089 -0.00014 -0.00092
Nb5 -0.00367 -0.00140 0.00083
Ag1 -0.00159 -0.00100 0.00193
Ag2 0.00136 -0.00002 0.00176
Ag3 0.00059 0.00176 -0.00056

Cl7 moved by -0.01500 -0.00002 -0.00005
Cl1 -0.00019 0.00051 0.00216
Cl2 -0.00456 0.00422 0.00645
Cl3 0.00149 0.00119 -0.00333
Cl4 0.00006 -0.00192 -0.00038
Cl5 0.00234 0.00100 0.00080
Cl6 0.00160 -0.00110 0.00230
Cl7 0.07513 0.02189 -0.09033
Cl8 -0.01555 -0.01020 0.00624
Cl9 -0.00031 -0.00086 0.00127
Cl10 -0.00047 -0.00058 0.00137
Cl11 -0.00150 -0.00039 -0.00003
Cl12 0.00093 -0.00312 -0.00039
Cl13 0.00115 -0.00057 -0.00038
Cl14 0.00007 0.00121 -0.00070
Cl15 0.00125 0.00150 0.00054
Cl16 -0.00210 -0.00090 0.00071
Cl17 0.00036 -0.00086 -0.00010
Cl18 -0.00130 -0.00058 0.00333
Cl19 -0.00162 -0.00022 -0.00113
Cl20 -0.00121 0.00204 0.00027
Cl21 0.00214 0.00086 0.00199
Cl22 0.00093 -0.00039 -0.00118
Cl23 0.00453 0.00086 -0.00641
Cl24 -0.00364 -0.00374 0.00516
Cl25 0.00242 -0.00008 -0.00067
Cl26 -0.00112 -0.00065 0.00027
Cl27 -0.00104 0.00189 0.00110
Cl28 0.00090 -0.00325 0.00003
Nb1 0.00026 -0.00171 -0.00242
Nb2 -0.05389 -0.01261 0.07782
Nb3 -0.00538 0.00247 -0.00037
Nb4 -0.00041 -0.00048 -0.00656
Nb5 -0.00159 0.00353 0.00398
Ag1 -0.00172 -0.00118 -0.00023
Ag2 0.00109 -0.00003 0.00057
Ag3 0.00096 0.00223 -0.00173

Cl7 moved by 0.00404 0.01444 0.00003
Cl1 0.00004 0.00075 0.00191
Cl2 -0.00294 -0.00540 0.00575
Cl3 0.00225 0.00273 -0.00281
Cl4 0.00099 0.00084 -0.00037
Cl5 0.00134 0.00052 -0.00014
Cl6 0.00120 -0.00122 0.00145
Cl7 -0.04280 -0.03551 0.05869
Cl8 0.01473 0.00291 -0.00388
Cl9 0.00054 -0.00052 -0.00100
Cl10 0.00053 -0.00187 -0.00050
Cl11 -0.00067 0.00287 -0.00124
Cl12 0.00048 -0.00212 -0.00038
Cl13 0.00183 0.00012 -0.00212
Cl14 -0.00081 0.00249 -0.00059
Cl15 0.00122 0.00143 0.00015
Cl16 -0.00177 -0.00049 -0.00067
Cl17 0.00027 -0.00089 -0.00050
Cl18 -0.00083 -0.00024 0.00204
Cl19 -0.00032 0.00030 -0.00041
Cl20 -0.00070 0.00111 -0.00047
Cl21 0.00121 0.00075 0.00101
Cl22 0.00075 0.00010 -0.00143
Cl23 -0.00073 -0.00274 0.00395
Cl24 -0.00051 0.00467 -0.00291
Cl25 0.00142 -0.00062 -0.00181
Cl26 -0.00134 -0.00080 0.00020
Cl27 -0.00089 0.00280 -0.00026
Cl28 0.00026 0.00428 -0.00590
Nb1 0.00025 0.00140 0.00388
Nb2 0.03065 0.02535 -0.05624
Nb3 -0.00354 -0.00282 0.00288
Nb4 0.00032 -0.00054 -0.00241
Nb5 -0.00280 -0.00041 0.00211
Ag1 -0.00165 -0.00097 0.00146
Ag2 0.00128 0.00000 0.00142
Ag3 0.00071 0.00172 -0.00088

Cl7 moved by -0.00404 -0.01444 -0.00003
Cl1 -0.00012 0.00060 0.00213
Cl2 0.00179 0.00368 -0.00399
Cl3 0.00123 0.00056 -0.00296
Cl4 0.00068 -0.00192 -0.00037
Cl5 0.00177 0.00071 0.00034
Cl6 0.00144 -0.00121 0.00195
Cl7 0.04012 0.03449 -0.05534
Cl8 -0.01102 -0.00482 0.00575
Cl9 0.00000 -0.00074 0.00058
Cl10 -0.00027 -0.00092 0.00095
Cl11 -0.00117 -0.00192 0.00106
Cl12 0.00097 -0.00285 -0.00031
Cl13 0.00068 0.00001 0.00017
Cl14 -0.00025 0.00153 -0.00044
Cl15 0.00121 0.00141 0.00050
Cl16 -0.00206 -0.00080 0.00021
Cl17 0.00036 -0.00101 -0.00025
Cl18 -0.00118 -0.00049 0.00301
Cl19 -0.00139 -0.00009 -0.00092
Cl20 -0.00108 0.00191 0.00006
Cl21 0.00212 0.00123 0.00219
Cl22 0.00058 -0.00016 -0.00119
Cl23 0.00193 0.00312 -0.00232
Cl24 -0.00075 0.00011 -0.00165
Cl25 0.00225 -0.00014 -0.00080
Cl26 -0.00138 -0.00066 0.00027
Cl27 0.00039 -0.00049 -0.00106
Cl28 -0.00211 -0.00927 0.00847
Nb1 0.00024 -0.00170 -0.00121
Nb2 -0.03100 -0.02264 0.05149
Nb3 -0.00205 -0.00093 -0.00369
Nb4 0.00016 -0.00007 -0.00506
Nb5 -0.00243 0.00247 0.00269
Ag1 -0.00166 -0.00121 0.00023
Ag2 0.00117 -0.00005 0.00092
Ag3 0.00084 0.00226 -0.00140

Cl7 moved by 0.00007 0.00007 0.01500
Cl1 -0.00035 0.00029 0.00260
Cl2 -0.00718 0.00816 0.00399
Cl3 0.00190 0.00170 -0.00353
Cl4 0.00146 -0.00373 -0.00051
Cl5 0.00284 0.00129 0.00125
Cl6 0.00194 -0.00085 0.00293
Cl7 0.09275 0.03481 -0.20714
Cl8 -0.00721 -0.00614 -0.00442
Cl9 -0.00088 -0.00116 0.00266
Cl10 -0.00156 0.00000 0.00428
Cl11 -0.00170 -0.00226 0.00103
Cl12 0.00107 -0.00362 -0.00036
Cl13 0.00075 -0.00089 0.00036
Cl14 0.00034 0.00054 -0.00085
Cl15 0.00074 0.00229 0.00117
Cl16 -0.00244 -0.00101 0.00172
Cl17 0.00028 -0.00055 0.00026
Cl18 -0.00155 -0.00075 0.00396
Cl19 -0.00228 -0.00069 -0.00148
Cl20 -0.00151 0.00240 0.00070
Cl21 0.00201 0.00049 0.00187
Cl22 0.00007 -0.00084 -0.00154
Cl23 0.00694 0.00092 0.02057
Cl24 -0.00339 -0.00748 0.00949
Cl25 0.00309 0.00018 0.00013
Cl26 0.00111 0.00050 0.00226
Cl27 -0.00181 0.00152 0.00278
Cl28 -0.00025 -0.00880 0.00311
Nb1 0.00067 -0.00225 -0.00687
Nb2 -0.07996 -0.02575 0.16830
Nb3 -0.00466 0.00549 -0.00060
Nb4 -0.00024 -0.00187 -0.00936
Nb5 -0.00139 0.00684 0.00506
Ag1 -0.00160 -0.00103 -0.00107
Ag2 0.00099 -0.00008 -0.00013
Ag3 0.00101 0.00233 -0.00259

Cl7 moved by -0.00007 -0.00007 -0.01500
Cl1 0.00026 0.00105 0.00147
Cl2 0.00598 -0.00970 -0.00226
Cl3 0.00152 0.00147 -0.00219
Cl4 0.00018 0.00262 -0.00021
Cl5 0.00028 -0.00006 -0.00104
Cl6 0.00070 -0.00157 0.00047
Cl7 -0.08921 -0.03280 0.20092
Cl8 0.01114 0.00424 0.00599
Cl9 0.00143 -0.00010 -0.00308
Cl10 0.00189 -0.00281 -0.00403
Cl11 -0.00014 0.00312 -0.00114
Cl12 0.00040 -0.00139 -0.00032
Cl13 0.00177 0.00100 -0.00233
Cl14 -0.00139 0.00346 -0.00019
Cl15 0.00168 0.00058 -0.00050
Cl16 -0.00140 -0.00028 -0.00215
Cl17 0.00036 -0.00134 -0.00100
Cl18 -0.00046 0.00002 0.00109
Cl19 0.00056 0.00089 0.00015
Cl20 -0.00026 0.00059 -0.00111
Cl21 0.00131 0.00148 0.00132
Cl22 0.00125 0.00076 -0.00110
Cl23 -0.00546 -0.00048 -0.01825
Cl24 0.00207 0.01202 -0.01368
Cl25 0.00058 -0.00094 -0.00274
Cl26 -0.00387 -0.00199 -0.00183
Cl27 0.00127 0.00085 -0.00406
Cl28 -0.00153 0.00392 -0.00082
Nb1 -0.00017 0.00197 0.00952
Nb2 0.07309 0.02542 -0.16380
Nb3 -0.00102 -0.00909 -0.00007
Nb4 0.00072 0.00122 0.00187
Nb5 -0.00381 -0.00470 -0.00038
Ag1 -0.00172 -0.00114 0.00276
Ag2 0.00147 0.00004 0.00245
Ag3 0.00054 0.00165 0.00029

Cl8 moved by 0.01500 0.00002 0.00005
Cl1 -0.00004 0.00078 0.00217
Cl2 -0.00461 0.00483 0.00280
Cl3 0.00241 0.00247 -0.00456
Cl4 0.00121 -0.00091 -0.00041
Cl5 0.00222 0.00095 0.00059
Cl6 0.00162 -0.00103 0.00222
Cl7 0.01616 0.00847 -0.00760
Cl8 -0.14247 -0.06680 -0.06173
Cl9 0.00016 -0.00099 0.00123
Cl10 0.00073 -0.00220 0.00030
Cl11 -0.00061 0.00082 -0.00003
Cl12 -0.00009 -0.00094 -0.00045
Cl13 0.00093 -0.00030 -0.00080
Cl14 -0.00099 0.00177 -0.00044
Cl15 0.00104 0.00168 0.00062
Cl16 -0.00216 -0.00079 0.00063
Cl17 0.00019 -0.00056 -0.00004
Cl18 -0.00130 -0.00048 0.00350
Cl19 -0.00116 0.00009 -0.00092
Cl20 -0.00106 0.00205 0.00006
Cl21 0.00075 0.00046 0.00199
Cl22 -0.00237 -0.00037 -0.00332
Cl23 0.02121 0.00015 0.01191
Cl24 -0.00191 0.00056 0.00351
Cl25 0.00253 -0.00020 -0.00040
Cl26 0.00100 0.00050 0.00145
Cl27 -0.00043 0.00085 0.00186
Cl28 0.01250 -0.01324 0.00868
Nb1 -0.00228 -0.00018 -0.00390
Nb2 0.09597 0.06298 0.04403
Nb3 0.00309 0.00145 -0.00019
Nb4 0.00009 -0.00119 -0.00656
Nb5 -0.00277 -0.00159 0.00412
Ag1 -0.00154 -0.00085 0.00017
Ag2 0.00129 -0.00035 0.00094
Ag3 0.00069 0.00209 -0.00142

Cl8 moved by -0.01500 -0.00002 -0.00005
Cl1 -0.00004 0.00056 0.00188
Cl2 0.00336 -0.00658 -0.00111
Cl3 0.00105 0.00075 -0.00124
Cl4 0.00044 -0.00022 -0.00032
Cl5 0.00090 0.00028 -0.00038
Cl6 0.00102 -0.00140 0.00119
Cl7 -0.01858 -0.00857 0.01104
Cl8 0.14031 0.06080 0.05960
Cl9 0.00037 -0.00027 -0.00163
Cl10 -0.00046 -0.00057 0.00013
Cl11 -0.00124 0.00000 -0.00009
Cl12 0.00153 -0.00402 -0.00024
Cl13 0.00158 0.00041 -0.00115
Cl14 -0.00007 0.00223 -0.00059
Cl15 0.00138 0.00118 0.00004
Cl16 -0.00167 -0.00051 -0.00107
Cl17 0.00045 -0.00133 -0.00070
Cl18 -0.00072 -0.00025 0.00156
Cl19 -0.00057 0.00012 -0.00042
Cl20 -0.00072 0.00096 -0.00046
Cl21 0.00257 0.00152 0.00121
Cl22 0.00368 0.00033 0.00066
Cl23 -0.01975 0.00022 -0.01011
Cl24 0.00053 0.00411 -0.00800
Cl25 0.00114 -0.00056 -0.00221
Cl26 -0.00367 -0.00194 -0.00091
Cl27 -0.00010 0.00152 -0.00319
Cl28 -0.01408 0.00819 -0.00614
Nb1 0.00271 -0.00018 0.00657
Nb2 -0.09087 -0.05676 -0.04510
Nb3 -0.00868 -0.00513 -0.00057
Nb4 0.00039 0.00055 -0.00095
Nb5 -0.00245 0.00365 0.00069
Ag1 -0.00177 -0.00132 0.00152
Ag2 0.00116 0.00030 0.00139
Ag3 0.00086 0.00189 -0.00088

Cl8 moved by 0.00404 0.01444 0.00003
Cl1 -0.00001 0.00088 0.00198
Cl2 0.00434 0.01454 0.00938
Cl3 0.00231 0.00232 -0.00445
Cl4 0.00087 0.00008 -0.00047
Cl5 0.00232 0.00100 0.00056
Cl6 0.00161 -0.00103 0.00217
Cl7 0.01218 0.00352 -0.00580
Cl8 -0.09958 -0.08117 -0.04661
Cl9 0.00024 -0.00088 0.00066
Cl10 0.00065 -0.00212 0.00025
Cl11 -0.00071 0.00076 -0.00007
Cl12 -0.00034 0.00011 0.00001
Cl13 0.00137 -0.00029 -0.00162
Cl14 -0.00104 0.00244 -0.00048
Cl15 0.00107 0.00148 0.00060
Cl16 -0.00210 -0.00072 0.00052
Cl17 0.00008 -0.00041 -0.00006
Cl18 -0.00132 -0.00051 0.00362
Cl19 -0.00101 0.00010 -0.00086
Cl20 -0.00103 0.00193 -0.00006
Cl21 0.00084 0.00046 0.00056
Cl22 -0.00204 0.00206 -0.00528
Cl23 0.01692 0.00484 0.01269
Cl24 -0.00145 -0.00133 -0.00011
Cl25 0.00215 -0.00031 -0.00090
Cl26 0.00040 0.00019 0.00115
Cl27 -0.00021 0.00103 0.00103
Cl28 -0.00403 -0.00403 -0.00199
Nb1 -0.00161 -0.00008 -0.00193
Nb2 0.07156 0.05777 0.03381
Nb3 -0.00037 -0.00022 0.00382
Nb4 0.00005 -0.00128 -0.00655
Nb5 -0.00256 -0.00226 0.00399
Ag1 -0.00157 -0.00064 0.00066
Ag2 0.00127 -0.00034 0.00104
Ag3 0.00074 0.00210 -0.00126

Cl8 moved by -0.00404 -0.01444 -0.00003
Cl1 -0.00007 0.00045 0.00207
Cl2 -0.00531 -0.01578 -0.00733
Cl3 0.00114 0.00088 -0.00133
Cl4 0.00080 -0.00126 -0.00028
Cl5 0.00080 0.00023 -0.00035
Cl6 0.00103 -0.00139 0.00124
Cl7 -0.01471 -0.00389 0.00932
Cl8 0.09925 0.07802 0.04585
Cl9 0.00030 -0.00037 -0.00107
Cl10 -0.00040 -0.00064 0.00018
Cl11 -0.00114 0.00005 -0.00005
Cl12 0.00184 -0.00519 -0.00072
Cl13 0.00114 0.00041 -0.00032
Cl14 0.00000 0.00157 -0.00055
Cl15 0.00136 0.00137 0.00006
Cl16 -0.00173 -0.00058 -0.00095
Cl17 0.00055 -0.00149 -0.00068
Cl18 -0.00070 -0.00022 0.00145
Cl19 -0.00071 0.00009 -0.00048
Cl20 -0.00075 0.00109 -0.00034
Cl21 0.00250 0.00153 0.00265
Cl22 0.00344 -0.00224 0.00281
Cl23 -0.01550 -0.00427 -0.01089
Cl24 0.00009 0.00603 -0.00446
Cl25 0.00152 -0.00044 -0.00170
Cl26 -0.00309 -0.00164 -0.00062
Cl27 -0.00032 0.00136 -0.00236
Cl28 0.00210 -0.00075 0.00432
Nb1 0.00207 -0.00028 0.00460
Nb2 -0.06815 -0.05491 -0.03656
Nb3 -0.00531 -0.00354 -0.00465
Nb4 0.00043 0.00066 -0.00097
Nb5 -0.00271 0.00448 0.00084
Ag1 -0.00174 -0.00154 0.00103
Ag2 0.00118 0.00029 0.00128
Ag3 0.00081 0.00188 -0.00105

Cl8 moved by 0.00007 0.00007 0.01500
Cl1 -0.00010 0.00060 0.00234
Cl2 0.00126 0.00711 0.00211
Cl3 0.00218 0.00203 -0.00388
Cl4 0.00118 -0.00137 -0.00021
Cl5 0.00201 0.00082 0.00039
Cl6 0.00158 -0.00101 0.00218
Cl7 -0.00647 -0.00366 -0.00339
Cl8 -0.06019 -0.03287 -0.06215
Cl9 -0.00006 -0.00098 0.00134
Cl10 0.00032 -0.00166 0.00031
Cl11 -0.00073 0.00062 0.00006
Cl12 0.00011 -0.00109 -0.00009
Cl13 0.00104 -0.00038 -0.00103
Cl14 -0.00029 0.00141 -0.00075
Cl15 0.00098 0.00203 0.00075
Cl16 -0.00214 -0.00076 0.00052
Cl17 0.00026 -0.00069 -0.00010
Cl18 -0.00121 -0.00044 0.00317
Cl19 -0.00118 0.00000 -0.00087
Cl20 -0.00102 0.00181 0.00000
Cl21 0.00213 -0.00006 0.00153
Cl22 -0.00048 -0.00236 -0.00126
Cl23 0.00569 0.00065 0.00977
Cl24 0.00650 -0.00112 0.01753
Cl25 0.00242 -0.00017 -0.00050
Cl26 -0.00021 -0.00008 0.00347
Cl27 -0.00036 0.00089 0.00151
Cl28 0.00422 -0.00629 0.00086
Nb1 -0.00122 -0.00032 -0.00300
Nb2 0.04796 0.03423 0.03027
Nb3 -0.00211 0.00320 0.00276
Nb4 0.00032 -0.00124 -0.00591
Nb5 -0.00272 0.00028 0.00328
Ag1 -0.00167 -0.00098 -0.00022
Ag2 0.00125 -0.00020 0.00081
Ag3 0.00074 0.00205 -0.00158

Cl8 moved by -0.00007 -0.00007 -0.01500
Cl1 0.00002 0.00074 0.00171
Cl2 -0.00236 -0.00879 -0.00041
Cl3 0.00127 0.00117 -0.00188
Cl4 0.00046 0.00026 -0.00052
Cl5 0.00110 0.00041 -0.00019
Cl6 0.00105 -0.00141 0.00122
Cl7 0.00373 0.00330 0.00708
Cl8 0.06248 0.03024 0.06378
Cl9 0.00059 -0.00027 -0.00178
Cl10 -0.00007 -0.00109 0.00012
Cl11 -0.00112 0.00020 -0.00018
Cl12 0.00136 -0.00393 -0.00060
Cl13 0.00148 0.00050 -0.00094
Cl14 -0.00077 0.00260 -0.00028
Cl15 0.00144 0.00084 -0.00009
Cl16 -0.00169 -0.00053 -0.00097
Cl17 0.00038 -0.00121 -0.00065
Cl18 -0.00080 -0.00029 0.00187
Cl19 -0.00053 0.00020 -0.00046
Cl20 -0.00076 0.00119 -0.00041
Cl21 0.00121 0.00203 0.00166
Cl22 0.00180 0.00224 -0.00137
Cl23 -0.00460 -0.00024 -0.00804
Cl24 -0.00758 0.00577 -0.02131
Cl25 0.00125 -0.00059 -0.00213
Cl26 -0.00253 -0.00140 -0.00317
Cl27 -0.00019 0.00148 -0.00284
Cl28 -0.00607 0.00148 0.00144
Nb1 0.00177 0.00001 0.00572
Nb2 -0.04684 -0.03139 -0.03560
Nb3 -0.00350 -0.00689 -0.00344
Nb4 0.00017 0.00061 -0.00154
Nb5 -0.00250 0.00184 0.00149
Ag1 -0.00164 -0.00119 0.00192
Ag2 0.00120 0.00015 0.00152
Ag3 0.00081 0.00193 -0.00071

Cl9 moved by 0.01500 0.00002 0.00005
Cl1 -0.00002 0.00107 0.00182
Cl2 -0.00051 -0.00088 0.00079
Cl3 0.00192 0.00182 -0.00331
Cl4 0.00081 -0.00060 -0.00054
Cl5 0.00220 0.00108 0.00047
Cl6 0.00187 -0.00079 0.00251
Cl7 -0.00080 -0.00006 0.00066
Cl8 0.00187 -0.00095 0.00056
Cl9 -0.08076 -0.00057 0.02708
Cl10 0.00829 -0.00760 -0.01180
Cl11 -0.00084 0.00029 -0.00008
Cl12 0.00068 -0.00229 -0.00039
Cl13 0.00224 -0.00309 -0.00473
Cl14 -0.00014 0.00177 -0.00070
Cl15 0.00630 0.00419 0.00007
Cl16 -0.00161 0.00083 0.00072
Cl17 0.00021 -0.00039 -0.00016
Cl18 -0.00111 0.00001 0.00237
Cl19 -0.00092 0.00006 -0.00077
Cl20 -0.00273 -0.00031 0.00186
Cl21 0.00291 0.00247 0.00384
Cl22 0.00059 -0.00005 -0.00143
Cl23 0.00043 0.00021 0.00054
Cl24 0.00009 0.00231 -0.00455
Cl25 0.02133 0.00880 -0.00422
Cl26 -0.00293 -0.00136 0.00724
Cl27 0.00573 0.00312 -0.00471
Cl28 -0.00047 -0.00236 0.00061
Nb1 0.00458 -0.00007 -0.00637
Nb2 -0.00106 0.00047 0.00023
Nb3 -0.00589 -0.00191 0.00181
Nb4 0.00096 -0.00360 -0.00525
Nb5 -0.00278 0.00066 0.00336
Ag1 0.03687 -0.00504 -0.00667
Ag2 0.00146 -0.00014 0.00074
Ag3 0.00125 0.00287 -0.00161

Cl9 moved by -0.01500 -0.00002 -0.00005
Cl1 -0.00006 0.00027 0.00223
Cl2 -0.00060 -0.00084 0.00096
Cl3 0.00153 0.00139 -0.00247
Cl4 0.00083 -0.00054 -0.00019
Cl5 0.00092 0.00013 -0.00024
Cl6 0.00077 -0.00164 0.00090
Cl7 -0.00195 -0.00030 0.00296
Cl8 0.00207 -0.00095 0.00120
Cl9 0.07821 -0.00022 -0.02699
Cl10 -0.00813 0.00498 0.01250
Cl11 -0.00101 0.00053 -0.00003
Cl12 0.00078 -0.00270 -0.00030
Cl13 0.00027 0.00316 0.00273
Cl14 -0.00091 0.00224 -0.00033
Cl15 -0.00389 -0.00113 0.00050
Cl16 -0.00222 -0.00210 -0.00116
Cl17 0.00042 -0.00149 -0.00058
Cl18 -0.00090 -0.00074 0.00268
Cl19 -0.00079 0.00014 -0.00056
Cl20 0.00094 0.00339 -0.00230
Cl21 0.00042 -0.00048 -0.00062
Cl22 0.00075 -0.00002 -0.00119
Cl23 0.00080 0.00020 0.00117
Cl24 -0.00138 0.00236 0.00012
Cl25 -0.01785 -0.00995 0.00186
Cl26 0.00021 -0.00008 -0.00671
Cl27 -0.00630 -0.00069 0.00327
Cl28 -0.00135 -0.00249 0.00176
Nb1 -0.00386 -0.00031 0.00909
Nb2 0.00061 0.00162 -0.00528
Nb3 0.00020 -0.00178 -0.00261
Nb4 -0.00047 0.00295 -0.00225
Nb5 -0.00245 0.00145 0.00143
Ag1 -0.03692 0.00241 0.00761
Ag2 0.00099 0.00009 0.00158
Ag3 0.00029 0.00112 -0.00069

Cl9 moved by 0.00404 0.01444 0.00003
Cl1 0.00019 0.00143 0.00173
Cl2 -0.00053 -0.00090 0.00079
Cl3 0.00204 0.00198 -0.00354
Cl4 0.00059 -0.00009 -0.00038
Cl5 0.00273 0.00273 -0.00014
Cl6 0.00233 -0.00019 0.00277
Cl7 -0.00100 -0.00010 0.00099
Cl8 0.00160 -0.00111 0.00046
Cl9 -0.02112 -0.04037 0.03371
Cl10 -0.00197 -0.00466 0.00320
Cl11 -0.00097 0.00082 -0.00026
Cl12 0.00035 -0.00185 -0.00049
Cl13 0.00035 0.00172 0.00014
Cl14 -0.00050 0.00188 -0.00058
Cl15 0.00066 0.00694 -0.00062
Cl16 -0.00051 0.00270 0.00085
Cl17 -0.00027 0.00067 0.00013
Cl18 -0.00070 0.00029 0.00199
Cl19 -0.00084 0.00028 -0.00078
Cl20 -0.00299 0.01474 -0.00893
Cl21 0.00193 0.00144 0.00251
Cl22 0.00044 -0.00017 -0.00146
Cl23 0.00029 0.00013 0.00052
Cl24 -0.00010 0.00226 -0.00362
Cl25 0.01651 0.00636 -0.00563
Cl26 -0.00251 -0.00398 0.00302
Cl27 0.00365 0.00648 -0.00563
Cl28 -0.00066 -0.00247 0.00085
Nb1 0.00440 0.01381 -0.01894
Nb2 -0.00038 0.00103 0.00010
Nb3 -0.00273 -0.00068 0.00033
Nb4 0.00015 -0.00670 -0.00495
Nb5 -0.00255 -0.00078 0.00381
Ag1 0.00000 -0.00298 0.00010
Ag2 0.00092 -0.00199 0.00025
Ag3 0.00123 0.00130 -0.00228

Cl9 moved by -0.00404 -0.01444 -0.00003
Cl1 -0.00027 -0.00009 0.00233
Cl2 -0.00058 -0.00082 0.00095
Cl3 0.00142 0.00123 -0.00224
Cl4 0.00106 -0.00105 -0.00035
Cl5 0.00042 -0.00143 0.00032
Cl6 0.00033 -0.00223 0.00065
Cl7 -0.00175 -0.00026 0.00262
Cl8 0.00234 -0.00079 0.00130
Cl9 0.02207 0.03932 -0.03504
Cl10 0.00229 0.00182 -0.00284
Cl11 -0.00087 -0.00001 0.00015
Cl12 0.00111 -0.00315 -0.00019
Cl13 0.00220 -0.00166 -0.00211
Cl14 -0.00055 0.00213 -0.00045
Cl15 0.00176 -0.00403 0.00126
Cl16 -0.00324 -0.00385 -0.00127
Cl17 0.00090 -0.00254 -0.00087
Cl18 -0.00130 -0.00101 0.00306
Cl19 -0.00087 -0.00008 -0.00056
Cl20 0.00130 -0.01204 0.00880
Cl21 0.00139 0.00053 0.00066
Cl22 0.00089 0.00011 -0.00117
Cl23 0.00094 0.00028 0.00119
Cl24 -0.00119 0.00241 -0.00079
Cl25 -0.01317 -0.00723 0.00314
Cl26 -0.00022 0.00251 -0.00260
Cl27 -0.00416 -0.00415 0.00424
Cl28 -0.00115 -0.00238 0.00152
Nb1 -0.00407 -0.01395 0.02243
Nb2 -0.00007 0.00107 -0.00513
Nb3 -0.00289 -0.00298 -0.00114
Nb4 0.00032 0.00601 -0.00253
Nb5 -0.00268 0.00289 0.00098
Ag1 -0.00352 0.00076 0.00163
Ag2 0.00154 0.00193 0.00207
Ag3 0.00033 0.00270 -0.00003

Cl9 moved by 0.00007 0.00007 0.01500
Cl1 -0.00027 -0.00008 0.00222
Cl2 -0.00063 -0.00074 0.00110
Cl3 0.00113 0.00101 -0.00152
Cl4 0.00086 -0.00051 -0.00018
Cl5 -0.00045 -0.00176 -0.00060
Cl6 -0.00011 -0.00255 -0.00051
Cl7 -0.00286 -0.00059 0.00469
Cl8 0.00340 -0.00045 0.00243
Cl9 0.02822 0.02848 -0.10767
Cl10 -0.01282 0.00778 0.00985
Cl11 -0.00088 0.00020 0.00028
Cl12 0.00122 -0.00333 -0.00023
Cl13 -0.00069 0.00296 0.00383
Cl14 -0.00133 0.00318 0.00008
Cl15 0.00245 -0.00540 0.00019
Cl16 -0.00123 -0.00044 -0.00231
Cl17 0.00079 -0.00294 -0.00152
Cl18 -0.00112 -0.00096 0.00257
Cl19 -0.00065 0.00006 -0.00035
Cl20 0.00145 -0.01104 0.00183
Cl21 0.00391 0.00213 0.00362
Cl22 0.00203 0.00019 -0.00009
Cl23 0.00150 0.00026 0.00190
Cl24 -0.00198 0.00166 0.00230
Cl25 -0.00952 -0.00639 -0.00532
Cl26 0.00486 -0.00026 0.01747
Cl27 -0.00832 -0.00489 0.01515
Cl28 -0.00187 -0.00329 0.00351
Nb1 -0.00365 -0.01359 0.06064
Nb2 -0.00012 0.00228 -0.01101
Nb3 -0.00183 -0.00331 -0.00869
Nb4 0.00055 0.00833 0.00241
Nb5 -0.00266 0.00254 -0.00009
Ag1 -0.00095 -0.00149 0.00102
Ag2 0.00133 0.00164 0.00264
Ag3 0.00024 0.00130 0.00042

Cl9 moved by -0.00007 -0.00007 -0.01500
Cl1 0.00019 0.00142 0.00181
Cl2 -0.00049 -0.00096 0.00065
Cl3 0.00233 0.00220 -0.00426
Cl4 0.00079 -0.00062 -0.00056
Cl5 0.00359 0.00302 0.00082
Cl6 0.00274 0.00012 0.00392
Cl7 0.00010 0.00023 -0.00106
Cl8 0.00056 -0.00144 -0.00066
Cl9 -0.02575 -0.02766 0.10199
Cl10 0.01278 -0.01034 -0.00924
Cl11 -0.00098 0.00062 -0.00040
Cl12 0.00025 -0.00168 -0.00047
Cl13 0.00320 -0.00286 -0.00576
Cl14 0.00028 0.00081 -0.00111
Cl15 -0.00002 0.00824 0.00049
Cl16 -0.00263 -0.00091 0.00189
Cl17 -0.00015 0.00104 0.00079
Cl18 -0.00090 0.00022 0.00251
Cl19 -0.00108 0.00014 -0.00099
Cl20 -0.00321 0.01390 -0.00228
Cl21 -0.00061 -0.00018 -0.00046
Cl22 -0.00071 -0.00026 -0.00253
Cl23 -0.00025 0.00015 -0.00017
Cl24 0.00071 0.00300 -0.00675
Cl25 0.01308 0.00566 0.00255
Cl26 -0.00730 -0.00117 -0.01639
Cl27 0.00766 0.00719 -0.01608
Cl28 0.00005 -0.00157 -0.00113
Nb1 0.00246 0.01123 -0.05351
Nb2 -0.00035 -0.00021 0.00592
Nb3 -0.00379 -0.00033 0.00785
Nb4 -0.00009 -0.00888 -0.00998
Nb5 -0.00256 -0.00041 0.00493
Ag1 -0.00234 -0.00074 0.00069
Ag2 0.00112 -0.00168 -0.00030
Ag3 0.00129 0.00270 -0.00269

Cl10 moved by 0.01500 0.00002 0.00005
Cl1 -0.00049 -0.00057 0.00169
Cl2 -0.00060 -0.00067 0.00092
Cl3 0.00168 0.00145 -0.00304
Cl4 0.00166 -0.00075 0.00059
Cl5 0.00210 0.00075 0.00051
Cl6 0.00223 -0.00128 0.00226
Cl7 -0.00077 0.00007 0.00010
Cl8 0.00256 -0.00057 0.00107
Cl9 0.00850 -0.00515 -0.01309
Cl10 -0.08144 0.04377 0.00997
Cl11 -0.00134 -0.00119 -0.00095
Cl12 0.00123 -0.00376 -0.00048
Cl13 0.00166 -0.00004 -0.00195
Cl14 -0.00029 0.00160 -0.00064
Cl15 0.00154 0.00083 0.00164
Cl16 0.00219 -0.00304 0.00119
Cl17 0.00075 -0.00187 -0.00026
Cl18 -0.00109 -0.00075 0.00325
Cl19 -0.00124 -0.00025 -0.00089
Cl20 0.00668 -0.00771 -0.00348
Cl21 0.00151 0.00091 0.00141
Cl22 0.00046 -0.00006 -0.00155
Cl23 0.00070 0.00028 0.00083
Cl24 -0.00052 0.00271 -0.00270
Cl25 -0.00049 0.00488 -0.00046
Cl26 0.02159 -0.00465 0.00412
Cl27 -0.00324 -0.00086 0.00225
Cl28 -0.00089 -0.00211 0.00089
Nb1 0.03533 -0.04526 0.00261
Nb2 -0.00143 -0.00046 -0.00157
Nb3 -0.00310 -0.00158 0.00109
Nb4 -0.00100 0.00132 -0.00659
Nb5 -0.00202 0.00394 0.00372
Ag1 -0.00321 -0.00227 0.00043
Ag2 0.00168 0.00171 0.00103
Ag3 0.00911 0.02059 -0.00391

Cl10 moved by -0.01500 -0.00002 -0.00005
Cl1 0.00040 0.00191 0.00235
Cl2 -0.00051 -0.00104 0.00083
Cl3 0.00177 0.00176 -0.00275
Cl4 0.00000 -0.00039 -0.00132
Cl5 0.00103 0.00048 -0.00030
Cl6 0.00043 -0.00114 0.00118
Cl7 -0.00198 -0.00043 0.00353
Cl8 0.00138 -0.00133 0.00069
Cl9 -0.00792 0.00381 0.01246
Cl10 0.08087 -0.04455 -0.00936
Cl11 -0.00049 0.00202 0.00084
Cl12 0.00024 -0.00125 -0.00021
Cl13 0.00085 0.00015 0.00000
Cl14 -0.00076 0.00241 -0.00039
Cl15 0.00088 0.00206 -0.00097
Cl16 -0.00610 0.00184 -0.00169
Cl17 -0.00011 -0.00002 -0.00048
Cl18 -0.00093 0.00003 0.00182
Cl19 -0.00048 0.00044 -0.00045
Cl20 -0.00838 0.01074 0.00307
Cl21 0.00182 0.00106 0.00180
Cl22 0.00087 -0.00001 -0.00107
Cl23 0.00054 0.00013 0.00089
Cl24 -0.00078 0.00197 -0.00170
Cl25 0.00420 -0.00561 -0.00212
Cl26 -0.02411 0.00285 -0.00341
Cl27 0.00265 0.00329 -0.00355
Cl28 -0.00093 -0.00274 0.00149
Nb1 -0.03426 0.04271 -0.00005
Nb2 0.00099 0.00254 -0.00351
Nb3 -0.00252 -0.00207 -0.00188
Nb4 0.00146 -0.00200 -0.00092
Nb5 -0.00324 -0.00179 0.00111
Ag1 -0.00010 0.00010 0.00128
Ag2 0.00078 -0.00176 0.00130
Ag3 -0.00757 -0.01619 0.00153

Cl10 moved by 0.00404 0.01444 0.00003
Cl1 0.00037 0.00082 -0.00058
Cl2 -0.00036 -0.00135 0.00075
Cl3 0.00189 0.00196 -0.00281
Cl4 0.00196 0.00443 0.00448
Cl5 0.00083 0.00065 -0.00057
Cl6 -0.00054 0.00279 -0.00142
Cl7 -0.00199 -0.00036 0.00269
Cl8 0.00135 -0.00136 0.00067
Cl9 -0.00365 -0.00333 0.00515
Cl10 0.01908 -0.12459 0.00038
Cl11 -0.00195 0.00686 0.00462
Cl12 0.00012 0.00037 -0.00027
Cl13 0.00090 -0.00002 -0.00007
Cl14 -0.00082 0.00260 -0.00036
Cl15 0.00102 0.00091 -0.00062
Cl16 0.00046 0.00276 -0.00462
Cl17 -0.00096 0.00150 -0.00001
Cl18 -0.00057 -0.00007 0.00154
Cl19 0.00009 0.00153 -0.00026
Cl20 -0.00613 0.01589 0.00422
Cl21 0.00218 0.00133 0.00218
Cl22 0.00102 0.00003 -0.00091
Cl23 0.00048 0.00008 0.00084
Cl24 -0.00074 0.00184 -0.00170
Cl25 0.00555 0.01665 0.00837
Cl26 -0.00320 -0.00462 -0.00242
Cl27 -0.00319 0.01348 -0.01007
Cl28 -0.00086 -0.00288 0.00163
Nb1 -0.02282 0.05218 -0.00284
Nb2 0.00091 0.00319 -0.00347
Nb3 -0.00314 -0.00241 -0.00256
Nb4 0.00182 -0.00318 0.00234
Nb5 -0.00461 -0.00892 0.00229
Ag1 -0.00120 0.00085 0.00023
Ag2 0.00163 -0.00325 0.00116
Ag3 0.01505 0.02363 -0.00795

Cl10 moved by -0.00404 -0.01444 -0.00003
Cl1 -0.00046 0.00048 0.00457
Cl2 -0.00074 -0.00038 0.00099
Cl3 0.00156 0.00124 -0.00296
Cl4 -0.00027 -0.00551 -0.00512
Cl5 0.00227 0.00057 0.00077
Cl6 0.00315 -0.00513 0.00474
Cl7 -0.00074 0.00002 0.00089
Cl8 0.00260 -0.00053 0.00110
Cl9 0.00411 0.00217 -0.00549
Cl10 -0.02254 0.12245 0.00061
Cl11 0.00006 -0.00591 -0.00463
Cl12 0.00135 -0.00535 -0.00042
Cl13 0.00161 0.00014 -0.00187
Cl14 -0.00024 0.00141 -0.00067
Cl15 0.00141 0.00191 0.00130
Cl16 -0.00423 -0.00403 0.00414
Cl17 0.00159 -0.00341 -0.00074
Cl18 -0.00143 -0.00066 0.00352
Cl19 -0.00181 -0.00132 -0.00107
Cl20 0.00427 -0.01304 -0.00464
Cl21 0.00115 0.00065 0.00103
Cl22 0.00031 -0.00010 -0.00171
Cl23 0.00074 0.00033 0.00087
Cl24 -0.00056 0.00284 -0.00271
Cl25 -0.00200 -0.01795 -0.01133
Cl26 0.00048 0.00328 0.00297
Cl27 0.00276 -0.01139 0.00907
Cl28 -0.00096 -0.00196 0.00075
Nb1 0.02582 -0.05495 0.00528
Nb2 -0.00138 -0.00111 -0.00155
Nb3 -0.00249 -0.00126 0.00175
Nb4 -0.00133 0.00261 -0.00980
Nb5 -0.00067 0.01097 0.00255
Ag1 -0.00210 -0.00305 0.00143
Ag2 0.00084 0.00321 0.00117
Ag3 -0.01215 -0.01725 0.00522

Cl10 moved by 0.00007 0.00007 0.01500
Cl1 0.00023 0.00100 0.00190
Cl2 -0.00059 -0.00078 0.00090
Cl3 0.00157 0.00150 -0.00257
Cl4 0.00142 0.00054 0.00084
Cl5 0.00161 0.00056 -0.00003
Cl6 0.00179 -0.00213 0.00218
Cl7 -0.00257 -0.00061 0.00608
Cl8 0.00205 -0.00094 0.00098
Cl9 -0.01177 0.00580 0.00926
Cl10 0.00996 -0.00479 -0.03038
Cl11 -0.00127 0.00162 0.00068
Cl12 0.00083 -0.00233 -0.00028
Cl13 0.00078 0.00022 0.00018
Cl14 -0.00066 0.00221 -0.00041
Cl15 0.00222 -0.00026 0.00278
Cl16 -0.00168 -0.00139 -0.00039
Cl17 0.00045 -0.00110 -0.00036
Cl18 -0.00105 -0.00067 0.00272
Cl19 -0.00080 0.00030 -0.00054
Cl20 -0.00003 -0.00010 0.00239
Cl21 0.00191 0.00111 0.00187
Cl22 0.00097 0.00000 -0.00100
Cl23 0.00092 0.00024 0.00112
Cl24 -0.00086 0.00188 -0.00135
Cl25 0.00209 0.00743 -0.00104
Cl26 0.00203 -0.00408 -0.00165
Cl27 0.00205 -0.00833 0.00116
Cl28 -0.00105 -0.00278 0.00174
Nb1 -0.00419 0.00770 0.01096
Nb2 -0.00016 0.00165 -0.00449
Nb3 -0.00266 -0.00177 -0.00259
Nb4 -0.00074 0.00130 -0.00318
Nb5 -0.00250 0.00010 0.00179
Ag1 0.00004 -0.00103 0.00113
Ag2 0.00116 0.00008 0.00179
Ag3 -0.00152 -0.00215 -0.00215

Cl10 moved by -0.00007 -0.00007 -0.01500
Cl1 -0.00031 0.00036 0.00215
Cl2 -0.00052 -0.00093 0.00085
Cl3 0.00188 0.00172 -0.00321
Cl4 0.00024 -0.00164 -0.00156
Cl5 0.00150 0.00067 0.00024
Cl6 0.00084 -0.00028 0.00123
Cl7 -0.00024 0.00025 -0.00225
Cl8 0.00188 -0.00096 0.00078
Cl9 0.01259 -0.00721 -0.00984
Cl10 -0.00929 0.00181 0.03068
Cl11 -0.00058 -0.00078 -0.00079
Cl12 0.00062 -0.00265 -0.00040
Cl13 0.00173 -0.00011 -0.00213
Cl14 -0.00040 0.00179 -0.00062
Cl15 0.00016 0.00319 -0.00227
Cl16 -0.00215 0.00010 -0.00005
Cl17 0.00018 -0.00077 -0.00038
Cl18 -0.00096 -0.00006 0.00234
Cl19 -0.00092 -0.00009 -0.00079
Cl20 -0.00184 0.00331 -0.00274
Cl21 0.00143 0.00088 0.00134
Cl22 0.00036 -0.00007 -0.00162
Cl23 0.00031 0.00017 0.00059
Cl24 -0.00044 0.00278 -0.00305
Cl25 0.00161 -0.00823 -0.00150
Cl26 -0.00478 0.00262 0.00205
Cl27 -0.00256 0.01054 -0.00244
Cl28 -0.00076 -0.00208 0.00064
Nb1 0.00433 -0.00752 -0.00816
Nb2 -0.00028 0.00046 -0.00058
Nb3 -0.00298 -0.00188 0.00178
Nb4 0.00124 -0.00197 -0.00430
Nb5 -0.00273 0.00197 0.00301
Ag1 -0.00339 -0.00115 0.00053
Ag2 0.00128 -0.00016 0.00055
Ag3 0.00295 0.00594 -0.00005

Cl11 moved by 0.01500 0.00002 0.00005
Cl1 0.02135 0.01027 -0.00944
Cl2 -0.00029 -0.00163 0.00085
Cl3 0.00151 0.00168 0.00473
Cl4 0.02752 -0.01173 0.00446
Cl5 0.00204 0.00069 0.00097
Cl6 0.00087 -0.00023 0.00332
Cl7 -0.00078 -0.00008 0.00101
Cl8 0.00229 -0.00081 0.00108
Cl9 0.00035 -0.00070 -0.00015
Cl10 -0.00032 -0.00224 -0.00012
Cl11 -0.09569 -0.01242 -0.03770
Cl12 -0.00069 0.00296 0.00043
Cl13 0.00099 0.00003 -0.00034
Cl14 -0.00076 0.00253 -0.00038
Cl15 0.00099 0.00182 0.00051
Cl16 -0.00039 0.00100 0.00415
Cl17 0.00049 -0.00173 -0.00095
Cl18 -0.00129 -0.00075 0.00405
Cl19 0.01644 0.00338 0.00214
Cl20 0.00032 -0.00019 0.00031
Cl21 0.00196 0.00128 0.00198
Cl22 0.00125 0.00015 -0.00088
Cl23 0.00071 0.00021 0.00089
Cl24 -0.00074 0.00252 -0.00202
Cl25 0.00209 -0.00019 -0.00128
Cl26 -0.00169 -0.00094 -0.00002
Cl27 0.00031 0.00182 -0.00196
Cl28 -0.00103 -0.00228 0.00143
Nb1 -0.00092 0.00015 0.00329
Nb2 -0.00155 0.00139 -0.00174
Nb3 -0.00303 -0.00278 -0.00236
Nb4 -0.00026 0.00081 -0.00904
Nb5 0.02189 0.01596 0.03064
Ag1 -0.00158 -0.00143 0.00061
Ag2 0.00097 -0.00686 0.00888
Ag3 0.00668 -0.00165 -0.00735

Cl11 moved by -0.01500 -0.00002 -0.00005
Cl1 -0.02117 -0.00870 0.01328
Cl2 -0.00081 -0.00010 0.00089
Cl3 0.00186 0.00151 -0.01045
Cl4 -0.02531 0.01021 -0.00499
Cl5 0.00108 0.00054 -0.00075
Cl6 0.00179 -0.00219 0.00016
Cl7 -0.00196 -0.00026 0.00258
Cl8 0.00166 -0.00108 0.00069
Cl9 0.00018 -0.00055 -0.00025
Cl10 0.00054 -0.00044 0.00055
Cl11 0.09072 0.01165 0.03626
Cl12 0.00206 -0.00792 -0.00115
Cl13 0.00152 0.00008 -0.00160
Cl14 -0.00030 0.00149 -0.00065
Cl15 0.00143 0.00105 0.00015
Cl16 -0.00344 -0.00233 -0.00466
Cl17 0.00016 -0.00016 0.00021
Cl18 -0.00072 0.00002 0.00104
Cl19 -0.01798 -0.00319 -0.00349
Cl20 -0.00211 0.00318 -0.00071
Cl21 0.00138 0.00070 0.00123
Cl22 0.00009 -0.00021 -0.00174
Cl23 0.00052 0.00020 0.00083
Cl24 -0.00056 0.00216 -0.00238
Cl25 0.00160 -0.00056 -0.00132
Cl26 -0.00103 -0.00051 0.00050
Cl27 -0.00084 0.00057 0.00065
Cl28 -0.00080 -0.00257 0.00095
Nb1 0.00145 -0.00054 -0.00059
Nb2 0.00107 0.00071 -0.00330
Nb3 -0.00259 -0.00089 0.00152
Nb4 0.00069 -0.00148 0.00149
Nb5 -0.02491 -0.01229 -0.02376
Ag1 -0.00174 -0.00075 0.00107
Ag2 0.00139 0.00717 -0.00699
Ag3 -0.00492 0.00549 0.00475

Cl11 moved by 0.00404 0.01444 0.00003
Cl1 0.01340 0.00535 -0.00705
Cl2 -0.00030 -0.00141 0.00092
Cl3 0.00147 -0.00135 0.00166
Cl4 0.00022 -0.00634 -0.00428
Cl5 0.00189 0.00071 0.00065
Cl6 0.00207 -0.00175 0.00245
Cl7 -0.00045 0.00198 -0.00095
Cl8 0.00245 -0.00067 0.00113
Cl9 0.00018 -0.00020 -0.00039
Cl10 -0.00152 0.00514 0.00123
Cl11 -0.03831 -0.05793 -0.00723
Cl12 0.00710 0.01190 0.00716
Cl13 0.00107 0.00009 -0.00043
Cl14 -0.00070 0.00241 -0.00040
Cl15 0.00105 0.00178 0.00043
Cl16 -0.00007 -0.00037 0.00183
Cl17 0.00056 -0.00107 0.00001
Cl18 -0.00127 -0.00057 0.00355
Cl19 0.00899 0.00549 0.00257
Cl20 -0.00058 0.00528 -0.00070
Cl21 0.00194 0.00128 0.00197
Cl22 0.00133 0.00019 -0.00090
Cl23 0.00055 0.00026 0.00079
Cl24 -0.00074 0.00279 -0.00221
Cl25 0.00199 0.00028 -0.00109
Cl26 -0.00171 -0.00065 0.00010
Cl27 0.00016 0.00199 -0.00205
Cl28 -0.00115 -0.00188 0.00141
Nb1 0.00235 -0.00582 0.00245
Nb2 -0.00173 0.00022 -0.00074
Nb3 -0.00318 -0.00286 -0.00228
Nb4 0.00019 -0.00027 -0.00704
Nb5 0.01218 0.02570 0.02082
Ag1 -0.00166 -0.00137 0.00068
Ag2 -0.00980 0.01035 -0.01170
Ag3 0.00203 0.00132 -0.00236

Cl11 moved by -0.00404 -0.01444 -0.00003
Cl1 -0.01317 -0.00397 0.01091
Cl2 -0.00082 -0.00028 0.00083
Cl3 0.00196 0.00453 -0.00750
Cl4 0.00125 0.00528 0.00351
Cl5 0.00124 0.00053 -0.00044
Cl6 0.00058 -0.00066 0.00100
Cl7 -0.00232 -0.00244 0.00467
Cl8 0.00149 -0.00123 0.00063
Cl9 0.00036 -0.00106 -0.00001
Cl10 0.00182 -0.00802 -0.00085
Cl11 0.03507 0.05814 0.00629
Cl12 -0.00546 -0.01636 -0.00756
Cl13 0.00144 0.00002 -0.00151
Cl14 -0.00035 0.00159 -0.00063
Cl15 0.00137 0.00109 0.00023
Cl16 -0.00377 -0.00091 -0.00230
Cl17 0.00007 -0.00082 -0.00075
Cl18 -0.00075 -0.00016 0.00153
Cl19 -0.01065 -0.00518 -0.00392
Cl20 -0.00117 -0.00228 0.00028
Cl21 0.00140 0.00070 0.00124
Cl22 0.00000 -0.00026 -0.00172
Cl23 0.00069 0.00015 0.00093
Cl24 -0.00056 0.00188 -0.00218
Cl25 0.00168 -0.00104 -0.00152
Cl26 -0.00100 -0.00081 0.00038
Cl27 -0.00070 0.00038 0.00076
Cl28 -0.00067 -0.00297 0.00098
Nb1 -0.00189 0.00557 0.00025
Nb2 0.00131 0.00184 -0.00437
Nb3 -0.00244 -0.00078 0.00146
Nb4 0.00026 -0.00040 -0.00050
Nb5 -0.01610 -0.02350 -0.01499
Ag1 -0.00165 -0.00080 0.00100
Ag2 0.01200 -0.01046 0.01376
Ag3 -0.00050 0.00267 0.00010

Cl11 moved by 0.00007 0.00007 0.01500
Cl1 -0.00241 -0.00369 -0.00382
Cl2 -0.00037 -0.00121 0.00068
Cl3 0.01026 0.00333 0.01510
Cl4 0.00907 -0.00657 -0.00531
Cl5 0.00255 0.00088 0.00128
Cl6 0.00260 -0.00077 0.00996
Cl7 -0.00138 -0.00137 0.00288
Cl8 0.00200 -0.00096 0.00100
Cl9 0.00024 -0.00084 0.00014
Cl10 -0.00078 0.00366 0.00094
Cl11 -0.03841 0.00280 -0.06746
Cl12 0.00325 0.00681 0.00008
Cl13 0.00067 -0.00001 0.00034
Cl14 -0.00097 0.00289 -0.00029
Cl15 0.00100 0.00215 0.00058
Cl16 0.00159 0.00160 0.00365
Cl17 0.00085 -0.00171 -0.00082
Cl18 -0.00129 -0.00087 0.00505
Cl19 0.00793 0.00383 0.00586
Cl20 -0.00001 -0.00157 0.00056
Cl21 0.00222 0.00151 0.00236
Cl22 0.00157 0.00016 -0.00064
Cl23 0.00087 0.00025 0.00105
Cl24 -0.00085 0.00237 -0.00165
Cl25 0.00217 0.00003 -0.00099
Cl26 -0.00225 -0.00107 -0.00031
Cl27 0.00044 0.00190 -0.00243
Cl28 -0.00115 -0.00259 0.00191
Nb1 0.00032 -0.00096 0.00357
Nb2 -0.00040 0.00174 -0.00345
Nb3 -0.00295 -0.00312 -0.00425
Nb4 -0.00304 -0.00062 -0.01091
Nb5 -0.00207 0.00578 0.02464
Ag1 -0.00162 -0.00148 0.00021
Ag2 0.01297 -0.01623 0.01666
Ag3 -0.00264 0.00395 0.00382

Cl11 moved by -0.00007 -0.00007 -0.01500
Cl1 0.00229 0.00505 0.00793
Cl2 -0.00074 -0.00050 0.00106
Cl3 -0.00651 -0.00007 -0.02021
Cl4 -0.00745 0.00544 0.00448
Cl5 0.00056 0.00035 -0.00108
Cl6 0.00003 -0.00165 -0.00676
Cl7 -0.00136 0.00099 0.00074
Cl8 0.00194 -0.00093 0.00076
Cl9 0.00029 -0.00042 -0.00054
Cl10 0.00104 -0.00650 -0.00051
Cl11 0.03607 -0.00335 0.06782
Cl12 -0.00178 -0.01171 -0.00083
Cl13 0.00185 0.00013 -0.00229
Cl14 -0.00009 0.00113 -0.00074
Cl15 0.00142 0.00071 0.00008
Cl16 -0.00552 -0.00296 -0.00414
Cl17 -0.00023 -0.00015 0.00009
Cl18 -0.00074 0.00014 0.00000
Cl19 -0.00967 -0.00360 -0.00705
Cl20 -0.00177 0.00460 -0.00098
Cl21 0.00111 0.00047 0.00084
Cl22 -0.00024 -0.00023 -0.00199
Cl23 0.00035 0.00016 0.00067
Cl24 -0.00045 0.00232 -0.00276
Cl25 0.00150 -0.00079 -0.00162
Cl26 -0.00045 -0.00039 0.00080
Cl27 -0.00098 0.00047 0.00115
Cl28 -0.00067 -0.00225 0.00046
Nb1 0.00016 0.00067 -0.00091
Nb2 -0.00005 0.00034 -0.00157
Nb3 -0.00268 -0.00056 0.00346
Nb4 0.00359 -0.00001 0.00342
Nb5 -0.00228 -0.00324 -0.01969
Ag1 -0.00169 -0.00070 0.00147
Ag2 -0.01135 0.01715 -0.01522
Ag3 0.00448 -0.00010 -0.00632

Cl12 moved by 0.01500 0.00002 0.00005
Cl1 0.00608 -0.00517 -0.01114
Cl2 -0.00007 -0.00204 0.00054
Cl3 -0.00217 0.00126 -0.00088
Cl4 0.00814 -0.00906 -0.00507
Cl5 0.00138 0.00053 -0.00006
Cl6 0.00112 -0.00129 0.00152
Cl7 -0.00157 -0.00038 0.00214
Cl8 0.00117 -0.00184 0.00027
Cl9 0.00021 -0.00101 0.00028
Cl10 0.00062 -0.00215 0.00032
Cl11 -0.00229 0.00735 0.00244
Cl12 -0.06709 0.07574 0.00205
Cl13 0.00127 0.00004 -0.00149
Cl14 -0.00099 0.00278 -0.00057
Cl15 0.00155 0.00090 0.00014
Cl16 -0.00125 -0.00077 -0.00133
Cl17 0.00030 -0.00091 -0.00058
Cl18 -0.00087 -0.00041 0.00230
Cl19 0.01769 -0.00606 0.00445
Cl20 -0.00037 0.00069 0.00059
Cl21 0.00154 0.00089 0.00128
Cl22 -0.00024 -0.00055 -0.00316
Cl23 0.00036 -0.00014 0.00067
Cl24 -0.00063 0.00208 -0.00220
Cl25 0.00206 -0.00031 -0.00111
Cl26 -0.00132 -0.00090 0.00027
Cl27 0.00106 -0.00064 0.00166
Cl28 -0.00007 -0.00253 0.00134
Nb1 0.00003 0.00242 -0.00099
Nb2 0.00046 0.00426 -0.00197
Nb3 -0.00129 -0.00231 0.00157
Nb4 -0.00011 0.00001 -0.00239
Nb5 0.03522 -0.06154 0.00767
Ag1 -0.00159 -0.00085 0.00084
Ag2 0.00003 -0.00080 0.00086
Ag3 0.00164 0.00271 -0.00025

Cl12 moved by -0.01500 -0.00002 -0.00005
Cl1 -0.00617 0.00644 0.01505
Cl2 -0.00103 0.00033 0.00121
Cl3 0.00559 0.00204 -0.00494
Cl4 -0.00642 0.00801 0.00436
Cl5 0.00174 0.00070 0.00027
Cl6 0.00152 -0.00113 0.00189
Cl7 -0.00118 0.00002 0.00147
Cl8 0.00279 -0.00004 0.00150
Cl9 0.00032 -0.00025 -0.00069
Cl10 -0.00037 -0.00060 0.00011
Cl11 0.00047 -0.00653 -0.00255
Cl12 0.06816 -0.07834 -0.00270
Cl13 0.00125 0.00007 -0.00046
Cl14 -0.00006 0.00123 -0.00047
Cl15 0.00087 0.00197 0.00052
Cl16 -0.00258 -0.00052 0.00089
Cl17 0.00034 -0.00098 -0.00016
Cl18 -0.00115 -0.00032 0.00276
Cl19 -0.01915 0.00592 -0.00560
Cl20 -0.00142 0.00233 -0.00100
Cl21 0.00180 0.00109 0.00193
Cl22 0.00160 0.00049 0.00055
Cl23 0.00088 0.00055 0.00105
Cl24 -0.00066 0.00260 -0.00221
Cl25 0.00162 -0.00045 -0.00149
Cl26 -0.00138 -0.00055 0.00022
Cl27 -0.00163 0.00309 -0.00299
Cl28 -0.00173 -0.00231 0.00104
Nb1 0.00047 -0.00277 0.00365
Nb2 -0.00095 -0.00217 -0.00309
Nb3 -0.00437 -0.00136 -0.00236
Nb4 0.00060 -0.00064 -0.00512
Nb5 -0.04036 0.06138 -0.00290
Ag1 -0.00173 -0.00133 0.00085
Ag2 0.00243 0.00076 0.00147
Ag3 -0.00009 0.00127 -0.00205

Cl12 moved by 0.00404 0.01444 0.00003
Cl1 -0.00404 -0.00137 0.00812
Cl2 -0.00121 0.00106 0.00138
Cl3 0.00060 0.01296 -0.01298
Cl4 -0.00203 0.01367 0.00582
Cl5 0.00180 0.00071 0.00038
Cl6 0.00150 -0.00102 0.00218
Cl7 -0.00083 -0.00003 0.00082
Cl8 0.00324 0.00107 0.00208
Cl9 0.00045 -0.00014 -0.00087
Cl10 -0.00095 0.00161 0.00039
Cl11 0.00384 0.01476 0.00932
Cl12 0.05497 -0.14146 -0.00199
Cl13 0.00120 0.00013 -0.00005
Cl14 0.00017 0.00099 -0.00053
Cl15 0.00083 0.00216 0.00051
Cl16 -0.00208 -0.00067 0.00086
Cl17 0.00045 -0.00112 -0.00015
Cl18 -0.00112 -0.00030 0.00286
Cl19 -0.00604 -0.00460 -0.00368
Cl20 -0.00142 0.00209 -0.00071
Cl21 0.00201 0.00124 0.00229
Cl22 0.00240 0.00066 0.00036
Cl23 0.00121 0.00101 0.00126
Cl24 -0.00066 0.00299 -0.00233
Cl25 0.00153 -0.00010 -0.00148
Cl26 -0.00131 -0.00023 0.00007
Cl27 0.00106 0.00322 -0.00447
Cl28 -0.00105 -0.00086 0.00290
Nb1 0.00044 -0.00573 0.00598
Nb2 -0.00192 -0.00506 -0.00289
Nb3 -0.00512 -0.00131 -0.00418
Nb4 0.00033 -0.00072 -0.00559
Nb5 -0.04869 0.10306 -0.00368
Ag1 -0.00172 -0.00153 0.00080
Ag2 0.00132 0.00144 0.00047
Ag3 0.00084 0.00142 -0.00326

Cl12 moved by -0.00404 -0.01444 -0.00003
Cl1 0.00390 0.00282 -0.00398
Cl2 0.00009 -0.00276 0.00037
Cl3 0.00291 -0.00998 0.00745
Cl4 0.00362 -0.01498 -0.00661
Cl5 0.00132 0.00052 -0.00016
Cl6 0.00115 -0.00140 0.00124
Cl7 -0.00192 -0.00032 0.00279
Cl8 0.00072 -0.00291 -0.00028
Cl9 0.00009 -0.00112 0.00046
Cl10 0.00120 -0.00437 0.00004
Cl11 -0.00581 -0.01431 -0.00968
Cl12 -0.05735 0.14190 0.00132
Cl13 0.00131 -0.00001 -0.00190
Cl14 -0.00122 0.00300 -0.00050
Cl15 0.00159 0.00071 0.00016
Cl16 -0.00176 -0.00061 -0.00129
Cl17 0.00018 -0.00077 -0.00059
Cl18 -0.00090 -0.00043 0.00221
Cl19 0.00431 0.00493 0.00238
Cl20 -0.00034 0.00088 0.00032
Cl21 0.00132 0.00073 0.00092
Cl22 -0.00109 -0.00074 -0.00302
Cl23 0.00002 -0.00059 0.00047
Cl24 -0.00063 0.00168 -0.00207
Cl25 0.00214 -0.00066 -0.00113
Cl26 -0.00141 -0.00122 0.00040
Cl27 -0.00155 -0.00082 0.00314
Cl28 -0.00076 -0.00397 -0.00046
Nb1 0.00003 0.00543 -0.00325
Nb2 0.00145 0.00709 -0.00220
Nb3 -0.00047 -0.00230 0.00338
Nb4 0.00015 0.00007 -0.00194
Nb5 0.04747 -0.10591 0.00835
Ag1 -0.00159 -0.00065 0.00089
Ag2 0.00114 -0.00149 0.00184
Ag3 0.00071 0.00254 0.00096

Cl12 moved by 0.00007 0.00007 0.01500
Cl1 -0.01125 0.00966 0.01338
Cl2 -0.00043 -0.00109 0.00080
Cl3 0.00363 -0.00915 -0.00005
Cl4 0.00259 -0.00468 0.00213
Cl5 0.00181 0.00074 0.00033
Cl6 0.00152 -0.00117 0.00197
Cl7 -0.00133 -0.00022 0.00178
Cl8 0.00187 -0.00052 0.00114
Cl9 0.00022 -0.00077 -0.00008
Cl10 -0.00001 -0.00124 0.00028
Cl11 -0.00012 0.00790 0.00045
Cl12 0.00350 -0.00572 -0.03244
Cl13 0.00110 0.00001 -0.00031
Cl14 -0.00066 0.00210 -0.00065
Cl15 0.00098 0.00173 0.00058
Cl16 -0.00237 -0.00042 0.00089
Cl17 0.00023 -0.00077 -0.00003
Cl18 -0.00135 -0.00052 0.00322
Cl19 0.00347 -0.00321 -0.00201
Cl20 0.00017 0.00026 0.00187
Cl21 0.00187 0.00118 0.00199
Cl22 0.00048 0.00031 0.00209
Cl23 0.00062 0.00019 0.00092
Cl24 -0.00073 0.00229 -0.00209
Cl25 0.00191 -0.00038 -0.00135
Cl26 -0.00176 -0.00088 -0.00006
Cl27 -0.00001 0.00105 -0.00084
Cl28 -0.00049 -0.00216 0.00212
Nb1 0.00050 0.00048 0.00281
Nb2 -0.00034 0.00137 -0.00259
Nb3 -0.00321 -0.00208 -0.00201
Nb4 0.00069 -0.00053 -0.00600
Nb5 -0.00429 0.00623 0.01165
Ag1 -0.00167 -0.00122 0.00057
Ag2 0.00218 -0.00013 0.00078
Ag3 0.00069 0.00133 -0.00121

Cl12 moved by -0.00007 -0.00007 -0.01500
Cl1 0.01146 -0.00853 -0.00954
Cl2 -0.00068 -0.00061 0.00095
Cl3 -0.00017 0.01213 -0.00569
Cl4 -0.00101 0.00375 -0.00274
Cl5 0.00131 0.00049 -0.00011
Cl6 0.00113 -0.00125 0.00145
Cl7 -0.00142 -0.00013 0.00183
Cl8 0.00208 -0.00135 0.00063
Cl9 0.00031 -0.00048 -0.00032
Cl10 0.00026 -0.00150 0.00016
Cl11 -0.00172 -0.00713 -0.00050
Cl12 -0.00162 -0.00003 0.03187
Cl13 0.00141 0.00010 -0.00162
Cl14 -0.00039 0.00189 -0.00039
Cl15 0.00144 0.00113 0.00008
Cl16 -0.00146 -0.00088 -0.00133
Cl17 0.00040 -0.00113 -0.00071
Cl18 -0.00066 -0.00021 0.00185
Cl19 -0.00523 0.00340 0.00059
Cl20 -0.00201 0.00281 -0.00242
Cl21 0.00146 0.00080 0.00122
Cl22 0.00082 -0.00035 -0.00454
Cl23 0.00061 0.00022 0.00080
Cl24 -0.00057 0.00238 -0.00232
Cl25 0.00176 -0.00038 -0.00125
Cl26 -0.00093 -0.00057 0.00055
Cl27 -0.00050 0.00133 -0.00045
Cl28 -0.00132 -0.00267 0.00029
Nb1 -0.00001 -0.00086 -0.00016
Nb2 -0.00012 0.00068 -0.00247
Nb3 -0.00243 -0.00156 0.00120
Nb4 -0.00021 -0.00010 -0.00151
Nb5 -0.00147 -0.00318 -0.00691
Ag1 -0.00165 -0.00096 0.00112
Ag2 0.00025 0.00008 0.00154
Ag3 0.00086 0.00265 -0.00111

Cl13 moved by 0.01500 0.00002 0.00005
Cl1 0.00014 0.00086 0.00113
Cl2 -0.00115 -0.00001 0.00112
Cl3 0.00201 0.00183 -0.00368
Cl4 0.00079 -0.00069 -0.00070
Cl5 0.00230 0.00100 0.00055
Cl6 0.00192 -0.00050 0.00176
Cl7 -0.00127 0.00038 0.00130
Cl8 0.00165 -0.00074 0.00066
Cl9 0.00125 -0.00184 -0.00212
Cl10 0.00053 -0.00186 -0.00025
Cl11 -0.00119 0.00029 -0.00064
Cl12 0.00074 -0.00256 -0.00050
Cl13 -0.07222 -0.02361 0.08013
Cl14 0.00352 -0.00273 -0.00619
Cl15 0.00112 0.00226 0.00039
Cl16 -0.00177 -0.00049 -0.00036
Cl17 0.00112 0.00055 -0.00046
Cl18 -0.00068 0.00021 0.00287
Cl19 -0.00159 -0.00020 -0.00132
Cl20 -0.00031 0.00081 -0.00149
Cl21 0.02169 0.01212 -0.00370
Cl22 -0.00313 -0.00045 0.00590
Cl23 0.00027 0.00069 0.00071
Cl24 -0.00267 0.00298 -0.00064
Cl25 0.00197 -0.00053 -0.00082
Cl26 -0.00179 -0.00101 -0.00004
Cl27 0.00033 0.00144 -0.00181
Cl28 0.00306 0.00366 -0.00538
Nb1 -0.00062 0.00096 0.00470
Nb2 0.00220 -0.00306 -0.00260
Nb3 0.04289 0.00848 -0.07073
Nb4 -0.00077 -0.00255 -0.00523
Nb5 -0.00206 0.00123 0.00507
Ag1 -0.00022 0.00132 0.00119
Ag2 0.00104 -0.00026 0.00174
Ag3 0.00091 0.00203 -0.00054

Cl13 moved by -0.01500 -0.00002 -0.00005
Cl1 -0.00022 0.00048 0.00293
Cl2 0.00004 -0.00171 0.00062
Cl3 0.00144 0.00138 -0.00210
Cl4 0.00086 -0.00045 -0.00003
Cl5 0.00082 0.00023 -0.00034
Cl6 0.00071 -0.00192 0.00165
Cl7 -0.00148 -0.00075 0.00232
Cl8 0.00230 -0.00116 0.00110
Cl9 -0.00070 0.00060 0.00173
Cl10 -0.00028 -0.00090 0.00068
Cl11 -0.00067 0.00052 0.00053
Cl12 0.00072 -0.00244 -0.00019
Cl13 0.07432 0.02306 -0.07974
Cl14 -0.00455 0.00669 0.00506
Cl15 0.00131 0.00059 0.00027
Cl16 -0.00207 -0.00081 -0.00008
Cl17 -0.00051 -0.00248 -0.00026
Cl18 -0.00135 -0.00095 0.00221
Cl19 -0.00013 0.00040 -0.00002
Cl20 -0.00148 0.00222 0.00109
Cl21 -0.01797 -0.00976 0.00668
Cl22 0.00449 0.00038 -0.00851
Cl23 0.00095 -0.00029 0.00100
Cl24 0.00136 0.00164 -0.00372
Cl25 0.00172 -0.00023 -0.00177
Cl26 -0.00091 -0.00044 0.00053
Cl27 -0.00087 0.00093 0.00054
Cl28 -0.00483 -0.00855 0.00782
Nb1 0.00117 -0.00130 -0.00205
Nb2 -0.00264 0.00518 -0.00246
Nb3 -0.04858 -0.01169 0.06775
Nb4 0.00128 0.00194 -0.00228
Nb5 -0.00317 0.00088 -0.00027
Ag1 -0.00311 -0.00347 0.00049
Ag2 0.00141 0.00021 0.00059
Ag3 0.00064 0.00195 -0.00176

Cl13 moved by 0.00404 0.01444 0.00003
Cl1 0.00008 0.00079 0.00165
Cl2 -0.00085 -0.00031 0.00082
Cl3 0.00187 0.00172 -0.00332
Cl4 0.00076 -0.00046 -0.00049
Cl5 0.00216 0.00093 0.00037
Cl6 0.00158 0.00089 0.00071
Cl7 -0.00074 -0.00015 0.00076
Cl8 0.00155 -0.00115 0.00040
Cl9 -0.00254 0.00161 0.00213
Cl10 0.00014 -0.00157 0.00025
Cl11 -0.00102 0.00042 -0.00028
Cl12 0.00071 -0.00244 -0.00043
Cl13 -0.04103 -0.03913 0.05192
Cl14 -0.00277 -0.00182 0.00389
Cl15 0.00084 0.00196 0.00047
Cl16 -0.00180 -0.00047 -0.00047
Cl17 0.00055 0.00066 -0.00040
Cl18 -0.00018 0.00135 0.00240
Cl19 -0.00102 0.00006 -0.00085
Cl20 -0.00027 0.00060 -0.00097
Cl21 0.01672 0.00483 -0.00400
Cl22 -0.00065 -0.00296 0.00282
Cl23 0.00071 0.00042 0.00077
Cl24 0.00089 0.01046 -0.01078
Cl25 0.00246 -0.00053 -0.00060
Cl26 -0.00160 -0.00097 0.00009
Cl27 -0.00010 0.00127 -0.00106
Cl28 -0.00067 0.00006 0.00145
Nb1 0.00004 0.00171 0.00194
Nb2 -0.00120 0.00027 0.00079
Nb3 0.02561 0.01931 -0.05237
Nb4 0.00007 -0.00220 -0.00367
Nb5 -0.00255 0.00070 0.00347
Ag1 0.00023 0.00244 0.00194
Ag2 0.00115 -0.00024 0.00150
Ag3 0.00084 0.00192 -0.00084

Cl13 moved by -0.00404 -0.01444 -0.00003
Cl1 -0.00016 0.00055 0.00241
Cl2 -0.00025 -0.00142 0.00092
Cl3 0.00158 0.00149 -0.00246
Cl4 0.00089 -0.00067 -0.00024
Cl5 0.00095 0.00029 -0.00016
Cl6 0.00104 -0.00342 0.00275
Cl7 -0.00200 -0.00022 0.00286
Cl8 0.00240 -0.00075 0.00136
Cl9 0.00298 -0.00279 -0.00245
Cl10 0.00011 -0.00119 0.00019
Cl11 -0.00083 0.00040 0.00017
Cl12 0.00074 -0.00255 -0.00026
Cl13 0.04335 0.03964 -0.05359
Cl14 0.00175 0.00583 -0.00493
Cl15 0.00160 0.00086 0.00020
Cl16 -0.00204 -0.00084 0.00004
Cl17 0.00007 -0.00261 -0.00034
Cl18 -0.00187 -0.00218 0.00265
Cl19 -0.00070 0.00014 -0.00048
Cl20 -0.00151 0.00243 0.00054
Cl21 -0.01312 -0.00285 0.00708
Cl22 0.00199 0.00293 -0.00535
Cl23 0.00052 -0.00002 0.00094
Cl24 -0.00215 -0.00561 0.00614
Cl25 0.00124 -0.00023 -0.00198
Cl26 -0.00110 -0.00048 0.00040
Cl27 -0.00045 0.00110 -0.00021
Cl28 -0.00119 -0.00502 0.00108
Nb1 0.00047 -0.00205 0.00070
Nb2 0.00071 0.00190 -0.00582
Nb3 -0.03127 -0.02351 0.05118
Nb4 0.00040 0.00164 -0.00383
Nb5 -0.00268 0.00140 0.00131
Ag1 -0.00345 -0.00444 -0.00016
Ag2 0.00130 0.00019 0.00082
Ag3 0.00071 0.00207 -0.00147

Cl13 moved by 0.00007 0.00007 0.01500
Cl1 -0.00061 0.00035 0.00411
Cl2 0.00030 -0.00251 0.00037
Cl3 0.00114 0.00114 -0.00132
Cl4 0.00078 -0.00004 0.00047
Cl5 0.00015 -0.00029 -0.00075
Cl6 0.00057 -0.00365 0.00256
Cl7 -0.00198 -0.00120 0.00317
Cl8 0.00215 -0.00167 0.00085
Cl9 -0.00350 0.00160 0.00460
Cl10 -0.00086 -0.00017 0.00137
Cl11 -0.00030 0.00079 0.00125
Cl12 0.00022 -0.00140 0.00030
Cl13 0.07861 0.03138 -0.17779
Cl14 -0.00751 0.01006 0.00269
Cl15 0.00103 -0.00015 0.00047
Cl16 -0.00219 -0.00093 0.00016
Cl17 0.00088 -0.00387 -0.00070
Cl18 -0.00061 0.00012 0.00166
Cl19 0.00048 0.00069 0.00053
Cl20 -0.00255 0.00241 0.00464
Cl21 -0.00718 -0.00504 -0.00544
Cl22 0.00665 0.00086 0.01909
Cl23 -0.00007 -0.00077 0.00056
Cl24 -0.00010 -0.00515 -0.00070
Cl25 0.00508 0.00046 0.00136
Cl26 -0.00012 -0.00007 0.00119
Cl27 -0.00163 0.00060 0.00223
Cl28 -0.00442 -0.01327 0.01368
Nb1 0.00128 -0.00209 -0.00779
Nb2 -0.00181 0.00880 -0.00280
Nb3 -0.06109 -0.01915 0.13663
Nb4 0.00128 0.00467 -0.00041
Nb5 -0.00302 -0.00070 -0.00351
Ag1 -0.00306 -0.00403 -0.00008
Ag2 0.00148 0.00045 -0.00017
Ag3 0.00052 0.00173 -0.00248

Cl13 moved by -0.00007 -0.00007 -0.01500
Cl1 0.00053 0.00099 -0.00007
Cl2 -0.00141 0.00080 0.00138
Cl3 0.00231 0.00207 -0.00446
Cl4 0.00087 -0.00111 -0.00120
Cl5 0.00298 0.00152 0.00096
Cl6 0.00206 0.00118 0.00084
Cl7 -0.00078 0.00085 0.00047
Cl8 0.00180 -0.00022 0.00093
Cl9 0.00401 -0.00282 -0.00500
Cl10 0.00110 -0.00258 -0.00094
Cl11 -0.00155 0.00002 -0.00137
Cl12 0.00125 -0.00362 -0.00100
Cl13 -0.08150 -0.03336 0.18469
Cl14 0.00655 -0.00623 -0.00370
Cl15 0.00139 0.00300 0.00018
Cl16 -0.00164 -0.00036 -0.00063
Cl17 -0.00025 0.00196 -0.00005
Cl18 -0.00136 -0.00080 0.00334
Cl19 -0.00220 -0.00049 -0.00187
Cl20 0.00070 0.00063 -0.00485
Cl21 0.01048 0.00700 0.00882
Cl22 -0.00559 -0.00097 -0.02240
Cl23 0.00131 0.00118 0.00117
Cl24 -0.00124 0.00987 -0.00361
Cl25 -0.00132 -0.00120 -0.00390
Cl26 -0.00258 -0.00138 -0.00070
Cl27 0.00109 0.00179 -0.00350
Cl28 0.00263 0.00859 -0.01156
Nb1 -0.00078 0.00170 0.01044
Nb2 0.00141 -0.00678 -0.00237
Nb3 0.06106 0.01763 -0.14587
Nb4 -0.00084 -0.00533 -0.00696
Nb5 -0.00221 0.00285 0.00832
Ag1 -0.00026 0.00183 0.00177
Ag2 0.00097 -0.00049 0.00251
Ag3 0.00103 0.00225 0.00018

Cl14 moved by 0.01500 0.00002 0.00005
Cl1 -0.00006 0.00078 0.00149
Cl2 -0.00014 -0.00229 0.00118
Cl3 0.00316 0.00263 -0.00327
Cl4 0.00102 -0.00109 -0.00058
Cl5 0.00194 0.00055 0.00034
Cl6 0.00158 -0.00108 0.00183
Cl7 -0.00198 -0.00030 0.00268
Cl8 0.00152 -0.00136 0.00113
Cl9 0.00065 -0.00071 -0.00100
Cl10 0.00036 -0.00175 0.00008
Cl11 -0.00115 0.00029 -0.00049
Cl12 0.00026 -0.00165 -0.00048
Cl13 0.00528 -0.00336 -0.00794
Cl14 -0.07838 0.09238 0.01206
Cl15 0.00175 0.00052 0.00038
Cl16 -0.00200 -0.00099 0.00018
Cl17 0.00107 -0.00176 0.00059
Cl18 0.00084 -0.00139 0.00405
Cl19 -0.00173 -0.00049 -0.00271
Cl20 -0.00096 0.00177 -0.00026
Cl21 -0.00207 0.00657 0.00364
Cl22 0.01739 -0.00675 0.00391
Cl23 0.00017 -0.00023 0.00096
Cl24 0.00259 -0.00796 0.00020
Cl25 0.00163 -0.00049 -0.00154
Cl26 -0.00138 -0.00073 0.00017
Cl27 -0.00023 0.00117 -0.00077
Cl28 -0.00313 -0.00184 0.00275
Nb1 0.00011 -0.00017 0.00231
Nb2 0.00210 0.00427 -0.00696
Nb3 0.05117 -0.07845 -0.01558
Nb4 -0.00056 0.00176 -0.00548
Nb5 -0.00153 0.00067 0.00567
Ag1 -0.00120 -0.00052 0.00148
Ag2 0.00110 -0.00025 0.00111
Ag3 0.00082 0.00222 -0.00109

Cl14 moved by -0.01500 -0.00002 -0.00005
Cl1 -0.00003 0.00056 0.00255
Cl2 -0.00097 0.00056 0.00057
Cl3 0.00026 0.00055 -0.00250
Cl4 0.00063 -0.00005 -0.00015
Cl5 0.00119 0.00068 -0.00013
Cl6 0.00106 -0.00134 0.00158
Cl7 -0.00077 -0.00006 0.00094
Cl8 0.00244 -0.00054 0.00064
Cl9 -0.00012 -0.00055 0.00060
Cl10 -0.00010 -0.00102 0.00035
Cl11 -0.00070 0.00052 0.00038
Cl12 0.00120 -0.00335 -0.00020
Cl13 -0.00280 0.00354 0.00608
Cl14 0.07784 -0.09124 -0.01352
Cl15 0.00068 0.00233 0.00028
Cl16 -0.00183 -0.00031 -0.00062
Cl17 -0.00042 -0.00016 -0.00133
Cl18 -0.00282 0.00060 0.00104
Cl19 -0.00003 0.00067 0.00136
Cl20 -0.00082 0.00125 -0.00014
Cl21 0.00537 -0.00462 -0.00045
Cl22 -0.01635 0.00702 -0.00670
Cl23 0.00106 0.00064 0.00076
Cl24 -0.00393 0.01261 -0.00459
Cl25 0.00205 -0.00027 -0.00106
Cl26 -0.00132 -0.00073 0.00032
Cl27 -0.00031 0.00121 -0.00051
Cl28 0.00133 -0.00308 -0.00033
Nb1 0.00039 -0.00016 0.00035
Nb2 -0.00257 -0.00216 0.00189
Nb3 -0.05695 0.07749 0.01522
Nb4 0.00101 -0.00238 -0.00198
Nb5 -0.00364 0.00147 -0.00089
Ag1 -0.00211 -0.00166 0.00021
Ag2 0.00134 0.00020 0.00121
Ag3 0.00074 0.00176 -0.00121

Cl14 moved by 0.00404 0.01444 0.00003
Cl1 -0.00001 0.00056 0.00277
Cl2 -0.00178 0.00180 0.00102
Cl3 0.00225 0.00199 0.00083
Cl4 0.00054 0.00026 -0.00013
Cl5 0.00135 0.00136 -0.00047
Cl6 0.00074 -0.00124 0.00150
Cl7 -0.00077 0.00006 0.00063
Cl8 0.00162 -0.00056 0.00038
Cl9 0.00014 -0.00072 0.00072
Cl10 -0.00020 -0.00078 0.00038
Cl11 -0.00049 0.00065 0.00067
Cl12 0.00135 -0.00348 -0.00028
Cl13 -0.00220 -0.00349 0.00502
Cl14 0.06942 -0.16143 -0.02934
Cl15 0.00009 0.00426 0.00034
Cl16 -0.00175 0.00000 -0.00098
Cl17 -0.00053 0.00035 -0.00105
Cl18 0.00068 0.00173 -0.00100
Cl19 0.00102 0.00089 0.00044
Cl20 -0.00065 0.00097 -0.00013
Cl21 0.00567 0.01589 0.01108
Cl22 -0.00538 -0.00375 -0.00541
Cl23 0.00097 0.00062 0.00066
Cl24 -0.00186 0.01289 -0.00526
Cl25 0.00248 -0.00023 -0.00058
Cl26 -0.00127 -0.00074 0.00040
Cl27 -0.00029 0.00122 -0.00039
Cl28 -0.00148 0.00795 -0.00591
Nb1 -0.00005 -0.00022 -0.00031
Nb2 -0.00010 -0.00535 0.00127
Nb3 -0.06711 0.13330 0.02481
Nb4 0.00129 -0.00587 0.00068
Nb5 -0.00422 0.00129 -0.00178
Ag1 -0.00157 -0.00211 -0.00069
Ag2 0.00137 0.00034 0.00127
Ag3 0.00073 0.00159 -0.00118

Cl14 moved by -0.00404 -0.01444 -0.00003
Cl1 -0.00007 0.00078 0.00128
Cl2 0.00068 -0.00355 0.00072
Cl3 0.00119 0.00121 -0.00673
Cl4 0.00111 -0.00139 -0.00060
Cl5 0.00179 -0.00015 0.00071
Cl6 0.00190 -0.00118 0.00191
Cl7 -0.00198 -0.00042 0.00299
Cl8 0.00231 -0.00134 0.00139
Cl9 0.00039 -0.00054 -0.00113
Cl10 0.00046 -0.00199 0.00005
Cl11 -0.00136 0.00017 -0.00079
Cl12 0.00011 -0.00150 -0.00041
Cl13 0.00474 0.00349 -0.00695
Cl14 -0.06595 0.15961 0.02697
Cl15 0.00233 -0.00140 0.00032
Cl16 -0.00209 -0.00129 0.00055
Cl17 0.00114 -0.00222 0.00030
Cl18 -0.00275 -0.00249 0.00611
Cl19 -0.00273 -0.00068 -0.00174
Cl20 -0.00113 0.00204 -0.00027
Cl21 -0.00222 -0.01353 -0.00759
Cl22 0.00672 0.00356 0.00272
Cl23 0.00026 -0.00022 0.00105
Cl24 0.00061 -0.00819 0.00085
Cl25 0.00120 -0.00052 -0.00203
Cl26 -0.00143 -0.00072 0.00009
Cl27 -0.00025 0.00115 -0.00089
Cl28 -0.00035 -0.01265 0.00815
Nb1 0.00054 -0.00011 0.00297
Nb2 -0.00036 0.00752 -0.00635
Nb3 0.05687 -0.13139 -0.02429
Nb4 -0.00079 0.00522 -0.00825
Nb5 -0.00106 0.00078 0.00660
Ag1 -0.00174 -0.00006 0.00238
Ag2 0.00108 -0.00039 0.00106
Ag3 0.00082 0.00240 -0.00112

Cl14 moved by 0.00007 0.00007 0.01500
Cl1 -0.00006 0.00064 0.00232
Cl2 -0.00019 -0.00111 0.00039
Cl3 0.00252 0.00218 -0.00115
Cl4 0.00078 -0.00044 -0.00038
Cl5 0.00139 0.00059 0.00010
Cl6 0.00132 -0.00111 0.00158
Cl7 -0.00120 -0.00030 0.00148
Cl8 0.00205 -0.00093 0.00065
Cl9 0.00008 -0.00065 0.00040
Cl10 0.00000 -0.00119 0.00032
Cl11 -0.00080 0.00049 0.00016
Cl12 0.00068 -0.00250 -0.00047
Cl13 -0.00447 0.00626 0.00227
Cl14 0.01230 -0.03096 -0.03223
Cl15 0.00088 0.00225 0.00034
Cl16 -0.00192 -0.00054 -0.00035
Cl17 0.00099 -0.00113 0.00150
Cl18 -0.00095 -0.00041 0.00220
Cl19 -0.00088 0.00063 0.00243
Cl20 -0.00085 0.00139 -0.00017
Cl21 0.00343 0.00963 0.00365
Cl22 0.00432 -0.00412 -0.00368
Cl23 0.00039 -0.00002 0.00038
Cl24 -0.00194 0.00765 -0.00200
Cl25 0.00199 -0.00031 -0.00115
Cl26 -0.00126 -0.00069 0.00036
Cl27 -0.00038 0.00111 -0.00035
Cl28 0.00085 -0.01106 0.00284
Nb1 0.00031 -0.00011 0.00014
Nb2 -0.00242 0.00274 0.00092
Nb3 -0.01580 0.02252 0.01724
Nb4 0.00129 -0.00195 -0.00203
Nb5 -0.00283 0.00107 0.00227
Ag1 -0.00163 -0.00155 0.00022
Ag2 0.00123 0.00006 0.00103
Ag3 0.00077 0.00186 -0.00123

Cl14 moved by -0.00007 -0.00007 -0.01500
Cl1 -0.00002 0.00071 0.00171
Cl2 -0.00093 -0.00062 0.00136
Cl3 0.00090 0.00100 -0.00470
Cl4 0.00087 -0.00070 -0.00035
Cl5 0.00174 0.00063 0.00013
Cl6 0.00132 -0.00131 0.00182
Cl7 -0.00156 -0.00005 0.00215
Cl8 0.00190 -0.00096 0.00112
Cl9 0.00045 -0.00061 -0.00080
Cl10 0.00025 -0.00158 0.00011
Cl11 -0.00106 0.00033 -0.00029
Cl12 0.00078 -0.00249 -0.00022
Cl13 0.00682 -0.00599 -0.00413
Cl14 -0.01377 0.03568 0.03189
Cl15 0.00155 0.00060 0.00032
Cl16 -0.00192 -0.00075 -0.00009
Cl17 -0.00032 -0.00076 -0.00214
Cl18 -0.00109 -0.00033 0.00288
Cl19 -0.00083 -0.00046 -0.00396
Cl20 -0.00094 0.00163 -0.00023
Cl21 -0.00007 -0.00756 -0.00048
Cl22 -0.00296 0.00406 0.00112
Cl23 0.00084 0.00043 0.00134
Cl24 0.00068 -0.00314 -0.00233
Cl25 0.00168 -0.00045 -0.00146
Cl26 -0.00145 -0.00076 0.00013
Cl27 -0.00016 0.00126 -0.00093
Cl28 -0.00270 0.00634 -0.00046
Nb1 0.00019 -0.00022 0.00253
Nb2 0.00201 -0.00063 -0.00606
Nb3 0.01063 -0.02700 -0.01872
Nb4 -0.00078 0.00130 -0.00550
Nb5 -0.00238 0.00103 0.00254
Ag1 -0.00168 -0.00063 0.00147
Ag2 0.00121 -0.00012 0.00130
Ag3 0.00078 0.00213 -0.00106

Cl15 moved by 0.01500 0.00002 0.00005
Cl1 0.00052 0.00039 0.00086
Cl2 -0.00108 0.00001 0.00091
Cl3 0.00186 0.00160 -0.00320
Cl4 0.00085 -0.00056 -0.00073
Cl5 0.02145 -0.00341 0.00385
Cl6 -0.00054 0.00471 0.00370
Cl7 -0.00141 -0.00016 0.00135
Cl8 0.00180 -0.00105 0.00065
Cl9 0.00540 -0.00267 0.00104
Cl10 0.00046 -0.00169 0.00125
Cl11 -0.00114 0.00030 -0.00026
Cl12 0.00107 -0.00298 -0.00057
Cl13 0.00116 -0.00031 -0.00115
Cl14 0.00001 0.00070 -0.00084
Cl15 -0.07304 0.03888 0.01383
Cl16 0.00530 -0.00600 -0.01308
Cl17 0.00733 -0.00972 -0.00434
Cl18 -0.00447 -0.00205 0.00517
Cl19 -0.00111 0.00001 -0.00086
Cl20 -0.00019 0.00051 -0.00008
Cl21 0.00064 -0.00021 0.00062
Cl22 0.00023 -0.00035 -0.00163
Cl23 -0.00068 -0.00050 -0.00147
Cl24 -0.00017 0.00233 -0.00151
Cl25 0.00352 -0.00042 -0.00012
Cl26 -0.00091 -0.00062 0.00057
Cl27 -0.00026 0.00083 0.00003
Cl28 -0.00097 -0.00259 0.00114
Nb1 -0.00156 0.00119 -0.00149
Nb2 0.00184 0.00064 -0.00102
Nb3 -0.00178 0.00106 0.00102
Nb4 0.03162 -0.04065 -0.00192
Nb5 -0.00287 0.00146 0.00390
Ag1 0.00570 0.01908 -0.00642
Ag2 0.00184 0.00083 0.00200
Ag3 -0.00040 0.00140 -0.00115

Cl15 moved by -0.01500 -0.00002 -0.00005
Cl1 -0.00060 0.00095 0.00319
Cl2 -0.00003 -0.00173 0.00084
Cl3 0.00159 0.00161 -0.00258
Cl4 0.00080 -0.00058 0.00000
Cl5 -0.01854 0.00499 -0.00384
Cl6 0.00316 -0.00716 -0.00030
Cl7 -0.00134 -0.00020 0.00227
Cl8 0.00214 -0.00085 0.00111
Cl9 -0.00479 0.00132 -0.00139
Cl10 -0.00020 -0.00109 -0.00083
Cl11 -0.00071 0.00052 0.00015
Cl12 0.00039 -0.00201 -0.00012
Cl13 0.00135 0.00042 -0.00080
Cl14 -0.00107 0.00332 -0.00018
Cl15 0.07598 -0.03775 -0.01344
Cl16 -0.00918 0.00480 0.01286
Cl17 -0.00678 0.00780 0.00360
Cl18 0.00249 0.00125 -0.00008
Cl19 -0.00061 0.00019 -0.00048
Cl20 -0.00160 0.00250 -0.00032
Cl21 0.00268 0.00219 0.00259
Cl22 0.00110 0.00028 -0.00099
Cl23 0.00188 0.00091 0.00319
Cl24 -0.00114 0.00234 -0.00290
Cl25 0.00013 -0.00034 -0.00251
Cl26 -0.00180 -0.00083 -0.00008
Cl27 -0.00028 0.00154 -0.00132
Cl28 -0.00085 -0.00227 0.00124
Nb1 0.00209 -0.00148 0.00418
Nb2 -0.00226 0.00147 -0.00404
Nb3 -0.00383 -0.00474 -0.00183
Nb4 -0.03147 0.04193 -0.00553
Nb5 -0.00236 0.00065 0.00090
Ag1 -0.00890 -0.02164 0.00824
Ag2 0.00061 -0.00088 0.00033
Ag3 0.00196 0.00259 -0.00116

Cl15 moved by 0.00404 0.01444 0.00003
Cl1 -0.00005 0.00091 0.00324
Cl2 0.00020 -0.00218 0.00072
Cl3 0.00164 0.00165 -0.00245
Cl4 0.00091 -0.00068 -0.00001
Cl5 -0.00166 -0.00275 -0.00273
Cl6 0.00604 0.01695 0.01370
Cl7 -0.00145 -0.00015 0.00251
Cl8 0.00216 -0.00098 0.00139
Cl9 0.00417 0.00359 -0.00645
Cl10 -0.00037 -0.00179 -0.00117
Cl11 -0.00062 0.00062 0.00057
Cl12 0.00031 -0.00176 -0.00012
Cl13 0.00204 0.00029 -0.00252
Cl14 -0.00126 0.00472 0.00018
Cl15 0.02004 -0.12801 0.00825
Cl16 -0.00598 -0.00335 0.00601
Cl17 -0.00280 0.01329 0.00528
Cl18 -0.00352 0.01445 -0.00888
Cl19 -0.00045 0.00024 -0.00032
Cl20 -0.00233 0.00511 0.00011
Cl21 0.00258 0.00734 0.00681
Cl22 0.00172 0.00103 -0.00061
Cl23 0.00146 0.00057 0.00286
Cl24 -0.00038 0.00405 0.00096
Cl25 0.00150 0.00280 -0.00362
Cl26 -0.00203 -0.00061 -0.00038
Cl27 0.00022 0.00171 -0.00177
Cl28 -0.00082 -0.00215 0.00130
Nb1 0.00177 -0.00478 0.00843
Nb2 -0.00157 0.00279 -0.00527
Nb3 -0.00702 -0.00990 -0.00201
Nb4 -0.02595 0.05152 -0.01007
Nb5 -0.00276 0.00035 0.00036
Ag1 0.01218 0.02285 -0.01068
Ag2 0.00147 -0.00108 -0.00102
Ag3 0.00062 0.00334 -0.00255

Cl15 moved by -0.00404 -0.01444 -0.00003
Cl1 -0.00003 0.00042 0.00080
Cl2 -0.00131 0.00047 0.00103
Cl3 0.00181 0.00157 -0.00334
Cl4 0.00074 -0.00046 -0.00072
Cl5 0.00479 0.00387 0.00288
Cl6 -0.00328 -0.01885 -0.00992
Cl7 -0.00129 -0.00021 0.00112
Cl8 0.00178 -0.00090 0.00037
Cl9 -0.00373 -0.00488 0.00610
Cl10 0.00062 -0.00095 0.00158
Cl11 -0.00124 0.00020 -0.00069
Cl12 0.00116 -0.00324 -0.00057
Cl13 0.00046 -0.00017 0.00061
Cl14 0.00020 -0.00072 -0.00121
Cl15 -0.01388 0.13029 -0.00873
Cl16 0.00220 0.00195 -0.00651
Cl17 0.00352 -0.01501 -0.00599
Cl18 0.00140 -0.01482 0.01360
Cl19 -0.00127 -0.00004 -0.00101
Cl20 0.00055 -0.00207 -0.00051
Cl21 0.00078 -0.00548 -0.00370
Cl22 -0.00039 -0.00110 -0.00202
Cl23 -0.00021 -0.00013 -0.00109
Cl24 -0.00093 0.00061 -0.00543
Cl25 0.00217 -0.00363 0.00107
Cl26 -0.00067 -0.00084 0.00088
Cl27 -0.00076 0.00067 0.00049
Cl28 -0.00099 -0.00269 0.00107
Nb1 -0.00124 0.00441 -0.00577
Nb2 0.00108 -0.00074 0.00019
Nb3 0.00144 0.00627 0.00121
Nb4 0.02399 -0.04957 0.00276
Nb5 -0.00247 0.00178 0.00447
Ag1 -0.01691 -0.02766 0.01342
Ag2 0.00099 0.00104 0.00334
Ag3 0.00093 0.00067 0.00026

Cl15 moved by 0.00007 0.00007 0.01500
Cl1 -0.00043 0.00093 0.00313
Cl2 -0.00059 -0.00094 0.00075
Cl3 0.00138 0.00141 -0.00216
Cl4 0.00075 -0.00038 0.00014
Cl5 0.00469 -0.00261 -0.00159
Cl6 0.00219 0.00687 0.00264
Cl7 -0.00158 -0.00030 0.00264
Cl8 0.00226 -0.00075 0.00130
Cl9 0.00008 -0.00153 -0.00038
Cl10 0.00145 -0.00278 0.00281
Cl11 -0.00075 0.00046 0.00019
Cl12 0.00053 -0.00226 -0.00009
Cl13 0.00132 0.00018 -0.00084
Cl14 -0.00048 0.00200 -0.00051
Cl15 0.01468 0.00609 -0.03494
Cl16 -0.01326 0.00726 0.00995
Cl17 0.00147 -0.00309 0.00232
Cl18 0.00099 -0.01114 0.00536
Cl19 -0.00058 0.00021 -0.00042
Cl20 -0.00085 0.00151 -0.00008
Cl21 0.00155 0.00171 0.00203
Cl22 0.00071 0.00004 -0.00120
Cl23 0.00043 0.00121 0.00653
Cl24 -0.00038 0.00272 -0.00126
Cl25 0.00210 -0.00156 -0.00092
Cl26 -0.00124 -0.00071 0.00014
Cl27 -0.00036 0.00091 -0.00049
Cl28 -0.00101 -0.00248 0.00129
Nb1 -0.00049 0.00111 0.00186
Nb2 -0.00098 0.00090 -0.00469
Nb3 -0.00286 -0.00212 -0.00077
Nb4 -0.00378 0.00654 0.00490
Nb5 -0.00221 0.00087 0.00011
Ag1 -0.00748 -0.01149 0.00309
Ag2 0.00115 -0.00051 0.00092
Ag3 0.00160 0.00171 -0.00176

Cl15 moved by -0.00007 -0.00007 -0.01500
Cl1 0.00035 0.00041 0.00092
Cl2 -0.00053 -0.00076 0.00100
Cl3 0.00207 0.00180 -0.00362
Cl4 0.00090 -0.00075 -0.00087
Cl5 -0.00153 0.00385 0.00188
Cl6 0.00045 -0.00926 0.00070
Cl7 -0.00117 -0.00005 0.00096
Cl8 0.00168 -0.00114 0.00046
Cl9 0.00043 0.00027 -0.00003
Cl10 -0.00115 -0.00004 -0.00223
Cl11 -0.00111 0.00036 -0.00031
Cl12 0.00093 -0.00274 -0.00060
Cl13 0.00119 -0.00006 -0.00111
Cl14 -0.00057 0.00199 -0.00053
Cl15 -0.01252 -0.00286 0.03591
Cl16 0.00914 -0.00838 -0.01019
Cl17 -0.00077 0.00103 -0.00313
Cl18 -0.00302 0.01062 -0.00031
Cl19 -0.00114 -0.00001 -0.00091
Cl20 -0.00092 0.00148 -0.00033
Cl21 0.00177 0.00025 0.00118
Cl22 0.00062 -0.00011 -0.00142
Cl23 0.00083 -0.00086 -0.00510
Cl24 -0.00093 0.00194 -0.00316
Cl25 0.00159 0.00079 -0.00167
Cl26 -0.00146 -0.00074 0.00035
Cl27 -0.00018 0.00146 -0.00079
Cl28 -0.00081 -0.00237 0.00109
Nb1 0.00096 -0.00140 0.00079
Nb2 0.00056 0.00118 -0.00035
Nb3 -0.00276 -0.00151 -0.00003
Nb4 0.00461 -0.00769 -0.01252
Nb5 -0.00301 0.00124 0.00471
Ag1 0.00419 0.00933 -0.00160
Ag2 0.00130 0.00047 0.00143
Ag3 -0.00002 0.00228 -0.00053

Cl16 moved by 0.01500 0.00002 0.00005
Cl1 0.00055 -0.00248 -0.00088
Cl2 -0.00064 -0.00070 0.00090
Cl3 0.00248 0.00168 -0.00361
Cl4 0.00172 -0.00228 -0.00441
Cl5 0.00052 -0.00006 0.00717
Cl6 0.02192 0.00767 -0.00129
Cl7 -0.00119 -0.00008 0.00129
Cl8 0.00173 -0.00107 0.00066
Cl9 0.00057 0.00070 0.00049
Cl10 0.00429 -0.00021 0.00046
Cl11 0.00061 0.00189 0.00350
Cl12 0.00139 -0.00285 -0.00080
Cl13 0.00141 0.00014 -0.00125
Cl14 -0.00061 0.00220 -0.00052
Cl15 0.00848 -0.00486 -0.01095
Cl16 -0.06795 -0.00457 0.02980
Cl17 -0.00195 -0.00245 0.00131
Cl18 0.00450 0.00093 -0.00014
Cl19 -0.00091 -0.00003 -0.00073
Cl20 -0.00113 0.00198 0.00008
Cl21 0.00164 0.00095 0.00150
Cl22 0.00051 -0.00009 -0.00145
Cl23 -0.00002 -0.00003 0.00018
Cl24 -0.00060 0.00243 -0.00247
Cl25 0.00230 0.00002 -0.00074
Cl26 -0.00060 0.00004 0.00059
Cl27 -0.00028 0.00144 -0.00076
Cl28 -0.00086 -0.00231 0.00099
Nb1 0.00036 -0.00287 0.00013
Nb2 0.00055 0.00101 -0.00100
Nb3 -0.00274 -0.00216 0.00036
Nb4 0.00620 0.00170 -0.01606
Nb5 -0.00650 0.00202 0.00471
Ag1 -0.00109 -0.00043 0.00028
Ag2 0.00230 0.00188 0.00164
Ag3 0.02304 0.00084 -0.00895

Cl16 moved by -0.01500 -0.00002 -0.00005
Cl1 -0.00062 0.00387 0.00497
Cl2 -0.00047 -0.00101 0.00084
Cl3 0.00096 0.00153 -0.00216
Cl4 -0.00008 0.00117 0.00373
Cl5 0.00262 0.00128 -0.00700
Cl6 -0.01904 -0.00969 0.00442
Cl7 -0.00155 -0.00028 0.00233
Cl8 0.00221 -0.00083 0.00111
Cl9 -0.00004 -0.00198 -0.00089
Cl10 -0.00400 -0.00274 0.00005
Cl11 -0.00244 -0.00110 -0.00362
Cl12 0.00006 -0.00215 0.00011
Cl13 0.00111 -0.00003 -0.00071
Cl14 -0.00044 0.00180 -0.00052
Cl15 -0.00598 0.00761 0.01138
Cl16 0.06593 0.00287 -0.03079
Cl17 0.00258 0.00050 -0.00201
Cl18 -0.00651 -0.00172 0.00535
Cl19 -0.00081 0.00023 -0.00061
Cl20 -0.00065 0.00102 -0.00048
Cl21 0.00169 0.00103 0.00171
Cl22 0.00082 0.00001 -0.00118
Cl23 0.00125 0.00044 0.00154
Cl24 -0.00070 0.00224 -0.00193
Cl25 0.00138 -0.00078 -0.00187
Cl26 -0.00210 -0.00149 -0.00012
Cl27 -0.00025 0.00093 -0.00052
Cl28 -0.00096 -0.00254 0.00139
Nb1 0.00012 0.00258 0.00254
Nb2 -0.00100 0.00107 -0.00406
Nb3 -0.00289 -0.00149 -0.00114
Nb4 -0.00591 -0.00226 0.00845
Nb5 0.00134 0.00010 0.00008
Ag1 -0.00223 -0.00174 0.00141
Ag2 0.00012 -0.00191 0.00069
Ag3 -0.02349 0.00344 0.00752

Cl16 moved by 0.00404 0.01444 0.00003
Cl1 -0.00255 0.00202 0.00416
Cl2 -0.00043 -0.00102 0.00083
Cl3 0.00211 0.00170 -0.00338
Cl4 0.00172 -0.00249 -0.00246
Cl5 0.00038 -0.00277 0.00302
Cl6 0.01785 0.00402 -0.00298
Cl7 -0.00109 -0.00006 0.00132
Cl8 0.00177 -0.00101 0.00071
Cl9 0.00171 0.00254 0.00018
Cl10 -0.00109 0.00298 -0.00045
Cl11 0.00111 0.00063 0.00312
Cl12 0.00078 -0.00259 -0.00025
Cl13 0.00145 0.00022 -0.00133
Cl14 -0.00088 0.00279 -0.00041
Cl15 -0.00209 -0.00140 0.00493
Cl16 -0.02382 -0.04896 0.03666
Cl17 -0.00090 0.01089 -0.01141
Cl18 0.00338 0.00446 -0.00170
Cl19 -0.00093 -0.00014 -0.00064
Cl20 -0.00208 0.00266 0.00051
Cl21 0.00184 0.00125 0.00165
Cl22 0.00070 0.00013 -0.00134
Cl23 0.00045 0.00025 0.00066
Cl24 -0.00069 0.00274 -0.00250
Cl25 0.00277 0.00060 -0.00070
Cl26 -0.00018 0.00170 -0.00020
Cl27 0.00011 0.00179 -0.00126
Cl28 -0.00081 -0.00206 0.00086
Nb1 0.00023 -0.00649 0.00107
Nb2 -0.00026 0.00095 -0.00118
Nb3 -0.00292 -0.00365 0.00030
Nb4 0.00489 0.01787 -0.03198
Nb5 -0.00424 0.00327 0.00258
Ag1 -0.00110 -0.00173 -0.00020
Ag2 0.00349 0.00695 0.00315
Ag3 -0.00072 0.00192 -0.00131

Cl16 moved by -0.00404 -0.01444 -0.00003
Cl1 0.00240 -0.00066 -0.00008
Cl2 -0.00069 -0.00069 0.00092
Cl3 0.00134 0.00151 -0.00239
Cl4 -0.00007 0.00136 0.00172
Cl5 0.00275 0.00401 -0.00274
Cl6 -0.01488 -0.00638 0.00625
Cl7 -0.00166 -0.00029 0.00230
Cl8 0.00217 -0.00088 0.00106
Cl9 -0.00127 -0.00395 -0.00060
Cl10 0.00137 -0.00580 0.00089
Cl11 -0.00293 0.00019 -0.00318
Cl12 0.00068 -0.00241 -0.00044
Cl13 0.00106 -0.00011 -0.00063
Cl14 -0.00018 0.00121 -0.00062
Cl15 0.00447 0.00434 -0.00419
Cl16 0.01944 0.04716 -0.03622
Cl17 0.00147 -0.01248 0.01035
Cl18 -0.00542 -0.00513 0.00686
Cl19 -0.00080 0.00034 -0.00070
Cl20 0.00031 0.00029 -0.00091
Cl21 0.00149 0.00073 0.00155
Cl22 0.00063 -0.00020 -0.00128
Cl23 0.00079 0.00016 0.00107
Cl24 -0.00061 0.00194 -0.00190
Cl25 0.00089 -0.00137 -0.00191
Cl26 -0.00256 -0.00324 0.00073
Cl27 -0.00066 0.00057 -0.00001
Cl28 -0.00101 -0.00279 0.00151
Nb1 0.00026 0.00626 0.00157
Nb2 -0.00019 0.00112 -0.00390
Nb3 -0.00270 -0.00001 -0.00108
Nb4 -0.00421 -0.01870 0.02354
Nb5 -0.00099 -0.00116 0.00222
Ag1 -0.00222 -0.00046 0.00190
Ag2 -0.00090 -0.00656 -0.00062
Ag3 0.00244 0.00207 -0.00103

Cl16 moved by 0.00007 0.00007 0.01500
Cl1 -0.00300 0.00422 0.00627
Cl2 -0.00105 0.00005 0.00123
Cl3 0.00004 0.00098 0.00062
Cl4 -0.00051 0.00179 0.00578
Cl5 0.00753 0.00066 0.01683
Cl6 -0.00977 -0.00654 -0.00483
Cl7 -0.00231 -0.00037 0.00374
Cl8 0.00281 -0.00043 0.00162
Cl9 0.00123 0.00025 -0.00232
Cl10 0.00158 -0.00630 0.00005
Cl11 0.00351 0.00134 0.00388
Cl12 -0.00039 -0.00107 0.00076
Cl13 0.00111 -0.00016 -0.00057
Cl14 -0.00013 0.00111 -0.00064
Cl15 -0.01164 0.01141 0.01030
Cl16 0.02754 0.02754 -0.10434
Cl17 0.00152 -0.01374 0.00057
Cl18 -0.01068 -0.00512 0.01783
Cl19 0.00063 0.00077 0.00034
Cl20 -0.00121 -0.00077 -0.00060
Cl21 0.00172 0.00099 0.00189
Cl22 0.00106 -0.00003 -0.00098
Cl23 0.00209 0.00069 0.00231
Cl24 -0.00086 0.00207 -0.00141
Cl25 0.00034 -0.00152 -0.00296
Cl26 -0.00301 -0.00329 -0.00012
Cl27 -0.00048 0.00080 -0.00059
Cl28 -0.00123 -0.00259 0.00192
Nb1 0.00088 0.00590 0.00680
Nb2 -0.00098 -0.00037 -0.00799
Nb3 -0.00331 -0.00038 -0.00210
Nb4 0.00289 -0.01277 0.04880
Nb5 -0.00095 -0.00268 -0.00675
Ag1 -0.00246 -0.00195 0.00273
Ag2 0.00066 -0.00112 0.00219
Ag3 -0.00317 0.00062 -0.00026

Cl16 moved by -0.00007 -0.00007 -0.01500
Cl1 0.00290 -0.00286 -0.00225
Cl2 -0.00005 -0.00178 0.00051
Cl3 0.00342 0.00224 -0.00642
Cl4 0.00211 -0.00290 -0.00640
Cl5 -0.00469 0.00055 -0.01722
Cl6 0.01247 0.00408 0.00842
Cl7 -0.00043 0.00002 -0.00013
Cl8 0.00112 -0.00147 0.00014
Cl9 -0.00068 -0.00146 0.00190
Cl10 -0.00133 0.00355 0.00036
Cl11 -0.00530 -0.00049 -0.00392
Cl12 0.00184 -0.00392 -0.00145
Cl13 0.00139 0.00028 -0.00136
Cl14 -0.00093 0.00291 -0.00039
Cl15 0.01438 -0.00879 -0.00983
Cl16 -0.03301 -0.03096 0.10899
Cl17 -0.00090 0.01204 -0.00123
Cl18 0.00881 0.00444 -0.01313
Cl19 -0.00235 -0.00056 -0.00168
Cl20 -0.00057 0.00378 0.00019
Cl21 0.00162 0.00099 0.00131
Cl22 0.00028 -0.00003 -0.00164
Cl23 -0.00087 -0.00029 -0.00060
Cl24 -0.00044 0.00260 -0.00299
Cl25 0.00335 0.00077 0.00036
Cl26 0.00029 0.00179 0.00061
Cl27 -0.00005 0.00159 -0.00071
Cl28 -0.00059 -0.00226 0.00046
Nb1 -0.00039 -0.00629 -0.00406
Nb2 0.00054 0.00249 0.00297
Nb3 -0.00231 -0.00330 0.00128
Nb4 -0.00080 0.01415 -0.06071
Nb5 -0.00427 0.00476 0.01162
Ag1 -0.00082 -0.00025 -0.00108
Ag2 0.00181 0.00114 0.00013
Ag3 0.00447 0.00344 -0.00204

Cl17 moved by 0.01500 0.00002 0.00005
Cl1 0.00100 0.00149 0.00062
Cl2 -0.00037 -0.00122 0.00080
Cl3 0.00196 0.00182 -0.00316
Cl4 0.00071 -0.00017 -0.00019
Cl5 -0.00135 0.00625 0.00196
Cl6 0.02573 -0.00807 0.00952
Cl7 -0.00141 -0.00022 0.00177
Cl8 0.00184 -0.00115 0.00083
Cl9 0.00016 -0.00120 0.00026
Cl10 0.00056 -0.00282 0.00036
Cl11 -0.00077 0.00062 0.00048
Cl12 0.00071 -0.00236 -0.00043
Cl13 0.00208 0.00010 -0.00043
Cl14 0.00021 0.00094 0.00015
Cl15 0.00826 -0.00372 0.00145
Cl16 -0.00419 -0.00122 0.00096
Cl17 -0.06369 0.06498 0.00991
Cl18 0.00369 -0.00455 -0.00596
Cl19 -0.00074 0.00019 -0.00063
Cl20 -0.00007 0.00181 0.00014
Cl21 0.00210 0.00079 0.00191
Cl22 0.00115 0.00008 -0.00102
Cl23 0.00013 -0.00011 0.00052
Cl24 -0.00050 0.00177 -0.00193
Cl25 0.00109 -0.00249 -0.00240
Cl26 -0.00151 -0.00104 0.00018
Cl27 -0.00031 0.00093 -0.00060
Cl28 -0.00096 -0.00305 0.00162
Nb1 0.00094 0.00317 0.00184
Nb2 0.00027 0.00235 -0.00224
Nb3 -0.00384 -0.00050 -0.00203
Nb4 0.02884 -0.05443 -0.02119
Nb5 -0.00320 -0.00029 0.00310
Ag1 -0.00150 -0.00001 0.00076
Ag2 0.00308 -0.00055 0.00563
Ag3 -0.00011 0.00183 -0.00254

Cl17 moved by -0.01500 -0.00002 -0.00005
Cl1 -0.00107 -0.00016 0.00343
Cl2 -0.00074 -0.00049 0.00095
Cl3 0.00149 0.00139 -0.00262
Cl4 0.00094 -0.00097 -0.00054
Cl5 0.00449 -0.00504 -0.00176
Cl6 -0.02275 0.00528 -0.00585
Cl7 -0.00133 -0.00014 0.00185
Cl8 0.00210 -0.00074 0.00094
Cl9 0.00037 -0.00005 -0.00067
Cl10 -0.00030 0.00006 0.00007
Cl11 -0.00109 0.00020 -0.00059
Cl12 0.00075 -0.00264 -0.00026
Cl13 0.00045 0.00005 -0.00154
Cl14 -0.00128 0.00309 -0.00118
Cl15 -0.00582 0.00673 -0.00079
Cl16 0.00034 0.00002 -0.00146
Cl17 0.06405 -0.06507 -0.01039
Cl18 -0.00568 0.00376 0.01089
Cl19 -0.00099 0.00001 -0.00071
Cl20 -0.00169 0.00121 -0.00053
Cl21 0.00123 0.00119 0.00130
Cl22 0.00017 -0.00014 -0.00160
Cl23 0.00110 0.00052 0.00120
Cl24 -0.00079 0.00291 -0.00248
Cl25 0.00260 0.00174 -0.00020
Cl26 -0.00119 -0.00041 0.00031
Cl27 -0.00023 0.00144 -0.00069
Cl28 -0.00086 -0.00180 0.00075
Nb1 -0.00048 -0.00350 0.00082
Nb2 -0.00072 -0.00027 -0.00282
Nb3 -0.00176 -0.00318 0.00121
Nb4 -0.02848 0.05213 0.01335
Nb5 -0.00202 0.00241 0.00170
Ag1 -0.00181 -0.00219 0.00093
Ag2 -0.00065 0.00049 -0.00324
Ag3 0.00165 0.00217 0.00022

Cl17 moved by 0.00404 0.01444 0.00003
Cl1 -0.00159 -0.00058 0.00396
Cl2 -0.00090 -0.00014 0.00101
Cl3 0.00132 0.00119 -0.00225
Cl4 0.00113 -0.00141 -0.00071
Cl5 0.00518 0.01499 0.00801
Cl6 -0.00195 -0.00593 -0.00138
Cl7 -0.00147 -0.00010 0.00218
Cl8 0.00231 -0.00056 0.00111
Cl9 0.00077 0.00067 -0.00200
Cl10 -0.00065 0.00095 0.00009
Cl11 -0.00164 0.00055 -0.00067
Cl12 0.00076 -0.00265 -0.00019
Cl13 0.00297 0.00131 -0.00367
Cl14 -0.00108 0.00319 -0.00051
Cl15 -0.00534 0.01643 -0.00137
Cl16 -0.00388 0.01116 -0.01222
Cl17 0.04442 -0.12864 -0.02115
Cl18 -0.00529 -0.00307 0.00769
Cl19 -0.00090 -0.00002 -0.00054
Cl20 -0.00087 0.00632 0.00114
Cl21 0.00153 0.00238 0.00127
Cl22 -0.00001 0.00003 -0.00182
Cl23 0.00139 0.00067 0.00143
Cl24 -0.00121 0.00379 -0.00217
Cl25 0.00199 0.00428 0.00081
Cl26 -0.00082 0.00053 0.00064
Cl27 -0.00016 0.00162 -0.00080
Cl28 -0.00086 -0.00125 0.00056
Nb1 0.00019 -0.00879 0.00118
Nb2 -0.00067 -0.00117 -0.00405
Nb3 -0.00268 -0.00551 0.00370
Nb4 -0.02786 0.08602 0.02331
Nb5 -0.00197 0.00341 0.00031
Ag1 -0.00185 -0.00395 0.00098
Ag2 -0.00045 0.00099 -0.00332
Ag3 0.00016 0.00329 -0.00055

Cl17 moved by -0.00404 -0.01444 -0.00003
Cl1 0.00153 0.00192 0.00004
Cl2 -0.00021 -0.00157 0.00073
Cl3 0.00214 0.00203 -0.00354
Cl4 0.00052 0.00028 -0.00002
Cl5 -0.00219 -0.01420 -0.00808
Cl6 0.00448 0.00363 0.00478
Cl7 -0.00127 -0.00025 0.00144
Cl8 0.00164 -0.00133 0.00065
Cl9 -0.00025 -0.00193 0.00160
Cl10 0.00090 -0.00368 0.00035
Cl11 -0.00022 0.00026 0.00054
Cl12 0.00070 -0.00236 -0.00050
Cl13 -0.00040 -0.00116 0.00167
Cl14 0.00005 0.00077 -0.00051
Cl15 0.00776 -0.01379 0.00207
Cl16 0.00013 -0.01267 0.01204
Cl17 -0.04691 0.13151 0.02178
Cl18 0.00325 0.00244 -0.00259
Cl19 -0.00083 0.00022 -0.00081
Cl20 -0.00089 -0.00328 -0.00152
Cl21 0.00178 -0.00037 0.00189
Cl22 0.00132 -0.00010 -0.00081
Cl23 -0.00015 -0.00026 0.00029
Cl24 -0.00009 0.00088 -0.00225
Cl25 0.00168 -0.00492 -0.00333
Cl26 -0.00188 -0.00197 -0.00014
Cl27 -0.00038 0.00075 -0.00048
Cl28 -0.00095 -0.00359 0.00180
Nb1 0.00029 0.00840 0.00145
Nb2 0.00021 0.00324 -0.00099
Nb3 -0.00296 0.00191 -0.00443
Nb4 0.03162 -0.09097 -0.03229
Nb5 -0.00326 -0.00129 0.00454
Ag1 -0.00145 0.00178 0.00070
Ag2 0.00290 -0.00100 0.00564
Ag3 0.00140 0.00067 -0.00171

Cl17 moved by 0.00007 0.00007 0.01500
Cl1 -0.00392 -0.00024 0.00774
Cl2 -0.00072 -0.00061 0.00084
Cl3 0.00100 0.00109 -0.00170
Cl4 0.00093 -0.00081 -0.00017
Cl5 0.00284 0.00973 0.00135
Cl6 0.00638 -0.00618 -0.00233
Cl7 -0.00165 -0.00023 0.00244
Cl8 0.00231 -0.00072 0.00116
Cl9 0.00048 -0.00015 -0.00138
Cl10 0.00023 -0.00102 0.00022
Cl11 -0.00153 0.00098 -0.00053
Cl12 0.00052 -0.00221 0.00000
Cl13 0.00118 0.00006 -0.00131
Cl14 0.00041 0.00104 0.00125
Cl15 -0.00283 0.00852 0.00300
Cl16 -0.00025 -0.01244 0.00065
Cl17 0.01062 -0.02651 -0.03748
Cl18 -0.00977 0.00686 0.00973
Cl19 -0.00049 0.00020 -0.00030
Cl20 0.00004 0.00522 0.00089
Cl21 0.00157 0.00100 0.00177
Cl22 0.00076 -0.00002 -0.00139
Cl23 0.00128 0.00047 0.00145
Cl24 -0.00082 0.00259 -0.00194
Cl25 0.00122 0.00149 -0.00083
Cl26 -0.00139 -0.00033 0.00033
Cl27 -0.00039 0.00120 -0.00058
Cl28 -0.00101 -0.00230 0.00126
Nb1 0.00123 -0.00281 0.00197
Nb2 -0.00073 0.00033 -0.00449
Nb3 -0.00280 -0.00177 0.00115
Nb4 -0.00457 0.01468 0.01423
Nb5 -0.00176 0.00226 -0.00140
Ag1 -0.00199 -0.00184 0.00160
Ag2 0.00237 -0.00002 0.00441
Ag3 0.00125 0.00250 -0.00161

Cl17 moved by -0.00007 -0.00007 -0.01500
Cl1 0.00368 0.00155 -0.00346
Cl2 -0.00039 -0.00110 0.00090
Cl3 0.00243 0.00211 -0.00406
Cl4 0.00072 -0.00034 -0.00057
Cl5 0.00024 -0.00859 -0.00109
Cl6 -0.00380 0.00374 0.00560
Cl7 -0.00110 -0.00013 0.00118
Cl8 0.00164 -0.00118 0.00061
Cl9 0.00005 -0.00109 0.00096
Cl10 0.00001 -0.00172 0.00021
Cl11 -0.00037 -0.00014 0.00038
Cl12 0.00094 -0.00279 -0.00068
Cl13 0.00135 0.00005 -0.00064
Cl14 -0.00150 0.00298 -0.00239
Cl15 0.00516 -0.00551 -0.00242
Cl16 -0.00356 0.01097 -0.00113
Cl17 -0.01004 0.02460 0.03618
Cl18 0.00802 -0.00777 -0.00485
Cl19 -0.00123 0.00000 -0.00103
Cl20 -0.00178 -0.00209 -0.00127
Cl21 0.00176 0.00099 0.00143
Cl22 0.00057 -0.00005 -0.00123
Cl23 -0.00005 -0.00006 0.00027
Cl24 -0.00048 0.00209 -0.00246
Cl25 0.00245 -0.00223 -0.00178
Cl26 -0.00132 -0.00111 0.00016
Cl27 -0.00015 0.00118 -0.00071
Cl28 -0.00081 -0.00255 0.00111
Nb1 -0.00070 0.00240 0.00071
Nb2 0.00029 0.00175 -0.00058
Nb3 -0.00285 -0.00186 -0.00196
Nb4 0.00504 -0.01509 -0.02112
Nb5 -0.00343 -0.00009 0.00615
Ag1 -0.00133 -0.00036 0.00009
Ag2 0.00023 -0.00008 -0.00180
Ag3 0.00031 0.00149 -0.00068

Cl18 moved by 0.01500 0.00002 0.00005
Cl1 0.00075 0.00076 0.00031
Cl2 0.00062 -0.00087 0.00139
Cl3 0.00271 0.00213 -0.00533
Cl4 0.00107 -0.00113 -0.00126
Cl5 0.01480 0.00941 -0.00496
Cl6 0.00061 -0.00151 0.00985
Cl7 -0.00108 -0.00008 0.00126
Cl8 0.00168 -0.00118 0.00068
Cl9 0.00016 -0.00029 -0.00031
Cl10 0.00005 -0.00091 0.00017
Cl11 -0.00121 0.00022 -0.00033
Cl12 0.00087 -0.00265 -0.00069
Cl13 0.00159 0.00085 -0.00061
Cl14 0.00130 0.00330 -0.00048
Cl15 -0.00228 -0.00012 0.00232
Cl16 0.00358 0.00240 -0.01001
Cl17 0.00499 -0.00662 -0.00916
Cl18 -0.06014 -0.02641 0.07047
Cl19 -0.00131 -0.00008 -0.00109
Cl20 -0.00091 0.00169 -0.00029
Cl21 0.00238 0.00145 0.00220
Cl22 0.00156 0.00055 -0.00082
Cl23 0.00018 -0.00039 0.00025
Cl24 -0.00080 0.00272 -0.00209
Cl25 0.00201 -0.00035 -0.00114
Cl26 -0.00130 -0.00060 0.00022
Cl27 -0.00005 0.00149 -0.00114
Cl28 -0.00084 -0.00234 0.00113
Nb1 0.00007 -0.00124 0.00203
Nb2 0.00015 0.00219 -0.00118
Nb3 -0.00383 -0.00423 -0.00203
Nb4 0.03598 0.01886 -0.05774
Nb5 -0.00335 0.00124 0.00671
Ag1 -0.00142 -0.00125 0.00025
Ag2 0.00182 0.00045 0.00187
Ag3 -0.00042 0.00258 -0.00047

Cl18 moved by -0.01500 -0.00002 -0.00005
Cl1 -0.00083 0.00058 0.00373
Cl2 -0.00176 -0.00084 0.00034
Cl3 0.00075 0.00109 -0.00048
Cl4 0.00058 -0.00001 0.00052
Cl5 -0.01195 -0.00846 0.00539
Cl6 0.00198 -0.00092 -0.00644
Cl7 -0.00167 -0.00027 0.00235
Cl8 0.00226 -0.00071 0.00108
Cl9 0.00037 -0.00097 -0.00009
Cl10 0.00020 -0.00184 0.00026
Cl11 -0.00065 0.00060 0.00020
Cl12 0.00059 -0.00235 0.00000
Cl13 0.00093 -0.00072 -0.00135
Cl14 -0.00236 0.00079 -0.00059
Cl15 0.00468 0.00308 -0.00172
Cl16 -0.00748 -0.00367 0.00948
Cl17 -0.00438 0.00481 0.00855
Cl18 0.05822 0.02629 -0.06707
Cl19 -0.00041 0.00028 -0.00025
Cl20 -0.00088 0.00133 -0.00011
Cl21 0.00096 0.00053 0.00101
Cl22 -0.00022 -0.00061 -0.00180
Cl23 0.00103 0.00079 0.00145
Cl24 -0.00050 0.00196 -0.00231
Cl25 0.00167 -0.00040 -0.00146
Cl26 -0.00140 -0.00085 0.00027
Cl27 -0.00049 0.00089 -0.00015
Cl28 -0.00098 -0.00250 0.00124
Nb1 0.00043 0.00090 0.00063
Nb2 -0.00056 -0.00012 -0.00387
Nb3 -0.00182 0.00057 0.00123
Nb4 -0.03513 -0.02010 0.05177
Nb5 -0.00188 0.00088 -0.00186
Ag1 -0.00189 -0.00094 0.00143
Ag2 0.00063 -0.00049 0.00046
Ag3 0.00197 0.00141 -0.00182

Cl18 moved by 0.00404 0.01444 0.00003
Cl1 0.00028 0.00081 0.00101
Cl2 0.00058 -0.00097 0.00130
Cl3 0.00246 0.00213 -0.00465
Cl4 0.00103 -0.00113 -0.00105
Cl5 0.01363 0.00527 -0.00395
Cl6 0.00116 -0.00404 0.00538
Cl7 -0.00108 -0.00008 0.00130
Cl8 0.00178 -0.00112 0.00076
Cl9 0.00060 0.00001 -0.00080
Cl10 -0.00027 -0.00085 -0.00009
Cl11 -0.00137 0.00025 -0.00061
Cl12 0.00072 -0.00247 -0.00059
Cl13 0.00193 0.00194 -0.00044
Cl14 -0.00098 0.00474 -0.00055
Cl15 -0.00125 0.01592 -0.00952
Cl16 0.00087 0.00458 -0.00752
Cl17 -0.00244 -0.00414 0.00431
Cl18 -0.04211 -0.05294 0.07003
Cl19 -0.00120 -0.00005 -0.00100
Cl20 -0.00114 0.00204 -0.00028
Cl21 0.00272 0.00183 0.00250
Cl22 0.00180 0.00222 -0.00168
Cl23 0.00041 0.00062 0.00069
Cl24 -0.00097 0.00297 -0.00204
Cl25 0.00190 -0.00005 -0.00143
Cl26 -0.00139 -0.00054 0.00011
Cl27 0.00007 0.00161 -0.00138
Cl28 -0.00077 -0.00215 0.00106
Nb1 0.00033 -0.00217 0.00305
Nb2 -0.00026 0.00228 -0.00144
Nb3 -0.00344 -0.00516 -0.00202
Nb4 0.03044 0.02740 -0.05756
Nb5 -0.00304 0.00118 0.00637
Ag1 -0.00214 -0.00301 0.00004
Ag2 0.00126 0.00030 0.00135
Ag3 -0.00011 0.00276 -0.00064

Cl18 moved by -0.00404 -0.01444 -0.00003
Cl1 -0.00036 0.00053 0.00302
Cl2 -0.00172 -0.00073 0.00042
Cl3 0.00099 0.00108 -0.00114
Cl4 0.00062 -0.00002 0.00031
Cl5 -0.01077 -0.00409 0.00428
Cl6 0.00145 0.00159 -0.00206
Cl7 -0.00166 -0.00027 0.00233
Cl8 0.00217 -0.00077 0.00101
Cl9 -0.00007 -0.00127 0.00040
Cl10 0.00052 -0.00190 0.00052
Cl11 -0.00049 0.00056 0.00049
Cl12 0.00074 -0.00254 -0.00010
Cl13 0.00064 -0.00171 -0.00150
Cl14 -0.00006 -0.00068 -0.00049
Cl15 0.00376 -0.01338 0.01046
Cl16 -0.00468 -0.00593 0.00695
Cl17 0.00308 0.00221 -0.00507
Cl18 0.04059 0.05193 -0.06653
Cl19 -0.00053 0.00024 -0.00034
Cl20 -0.00064 0.00097 -0.00013
Cl21 0.00063 0.00017 0.00072
Cl22 -0.00044 -0.00220 -0.00098
Cl23 0.00085 -0.00023 0.00102
Cl24 -0.00032 0.00173 -0.00237
Cl25 0.00178 -0.00071 -0.00117
Cl26 -0.00131 -0.00091 0.00038
Cl27 -0.00061 0.00077 0.00009
Cl28 -0.00104 -0.00267 0.00130
Nb1 0.00015 0.00183 -0.00040
Nb2 -0.00020 -0.00028 -0.00364
Nb3 -0.00220 0.00147 0.00123
Nb4 -0.03038 -0.02749 0.05154
Nb5 -0.00219 0.00096 -0.00151
Ag1 -0.00116 0.00084 0.00164
Ag2 0.00118 -0.00034 0.00098
Ag3 0.00166 0.00122 -0.00165

Cl18 moved by 0.00007 0.00007 0.01500
Cl1 -0.00071 0.00055 0.00547
Cl2 -0.00087 0.00258 0.00229
Cl3 -0.00068 0.00037 0.00332
Cl4 0.00056 0.00025 0.00101
Cl5 -0.00675 -0.00354 -0.00478
Cl6 0.00848 0.00068 0.01890
Cl7 -0.00217 -0.00046 0.00325
Cl8 0.00293 -0.00010 0.00152
Cl9 0.00012 -0.00114 -0.00018
Cl10 0.00084 -0.00261 0.00040
Cl11 0.00057 0.00103 0.00246
Cl12 0.00050 -0.00209 0.00034
Cl13 0.00157 -0.00016 -0.00178
Cl14 0.00098 -0.00209 -0.00084
Cl15 0.00384 -0.01096 0.00314
Cl16 -0.00467 -0.00432 0.01535
Cl17 -0.00822 0.00679 0.00695
Cl18 0.07022 0.05293 -0.16998
Cl19 0.00019 0.00052 0.00032
Cl20 -0.00100 0.00152 -0.00006
Cl21 -0.00006 -0.00053 -0.00001
Cl22 -0.00114 -0.00224 -0.00185
Cl23 0.00187 0.00076 0.00197
Cl24 -0.00027 0.00128 -0.00253
Cl25 0.00154 -0.00065 -0.00152
Cl26 -0.00112 -0.00077 0.00044
Cl27 -0.00078 0.00057 0.00054
Cl28 -0.00113 -0.00245 0.00136
Nb1 0.00010 0.00165 -0.00030
Nb2 -0.00046 -0.00238 -0.00609
Nb3 -0.00079 0.00593 0.00384
Nb4 -0.06221 -0.04267 0.12634
Nb5 -0.00243 0.00062 -0.00801
Ag1 -0.00144 0.00042 0.00242
Ag2 0.00122 -0.00121 -0.00054
Ag3 0.00140 0.00191 -0.00316

Cl18 moved by -0.00007 -0.00007 -0.01500
Cl1 0.00064 0.00079 -0.00144
Cl2 -0.00025 -0.00438 -0.00059
Cl3 0.00419 0.00284 -0.00924
Cl4 0.00109 -0.00139 -0.00175
Cl5 0.00984 0.00478 0.00482
Cl6 -0.00561 -0.00304 -0.01505
Cl7 -0.00057 0.00010 0.00037
Cl8 0.00100 -0.00181 0.00024
Cl9 0.00042 -0.00012 -0.00024
Cl10 -0.00058 -0.00016 0.00002
Cl11 -0.00242 -0.00021 -0.00257
Cl12 0.00096 -0.00289 -0.00103
Cl13 0.00090 0.00025 -0.00010
Cl14 -0.00204 0.00610 -0.00019
Cl15 -0.00137 0.01373 -0.00254
Cl16 0.00084 0.00300 -0.01553
Cl17 0.00869 -0.00853 -0.00762
Cl18 -0.06752 -0.05014 0.16709
Cl19 -0.00191 -0.00032 -0.00165
Cl20 -0.00078 0.00148 -0.00035
Cl21 0.00339 0.00251 0.00323
Cl22 0.00250 0.00221 -0.00076
Cl23 -0.00064 -0.00035 -0.00025
Cl24 -0.00103 0.00339 -0.00186
Cl25 0.00213 -0.00011 -0.00110
Cl26 -0.00159 -0.00069 0.00004
Cl27 0.00025 0.00181 -0.00184
Cl28 -0.00070 -0.00242 0.00103
Nb1 0.00040 -0.00198 0.00301
Nb2 -0.00001 0.00452 0.00101
Nb3 -0.00482 -0.00955 -0.00477
Nb4 0.05788 0.03847 -0.12625
Nb5 -0.00281 0.00148 0.01285
Ag1 -0.00187 -0.00261 -0.00073
Ag2 0.00122 0.00115 0.00288
Ag3 0.00016 0.00208 0.00087

Cl19 moved by 0.01500 0.00002 0.00005
Cl1 -0.00119 -0.00016 0.00786
Cl2 -0.00002 -0.00139 0.00071
Cl3 0.01511 0.01011 -0.01199
Cl4 -0.00140 0.00524 0.00172
Cl5 0.00204 0.00080 0.00061
Cl6 0.00185 -0.00098 0.00274
Cl7 -0.00061 0.00017 0.00039
Cl8 0.00168 -0.00102 0.00056
Cl9 0.00020 -0.00059 0.00001
Cl10 -0.00026 -0.00029 0.00027
Cl11 0.01615 0.00574 0.00857
Cl12 0.01905 -0.01293 0.00390
Cl13 0.00052 0.00010 0.00036
Cl14 -0.00136 0.00416 -0.00056
Cl15 0.00096 0.00193 0.00061
Cl16 -0.00197 -0.00070 0.00127
Cl17 0.00044 -0.00102 0.00000
Cl18 -0.00146 -0.00058 0.00358
Cl19 -0.16608 -0.05374 -0.06310
Cl20 -0.00018 0.00035 -0.00028
Cl21 0.00234 0.00171 0.00232
Cl22 0.00112 0.00043 -0.00072
Cl23 0.00108 0.00060 0.00099
Cl24 -0.00099 0.00328 -0.00206
Cl25 0.00204 -0.00033 -0.00111
Cl26 -0.00097 -0.00060 0.00035
Cl27 0.00073 0.00243 -0.00296
Cl28 -0.00140 -0.00156 0.00154
Nb1 -0.00144 -0.00116 0.00362
Nb2 -0.00119 -0.00047 -0.00030
Nb3 -0.00139 -0.00531 -0.00432
Nb4 0.00013 -0.00046 -0.00734
Nb5 0.11669 0.04551 0.05403
Ag1 -0.00168 -0.00140 0.00023
Ag2 0.00049 0.00072 0.00056
Ag3 0.00097 0.00142 -0.00207

Cl19 moved by -0.01500 -0.00002 -0.00005
Cl1 0.00119 0.00152 -0.00377
Cl2 -0.00109 -0.00032 0.00103
Cl3 -0.01187 -0.00711 0.00640
Cl4 0.00317 -0.00633 -0.00240
Cl5 0.00107 0.00042 -0.00040
Cl6 0.00079 -0.00144 0.00066
Cl7 -0.00215 -0.00052 0.00324
Cl8 0.00227 -0.00088 0.00121
Cl9 0.00033 -0.00066 -0.00042
Cl10 0.00051 -0.00248 0.00016
Cl11 -0.01823 -0.00503 -0.00887
Cl12 -0.01781 0.00819 -0.00474
Cl13 0.00200 0.00002 -0.00233
Cl14 0.00036 -0.00022 -0.00052
Cl15 0.00147 0.00093 0.00005
Cl16 -0.00186 -0.00059 -0.00172
Cl17 0.00019 -0.00087 -0.00074
Cl18 -0.00055 -0.00014 0.00147
Cl19 0.17246 0.05784 0.06650
Cl20 -0.00161 0.00267 -0.00012
Cl21 0.00100 0.00027 0.00088
Cl22 0.00025 -0.00048 -0.00188
Cl23 0.00015 -0.00020 0.00073
Cl24 -0.00030 0.00138 -0.00235
Cl25 0.00163 -0.00043 -0.00150
Cl26 -0.00173 -0.00085 0.00014
Cl27 -0.00127 -0.00007 0.00170
Cl28 -0.00039 -0.00331 0.00082
Nb1 0.00195 0.00082 -0.00097
Nb2 0.00073 0.00259 -0.00478
Nb3 -0.00432 0.00172 0.00356
Nb4 0.00036 -0.00017 -0.00014
Nb5 -0.12961 -0.04729 -0.05393
Ag1 -0.00163 -0.00077 0.00146
Ag2 0.00198 -0.00078 0.00180
Ag3 0.00057 0.00258 -0.00022

Cl19 moved by 0.00404 0.01444 0.00003
Cl1 -0.00100 -0.00202 0.00393
Cl2 -0.00038 -0.00014 0.00065
Cl3 0.01301 0.00586 -0.00895
Cl4 0.00586 0.01460 0.00958
Cl5 0.00182 0.00070 0.00041
Cl6 0.00149 -0.00108 0.00210
Cl7 -0.00086 0.00003 0.00066
Cl8 0.00188 -0.00095 0.00070
Cl9 0.00021 -0.00043 -0.00019
Cl10 -0.00031 0.00044 0.00041
Cl11 0.00687 0.00628 0.00587
Cl12 0.00002 -0.00852 -0.00232
Cl13 0.00076 0.00011 -0.00004
Cl14 -0.00131 0.00353 -0.00001
Cl15 0.00105 0.00173 0.00052
Cl16 -0.00206 -0.00086 0.00083
Cl17 0.00044 -0.00112 -0.00017
Cl18 -0.00130 -0.00052 0.00323
Cl19 -0.09840 -0.06191 -0.04331
Cl20 -0.00055 0.00120 -0.00024
Cl21 0.00213 0.00149 0.00205
Cl22 0.00117 0.00038 -0.00089
Cl23 0.00084 0.00047 0.00086
Cl24 -0.00092 0.00320 -0.00218
Cl25 0.00199 -0.00016 -0.00110
Cl26 -0.00088 -0.00050 0.00042
Cl27 0.00056 0.00388 -0.00376
Cl28 -0.00187 -0.00084 0.00167
Nb1 -0.00062 -0.00273 0.00316
Nb2 -0.00063 -0.00105 -0.00066
Nb3 -0.00185 -0.00432 -0.00314
Nb4 0.00033 -0.00009 -0.00601
Nb5 0.07262 0.04189 0.03716
Ag1 -0.00169 -0.00133 0.00045
Ag2 0.00091 0.00082 0.00101
Ag3 0.00068 0.00197 -0.00268

Cl19 moved by -0.00404 -0.01444 -0.00003
Cl1 0.00096 0.00338 0.00021
Cl2 -0.00076 -0.00155 0.00113
Cl3 -0.00976 -0.00267 0.00325
Cl4 -0.00433 -0.01618 -0.01062
Cl5 0.00130 0.00053 -0.00020
Cl6 0.00115 -0.00134 0.00132
Cl7 -0.00189 -0.00038 0.00296
Cl8 0.00207 -0.00093 0.00107
Cl9 0.00032 -0.00082 -0.00022
Cl10 0.00056 -0.00320 0.00001
Cl11 -0.00869 -0.00552 -0.00592
Cl12 0.00158 0.00347 0.00165
Cl13 0.00175 0.00001 -0.00190
Cl14 0.00028 0.00046 -0.00105
Cl15 0.00137 0.00114 0.00015
Cl16 -0.00177 -0.00043 -0.00126
Cl17 0.00019 -0.00078 -0.00057
Cl18 -0.00071 -0.00021 0.00184
Cl19 0.10006 0.06249 0.04380
Cl20 -0.00122 0.00179 -0.00017
Cl21 0.00121 0.00049 0.00115
Cl22 0.00018 -0.00043 -0.00172
Cl23 0.00039 -0.00005 0.00086
Cl24 -0.00038 0.00149 -0.00222
Cl25 0.00169 -0.00060 -0.00150
Cl26 -0.00182 -0.00095 0.00007
Cl27 -0.00108 -0.00140 0.00237
Cl28 0.00001 -0.00394 0.00074
Nb1 0.00109 0.00239 -0.00044
Nb2 0.00022 0.00303 -0.00440
Nb3 -0.00378 0.00068 0.00231
Nb4 0.00015 -0.00055 -0.00150
Nb5 -0.08112 -0.03970 -0.03409
Ag1 -0.00163 -0.00085 0.00123
Ag2 0.00154 -0.00086 0.00130
Ag3 0.00088 0.00199 0.00038

Cl19 moved by 0.00007 0.00007 0.01500
Cl1 0.00563 0.00185 0.01608
Cl2 -0.00022 -0.00184 0.00092
Cl3 -0.00331 -0.00054 -0.00786
Cl4 0.00313 0.00804 0.00146
Cl5 0.00205 0.00084 0.00055
Cl6 0.00222 -0.00091 0.00288
Cl7 -0.00090 -0.00003 0.00097
Cl8 0.00172 -0.00107 0.00067
Cl9 0.00016 -0.00071 0.00012
Cl10 -0.00010 -0.00088 0.00034
Cl11 0.00203 0.00305 0.00644
Cl12 0.00584 -0.00713 -0.00161
Cl13 0.00059 0.00005 0.00025
Cl14 -0.00263 0.00376 0.00278
Cl15 0.00102 0.00185 0.00058
Cl16 -0.00199 -0.00061 0.00082
Cl17 0.00036 -0.00082 0.00000
Cl18 -0.00144 -0.00059 0.00353
Cl19 -0.06561 -0.02710 -0.05795
Cl20 -0.00051 0.00075 -0.00033
Cl21 0.00218 0.00145 0.00211
Cl22 0.00121 0.00027 -0.00077
Cl23 0.00084 0.00037 0.00091
Cl24 -0.00094 0.00289 -0.00193
Cl25 0.00199 -0.00036 -0.00116
Cl26 -0.00125 -0.00075 0.00023
Cl27 0.00027 0.00062 -0.00108
Cl28 -0.00149 -0.00185 0.00171
Nb1 -0.00053 -0.00028 0.00236
Nb2 -0.00079 0.00098 -0.00113
Nb3 -0.00173 -0.00418 -0.00346
Nb4 -0.00007 -0.00081 -0.00706
Nb5 0.05188 0.02380 0.03971
Ag1 -0.00170 -0.00131 0.00029
Ag2 0.00142 0.00010 0.00059
Ag3 0.00065 0.00112 -0.00195

Cl19 moved by -0.00007 -0.00007 -0.01500
Cl1 -0.00590 -0.00054 -0.01247
Cl2 -0.00088 0.00010 0.00083
Cl3 0.00676 0.00374 0.00203
Cl4 -0.00150 -0.00923 -0.00214
Cl5 0.00107 0.00039 -0.00034
Cl6 0.00042 -0.00151 0.00053
Cl7 -0.00183 -0.00032 0.00263
Cl8 0.00222 -0.00082 0.00109
Cl9 0.00037 -0.00055 -0.00051
Cl10 0.00035 -0.00187 0.00009
Cl11 -0.00373 -0.00219 -0.00653
Cl12 -0.00433 0.00210 0.00098
Cl13 0.00191 0.00007 -0.00217
Cl14 0.00148 0.00033 -0.00362
Cl15 0.00140 0.00102 0.00009
Cl16 -0.00185 -0.00069 -0.00123
Cl17 0.00028 -0.00108 -0.00074
Cl18 -0.00058 -0.00014 0.00155
Cl19 0.06552 0.02794 0.05648
Cl20 -0.00127 0.00226 -0.00007
Cl21 0.00116 0.00054 0.00111
Cl22 0.00014 -0.00032 -0.00184
Cl23 0.00039 0.00004 0.00081
Cl24 -0.00036 0.00181 -0.00247
Cl25 0.00170 -0.00039 -0.00143
Cl26 -0.00146 -0.00071 0.00026
Cl27 -0.00082 0.00177 -0.00019
Cl28 -0.00034 -0.00298 0.00067
Nb1 0.00103 -0.00004 0.00025
Nb2 0.00033 0.00109 -0.00389
Nb3 -0.00387 0.00045 0.00262
Nb4 0.00055 0.00019 -0.00050
Nb5 -0.05866 -0.02231 -0.03456
Ag1 -0.00162 -0.00087 0.00138
Ag2 0.00102 -0.00014 0.00169
Ag3 0.00091 0.00286 -0.00038

Cl20 moved by 0.01500 0.00002 0.00005
Cl1 0.00407 -0.00123 0.00308
Cl2 -0.00035 -0.00127 0.00075
Cl3 0.00163 0.00124 -0.00212
Cl4 0.00136 -0.00169 -0.00033
Cl5 0.00127 0.00028 -0.00012
Cl6 0.00068 -0.00299 0.00057
Cl7 -0.00105 -0.00007 0.00119
Cl8 0.00181 -0.00104 0.00076
Cl9 -0.00156 -0.00239 0.00215
Cl10 0.00762 -0.00890 0.00113
Cl11 0.00027 0.00038 0.00080
Cl12 0.00126 -0.00322 0.00075
Cl13 0.00184 0.00053 -0.00260
Cl14 -0.00059 0.00227 -0.00047
Cl15 0.00191 -0.00025 0.00037
Cl16 -0.00215 -0.00181 -0.00053
Cl17 0.00112 -0.00116 0.00053
Cl18 -0.00102 -0.00062 0.00243
Cl19 -0.00016 0.00025 -0.00029
Cl20 -0.08057 0.04390 0.01817
Cl21 0.00231 0.00149 0.00211
Cl22 0.00083 0.00003 -0.00131
Cl23 0.00046 0.00018 0.00067
Cl24 -0.00069 0.00260 -0.00229
Cl25 0.02856 -0.00415 0.00551
Cl26 -0.00463 0.00361 0.00143
Cl27 0.00544 -0.00298 -0.00974
Cl28 -0.00079 -0.00209 0.00089
Nb1 0.03187 -0.04629 -0.01500
Nb2 -0.00038 0.00142 -0.00139
Nb3 -0.00423 -0.00347 0.00035
Nb4 0.00074 0.00310 -0.00213
Nb5 -0.00454 0.00280 -0.00039
Ag1 -0.00246 -0.00086 -0.00087
Ag2 0.00894 0.01881 -0.00297
Ag3 0.00118 0.00360 -0.00107

Cl20 moved by -0.01500 -0.00002 -0.00005
Cl1 -0.00407 0.00249 0.00102
Cl2 -0.00077 -0.00044 0.00100
Cl3 0.00182 0.00197 -0.00367
Cl4 0.00029 0.00055 -0.00040
Cl5 0.00185 0.00095 0.00034
Cl6 0.00194 0.00056 0.00284
Cl7 -0.00170 -0.00029 0.00243
Cl8 0.00214 -0.00085 0.00101
Cl9 0.00211 0.00107 -0.00252
Cl10 -0.00742 0.00606 -0.00071
Cl11 -0.00215 0.00043 -0.00094
Cl12 0.00021 -0.00180 -0.00144
Cl13 0.00067 -0.00042 0.00064
Cl14 -0.00046 0.00173 -0.00056
Cl15 0.00050 0.00312 0.00029
Cl16 -0.00168 0.00052 0.00010
Cl17 -0.00051 -0.00074 -0.00129
Cl18 -0.00100 -0.00011 0.00264
Cl19 -0.00158 -0.00005 -0.00105
Cl20 0.07932 -0.04268 -0.01911
Cl21 0.00103 0.00049 0.00109
Cl22 0.00049 -0.00010 -0.00132
Cl23 0.00078 0.00023 0.00105
Cl24 -0.00061 0.00208 -0.00212
Cl25 -0.02512 0.00374 -0.00838
Cl26 0.00191 -0.00509 -0.00095
Cl27 -0.00604 0.00543 0.00864
Cl28 -0.00103 -0.00276 0.00148
Nb1 -0.03167 0.04801 0.01812
Nb2 -0.00007 0.00066 -0.00368
Nb3 -0.00141 -0.00018 -0.00111
Nb4 -0.00023 -0.00376 -0.00541
Nb5 -0.00066 -0.00064 0.00522
Ag1 -0.00084 -0.00133 0.00259
Ag2 -0.00644 -0.01926 0.00539
Ag3 0.00038 0.00039 -0.00123

Cl20 moved by 0.00404 0.01444 0.00003
Cl1 0.00242 0.00433 -0.00220
Cl2 -0.00084 -0.00028 0.00104
Cl3 0.00212 0.00216 -0.00398
Cl4 -0.00042 0.00220 0.00009
Cl5 0.00237 0.00200 0.00051
Cl6 0.00049 0.00587 0.00699
Cl7 -0.00180 -0.00041 0.00252
Cl8 0.00245 -0.00070 0.00114
Cl9 -0.00204 0.01294 -0.01178
Cl10 -0.00672 0.01366 -0.00124
Cl11 -0.00221 0.00459 -0.00277
Cl12 0.00008 -0.00185 -0.00128
Cl13 0.00072 -0.00054 -0.00052
Cl14 -0.00030 0.00147 -0.00062
Cl15 0.00044 0.00482 0.00034
Cl16 -0.00151 0.00010 -0.00247
Cl17 0.00079 0.00368 0.00333
Cl18 -0.00084 0.00005 0.00252
Cl19 -0.00178 0.00016 -0.00128
Cl20 0.02134 -0.12867 -0.01231
Cl21 0.00106 0.00060 0.00131
Cl22 0.00044 -0.00014 -0.00137
Cl23 0.00090 0.00026 0.00119
Cl24 -0.00053 0.00193 -0.00204
Cl25 0.00073 -0.00420 -0.00380
Cl26 0.00124 0.01665 0.00923
Cl27 -0.00429 -0.00201 0.00425
Cl28 -0.00097 -0.00288 0.00150
Nb1 -0.02217 0.05861 0.02030
Nb2 -0.00042 0.00045 -0.00433
Nb3 -0.00178 0.00032 -0.00093
Nb4 -0.00173 -0.01081 -0.00441
Nb5 -0.00039 -0.00293 0.00815
Ag1 -0.00258 -0.00012 0.00140
Ag2 0.01459 0.02011 -0.00698
Ag3 0.00113 -0.00145 -0.00148

Cl20 moved by -0.00404 -0.01444 -0.00003
Cl1 -0.00256 -0.00303 0.00629
Cl2 -0.00027 -0.00144 0.00070
Cl3 0.00132 0.00105 -0.00179
Cl4 0.00207 -0.00331 -0.00083
Cl5 0.00074 -0.00078 -0.00030
Cl6 0.00218 -0.00843 -0.00371
Cl7 -0.00095 0.00005 0.00110
Cl8 0.00150 -0.00120 0.00062
Cl9 0.00247 -0.01392 0.01108
Cl10 0.00702 -0.01624 0.00163
Cl11 0.00037 -0.00387 0.00273
Cl12 0.00137 -0.00311 0.00057
Cl13 0.00177 0.00065 -0.00138
Cl14 -0.00076 0.00254 -0.00041
Cl15 0.00198 -0.00199 0.00032
Cl16 -0.00232 -0.00138 0.00208
Cl17 -0.00019 -0.00563 -0.00415
Cl18 -0.00117 -0.00078 0.00254
Cl19 0.00007 0.00004 -0.00005
Cl20 -0.01936 0.13096 0.01045
Cl21 0.00228 0.00138 0.00190
Cl22 0.00089 0.00008 -0.00124
Cl23 0.00033 0.00015 0.00053
Cl24 -0.00076 0.00273 -0.00236
Cl25 0.00305 0.00332 0.00118
Cl26 -0.00384 -0.01755 -0.00839
Cl27 0.00376 0.00428 -0.00554
Cl28 -0.00085 -0.00198 0.00089
Nb1 0.02014 -0.05630 -0.01666
Nb2 -0.00003 0.00165 -0.00074
Nb3 -0.00384 -0.00396 0.00010
Nb4 0.00226 0.01025 -0.00312
Nb5 -0.00483 0.00498 -0.00337
Ag1 -0.00073 -0.00200 0.00024
Ag2 -0.01352 -0.02263 0.00990
Ag3 0.00041 0.00542 -0.00083

Cl20 moved by 0.00007 0.00007 0.01500
Cl1 0.00005 0.00019 0.00169
Cl2 -0.00066 -0.00068 0.00096
Cl3 0.00165 0.00152 -0.00278
Cl4 0.00080 -0.00017 -0.00024
Cl5 0.00159 0.00084 0.00016
Cl6 0.00093 0.00044 0.00248
Cl7 -0.00185 -0.00032 0.00272
Cl8 0.00223 -0.00088 0.00109
Cl9 0.00232 -0.01029 0.00184
Cl10 -0.00312 0.00412 0.00279
Cl11 -0.00041 -0.00023 0.00072
Cl12 0.00153 -0.00326 0.00186
Cl13 -0.00001 -0.00037 0.00366
Cl14 -0.00059 0.00209 -0.00049
Cl15 0.00134 0.00172 0.00046
Cl16 -0.00164 0.00000 -0.00063
Cl17 0.00065 0.00034 0.00071
Cl18 -0.00109 -0.00042 0.00268
Cl19 -0.00094 0.00009 -0.00080
Cl20 0.01765 -0.01607 -0.03490
Cl21 0.00164 0.00094 0.00162
Cl22 0.00093 0.00000 -0.00106
Cl23 0.00089 0.00022 0.00116
Cl24 -0.00072 0.00198 -0.00171
Cl25 0.00476 -0.00407 -0.00339
Cl26 -0.00002 0.00820 0.00142
Cl27 -0.00942 0.00756 0.00649
Cl28 -0.00112 -0.00301 0.00195
Nb1 -0.00902 0.01607 0.01670
Nb2 -0.00014 0.00126 -0.00464
Nb3 -0.00244 -0.00102 -0.00247
Nb4 0.00029 -0.00191 -0.00390
Nb5 -0.00292 0.00100 0.00304
Ag1 -0.00134 -0.00089 0.00070
Ag2 -0.00229 -0.00618 0.00075
Ag3 0.00049 0.00119 -0.00064

Cl20 moved by -0.00007 -0.00007 -0.01500
Cl1 -0.00013 0.00114 0.00237
Cl2 -0.00045 -0.00103 0.00079
Cl3 0.00180 0.00169 -0.00299
Cl4 0.00086 -0.00098 -0.00050
Cl5 0.00153 0.00038 0.00005
Cl6 0.00170 -0.00289 0.00093
Cl7 -0.00090 -0.00004 0.00090
Cl8 0.00171 -0.00102 0.00068
Cl9 -0.00182 0.00917 -0.00224
Cl10 0.00348 -0.00702 -0.00230
Cl11 -0.00142 0.00103 -0.00081
Cl12 -0.00004 -0.00174 -0.00243
Cl13 0.00259 0.00049 -0.00585
Cl14 -0.00047 0.00192 -0.00054
Cl15 0.00110 0.00112 0.00021
Cl16 -0.00220 -0.00131 0.00019
Cl17 -0.00002 -0.00228 -0.00147
Cl18 -0.00092 -0.00031 0.00239
Cl19 -0.00078 0.00011 -0.00053
Cl20 -0.01961 0.01901 0.03500
Cl21 0.00170 0.00104 0.00159
Cl22 0.00039 -0.00007 -0.00157
Cl23 0.00034 0.00019 0.00055
Cl24 -0.00058 0.00270 -0.00269
Cl25 -0.00099 0.00332 0.00089
Cl26 -0.00266 -0.00957 -0.00098
Cl27 0.00863 -0.00502 -0.00761
Cl28 -0.00069 -0.00182 0.00041
Nb1 0.00958 -0.01667 -0.01458
Nb2 -0.00030 0.00082 -0.00042
Nb3 -0.00320 -0.00266 0.00170
Nb4 0.00019 0.00135 -0.00359
Nb5 -0.00232 0.00111 0.00172
Ag1 -0.00198 -0.00128 0.00097
Ag2 0.00483 0.00632 0.00145
Ag3 0.00107 0.00283 -0.00165

Cl21 moved by 0.01500 0.00002 0.00005
Cl1 -0.00030 0.00052 0.00291
Cl2 -0.00095 -0.00116 0.00090
Cl3 0.00142 0.00147 -0.00188
Cl4 0.00072 -0.00016 0.00005
Cl5 0.00119 0.00057 -0.00016
Cl6 0.00163 -0.00078 0.00176
Cl7 -0.00185 -0.00052 0.00216
Cl8 0.00106 -0.00156 0.00135
Cl9 0.00151 -0.00069 0.00208
Cl10 -0.00003 -0.00081 0.00046
Cl11 -0.00064 0.00061 0.00050
Cl12 0.00060 -0.00210 -0.00014
Cl13 0.02090 0.00986 -0.00986
Cl14 -0.00419 0.00719 0.00127
Cl15 0.00021 0.00264 0.00022
Cl16 -0.00194 -0.00047 -0.00017
Cl17 0.00076 -0.00121 -0.00046
Cl18 -0.00030 0.00052 0.00081
Cl19 -0.00019 0.00039 -0.00017
Cl20 -0.00025 0.00070 -0.00023
Cl21 -0.12210 -0.04617 -0.04839
Cl22 0.01914 0.00062 0.00676
Cl23 -0.00216 0.00011 -0.00114
Cl24 0.01384 -0.00896 0.00546
Cl25 0.00324 0.00041 0.00022
Cl26 -0.00073 -0.00054 0.00104
Cl27 -0.00045 0.00083 0.00085
Cl28 -0.00254 -0.00427 0.00628
Nb1 -0.00181 -0.00006 -0.00380
Nb2 0.00540 0.00454 -0.00282
Nb3 0.06637 0.04375 0.04154
Nb4 0.00013 -0.00276 -0.00179
Nb5 -0.00272 0.00022 -0.00047
Ag1 0.00306 -0.00450 -0.00453
Ag2 0.00116 0.00013 0.00088
Ag3 0.00083 0.00164 -0.00145

Cl21 moved by -0.01500 -0.00002 -0.00005
Cl1 0.00022 0.00082 0.00113
Cl2 -0.00016 -0.00055 0.00085
Cl3 0.00204 0.00175 -0.00391
Cl4 0.00093 -0.00098 -0.00079
Cl5 0.00194 0.00066 0.00037
Cl6 0.00101 -0.00165 0.00164
Cl7 -0.00089 0.00017 0.00145
Cl8 0.00289 -0.00034 0.00041
Cl9 -0.00098 -0.00055 -0.00244
Cl10 0.00029 -0.00197 -0.00003
Cl11 -0.00122 0.00021 -0.00062
Cl12 0.00086 -0.00290 -0.00055
Cl13 -0.01878 -0.01003 0.00813
Cl14 0.00325 -0.00317 -0.00225
Cl15 0.00225 0.00014 0.00044
Cl16 -0.00189 -0.00084 -0.00027
Cl17 -0.00012 -0.00070 -0.00028
Cl18 -0.00172 -0.00126 0.00429
Cl19 -0.00154 -0.00019 -0.00118
Cl20 -0.00154 0.00233 -0.00017
Cl21 0.13026 0.05118 0.05482
Cl22 -0.01803 -0.00065 -0.00940
Cl23 0.00341 0.00028 0.00288
Cl24 -0.01541 0.01389 -0.01005
Cl25 0.00040 -0.00117 -0.00290
Cl26 -0.00198 -0.00092 -0.00055
Cl27 -0.00009 0.00155 -0.00215
Cl28 0.00079 -0.00055 -0.00386
Nb1 0.00237 -0.00026 0.00650
Nb2 -0.00588 -0.00246 -0.00224
Nb3 -0.07603 -0.05058 -0.04589
Nb4 0.00032 0.00223 -0.00574
Nb5 -0.00250 0.00191 0.00531
Ag1 -0.00646 0.00245 0.00644
Ag2 0.00129 -0.00019 0.00145
Ag3 0.00073 0.00235 -0.00084

Cl21 moved by 0.00404 0.01444 0.00003
Cl1 -0.00029 0.00056 0.00298
Cl2 -0.00091 -0.00069 0.00081
Cl3 0.00135 0.00141 -0.00158
Cl4 0.00062 0.00007 0.00008
Cl5 0.00113 0.00066 -0.00016
Cl6 0.00162 -0.00050 0.00198
Cl7 -0.00138 -0.00055 0.00143
Cl8 0.00121 -0.00151 0.00000
Cl9 0.00203 -0.00059 0.00153
Cl10 0.00001 -0.00086 0.00039
Cl11 -0.00057 0.00067 0.00059
Cl12 0.00059 -0.00210 -0.00011
Cl13 0.01700 0.00364 -0.00919
Cl14 0.00376 0.01637 0.00799
Cl15 -0.00025 0.00858 0.00099
Cl16 -0.00196 -0.00032 -0.00021
Cl17 0.00023 0.00043 -0.00039
Cl18 -0.00037 0.00059 0.00060
Cl19 0.00001 0.00048 -0.00010
Cl20 -0.00024 0.00076 -0.00026
Cl21 -0.07747 -0.06696 -0.03700
Cl22 0.01589 0.00488 0.00798
Cl23 -0.00183 0.00252 -0.00328
Cl24 -0.00433 0.00017 -0.00602
Cl25 0.00384 -0.00048 0.00154
Cl26 -0.00089 -0.00064 0.00079
Cl27 -0.00036 0.00093 0.00066
Cl28 -0.00142 -0.00657 0.00442
Nb1 -0.00205 -0.00024 -0.00265
Nb2 0.00196 0.00351 0.00119
Nb3 0.04302 0.04212 0.03015
Nb4 0.00150 -0.00573 -0.00212
Nb5 -0.00275 -0.00008 -0.00103
Ag1 -0.00073 -0.00228 -0.00146
Ag2 0.00122 0.00012 0.00093
Ag3 0.00080 0.00163 -0.00146

Cl21 moved by -0.00404 -0.01444 -0.00003
Cl1 0.00020 0.00078 0.00106
Cl2 -0.00021 -0.00103 0.00094
Cl3 0.00211 0.00180 -0.00421
Cl4 0.00103 -0.00120 -0.00082
Cl5 0.00198 0.00058 0.00037
Cl6 0.00101 -0.00191 0.00143
Cl7 -0.00137 0.00019 0.00219
Cl8 0.00272 -0.00040 0.00175
Cl9 -0.00147 -0.00067 -0.00190
Cl10 0.00024 -0.00190 0.00004
Cl11 -0.00128 0.00015 -0.00071
Cl12 0.00086 -0.00289 -0.00058
Cl13 -0.01477 -0.00351 0.00736
Cl14 -0.00494 -0.01282 -0.00934
Cl15 0.00264 -0.00557 -0.00029
Cl16 -0.00188 -0.00097 -0.00023
Cl17 0.00038 -0.00229 -0.00034
Cl18 -0.00165 -0.00131 0.00447
Cl19 -0.00174 -0.00028 -0.00124
Cl20 -0.00155 0.00225 -0.00015
Cl21 0.08406 0.06987 0.04242
Cl22 -0.01472 -0.00510 -0.01066
Cl23 0.00300 -0.00199 0.00485
Cl24 0.00314 0.00443 0.00165
Cl25 -0.00017 -0.00029 -0.00417
Cl26 -0.00181 -0.00082 -0.00030
Cl27 -0.00018 0.00144 -0.00194
Cl28 -0.00035 0.00171 -0.00191
Nb1 0.00256 -0.00007 0.00530
Nb2 -0.00236 -0.00134 -0.00623
Nb3 -0.05148 -0.04630 -0.03299
Nb4 -0.00097 0.00499 -0.00541
Nb5 -0.00248 0.00218 0.00585
Ag1 -0.00259 0.00010 0.00315
Ag2 0.00124 -0.00017 0.00141
Ag3 0.00076 0.00236 -0.00084

Cl21 moved by 0.00007 0.00007 0.01500
Cl1 -0.00039 0.00048 0.00323
Cl2 -0.00020 -0.00177 0.00052
Cl3 0.00137 0.00140 -0.00174
Cl4 0.00075 -0.00016 0.00017
Cl5 0.00085 0.00047 -0.00027
Cl6 0.00158 -0.00067 0.00201
Cl7 -0.00177 -0.00069 0.00210
Cl8 0.00235 -0.00214 0.00082
Cl9 0.00253 -0.00028 0.00185
Cl10 -0.00007 -0.00072 0.00048
Cl11 -0.00055 0.00068 0.00071
Cl12 0.00040 -0.00170 0.00004
Cl13 -0.00375 -0.00418 -0.00817
Cl14 0.00150 0.01118 0.00157
Cl15 0.00020 0.00724 0.00073
Cl16 -0.00202 -0.00056 0.00007
Cl17 0.00062 -0.00135 -0.00019
Cl18 -0.00040 0.00041 0.00088
Cl19 -0.00013 0.00037 -0.00016
Cl20 -0.00037 0.00104 -0.00019
Cl21 -0.04951 -0.02582 -0.06139
Cl22 0.00850 0.00082 0.00830
Cl23 -0.00059 -0.00207 0.00085
Cl24 0.00576 -0.00288 -0.00319
Cl25 0.00527 -0.00127 0.00812
Cl26 -0.00045 -0.00044 0.00123
Cl27 -0.00046 0.00084 0.00163
Cl28 0.00569 -0.00617 0.01998
Nb1 -0.00328 -0.00154 -0.00474
Nb2 0.00017 0.00773 -0.00064
Nb3 0.02882 0.02452 0.03029
Nb4 0.00127 -0.00315 -0.00227
Nb5 -0.00251 -0.00013 -0.00115
Ag1 -0.00318 -0.00136 -0.00037
Ag2 0.00122 0.00017 0.00063
Ag3 0.00078 0.00168 -0.00171

Cl21 moved by -0.00007 -0.00007 -0.01500
Cl1 0.00031 0.00086 0.00083
Cl2 -0.00090 0.00005 0.00123
Cl3 0.00208 0.00180 -0.00402
Cl4 0.00090 -0.00098 -0.00089
Cl5 0.00226 0.00076 0.00048
Cl6 0.00106 -0.00175 0.00140
Cl7 -0.00099 0.00033 0.00154
Cl8 0.00158 0.00026 0.00096
Cl9 -0.00193 -0.00095 -0.00223
Cl10 0.00032 -0.00203 -0.00005
Cl11 -0.00130 0.00014 -0.00082
Cl12 0.00106 -0.00330 -0.00073
Cl13 0.00630 0.00430 0.00613
Cl14 -0.00257 -0.00725 -0.00255
Cl15 0.00221 -0.00430 -0.00007
Cl16 -0.00181 -0.00073 -0.00051
Cl17 0.00001 -0.00055 -0.00054
Cl18 -0.00161 -0.00113 0.00416
Cl19 -0.00158 -0.00017 -0.00116
Cl20 -0.00140 0.00196 -0.00022
Cl21 0.05478 0.02862 0.06491
Cl22 -0.00707 -0.00089 -0.01102
Cl23 0.00183 0.00253 0.00087
Cl24 -0.00702 0.00751 -0.00113
Cl25 -0.00150 0.00047 -0.01037
Cl26 -0.00223 -0.00101 -0.00072
Cl27 -0.00007 0.00154 -0.00288
Cl28 -0.00772 0.00136 -0.01824
Nb1 0.00366 0.00116 0.00734
Nb2 -0.00062 -0.00566 -0.00454
Nb3 -0.03623 -0.02907 -0.03109
Nb4 -0.00078 0.00248 -0.00520
Nb5 -0.00272 0.00225 0.00591
Ag1 -0.00032 -0.00071 0.00215
Ag2 0.00123 -0.00022 0.00170
Ag3 0.00078 0.00230 -0.00059

Cl22 moved by 0.01500 0.00002 0.00005
Cl1 -0.00065 0.00068 0.00362
Cl2 -0.00109 -0.00031 0.00078
Cl3 0.00124 0.00147 -0.00148
Cl4 0.00033 0.00058 0.00041
Cl5 0.00199 0.00079 0.00033
Cl6 0.00145 -0.00120 0.00198
Cl7 -0.00163 -0.00001 0.00121
Cl8 -0.00107 -0.00297 -0.00023
Cl9 0.00018 -0.00084 0.00118
Cl10 -0.00008 -0.00095 0.00052
Cl11 -0.00035 0.00094 0.00085
Cl12 -0.00021 -0.00040 -0.00049
Cl13 -0.00262 -0.00026 0.00518
Cl14 0.01649 -0.00915 0.00317
Cl15 0.00077 0.00265 0.00037
Cl16 -0.00207 -0.00057 0.00017
Cl17 0.00081 -0.00178 -0.00027
Cl18 -0.00011 0.00056 0.00069
Cl19 -0.00045 0.00049 -0.00014
Cl20 -0.00072 0.00122 0.00007
Cl21 0.02039 0.01178 0.00931
Cl22 -0.15338 -0.03619 -0.08585
Cl23 -0.00063 0.00097 0.00024
Cl24 -0.00200 0.00799 -0.00184
Cl25 0.00283 -0.00009 -0.00016
Cl26 -0.00096 -0.00057 0.00066
Cl27 -0.00062 0.00095 0.00039
Cl28 0.01348 0.00884 -0.00682
Nb1 -0.00029 -0.00020 -0.00221
Nb2 0.00586 -0.00086 0.00166
Nb3 0.10440 0.02048 0.07302
Nb4 -0.00102 -0.00133 -0.00230
Nb5 -0.00086 -0.00262 -0.00222
Ag1 -0.00145 -0.00181 -0.00042
Ag2 0.00131 0.00013 0.00045
Ag3 0.00073 0.00165 -0.00183

Cl22 moved by -0.01500 -0.00002 -0.00005
Cl1 0.00056 0.00066 0.00045
Cl2 -0.00003 -0.00140 0.00097
Cl3 0.00219 0.00175 -0.00425
Cl4 0.00131 -0.00171 -0.00114
Cl5 0.00113 0.00044 -0.00011
Cl6 0.00119 -0.00122 0.00143
Cl7 -0.00111 -0.00034 0.00240
Cl8 0.00499 0.00104 0.00201
Cl9 0.00035 -0.00042 -0.00157
Cl10 0.00034 -0.00181 -0.00008
Cl11 -0.00150 -0.00012 -0.00096
Cl12 0.00164 -0.00456 -0.00016
Cl13 0.00499 0.00034 -0.00722
Cl14 -0.01727 0.01291 -0.00405
Cl15 0.00165 0.00021 0.00029
Cl16 -0.00176 -0.00073 -0.00061
Cl17 -0.00017 -0.00012 -0.00047
Cl18 -0.00190 -0.00128 0.00436
Cl19 -0.00132 -0.00031 -0.00121
Cl20 -0.00106 0.00179 -0.00047
Cl21 -0.01676 -0.00966 -0.00605
Cl22 0.14790 0.03379 0.07777
Cl23 0.00184 -0.00055 0.00147
Cl24 0.00062 -0.00338 -0.00261
Cl25 0.00085 -0.00066 -0.00244
Cl26 -0.00174 -0.00088 -0.00017
Cl27 0.00008 0.00143 -0.00167
Cl28 -0.01506 -0.01343 0.00904
Nb1 0.00078 -0.00012 0.00485
Nb2 -0.00625 0.00295 -0.00672
Nb3 -0.10379 -0.02184 -0.06829
Nb4 0.00149 0.00072 -0.00520
Nb5 -0.00429 0.00470 0.00696
Ag1 -0.00185 -0.00037 0.00209
Ag2 0.00114 -0.00018 0.00187
Ag3 0.00083 0.00233 -0.00047

Cl22 moved by 0.00404 0.01444 0.00003
Cl1 -0.00037 0.00075 0.00289
Cl2 -0.00106 -0.00029 0.00072
Cl3 0.00094 0.00224 -0.00198
Cl4 0.00045 0.00031 0.00009
Cl5 0.00206 0.00087 0.00034
Cl6 0.00137 -0.00111 0.00187
Cl7 -0.00110 -0.00010 0.00088
Cl8 0.00081 0.00079 -0.00169
Cl9 0.00023 -0.00082 0.00038
Cl10 0.00005 -0.00120 0.00033
Cl11 -0.00060 0.00073 0.00037
Cl12 -0.00003 -0.00110 -0.00006
Cl13 -0.00018 -0.00286 0.00156
Cl14 -0.00262 -0.00275 -0.00345
Cl15 0.00080 0.00290 0.00041
Cl16 -0.00201 -0.00045 -0.00011
Cl17 0.00055 -0.00113 -0.00033
Cl18 -0.00021 0.00189 -0.00007
Cl19 -0.00032 0.00048 -0.00025
Cl20 -0.00078 0.00130 -0.00010
Cl21 0.00723 0.00869 0.00444
Cl22 -0.07444 -0.04658 -0.04427
Cl23 0.00078 0.00105 0.00007
Cl24 0.00515 0.01893 0.00305
Cl25 0.00220 -0.00024 -0.00089
Cl26 -0.00125 -0.00070 0.00039
Cl27 -0.00042 0.00107 -0.00018
Cl28 0.01038 0.00371 -0.00399
Nb1 0.00007 0.00003 -0.00014
Nb2 0.00178 -0.00107 0.00319
Nb3 0.05253 0.01799 0.03950
Nb4 -0.00056 -0.00245 -0.00237
Nb5 -0.00177 -0.00142 0.00012
Ag1 -0.00169 -0.00132 -0.00010
Ag2 0.00130 0.00006 0.00085
Ag3 0.00073 0.00178 -0.00147

Cl22 moved by -0.00404 -0.01444 -0.00003
Cl1 0.00030 0.00059 0.00115
Cl2 -0.00005 -0.00145 0.00102
Cl3 0.00255 0.00093 -0.00387
Cl4 0.00121 -0.00146 -0.00083
Cl5 0.00105 0.00036 -0.00013
Cl6 0.00127 -0.00132 0.00153
Cl7 -0.00165 -0.00026 0.00275
Cl8 0.00312 -0.00261 0.00337
Cl9 0.00030 -0.00044 -0.00080
Cl10 0.00021 -0.00157 0.00010
Cl11 -0.00126 0.00008 -0.00049
Cl12 0.00148 -0.00389 -0.00060
Cl13 0.00265 0.00296 -0.00362
Cl14 0.00149 0.00681 0.00241
Cl15 0.00164 -0.00006 0.00025
Cl16 -0.00183 -0.00085 -0.00032
Cl17 0.00008 -0.00076 -0.00041
Cl18 -0.00182 -0.00272 0.00523
Cl19 -0.00142 -0.00030 -0.00110
Cl20 -0.00101 0.00172 -0.00031
Cl21 -0.00400 -0.00673 -0.00132
Cl22 0.07405 0.04653 0.04056
Cl23 0.00045 -0.00064 0.00164
Cl24 -0.00630 -0.01380 -0.00722
Cl25 0.00147 -0.00052 -0.00173
Cl26 -0.00145 -0.00075 0.00009
Cl27 -0.00012 0.00131 -0.00110
Cl28 -0.01199 -0.00852 0.00631
Nb1 0.00042 -0.00036 0.00282
Nb2 -0.00217 0.00325 -0.00823
Nb3 -0.05661 -0.02218 -0.03914
Nb4 0.00106 0.00186 -0.00518
Nb5 -0.00346 0.00353 0.00475
Ag1 -0.00162 -0.00085 0.00180
Ag2 0.00115 -0.00011 0.00148
Ag3 0.00082 0.00221 -0.00083

Cl22 moved by 0.00007 0.00007 0.01500
Cl1 -0.00060 0.00062 0.00345
Cl2 -0.00047 -0.00115 0.00045
Cl3 0.00103 0.00153 -0.00158
Cl4 0.00052 0.00021 0.00027
Cl5 0.00164 0.00060 0.00012
Cl6 0.00134 -0.00121 0.00186
Cl7 -0.00150 -0.00027 0.00159
Cl8 -0.00001 -0.00454 0.00095
Cl9 0.00014 -0.00074 0.00102
Cl10 -0.00011 -0.00090 0.00052
Cl11 -0.00050 0.00072 0.00062
Cl12 -0.00110 -0.00026 0.00288
Cl13 0.00850 0.00228 0.02014
Cl14 0.00480 -0.00376 -0.00295
Cl15 0.00089 0.00226 0.00043
Cl16 -0.00205 -0.00064 0.00010
Cl17 0.00061 -0.00156 -0.00046
Cl18 -0.00049 -0.00085 0.00195
Cl19 -0.00028 0.00037 -0.00014
Cl20 -0.00089 0.00144 0.00006
Cl21 0.00977 0.00847 0.01130
Cl22 -0.08328 -0.02193 -0.08824
Cl23 0.00000 -0.00046 -0.00009
Cl24 0.00151 0.01057 -0.00296
Cl25 0.00307 -0.00003 0.00006
Cl26 -0.00085 -0.00049 0.00071
Cl27 -0.00065 0.00095 0.00045
Cl28 -0.00536 -0.00624 -0.00146
Nb1 -0.00031 -0.00077 -0.00243
Nb2 0.00094 0.00380 0.00199
Nb3 0.06515 0.01424 0.05446
Nb4 -0.00023 -0.00065 -0.00262
Nb5 -0.00153 -0.00125 -0.00082
Ag1 -0.00173 -0.00226 -0.00037
Ag2 0.00134 0.00018 0.00054
Ag3 0.00071 0.00173 -0.00178

Cl22 moved by -0.00007 -0.00007 -0.01500
Cl1 0.00053 0.00071 0.00057
Cl2 -0.00064 -0.00057 0.00130
Cl3 0.00242 0.00168 -0.00421
Cl4 0.00113 -0.00136 -0.00101
Cl5 0.00148 0.00063 0.00009
Cl6 0.00129 -0.00121 0.00154
Cl7 -0.00125 -0.00009 0.00204
Cl8 0.00399 0.00274 0.00082
Cl9 0.00039 -0.00051 -0.00144
Cl10 0.00037 -0.00187 -0.00009
Cl11 -0.00136 0.00010 -0.00074
Cl12 0.00265 -0.00483 -0.00374
Cl13 -0.00574 -0.00209 -0.02133
Cl14 -0.00592 0.00777 0.00185
Cl15 0.00154 0.00060 0.00022
Cl16 -0.00178 -0.00065 -0.00056
Cl17 0.00002 -0.00034 -0.00030
Cl18 -0.00150 0.00012 0.00307
Cl19 -0.00145 -0.00018 -0.00121
Cl20 -0.00090 0.00158 -0.00046
Cl21 -0.00648 -0.00649 -0.00796
Cl22 0.08136 0.02090 0.08460
Cl23 0.00124 0.00088 0.00182
Cl24 -0.00283 -0.00593 -0.00147
Cl25 0.00062 -0.00072 -0.00266
Cl26 -0.00185 -0.00096 -0.00023
Cl27 0.00012 0.00143 -0.00174
Cl28 0.00350 0.00138 0.00389
Nb1 0.00080 0.00042 0.00511
Nb2 -0.00143 -0.00171 -0.00715
Nb3 -0.06769 -0.01697 -0.05482
Nb4 0.00070 0.00000 -0.00479
Nb5 -0.00372 0.00344 0.00563
Ag1 -0.00158 0.00008 0.00207
Ag2 0.00111 -0.00022 0.00180
Ag3 0.00085 0.00226 -0.00051

Cl23 moved by 0.01500 0.00002 0.00005
Cl1 -0.00016 0.00065 0.00245
Cl2 0.01577 -0.01248 0.00456
Cl3 0.00255 0.00229 -0.00436
Cl4 0.00127 -0.00147 -0.00013
Cl5 0.00174 0.00090 0.00049
Cl6 0.00186 -0.00076 0.00250
Cl7 -0.00522 -0.00045 0.00812
Cl8 0.02232 0.01012 0.00591
Cl9 0.00008 -0.00091 0.00067
Cl10 0.00021 -0.00154 0.00052
Cl11 -0.00083 0.00031 0.00020
Cl12 0.00047 -0.00180 -0.00034
Cl13 0.00092 0.00025 -0.00166
Cl14 -0.00097 0.00250 -0.00075
Cl15 -0.00006 0.00265 0.00013
Cl16 -0.00255 -0.00065 0.00127
Cl17 -0.00017 -0.00001 0.00029
Cl18 -0.00143 -0.00048 0.00377
Cl19 -0.00040 0.00021 -0.00044
Cl20 -0.00105 0.00185 0.00007
Cl21 -0.00111 -0.00073 0.00040
Cl22 -0.00056 0.00049 -0.00193
Cl23 -0.13937 -0.02782 -0.07713
Cl24 0.01292 0.01267 -0.00953
Cl25 0.00222 -0.00027 -0.00079
Cl26 -0.00048 -0.00027 0.00096
Cl27 -0.00070 0.00080 0.00067
Cl28 -0.00184 0.00409 0.00150
Nb1 -0.00021 -0.00032 -0.00213
Nb2 0.09320 0.01470 0.06583
Nb3 0.00262 -0.00327 0.00423
Nb4 0.00198 -0.00351 -0.00803
Nb5 -0.00391 0.00076 0.00350
Ag1 -0.00115 -0.00034 0.00050
Ag2 0.00120 -0.00026 0.00057
Ag3 0.00084 0.00209 -0.00188

Cl23 moved by -0.01500 -0.00002 -0.00005
Cl1 0.00008 0.00069 0.00160
Cl2 -0.01718 0.01102 -0.00297
Cl3 0.00090 0.00092 -0.00141
Cl4 0.00037 0.00034 -0.00061
Cl5 0.00140 0.00034 -0.00026
Cl6 0.00078 -0.00167 0.00091
Cl7 0.00263 0.00012 -0.00443
Cl8 -0.01864 -0.01214 -0.00416
Cl9 0.00046 -0.00034 -0.00109
Cl10 0.00005 -0.00122 -0.00009
Cl11 -0.00102 0.00051 -0.00032
Cl12 0.00099 -0.00319 -0.00035
Cl13 0.00159 -0.00014 -0.00029
Cl14 -0.00008 0.00151 -0.00029
Cl15 0.00251 0.00018 0.00049
Cl16 -0.00127 -0.00064 -0.00172
Cl17 0.00081 -0.00189 -0.00104
Cl18 -0.00057 -0.00026 0.00126
Cl19 -0.00133 -0.00001 -0.00089
Cl20 -0.00073 0.00116 -0.00048
Cl21 0.00446 0.00275 0.00279
Cl22 0.00191 -0.00055 -0.00069
Cl23 0.14701 0.03018 0.08420
Cl24 -0.01444 -0.00823 0.00526
Cl25 0.00146 -0.00049 -0.00182
Cl26 -0.00223 -0.00119 -0.00048
Cl27 0.00016 0.00158 -0.00196
Cl28 0.00011 -0.00887 0.00091
Nb1 0.00071 -0.00001 0.00482
Nb2 -0.09952 -0.01459 -0.07630
Nb3 -0.00830 -0.00041 -0.00502
Nb4 -0.00157 0.00291 0.00058
Nb5 -0.00131 0.00134 0.00130
Ag1 -0.00216 -0.00185 0.00120
Ag2 0.00125 0.00022 0.00176
Ag3 0.00072 0.00190 -0.00041

Cl23 moved by 0.00404 0.01444 0.00003
Cl1 -0.00008 0.00081 0.00210
Cl2 -0.00375 -0.00517 -0.00241
Cl3 0.00251 0.00354 -0.00515
Cl4 0.00101 -0.00080 -0.00029
Cl5 0.00192 0.00090 0.00034
Cl6 0.00163 -0.00094 0.00207
Cl7 -0.00303 -0.00301 0.00426
Cl8 0.00752 0.00664 0.00268
Cl9 0.00022 -0.00078 0.00009
Cl10 0.00022 -0.00158 0.00033
Cl11 -0.00090 0.00044 0.00006
Cl12 0.00032 -0.00141 -0.00036
Cl13 0.00164 0.00020 -0.00211
Cl14 -0.00107 0.00268 -0.00079
Cl15 0.00019 0.00230 0.00127
Cl16 -0.00232 -0.00054 0.00066
Cl17 -0.00013 -0.00013 0.00006
Cl18 -0.00171 0.00020 0.00344
Cl19 -0.00035 0.00029 -0.00045
Cl20 -0.00096 0.00166 -0.00011
Cl21 0.00084 0.00275 -0.00091
Cl22 0.00106 0.00075 -0.00213
Cl23 -0.06515 -0.04400 -0.03840
Cl24 0.00989 0.00792 -0.00710
Cl25 0.00187 -0.00037 -0.00122
Cl26 -0.00104 -0.00056 0.00051
Cl27 -0.00046 0.00096 -0.00014
Cl28 0.00566 0.01543 0.00521
Nb1 0.00013 0.00001 0.00005
Nb2 0.04757 0.01768 0.03425
Nb3 -0.00181 -0.00388 0.00621
Nb4 0.00133 -0.00270 -0.00615
Nb5 -0.00347 -0.00066 0.00376
Ag1 -0.00137 -0.00048 0.00093
Ag2 0.00119 -0.00021 0.00090
Ag3 0.00084 0.00205 -0.00145

Cl23 moved by -0.00404 -0.01444 -0.00003
Cl1 0.00000 0.00053 0.00195
Cl2 0.00270 0.00338 0.00417
Cl3 0.00096 -0.00024 -0.00071
Cl4 0.00064 -0.00034 -0.00044
Cl5 0.00121 0.00034 -0.00012
Cl6 0.00101 -0.00148 0.00134
Cl7 0.00033 0.00266 -0.00054
Cl8 -0.00346 -0.00850 -0.00086
Cl9 0.00031 -0.00048 -0.00050
Cl10 0.00003 -0.00119 0.00010
Cl11 -0.00095 0.00038 -0.00018
Cl12 0.00113 -0.00357 -0.00033
Cl13 0.00088 -0.00008 0.00015
Cl14 0.00001 0.00134 -0.00023
Cl15 0.00225 0.00054 -0.00064
Cl16 -0.00152 -0.00075 -0.00109
Cl17 0.00075 -0.00175 -0.00080
Cl18 -0.00034 -0.00090 0.00169
Cl19 -0.00137 -0.00008 -0.00088
Cl20 -0.00082 0.00136 -0.00029
Cl21 0.00250 -0.00087 0.00419
Cl22 0.00026 -0.00081 -0.00049
Cl23 0.06781 0.04448 0.04101
Cl24 -0.01139 -0.00327 0.00275
Cl25 0.00181 -0.00039 -0.00139
Cl26 -0.00166 -0.00090 -0.00002
Cl27 -0.00008 0.00141 -0.00114
Cl28 -0.00764 -0.02079 -0.00306
Nb1 0.00036 -0.00034 0.00260
Nb2 -0.04928 -0.01507 -0.04023
Nb3 -0.00386 0.00012 -0.00701
Nb4 -0.00084 0.00208 -0.00141
Nb5 -0.00177 0.00276 0.00109
Ag1 -0.00194 -0.00169 0.00077
Ag2 0.00125 0.00016 0.00142
Ag3 0.00071 0.00194 -0.00085

Cl23 moved by 0.00007 0.00007 0.01500
Cl1 -0.00018 0.00061 0.00249
Cl2 0.00533 -0.00704 -0.00172
Cl3 0.00214 0.00114 -0.00328
Cl4 0.00113 -0.00129 -0.00032
Cl5 0.00183 0.00072 0.00037
Cl6 0.00176 -0.00087 0.00234
Cl7 0.00568 0.00099 0.02085
Cl8 0.01302 0.00826 0.00963
Cl9 -0.00005 -0.00090 0.00084
Cl10 0.00010 -0.00139 0.00048
Cl11 -0.00089 0.00033 0.00014
Cl12 0.00054 -0.00203 -0.00029
Cl13 0.00111 0.00001 -0.00130
Cl14 -0.00043 0.00178 -0.00101
Cl15 -0.00120 0.00420 0.00629
Cl16 -0.00261 -0.00067 0.00126
Cl17 -0.00003 -0.00025 0.00022
Cl18 -0.00161 -0.00037 0.00366
Cl19 -0.00073 0.00007 -0.00062
Cl20 -0.00108 0.00190 0.00011
Cl21 -0.00037 -0.00271 0.00160
Cl22 0.00004 -0.00068 -0.00228
Cl23 -0.07877 -0.01824 -0.08922
Cl24 -0.00512 -0.00165 -0.00479
Cl25 0.00232 -0.00019 -0.00068
Cl26 -0.00041 -0.00024 0.00103
Cl27 -0.00064 0.00080 0.00067
Cl28 0.00177 0.00673 -0.00008
Nb1 -0.00020 -0.00066 -0.00257
Nb2 0.06009 0.01136 0.05606
Nb3 -0.00195 0.00072 0.00530
Nb4 0.00195 -0.00301 -0.00695
Nb5 -0.00316 0.00126 0.00301
Ag1 -0.00138 -0.00060 0.00004
Ag2 0.00118 -0.00023 0.00055
Ag3 0.00087 0.00212 -0.00186

Cl23 moved by -0.00007 -0.00007 -0.01500
Cl1 0.00009 0.00072 0.00158
Cl2 -0.00637 0.00532 0.00353
Cl3 0.00129 0.00207 -0.00246
Cl4 0.00052 0.00016 -0.00040
Cl5 0.00129 0.00051 -0.00015
Cl6 0.00089 -0.00154 0.00108
Cl7 -0.00868 -0.00139 -0.01796
Cl8 -0.00910 -0.01020 -0.00804
Cl9 0.00058 -0.00036 -0.00124
Cl10 0.00016 -0.00138 -0.00005
Cl11 -0.00095 0.00049 -0.00024
Cl12 0.00092 -0.00297 -0.00040
Cl13 0.00140 0.00011 -0.00067
Cl14 -0.00062 0.00223 -0.00004
Cl15 0.00352 -0.00122 -0.00534
Cl16 -0.00124 -0.00062 -0.00167
Cl17 0.00066 -0.00163 -0.00096
Cl18 -0.00040 -0.00036 0.00141
Cl19 -0.00099 0.00013 -0.00072
Cl20 -0.00070 0.00111 -0.00051
Cl21 0.00366 0.00459 0.00160
Cl22 0.00127 0.00060 -0.00037
Cl23 0.08343 0.01954 0.09211
Cl24 0.00387 0.00634 0.00033
Cl25 0.00136 -0.00057 -0.00193
Cl26 -0.00229 -0.00121 -0.00054
Cl27 0.00010 0.00157 -0.00194
Cl28 -0.00356 -0.01153 0.00248
Nb1 0.00070 0.00035 0.00522
Nb2 -0.06371 -0.01012 -0.06183
Nb3 -0.00365 -0.00439 -0.00597
Nb4 -0.00142 0.00230 -0.00056
Nb5 -0.00205 0.00087 0.00171
Ag1 -0.00193 -0.00157 0.00164
Ag2 0.00127 0.00018 0.00176
Ag3 0.00068 0.00186 -0.00046

Cl24 moved by 0.01500 0.00002 0.00005
Cl1 0.00001 0.00073 0.00172
Cl2 -0.00231 -0.00085 0.00252
Cl3 0.00178 0.00170 -0.00307
Cl4 0.00082 -0.00061 -0.00049
Cl5 0.00083 -0.00058 -0.00068
Cl6 0.00122 -0.00137 0.00152
Cl7 0.00159 -0.00088 -0.00088
Cl8 0.00077 -0.00142 0.00799
Cl9 0.00099 -0.00027 -0.00152
Cl10 0.00026 -0.00151 0.00001
Cl11 -0.00102 0.00034 -0.00025
Cl12 0.00075 -0.00252 -0.00043
Cl13 -0.00075 0.00219 -0.00042
Cl14 0.00273 -0.00015 -0.00182
Cl15 0.00171 0.00159 0.00061
Cl16 -0.00186 -0.00070 -0.00042
Cl17 0.00046 -0.00157 -0.00054
Cl18 -0.00115 -0.00066 0.00290
Cl19 -0.00120 -0.00009 -0.00096
Cl20 -0.00093 0.00164 -0.00027
Cl21 0.01646 -0.00716 0.00807
Cl22 -0.00063 0.00632 0.00084
Cl23 0.01444 0.00756 -0.00384
Cl24 -0.06588 0.01645 0.01479
Cl25 0.00194 -0.00045 -0.00121
Cl26 -0.00131 -0.00068 0.00023
Cl27 0.00007 0.00137 -0.00136
Cl28 0.00600 -0.00933 -0.00894
Nb1 -0.00045 -0.00081 0.00304
Nb2 0.01341 0.00655 -0.01755
Nb3 0.01104 -0.01836 -0.00323
Nb4 0.00114 0.00165 -0.00305
Nb5 -0.00230 0.00120 0.00327
Ag1 -0.00062 -0.00137 0.00303
Ag2 0.00121 -0.00001 0.00134
Ag3 0.00076 0.00205 -0.00092

Cl24 moved by -0.01500 -0.00002 -0.00005
Cl1 -0.00010 0.00061 0.00233
Cl2 0.00121 -0.00088 -0.00077
Cl3 0.00167 0.00151 -0.00271
Cl4 0.00083 -0.00053 -0.00024
Cl5 0.00232 0.00183 0.00090
Cl6 0.00142 -0.00105 0.00189
Cl7 -0.00434 0.00051 0.00456
Cl8 0.00322 -0.00048 -0.00621
Cl9 -0.00047 -0.00099 0.00114
Cl10 0.00000 -0.00125 0.00043
Cl11 -0.00084 0.00047 0.00014
Cl12 0.00071 -0.00248 -0.00026
Cl13 0.00328 -0.00206 -0.00155
Cl14 -0.00379 0.00423 0.00080
Cl15 0.00074 0.00127 0.00006
Cl16 -0.00197 -0.00060 -0.00001
Cl17 0.00017 -0.00033 -0.00020
Cl18 -0.00086 -0.00007 0.00215
Cl19 -0.00052 0.00029 -0.00038
Cl20 -0.00085 0.00138 -0.00013
Cl21 -0.01279 0.00885 -0.00464
Cl22 0.00201 -0.00638 -0.00346
Cl23 -0.01291 -0.00688 0.00537
Cl24 0.06402 -0.01142 -0.01871
Cl25 0.00174 -0.00031 -0.00139
Cl26 -0.00139 -0.00077 0.00027
Cl27 -0.00062 0.00100 0.00009
Cl28 -0.00776 0.00436 0.01112
Nb1 0.00096 0.00049 -0.00040
Nb2 -0.01399 -0.00427 0.01204
Nb3 -0.01679 0.01422 0.00243
Nb4 -0.00071 -0.00228 -0.00446
Nb5 -0.00293 0.00092 0.00153
Ag1 -0.00272 -0.00081 -0.00132
Ag2 0.00124 -0.00004 0.00099
Ag3 0.00080 0.00193 -0.00138

Cl24 moved by 0.00404 0.01444 0.00003
Cl1 0.00007 0.00101 0.00181
Cl2 -0.00050 0.00756 -0.00562
Cl3 0.00177 0.00191 -0.00290
Cl4 0.00030 0.00076 -0.00035
Cl5 0.00246 0.00272 0.00108
Cl6 0.00152 -0.00059 0.00168
Cl7 0.00534 0.00032 -0.00833
Cl8 -0.00004 -0.00429 -0.00040
Cl9 0.00045 -0.00060 -0.00122
Cl10 0.00052 -0.00202 -0.00027
Cl11 -0.00078 0.00080 -0.00009
Cl12 0.00048 -0.00178 -0.00041
Cl13 0.00138 0.00834 -0.00796
Cl14 -0.00953 0.01459 0.00427
Cl15 0.00135 0.00319 0.00078
Cl16 -0.00181 -0.00029 -0.00053
Cl17 -0.00020 0.00049 -0.00019
Cl18 -0.00068 0.00007 0.00162
Cl19 -0.00004 0.00065 -0.00024
Cl20 -0.00066 0.00108 -0.00057
Cl21 -0.00537 -0.00016 -0.00164
Cl22 0.00565 0.01621 0.00695
Cl23 0.01453 0.00496 -0.00435
Cl24 -0.00538 -0.08092 0.00991
Cl25 0.00087 -0.00071 -0.00234
Cl26 -0.00218 -0.00121 -0.00040
Cl27 0.00001 0.00131 -0.00163
Cl28 -0.00598 -0.00705 0.00962
Nb1 0.00079 0.00176 0.00484
Nb2 -0.00486 0.01853 0.00475
Nb3 0.00376 0.01880 -0.00834
Nb4 -0.00060 -0.00481 -0.00359
Nb5 -0.00300 -0.00212 0.00189
Ag1 -0.00165 -0.00015 0.00131
Ag2 0.00124 -0.00016 0.00157
Ag3 0.00078 0.00182 -0.00069

Cl24 moved by -0.00404 -0.01444 -0.00003
Cl1 -0.00015 0.00033 0.00223
Cl2 -0.00060 -0.00901 0.00712
Cl3 0.00169 0.00130 -0.00290
Cl4 0.00135 -0.00190 -0.00038
Cl5 0.00064 -0.00144 -0.00084
Cl6 0.00111 -0.00184 0.00173
Cl7 -0.00805 -0.00059 0.01195
Cl8 0.00400 0.00236 0.00232
Cl9 0.00010 -0.00065 0.00078
Cl10 -0.00026 -0.00075 0.00070
Cl11 -0.00108 0.00002 -0.00003
Cl12 0.00098 -0.00321 -0.00028
Cl13 0.00115 -0.00852 0.00628
Cl14 0.00856 -0.01084 -0.00537
Cl15 0.00109 -0.00035 -0.00011
Cl16 -0.00202 -0.00101 0.00009
Cl17 0.00083 -0.00239 -0.00056
Cl18 -0.00134 -0.00081 0.00346
Cl19 -0.00169 -0.00045 -0.00110
Cl20 -0.00113 0.00195 0.00016
Cl21 0.00869 0.00227 0.00485
Cl22 -0.00451 -0.01688 -0.00991
Cl23 -0.01296 -0.00449 0.00595
Cl24 0.00259 0.08809 -0.01350
Cl25 0.00282 -0.00004 -0.00026
Cl26 -0.00052 -0.00024 0.00089
Cl27 -0.00055 0.00107 0.00034
Cl28 0.00415 0.00230 -0.00721
Nb1 -0.00030 -0.00212 -0.00218
Nb2 0.00461 -0.01624 -0.01044
Nb3 -0.00837 -0.02465 0.00762
Nb4 0.00109 0.00425 -0.00391
Nb5 -0.00223 0.00423 0.00296
Ag1 -0.00165 -0.00203 0.00041
Ag2 0.00121 0.00011 0.00075
Ag3 0.00077 0.00217 -0.00161

Cl24 moved by 0.00007 0.00007 0.01500
Cl1 -0.00029 0.00036 0.00302
Cl2 0.00072 -0.00737 0.00185
Cl3 0.00156 0.00136 -0.00239
Cl4 0.00118 -0.00125 -0.00006
Cl5 0.00161 0.00150 0.00069
Cl6 0.00153 -0.00089 0.00240
Cl7 -0.00871 0.00120 0.01325
Cl8 0.00753 -0.00035 0.01992
Cl9 -0.00212 -0.00146 0.00439
Cl10 -0.00038 -0.00072 0.00106
Cl11 -0.00074 0.00035 0.00050
Cl12 0.00073 -0.00263 -0.00023
Cl13 0.00281 -0.00923 0.00049
Cl14 0.00178 -0.00171 -0.00028
Cl15 0.00192 0.00462 0.00128
Cl16 -0.00219 -0.00088 0.00057
Cl17 0.00059 -0.00097 -0.00011
Cl18 -0.00089 -0.00022 0.00218
Cl19 -0.00071 0.00008 -0.00039
Cl20 -0.00098 0.00168 0.00028
Cl21 0.00944 -0.00522 0.00051
Cl22 0.00106 0.00532 -0.00201
Cl23 -0.00664 -0.00280 -0.00165
Cl24 0.01553 0.00893 -0.08239
Cl25 0.00248 0.00029 -0.00041
Cl26 -0.00007 -0.00005 0.00144
Cl27 -0.00127 0.00061 0.00170
Cl28 -0.01127 0.00923 0.00765
Nb1 0.00019 -0.00069 -0.00626
Nb2 -0.00119 -0.01012 0.02019
Nb3 -0.01121 0.01024 0.01971
Nb4 0.00065 -0.00196 -0.00479
Nb5 -0.00288 0.00237 0.00056
Ag1 -0.00179 -0.00160 -0.00089
Ag2 0.00125 0.00001 0.00034
Ag3 0.00078 0.00198 -0.00210

Cl24 moved by -0.00007 -0.00007 -0.01500
Cl1 0.00020 0.00098 0.00104
Cl2 -0.00185 0.00578 -0.00012
Cl3 0.00189 0.00185 -0.00338
Cl4 0.00047 0.00013 -0.00067
Cl5 0.00151 -0.00026 -0.00047
Cl6 0.00111 -0.00153 0.00100
Cl7 0.00605 -0.00161 -0.00986
Cl8 -0.00384 -0.00157 -0.01890
Cl9 0.00257 0.00019 -0.00468
Cl10 0.00063 -0.00204 -0.00063
Cl11 -0.00111 0.00048 -0.00061
Cl12 0.00073 -0.00236 -0.00046
Cl13 -0.00027 0.00912 -0.00243
Cl14 -0.00294 0.00586 -0.00067
Cl15 0.00054 -0.00166 -0.00060
Cl16 -0.00164 -0.00041 -0.00101
Cl17 0.00004 -0.00091 -0.00063
Cl18 -0.00112 -0.00050 0.00286
Cl19 -0.00101 0.00012 -0.00094
Cl20 -0.00080 0.00132 -0.00069
Cl21 -0.00610 0.00715 0.00257
Cl22 0.00025 -0.00534 -0.00057
Cl23 0.00789 0.00319 0.00346
Cl24 -0.01804 -0.00543 0.08083
Cl25 0.00117 -0.00104 -0.00222
Cl26 -0.00264 -0.00141 -0.00096
Cl27 0.00072 0.00177 -0.00298
Cl28 0.00968 -0.01427 -0.00538
Nb1 0.00034 0.00040 0.00892
Nb2 0.00188 0.01360 -0.02739
Nb3 0.00572 -0.01396 -0.02038
Nb4 -0.00015 0.00127 -0.00268
Nb5 -0.00235 -0.00027 0.00420
Ag1 -0.00151 -0.00059 0.00262
Ag2 0.00120 -0.00006 0.00199
Ag3 0.00078 0.00200 -0.00020

Cl25 moved by 0.01500 0.00002 0.00005
Cl1 0.00041 0.00152 0.00100
Cl2 -0.00054 -0.00088 0.00094
Cl3 0.00156 0.00149 -0.00235
Cl4 0.00072 0.00004 -0.00026
Cl5 0.00179 0.00081 0.00008
Cl6 0.00091 -0.00149 0.00077
Cl7 -0.00196 -0.00045 0.00308
Cl8 0.00267 -0.00081 0.00147
Cl9 0.01996 0.00944 -0.01173
Cl10 -0.00227 0.00322 0.00043
Cl11 -0.00068 0.00050 0.00028
Cl12 0.00095 -0.00289 -0.00027
Cl13 0.00137 0.00064 0.00220
Cl14 -0.00074 0.00273 -0.00036
Cl15 0.00291 0.00058 0.00058
Cl16 -0.00145 0.00021 -0.00175
Cl17 -0.00046 -0.00054 -0.00098
Cl18 -0.00083 -0.00035 0.00223
Cl19 -0.00065 0.00020 -0.00052
Cl20 0.02616 -0.00739 0.00270
Cl21 0.00309 0.00269 0.00504
Cl22 0.00165 0.00007 -0.00009
Cl23 0.00100 0.00013 0.00134
Cl24 -0.00055 0.00129 -0.00153
Cl25 -0.09711 -0.02344 -0.05334
Cl26 0.01540 0.00561 0.00492
Cl27 -0.00056 0.00143 0.00778
Cl28 -0.00089 -0.00352 0.00275
Nb1 0.03383 0.01922 0.03656
Nb2 -0.00060 0.00210 -0.00573
Nb3 -0.00537 -0.00199 -0.00672
Nb4 0.00027 -0.00132 -0.00107
Nb5 -0.00331 0.00080 0.00203
Ag1 0.00056 -0.01148 0.00963
Ag2 0.00194 0.00030 0.00192
Ag3 0.00082 0.00152 -0.00102

Cl25 moved by -0.01500 -0.00002 -0.00005
Cl1 -0.00047 -0.00016 0.00302
Cl2 -0.00057 -0.00083 0.00081
Cl3 0.00189 0.00172 -0.00342
Cl4 0.00093 -0.00118 -0.00048
Cl5 0.00133 0.00042 0.00013
Cl6 0.00172 -0.00094 0.00262
Cl7 -0.00079 0.00009 0.00055
Cl8 0.00128 -0.00108 0.00030
Cl9 -0.01926 -0.01044 0.01119
Cl10 0.00242 -0.00604 -0.00004
Cl11 -0.00117 0.00031 -0.00039
Cl12 0.00051 -0.00212 -0.00042
Cl13 0.00114 -0.00054 -0.00421
Cl14 -0.00031 0.00128 -0.00067
Cl15 -0.00049 0.00223 0.00008
Cl16 -0.00238 -0.00149 0.00129
Cl17 0.00106 -0.00132 0.00024
Cl18 -0.00118 -0.00038 0.00284
Cl19 -0.00107 0.00000 -0.00081
Cl20 -0.02756 0.01010 -0.00288
Cl21 0.00026 -0.00068 -0.00176
Cl22 -0.00032 -0.00014 -0.00254
Cl23 0.00024 0.00028 0.00038
Cl24 -0.00074 0.00338 -0.00286
Cl25 0.09771 0.02014 0.04877
Cl26 -0.01784 -0.00707 -0.00444
Cl27 -0.00010 0.00093 -0.00904
Cl28 -0.00093 -0.00133 -0.00036
Nb1 -0.03064 -0.01749 -0.03140
Nb2 0.00015 -0.00002 0.00064
Nb3 -0.00033 -0.00170 0.00590
Nb4 0.00022 0.00068 -0.00640
Nb5 -0.00193 0.00133 0.00279
Ag1 -0.00405 0.00994 -0.00856
Ag2 0.00053 -0.00035 0.00042
Ag3 0.00074 0.00246 -0.00128

Cl25 moved by 0.00404 0.01444 0.00003
Cl1 0.00113 0.00422 -0.00154
Cl2 -0.00056 -0.00086 0.00092
Cl3 0.00180 0.00184 -0.00282
Cl4 0.00057 0.00111 0.00011
Cl5 0.00169 0.00093 0.00006
Cl6 0.00092 -0.00108 0.00109
Cl7 -0.00182 -0.00042 0.00270
Cl8 0.00234 -0.00090 0.00124
Cl9 0.01475 0.00638 -0.00926
Cl10 0.00455 0.01604 0.00785
Cl11 -0.00069 0.00105 0.00042
Cl12 0.00085 -0.00233 -0.00032
Cl13 0.00114 0.00011 0.00068
Cl14 -0.00069 0.00238 -0.00041
Cl15 0.00166 0.00440 -0.00076
Cl16 -0.00140 0.00046 -0.00175
Cl17 -0.00190 0.00425 0.00120
Cl18 -0.00093 -0.00004 0.00219
Cl19 -0.00075 0.00034 -0.00061
Cl20 0.00250 -0.00351 -0.00298
Cl21 0.00282 0.00115 0.00172
Cl22 0.00121 0.00006 -0.00065
Cl23 0.00083 0.00016 0.00117
Cl24 -0.00069 0.00174 -0.00137
Cl25 -0.04625 -0.07646 -0.01766
Cl26 0.00765 0.00721 0.00331
Cl27 -0.00070 -0.00223 0.00300
Cl28 -0.00095 -0.00306 0.00208
Nb1 0.03272 0.02793 0.03090
Nb2 -0.00013 0.00188 -0.00490
Nb3 -0.00359 -0.00201 -0.00416
Nb4 0.00157 -0.00440 -0.00152
Nb5 -0.00347 -0.00132 0.00341
Ag1 -0.01821 0.01611 -0.01395
Ag2 0.00173 -0.00110 0.00176
Ag3 0.00032 -0.00002 -0.00115

Cl25 moved by -0.00404 -0.01444 -0.00003
Cl1 -0.00126 -0.00304 0.00573
Cl2 -0.00055 -0.00086 0.00082
Cl3 0.00164 0.00136 -0.00295
Cl4 0.00108 -0.00224 -0.00083
Cl5 0.00143 0.00029 0.00014
Cl6 0.00172 -0.00134 0.00231
Cl7 -0.00093 0.00006 0.00093
Cl8 0.00161 -0.00100 0.00053
Cl9 -0.01388 -0.00752 0.00865
Cl10 -0.00421 -0.01824 -0.00715
Cl11 -0.00117 -0.00022 -0.00053
Cl12 0.00060 -0.00265 -0.00036
Cl13 0.00137 0.00001 -0.00265
Cl14 -0.00037 0.00164 -0.00062
Cl15 0.00081 -0.00159 0.00141
Cl16 -0.00243 -0.00175 0.00129
Cl17 0.00260 -0.00630 -0.00203
Cl18 -0.00107 -0.00070 0.00287
Cl19 -0.00096 -0.00013 -0.00072
Cl20 -0.00443 0.00660 0.00257
Cl21 0.00053 0.00085 0.00154
Cl22 0.00013 -0.00012 -0.00197
Cl23 0.00040 0.00025 0.00054
Cl24 -0.00061 0.00294 -0.00302
Cl25 0.04814 0.07489 0.01389
Cl26 -0.01032 -0.00853 -0.00284
Cl27 0.00011 0.00458 -0.00435
Cl28 -0.00087 -0.00179 0.00031
Nb1 -0.03025 -0.02813 -0.02673
Nb2 -0.00031 0.00022 -0.00019
Nb3 -0.00208 -0.00169 0.00334
Nb4 -0.00115 0.00388 -0.00593
Nb5 -0.00173 0.00343 0.00134
Ag1 0.01446 -0.01820 0.01525
Ag2 0.00071 0.00105 0.00057
Ag3 0.00123 0.00400 -0.00114

Cl25 moved by 0.00007 0.00007 0.01500
Cl1 -0.00010 -0.00095 0.00272
Cl2 -0.00055 -0.00084 0.00096
Cl3 0.00145 0.00135 -0.00219
Cl4 0.00075 0.00006 0.00000
Cl5 0.00161 0.00062 -0.00005
Cl6 0.00073 -0.00149 0.00067
Cl7 -0.00201 -0.00053 0.00325
Cl8 0.00288 -0.00078 0.00170
Cl9 -0.00264 -0.00426 -0.00416
Cl10 0.00096 0.00875 0.00040
Cl11 -0.00091 0.00063 0.00026
Cl12 0.00093 -0.00274 -0.00040
Cl13 0.00171 0.00063 0.00165
Cl14 -0.00077 0.00282 -0.00036
Cl15 0.00241 -0.00132 0.00071
Cl16 -0.00134 -0.00017 -0.00189
Cl17 -0.00080 0.00152 0.00010
Cl18 -0.00085 -0.00054 0.00233
Cl19 -0.00067 0.00025 -0.00054
Cl20 0.00615 -0.00306 -0.00241
Cl21 0.00320 0.00350 0.01070
Cl22 0.00180 0.00008 0.00004
Cl23 0.00113 0.00015 0.00148
Cl24 -0.00056 0.00123 -0.00129
Cl25 -0.04993 -0.00364 -0.07215
Cl26 0.00810 0.00431 0.00731
Cl27 0.00850 0.00296 0.01875
Cl28 -0.00083 -0.00367 0.00319
Nb1 0.01779 0.00987 0.02987
Nb2 -0.00079 0.00223 -0.00661
Nb3 -0.00685 -0.00270 -0.00738
Nb4 0.00003 0.00034 -0.00070
Nb5 -0.00281 0.00084 0.00157
Ag1 0.01025 -0.01664 0.01114
Ag2 0.00146 0.00012 0.00207
Ag3 0.00056 0.00107 -0.00075

Cl25 moved by -0.00007 -0.00007 -0.01500
Cl1 0.00002 0.00225 0.00131
Cl2 -0.00057 -0.00086 0.00079
Cl3 0.00201 0.00186 -0.00360
Cl4 0.00089 -0.00120 -0.00074
Cl5 0.00151 0.00061 0.00026
Cl6 0.00191 -0.00094 0.00274
Cl7 -0.00073 0.00017 0.00036
Cl8 0.00107 -0.00111 0.00007
Cl9 0.00314 0.00301 0.00380
Cl10 -0.00071 -0.01144 -0.00002
Cl11 -0.00095 0.00019 -0.00038
Cl12 0.00054 -0.00227 -0.00030
Cl13 0.00078 -0.00053 -0.00363
Cl14 -0.00028 0.00117 -0.00067
Cl15 0.00001 0.00420 -0.00005
Cl16 -0.00249 -0.00113 0.00146
Cl17 0.00144 -0.00346 -0.00085
Cl18 -0.00117 -0.00019 0.00275
Cl19 -0.00106 -0.00005 -0.00081
Cl20 -0.00796 0.00610 0.00191
Cl21 0.00012 -0.00155 -0.00776
Cl22 -0.00049 -0.00015 -0.00268
Cl23 0.00010 0.00026 0.00024
Cl24 -0.00074 0.00346 -0.00312
Cl25 0.05279 0.00128 0.06944
Cl26 -0.01082 -0.00577 -0.00668
Cl27 -0.00874 -0.00052 -0.01932
Cl28 -0.00100 -0.00116 -0.00084
Nb1 -0.01599 -0.00953 -0.02707
Nb2 0.00034 -0.00018 0.00155
Nb3 0.00130 -0.00094 0.00662
Nb4 0.00045 -0.00095 -0.00684
Nb5 -0.00242 0.00128 0.00329
Ag1 -0.01429 0.01533 -0.00995
Ag2 0.00099 -0.00019 0.00026
Ag3 0.00100 0.00292 -0.00156

Cl26 moved by 0.01500 0.00002 0.00005
Cl1 0.00037 0.00164 0.00058
Cl2 -0.00071 -0.00035 0.00104
Cl3 0.00177 0.00181 -0.00305
Cl4 -0.00047 0.00135 -0.00077
Cl5 0.00176 0.00072 0.00012
Cl6 0.00172 -0.00119 0.00200
Cl7 -0.00161 -0.00009 0.00434
Cl8 0.00429 0.00020 0.00201
Cl9 -0.00126 -0.00138 0.00596
Cl10 0.02291 -0.00958 0.00346
Cl11 -0.00125 0.00013 -0.00096
Cl12 0.00076 -0.00246 -0.00076
Cl13 0.00081 -0.00008 0.00026
Cl14 -0.00056 0.00209 -0.00042
Cl15 0.00165 0.00060 0.00044
Cl16 -0.00116 0.00038 -0.00188
Cl17 0.00016 -0.00035 -0.00041
Cl18 -0.00096 -0.00042 0.00276
Cl19 -0.00049 0.00048 -0.00057
Cl20 -0.00411 0.00515 0.00116
Cl21 0.00229 0.00129 0.00249
Cl22 0.00105 -0.00004 -0.00082
Cl23 0.00149 0.00028 0.00180
Cl24 -0.00061 0.00146 -0.00091
Cl25 0.01832 0.00429 0.00804
Cl26 -0.14850 -0.06693 -0.06296
Cl27 0.01206 0.01112 -0.00836
Cl28 -0.00091 -0.00333 0.00210
Nb1 0.09935 0.05533 0.05116
Nb2 -0.00245 0.00075 -0.00770
Nb3 -0.00325 -0.00111 -0.00358
Nb4 -0.00124 -0.00076 -0.00280
Nb5 -0.00183 -0.00188 0.00456
Ag1 -0.00254 -0.00007 0.00039
Ag2 0.00136 -0.00049 0.00124
Ag3 0.00176 0.00143 0.00002

Cl26 moved by -0.01500 -0.00002 -0.00005
Cl1 -0.00045 -0.00032 0.00347
Cl2 -0.00040 -0.00137 0.00070
Cl3 0.00169 0.00140 -0.00274
Cl4 0.00216 -0.00254 0.00003
Cl5 0.00136 0.00051 0.00009
Cl6 0.00091 -0.00123 0.00141
Cl7 -0.00115 -0.00026 -0.00065
Cl8 -0.00038 -0.00212 -0.00030
Cl9 0.00187 0.00014 -0.00631
Cl10 -0.02279 0.00708 -0.00322
Cl11 -0.00060 0.00069 0.00085
Cl12 0.00070 -0.00255 0.00007
Cl13 0.00171 0.00020 -0.00221
Cl14 -0.00050 0.00191 -0.00061
Cl15 0.00077 0.00227 0.00022
Cl16 -0.00268 -0.00168 0.00145
Cl17 0.00048 -0.00154 -0.00033
Cl18 -0.00106 -0.00030 0.00230
Cl19 -0.00124 -0.00029 -0.00077
Cl20 0.00244 -0.00205 -0.00151
Cl21 0.00104 0.00069 0.00071
Cl22 0.00027 -0.00003 -0.00181
Cl23 -0.00026 0.00013 -0.00008
Cl24 -0.00069 0.00322 -0.00350
Cl25 -0.01489 -0.00508 -0.01075
Cl26 0.15203 0.06962 0.06770
Cl27 -0.01281 -0.00898 0.00724
Cl28 -0.00092 -0.00151 0.00027
Nb1 -0.10472 -0.05988 -0.05277
Nb2 0.00208 0.00137 0.00264
Nb3 -0.00237 -0.00255 0.00280
Nb4 0.00172 0.00011 -0.00470
Nb5 -0.00342 0.00406 0.00024
Ag1 -0.00075 -0.00212 0.00133
Ag2 0.00109 0.00044 0.00109
Ag3 -0.00022 0.00256 -0.00234

Cl26 moved by 0.00404 0.01444 0.00003
Cl1 0.00051 0.00168 0.00047
Cl2 -0.00071 -0.00041 0.00100
Cl3 0.00184 0.00187 -0.00319
Cl4 -0.00129 0.00407 0.00053
Cl5 0.00175 0.00088 0.00015
Cl6 0.00159 -0.00065 0.00211
Cl7 -0.00152 -0.00021 0.00370
Cl8 0.00377 -0.00005 0.00181
Cl9 -0.00074 -0.00390 0.00199
Cl10 0.00278 -0.00660 -0.00207
Cl11 -0.00122 0.00048 -0.00063
Cl12 0.00055 -0.00192 -0.00060
Cl13 0.00086 -0.00015 -0.00001
Cl14 -0.00053 0.00202 -0.00046
Cl15 0.00144 0.00129 0.00037
Cl16 -0.00096 0.00195 -0.00318
Cl17 -0.00003 0.00055 -0.00002
Cl18 -0.00087 -0.00022 0.00255
Cl19 -0.00064 0.00040 -0.00066
Cl20 0.00235 0.01816 0.00847
Cl21 0.00202 0.00111 0.00212
Cl22 0.00092 -0.00005 -0.00095
Cl23 0.00130 0.00027 0.00158
Cl24 -0.00060 0.00160 -0.00119
Cl25 0.01238 0.00697 0.00603
Cl26 -0.10535 -0.07820 -0.05051
Cl27 0.01264 0.00707 -0.00698
Cl28 -0.00089 -0.00318 0.00193
Nb1 0.07622 0.05137 0.04084
Nb2 -0.00184 0.00082 -0.00657
Nb3 -0.00293 -0.00099 -0.00283
Nb4 -0.00094 -0.00257 -0.00259
Nb5 -0.00181 -0.00238 0.00483
Ag1 -0.00240 0.00021 0.00096
Ag2 0.00091 -0.00185 0.00133
Ag3 0.00142 0.00058 -0.00032

Cl26 moved by -0.00404 -0.01444 -0.00003
Cl1 -0.00060 -0.00033 0.00359
Cl2 -0.00040 -0.00130 0.00074
Cl3 0.00161 0.00134 -0.00259
Cl4 0.00287 -0.00505 -0.00121
Cl5 0.00136 0.00035 0.00006
Cl6 0.00106 -0.00178 0.00129
Cl7 -0.00123 -0.00016 -0.00004
Cl8 0.00016 -0.00185 -0.00008
Cl9 0.00132 0.00266 -0.00227
Cl10 -0.00236 0.00377 0.00251
Cl11 -0.00063 0.00034 0.00051
Cl12 0.00088 -0.00303 -0.00008
Cl13 0.00165 0.00027 -0.00194
Cl14 -0.00052 0.00199 -0.00058
Cl15 0.00100 0.00156 0.00028
Cl16 -0.00285 -0.00314 0.00263
Cl17 0.00067 -0.00245 -0.00074
Cl18 -0.00114 -0.00050 0.00250
Cl19 -0.00108 -0.00019 -0.00067
Cl20 -0.00418 -0.01564 -0.00917
Cl21 0.00132 0.00088 0.00109
Cl22 0.00041 -0.00002 -0.00167
Cl23 -0.00006 0.00014 0.00014
Cl24 -0.00070 0.00307 -0.00321
Cl25 -0.00874 -0.00787 -0.00863
Cl26 0.10685 0.07787 0.05346
Cl27 -0.01345 -0.00477 0.00583
Cl28 -0.00093 -0.00167 0.00045
Nb1 -0.07980 -0.05230 -0.04057
Nb2 0.00143 0.00130 0.00150
Nb3 -0.00270 -0.00268 0.00203
Nb4 0.00139 0.00196 -0.00486
Nb5 -0.00337 0.00440 -0.00003
Ag1 -0.00091 -0.00238 0.00072
Ag2 0.00154 0.00180 0.00098
Ag3 0.00014 0.00341 -0.00197

Cl26 moved by 0.00007 0.00007 0.01500
Cl1 0.00036 0.00106 0.00092
Cl2 -0.00071 -0.00054 0.00096
Cl3 0.00169 0.00160 -0.00283
Cl4 -0.00039 0.00199 -0.00005
Cl5 0.00157 0.00066 0.00001
Cl6 0.00135 -0.00109 0.00180
Cl7 -0.00141 -0.00021 0.00390
Cl8 0.00318 -0.00034 0.00430
Cl9 0.00707 0.00028 0.01644
Cl10 0.00402 -0.00530 -0.00160
Cl11 -0.00119 0.00034 -0.00063
Cl12 0.00076 -0.00268 -0.00065
Cl13 0.00096 -0.00003 -0.00001
Cl14 -0.00060 0.00218 -0.00040
Cl15 0.00154 0.00069 0.00023
Cl16 -0.00156 -0.00121 -0.00060
Cl17 0.00025 -0.00051 -0.00028
Cl18 -0.00103 -0.00050 0.00274
Cl19 -0.00076 0.00025 -0.00069
Cl20 0.00029 0.01040 0.00102
Cl21 0.00246 0.00134 0.00258
Cl22 0.00108 0.00000 -0.00084
Cl23 0.00135 0.00028 0.00166
Cl24 -0.00067 0.00166 -0.00098
Cl25 0.00666 0.00158 0.00572
Cl26 -0.06650 -0.03652 -0.06367
Cl27 -0.00577 -0.00228 -0.00505
Cl28 -0.00103 -0.00309 0.00198
Nb1 0.05400 0.03102 0.04094
Nb2 -0.00162 0.00088 -0.00654
Nb3 -0.00336 -0.00155 -0.00349
Nb4 -0.00048 -0.00028 -0.00283
Nb5 -0.00207 0.00008 0.00390
Ag1 -0.00156 -0.00068 0.00071
Ag2 0.00102 -0.00076 0.00147
Ag3 0.00110 0.00129 -0.00014

Cl26 moved by -0.00007 -0.00007 -0.01500
Cl1 -0.00044 0.00028 0.00310
Cl2 -0.00041 -0.00116 0.00079
Cl3 0.00177 0.00161 -0.00295
Cl4 0.00202 -0.00308 -0.00069
Cl5 0.00156 0.00057 0.00021
Cl6 0.00129 -0.00133 0.00161
Cl7 -0.00132 -0.00014 -0.00023
Cl8 0.00080 -0.00153 -0.00234
Cl9 -0.00676 -0.00158 -0.01740
Cl10 -0.00369 0.00250 0.00210
Cl11 -0.00066 0.00048 0.00050
Cl12 0.00070 -0.00232 -0.00004
Cl13 0.00155 0.00014 -0.00192
Cl14 -0.00045 0.00182 -0.00063
Cl15 0.00088 0.00218 0.00043
Cl16 -0.00228 -0.00007 0.00017
Cl17 0.00039 -0.00138 -0.00046
Cl18 -0.00099 -0.00023 0.00234
Cl19 -0.00096 -0.00005 -0.00065
Cl20 -0.00208 -0.00742 -0.00138
Cl21 0.00088 0.00064 0.00063
Cl22 0.00025 -0.00007 -0.00178
Cl23 -0.00010 0.00014 0.00008
Cl24 -0.00063 0.00300 -0.00340
Cl25 -0.00285 -0.00228 -0.00834
Cl26 0.06560 0.03596 0.06418
Cl27 0.00523 0.00465 0.00371
Cl28 -0.00080 -0.00177 0.00041
Nb1 -0.05527 -0.03225 -0.03797
Nb2 0.00111 0.00118 0.00142
Nb3 -0.00227 -0.00208 0.00266
Nb4 0.00097 -0.00035 -0.00472
Nb5 -0.00315 0.00202 0.00095
Ag1 -0.00176 -0.00149 0.00092
Ag2 0.00143 0.00070 0.00087
Ag3 0.00045 0.00272 -0.00214

Cl27 moved by 0.01500 0.00002 0.00005
Cl1 0.00021 0.00157 0.00309
Cl2 -0.00030 -0.00135 0.00064
Cl3 0.00183 0.00183 -0.00292
Cl4 0.00066 0.00010 -0.00004
Cl5 0.00154 0.00066 0.00004
Cl6 0.00149 -0.00129 0.00171
Cl7 -0.00061 -0.00105 0.00031
Cl8 0.00182 -0.00084 0.00081
Cl9 0.00631 0.00172 -0.00813
Cl10 -0.00280 -0.00370 0.00256
Cl11 -0.00036 0.00069 0.00065
Cl12 0.00209 -0.00156 -0.00009
Cl13 0.00186 0.00007 -0.00232
Cl14 -0.00049 0.00198 -0.00063
Cl15 0.00122 0.00193 0.00024
Cl16 -0.00193 -0.00024 -0.00044
Cl17 0.00028 -0.00083 -0.00050
Cl18 -0.00079 -0.00008 0.00202
Cl19 0.00012 0.00067 -0.00014
Cl20 0.00487 -0.00430 -0.00928
Cl21 0.00150 0.00095 0.00142
Cl22 0.00032 -0.00009 -0.00169
Cl23 0.00019 0.00013 0.00049
Cl24 -0.00031 0.00253 -0.00319
Cl25 0.00164 -0.00074 0.00737
Cl26 0.01121 0.00949 -0.00547
Cl27 -0.05341 -0.02569 0.06070
Cl28 -0.00043 -0.00214 0.00011
Nb1 0.02936 0.02173 -0.04840
Nb2 -0.00019 0.00177 0.00034
Nb3 -0.00335 -0.00227 0.00265
Nb4 0.00014 -0.00127 -0.00281
Nb5 -0.00325 -0.00200 0.00061
Ag1 -0.00315 -0.00052 0.00144
Ag2 0.00168 0.00030 0.00050
Ag3 0.00101 0.00185 -0.00161

Cl27 moved by -0.01500 -0.00002 -0.00005
Cl1 -0.00030 -0.00025 0.00095
Cl2 -0.00082 -0.00036 0.00111
Cl3 0.00162 0.00138 -0.00286
Cl4 0.00099 -0.00124 -0.00069
Cl5 0.00157 0.00057 0.00017
Cl6 0.00114 -0.00113 0.00170
Cl7 -0.00216 0.00070 0.00336
Cl8 0.00213 -0.00105 0.00097
Cl9 -0.00574 -0.00303 0.00784
Cl10 0.00309 0.00086 -0.00209
Cl11 -0.00150 0.00013 -0.00077
Cl12 -0.00061 -0.00350 -0.00056
Cl13 0.00065 0.00004 0.00038
Cl14 -0.00057 0.00203 -0.00040
Cl15 0.00121 0.00092 0.00042
Cl16 -0.00190 -0.00105 0.00000
Cl17 0.00036 -0.00107 -0.00025
Cl18 -0.00123 -0.00066 0.00305
Cl19 -0.00186 -0.00047 -0.00121
Cl20 -0.00661 0.00722 0.00871
Cl21 0.00184 0.00104 0.00179
Cl22 0.00101 0.00003 -0.00093
Cl23 0.00104 0.00028 0.00123
Cl24 -0.00100 0.00214 -0.00121
Cl25 0.00210 -0.00001 -0.00999
Cl26 -0.01365 -0.01065 0.00577
Cl27 0.05291 0.02756 -0.06075
Cl28 -0.00140 -0.00271 0.00228
Nb1 -0.02940 -0.02158 0.04999
Nb2 -0.00021 0.00032 -0.00544
Nb3 -0.00227 -0.00138 -0.00348
Nb4 0.00034 0.00065 -0.00469
Nb5 -0.00195 0.00411 0.00420
Ag1 -0.00016 -0.00166 0.00025
Ag2 0.00077 -0.00034 0.00183
Ag3 0.00055 0.00215 -0.00068

Cl27 moved by 0.00404 0.01444 0.00003
Cl1 0.00072 0.00270 0.00327
Cl2 -0.00040 -0.00127 0.00067
Cl3 0.00198 0.00194 -0.00308
Cl4 0.00035 0.00075 0.00029
Cl5 0.00153 0.00080 -0.00001
Cl6 0.00130 -0.00080 0.00155
Cl7 -0.00186 0.00146 0.00172
Cl8 0.00161 -0.00099 0.00058
Cl9 0.00372 0.00484 -0.00814
Cl10 -0.00269 0.01113 -0.00841
Cl11 -0.00019 0.00111 0.00081
Cl12 -0.00070 0.00026 -0.00042
Cl13 0.00166 0.00008 -0.00190
Cl14 -0.00054 0.00204 -0.00062
Cl15 0.00088 0.00218 0.00004
Cl16 -0.00168 0.00000 -0.00067
Cl17 0.00006 -0.00041 -0.00040
Cl18 -0.00066 0.00005 0.00179
Cl19 0.00058 0.00251 -0.00107
Cl20 -0.00343 -0.00203 0.00349
Cl21 0.00128 0.00082 0.00123
Cl22 0.00034 -0.00010 -0.00164
Cl23 0.00012 0.00007 0.00039
Cl24 -0.00038 0.00246 -0.00303
Cl25 0.00204 -0.00394 0.00279
Cl26 0.01183 0.00524 -0.00474
Cl27 -0.04059 -0.05583 0.07266
Cl28 -0.00044 -0.00213 0.00018
Nb1 0.02967 0.03379 -0.05805
Nb2 0.00038 0.00218 0.00016
Nb3 -0.00299 -0.00205 0.00263
Nb4 0.00030 -0.00246 -0.00220
Nb5 -0.00311 -0.00367 0.00057
Ag1 -0.00282 -0.00012 0.00140
Ag2 0.00164 -0.00077 0.00018
Ag3 0.00045 0.00016 -0.00202

Cl27 moved by -0.00404 -0.01444 -0.00003
Cl1 -0.00086 -0.00149 0.00075
Cl2 -0.00071 -0.00045 0.00107
Cl3 0.00146 0.00126 -0.00268
Cl4 0.00131 -0.00191 -0.00103
Cl5 0.00158 0.00042 0.00022
Cl6 0.00133 -0.00162 0.00185
Cl7 -0.00091 -0.00175 0.00191
Cl8 0.00233 -0.00091 0.00119
Cl9 -0.00321 -0.00604 0.00783
Cl10 0.00286 -0.01363 0.00861
Cl11 -0.00168 -0.00031 -0.00093
Cl12 0.00217 -0.00530 -0.00026
Cl13 0.00085 0.00004 -0.00003
Cl14 -0.00052 0.00197 -0.00041
Cl15 0.00155 0.00068 0.00062
Cl16 -0.00216 -0.00130 0.00022
Cl17 0.00057 -0.00148 -0.00035
Cl18 -0.00135 -0.00078 0.00327
Cl19 -0.00235 -0.00240 -0.00022
Cl20 0.00162 0.00510 -0.00385
Cl21 0.00206 0.00116 0.00199
Cl22 0.00099 0.00004 -0.00098
Cl23 0.00110 0.00034 0.00132
Cl24 -0.00092 0.00222 -0.00138
Cl25 0.00167 0.00321 -0.00530
Cl26 -0.01422 -0.00661 0.00510
Cl27 0.03944 0.05826 -0.07199
Cl28 -0.00139 -0.00272 0.00220
Nb1 -0.02865 -0.03449 0.05881
Nb2 -0.00082 -0.00009 -0.00518
Nb3 -0.00264 -0.00162 -0.00346
Nb4 0.00019 0.00184 -0.00528
Nb5 -0.00211 0.00585 0.00423
Ag1 -0.00049 -0.00205 0.00029
Ag2 0.00081 0.00072 0.00217
Ag3 0.00110 0.00384 -0.00027

Cl27 moved by 0.00007 0.00007 0.01500
Cl1 0.00008 0.00018 0.00017
Cl2 -0.00115 0.00025 0.00141
Cl3 0.00134 0.00103 -0.00261
Cl4 0.00132 -0.00259 -0.00159
Cl5 0.00180 0.00058 0.00032
Cl6 0.00114 -0.00147 0.00179
Cl7 -0.00315 0.00074 0.00523
Cl8 0.00451 0.00011 0.00306
Cl9 -0.00373 -0.00461 0.01525
Cl10 0.00300 -0.01204 0.00205
Cl11 -0.00222 -0.00068 -0.00184
Cl12 0.00306 -0.00708 -0.00053
Cl13 0.00007 -0.00006 0.00189
Cl14 -0.00066 0.00229 -0.00023
Cl15 0.00188 0.00007 0.00049
Cl16 -0.00204 -0.00126 -0.00015
Cl17 0.00036 -0.00112 -0.00030
Cl18 -0.00150 -0.00099 0.00373
Cl19 -0.00319 -0.00244 -0.00110
Cl20 -0.01003 0.00905 0.00681
Cl21 0.00316 0.00191 0.00384
Cl22 0.00169 0.00015 -0.00023
Cl23 0.00193 0.00035 0.00216
Cl24 -0.00138 0.00152 0.00015
Cl25 0.01006 0.00101 0.01747
Cl26 -0.00903 -0.00514 -0.00404
Cl27 0.05846 0.05716 -0.16443
Cl28 -0.00205 -0.00348 0.00440
Nb1 -0.04950 -0.04650 0.12277
Nb2 -0.00036 0.00003 -0.01057
Nb3 -0.00335 -0.00128 -0.00910
Nb4 -0.00010 0.00171 -0.00549
Nb5 -0.00113 0.00962 0.00684
Ag1 -0.00090 -0.00063 -0.00098
Ag2 0.00070 0.00010 0.00293
Ag3 0.00090 0.00348 0.00044

Cl27 moved by -0.00007 -0.00007 -0.01500
Cl1 -0.00013 0.00121 0.00384
Cl2 0.00003 -0.00194 0.00034
Cl3 0.00211 0.00219 -0.00319
Cl4 0.00033 0.00145 0.00084
Cl5 0.00133 0.00065 -0.00010
Cl6 0.00151 -0.00096 0.00163
Cl7 0.00039 -0.00108 -0.00161
Cl8 -0.00052 -0.00198 -0.00125
Cl9 0.00427 0.00337 -0.01592
Cl10 -0.00278 0.00935 -0.00155
Cl11 0.00037 0.00150 0.00171
Cl12 -0.00160 0.00209 -0.00017
Cl13 0.00243 0.00017 -0.00383
Cl14 -0.00039 0.00170 -0.00081
Cl15 0.00054 0.00280 0.00018
Cl16 -0.00180 -0.00004 -0.00027
Cl17 0.00027 -0.00077 -0.00044
Cl18 -0.00052 0.00026 0.00135
Cl19 0.00143 0.00260 -0.00025
Cl20 0.00840 -0.00618 -0.00727
Cl21 0.00017 0.00007 -0.00064
Cl22 -0.00036 -0.00022 -0.00240
Cl23 -0.00069 0.00006 -0.00043
Cl24 0.00008 0.00316 -0.00454
Cl25 -0.00666 -0.00183 -0.02060
Cl26 0.00632 0.00366 0.00469
Cl27 -0.06323 -0.05877 0.17123
Cl28 0.00020 -0.00137 -0.00196
Nb1 0.05435 0.05028 -0.12765
Nb2 -0.00010 0.00202 0.00549
Nb3 -0.00226 -0.00235 0.00827
Nb4 0.00058 -0.00235 -0.00206
Nb5 -0.00409 -0.00753 -0.00191
Ag1 -0.00242 -0.00155 0.00265
Ag2 0.00177 -0.00018 -0.00062
Ag3 0.00065 0.00050 -0.00274

Cl28 moved by 0.01500 0.00002 0.00005
Cl1 0.00005 0.00064 0.00171
Cl2 0.00193 -0.00290 -0.00062
Cl3 0.00159 0.00132 -0.00252
Cl4 0.00093 -0.00112 -0.00056
Cl5 0.00123 0.00041 -0.00019
Cl6 0.00122 -0.00126 0.00149
Cl7 -0.00319 0.00154 0.00246
Cl8 0.01511 -0.00775 0.00591
Cl9 0.00071 -0.00050 -0.00116
Cl10 0.00015 -0.00133 0.00007
Cl11 -0.00104 0.00020 -0.00029
Cl12 0.00155 -0.00287 0.00007
Cl13 0.00520 -0.00076 -0.00453
Cl14 -0.00277 0.00203 0.00126
Cl15 0.00116 0.00154 0.00023
Cl16 -0.00187 -0.00055 -0.00054
Cl17 0.00027 -0.00089 -0.00047
Cl18 -0.00094 -0.00024 0.00231
Cl19 -0.00138 -0.00074 -0.00124
Cl20 -0.00077 0.00141 -0.00042
Cl21 -0.00003 0.00089 0.00836
Cl22 0.01477 0.00744 -0.00576
Cl23 -0.00040 0.00741 0.00350
Cl24 0.00620 -0.00474 -0.01254
Cl25 0.00186 -0.00042 -0.00122
Cl26 -0.00134 -0.00071 0.00013
Cl27 0.00022 0.00155 -0.00178
Cl28 -0.06709 0.00521 0.02763
Nb1 -0.00048 -0.00074 0.00339
Nb2 0.01397 -0.01468 -0.00459
Nb3 0.01403 0.00686 -0.02190
Nb4 0.00064 -0.00043 -0.00284
Nb5 -0.00216 0.00326 0.00309
Ag1 -0.00131 -0.00114 0.00108
Ag2 0.00119 0.00000 0.00144
Ag3 0.00077 0.00204 -0.00092

Cl28 moved by -0.01500 -0.00002 -0.00005
Cl1 -0.00013 0.00070 0.00234
Cl2 -0.00303 0.00112 0.00235
Cl3 0.00186 0.00189 -0.00325
Cl4 0.00071 -0.00002 -0.00018
Cl5 0.00189 0.00082 0.00040
Cl6 0.00142 -0.00117 0.00191
Cl7 0.00042 -0.00191 0.00118
Cl8 -0.01148 0.00611 -0.00433
Cl9 -0.00017 -0.00076 0.00075
Cl10 0.00011 -0.00143 0.00036
Cl11 -0.00081 0.00062 0.00018
Cl12 -0.00010 -0.00212 -0.00077
Cl13 -0.00269 0.00089 0.00250
Cl14 0.00170 0.00198 -0.00230
Cl15 0.00127 0.00133 0.00043
Cl16 -0.00197 -0.00074 0.00010
Cl17 0.00036 -0.00101 -0.00028
Cl18 -0.00108 -0.00049 0.00275
Cl19 -0.00038 0.00092 -0.00011
Cl20 -0.00101 0.00160 0.00001
Cl21 0.00332 0.00109 -0.00517
Cl22 -0.01376 -0.00781 0.00332
Cl23 0.00156 -0.00701 -0.00179
Cl24 -0.00756 0.00955 0.00833
Cl25 0.00181 -0.00034 -0.00140
Cl26 -0.00136 -0.00075 0.00036
Cl27 -0.00075 0.00083 0.00047
Cl28 0.06581 -0.01031 -0.02588
Nb1 0.00096 0.00040 -0.00069
Nb2 -0.01429 0.01727 -0.00047
Nb3 -0.01950 -0.01078 0.02168
Nb4 -0.00016 -0.00021 -0.00466
Nb5 -0.00301 -0.00115 0.00172
Ag1 -0.00200 -0.00103 0.00061
Ag2 0.00126 -0.00005 0.00089
Ag3 0.00078 0.00194 -0.00138

Cl28 moved by 0.00404 0.01444 0.00003
Cl1 0.00013 0.00103 0.00147
Cl2 -0.00872 0.01187 0.00686
Cl3 0.00199 0.00199 -0.00369
Cl4 0.00034 0.00065 -0.00044
Cl5 0.00245 0.00123 0.00057
Cl6 0.00144 -0.00088 0.00162
Cl7 -0.00103 0.00695 -0.00429
Cl8 -0.00474 -0.00163 -0.00144
Cl9 0.00045 -0.00065 -0.00129
Cl10 0.00044 -0.00192 -0.00016
Cl11 -0.00082 0.00086 -0.00029
Cl12 0.00084 -0.00101 0.00000
Cl13 0.00820 0.00069 -0.01246
Cl14 -0.00051 0.01198 -0.00832
Cl15 0.00104 0.00176 0.00025
Cl16 -0.00179 -0.00029 -0.00046
Cl17 -0.00030 0.00041 -0.00028
Cl18 -0.00092 -0.00009 0.00247
Cl19 -0.00015 0.00118 -0.00029
Cl20 -0.00053 0.00094 -0.00083
Cl21 -0.00055 -0.00266 -0.00023
Cl22 0.01505 0.00510 -0.00622
Cl23 0.00665 0.01884 0.01043
Cl24 -0.00541 -0.00246 0.00632
Cl25 0.00079 -0.00073 -0.00249
Cl26 -0.00223 -0.00124 -0.00042
Cl27 0.00013 0.00150 -0.00195
Cl28 -0.01053 -0.08831 0.02038
Nb1 0.00072 0.00169 0.00551
Nb2 0.00498 0.01736 -0.01309
Nb3 -0.00451 0.02005 0.00103
Nb4 -0.00024 -0.00352 -0.00425
Nb5 -0.00310 -0.00235 0.00329
Ag1 -0.00160 -0.00006 0.00154
Ag2 0.00121 -0.00024 0.00171
Ag3 0.00081 0.00193 -0.00059

Cl28 moved by -0.00404 -0.01444 -0.00003
Cl1 -0.00022 0.00031 0.00258
Cl2 0.00753 -0.01335 -0.00502
Cl3 0.00147 0.00123 -0.00211
Cl4 0.00131 -0.00177 -0.00029
Cl5 0.00068 0.00000 -0.00035
Cl6 0.00120 -0.00155 0.00179
Cl7 -0.00172 -0.00707 0.00769
Cl8 0.00869 -0.00038 0.00320
Cl9 0.00008 -0.00061 0.00088
Cl10 -0.00018 -0.00086 0.00059
Cl11 -0.00103 -0.00004 0.00017
Cl12 0.00060 -0.00398 -0.00071
Cl13 -0.00573 -0.00068 0.01051
Cl14 -0.00053 -0.00831 0.00759
Cl15 0.00138 0.00109 0.00041
Cl16 -0.00204 -0.00101 0.00003
Cl17 0.00093 -0.00230 -0.00046
Cl18 -0.00111 -0.00064 0.00261
Cl19 -0.00156 -0.00100 -0.00105
Cl20 -0.00125 0.00207 0.00042
Cl21 0.00388 0.00466 0.00329
Cl22 -0.01408 -0.00523 0.00370
Cl23 -0.00521 -0.01776 -0.00835
Cl24 0.00414 0.00706 -0.01077
Cl25 0.00288 -0.00003 -0.00013
Cl26 -0.00048 -0.00022 0.00090
Cl27 -0.00068 0.00087 0.00068
Cl28 0.01015 0.08120 -0.01907
Nb1 -0.00022 -0.00200 -0.00283
Nb2 -0.00638 -0.01327 0.00781
Nb3 -0.00136 -0.02387 -0.00096
Nb4 0.00072 0.00290 -0.00330
Nb5 -0.00214 0.00439 0.00151
Ag1 -0.00171 -0.00210 0.00016
Ag2 0.00124 0.00018 0.00061
Ag3 0.00074 0.00206 -0.00171

Cl28 moved by 0.00007 0.00007 0.01500
Cl1 -0.00036 0.00033 0.00306
Cl2 0.00273 -0.00646 -0.00042
Cl3 0.00176 0.00151 -0.00283
Cl4 0.00109 -0.00078 0.00006
Cl5 0.00146 0.00052 0.00022
Cl6 0.00146 -0.00127 0.00213
Cl7 -0.00025 -0.00783 0.00377
Cl8 0.00940 -0.00631 0.00062
Cl9 -0.00031 -0.00082 0.00212
Cl10 -0.00018 -0.00084 0.00076
Cl11 -0.00069 0.00056 0.00067
Cl12 0.00087 -0.00082 0.00055
Cl13 -0.00537 0.00211 0.01172
Cl14 0.00102 -0.00576 0.00115
Cl15 0.00116 0.00156 0.00043
Cl16 -0.00212 -0.00092 0.00051
Cl17 0.00076 -0.00171 -0.00030
Cl18 -0.00106 -0.00047 0.00269
Cl19 -0.00050 0.00048 -0.00015
Cl20 -0.00119 0.00190 0.00057
Cl21 0.00677 0.00284 0.02104
Cl22 -0.00716 -0.00310 -0.00403
Cl23 0.00095 0.00449 -0.00041
Cl24 -0.01083 0.01393 0.00436
Cl25 0.00339 0.00011 0.00071
Cl26 -0.00043 -0.00022 0.00103
Cl27 -0.00135 0.00044 0.00251
Cl28 0.02673 0.01111 -0.09586
Nb1 -0.00013 -0.00125 -0.00583
Nb2 -0.01112 0.01947 0.01658
Nb3 -0.01446 -0.02383 0.03915
Nb4 0.00011 0.00101 -0.00470
Nb5 -0.00249 0.00037 0.00080
Ag1 -0.00169 -0.00238 -0.00091
Ag2 0.00126 0.00014 0.00029
Ag3 0.00076 0.00189 -0.00204

Cl28 moved by -0.00007 -0.00007 -0.01500
Cl1 0.00027 0.00100 0.00099
Cl2 -0.00376 0.00463 0.00208
Cl3 0.00169 0.00169 -0.00293
Cl4 0.00056 -0.00036 -0.00079
Cl5 0.00164 0.00071 -0.00002
Cl6 0.00118 -0.00116 0.00127
Cl7 -0.00252 0.00766 -0.00017
Cl8 -0.00545 0.00444 0.00122
Cl9 0.00084 -0.00044 -0.00252
Cl10 0.00043 -0.00191 -0.00032
Cl11 -0.00116 0.00025 -0.00078
Cl12 0.00057 -0.00423 -0.00127
Cl13 0.00781 -0.00193 -0.01341
Cl14 -0.00205 0.00961 -0.00215
Cl15 0.00127 0.00129 0.00023
Cl16 -0.00171 -0.00037 -0.00096
Cl17 -0.00011 -0.00019 -0.00045
Cl18 -0.00095 -0.00025 0.00236
Cl19 -0.00123 -0.00029 -0.00119
Cl20 -0.00059 0.00111 -0.00097
Cl21 -0.00322 -0.00081 -0.01714
Cl22 0.00845 0.00305 0.00130
Cl23 0.00030 -0.00416 0.00208
Cl24 0.00931 -0.00906 -0.00867
Cl25 0.00031 -0.00086 -0.00329
Cl26 -0.00226 -0.00123 -0.00053
Cl27 0.00083 0.00193 -0.00384
Cl28 -0.02685 -0.01430 0.09487
Nb1 0.00061 0.00090 0.00846
Nb2 0.01057 -0.01733 -0.02179
Nb3 0.00723 0.01835 -0.03724
Nb4 0.00037 -0.00161 -0.00276
Nb5 -0.00275 0.00178 0.00397
Ag1 -0.00162 0.00019 0.00259
Ag2 0.00119 -0.00018 0.00204
Ag3 0.00079 0.00209 -0.00026

Nb1 moved by 0.01500 0.00002 0.00005
Cl1 0.00032 0.00061 0.00176
Cl2 -0.00075 -0.00082 0.00094
Cl3 0.00176 0.00163 -0.00340
Cl4 0.00211 -0.00150 0.00104
Cl5 0.00031 0.00028 -0.00042
Cl6 0.00047 0.00157 0.00240
Cl7 -0.00142 -0.00016 0.00221
Cl8 -0.00052 -0.00216 -0.00062
Cl9 0.00440 0.00250 -0.00289
Cl10 0.03464 -0.03545 -0.00387
Cl11 -0.00211 0.00294 0.00002
Cl12 0.00051 -0.00221 -0.00009
Cl13 0.00037 0.00009 0.00004
Cl14 -0.00067 0.00173 -0.00046
Cl15 -0.00061 0.00351 -0.00040
Cl16 -0.00180 -0.00071 0.00045
Cl17 0.00102 -0.00121 0.00059
Cl18 -0.00118 -0.00022 0.00238
Cl19 -0.00254 -0.00031 -0.00143
Cl20 0.03115 -0.02993 -0.00958
Cl21 -0.00042 -0.00081 -0.00184
Cl22 0.00012 -0.00006 -0.00188
Cl23 0.00015 0.00022 0.00040
Cl24 -0.00135 0.00311 -0.00229
Cl25 0.03273 0.02247 0.01443
Cl26 0.10378 0.05382 0.05640
Cl27 0.02942 0.02312 -0.05214
Cl28 -0.00162 -0.00172 0.00080
Nb1 -0.24196 -0.02197 -0.00837
Nb2 0.00403 0.00154 -0.00096
Nb3 0.00218 -0.00070 0.00094
Nb4 0.00260 -0.00192 -0.00459
Nb5 -0.00038 0.00136 0.00357
Ag1 0.01288 -0.00678 0.00699
Ag2 -0.00347 -0.00740 0.00165
Ag3 -0.00415 -0.00445 -0.00178

Nb1 moved by -0.01500 -0.00002 -0.00005
Cl1 -0.00040 0.00073 0.00226
Cl2 -0.00036 -0.00089 0.00081
Cl3 0.00169 0.00158 -0.00238
Cl4 -0.00045 0.00036 -0.00178
Cl5 0.00280 0.00094 0.00063
Cl6 0.00217 -0.00400 0.00099
Cl7 -0.00135 -0.00021 0.00142
Cl8 0.00449 0.00027 0.00236
Cl9 -0.00401 -0.00386 0.00293
Cl10 -0.03497 0.03440 0.00454
Cl11 0.00025 -0.00212 -0.00013
Cl12 0.00096 -0.00278 -0.00060
Cl13 0.00214 0.00003 -0.00197
Cl14 -0.00039 0.00228 -0.00057
Cl15 0.00306 -0.00067 0.00105
Cl16 -0.00201 -0.00060 -0.00087
Cl17 -0.00040 -0.00068 -0.00133
Cl18 -0.00083 -0.00051 0.00268
Cl19 0.00083 0.00052 0.00010
Cl20 -0.03233 0.03145 0.00887
Cl21 0.00377 0.00281 0.00510
Cl22 0.00121 0.00000 -0.00074
Cl23 0.00109 0.00020 0.00133
Cl24 0.00005 0.00156 -0.00209
Cl25 -0.03185 -0.02506 -0.01906
Cl26 -0.10030 -0.05130 -0.05185
Cl27 -0.02937 -0.02091 0.05145
Cl28 -0.00019 -0.00313 0.00158
Nb1 0.23864 0.01953 0.00802
Nb2 -0.00449 0.00055 -0.00414
Nb3 -0.00784 -0.00299 -0.00179
Nb4 -0.00210 0.00134 -0.00291
Nb5 -0.00487 0.00075 0.00125
Ag1 -0.01628 0.00459 -0.00531
Ag2 0.00593 0.00739 0.00070
Ag3 0.00572 0.00843 -0.00053

Nb1 moved by 0.00404 0.01444 0.00003
Cl1 -0.00248 -0.00470 0.00711
Cl2 -0.00048 -0.00106 0.00089
Cl3 0.00074 -0.00038 -0.00120
Cl4 0.00435 -0.01139 -0.00321
Cl5 0.00053 -0.00147 -0.00007
Cl6 0.00119 -0.00619 0.00101
Cl7 0.00010 0.00096 -0.00015
Cl8 0.00130 -0.00118 0.00031
Cl9 0.00155 0.01397 -0.01299
Cl10 -0.03411 0.05596 0.00641
Cl11 -0.00091 -0.00471 -0.00081
Cl12 0.00317 -0.00870 0.00038
Cl13 0.00211 0.00164 -0.00254
Cl14 -0.00057 0.00187 -0.00044
Cl15 0.00201 -0.00295 0.00136
Cl16 -0.00450 -0.00630 0.00586
Cl17 0.00374 -0.01049 -0.00258
Cl18 -0.00208 -0.00204 0.00425
Cl19 -0.00225 -0.00229 -0.00098
Cl20 -0.03663 0.06199 0.01255
Cl21 0.00120 0.00039 -0.00063
Cl22 0.00047 0.00016 -0.00205
Cl23 0.00034 0.00042 0.00025
Cl24 -0.00147 0.00466 -0.00276
Cl25 0.02734 0.02897 0.01182
Cl26 0.08342 0.05017 0.04604
Cl27 0.02838 0.03558 -0.06053
Cl28 -0.00165 -0.00023 0.00003
Nb1 -0.08517 -0.25197 -0.00507
Nb2 0.00016 -0.00181 0.00204
Nb3 -0.00155 -0.00488 0.00364
Nb4 0.00072 0.02054 -0.01067
Nb5 -0.00338 0.02427 -0.00358
Ag1 0.01013 -0.01254 0.00384
Ag2 0.00239 0.01556 0.00233
Ag3 0.00187 0.01814 0.00012

Nb1 moved by -0.00404 -0.01444 -0.00003
Cl1 0.00234 0.00600 -0.00307
Cl2 -0.00064 -0.00064 0.00086
Cl3 0.00271 0.00358 -0.00459
Cl4 -0.00270 0.01025 0.00247
Cl5 0.00257 0.00268 0.00029
Cl6 0.00146 0.00379 0.00243
Cl7 -0.00286 -0.00132 0.00374
Cl8 0.00266 -0.00072 0.00144
Cl9 -0.00097 -0.01543 0.01246
Cl10 0.03202 -0.05604 -0.00573
Cl11 -0.00096 0.00550 0.00066
Cl12 -0.00171 0.00370 -0.00109
Cl13 0.00040 -0.00153 0.00062
Cl14 -0.00048 0.00213 -0.00059
Cl15 0.00043 0.00581 -0.00069
Cl16 0.00072 0.00502 -0.00631
Cl17 -0.00311 0.00864 0.00186
Cl18 0.00007 0.00131 0.00082
Cl19 0.00055 0.00251 -0.00036
Cl20 0.03737 -0.06183 -0.01375
Cl21 0.00214 0.00159 0.00386
Cl22 0.00085 -0.00023 -0.00058
Cl23 0.00091 -0.00001 0.00148
Cl24 0.00016 0.00001 -0.00162
Cl25 -0.02534 -0.03003 -0.01556
Cl26 -0.08229 -0.05079 -0.04330
Cl27 -0.02928 -0.03290 0.06071
Cl28 -0.00017 -0.00462 0.00234
Nb1 0.08363 0.25118 0.00577
Nb2 -0.00062 0.00388 -0.00714
Nb3 -0.00408 0.00122 -0.00448
Nb4 -0.00025 -0.02119 0.00317
Nb5 -0.00184 -0.02215 0.00841
Ag1 -0.01342 0.01034 -0.00210
Ag2 0.00009 -0.01561 0.00000
Ag3 -0.00035 -0.01415 -0.00242

Nb1 moved by 0.00007 0.00007 0.01500
Cl1 -0.00122 0.00097 0.00755
Cl2 0.00036 -0.00281 -0.00026
Cl3 0.00276 0.00269 -0.00467
Cl4 0.00165 -0.00164 0.00057
Cl5 0.00281 0.00162 0.00126
Cl6 0.00370 -0.00003 0.00457
Cl7 0.00241 0.00141 -0.00642
Cl8 -0.00326 -0.00288 -0.00344
Cl9 -0.00676 -0.01893 0.05463
Cl10 0.00169 -0.00632 0.00983
Cl11 0.00101 0.00099 0.00217
Cl12 -0.00159 0.00294 0.00113
Cl13 0.00465 -0.00020 -0.01006
Cl14 0.00046 0.00003 -0.00170
Cl15 -0.00163 0.00955 0.00083
Cl16 -0.00314 -0.00062 0.00523
Cl17 0.00084 -0.00127 0.00024
Cl18 -0.00030 0.00122 0.00086
Cl19 0.00143 0.00133 0.00037
Cl20 -0.01783 0.02587 0.01576
Cl21 -0.00344 -0.00168 -0.00439
Cl22 -0.00285 -0.00057 -0.00506
Cl23 -0.00284 -0.00014 -0.00301
Cl24 0.00108 0.00552 -0.00979
Cl25 0.03542 0.01992 0.02712
Cl26 0.05186 0.02772 0.03969
Cl27 -0.05173 -0.04770 0.12860
Cl28 0.00114 0.00135 -0.00599
Nb1 -0.00718 -0.00333 -0.27946
Nb2 0.00156 0.00095 0.02312
Nb3 -0.00101 -0.00142 0.02544
Nb4 0.00061 -0.00990 -0.01045
Nb5 -0.00483 -0.00700 -0.00331
Ag1 -0.01014 -0.00273 0.00846
Ag2 0.00253 0.00123 -0.00357
Ag3 0.00181 0.00386 -0.00584

Nb1 moved by -0.00007 -0.00007 -0.01500
Cl1 0.00115 0.00038 -0.00350
Cl2 -0.00148 0.00110 0.00201
Cl3 0.00068 0.00051 -0.00108
Cl4 0.00001 0.00051 -0.00129
Cl5 0.00028 -0.00043 -0.00106
Cl6 -0.00106 -0.00240 -0.00117
Cl7 -0.00517 -0.00180 0.01004
Cl8 0.00720 0.00097 0.00523
Cl9 0.00900 0.01971 -0.05964
Cl10 -0.00079 0.00251 -0.00936
Cl11 -0.00285 -0.00018 -0.00228
Cl12 0.00305 -0.00789 -0.00181
Cl13 -0.00215 0.00036 0.00820
Cl14 -0.00152 0.00399 0.00068
Cl15 0.00406 -0.00676 -0.00018
Cl16 -0.00067 -0.00071 -0.00570
Cl17 -0.00022 -0.00061 -0.00099
Cl18 -0.00170 -0.00195 0.00418
Cl19 -0.00313 -0.00109 -0.00171
Cl20 0.01562 -0.02219 -0.01551
Cl21 0.00683 0.00370 0.00766
Cl22 0.00419 0.00051 0.00245
Cl23 0.00410 0.00055 0.00475
Cl24 -0.00239 -0.00085 0.00544
Cl25 -0.03274 -0.02129 -0.02957
Cl26 -0.05316 -0.02848 -0.03929
Cl27 0.04693 0.04600 -0.12180
Cl28 -0.00295 -0.00622 0.00837
Nb1 0.00958 0.00528 0.27785
Nb2 -0.00202 0.00116 -0.02824
Nb3 -0.00463 -0.00227 -0.02642
Nb4 -0.00012 0.00934 0.00303
Nb5 -0.00043 0.00908 0.00806
Ag1 0.00689 0.00060 -0.00682
Ag2 -0.00009 -0.00125 0.00593
Ag3 -0.00027 0.00009 0.00357

Nb2 moved by 0.01500 0.00002 0.00005
Cl1 -0.00003 0.00070 0.00144
Cl2 0.05104 -0.07464 -0.01228
Cl3 0.00074 0.00140 -0.00131
Cl4 -0.00015 -0.00014 -0.00063
Cl5 0.00338 0.00139 0.00124
Cl6 0.00115 -0.00155 0.00167
Cl7 0.05237 0.01707 -0.07562
Cl8 0.09246 0.04373 0.04591
Cl9 -0.00056 -0.00055 -0.00012
Cl10 -0.00108 0.00014 0.00028
Cl11 -0.00223 -0.00080 -0.00022
Cl12 0.00144 -0.00444 -0.00045
Cl13 0.00368 -0.00160 -0.00258
Cl14 0.00181 0.00149 -0.00272
Cl15 0.00327 -0.00054 -0.00047
Cl16 -0.00114 -0.00090 -0.00100
Cl17 0.00081 -0.00155 -0.00089
Cl18 -0.00064 -0.00050 0.00229
Cl19 -0.00181 -0.00007 -0.00122
Cl20 -0.00104 0.00134 -0.00012
Cl21 0.00731 0.00169 0.00197
Cl22 0.00672 0.00035 -0.00016
Cl23 0.10008 0.02458 0.06489
Cl24 0.01307 -0.00626 -0.00378
Cl25 0.00145 -0.00018 -0.00189
Cl26 -0.00363 -0.00181 -0.00111
Cl27 -0.00025 0.00182 -0.00080
Cl28 0.01319 -0.00034 -0.00970
Nb1 0.00452 -0.00095 0.00320
Nb2 -0.31216 -0.01251 -0.02120
Nb3 -0.03015 0.00614 0.01540
Nb4 -0.00409 0.00296 -0.00281
Nb5 0.00110 0.00383 0.00257
Ag1 -0.00279 -0.00189 -0.00013
Ag2 0.00100 0.00034 0.00118
Ag3 0.00115 0.00224 -0.00084

Nb2 moved by -0.01500 -0.00002 -0.00005
Cl1 -0.00005 0.00065 0.00261
Cl2 -0.05230 0.07506 0.01440
Cl3 0.00271 0.00180 -0.00446
Cl4 0.00180 -0.00100 -0.00009
Cl5 -0.00026 -0.00016 -0.00104
Cl6 0.00150 -0.00088 0.00173
Cl7 -0.05493 -0.01694 0.07702
Cl8 -0.09441 -0.04927 -0.04796
Cl9 0.00109 -0.00070 -0.00030
Cl10 0.00134 -0.00291 0.00017
Cl11 0.00038 0.00162 0.00011
Cl12 0.00001 -0.00053 -0.00024
Cl13 -0.00117 0.00171 0.00063
Cl14 -0.00286 0.00252 0.00169
Cl15 -0.00084 0.00338 0.00109
Cl16 -0.00270 -0.00040 0.00056
Cl17 -0.00018 -0.00034 0.00014
Cl18 -0.00137 -0.00025 0.00277
Cl19 0.00009 0.00027 -0.00011
Cl20 -0.00074 0.00167 -0.00028
Cl21 -0.00397 0.00033 0.00121
Cl22 -0.00541 -0.00038 -0.00250
Cl23 -0.09269 -0.02213 -0.05829
Cl24 -0.01429 0.01112 -0.00080
Cl25 0.00222 -0.00058 -0.00073
Cl26 0.00091 0.00034 0.00162
Cl27 -0.00028 0.00057 -0.00048
Cl28 -0.01509 -0.00426 0.01198
Nb1 -0.00401 0.00062 -0.00051
Nb2 0.31140 0.01319 0.01714
Nb3 0.02454 -0.00990 -0.01611
Nb4 0.00457 -0.00357 -0.00468
Nb5 -0.00633 -0.00177 0.00221
Ag1 -0.00052 -0.00029 0.00184
Ag2 0.00145 -0.00039 0.00115
Ag3 0.00040 0.00175 -0.00146

Nb2 moved by 0.00404 0.01444 0.00003
Cl1 -0.00048 -0.00078 0.00347
Cl2 -0.06210 0.14150 0.02339
Cl3 -0.00079 -0.00117 0.00449
Cl4 0.00167 -0.00347 0.00024
Cl5 -0.00158 -0.00096 -0.00174
Cl6 0.00045 -0.00177 0.00071
Cl7 0.02591 0.02462 -0.04358
Cl8 0.08279 0.05151 0.04365
Cl9 -0.00051 -0.00047 0.00100
Cl10 -0.00164 0.00157 0.00080
Cl11 -0.00094 -0.00079 0.00058
Cl12 0.00401 -0.00992 0.00000
Cl13 -0.00207 -0.00010 0.00609
Cl14 0.00319 -0.00545 0.00053
Cl15 0.00136 0.00277 -0.00003
Cl16 -0.00173 -0.00078 -0.00180
Cl17 0.00171 -0.00366 -0.00119
Cl18 0.00020 0.00057 -0.00086
Cl19 -0.00257 -0.00156 -0.00084
Cl20 -0.00056 0.00075 0.00003
Cl21 0.00651 0.00266 0.00808
Cl22 0.00045 -0.00160 0.00166
Cl23 0.04131 0.01893 0.02820
Cl24 0.00816 0.01604 -0.01393
Cl25 0.00274 0.00021 -0.00032
Cl26 -0.00228 -0.00118 -0.00027
Cl27 0.00044 0.00230 -0.00165
Cl28 -0.01212 0.01678 0.01593
Nb1 0.00189 -0.00332 0.00179
Nb2 -0.09282 -0.28515 -0.03142
Nb3 -0.00026 0.02048 -0.03794
Nb4 0.00190 0.00357 0.00521
Nb5 -0.00155 0.01865 -0.00669
Ag1 -0.00249 -0.00352 -0.00217
Ag2 0.00114 0.00110 0.00062
Ag3 0.00066 0.00164 -0.00203

Nb2 moved by -0.00404 -0.01444 -0.00003
Cl1 0.00040 0.00213 0.00059
Cl2 0.05630 -0.13660 -0.02015
Cl3 0.00423 0.00436 -0.01023
Cl4 -0.00003 0.00238 -0.00094
Cl5 0.00471 0.00218 0.00191
Cl6 0.00220 -0.00065 0.00270
Cl7 -0.02874 -0.02530 0.04675
Cl8 -0.08261 -0.05395 -0.04399
Cl9 0.00105 -0.00078 -0.00143
Cl10 0.00191 -0.00436 -0.00036
Cl11 -0.00089 0.00165 -0.00069
Cl12 -0.00258 0.00502 -0.00066
Cl13 0.00460 0.00021 -0.00808
Cl14 -0.00425 0.00943 -0.00157
Cl15 0.00105 0.00009 0.00068
Cl16 -0.00211 -0.00051 0.00138
Cl17 -0.00109 0.00179 0.00045
Cl18 -0.00223 -0.00130 0.00594
Cl19 0.00088 0.00179 -0.00046
Cl20 -0.00121 0.00225 -0.00044
Cl21 -0.00322 -0.00067 -0.00497
Cl22 0.00085 0.00148 -0.00432
Cl23 -0.03886 -0.01854 -0.02554
Cl24 -0.00964 -0.01118 0.00984
Cl25 0.00092 -0.00098 -0.00230
Cl26 -0.00044 -0.00028 0.00076
Cl27 -0.00098 0.00007 0.00039
Cl28 0.01119 -0.02346 -0.01363
Nb1 -0.00138 0.00306 0.00091
Nb2 0.09904 0.28337 0.02601
Nb3 -0.00537 -0.02431 0.03749
Nb4 -0.00140 -0.00423 -0.01274
Nb5 -0.00369 -0.01672 0.01140
Ag1 -0.00081 0.00136 0.00388
Ag2 0.00132 -0.00116 0.00171
Ag3 0.00089 0.00235 -0.00026

Nb2 moved by 0.00007 0.00007 0.01500
Cl1 0.00061 0.00136 0.00018
Cl2 -0.01778 0.03339 0.02159
Cl3 0.00026 0.00083 0.00087
Cl4 -0.00062 0.00474 0.00087
Cl5 -0.00209 -0.00129 -0.00266
Cl6 -0.00053 -0.00247 -0.00175
Cl7 -0.07743 -0.03275 0.16288
Cl8 0.04648 0.02316 0.03378
Cl9 0.00305 0.00133 -0.00871
Cl10 0.00108 -0.00262 -0.00172
Cl11 -0.00015 0.00205 -0.00101
Cl12 0.00131 -0.00305 -0.00040
Cl13 0.00116 0.00349 -0.00114
Cl14 -0.00496 0.00717 0.00297
Cl15 0.00275 -0.00185 -0.00185
Cl16 -0.00037 0.00034 -0.00573
Cl17 0.00062 -0.00263 -0.00232
Cl18 0.00035 0.00040 -0.00103
Cl19 0.00135 0.00140 0.00068
Cl20 0.00026 -0.00069 -0.00231
Cl21 0.00142 0.00495 0.00359
Cl22 0.00486 0.00475 0.00323
Cl23 0.07343 0.01951 0.05991
Cl24 -0.01597 0.01391 0.02258
Cl25 -0.00133 -0.00192 -0.00537
Cl26 -0.00653 -0.00348 -0.00372
Cl27 0.00264 0.00319 -0.00869
Cl28 -0.00312 -0.01233 0.02039
Nb1 0.00180 0.00410 0.02703
Nb2 -0.02356 -0.02530 -0.31249
Nb3 0.01309 -0.04026 -0.02264
Nb4 0.00110 0.00636 0.01209
Nb5 -0.00360 -0.00583 -0.00325
Ag1 -0.00145 -0.00162 0.00736
Ag2 0.00151 0.00047 0.00430
Ag3 0.00034 0.00117 0.00249

Nb2 moved by -0.00007 -0.00007 -0.01500
Cl1 -0.00069 -0.00002 0.00384
Cl2 0.01720 -0.03570 -0.02072
Cl3 0.00320 0.00236 -0.00668
Cl4 0.00227 -0.00593 -0.00161
Cl5 0.00519 0.00250 0.00286
Cl6 0.00317 0.00004 0.00516
Cl7 0.08118 0.03493 -0.16934
Cl8 -0.04373 -0.02572 -0.03222
Cl9 -0.00250 -0.00258 0.00825
Cl10 -0.00085 -0.00013 0.00218
Cl11 -0.00171 -0.00127 0.00089
Cl12 0.00015 -0.00194 -0.00029
Cl13 0.00133 -0.00340 -0.00074
Cl14 0.00388 -0.00314 -0.00400
Cl15 -0.00030 0.00466 0.00248
Cl16 -0.00346 -0.00163 0.00528
Cl17 0.00001 0.00073 0.00158
Cl18 -0.00237 -0.00115 0.00612
Cl19 -0.00309 -0.00121 -0.00203
Cl20 -0.00205 0.00370 0.00190
Cl21 0.00194 -0.00293 -0.00033
Cl22 -0.00353 -0.00474 -0.00586
Cl23 -0.06921 -0.01829 -0.05782
Cl24 0.01364 -0.01017 -0.02489
Cl25 0.00500 0.00117 0.00275
Cl26 0.00380 0.00201 0.00418
Cl27 -0.00319 -0.00077 0.00743
Cl28 0.00114 0.00804 -0.01819
Nb1 -0.00126 -0.00445 -0.02430
Nb2 0.01538 0.02584 0.31628
Nb3 -0.01861 0.03636 0.02166
Nb4 -0.00062 -0.00688 -0.01957
Nb5 -0.00161 0.00797 0.00816
Ag1 -0.00187 -0.00057 -0.00566
Ag2 0.00093 -0.00052 -0.00197
Ag3 0.00122 0.00283 -0.00478

Nb3 moved by 0.01500 0.00002 0.00005
Cl1 0.00064 0.00051 0.00111
Cl2 0.00199 -0.00194 -0.00156
Cl3 0.00220 0.00157 -0.00311
Cl4 0.00130 -0.00133 -0.00095
Cl5 0.00117 0.00055 -0.00017
Cl6 0.00000 -0.00258 0.00139
Cl7 0.00119 -0.00166 0.00000
Cl8 0.00785 -0.00004 0.00157
Cl9 -0.00278 0.00031 0.00076
Cl10 -0.00016 -0.00165 0.00037
Cl11 -0.00115 0.00008 -0.00020
Cl12 0.00228 -0.00535 -0.00072
Cl13 0.04693 0.01660 -0.06099
Cl14 0.05365 -0.07843 -0.01369
Cl15 0.00226 -0.00327 0.00030
Cl16 -0.00184 -0.00078 -0.00072
Cl17 -0.00073 -0.00050 -0.00034
Cl18 -0.00202 -0.00073 0.00456
Cl19 0.00058 0.00069 0.00039
Cl20 -0.00230 0.00298 0.00017
Cl21 0.07507 0.03155 0.03544
Cl22 0.10153 0.02635 0.06220
Cl23 0.00609 -0.00025 0.00172
Cl24 0.01329 0.00465 -0.01062
Cl25 -0.00067 -0.00046 -0.00537
Cl26 -0.00179 -0.00073 -0.00030
Cl27 -0.00080 0.00116 -0.00120
Cl28 0.01579 -0.00875 -0.00961
Nb1 0.00524 -0.00025 0.00318
Nb2 -0.02757 0.01127 0.01324
Nb3 -0.28820 -0.00026 -0.02167
Nb4 0.00298 0.00337 -0.00435
Nb5 -0.00633 0.00463 0.00370
Ag1 -0.00781 0.00023 0.00515
Ag2 0.00151 0.00012 0.00140
Ag3 0.00062 0.00237 -0.00104

Nb3 moved by -0.01500 -0.00002 -0.00005
Cl1 -0.00072 0.00083 0.00294
Cl2 -0.00311 0.00022 0.00331
Cl3 0.00125 0.00166 -0.00267
Cl4 0.00035 0.00019 0.00022
Cl5 0.00194 0.00067 0.00037
Cl6 0.00264 0.00016 0.00201
Cl7 -0.00394 0.00130 0.00363
Cl8 -0.00392 -0.00189 0.00021
Cl9 0.00331 -0.00156 -0.00117
Cl10 0.00041 -0.00111 0.00006
Cl11 -0.00070 0.00074 0.00009
Cl12 -0.00083 0.00037 0.00006
Cl13 -0.04449 -0.01684 0.06081
Cl14 -0.05447 0.07999 0.01227
Cl15 0.00018 0.00612 0.00037
Cl16 -0.00200 -0.00052 0.00028
Cl17 0.00137 -0.00139 -0.00041
Cl18 0.00002 0.00002 0.00047
Cl19 -0.00230 -0.00048 -0.00171
Cl20 0.00052 0.00004 -0.00059
Cl21 -0.06746 -0.02691 -0.02900
Cl22 -0.10668 -0.02880 -0.06991
Cl23 -0.00485 0.00065 0.00002
Cl24 -0.01454 -0.00021 0.00630
Cl25 0.00439 -0.00029 0.00279
Cl26 -0.00090 -0.00073 0.00080
Cl27 0.00026 0.00121 -0.00006
Cl28 -0.01772 0.00379 0.01196
Nb1 -0.00478 -0.00009 -0.00056
Nb2 0.02713 -0.00911 -0.01837
Nb3 0.28467 -0.00047 0.02137
Nb4 -0.00250 -0.00397 -0.00312
Nb5 0.00110 -0.00254 0.00109
Ag1 0.00451 -0.00247 -0.00354
Ag2 0.00094 -0.00017 0.00093
Ag3 0.00094 0.00161 -0.00126

Nb3 moved by 0.00404 0.01444 0.00003
Cl1 0.00026 0.00047 0.00030
Cl2 0.00316 -0.00826 0.00109
Cl3 0.00314 0.00261 -0.00654
Cl4 0.00214 -0.00373 -0.00127
Cl5 -0.00041 -0.00154 -0.00033
Cl6 0.00105 -0.00304 0.00193
Cl7 -0.00487 -0.00037 0.00838
Cl8 0.00673 0.00007 0.00595
Cl9 -0.00062 0.00080 -0.00141
Cl10 0.00028 -0.00209 0.00031
Cl11 -0.00190 -0.00047 -0.00133
Cl12 0.00070 -0.00266 -0.00070
Cl13 0.02331 0.02336 -0.03487
Cl14 -0.05900 0.13095 0.01881
Cl15 0.00431 -0.00875 0.00005
Cl16 -0.00222 -0.00242 0.00105
Cl17 0.00134 -0.00492 -0.00032
Cl18 -0.00361 -0.00313 0.01054
Cl19 -0.00386 -0.00129 -0.00258
Cl20 -0.00287 0.00450 0.00068
Cl21 0.06756 0.04052 0.03664
Cl22 0.04834 0.02183 0.03082
Cl23 0.00072 -0.00149 0.00357
Cl24 -0.01319 0.03011 0.00719
Cl25 0.00103 -0.00052 -0.00324
Cl26 -0.00077 -0.00007 0.00035
Cl27 -0.00084 0.00109 -0.00028
Cl28 0.01226 0.01536 -0.02241
Nb1 0.00270 -0.00357 0.00227
Nb2 0.00024 0.02411 -0.03547
Nb3 -0.08211 -0.27620 -0.02727
Nb4 0.00093 0.02014 -0.01228
Nb5 -0.00150 0.00561 0.01222
Ag1 -0.00427 0.00015 0.00896
Ag2 0.00115 -0.00035 0.00061
Ag3 0.00069 0.00319 -0.00144

Nb3 moved by -0.00404 -0.01444 -0.00003
Cl1 -0.00033 0.00086 0.00374
Cl2 -0.00427 0.00655 0.00066
Cl3 0.00033 0.00059 0.00073
Cl4 -0.00048 0.00256 0.00053
Cl5 0.00350 0.00274 0.00050
Cl6 0.00157 0.00057 0.00146
Cl7 0.00210 0.00001 -0.00472
Cl8 -0.00275 -0.00198 -0.00411
Cl9 0.00113 -0.00204 0.00098
Cl10 -0.00004 -0.00066 0.00013
Cl11 0.00004 0.00127 0.00121
Cl12 0.00077 -0.00235 0.00002
Cl13 -0.02067 -0.02300 0.03330
Cl14 0.06258 -0.13310 -0.02108
Cl15 -0.00186 0.01151 0.00059
Cl16 -0.00161 0.00111 -0.00150
Cl17 -0.00069 0.00297 -0.00046
Cl18 0.00161 0.00242 -0.00552
Cl19 0.00212 0.00149 0.00127
Cl20 0.00107 -0.00146 -0.00109
Cl21 -0.06149 -0.03821 -0.03169
Cl22 -0.04849 -0.02181 -0.03462
Cl23 0.00053 0.00197 -0.00184
Cl24 0.01084 -0.02340 -0.01148
Cl25 0.00268 -0.00023 0.00067
Cl26 -0.00191 -0.00137 0.00015
Cl27 0.00030 0.00129 -0.00099
Cl28 -0.01379 -0.02048 0.02416
Nb1 -0.00222 0.00317 0.00036
Nb2 -0.00067 -0.02184 0.03008
Nb3 0.07119 0.27616 0.02748
Nb4 -0.00044 -0.02058 0.00489
Nb5 -0.00374 -0.00345 -0.00738
Ag1 0.00094 -0.00241 -0.00728
Ag2 0.00130 0.00031 0.00171
Ag3 0.00086 0.00081 -0.00086

Nb3 moved by 0.00007 0.00007 0.01500
Cl1 0.00169 0.00158 -0.00422
Cl2 -0.00507 0.00566 0.00525
Cl3 0.00321 0.00265 -0.00675
Cl4 0.00114 -0.00268 -0.00301
Cl5 0.00401 0.00211 0.00157
Cl6 0.00198 0.00007 0.00070
Cl7 -0.00141 0.00325 0.00153
Cl8 0.00218 0.00340 0.00396
Cl9 0.00249 -0.00048 -0.00849
Cl10 0.00162 -0.00404 -0.00195
Cl11 -0.00286 -0.00099 -0.00391
Cl12 0.00270 -0.00696 -0.00194
Cl13 -0.07101 -0.03552 0.14483
Cl14 -0.01648 0.03263 0.01788
Cl15 0.00267 -0.00071 -0.00003
Cl16 -0.00116 -0.00015 -0.00190
Cl17 -0.00131 0.00373 0.00117
Cl18 -0.00267 -0.00161 0.00690
Cl19 -0.00479 -0.00162 -0.00369
Cl20 -0.00016 0.00078 -0.00230
Cl21 0.04647 0.02216 0.03238
Cl22 0.07028 0.02076 0.05315
Cl23 0.00524 0.00573 0.00647
Cl24 -0.00344 -0.00539 0.01800
Cl25 -0.00443 -0.00250 -0.00825
Cl26 -0.00452 -0.00235 -0.00280
Cl27 0.00281 0.00350 -0.00932
Cl28 -0.02196 0.00544 0.03786
Nb1 0.00153 0.00363 0.02722
Nb2 0.01552 -0.04228 -0.02462
Nb3 -0.02153 -0.02490 -0.30198
Nb4 -0.00130 -0.00537 -0.01028
Nb5 -0.00204 0.00902 0.01962
Ag1 -0.00126 0.00964 0.00966
Ag2 0.00069 -0.00113 0.00486
Ag3 0.00115 0.00294 0.00245

Nb3 moved by -0.00007 -0.00007 -0.01500
Cl1 -0.00178 -0.00024 0.00827
Cl2 0.00397 -0.00739 -0.00349
Cl3 0.00025 0.00057 0.00095
Cl4 0.00051 0.00155 0.00228
Cl5 -0.00088 -0.00088 -0.00135
Cl6 0.00067 -0.00246 0.00271
Cl7 -0.00133 -0.00359 0.00204
Cl8 0.00174 -0.00530 -0.00226
Cl9 -0.00196 -0.00080 0.00807
Cl10 -0.00137 0.00128 0.00239
Cl11 0.00101 0.00181 0.00379
Cl12 -0.00126 0.00201 0.00125
Cl13 0.06786 0.03329 -0.13792
Cl14 0.01479 -0.02780 -0.01805
Cl15 -0.00023 0.00356 0.00070
Cl16 -0.00268 -0.00115 0.00148
Cl17 0.00195 -0.00558 -0.00191
Cl18 0.00065 0.00090 -0.00182
Cl19 0.00309 0.00184 0.00236
Cl20 -0.00160 0.00221 0.00186
Cl21 -0.04177 -0.01946 -0.02898
Cl22 -0.07169 -0.02166 -0.05605
Cl23 -0.00400 -0.00538 -0.00473
Cl24 0.00236 0.00935 -0.02224
Cl25 0.00817 0.00174 0.00572
Cl26 0.00183 0.00090 0.00331
Cl27 -0.00336 -0.00113 0.00810
Cl28 0.02167 -0.00886 -0.03835
Nb1 -0.00109 -0.00395 -0.02461
Nb2 -0.01606 0.04456 0.01963
Nb3 0.02189 0.02201 0.29437
Nb4 0.00176 0.00473 0.00269
Nb5 -0.00319 -0.00698 -0.01484
Ag1 -0.00209 -0.01183 -0.00808
Ag2 0.00175 0.00107 -0.00253
Ag3 0.00041 0.00104 -0.00475

Nb4 moved by 0.01500 0.00002 0.00005
Cl1 -0.00458 -0.00006 0.00364
Cl2 0.00087 -0.00342 0.00026
Cl3 0.00101 0.00140 -0.00277
Cl4 0.00011 0.00047 0.00085
Cl5 0.11073 0.04971 0.05241
Cl6 0.03324 0.01103 0.00824
Cl7 -0.00071 -0.00027 0.00130
Cl8 0.00181 -0.00111 0.00095
Cl9 0.00096 -0.00092 0.00013
Cl10 -0.00112 0.00062 -0.00078
Cl11 -0.00141 0.00050 -0.00341
Cl12 0.00038 -0.00232 0.00010
Cl13 0.00022 0.00017 0.00012
Cl14 -0.00132 0.00330 0.00052
Cl15 0.03289 -0.03398 -0.00391
Cl16 0.00408 0.00238 0.00157
Cl17 0.02880 -0.03900 -0.00491
Cl18 0.03431 0.02139 -0.05797
Cl19 -0.00099 0.00021 -0.00099
Cl20 -0.00039 -0.00072 -0.00015
Cl21 0.00157 0.00229 0.00262
Cl22 -0.00059 -0.00052 -0.00176
Cl23 0.00237 0.00083 0.00252
Cl24 0.00028 0.00121 -0.00181
Cl25 0.00187 0.00102 -0.00151
Cl26 -0.00282 -0.00152 -0.00047
Cl27 -0.00036 0.00127 -0.00099
Cl28 -0.00050 -0.00304 0.00105
Nb1 0.00259 -0.00033 0.00166
Nb2 -0.00456 0.00400 -0.00159
Nb3 -0.00006 -0.00188 -0.00198
Nb4 -0.23794 -0.00483 -0.00074
Nb5 0.00043 0.00104 0.00174
Ag1 -0.00623 -0.00662 0.00223
Ag2 -0.00613 -0.00038 0.00039
Ag3 0.01120 -0.00194 0.00345

Nb4 moved by -0.01500 -0.00002 -0.00005
Cl1 0.00448 0.00140 0.00041
Cl2 -0.00198 0.00169 0.00152
Cl3 0.00245 0.00182 -0.00302
Cl4 0.00154 -0.00162 -0.00160
Cl5 -0.11467 -0.05254 -0.05662
Cl6 -0.02824 -0.01223 -0.00317
Cl7 -0.00203 -0.00008 0.00230
Cl8 0.00212 -0.00079 0.00081
Cl9 -0.00045 -0.00033 -0.00056
Cl10 0.00135 -0.00337 0.00120
Cl11 -0.00045 0.00031 0.00326
Cl12 0.00108 -0.00269 -0.00079
Cl13 0.00229 -0.00006 -0.00204
Cl14 0.00026 0.00069 -0.00154
Cl15 -0.03024 0.03543 0.00435
Cl16 -0.00795 -0.00358 -0.00237
Cl17 -0.02843 0.03832 0.00444
Cl18 -0.03683 -0.02181 0.06187
Cl19 -0.00074 -0.00002 -0.00035
Cl20 -0.00138 0.00374 -0.00026
Cl21 0.00177 -0.00032 0.00058
Cl22 0.00191 0.00045 -0.00086
Cl23 -0.00114 -0.00042 -0.00080
Cl24 -0.00158 0.00349 -0.00260
Cl25 0.00181 -0.00179 -0.00110
Cl26 0.00012 0.00007 0.00095
Cl27 -0.00017 0.00111 -0.00030
Cl28 -0.00131 -0.00181 0.00132
Nb1 -0.00210 -0.00004 0.00102
Nb2 0.00410 -0.00191 -0.00343
Nb3 -0.00555 -0.00176 0.00116
Nb4 0.24372 0.00685 -0.00252
Nb5 -0.00565 0.00111 0.00312
Ag1 0.00291 0.00444 -0.00055
Ag2 0.00853 0.00032 0.00187
Ag3 -0.00956 0.00594 -0.00569

Nb4 moved by 0.00404 0.01444 0.00003
Cl1 -0.00069 0.00227 -0.00146
Cl2 -0.00053 -0.00109 0.00067
Cl3 0.00160 0.00180 -0.00331
Cl4 -0.00051 0.00243 0.00129
Cl5 0.08577 0.04995 0.04274
Cl6 0.02061 0.01871 0.00403
Cl7 -0.00102 -0.00048 0.00017
Cl8 0.00109 -0.00173 0.00001
Cl9 -0.00275 -0.00621 0.00824
Cl10 0.00138 -0.00418 0.00153
Cl11 0.00004 0.00019 -0.00126
Cl12 0.00095 -0.00293 -0.00043
Cl13 -0.00120 -0.00123 0.00417
Cl14 0.00126 -0.00375 -0.00176
Cl15 -0.02897 0.05227 0.00579
Cl16 0.00159 0.01806 -0.01261
Cl17 -0.04505 0.09377 0.01306
Cl18 0.02748 0.02746 -0.05324
Cl19 -0.00104 0.00040 -0.00124
Cl20 0.00257 -0.01058 -0.00172
Cl21 -0.00074 -0.00333 -0.00078
Cl22 -0.00066 -0.00205 -0.00173
Cl23 -0.00200 -0.00115 -0.00122
Cl24 0.00151 -0.00303 -0.00363
Cl25 0.00087 -0.00389 -0.00074
Cl26 -0.00215 -0.00308 0.00010
Cl27 -0.00122 -0.00068 0.00123
Cl28 -0.00090 -0.00577 0.00243
Nb1 -0.00068 0.02113 -0.00795
Nb2 0.00173 0.00488 0.00409
Nb3 0.00145 0.01753 -0.00585
Nb4 -0.06815 -0.25877 -0.01103
Nb5 -0.00144 -0.00283 0.00553
Ag1 0.00045 0.01417 -0.00031
Ag2 0.00001 -0.00146 0.01322
Ag3 0.00936 -0.00681 0.00198

Nb4 moved by -0.00404 -0.01444 -0.00003
Cl1 0.00059 -0.00091 0.00551
Cl2 -0.00057 -0.00065 0.00109
Cl3 0.00185 0.00141 -0.00247
Cl4 0.00217 -0.00358 -0.00204
Cl5 -0.08639 -0.04927 -0.04461
Cl6 -0.01697 -0.02107 0.00000
Cl7 -0.00172 0.00013 0.00343
Cl8 0.00284 -0.00017 0.00175
Cl9 0.00322 0.00492 -0.00862
Cl10 -0.00114 0.00141 -0.00111
Cl11 -0.00189 0.00063 0.00114
Cl12 0.00051 -0.00207 -0.00025
Cl13 0.00371 0.00136 -0.00607
Cl14 -0.00232 0.00775 0.00076
Cl15 0.03373 -0.05236 -0.00544
Cl16 -0.00548 -0.01903 0.01228
Cl17 0.04252 -0.09116 -0.01257
Cl18 -0.02927 -0.02858 0.05724
Cl19 -0.00069 -0.00020 -0.00010
Cl20 -0.00434 0.01353 0.00130
Cl21 0.00409 0.00532 0.00402
Cl22 0.00198 0.00197 -0.00089
Cl23 0.00322 0.00156 0.00296
Cl24 -0.00280 0.00770 -0.00077
Cl25 0.00278 0.00309 -0.00192
Cl26 -0.00053 0.00164 0.00039
Cl27 0.00068 0.00305 -0.00252
Cl28 -0.00091 0.00092 -0.00005
Nb1 0.00119 -0.02141 0.01061
Nb2 -0.00218 -0.00276 -0.00913
Nb3 -0.00708 -0.02117 0.00496
Nb4 0.07210 0.25720 0.00509
Nb5 -0.00378 0.00497 -0.00069
Ag1 -0.00371 -0.01634 0.00197
Ag2 0.00239 0.00135 -0.01095
Ag3 -0.00780 0.01082 -0.00431

Nb4 moved by 0.00007 0.00007 0.01500
Cl1 0.00185 -0.00066 -0.00743
Cl2 0.00239 -0.00593 0.00045
Cl3 0.00604 0.00480 -0.01370
Cl4 0.00153 -0.00306 -0.00510
Cl5 0.05703 0.02757 0.03994
Cl6 0.03155 0.01011 0.02553
Cl7 0.00148 0.00042 -0.00386
Cl8 -0.00084 -0.00307 -0.00130
Cl9 -0.00128 -0.00149 0.00606
Cl10 -0.00272 0.00575 0.00076
Cl11 -0.00619 -0.00152 -0.00724
Cl12 0.00210 -0.00478 -0.00258
Cl13 -0.00025 0.00053 0.00234
Cl14 -0.00228 0.00708 0.00120
Cl15 0.00262 -0.00507 0.00904
Cl16 -0.01516 -0.02707 0.05695
Cl17 -0.01700 0.03277 0.01686
Cl18 -0.05353 -0.03985 0.12473
Cl19 -0.00445 -0.00123 -0.00393
Cl20 0.00078 0.00030 -0.00036
Cl21 0.00363 0.00212 0.00305
Cl22 0.00209 0.00099 -0.00024
Cl23 -0.00370 -0.00104 -0.00234
Cl24 0.00007 0.00227 -0.00328
Cl25 0.00449 0.00114 0.00175
Cl26 -0.00040 0.00018 0.00118
Cl27 0.00066 0.00252 -0.00236
Cl28 0.00001 -0.00319 0.00022
Nb1 -0.00056 -0.00702 -0.00544
Nb2 0.00066 0.01012 0.01333
Nb3 -0.00335 -0.01044 -0.00686
Nb4 -0.00002 -0.01069 -0.28108
Nb5 -0.00317 0.00443 0.03131
Ag1 0.00016 0.00057 -0.00490
Ag2 0.00178 0.00956 0.00941
Ag3 -0.00600 0.00288 0.00789

Nb4 moved by -0.00007 -0.00007 -0.01500
Cl1 -0.00196 0.00194 0.01142
Cl2 -0.00348 0.00421 0.00127
Cl3 -0.00260 -0.00159 0.00794
Cl4 0.00013 0.00190 0.00432
Cl5 -0.05539 -0.02702 -0.03964
Cl6 -0.02800 -0.01217 -0.02224
Cl7 -0.00420 -0.00077 0.00742
Cl8 0.00476 0.00116 0.00304
Cl9 0.00178 0.00026 -0.00644
Cl10 0.00296 -0.00844 -0.00032
Cl11 0.00428 0.00231 0.00706
Cl12 -0.00064 -0.00023 0.00189
Cl13 0.00275 -0.00045 -0.00427
Cl14 0.00123 -0.00312 -0.00223
Cl15 -0.00081 0.00896 -0.00847
Cl16 0.00959 0.02369 -0.05282
Cl17 0.01798 -0.03529 -0.01842
Cl18 0.05624 0.04273 -0.12784
Cl19 0.00272 0.00143 0.00259
Cl20 -0.00254 0.00270 -0.00003
Cl21 -0.00029 -0.00014 0.00016
Cl22 -0.00079 -0.00109 -0.00238
Cl23 0.00491 0.00147 0.00402
Cl24 -0.00137 0.00240 -0.00115
Cl25 -0.00081 -0.00191 -0.00436
Cl26 -0.00228 -0.00161 -0.00069
Cl27 -0.00120 -0.00014 0.00108
Cl28 -0.00182 -0.00166 0.00214
Nb1 0.00106 0.00665 0.00805
Nb2 -0.00110 -0.00803 -0.01830
Nb3 -0.00225 0.00684 0.00608
Nb4 -0.00160 0.00847 0.27822
Nb5 -0.00203 -0.00225 -0.02638
Ag1 -0.00345 -0.00272 0.00654
Ag2 0.00067 -0.00958 -0.00716
Ag3 0.00755 0.00109 -0.01009

Nb5 moved by 0.01500 0.00002 0.00005
Cl1 0.00565 0.00291 0.00411
Cl2 -0.00131 0.00013 0.00183
Cl3 0.03701 0.02202 -0.05964
Cl4 0.02100 -0.02585 -0.00183
Cl5 0.00139 0.00067 -0.00027
Cl6 0.00098 -0.00123 -0.00168
Cl7 -0.00242 -0.00007 0.00302
Cl8 0.00181 -0.00082 0.00077
Cl9 0.00010 -0.00051 -0.00025
Cl10 0.00074 -0.00361 0.00033
Cl11 0.02151 0.00804 -0.00070
Cl12 0.03856 -0.06192 -0.00146
Cl13 0.00181 -0.00003 -0.00138
Cl14 0.00054 0.00005 -0.00075
Cl15 0.00096 0.00135 0.00073
Cl16 -0.00583 -0.00124 0.00144
Cl17 -0.00027 -0.00011 0.00046
Cl18 -0.00173 -0.00060 0.00270
Cl19 0.12632 0.04746 0.05632
Cl20 -0.00283 0.00436 -0.00050
Cl21 0.00155 0.00087 0.00171
Cl22 0.00236 0.00036 -0.00023
Cl23 -0.00067 -0.00031 0.00031
Cl24 -0.00033 0.00185 -0.00247
Cl25 0.00115 -0.00109 -0.00149
Cl26 -0.00056 -0.00013 0.00078
Cl27 -0.00093 0.00083 0.00087
Cl28 -0.00048 -0.00305 0.00132
Nb1 0.00250 -0.00158 -0.00090
Nb2 0.00349 0.00109 -0.00356
Nb3 -0.00653 0.00040 0.00021
Nb4 0.00327 0.00004 -0.00429
Nb5 -0.25164 0.01269 -0.00021
Ag1 -0.00180 -0.00087 0.00080
Ag2 0.01229 -0.00416 0.00653
Ag3 -0.00764 0.00205 -0.00263

Nb5 moved by -0.01500 -0.00002 -0.00005
Cl1 -0.00568 -0.00158 0.00030
Cl2 0.00020 -0.00182 -0.00010
Cl3 -0.03307 -0.01909 0.05505
Cl4 -0.01924 0.02410 0.00101
Cl5 0.00174 0.00057 0.00049
Cl6 0.00166 -0.00119 0.00513
Cl7 -0.00032 -0.00027 0.00057
Cl8 0.00213 -0.00107 0.00099
Cl9 0.00043 -0.00075 -0.00014
Cl10 -0.00050 0.00086 0.00010
Cl11 -0.02548 -0.00837 -0.00080
Cl12 -0.03706 0.05882 0.00103
Cl13 0.00069 0.00014 -0.00054
Cl14 -0.00159 0.00396 -0.00031
Cl15 0.00146 0.00152 -0.00006
Cl16 0.00200 -0.00006 -0.00185
Cl17 0.00091 -0.00177 -0.00119
Cl18 -0.00029 -0.00014 0.00238
Cl19 -0.12000 -0.04345 -0.05307
Cl20 0.00107 -0.00137 0.00010
Cl21 0.00180 0.00112 0.00152
Cl22 -0.00102 -0.00042 -0.00238
Cl23 0.00191 0.00073 0.00140
Cl24 -0.00097 0.00284 -0.00193
Cl25 0.00253 0.00032 -0.00111
Cl26 -0.00215 -0.00131 -0.00029
Cl27 0.00040 0.00153 -0.00214
Cl28 -0.00134 -0.00181 0.00107
Nb1 -0.00201 0.00126 0.00356
Nb2 -0.00395 0.00096 -0.00147
Nb3 0.00090 -0.00407 -0.00107
Nb4 -0.00280 -0.00070 -0.00331
Nb5 0.23984 -0.01423 0.00010
Ag1 -0.00151 -0.00131 0.00088
Ag2 -0.00991 0.00411 -0.00426
Ag3 0.00923 0.00193 0.00036

Nb5 moved by 0.00404 0.01444 0.00003
Cl1 -0.00137 0.01552 0.00199
Cl2 0.00059 -0.00522 -0.00030
Cl3 0.03237 0.03500 -0.06466
Cl4 -0.03027 0.06921 0.00731
Cl5 0.00157 0.00094 -0.00042
Cl6 0.00262 -0.00163 0.00072
Cl7 -0.00404 -0.00094 0.00768
Cl8 -0.00059 -0.00358 0.00011
Cl9 -0.00016 -0.00232 0.00122
Cl10 0.00307 -0.01266 -0.00060
Cl11 0.01846 0.02340 0.00388
Cl12 -0.05030 0.10493 0.00364
Cl13 0.00158 -0.00036 -0.00279
Cl14 -0.00063 0.00184 -0.00057
Cl15 0.00154 0.00058 0.00026
Cl16 -0.00202 0.00115 -0.00338
Cl17 -0.00115 0.00199 0.00098
Cl18 -0.00103 -0.00037 0.00215
Cl19 0.07849 0.04077 0.03679
Cl20 0.00025 -0.00213 -0.00031
Cl21 0.00083 0.00006 0.00050
Cl22 -0.00239 -0.00141 -0.00327
Cl23 -0.00001 -0.00156 0.00091
Cl24 -0.00043 -0.00100 -0.00099
Cl25 0.00140 -0.00287 -0.00154
Cl26 -0.00398 -0.00313 -0.00050
Cl27 -0.00340 -0.00286 0.00807
Cl28 0.00133 -0.00654 0.00055
Nb1 0.00115 0.02255 -0.00715
Nb2 0.00347 0.01796 -0.00950
Nb3 -0.00039 0.00232 0.00744
Nb4 0.00101 -0.00411 -0.00065
Nb5 -0.05573 -0.27726 -0.00462
Ag1 -0.00168 0.00016 0.00066
Ag2 0.00976 -0.00828 0.00433
Ag3 0.00007 -0.00016 0.01209

Nb5 moved by -0.00404 -0.01444 -0.00003
Cl1 0.00126 -0.01437 0.00234
Cl2 -0.00170 0.00351 0.00202
Cl3 -0.02925 -0.03135 0.06019
Cl4 0.03441 -0.07428 -0.00917
Cl5 0.00155 0.00029 0.00064
Cl6 0.00003 -0.00079 0.00271
Cl7 0.00130 0.00058 -0.00412
Cl8 0.00452 0.00167 0.00162
Cl9 0.00069 0.00107 -0.00161
Cl10 -0.00282 0.00999 0.00105
Cl11 -0.02136 -0.02263 -0.00455
Cl12 0.04800 -0.10462 -0.00410
Cl13 0.00092 0.00047 0.00087
Cl14 -0.00044 0.00218 -0.00048
Cl15 0.00089 0.00228 0.00040
Cl16 -0.00179 -0.00246 0.00294
Cl17 0.00178 -0.00387 -0.00170
Cl18 -0.00099 -0.00037 0.00292
Cl19 -0.07708 -0.04032 -0.03649
Cl20 -0.00201 0.00515 -0.00007
Cl21 0.00252 0.00193 0.00273
Cl22 0.00374 0.00135 0.00062
Cl23 0.00125 0.00198 0.00080
Cl24 -0.00087 0.00570 -0.00342
Cl25 0.00228 0.00211 -0.00105
Cl26 0.00129 0.00171 0.00102
Cl27 0.00289 0.00523 -0.00934
Cl28 -0.00316 0.00171 0.00182
Nb1 -0.00065 -0.02295 0.00977
Nb2 -0.00393 -0.01592 0.00454
Nb3 -0.00524 -0.00602 -0.00828
Nb4 -0.00055 0.00347 -0.00691
Nb5 0.04994 0.27749 0.00762
Ag1 -0.00163 -0.00234 0.00101
Ag2 -0.00734 0.00823 -0.00199
Ag3 0.00154 0.00420 -0.01436

Nb5 moved by 0.00007 0.00007 0.01500
Cl1 -0.00956 -0.01874 0.04776
Cl2 -0.00233 0.00455 0.00276
Cl3 -0.05524 -0.04365 0.12772
Cl4 -0.01522 0.03290 0.01880
Cl5 -0.00192 -0.00105 -0.00313
Cl6 -0.00415 -0.00294 -0.00542
Cl7 -0.00296 -0.00003 0.00456
Cl8 0.00367 0.00020 0.00176
Cl9 0.00123 0.00056 -0.00271
Cl10 0.00144 -0.00194 -0.00041
Cl11 0.02595 0.01134 0.02205
Cl12 0.00617 -0.01054 0.00915
Cl13 0.00393 0.00044 -0.00688
Cl14 0.00275 -0.00328 -0.00063
Cl15 0.00272 -0.00112 -0.00196
Cl16 0.00041 -0.00107 -0.00937
Cl17 0.00102 -0.00331 -0.00411
Cl18 0.00331 0.00253 -0.00793
Cl19 0.05438 0.02255 0.03642
Cl20 -0.00369 0.00823 0.00043
Cl21 -0.00120 -0.00176 -0.00189
Cl22 -0.00391 -0.00116 -0.00450
Cl23 0.00172 0.00128 0.00150
Cl24 0.00022 0.00153 -0.00400
Cl25 0.00145 0.00077 -0.00217
Cl26 0.00079 0.00118 0.00170
Cl27 -0.00208 -0.00025 0.00378
Cl28 -0.00021 -0.00171 -0.00039
Nb1 0.00144 -0.00658 -0.00433
Nb2 -0.00001 -0.00834 -0.00824
Nb3 -0.00158 0.00800 0.01674
Nb4 -0.00054 0.00302 0.02498
Nb5 -0.00179 -0.00473 -0.27185
Ag1 -0.00145 -0.00023 0.00462
Ag2 -0.00615 0.00063 0.00855
Ag3 0.00140 0.01269 0.00664

Nb5 moved by -0.00007 -0.00007 -0.01500
Cl1 0.01106 0.02164 -0.04794
Cl2 0.00121 -0.00623 -0.00102
Cl3 0.05403 0.04301 -0.12522
Cl4 0.01664 -0.03365 -0.01865
Cl5 0.00506 0.00229 0.00336
Cl6 0.00686 0.00055 0.00891
Cl7 0.00023 -0.00029 -0.00096
Cl8 0.00028 -0.00209 0.00001
Cl9 -0.00071 -0.00182 0.00231
Cl10 -0.00121 -0.00082 0.00083
Cl11 -0.02860 -0.01086 -0.02198
Cl12 -0.00408 0.00421 -0.00948
Cl13 -0.00145 -0.00033 0.00500
Cl14 -0.00383 0.00728 -0.00039
Cl15 -0.00030 0.00400 0.00263
Cl16 -0.00424 -0.00018 0.00903
Cl17 -0.00039 0.00144 0.00341
Cl18 -0.00532 -0.00327 0.01300
Cl19 -0.05474 -0.02185 -0.03787
Cl20 0.00193 -0.00529 -0.00085
Cl21 0.00456 0.00377 0.00514
Cl22 0.00527 0.00108 0.00192
Cl23 -0.00046 -0.00084 0.00022
Cl24 -0.00153 0.00316 -0.00037
Cl25 0.00221 -0.00156 -0.00043
Cl26 -0.00349 -0.00263 -0.00120
Cl27 0.00156 0.00261 -0.00509
Cl28 -0.00162 -0.00314 0.00280
Nb1 -0.00095 0.00629 0.00707
Nb2 -0.00048 0.01036 0.00317
Nb3 -0.00407 -0.01166 -0.01769
Nb4 0.00099 -0.00372 -0.03271
Nb5 -0.00138 0.00994 0.27124
Ag1 -0.00186 -0.00196 -0.00297
Ag2 0.00864 -0.00067 -0.00631
Ag3 0.00015 -0.00876 -0.00889

Ag1 moved by 0.01500 0.00002 0.00005
Cl1 0.00001 0.00075 0.00179
Cl2 -0.00054 -0.00076 0.00086
Cl3 0.00173 0.00161 -0.00287
Cl4 0.00080 -0.00052 -0.00044
Cl5 0.00251 0.00086 0.00033
Cl6 0.00129 -0.00181 0.00124
Cl7 -0.00131 -0.00019 0.00187
Cl8 0.00209 -0.00089 0.00086
Cl9 0.03549 -0.00892 0.00078
Cl10 -0.00144 -0.00046 0.00195
Cl11 -0.00085 0.00038 -0.00003
Cl12 0.00080 -0.00259 -0.00036
Cl13 0.00272 0.00155 -0.00242
Cl14 -0.00007 0.00195 -0.00050
Cl15 0.00849 0.01465 -0.00568
Cl16 -0.00134 -0.00022 -0.00105
Cl17 0.00047 -0.00121 -0.00070
Cl18 -0.00077 -0.00095 0.00276
Cl19 -0.00089 0.00007 -0.00071
Cl20 -0.00171 0.00076 0.00013
Cl21 0.00646 0.00059 0.00009
Cl22 0.00086 -0.00013 -0.00140
Cl23 0.00112 0.00036 0.00113
Cl24 0.00042 0.00204 -0.00236
Cl25 0.00416 -0.01830 0.01129
Cl26 -0.00225 -0.00124 0.00036
Cl27 -0.00177 0.00039 0.00013
Cl28 -0.00056 -0.00246 0.00114
Nb1 0.01490 0.00801 -0.00727
Nb2 -0.00137 0.00047 -0.00230
Nb3 -0.00900 -0.00280 0.00009
Nb4 -0.00435 0.00316 -0.00195
Nb5 -0.00276 0.00108 0.00262
Ag1 -0.05572 0.00294 0.00039
Ag2 0.00137 0.00003 0.00133
Ag3 0.00099 0.00178 -0.00111

Ag1 moved by -0.01500 -0.00002 -0.00005
Cl1 -0.00010 0.00059 0.00226
Cl2 -0.00057 -0.00095 0.00088
Cl3 0.00172 0.00160 -0.00291
Cl4 0.00084 -0.00061 -0.00029
Cl5 0.00061 0.00037 -0.00012
Cl6 0.00135 -0.00062 0.00215
Cl7 -0.00144 -0.00017 0.00176
Cl8 0.00186 -0.00100 0.00090
Cl9 -0.03826 0.00807 -0.00034
Cl10 0.00169 -0.00227 -0.00148
Cl11 -0.00101 0.00044 -0.00009
Cl12 0.00066 -0.00241 -0.00034
Cl13 -0.00019 -0.00148 0.00043
Cl14 -0.00098 0.00205 -0.00053
Cl15 -0.00612 -0.01145 0.00620
Cl16 -0.00249 -0.00106 0.00059
Cl17 0.00016 -0.00070 -0.00005
Cl18 -0.00124 0.00021 0.00231
Cl19 -0.00083 0.00012 -0.00063
Cl20 -0.00008 0.00221 -0.00053
Cl21 -0.00303 0.00132 0.00299
Cl22 0.00047 0.00006 -0.00124
Cl23 0.00011 0.00005 0.00059
Cl24 -0.00170 0.00263 -0.00206
Cl25 -0.00044 0.01701 -0.01342
Cl26 -0.00046 -0.00020 0.00015
Cl27 0.00122 0.00197 -0.00141
Cl28 -0.00126 -0.00239 0.00123
Nb1 -0.01432 -0.00829 0.00992
Nb2 0.00091 0.00160 -0.00278
Nb3 0.00330 -0.00087 -0.00089
Nb4 0.00482 -0.00374 -0.00553
Nb5 -0.00247 0.00105 0.00218
Ag1 0.05561 -0.00525 0.00027
Ag2 0.00108 -0.00008 0.00100
Ag3 0.00056 0.00221 -0.00118

Ag1 moved by 0.00404 0.01444 0.00003
Cl1 -0.00001 0.00036 0.00164
Cl2 -0.00079 -0.00025 0.00099
Cl3 0.00175 0.00153 -0.00308
Cl4 0.00091 -0.00089 -0.00061
Cl5 0.00178 -0.00040 -0.00008
Cl6 0.00080 -0.00299 0.00048
Cl7 -0.00127 -0.00008 0.00187
Cl8 0.00223 -0.00055 0.00097
Cl9 0.00672 -0.00377 -0.00041
Cl10 -0.00143 0.00113 0.00073
Cl11 -0.00123 0.00021 -0.00042
Cl12 0.00098 -0.00302 -0.00047
Cl13 0.00390 0.00317 -0.00420
Cl14 0.00014 0.00081 -0.00095
Cl15 0.02343 0.02599 -0.01194
Cl16 -0.00114 -0.00133 -0.00123
Cl17 0.00141 -0.00415 -0.00116
Cl18 -0.00109 -0.00240 0.00405
Cl19 -0.00118 -0.00006 -0.00089
Cl20 -0.00089 0.00218 0.00007
Cl21 -0.00039 0.00061 0.00088
Cl22 0.00002 -0.00010 -0.00246
Cl23 0.00148 0.00065 0.00139
Cl24 -0.00063 0.00327 -0.00275
Cl25 -0.00760 0.01483 -0.01319
Cl26 -0.00062 0.00014 0.00065
Cl27 -0.00012 0.00178 0.00000
Cl28 -0.00087 -0.00140 -0.00007
Nb1 -0.00129 -0.00786 -0.00250
Nb2 -0.00130 -0.00134 -0.00294
Nb3 -0.00315 -0.00113 0.01000
Nb4 -0.00629 0.01731 -0.00178
Nb5 -0.00245 0.00225 0.00329
Ag1 -0.01368 -0.04775 0.02260
Ag2 0.00123 0.00102 0.00173
Ag3 0.00063 0.00226 -0.00023

Ag1 moved by -0.00404 -0.01444 -0.00003
Cl1 -0.00007 0.00098 0.00241
Cl2 -0.00032 -0.00146 0.00076
Cl3 0.00170 0.00168 -0.00270
Cl4 0.00074 -0.00024 -0.00012
Cl5 0.00130 0.00164 0.00027
Cl6 0.00185 0.00059 0.00294
Cl7 -0.00148 -0.00027 0.00175
Cl8 0.00172 -0.00135 0.00079
Cl9 -0.00598 0.00254 -0.00004
Cl10 0.00170 -0.00390 -0.00030
Cl11 -0.00062 0.00061 0.00031
Cl12 0.00048 -0.00197 -0.00022
Cl13 -0.00151 -0.00323 0.00226
Cl14 -0.00120 0.00319 -0.00008
Cl15 -0.01974 -0.02058 0.01169
Cl16 -0.00271 0.00006 0.00084
Cl17 -0.00079 0.00229 0.00042
Cl18 -0.00091 0.00169 0.00099
Cl19 -0.00055 0.00026 -0.00044
Cl20 -0.00090 0.00082 -0.00047
Cl21 0.00375 0.00132 0.00226
Cl22 0.00130 0.00003 -0.00016
Cl23 -0.00025 -0.00023 0.00033
Cl24 -0.00067 0.00140 -0.00167
Cl25 0.01170 -0.01574 0.01101
Cl26 -0.00209 -0.00161 -0.00016
Cl27 -0.00041 0.00059 -0.00129
Cl28 -0.00096 -0.00345 0.00245
Nb1 0.00173 0.00755 0.00518
Nb2 0.00084 0.00342 -0.00210
Nb3 -0.00238 -0.00244 -0.01093
Nb4 0.00687 -0.01803 -0.00577
Nb5 -0.00278 -0.00013 0.00152
Ag1 0.00849 0.04332 -0.02021
Ag2 0.00122 -0.00108 0.00060
Ag3 0.00092 0.00173 -0.00207

Ag1 moved by 0.00007 0.00007 0.01500
Cl1 0.00037 0.00122 0.00085
Cl2 -0.00082 -0.00016 0.00077
Cl3 0.00227 0.00208 -0.00426
Cl4 0.00081 -0.00076 -0.00093
Cl5 0.00238 0.00117 0.00098
Cl6 0.00162 -0.00070 0.00283
Cl7 -0.00029 0.00016 -0.00011
Cl8 0.00130 -0.00095 -0.00018
Cl9 -0.00665 0.00055 -0.00007
Cl10 -0.00031 -0.00184 0.00056
Cl11 -0.00115 0.00030 -0.00068
Cl12 0.00073 -0.00255 -0.00062
Cl13 0.00162 0.00105 -0.00194
Cl14 0.00011 0.00023 -0.00113
Cl15 -0.00599 -0.00877 0.00277
Cl16 -0.00248 -0.00158 0.00169
Cl17 0.00023 -0.00079 0.00038
Cl18 -0.00160 -0.00104 0.00412
Cl19 -0.00148 -0.00013 -0.00121
Cl20 -0.00263 0.00259 -0.00033
Cl21 -0.00372 0.00007 0.00029
Cl22 -0.00058 -0.00067 -0.00253
Cl23 0.00028 0.00039 0.00007
Cl24 0.00149 0.00222 -0.00401
Cl25 0.01126 -0.01845 0.00953
Cl26 -0.00181 -0.00045 0.00017
Cl27 0.00033 0.00160 -0.00245
Cl28 -0.00067 -0.00177 -0.00058
Nb1 0.00637 0.00111 0.00884
Nb2 -0.00122 -0.00183 0.00397
Nb3 0.00148 0.00533 0.00849
Nb4 0.00163 -0.00182 -0.00946
Nb5 -0.00267 0.00089 0.00619
Ag1 -0.00227 0.02134 -0.02183
Ag2 0.00131 -0.00089 0.00102
Ag3 0.00075 0.00286 -0.00119

Ag1 moved by -0.00007 -0.00007 -0.01500
Cl1 -0.00045 0.00012 0.00321
Cl2 -0.00028 -0.00156 0.00097
Cl3 0.00118 0.00113 -0.00152
Cl4 0.00084 -0.00038 0.00020
Cl5 0.00072 0.00006 -0.00078
Cl6 0.00102 -0.00171 0.00059
Cl7 -0.00246 -0.00052 0.00374
Cl8 0.00264 -0.00095 0.00195
Cl9 0.00733 -0.00177 -0.00045
Cl10 0.00056 -0.00086 -0.00007
Cl11 -0.00070 0.00051 0.00057
Cl12 0.00073 -0.00245 -0.00007
Cl13 0.00088 -0.00098 -0.00003
Cl14 -0.00117 0.00378 0.00010
Cl15 0.00840 0.01181 -0.00193
Cl16 -0.00135 0.00028 -0.00211
Cl17 0.00040 -0.00109 -0.00112
Cl18 -0.00041 0.00032 0.00094
Cl19 -0.00024 0.00033 -0.00012
Cl20 0.00084 0.00041 -0.00007
Cl21 0.00724 0.00179 0.00277
Cl22 0.00191 0.00061 -0.00010
Cl23 0.00095 0.00002 0.00166
Cl24 -0.00287 0.00250 -0.00047
Cl25 -0.00683 0.01695 -0.01161
Cl26 -0.00087 -0.00097 0.00037
Cl27 -0.00086 0.00078 0.00119
Cl28 -0.00115 -0.00307 0.00295
Nb1 -0.00595 -0.00156 -0.00628
Nb2 0.00080 0.00394 -0.00909
Nb3 -0.00711 -0.00909 -0.00926
Nb4 -0.00109 0.00111 0.00193
Nb5 -0.00256 0.00123 -0.00141
Ag1 -0.00200 -0.02269 0.02317
Ag2 0.00114 0.00084 0.00130
Ag3 0.00080 0.00113 -0.00111

Ag2 moved by 0.01500 0.00002 0.00005
Cl1 0.02997 -0.00780 -0.00187
Cl2 -0.00051 -0.00094 0.00087
Cl3 0.00040 0.00075 -0.00220
Cl4 -0.00015 -0.00127 0.00030
Cl5 0.00175 0.00062 -0.00004
Cl6 0.00676 -0.00174 -0.00237
Cl7 -0.00123 -0.00016 0.00157
Cl8 0.00204 -0.00092 0.00091
Cl9 0.00050 -0.00102 -0.00009
Cl10 0.00058 -0.00110 0.00016
Cl11 -0.00114 -0.01105 0.01238
Cl12 -0.00048 -0.00206 0.00063
Cl13 0.00107 0.00003 -0.00072
Cl14 -0.00065 0.00219 -0.00051
Cl15 0.00184 0.00150 0.00024
Cl16 -0.00080 0.00132 -0.00084
Cl17 0.00221 -0.00323 0.00067
Cl18 -0.00040 -0.00049 0.00252
Cl19 -0.00161 -0.00001 -0.00046
Cl20 0.00681 0.01415 -0.00392
Cl21 0.00160 0.00100 0.00160
Cl22 0.00075 0.00002 -0.00120
Cl23 0.00059 0.00018 0.00081
Cl24 -0.00066 0.00236 -0.00218
Cl25 0.00255 -0.00004 -0.00107
Cl26 -0.00122 -0.00110 0.00004
Cl27 0.00019 0.00149 -0.00118
Cl28 -0.00094 -0.00243 0.00123
Nb1 -0.00447 0.00237 0.00265
Nb2 -0.00045 0.00101 -0.00223
Nb3 -0.00252 -0.00199 -0.00092
Nb4 -0.00714 0.00053 -0.00312
Nb5 0.00853 0.00684 -0.00504
Ag1 -0.00151 -0.00112 0.00092
Ag2 -0.04708 -0.00048 0.00287
Ag3 0.00484 0.00258 -0.00039

Ag2 moved by -0.01500 -0.00002 -0.00005
Cl1 -0.03270 0.00948 0.00691
Cl2 -0.00060 -0.00078 0.00088
Cl3 0.00304 0.00245 -0.00357
Cl4 0.00180 0.00011 -0.00104
Cl5 0.00137 0.00061 0.00026
Cl6 -0.00398 -0.00077 0.00555
Cl7 -0.00151 -0.00020 0.00206
Cl8 0.00190 -0.00097 0.00085
Cl9 0.00003 -0.00024 -0.00031
Cl10 -0.00033 -0.00166 0.00027
Cl11 -0.00071 0.01157 -0.01211
Cl12 0.00193 -0.00292 -0.00131
Cl13 0.00144 0.00008 -0.00123
Cl14 -0.00041 0.00182 -0.00053
Cl15 0.00060 0.00136 0.00041
Cl16 -0.00299 -0.00266 0.00034
Cl17 -0.00154 0.00132 -0.00149
Cl18 -0.00160 -0.00024 0.00253
Cl19 -0.00011 0.00022 -0.00086
Cl20 -0.00858 -0.01071 0.00341
Cl21 0.00173 0.00098 0.00161
Cl22 0.00058 -0.00009 -0.00142
Cl23 0.00064 0.00023 0.00090
Cl24 -0.00063 0.00231 -0.00223
Cl25 0.00113 -0.00071 -0.00154
Cl26 -0.00149 -0.00036 0.00044
Cl27 -0.00072 0.00089 -0.00012
Cl28 -0.00088 -0.00242 0.00115
Nb1 0.00497 -0.00271 0.00004
Nb2 0.00000 0.00108 -0.00283
Nb3 -0.00310 -0.00167 0.00011
Nb4 0.00753 -0.00117 -0.00436
Nb5 -0.01373 -0.00471 0.00985
Ag1 -0.00180 -0.00105 0.00076
Ag2 0.05200 0.00018 -0.00149
Ag3 -0.00328 0.00135 -0.00190

Ag2 moved by 0.00404 0.01444 0.00003
Cl1 0.00696 -0.00217 0.00011
Cl2 -0.00036 -0.00129 0.00074
Cl3 0.00195 0.00200 -0.00263
Cl4 0.00049 0.00027 0.00023
Cl5 0.00117 0.00062 -0.00072
Cl6 -0.00010 -0.00146 0.00215
Cl7 -0.00134 -0.00015 0.00169
Cl8 0.00168 -0.00117 0.00072
Cl9 0.00022 -0.00266 0.00143
Cl10 0.00192 -0.00499 0.00033
Cl11 -0.00758 0.00967 -0.01269
Cl12 -0.00035 -0.00071 -0.00019
Cl13 0.00098 -0.00010 -0.00045
Cl14 -0.00078 0.00248 -0.00043
Cl15 0.00220 0.00015 -0.00016
Cl16 0.00014 0.00592 -0.00157
Cl17 0.00033 -0.00045 -0.00006
Cl18 -0.00040 -0.00021 0.00139
Cl19 -0.00035 0.00070 -0.00051
Cl20 0.02012 0.02228 -0.00761
Cl21 0.00180 0.00109 0.00178
Cl22 0.00083 0.00002 -0.00109
Cl23 0.00038 0.00008 0.00065
Cl24 -0.00064 0.00220 -0.00217
Cl25 0.00233 -0.00145 -0.00110
Cl26 -0.00175 -0.00251 -0.00050
Cl27 0.00015 0.00045 -0.00062
Cl28 -0.00090 -0.00264 0.00135
Nb1 -0.00814 0.01807 0.00280
Nb2 0.00007 0.00207 -0.00197
Nb3 -0.00259 -0.00224 -0.00159
Nb4 -0.00205 -0.00131 0.00561
Nb5 -0.00360 -0.00452 0.00108
Ag1 -0.00156 -0.00006 0.00003
Ag2 -0.01319 -0.04145 0.01544
Ag3 0.00196 0.00347 -0.00148

Ag2 moved by -0.00404 -0.01444 -0.00003
Cl1 -0.00688 0.00356 0.00390
Cl2 -0.00075 -0.00042 0.00101
Cl3 0.00151 0.00121 -0.00315
Cl4 0.00116 -0.00142 -0.00097
Cl5 0.00194 0.00060 0.00093
Cl6 0.00274 -0.00101 0.00121
Cl7 -0.00141 -0.00021 0.00194
Cl8 0.00226 -0.00073 0.00104
Cl9 0.00032 0.00142 -0.00185
Cl10 -0.00167 0.00226 0.00010
Cl11 0.00596 -0.00883 0.01286
Cl12 0.00181 -0.00429 -0.00050
Cl13 0.00153 0.00021 -0.00150
Cl14 -0.00027 0.00152 -0.00060
Cl15 0.00022 0.00269 0.00082
Cl16 -0.00410 -0.00765 0.00100
Cl17 0.00030 -0.00148 -0.00070
Cl18 -0.00163 -0.00053 0.00368
Cl19 -0.00138 -0.00051 -0.00083
Cl20 -0.02069 -0.01690 0.00673
Cl21 0.00153 0.00089 0.00142
Cl22 0.00049 -0.00009 -0.00153
Cl23 0.00085 0.00033 0.00107
Cl24 -0.00066 0.00247 -0.00224
Cl25 0.00132 0.00070 -0.00153
Cl26 -0.00093 0.00108 0.00100
Cl27 -0.00071 0.00195 -0.00061
Cl28 -0.00092 -0.00221 0.00102
Nb1 0.00869 -0.01845 -0.00016
Nb2 -0.00051 0.00002 -0.00309
Nb3 -0.00303 -0.00141 0.00080
Nb4 0.00264 0.00084 -0.01319
Nb5 -0.00166 0.00665 0.00373
Ag1 -0.00175 -0.00211 0.00165
Ag2 0.01416 0.03934 -0.01261
Ag3 -0.00047 0.00052 -0.00082

Ag2 moved by 0.00007 0.00007 0.01500
Cl1 -0.00939 0.00282 0.00324
Cl2 -0.00054 -0.00082 0.00082
Cl3 0.00225 0.00199 -0.00485
Cl4 -0.00068 0.00063 -0.00060
Cl5 0.00078 -0.00064 -0.00060
Cl6 -0.00435 -0.00148 0.00561
Cl7 -0.00078 -0.00008 0.00052
Cl8 0.00174 -0.00101 0.00053
Cl9 -0.00016 -0.00147 0.00129
Cl10 0.00000 -0.00137 0.00084
Cl11 0.00734 -0.01545 0.01630
Cl12 0.00041 -0.00310 -0.00070
Cl13 0.00183 0.00025 -0.00231
Cl14 -0.00058 0.00213 -0.00065
Cl15 0.00206 -0.00107 0.00008
Cl16 -0.00145 0.00116 0.00078
Cl17 0.00464 -0.00679 0.00256
Cl18 -0.00029 -0.00036 0.00080
Cl19 -0.00147 0.00013 -0.00120
Cl20 -0.00497 -0.00597 -0.00047
Cl21 0.00138 0.00082 0.00107
Cl22 -0.00004 -0.00016 -0.00194
Cl23 0.00002 0.00010 0.00025
Cl24 -0.00047 0.00271 -0.00303
Cl25 0.00258 0.00003 -0.00040
Cl26 -0.00128 -0.00057 0.00054
Cl27 -0.00093 0.00033 0.00114
Cl28 -0.00064 -0.00193 0.00031
Nb1 0.00069 0.00100 -0.00342
Nb2 -0.00022 0.00048 0.00061
Nb3 -0.00259 -0.00246 0.00328
Nb4 -0.00055 0.01236 0.00455
Nb5 0.00276 0.00278 0.00976
Ag1 -0.00149 -0.00054 0.00070
Ag2 0.00285 0.01433 -0.02911
Ag3 0.00151 0.00121 -0.00629

Ag2 moved by -0.00007 -0.00007 -0.01500
Cl1 0.00927 -0.00145 0.00069
Cl2 -0.00057 -0.00089 0.00092
Cl3 0.00120 0.00122 -0.00092
Cl4 0.00233 -0.00177 -0.00013
Cl5 0.00233 0.00187 0.00080
Cl6 0.00732 -0.00110 -0.00248
Cl7 -0.00197 -0.00027 0.00310
Cl8 0.00220 -0.00089 0.00124
Cl9 0.00069 0.00021 -0.00169
Cl10 0.00025 -0.00139 -0.00041
Cl11 -0.00840 0.01546 -0.01560
Cl12 0.00104 -0.00187 0.00004
Cl13 0.00068 -0.00014 0.00037
Cl14 -0.00047 0.00187 -0.00038
Cl15 0.00036 0.00393 0.00058
Cl16 -0.00242 -0.00256 -0.00125
Cl17 -0.00424 0.00503 -0.00367
Cl18 -0.00173 -0.00036 0.00424
Cl19 -0.00023 0.00008 -0.00011
Cl20 0.00311 0.00893 0.00021
Cl21 0.00195 0.00115 0.00213
Cl22 0.00137 0.00009 -0.00069
Cl23 0.00121 0.00031 0.00146
Cl24 -0.00082 0.00196 -0.00138
Cl25 0.00109 -0.00078 -0.00220
Cl26 -0.00142 -0.00087 -0.00004
Cl27 0.00039 0.00204 -0.00242
Cl28 -0.00118 -0.00292 0.00207
Nb1 -0.00017 -0.00137 0.00607
Nb2 -0.00023 0.00161 -0.00567
Nb3 -0.00304 -0.00118 -0.00409
Nb4 0.00107 -0.01314 -0.01200
Nb5 -0.00804 -0.00072 -0.00498
Ag1 -0.00182 -0.00163 0.00099
Ag2 -0.00118 -0.01324 0.03121
Ag3 0.00006 0.00278 0.00400

Ag3 moved by 0.01500 0.00002 0.00005
Cl1 0.00104 0.00378 0.00164
Cl2 -0.00069 -0.00062 0.00089
Cl3 0.00247 0.00148 -0.00296
Cl4 0.00341 -0.00349 0.00194
Cl5 0.00087 0.00026 0.00040
Cl6 -0.00007 -0.00935 0.00994
Cl7 -0.00155 -0.00019 0.00204
Cl8 0.00189 -0.00096 0.00085
Cl9 0.00075 -0.00030 -0.00072
Cl10 0.00846 0.01017 -0.00208
Cl11 0.00479 0.00014 -0.00351
Cl12 0.00159 -0.00268 -0.00043
Cl13 0.00140 0.00009 -0.00123
Cl14 -0.00049 0.00195 -0.00052
Cl15 0.00003 0.00159 0.00114
Cl16 0.02236 -0.00895 -0.00457
Cl17 -0.00057 -0.00133 0.00010
Cl18 -0.00219 -0.00095 0.00315
Cl19 -0.00067 -0.00006 -0.00080
Cl20 -0.00048 0.00176 -0.00049
Cl21 0.00171 0.00100 0.00160
Cl22 0.00061 -0.00007 -0.00139
Cl23 0.00067 0.00026 0.00095
Cl24 -0.00067 0.00235 -0.00221
Cl25 0.00188 -0.00086 -0.00152
Cl26 -0.00036 -0.00034 0.00056
Cl27 -0.00004 0.00079 -0.00051
Cl28 -0.00091 -0.00238 0.00117
Nb1 -0.00471 0.00241 0.00236
Nb2 0.00015 0.00082 -0.00295
Nb3 -0.00297 -0.00187 -0.00001
Nb4 0.01063 0.00570 -0.01057
Nb5 -0.01101 0.00269 0.00307
Ag1 -0.00144 -0.00130 0.00082
Ag2 0.00528 0.00013 0.00185
Ag3 -0.04116 -0.00166 0.00203

Ag3 moved by -0.01500 -0.00002 -0.00005
Cl1 -0.00116 -0.00236 0.00247
Cl2 -0.00042 -0.00110 0.00085
Cl3 0.00097 0.00174 -0.00281
Cl4 -0.00180 0.00238 -0.00254
Cl5 0.00224 0.00095 -0.00019
Cl6 0.00268 0.00715 -0.00682
Cl7 -0.00119 -0.00016 0.00158
Cl8 0.00206 -0.00094 0.00092
Cl9 -0.00021 -0.00096 0.00033
Cl10 -0.00823 -0.01339 0.00260
Cl11 -0.00679 0.00076 0.00362
Cl12 -0.00015 -0.00231 -0.00025
Cl13 0.00112 0.00003 -0.00072
Cl14 -0.00057 0.00206 -0.00051
Cl15 0.00240 0.00126 -0.00049
Cl16 -0.02417 0.00733 0.00322
Cl17 0.00120 -0.00054 -0.00085
Cl18 0.00019 0.00022 0.00191
Cl19 -0.00107 0.00026 -0.00054
Cl20 -0.00129 0.00125 0.00009
Cl21 0.00162 0.00098 0.00160
Cl22 0.00072 0.00000 -0.00124
Cl23 0.00056 0.00015 0.00076
Cl24 -0.00063 0.00232 -0.00220
Cl25 0.00180 0.00011 -0.00108
Cl26 -0.00235 -0.00111 -0.00007
Cl27 -0.00049 0.00159 -0.00078
Cl28 -0.00090 -0.00246 0.00120
Nb1 0.00519 -0.00271 0.00029
Nb2 -0.00060 0.00127 -0.00209
Nb3 -0.00265 -0.00179 -0.00078
Nb4 -0.01018 -0.00632 0.00306
Nb5 0.00588 -0.00058 0.00169
Ag1 -0.00188 -0.00088 0.00086
Ag2 -0.00284 -0.00012 0.00047
Ag3 0.04094 0.00594 -0.00355

Ag3 moved by 0.00404 0.01444 0.00003
Cl1 0.00291 0.01151 0.00162
Cl2 -0.00081 -0.00035 0.00098
Cl3 0.00239 0.00210 -0.00440
Cl4 0.00085 0.00036 0.00055
Cl5 0.00194 0.00128 0.00026
Cl6 -0.00306 0.00621 -0.00781
Cl7 -0.00165 -0.00039 0.00220
Cl8 0.00205 -0.00087 0.00093
Cl9 0.00124 -0.00148 -0.00103
Cl10 0.01949 0.01614 -0.00429
Cl11 -0.00282 0.00063 0.00097
Cl12 0.00166 -0.00329 -0.00101
Cl13 0.00133 -0.00002 -0.00130
Cl14 -0.00029 0.00152 -0.00064
Cl15 0.00032 0.00297 0.00027
Cl16 0.00302 -0.00258 -0.00260
Cl17 -0.00010 0.00031 0.00024
Cl18 -0.00077 0.00009 0.00260
Cl19 -0.00136 0.00021 -0.00154
Cl20 0.00077 -0.00230 -0.00106
Cl21 0.00133 0.00072 0.00131
Cl22 0.00032 -0.00017 -0.00159
Cl23 0.00072 0.00025 0.00100
Cl24 -0.00060 0.00215 -0.00221
Cl25 0.00139 -0.00240 -0.00225
Cl26 -0.00160 -0.00189 -0.00033
Cl27 -0.00036 -0.00073 0.00085
Cl28 -0.00086 -0.00249 0.00109
Nb1 -0.00734 0.01842 0.00336
Nb2 0.00011 0.00056 -0.00344
Nb3 -0.00250 -0.00075 0.00062
Nb4 -0.00071 -0.00645 -0.00465
Nb5 -0.00491 -0.00077 0.01297
Ag1 -0.00181 -0.00082 0.00167
Ag2 0.00295 0.00132 0.00058
Ag3 -0.01328 -0.03900 0.00609

Ag3 moved by -0.00404 -0.01444 -0.00003
Cl1 -0.00278 -0.00948 0.00264
Cl2 -0.00030 -0.00137 0.00077
Cl3 0.00107 0.00112 -0.00139
Cl4 0.00080 -0.00145 -0.00127
Cl5 0.00118 -0.00004 -0.00004
Cl6 0.00550 -0.00862 0.01097
Cl7 -0.00110 0.00003 0.00142
Cl8 0.00190 -0.00103 0.00084
Cl9 -0.00071 0.00021 0.00060
Cl10 -0.02043 -0.02118 0.00508
Cl11 0.00095 0.00023 -0.00104
Cl12 -0.00020 -0.00169 0.00031
Cl13 0.00118 0.00014 -0.00065
Cl14 -0.00076 0.00249 -0.00039
Cl15 0.00210 -0.00011 0.00039
Cl16 -0.00700 0.00126 0.00220
Cl17 0.00073 -0.00219 -0.00098
Cl18 -0.00125 -0.00082 0.00246
Cl19 -0.00035 0.00001 0.00020
Cl20 -0.00254 0.00529 0.00065
Cl21 0.00200 0.00126 0.00190
Cl22 0.00101 0.00010 -0.00104
Cl23 0.00051 0.00016 0.00071
Cl24 -0.00070 0.00252 -0.00219
Cl25 0.00227 0.00163 -0.00037
Cl26 -0.00106 0.00042 0.00085
Cl27 -0.00018 0.00309 -0.00211
Cl28 -0.00096 -0.00236 0.00129
Nb1 0.00778 -0.01871 -0.00069
Nb2 -0.00057 0.00153 -0.00162
Nb3 -0.00313 -0.00291 -0.00141
Nb4 0.00124 0.00580 -0.00283
Nb5 -0.00041 0.00273 -0.00809
Ag1 -0.00151 -0.00136 0.00002
Ag2 -0.00043 -0.00137 0.00175
Ag3 0.01615 0.04468 -0.00890

Ag3 moved by 0.00007 0.00007 0.01500
Cl1 0.00064 0.00371 0.00372
Cl2 -0.00068 -0.00058 0.00076
Cl3 0.00253 0.00160 -0.00477
Cl4 0.00727 -0.00740 0.00670
Cl5 0.00087 0.00036 -0.00068
Cl6 0.00519 -0.01231 0.01233
Cl7 -0.00078 -0.00007 0.00036
Cl8 0.00170 -0.00098 0.00045
Cl9 -0.00019 -0.00167 0.00135
Cl10 -0.00240 -0.00728 -0.00088
Cl11 -0.00716 0.00090 0.00516
Cl12 0.00164 -0.00495 -0.00039
Cl13 0.00187 0.00022 -0.00231
Cl14 -0.00047 0.00196 -0.00060
Cl15 0.00122 -0.00003 -0.00028
Cl16 -0.00998 0.00146 0.00070
Cl17 -0.00107 0.00005 -0.00083
Cl18 -0.00033 -0.00003 0.00051
Cl19 -0.00178 -0.00123 -0.00144
Cl20 -0.00080 0.00113 0.00030
Cl21 0.00136 0.00075 0.00104
Cl22 -0.00001 -0.00018 -0.00195
Cl23 -0.00012 0.00010 0.00016
Cl24 -0.00042 0.00276 -0.00316
Cl25 0.00196 -0.00044 -0.00091
Cl26 -0.00017 -0.00021 0.00124
Cl27 -0.00073 0.00040 0.00095
Cl28 -0.00068 -0.00190 0.00029
Nb1 -0.00044 0.00145 -0.00335
Nb2 0.00008 0.00003 0.00111
Nb3 -0.00271 -0.00216 0.00321
Nb4 0.00482 0.00167 0.00519
Nb5 -0.00420 0.01527 0.01013
Ag1 -0.00162 -0.00014 0.00080
Ag2 0.00201 -0.00057 -0.00398
Ag3 0.00360 0.00831 -0.03094

Ag3 moved by -0.00007 -0.00007 -0.01500
Cl1 -0.00066 -0.00224 0.00034
Cl2 -0.00043 -0.00113 0.00098
Cl3 0.00092 0.00160 -0.00098
Cl4 -0.00526 0.00614 -0.00676
Cl5 0.00224 0.00085 0.00088
Cl6 -0.00313 0.01050 -0.00953
Cl7 -0.00196 -0.00028 0.00325
Cl8 0.00224 -0.00091 0.00132
Cl9 0.00072 0.00042 -0.00176
Cl10 0.00276 0.00461 0.00120
Cl11 0.00495 0.00008 -0.00501
Cl12 -0.00018 -0.00005 -0.00029
Cl13 0.00064 -0.00010 0.00036
Cl14 -0.00059 0.00205 -0.00043
Cl15 0.00121 0.00287 0.00093
Cl16 0.00628 -0.00278 -0.00108
Cl17 0.00171 -0.00194 0.00008
Cl18 -0.00169 -0.00070 0.00454
Cl19 0.00007 0.00143 0.00012
Cl20 -0.00098 0.00188 -0.00071
Cl21 0.00197 0.00123 0.00216
Cl22 0.00134 0.00011 -0.00068
Cl23 0.00135 0.00031 0.00155
Cl24 -0.00088 0.00192 -0.00125
Cl25 0.00171 -0.00033 -0.00171
Cl26 -0.00253 -0.00124 -0.00074
Cl27 0.00020 0.00198 -0.00225
Cl28 -0.00114 -0.00294 0.00208
Nb1 0.00090 -0.00175 0.00604
Nb2 -0.00053 0.00205 -0.00616
Nb3 -0.00291 -0.00150 -0.00401
Nb4 -0.00432 -0.00226 -0.01268
Nb5 -0.00105 -0.01302 -0.00539
Ag1 -0.00169 -0.00204 0.00089
Ag2 0.00042 0.00052 0.00631
Ag3 -0.00171 -0.00532 0.02840
```

### The modes' shifts

Each relaxed mode's eigenvector was applied to the two cells' dynamical matrices, which gives its frequency in each to first order and keeps the modes paired. The bulk modulus from the two cells is 0.3539/0.02400 = 14.7 GPa. For the highest mode the slope is (426.12 − 424.45)/0.3539 = 4.71 cm⁻¹ per GPa, and its Grüneisen parameter, the modulus times the slope over the frequency, is 14.7 × 4.71/425.3 = 0.16. An error bar is half the difference between the slopes from squeezing and from stretching, so it holds both the noise and the curvature.

| cm⁻¹ | Symmetry | Squeezed | Stretched | Slope (cm⁻¹ per GPa) | Grüneisen parameter | Kinetic energy and motion |
| --- | --- | --- | --- | --- | --- | --- |
| 24.59 | A | 25.49 | 23.76 | 4.88 ± 0.05 | 2.93 | Ag 47%, Cl 37%, Nb 17% |
| 25.25 | A | 26.24 | 24.38 | 5.26 ± 0.18 | 3.07 | Cl 40%, Ag 38%, Nb 22% |
| 28.92 | A | 29.96 | 27.98 | 5.60 ± 0.07 | 2.85 | Cl 50%, Ag 27%, Nb 23% |
| 31.71 | A | 32.55 | 30.95 | 4.53 ± 0.09 | 2.11 | Ag 47%, Cl 37%, Nb 16% |
| 32.84 | A | 34.07 | 31.70 | 6.69 ± 0.02 | 3.01 | Cl 44%, Ag 34%, Nb 23% |
| 36.12 | A | 37.47 | 34.84 | 7.44 ± 0.07 | 3.04 | Cl 49%, Ag 28%, Nb 23% |
| 36.47 | A | 37.53 | 35.51 | 5.71 ± 0.09 | 2.31 | Cl 43%, Ag 35%, Nb 22% |
| 39.52 | A | 41.04 | 38.10 | 8.33 ± 0.01 | 3.11 | Cl 57%, Nb 22%, Ag 22% |
| 40.60 | A | 41.69 | 39.63 | 5.83 ± 0.15 | 2.12 | Cl 49%, Ag 43% |
| 43.75 | A | 44.77 | 42.82 | 5.52 ± 0.06 | 1.86 | Cl 51%, Ag 39% |
| 47.42 | A | 49.23 | 45.74 | 9.87 ± 0.01 | 3.07 | Cl 58%, Ag 26%, Nb 15% |
| 49.92 | A | 51.54 | 48.43 | 8.80 ± 0.02 | 2.60 | Cl 67%, Ag 19% |
| 52.17 | A | 53.95 | 50.51 | 9.73 ± 0.02 | 2.75 | Cl 56%, Ag 23%, Nb 21% |
| 53.74 | A | 56.14 | 51.49 | 13.14 ± 0.03 | 3.60 | Cl 85% |
| 54.71 | A | 56.57 | 52.95 | 10.21 ± 0.08 | 2.75 | Cl 72%, Nb 15% |
| 55.31 | A | 57.18 | 53.57 | 10.22 ± 0.01 | 2.72 | Cl 80% |
| 59.07 | A | 60.74 | 57.52 | 9.10 ± 0.04 | 2.27 | Cl 69%, Ag 23% |
| 59.77 | A | 61.79 | 57.85 | 11.14 ± 0.11 | 2.75 | Cl 63%, Nb 27% |
| 62.36 | A | 64.20 | 60.65 | 10.04 ± 0.02 | 2.37 | Cl 85% |
| 63.95 | A | 66.16 | 61.88 | 12.12 ± 0.04 | 2.79 | Cl 91% |
| 69.19 | A | 71.11 | 67.39 | 10.50 ± 0.02 | 2.24 | Cl 82% |
| 70.16 | A | 71.78 | 68.64 | 8.87 ± 0.03 | 1.86 | Cl 76%, Ag 18% |
| 70.87 | A | 72.68 | 69.17 | 9.90 ± 0.02 | 2.06 | Cl 80% |
| 73.22 | A | 74.92 | 71.64 | 9.28 ± 0.01 | 1.87 | Cl 67%, Ag 21% |
| 76.26 | A | 78.35 | 74.32 | 11.39 ± 0.02 | 2.20 | Cl 82% |
| 77.36 | A | 79.48 | 75.39 | 11.57 ± 0.01 | 2.20 | Cl 89% |
| 80.05 | A | 82.02 | 78.20 | 10.78 ± 0.04 | 1.99 | Cl 79% |
| 80.66 | A | 82.10 | 79.30 | 7.92 ± 0.07 | 1.45 | Cl 68%, Ag 24% |
| 83.15 | A | 84.97 | 81.45 | 9.94 ± 0.03 | 1.76 | Cl 77%, Ag 16% |
| 85.31 | A | 86.38 | 84.31 | 5.84 ± 0.01 | 1.01 | Cl 70%, Ag 22% |
| 89.37 | A | 91.31 | 87.56 | 10.60 ± 0.02 | 1.75 | Cl 76%, Ag 16% |
| 90.57 | A | 92.05 | 89.21 | 8.03 ± 0.01 | 1.31 | Cl 76% |
| 93.50 | A | 95.27 | 91.83 | 9.73 ± 0.08 | 1.53 | Cl 76% |
| 98.69 | A | 100.06 | 97.40 | 7.51 ± 0.07 | 1.12 | Cl 81% |
| 101.96 | A | 103.35 | 100.66 | 7.59 ± 0.04 | 1.10 | Cl 79%, Nb 21% |
| 103.78 | A | 105.06 | 102.58 | 7.01 ± 0.02 | 1.00 | Cl 79%, Nb 17% |
| 106.66 | A | 108.28 | 105.15 | 8.85 ± 0.03 | 1.22 | Cl 93% |
| 110.44 | A | 111.70 | 109.26 | 6.87 ± 0.01 | 0.92 | Cl 91% |
| 113.25 | A | 114.67 | 111.94 | 7.72 ± 0.02 | 1.00 | Cl 88% |
| 115.31 | A | 116.38 | 114.31 | 5.85 ± 0.02 | 0.75 | Cl 82% |
| 118.56 | A | 119.93 | 117.28 | 7.48 ± 0.04 | 0.93 | Cl 89% |
| 121.98 | A | 123.66 | 120.42 | 9.16 ± 0.04 | 1.11 | Cl 90% |
| 124.07 | A | 125.20 | 123.02 | 6.15 ± 0.01 | 0.73 | Cl 80%, Nb 17% |
| 124.95 | A | 125.97 | 124.01 | 5.52 ± 0.02 | 0.65 | Cl 79%, Nb 18% |
| 130.42 | A | 131.55 | 129.36 | 6.17 ± 0.02 | 0.70 | Cl 84% |
| 131.88 | A | 133.05 | 130.80 | 6.37 ± 0.02 | 0.71 | Cl 90% |
| 133.76 | A | 135.17 | 132.44 | 7.69 ± 0.01 | 0.85 | Cl 89% |
| 136.72 | A | 138.10 | 135.44 | 7.53 ± 0.02 | 0.81 | Cl 82% |
| 143.38 | A | 144.32 | 142.51 | 5.12 ± 0.01 | 0.53 | Cl 84%, Nb 16% |
| 149.21 | A | 149.55 | 148.90 | 1.81 ± 0.02 | 0.18 | Cl 73%, Nb 26% |
| 153.12 | A | 153.89 | 152.40 | 4.22 ± 0.01 | 0.41 | Cl 74%, Nb 25% |
| 155.12 | A | 155.67 | 154.62 | 2.97 ± 0.05 | 0.28 | Cl 75%, Nb 24% |
| 158.69 | A | 159.66 | 157.79 | 5.27 ± 0.02 | 0.49 | Cl 80%, Nb 19% |
| 159.41 | A | 159.65 | 159.21 | 1.23 ± 0.05 | 0.11 | Cl 78%, Nb 21% |
| 160.92 | A | 161.31 | 160.57 | 2.08 ± 0.05 | 0.19 | Cl 80%, Nb 20% |
| 162.57 | A | 163.09 | 162.10 | 2.82 ± 0.03 | 0.26 | Cl 84%, Nb 15% |
| 164.47 | A | 165.16 | 163.83 | 3.75 ± 0.01 | 0.34 | Cl 77%, Nb 22% |
| 166.05 | A | 167.27 | 164.94 | 6.57 ± 0.07 | 0.58 | Cl 93% |
| 167.62 | A | 168.10 | 167.19 | 2.58 ± 0.05 | 0.23 | Cl 91% |
| 168.50 | A | 168.94 | 168.10 | 2.38 ± 0.03 | 0.21 | Cl 74%, Nb 25% |
| 170.17 | A | 170.79 | 169.60 | 3.37 ± 0.03 | 0.29 | Cl 85%, Nb 15% |
| 172.67 | A | 173.28 | 172.12 | 3.26 ± 0.07 | 0.28 | Cl 84%, Nb 15% |
| 176.23 | A | 177.55 | 174.94 | 7.38 ± 0.17 | 0.62 | Cl 77%, Nb 17% |
| 179.08 | A | 180.53 | 177.70 | 8.01 ± 0.09 | 0.66 | Cl 97% |
| 184.05 | A | 185.96 | 182.17 | 10.71 ± 0.29 | 0.86 | Cl 83% |
| 189.57 | A | 190.69 | 188.51 | 6.16 ± 0.09 | 0.48 | Cl 93% |
| 191.53 | A | 193.11 | 189.97 | 8.88 ± 0.24 | 0.68 | Cl 86% |
| 193.38 | A | 194.93 | 191.89 | 8.59 ± 0.13 | 0.65 | Cl 89% |
| 194.01 | A | 195.73 | 192.35 | 9.56 ± 0.19 | 0.73 | Cl 93% |
| 196.93 | A | 197.53 | 196.36 | 3.30 ± 0.03 | 0.25 | Cl 96% |
| 199.58 | A | 200.66 | 198.53 | 6.03 ± 0.14 | 0.45 | Cl 87% |
| 206.37 | A | 207.64 | 205.14 | 7.07 ± 0.12 | 0.51 | Cl 88% |
| 210.66 | A | 212.10 | 209.27 | 8.01 ± 0.17 | 0.56 | Cl 90% |
| 212.99 | A | 213.79 | 212.22 | 4.44 ± 0.07 | 0.31 | Cl 88%; stretches Nb–Cl |
| 214.84 | A | 216.82 | 212.90 | 11.07 ± 0.28 | 0.76 | Cl 94% |
| 220.70 | A | 222.01 | 219.41 | 7.34 ± 0.23 | 0.49 | Cl 85% |
| 227.25 | A | 227.88 | 226.64 | 3.49 ± 0.08 | 0.23 | Cl 97%; stretches Nb–Cl |
| 239.61 | A | 240.20 | 239.02 | 3.35 ± 0.10 | 0.21 | Cl 94%; stretches Nb–Cl |
| 243.19 | A | 245.11 | 241.27 | 10.87 ± 0.40 | 0.66 | Cl 97%; stretches Nb–Cl |
| 247.09 | A | 248.33 | 245.85 | 7.03 ± 0.27 | 0.42 | Cl 97%; stretches Nb–Cl |
| 255.94 | A | 257.31 | 254.57 | 7.73 ± 0.31 | 0.45 | Cl 96%; stretches Nb–Cl |
| 261.42 | A | 262.39 | 260.48 | 5.39 ± 0.14 | 0.30 | Cl 95%; stretches Nb–Cl |
| 265.47 | A | 266.71 | 264.24 | 6.98 ± 0.24 | 0.39 | Cl 96%; stretches Nb–Cl |
| 270.60 | A | 272.12 | 269.09 | 8.57 ± 0.31 | 0.47 | Cl 97%; stretches Nb–Cl |
| 284.59 | A | 285.97 | 283.21 | 7.80 ± 0.29 | 0.40 | Cl 97%; stretches Nb–Cl |
| 318.23 | A | 319.79 | 316.67 | 8.82 ± 0.33 | 0.41 | Cl 73%, Nb 27%; stretches Nb–Cl |
| 326.69 | A | 327.83 | 325.56 | 6.40 ± 0.22 | 0.29 | Cl 76%, Nb 24%; stretches Nb–Cl |
| 332.96 | A | 333.56 | 332.36 | 3.40 ± 0.13 | 0.15 | Cl 80%, Nb 20%; stretches Nb–Cl |
| 340.03 | A | 341.28 | 338.79 | 7.03 ± 0.27 | 0.30 | Cl 83%, Nb 17%; stretches Nb–Cl |
| 341.75 | A | 342.92 | 340.58 | 6.62 ± 0.26 | 0.29 | Cl 81%, Nb 19%; stretches Nb–Cl |
| 355.46 | A | 355.94 | 354.99 | 2.69 ± 0.08 | 0.11 | Cl 87%; stretches Nb–Cl |
| 357.91 | A | 358.35 | 357.49 | 2.44 ± 0.05 | 0.10 | Cl 78%, Nb 22%; stretches Nb–Cl |
| 367.21 | A | 367.59 | 366.83 | 2.15 ± 0.09 | 0.09 | Cl 73%, Nb 27%; stretches Nb–Cl |
| 368.85 | A | 369.20 | 368.50 | 1.99 ± 0.05 | 0.08 | Cl 72%, Nb 28%; stretches Nb–Cl |
| 372.31 | A | 372.67 | 371.96 | 2.00 ± 0.07 | 0.08 | Cl 72%, Nb 28%; stretches Nb–Cl |
| 378.13 | A | 378.60 | 377.67 | 2.62 ± 0.06 | 0.10 | Cl 74%, Nb 26%; stretches Nb–Cl |
| 380.79 | A | 381.09 | 380.50 | 1.68 ± 0.07 | 0.07 | Cl 74%, Nb 25%; stretches Nb–Cl |
| 382.72 | A | 383.42 | 382.03 | 3.92 ± 0.11 | 0.15 | Cl 80%, Nb 20%; stretches Nb–Cl |
| 385.00 | A | 385.59 | 384.42 | 3.32 ± 0.11 | 0.13 | Cl 83%, Nb 17%; stretches Nb–Cl |
| 389.50 | A | 389.92 | 389.10 | 2.32 ± 0.04 | 0.09 | Cl 79%, Nb 21%; stretches Nb–Cl |
| 393.82 | A | 394.29 | 393.35 | 2.66 ± 0.07 | 0.10 | Cl 70%, Nb 30%; stretches Nb–Cl |
| 400.45 | A | 401.12 | 399.79 | 3.74 ± 0.14 | 0.14 | Cl 80%, Nb 20%; stretches Nb–Cl |
| 411.65 | A | 412.39 | 410.92 | 4.13 ± 0.15 | 0.15 | Cl 75%, Nb 25%; stretches Nb–Cl |
| 419.45 | A | 420.48 | 418.43 | 5.79 ± 0.19 | 0.20 | Cl 75%, Nb 25%; stretches Nb–Cl |
| 425.28 | A | 426.12 | 424.45 | 4.71 ± 0.16 | 0.16 | Cl 68%, Nb 32%; stretches Nb–Cl |

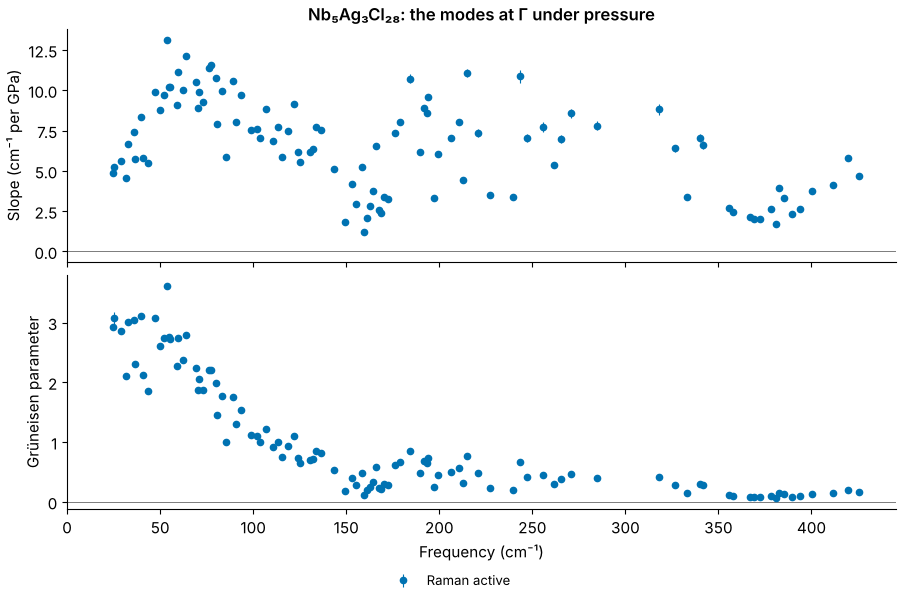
The slope with pressure (top) and the Grüneisen parameter (bottom) of each mode at Γ of polymorph S2 of Nb5Ag3Cl28. An error bar is half the difference between the slopes from squeezing and from stretching.

The error bars are numerical, and rounded up. They leave out the functional's own error, which is usually the larger, and all effects of temperature.


```
Our DFT code, r²SCAN+rVV10, the forces in the squeezed cell: 36 atoms (P1 at rest), 5×3×2 k-points, 500 eV, 4 s (median of 217 runs) on one NVIDIA H100 GPU
Our DFT code, r²SCAN+rVV10, the forces in the stretched cell: 36 atoms (P1 at rest), 5×3×2 k-points, 500 eV, 4 s (median of 217 runs) on one NVIDIA H100 GPU
```

## Optical properties of Nb5Ag3Cl28 in polymorph S2

It is one ordered structure, in space group P1.

#### Set-up

The cell has 36 atoms, and these vectors in Å, which fix the axes x, y and z and all fractional coordinates: a₁ = (6.3159, -0.0151, 0.0022); a₂ = (-3.0131, 10.8041, 0.0533); a₃ = (-0.0234, -0.0158, 13.4723). The ground state is that of r²SCAN+rVV10 in VASP, at 600 eV on a 3×2×2 mesh, with 318 valence electrons.

```
       N       E                     dE             d eps       ncg     rms          rms(c)
DAV:   1    -0.397507203470E+03   -0.39751E+03   -0.11517E+01  4200   0.176E+01    0.378E+01
DAV:   2    -0.397322163308E+03    0.18504E+00   -0.10167E+00  4608   0.673E+00    0.206E+01
DAV:   3    -0.397372404890E+03   -0.50242E-01   -0.43857E-01  4728   0.446E+00    0.800E+00
DAV:   4    -0.397272101132E+03    0.10030E+00   -0.13357E-01  4416   0.249E+00    0.362E+00
DAV:   5    -0.397275597923E+03   -0.34968E-02   -0.33261E-02  4376   0.890E-01    0.203E+00
DAV:   6    -0.397276118052E+03   -0.52013E-03   -0.52479E-03  4704   0.351E-01    0.141E+00
DAV:   7    -0.397276423983E+03   -0.30593E-03   -0.15134E-03  4576   0.217E-01    0.125E+00
DAV:   8    -0.397276200578E+03    0.22341E-03   -0.68070E-04  4616   0.136E-01    0.236E-01
DAV:   9    -0.397276185361E+03    0.15217E-04   -0.13246E-04  3552   0.349E-02    0.166E-01
DAV:  10    -0.397276163838E+03    0.21523E-04   -0.44690E-05  3088   0.227E-02    0.778E-02
DAV:  11    -0.397276162254E+03    0.15838E-05   -0.54594E-05  3168   0.217E-02
   1 F= -.39727616E+03 E0= -.39727616E+03  d E =-.519208E-49
```

Its density was then held while many empty bands were found on other meshes. ε₂ is the sum of the squared dipoles of all the vertical transitions at each energy, integrated by tetrahedra, and ε₁ follows from it by the Kramers–Kronig relation. This treats electrons and holes as independent, so it has no excitons, no local fields and no transitions that need a phonon. These are the optical run's main settings.

```
ENCUT = 600
NBANDS = 418
ISMEAR = -5
SIGMA = 0.03
METAGGA = R2SCAN
LUSE_VDW = True
BPARAM = 11.95
CPARAM = 0.0093
ICHARG = 11
LOPTICS = True
OMEGAMAX = 120
NEDOS = 12001
CSHIFT = 1e-06
```

#### Convergence

On the 3×2×2 mesh VASP's real part begins with the static tensor:

```
  frequency dependent      REAL DIELECTRIC FUNCTION (independent particle, no local field effects) density-density
     E(ev)        X           Y           Z          XY          YZ          ZX
    0.000000    5.310219    5.266516    5.219408   -0.046072    0.109837   -0.049054
```

On the 4×3×2 mesh VASP's real part begins with the static tensor:

```
  frequency dependent      REAL DIELECTRIC FUNCTION (independent particle, no local field effects) density-density
     E(ev)        X           Y           Z          XY          YZ          ZX
    0.000000    5.276163    5.250735    5.215127   -0.048299    0.107822   -0.044630
```

| Mesh | Distinct points | Bands | Complete to (eV) | Least direct gap (eV) | ε₁(0) along x | Along y | Along z | Mean |
| --- | --- | --- | --- | --- | --- | --- | --- | --- |
| 3×2×2 | 8 | 432 | 24.14 | 1.666 | 5.310 | 5.266 | 5.219 | 5.265 |
| 4×3×2 | 14 | 432 | 24.12 | 1.691 | 5.276 | 5.251 | 5.215 | 5.247 |

A run is complete up to its top band's lowest level, measured from the valence top. VASP rounds the number of bands up to suit its processors, so two meshes can have unlike numbers. The finer mesh is the one used from here on. As a check, the static limit was also summed directly from the dipoles at the mesh's points, as ε = 1 + (8π e²/V) Σ w r²/ΔE, where r² is the squared dipole as a mean over x, y and z, with e² = 14.400 eV Å, V = 918.72 Å³ and w each point's weight with its spins. That gives 5.235, against 5.247 from VASP. Up to 22 eV, where both runs are complete, this sum is 5.185 on the coarser mesh and 5.177 on the finer. The table shows how this sum and the oscillator strengths build up with the transitions' energy.

| Up to (eV) | ε₁(0) so far | Electrons' worth of strength |
| --- | --- | --- |
| 2 | 1.150 | 0.35 |
| 3 | 1.806 | 3.13 |
| 4 | 2.727 | 10.42 |
| 5 | 3.004 | 14.04 |
| 6 | 3.245 | 19.04 |
| 7 | 3.545 | 27.48 |
| 8 | 3.800 | 37.01 |
| 9 | 3.958 | 44.57 |
| 10 | 4.091 | 52.61 |
| 12 | 4.412 | 78.61 |
| 14 | 4.742 | 115.68 |
| 16 | 4.955 | 147.22 |
| 18 | 5.079 | 170.78 |
| 20 | 5.140 | 185.35 |
| 22 | 5.177 | 196.01 |
| 24 | 5.196 | 202.66 |
| 26 | 5.206 | 206.83 |
| 28 | 5.209 | 208.42 |
| 30 | 5.209 | 208.67 |
| all | 5.235 | 233.25 |

A complete set of bands would give about the cell's 318 electrons, so 85 are missing, all in transitions above 24.12 eV. One electron's strength at the energy ΔE adds (4π e² ħ²/mV)/ΔE² = 1.50 eV²/ΔE² to the static permittivity. So the permittivity here is too low, by at most 85 × 1.50/24.12² = 0.22, and by less as far as those transitions lie higher.

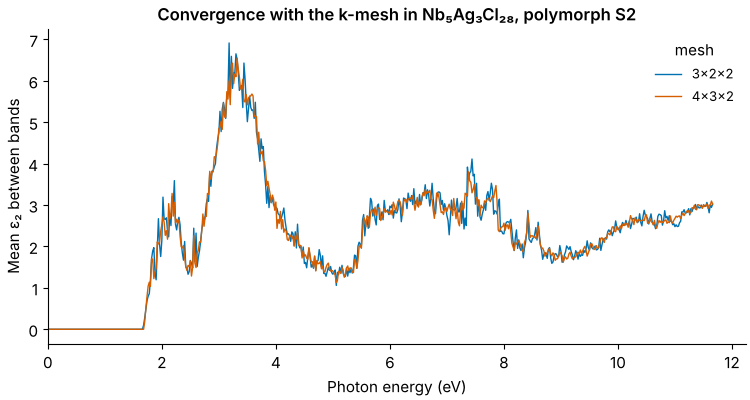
The mean ε₂ of transitions between bands on each k-mesh, as calculated, with no shift and no further smoothing.

#### The gap

The band edges were sought on the finer mesh and in a further run at the held density, at Γ and at the band edges' own points. These are VASP's levels in eV round the gap, where the edges and the least direct gap lie.

```
 k-point     2 :       0.0000    0.5000    0.5000
  band No.  band energies     occupation
    158       1.4135      2.00000
    159       1.4434      2.00000
    160       3.1177      0.00000
    161       3.1614      0.00000
 k-point     3 :       0.0000    0.5000    0.0000
  band No.  band energies     occupation
    158       1.4127      2.00000
    159       1.4399      2.00000
    160       3.1055      0.00000
    161       3.1495      0.00000
```

So r²SCAN+rVV10 has the valence top at (0, 0.5, 0.5) and the conduction bottom at (0, 0.5, 0), and its gap is 3.1055 − 1.4434 = 1.662 eV. The least direct gap is 1.666 eV, at (0, 0.5, 0).

A semilocal functional tends to make gaps too narrow, so the levels were calculated again in the hybrid HSE06. A gap needs fewer k-points than a spectrum does. It was run at 500 eV on a 3×2×2 mesh, with the band edges' own points added at no weight where the mesh lacks them. r²SCAN was run first with the same settings and no rVV10, to give the starting orbitals and a gap to compare with.

```
 k-point     7 :       0.0000    0.5000    0.5000
  band No.  band energies     occupation
    158       1.4195      2.00000
    159       1.4489      2.00000
    160       3.1311      0.00000
    161       3.1718      0.00000
 k-point     3 :       0.0000    0.5000    0.0000
  band No.  band energies     occupation
    158       1.4186      2.00000
    159       1.4454      2.00000
    160       3.1190      0.00000
    161       3.1604      0.00000
```

Its gap is 3.1190 − 1.4489 = 1.670 eV, and its least direct gap among these few points 1.674 eV. The hybrid then took these settings and cycles.

```
ENCUT = 500
NBANDS = 184
GGA = PE
LHFCALC = True
HFSCREEN = 0.20787
PRECFOCK = Fast
```

```
       N       E                     dE             d eps       ncg     rms          rms(c)
DAV:   1    -0.178041478134E+03   -0.17804E+03   -0.67460E+00  3968   0.138E+01    0.288E+01
DAV:   2    -0.178035661823E+03    0.58163E-02   -0.74506E-01  4480   0.364E+00    0.220E+01
DAV:   3    -0.178036851215E+03   -0.11894E-02   -0.13840E-01  5016   0.172E+00    0.145E+01
DAV:   4    -0.178043825638E+03   -0.69744E-02   -0.32748E-02  4336   0.940E-01    0.943E+00
DAV:   5    -0.178042323686E+03    0.15020E-02   -0.70440E-03  3608   0.416E-01    0.658E+00
DAV:   6    -0.178043481863E+03   -0.11582E-02   -0.37979E-03  2720   0.218E-01    0.468E+00
DAV:   7    -0.178044374103E+03   -0.89224E-03   -0.13981E-03  1872   0.201E-01    0.334E+00
DAV:   8    -0.178044869509E+03   -0.49541E-03   -0.81597E-04  1736   0.184E-01    0.242E+00
DAV:   9    -0.178045214448E+03   -0.34494E-03   -0.77935E-04  1696   0.171E-01
   1 F= -.17804521E+03 E0= -.17804521E+03  d E =-.298701E-17
```

These are its levels at every point that was run.

```
 k-point     1 :       0.0000    0.0000    0.0000
  band No.  band energies     occupation
    158       0.7000      2.00000
    159       0.7898      2.00000
    160       3.4218      0.00000
    161       3.4732      0.00000
 k-point     2 :       0.3333    0.0000    0.0000
  band No.  band energies     occupation
    158       0.7060      2.00000
    159       0.7422      2.00000
    160       3.4509      0.00000
    161       3.4719      0.00000
 k-point     3 :       0.0000    0.5000    0.0000
  band No.  band energies     occupation
    158       0.7887      2.00000
    159       0.8167      2.00000
    160       3.3641      0.00000
    161       3.4418      0.00000
 k-point     4 :       0.3333    0.5000    0.0000
  band No.  band energies     occupation
    158       0.7291      2.00000
    159       0.7568      2.00000
    160       3.4183      0.00000
    161       3.4540      0.00000
 k-point     5 :       0.0000    0.0000    0.5000
  band No.  band energies     occupation
    158       0.7061      2.00000
    159       0.7911      2.00000
    160       3.3993      0.00000
    161       3.4958      0.00000
 k-point     6 :       0.3333    0.0000    0.5000
  band No.  band energies     occupation
    158       0.7060      2.00000
    159       0.7417      2.00000
    160       3.4569      0.00000
    161       3.4719      0.00000
 k-point     7 :       0.0000    0.5000    0.5000
  band No.  band energies     occupation
    158       0.7907      2.00000
    159       0.8201      2.00000
    160       3.3782      0.00000
    161       3.4549      0.00000
 k-point     8 :       0.3333    0.5000    0.5000
  band No.  band energies     occupation
    158       0.7264      2.00000
    159       0.7599      2.00000
    160       3.4234      0.00000
    161       3.4730      0.00000
```

The valence top lies at (0, 0.5, 0.5) and the conduction bottom at (0, 0.5, 0), so the gap is 3.3641 − 0.8201 = 2.544 eV. Among these points the least direct gap is 2.547 eV, at (0, 0.5, 0). At the same settings the hybrid thus changes the gap by +0.874 eV. Those settings, with no rVV10, a lower cutoff and fewer points, take the gap from r²SCAN+rVV10's 1.662 to 1.670 eV, which no error bar here covers. Against the gap of the spectrum's own bands, HSE06's lies 2.5440 − 1.6621 = 0.8819 eV higher. Moving all their empty levels up by that puts their least direct gap at 1.666 + 0.882 = 2.55 eV.

For an error bar both were run again on a 2×1×1 mesh. First r²SCAN, then HSE06:

```
 k-point     3 :       0.0000    0.5000    0.5000
  band No.  band energies     occupation
    158       1.4232      2.00000
    159       1.4525      2.00000
    160       3.1317      0.00000
    161       3.1699      0.00000
 k-point     4 :       0.0000    0.5000    0.0000
  band No.  band energies     occupation
    158       1.4222      2.00000
    159       1.4490      2.00000
    160       3.1204      0.00000
    161       3.1578      0.00000
```

```
 k-point     3 :       0.0000    0.5000    0.5000
  band No.  band energies     occupation
    158       0.7917      2.00000
    159       0.8259      2.00000
    160       3.3817      0.00000
    161       3.4530      0.00000
 k-point     4 :       0.0000    0.5000    0.0000
  band No.  band energies     occupation
    158       0.7897      2.00000
    159       0.8221      2.00000
    160       3.3672      0.00000
    161       3.4401      0.00000
```

Here the gaps are 3.1204 − 1.4525 = 1.668 eV and 3.3672 − 0.8259 = 2.541 eV, so the hybrid's change is +0.873 eV. HSE06's gaps on the two meshes differ by |2.5440 − 2.5413| = 0.0027 eV.

Heavy atoms' orbitals make up part of the band edges, so r²SCAN was also run with spinors and spin–orbit coupling, self-consistently on a 2×1×1 mesh with the band edges' own points added. Without the coupling it gave edges that are already printed above. These are the edges with it, where each level holds one electron.

```
 k-point     3 :       0.0000    0.5000    0.5000
  band No.  band energies     occupation
    315       1.4353      1.00000
    316       1.4353      1.00000
    317       1.4788      1.00000
    318       1.4788      1.00000
    319       3.1233      0.00000
    320       3.1233      0.00000
    321       3.1623      0.00000
    322       3.1623      0.00000
 k-point     4 :       0.0000    0.5000    0.0000
  band No.  band energies     occupation
    315       1.4342      1.00000
    316       1.4342      1.00000
    317       1.4757      1.00000
    318       1.4757      1.00000
    319       3.1122      0.00000
    320       3.1122      0.00000
    321       3.1517      0.00000
    322       3.1517      0.00000
```

The gap goes from 3.1204 − 1.4525 = 1.668 eV to 3.1122 − 1.4788 = 1.633 eV, a change of -0.034 eV. Added to HSE06's gap, that gives 2.51 eV. The spectrum below leaves the coupling out.

#### Which transitions are allowed

A transition's oscillator strength along an axis is f = ΔE |r|² / (ħ²/2m), with r the dipole between its two states, read from VASP's file WAVEDER. It is added up over degenerate levels, for one spin. ħ²/2m is 3.810 eV Å². Here and below, physical constants are CODATA's. V1 is the highest filled band and C1 the lowest empty one. Here a transition counts as allowed if f reaches 0.05 along some axis, as forbidden if it stays under 0.001, and as weak in between. These are the lowest at the points of the further run, among those from at most the 11 highest filled bands to at most the 7 lowest empty ones, with r²SCAN+rVV10's own energies.

At (0, 0.333, 0):

| ΔE (eV) | From | To | r² along x, y, z (Å²) | f along x | f along y | f along z | Kind |
| --- | --- | --- | --- | --- | --- | --- | --- |
| 1.691 | V1 (Ag d 60% and Cl p 38%) | C1 (Nb d 86% and Cl p 12%) | 0.0035, 0.2044, 0.0051 | 0.0016 | 0.0907 | 0.0022 | allowed |
| 1.699 | V2 (Ag d 58% and Cl p 41%) | C1 (Nb d 86% and Cl p 12%) | 0.0684, 0.0125, 0.0023 | 0.0305 | 0.0056 | 0.0010 | weak |
| 1.747 | V1 (Ag d 60% and Cl p 38%) | C2 (Nb d 84% and Cl p 14%) | 0.0062, 0.0966, 0.0093 | 0.0028 | 0.0443 | 0.0043 | weak |
| 1.755 | V2 (Ag d 58% and Cl p 41%) | C2 (Nb d 84% and Cl p 14%) | 0.0154, 0.0025, 0.0093 | 0.0071 | 0.0011 | 0.0043 | weak |
| 1.811 | V1 (Ag d 60% and Cl p 38%) | C3 (Nb d 85% and Cl p 14%) | 0.0102, 0.0840, 0.0027 | 0.0049 | 0.0399 | 0.0013 | weak |
| 1.819 | V2 (Ag d 58% and Cl p 41%) | C3 (Nb d 85% and Cl p 14%) | 0.0380, 0.0101, 0.0040 | 0.0182 | 0.0048 | 0.0019 | weak |
| 1.864 | V3 (Ag d 61% and Cl p 37%) | C1 (Nb d 86% and Cl p 12%) | 0.0184, 0.0958, 0.0421 | 0.0090 | 0.0469 | 0.0206 | weak |
| 1.870 | V1 (Ag d 60% and Cl p 38%) | C4 (Nb d 84% and Cl p 15%) | 0.0697, 0.0584, 0.0032 | 0.0342 | 0.0286 | 0.0016 | weak |
| 1.878 | V2 (Ag d 58% and Cl p 41%) | C4 (Nb d 84% and Cl p 15%) | 0.0324, 0.0003, 0.0048 | 0.0160 | 0.0002 | 0.0024 | weak |
| 1.913 | V1 (Ag d 60% and Cl p 38%) | C5 (Nb d 83% and Cl p 16%) | 0.0291, 0.0532, 0.0043 | 0.0146 | 0.0267 | 0.0022 | weak |
| 1.920 | V3 (Ag d 61% and Cl p 37%) | C2 (Nb d 84% and Cl p 14%) | 0.0455, 0.0292, 0.0362 | 0.0229 | 0.0147 | 0.0182 | weak |
| 1.921 | V2 (Ag d 58% and Cl p 41%) | C5 (Nb d 83% and Cl p 16%) | 0.0433, 0.0085, 0.0034 | 0.0219 | 0.0043 | 0.0017 | weak |

At (0, 0.5, 0.5):

| ΔE (eV) | From | To | r² along x, y, z (Å²) | f along x | f along y | f along z | Kind |
| --- | --- | --- | --- | --- | --- | --- | --- |
| 1.674 | V1 (Ag d 60% and Cl p 38%) | C1 (Nb d 86% and Cl p 12%) | 0.0000, 0.2148, 0.0091 | 0.0000 | 0.0944 | 0.0040 | allowed |
| 1.704 | V2 (Ag d 58% and Cl p 41%) | C1 (Nb d 86% and Cl p 12%) | 0.1316, 0.0048, 0.0007 | 0.0589 | 0.0021 | 0.0003 | allowed |
| 1.718 | V1 (Ag d 60% and Cl p 38%) | C2 (Nb d 84% and Cl p 14%) | 0.0490, 0.0303, 0.0607 | 0.0221 | 0.0137 | 0.0274 | weak |
| 1.748 | V2 (Ag d 58% and Cl p 41%) | C2 (Nb d 84% and Cl p 14%) | 0.0324, 0.0308, 0.0024 | 0.0149 | 0.0141 | 0.0011 | weak |
| 1.801 | V1 (Ag d 60% and Cl p 38%) | C3 (Nb d 84% and Cl p 15%) | 0.0025, 0.2181, 0.0043 | 0.0012 | 0.1031 | 0.0020 | allowed |
| 1.831 | V2 (Ag d 58% and Cl p 41%) | C3 (Nb d 84% and Cl p 15%) | 0.0374, 0.0026, 0.0000 | 0.0180 | 0.0013 | 0.0000 | weak |
| 1.840 | V1 (Ag d 60% and Cl p 38%) | C4 (Nb d 84% and Cl p 15%) | 0.0278, 0.0306, 0.0002 | 0.0135 | 0.0148 | 0.0001 | weak |
| 1.870 | V2 (Ag d 58% and Cl p 41%) | C4 (Nb d 84% and Cl p 15%) | 0.0240, 0.0075, 0.0000 | 0.0118 | 0.0037 | 0.0000 | weak |
| 1.874 | V3 (Ag d 61% and Cl p 37%) | C1 (Nb d 86% and Cl p 12%) | 0.0053, 0.1385, 0.0074 | 0.0026 | 0.0682 | 0.0036 | allowed |
| 1.881 | V1 (Ag d 60% and Cl p 38%) | C5 (Nb d 84% and Cl p 15%) | 0.0171, 0.2050, 0.0001 | 0.0085 | 0.1012 | 0.0001 | allowed |
| 1.911 | V2 (Ag d 58% and Cl p 41%) | C5 (Nb d 84% and Cl p 15%) | 0.0185, 0.0050, 0.0105 | 0.0093 | 0.0025 | 0.0053 | weak |
| 1.916 | V1 (Ag d 60% and Cl p 38%) | C6 (Nb d 81% and Cl p 18%) | 0.0346, 0.0241, 0.0012 | 0.0174 | 0.0121 | 0.0006 | weak |

At (0, 0.5, 0):

| ΔE (eV) | From | To | r² along x, y, z (Å²) | f along x | f along y | f along z | Kind |
| --- | --- | --- | --- | --- | --- | --- | --- |
| 1.666 | V1 (Ag d 60% and Cl p 38%) | C1 (Nb d 86% and Cl p 12%) | 0.0003, 0.2429, 0.0008 | 0.0001 | 0.1062 | 0.0004 | allowed |
| 1.693 | V2 (Ag d 58% and Cl p 41%) | C1 (Nb d 86% and Cl p 12%) | 0.0785, 0.0090, 0.0001 | 0.0349 | 0.0040 | 0.0000 | weak |
| 1.710 | V1 (Ag d 60% and Cl p 38%) | C2 (Nb d 84% and Cl p 14%) | 0.0077, 0.1035, 0.0161 | 0.0035 | 0.0464 | 0.0072 | weak |
| 1.737 | V2 (Ag d 58% and Cl p 41%) | C2 (Nb d 84% and Cl p 14%) | 0.0118, 0.0009, 0.0026 | 0.0054 | 0.0004 | 0.0012 | weak |
| 1.790 | V1 (Ag d 60% and Cl p 38%) | C3 (Nb d 85% and Cl p 14%) | 0.0048, 0.1586, 0.0000 | 0.0023 | 0.0745 | 0.0000 | allowed |
| 1.817 | V2 (Ag d 58% and Cl p 41%) | C3 (Nb d 85% and Cl p 14%) | 0.0349, 0.0015, 0.0002 | 0.0166 | 0.0007 | 0.0001 | weak |
| 1.856 | V1 (Ag d 60% and Cl p 38%) | C4 (Nb d 84% and Cl p 15%) | 0.1078, 0.0007, 0.0011 | 0.0525 | 0.0003 | 0.0005 | allowed |
| 1.857 | V3 (Ag d 61% and Cl p 37%) | C1 (Nb d 86% and Cl p 12%) | 0.0122, 0.1624, 0.0552 | 0.0060 | 0.0791 | 0.0269 | allowed |
| 1.883 | V2 (Ag d 58% and Cl p 41%) | C4 (Nb d 84% and Cl p 15%) | 0.0516, 0.0093, 0.0010 | 0.0255 | 0.0046 | 0.0005 | weak |
| 1.901 | V3 (Ag d 61% and Cl p 37%) | C2 (Nb d 84% and Cl p 14%) | 0.0131, 0.0060, 0.0384 | 0.0066 | 0.0030 | 0.0191 | weak |
| 1.920 | V1 (Ag d 60% and Cl p 38%) | C5 (Nb d 82% and Cl p 17%) | 0.0106, 0.0666, 0.0115 | 0.0053 | 0.0335 | 0.0058 | weak |
| 1.932 | V1 (Ag d 60% and Cl p 38%) | C6 (Nb d 82% and Cl p 17%) | 0.0131, 0.1049, 0.0123 | 0.0066 | 0.0532 | 0.0063 | allowed |

At Γ:

| ΔE (eV) | From | To | r² along x, y, z (Å²) | f along x | f along y | f along z | Kind |
| --- | --- | --- | --- | --- | --- | --- | --- |
| 1.745 | V1 (Ag d 57% and Cl p 41%) | C1 (Nb d 83% and Cl p 15%) | 0.0602, 0.0124, 0.0199 | 0.0276 | 0.0057 | 0.0091 | weak |
| 1.783 | V1 (Ag d 57% and Cl p 41%) | C2 (Nb d 84% and Cl p 14%) | 0.0002, 0.0000, 0.0137 | 0.0001 | 0.0000 | 0.0064 | weak |
| 1.815 | V2 (Ag d 61% and Cl p 35%) | C1 (Nb d 83% and Cl p 15%) | 0.0009, 0.0486, 0.0148 | 0.0004 | 0.0232 | 0.0071 | weak |
| 1.824 | V1 (Ag d 57% and Cl p 41%) | C3 (Nb d 86% and Cl p 13%) | 0.0038, 0.0073, 0.0002 | 0.0018 | 0.0035 | 0.0001 | weak |
| 1.843 | V1 (Ag d 57% and Cl p 41%) | C4 (Nb d 84% and Cl p 15%) | 0.0246, 0.0133, 0.0064 | 0.0119 | 0.0064 | 0.0031 | weak |
| 1.853 | V2 (Ag d 61% and Cl p 35%) | C2 (Nb d 84% and Cl p 14%) | 0.0078, 0.0143, 0.0001 | 0.0038 | 0.0069 | 0.0001 | weak |
| 1.894 | V2 (Ag d 61% and Cl p 35%) | C3 (Nb d 86% and Cl p 13%) | 0.0001, 0.0036, 0.0000 | 0.0001 | 0.0018 | 0.0000 | weak |
| 1.909 | V3 (Ag d 61% and Cl p 37%) | C1 (Nb d 83% and Cl p 15%) | 0.0031, 0.0112, 0.0034 | 0.0016 | 0.0056 | 0.0017 | weak |
| 1.913 | V2 (Ag d 61% and Cl p 35%) | C4 (Nb d 84% and Cl p 15%) | 0.0319, 0.0235, 0.0048 | 0.0160 | 0.0118 | 0.0024 | weak |
| 1.925 | V1 (Ag d 57% and Cl p 41%) | C5 (Nb d 83% and Cl p 16%) | 0.0126, 0.0069, 0.0118 | 0.0063 | 0.0035 | 0.0060 | weak |
| 1.946 | V1 (Ag d 57% and Cl p 41%) | C6 (Nb d 83% and Cl p 16%) | 0.2980, 0.0043, 0.0001 | 0.1522 | 0.0022 | 0.0000 | allowed |
| 1.947 | V3 (Ag d 61% and Cl p 37%) | C2 (Nb d 84% and Cl p 14%) | 0.0981, 0.0953, 0.0137 | 0.0502 | 0.0487 | 0.0070 | allowed |

The lowest transition, at (0, 0.5, 0), goes from Ag d 60% and Cl p 38% to Nb d 86% and Cl p 12%. It is allowed, with f = 0.106 along y.

#### The spectrum

These are rows of VASP's imaginary part, every 0.1 eV and then every 0.5, on the 4×3×2 mesh, from just under the gap, before any shift.

```
  frequency dependent IMAGINARY DIELECTRIC FUNCTION (independent particle, no local field effects) density-density
     E(ev)      X         Y         Z        XY        YZ        ZX
    1.400000    0.000000    0.000000    0.000000    0.000000    0.000000    0.000000
    1.500000    0.000000    0.000000    0.000000    0.000000    0.000000    0.000000
    1.600000    0.000000    0.000000    0.000000    0.000000    0.000000    0.000000
    1.700000    0.047448    0.475100    0.037891    0.049143   -0.068738    0.008192
    1.800000    1.023284    1.642648    0.330172   -0.002282    0.022074    0.161793
    1.900000    1.375975    1.816016    0.869931    0.205227    0.233418    0.058095
    2.000000    1.953665    3.639876    1.957848    0.161014   -0.341474    0.327424
    2.100000    1.251755    1.521370    2.184869   -0.453400    0.197201    0.045178
    2.200000    2.359118    1.473094    3.163762    0.350657    0.079911   -0.198994
    2.300000    1.971474    2.064228    4.122915    0.219432    0.000416   -0.096085
    2.400000    1.308971    1.475968    2.425829    0.045920    0.239392   -0.058768
    2.500000    1.042878    1.464594    2.379173   -0.028430    0.704933   -0.069045
    2.600000    1.016489    1.562712    1.653279    0.087249    0.028073   -0.045524
    2.700000    1.520619    1.837911    2.607906    0.189590    0.246678   -0.086447
    2.800000    2.068420    3.859677    3.843939   -0.120337    0.123676   -0.237877
    2.900000    4.133407    3.896794    3.415730    0.446103    0.567622   -0.734010
    3.000000    5.336600    4.900963    5.291488   -0.766052    0.896546   -0.676404
    3.100000    5.508043    4.515909    4.999965   -0.429572    0.953748   -1.161035
    3.200000    5.863432    4.715419    4.846324   -0.658438    0.731005   -0.357188
    3.300000    6.254318    5.290300    6.298298   -1.093674    1.423553   -0.545537
    3.400000    7.105308    5.382645    5.084124   -0.805144    0.475263   -0.443259
    3.500000    6.390670    4.699067    4.620790   -1.029571    0.464342    0.189281
    3.600000    6.690367    5.653759    5.030635   -0.569323    0.465763   -0.022795
    3.700000    5.684806    4.530344    4.094195    0.095108    0.072612    0.315222
    3.800000    5.105368    3.745424    4.025573   -0.239116    0.327923   -0.170811
    3.900000    3.908011    3.075316    2.619724    0.149134    0.122113    0.252593
    4.000000    3.833654    2.913668    3.006407    0.029256   -0.041953    0.293574
    4.100000    2.599268    1.958472    2.192167    0.115111    0.042308    0.148684
    4.200000    2.392760    1.665029    2.121324    0.122478    0.030005    0.191718
    4.300000    2.146376    2.252320    2.567646   -0.134697   -0.286183    0.123359
    4.400000    2.059774    1.708336    2.306799    0.199844   -0.318280   -0.070815
    4.500000    1.691885    1.653207    1.746973   -0.002355   -0.249098   -0.033153
    4.600000    1.667577    1.859282    1.761364   -0.090205   -0.392951   -0.138564
    4.700000    1.263249    1.471295    1.198024    0.027395   -0.278638   -0.012410
    4.800000    1.360369    1.576068    1.294248    0.030020   -0.328485   -0.082707
    4.900000    1.643771    1.736413    1.405985   -0.075642   -0.182864   -0.189953
    5.000000    1.386133    1.633767    1.238236   -0.128595   -0.182028   -0.209834
    5.100000    1.357582    1.513483    1.360839    0.050888   -0.233556   -0.061186
    5.200000    1.053441    1.418464    1.272174    0.262831   -0.041111    0.149202
    5.300000    1.059211    1.946211    1.512859    0.029734   -0.120458    0.310714
    5.400000    1.293557    1.752543    1.887457    0.103624   -0.297868    0.458987
    5.500000    1.520472    2.367389    1.887695    0.100893   -0.570975    0.221791
    5.600000    2.366302    3.032934    2.844342    0.123887   -0.491201    0.139793
    5.700000    2.920195    3.050974    3.324539    0.197597   -0.725030   -0.336299
    5.800000    2.458350    3.129927    3.097628   -0.008068   -0.706015   -0.253634
    5.900000    2.579223    2.704964    3.368976   -0.026917   -0.354984   -0.065140
    6.000000    2.712342    2.664600    2.930615   -0.247386   -0.113613   -0.060784
    6.100000    2.978495    2.666475    3.077987   -0.365303   -0.078054   -0.252492
    6.200000    2.689583    2.793730    3.263835    0.012287   -0.205310   -0.080444
    6.300000    2.934627    3.063435    3.211200    0.206669    0.024250   -0.394431
    6.400000    3.244009    3.602219    3.195872   -0.019095    0.081799   -0.709580
    6.500000    2.821033    3.129200    2.729070    0.311346    0.228363   -0.186269
    6.600000    2.920088    3.399410    3.133333    0.101660    0.262034    0.080784
    6.700000    3.296194    3.707284    3.313226   -0.037280    0.527991   -0.016936
    6.800000    3.036758    2.947246    2.832699    0.384874    0.656703    0.074444
    6.900000    2.975410    2.802494    2.696452    0.465644    0.455070    0.820430
    7.000000    2.666607    2.844264    2.891667    0.226413    0.265930    0.354448
    7.100000    2.257735    2.848491    2.841981   -0.131470   -0.509821    0.169272
    7.200000    2.427532    2.469602    2.701999   -0.452876   -0.393809   -0.177805
    7.300000    2.918724    2.314055    2.953000   -0.618499   -0.548681   -0.406173
    7.400000    3.671430    3.368479    3.228292   -0.484912    0.023729   -0.471120
    7.500000    3.610976    2.606667    3.019183   -0.613641    0.052610   -0.212558
    7.600000    3.296488    3.203275    2.556459    0.308387   -0.301857   -0.086236
    7.700000    3.566637    2.990947    2.859280    0.290605    0.174486    0.008685
    7.800000    4.024489    2.534204    3.309461    0.167077    0.194715    0.483182
    7.900000    2.825433    2.008421    2.111286   -0.069638   -0.047440    0.182044
    8.000000    3.144860    2.504596    2.085486   -0.141918    0.062883    0.051318
    8.100000    3.000276    2.718613    2.209181    0.221484    0.033557    0.113007
    8.200000    2.262298    2.250427    1.817271    0.220734   -0.026514    0.010399
    8.300000    2.158840    1.781911    2.069409    0.244710   -0.150660    0.033355
    8.400000    1.891925    2.117758    2.911626    0.131312    0.300819    0.121196
    8.500000    2.240946    2.376715    2.244377    0.195667   -0.199715    0.075724
    8.600000    2.215707    3.158925    2.250821    0.226573   -0.489021   -0.031407
    8.700000    1.714979    2.041938    1.970121    0.197357    0.063618    0.072620
    8.800000    1.693542    2.267948    1.894226   -0.028278   -0.036970    0.024626
    8.900000    1.572192    1.697575    1.670858   -0.049432   -0.026997    0.153242
    9.000000    1.711825    1.925602    1.868354   -0.074462    0.020465    0.114066
    9.100000    1.577255    1.767368    1.696788    0.056783    0.118923    0.127903
    9.200000    1.716710    1.795132    1.604804   -0.028045    0.045613   -0.025684
    9.300000    1.765419    2.124185    1.736284   -0.042430    0.148668   -0.071561
    9.400000    2.151230    1.917051    1.853835   -0.226104    0.081941    0.008581
    9.500000    1.909388    1.738353    2.069899   -0.095381    0.177602   -0.010866
    9.600000    1.817467    1.822881    2.132612   -0.132183    0.225334    0.055458
    9.700000    2.362374    2.089840    2.204603   -0.023154    0.129519    0.018752
    9.800000    2.120603    2.092514    2.295575    0.065131    0.035682   -0.131091
    9.900000    2.323451    2.537012    2.617941    0.073525   -0.083640    0.053676
   10.000000    2.425001    2.227895    2.564594    0.034598    0.106497    0.070803
   10.100000    2.492345    2.646352    2.598929    0.035586    0.052051   -0.042896
   10.200000    2.674875    2.592916    2.580328   -0.013453    0.015712    0.059088
   10.300000    2.775747    2.683115    2.785359    0.156916    0.025141    0.152260
   10.400000    2.587526    2.671972    2.569561    0.034186   -0.033698    0.184575
   10.500000    2.837147    2.875100    2.767546    0.137586   -0.038715   -0.086161
   10.600000    2.536539    2.574907    2.694295    0.039185   -0.028474   -0.086180
   10.700000    2.548886    2.563224    2.499890    0.108127   -0.044734   -0.123580
   10.800000    2.595582    2.572194    2.563878    0.049985   -0.074807    0.001544
   10.900000    2.567252    2.462436    2.494495    0.038271   -0.021062    0.012236
   11.000000    2.695890    2.739949    2.577698   -0.037351   -0.035478    0.039312
   11.100000    2.627256    2.784880    2.505593    0.068502   -0.008365   -0.034083
   11.200000    2.872782    2.967760    2.715941    0.066550   -0.046523    0.055345
   11.300000    2.881994    2.940683    3.080399   -0.081282    0.082608   -0.050234
   11.400000    3.143769    2.806064    2.993132   -0.084460   -0.018396    0.090579
   11.500000    3.152852    3.159066    2.965290   -0.027023    0.040165    0.101894
   11.600000    3.010430    3.069086    3.060885   -0.042774    0.030070   -0.042016
   12.000000    3.282106    3.195688    3.142462    0.048866   -0.135634    0.013157
   12.500000    3.186527    3.494886    3.156724   -0.128801   -0.007573    0.064461
   13.000000    3.354910    3.436435    3.129201   -0.046838   -0.107974    0.042383
   13.500000    3.340461    3.473965    3.574169    0.084270   -0.035863    0.000876
   14.000000    2.891398    2.924801    3.133748   -0.018180    0.052409   -0.050902
   14.500000    2.819892    2.809479    2.676942    0.085580    0.111827    0.028056
   15.000000    2.510746    2.355844    2.486469   -0.012488   -0.072433    0.016554
   15.500000    2.157264    2.174699    2.198410    0.058088    0.003538   -0.022204
   16.000000    2.000658    1.905301    1.966357   -0.032035    0.000633    0.100842
   16.500000    2.512419    2.223789    2.456944   -0.093009   -0.155615   -0.084070
   17.000000    1.644919    1.526122    1.489759    0.002893    0.022820   -0.037205
   17.500000    1.244710    1.347839    1.221587    0.029832    0.044071   -0.021778
   18.000000    1.064446    1.066010    1.058108   -0.024438    0.030361    0.023522
   18.500000    0.938842    0.974201    0.944902   -0.000374    0.012195    0.003469
   19.000000    0.860996    0.851069    0.908317    0.026289    0.017815    0.001249
   19.500000    0.784070    0.887284    0.880570   -0.007190    0.036139    0.003611
   20.000000    0.736505    0.836085    0.822491   -0.019253    0.037537    0.036787
   20.500000    0.661601    0.714826    0.718253    0.025103   -0.021459   -0.038112
   21.000000    0.608390    0.576086    0.580468    0.024656    0.013581    0.000862
   21.500000    0.546339    0.517219    0.519966    0.016573   -0.011352    0.000490
   22.000000    0.426740    0.434730    0.447430   -0.005182    0.014379   -0.009789
   22.500000    0.368257    0.377665    0.417839   -0.010474    0.006146    0.002957
   23.000000    0.338924    0.333421    0.352784    0.002616   -0.008531    0.000220
   23.500000    0.302032    0.310949    0.306101    0.003317   -0.008361    0.002321
   24.000000    0.268690    0.281343    0.262006    0.000533    0.003332   -0.003511
```

Every transition under 30 eV was moved up by the 0.882 eV that brings the gap to HSE06's, with its dipole kept, and ε₁ was found again. That takes the mean static permittivity from 5.25 to 4.60, with principal values from 4.50 to 4.70.

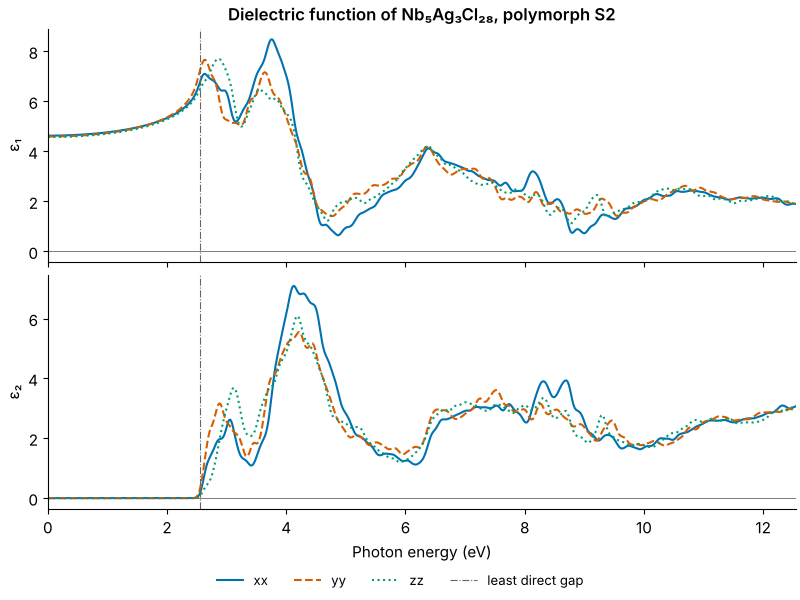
The real (top) and imaginary (bottom) diagonal parts of the dielectric tensor from independent transitions in r²SCAN+rVV10, moved up by 0.88 eV to HSE06's gap, smoothed by 0.05 eV.

The table gives the tensor that results, in the axes above, each value as a mean over 0.02 eV. The complex index is n + ik = √ε, the absorption coefficient is α = 4πk/λ, and the reflectance face on is |(√ε − 1)/(√ε + 1)|². In the table n, k and α are those of the mean of the tensor's diagonal, and R is the mean over its three principal polarisations.

| Energy (eV) | ε₁ xx | ε₁ yy | ε₁ zz | ε₁ xy | ε₁ xz | ε₁ yz | ε₂ xx | ε₂ yy | ε₂ zz | ε₂ xy | ε₂ xz | ε₂ yz | n | k | α (1/µm) | R (%) |
| --- | --- | --- | --- | --- | --- | --- | --- | --- | --- | --- | --- | --- | --- | --- | --- | --- |
| 0.0 | 4.63 | 4.59 | 4.57 | -0.04 | -0.04 | 0.08 | 0.00 | 0.00 | 0.00 | 0.00 | 0.00 | 0.00 | 2.145 | 0.000 | 0.00 | 13.2 |
| 0.5 | 4.66 | 4.63 | 4.61 | -0.04 | -0.04 | 0.08 | 0.00 | 0.00 | 0.00 | 0.00 | 0.00 | 0.00 | 2.152 | 0.000 | 0.00 | 13.4 |
| 1.0 | 4.76 | 4.73 | 4.71 | -0.04 | -0.04 | 0.09 | 0.00 | 0.00 | 0.00 | 0.00 | 0.00 | 0.00 | 2.176 | 0.000 | 0.00 | 13.7 |
| 1.5 | 4.96 | 4.95 | 4.91 | -0.04 | -0.04 | 0.10 | 0.00 | 0.00 | 0.00 | 0.00 | 0.00 | 0.00 | 2.222 | 0.000 | 0.00 | 14.4 |
| 1.6 | 5.02 | 5.01 | 4.96 | -0.04 | -0.04 | 0.10 | 0.00 | 0.00 | 0.00 | 0.00 | 0.00 | 0.00 | 2.235 | 0.000 | 0.00 | 14.6 |
| 1.7 | 5.08 | 5.08 | 5.03 | -0.04 | -0.04 | 0.11 | 0.00 | 0.00 | 0.00 | 0.00 | 0.00 | 0.00 | 2.250 | 0.000 | 0.00 | 14.8 |
| 1.8 | 5.15 | 5.16 | 5.10 | -0.04 | -0.04 | 0.11 | 0.00 | 0.00 | 0.00 | 0.00 | 0.00 | 0.00 | 2.266 | 0.000 | 0.00 | 15.0 |
| 1.9 | 5.24 | 5.25 | 5.18 | -0.04 | -0.04 | 0.12 | 0.00 | 0.00 | 0.00 | 0.00 | 0.00 | 0.00 | 2.285 | 0.000 | 0.00 | 15.3 |
| 2.0 | 5.33 | 5.36 | 5.28 | -0.04 | -0.04 | 0.12 | 0.00 | 0.00 | 0.00 | 0.00 | 0.00 | 0.00 | 2.307 | 0.000 | 0.00 | 15.6 |
| 2.1 | 5.45 | 5.49 | 5.39 | -0.04 | -0.04 | 0.13 | 0.00 | 0.00 | 0.00 | 0.00 | 0.00 | 0.00 | 2.333 | 0.000 | 0.00 | 16.0 |
| 2.2 | 5.59 | 5.66 | 5.53 | -0.04 | -0.04 | 0.14 | 0.00 | 0.00 | 0.00 | 0.00 | 0.00 | 0.00 | 2.364 | 0.000 | 0.00 | 16.4 |
| 2.3 | 5.76 | 5.87 | 5.69 | -0.04 | -0.03 | 0.15 | 0.00 | 0.00 | 0.00 | 0.00 | 0.00 | 0.00 | 2.403 | 0.000 | 0.00 | 17.0 |
| 2.4 | 5.99 | 6.17 | 5.91 | -0.04 | -0.02 | 0.16 | 0.00 | 0.00 | 0.00 | 0.00 | 0.00 | 0.00 | 2.454 | 0.000 | 0.00 | 17.7 |
| 2.5 | 6.36 | 6.66 | 6.21 | -0.02 | 0.00 | 0.17 | 0.00 | 0.00 | 0.00 | 0.00 | 0.00 | 0.00 | 2.532 | 0.000 | 0.00 | 18.8 |
| 2.6 | 7.31 | 7.82 | 6.83 | 0.00 | 0.13 | 0.19 | 0.34 | 0.93 | 0.16 | 0.06 | 0.02 | -0.16 | 2.707 | 0.088 | 2.33 | 21.2 |
| 2.7 | 6.98 | 7.80 | 7.00 | 0.06 | -0.04 | 0.43 | 1.30 | 3.14 | 0.49 | -0.17 | 0.15 | 0.25 | 2.711 | 0.303 | 8.29 | 21.9 |
| 2.8 | 6.92 | 7.20 | 7.67 | -0.07 | -0.06 | 0.02 | 1.70 | 3.15 | 1.30 | -0.20 | 0.11 | 0.33 | 2.722 | 0.377 | 10.70 | 22.4 |
| 2.9 | 6.34 | 5.57 | 7.80 | -0.23 | -0.23 | 0.07 | 2.02 | 3.79 | 2.28 | 0.18 | 0.13 | -0.35 | 2.615 | 0.515 | 15.15 | 21.9 |
| 3.0 | 6.75 | 5.49 | 7.19 | -0.15 | -0.18 | 0.50 | 2.95 | 2.43 | 3.47 | -0.70 | 0.55 | 0.14 | 2.607 | 0.566 | 17.21 | 21.7 |
| 3.1 | 4.89 | 5.12 | 6.52 | -0.03 | -0.97 | 0.10 | 2.63 | 2.09 | 4.37 | 0.04 | -0.10 | -0.06 | 2.428 | 0.624 | 19.60 | 19.8 |
| 3.2 | 5.00 | 5.13 | 4.71 | -0.24 | -0.12 | 0.49 | 1.44 | 1.93 | 3.49 | 0.01 | -0.28 | -0.18 | 2.280 | 0.501 | 16.27 | 17.5 |
| 3.3 | 5.77 | 5.02 | 4.98 | -0.10 | -0.24 | 0.68 | 1.31 | 1.28 | 2.00 | -0.08 | -0.37 | 0.29 | 2.316 | 0.330 | 11.05 | 16.5 |
| 3.4 | 6.15 | 6.27 | 5.53 | 0.02 | -0.06 | 0.42 | 0.83 | 1.27 | 1.86 | -0.05 | 0.01 | 0.60 | 2.461 | 0.268 | 9.24 | 18.4 |
| 3.5 | 7.23 | 6.07 | 6.66 | -0.18 | -0.27 | 0.34 | 1.34 | 1.71 | 2.39 | 0.05 | -0.08 | 0.15 | 2.603 | 0.349 | 12.37 | 20.6 |
| 3.6 | 7.52 | 7.18 | 6.19 | -0.21 | -0.66 | 0.21 | 2.00 | 2.55 | 3.69 | 0.35 | -0.17 | 0.12 | 2.688 | 0.511 | 18.64 | 22.6 |
| 3.7 | 8.44 | 7.20 | 6.14 | -0.35 | -0.49 | 0.19 | 2.21 | 3.76 | 3.81 | 0.02 | -0.27 | 0.37 | 2.759 | 0.591 | 22.17 | 24.0 |
| 3.8 | 8.36 | 6.29 | 6.14 | -0.92 | -0.30 | 0.52 | 4.70 | 3.97 | 3.73 | 0.09 | -0.67 | 0.48 | 2.739 | 0.754 | 29.06 | 24.5 |
| 3.9 | 7.76 | 6.08 | 5.71 | -0.64 | -0.33 | 0.10 | 5.00 | 5.05 | 4.60 | -0.62 | -0.58 | 0.70 | 2.708 | 0.902 | 35.64 | 25.5 |
| 4.0 | 7.02 | 5.69 | 5.58 | -0.98 | 0.43 | 0.27 | 5.75 | 4.98 | 4.63 | -0.40 | -0.93 | 0.74 | 2.651 | 0.966 | 39.14 | 25.6 |
| 4.1 | 6.24 | 4.75 | 5.52 | -0.09 | 0.47 | 0.04 | 7.61 | 5.54 | 5.74 | -0.92 | -0.94 | 1.04 | 2.633 | 1.195 | 49.67 | 27.8 |
| 4.2 | 4.48 | 4.20 | 3.84 | 0.14 | 0.62 | -0.83 | 6.98 | 5.92 | 6.61 | -0.59 | -0.17 | 0.94 | 2.440 | 1.333 | 56.74 | 28.5 |
| 4.3 | 3.58 | 2.83 | 3.02 | 0.30 | 0.85 | -0.43 | 7.45 | 5.26 | 5.33 | -0.62 | -0.13 | 0.90 | 2.228 | 1.350 | 58.82 | 27.1 |
| 4.4 | 2.75 | 3.18 | 2.61 | 0.70 | 0.28 | -0.46 | 6.45 | 5.14 | 5.12 | -0.85 | 0.39 | 0.26 | 2.134 | 1.306 | 58.23 | 26.1 |
| 4.5 | 1.85 | 1.57 | 1.78 | 0.86 | 0.59 | -0.45 | 6.65 | 4.64 | 4.27 | -0.21 | 0.15 | 0.73 | 1.897 | 1.366 | 62.32 | 26.0 |
| 4.6 | 0.82 | 1.60 | 1.53 | 0.48 | 0.28 | -0.80 | 4.72 | 4.12 | 4.15 | -0.19 | 0.03 | 0.39 | 1.710 | 1.267 | 59.07 | 24.1 |
| 4.7 | 0.98 | 1.48 | 0.82 | 0.41 | 0.52 | -0.80 | 4.91 | 3.49 | 3.18 | -0.29 | 0.10 | 0.18 | 1.597 | 1.208 | 57.54 | 22.6 |
| 4.8 | 0.97 | 1.27 | 1.84 | 0.27 | 0.26 | -0.77 | 3.83 | 2.82 | 2.57 | 0.09 | 0.51 | -0.07 | 1.536 | 1.001 | 48.68 | 18.1 |
| 4.9 | 0.54 | 1.56 | 1.83 | 0.22 | -0.12 | -0.48 | 2.93 | 2.28 | 2.28 | 0.03 | 0.19 | -0.01 | 1.437 | 0.869 | 43.14 | 15.1 |
| 5.0 | 0.97 | 1.78 | 2.03 | 0.20 | -0.12 | -0.60 | 2.97 | 2.17 | 2.75 | 0.25 | 0.25 | 0.18 | 1.528 | 0.860 | 43.57 | 15.0 |
| 5.1 | 0.94 | 2.37 | 2.22 | 0.07 | -0.10 | -0.61 | 2.30 | 1.87 | 2.27 | 0.02 | 0.15 | -0.03 | 1.529 | 0.702 | 36.27 | 12.3 |
| 5.2 | 1.48 | 2.36 | 2.09 | 0.28 | -0.26 | -0.59 | 1.93 | 1.98 | 2.17 | -0.03 | -0.09 | -0.22 | 1.550 | 0.654 | 34.48 | 10.9 |
| 5.3 | 1.53 | 2.41 | 1.78 | -0.02 | -0.20 | -0.34 | 2.05 | 2.01 | 2.03 | 0.08 | -0.20 | -0.26 | 1.531 | 0.662 | 35.57 | 10.7 |
| 5.4 | 1.73 | 2.50 | 2.10 | 0.14 | 0.02 | -0.33 | 1.87 | 1.61 | 1.90 | 0.13 | -0.12 | -0.08 | 1.561 | 0.575 | 31.47 | 9.5 |
| 5.5 | 1.72 | 2.62 | 2.13 | 0.08 | 0.01 | -0.14 | 1.40 | 1.81 | 1.71 | -0.06 | -0.07 | -0.24 | 1.560 | 0.526 | 29.34 | 8.7 |
| 5.6 | 2.27 | 2.68 | 2.49 | 0.18 | -0.03 | -0.22 | 1.48 | 1.80 | 1.64 | 0.13 | -0.11 | -0.32 | 1.651 | 0.496 | 28.16 | 9.2 |
| 5.7 | 2.33 | 2.69 | 2.53 | 0.03 | 0.07 | -0.13 | 1.54 | 1.64 | 1.37 | 0.05 | -0.09 | -0.34 | 1.651 | 0.459 | 26.53 | 8.8 |
| 5.8 | 2.41 | 2.93 | 2.70 | 0.05 | 0.14 | -0.11 | 1.55 | 1.85 | 1.39 | -0.04 | -0.18 | -0.17 | 1.703 | 0.468 | 27.53 | 9.5 |
| 5.9 | 2.54 | 2.87 | 2.98 | 0.25 | 0.25 | -0.18 | 1.39 | 1.57 | 1.12 | -0.03 | -0.11 | -0.24 | 1.718 | 0.395 | 23.62 | 9.0 |
| 6.0 | 2.87 | 3.37 | 3.28 | 0.21 | 0.29 | -0.02 | 1.21 | 1.55 | 1.42 | 0.13 | -0.07 | -0.16 | 1.822 | 0.382 | 23.25 | 10.1 |
| 6.1 | 3.00 | 3.62 | 3.69 | 0.12 | 0.24 | -0.16 | 1.09 | 1.55 | 1.31 | 0.28 | 0.09 | 0.03 | 1.886 | 0.349 | 21.55 | 10.7 |
| 6.2 | 3.43 | 3.43 | 3.79 | -0.06 | 0.24 | -0.33 | 1.11 | 1.78 | 1.56 | 0.02 | 0.34 | -0.22 | 1.923 | 0.385 | 24.22 | 11.5 |
| 6.3 | 3.83 | 4.04 | 3.97 | 0.11 | -0.21 | -0.21 | 1.10 | 1.61 | 1.77 | 0.05 | 0.34 | -0.40 | 2.020 | 0.369 | 23.58 | 12.8 |
| 6.4 | 4.40 | 4.31 | 4.49 | -0.04 | -0.21 | -0.06 | 2.08 | 2.43 | 2.50 | 0.07 | 0.24 | -0.47 | 2.166 | 0.540 | 35.01 | 16.1 |
| 6.5 | 3.80 | 3.63 | 3.80 | -0.03 | -0.29 | -0.19 | 2.39 | 3.09 | 2.67 | 0.17 | 0.00 | -0.57 | 2.045 | 0.664 | 43.72 | 15.8 |
| 6.6 | 3.74 | 3.43 | 3.65 | -0.23 | 0.05 | 0.09 | 2.82 | 2.88 | 2.60 | 0.06 | 0.04 | -0.52 | 2.019 | 0.685 | 45.81 | 15.8 |
| 6.7 | 3.60 | 3.07 | 3.10 | -0.16 | 0.07 | 0.41 | 2.74 | 3.10 | 2.92 | -0.10 | -0.19 | -0.45 | 1.953 | 0.748 | 50.77 | 16.1 |
| 6.8 | 3.60 | 3.03 | 3.32 | -0.07 | 0.09 | 0.53 | 2.66 | 2.60 | 3.24 | -0.11 | 0.06 | -0.27 | 1.960 | 0.723 | 49.83 | 15.7 |
| 6.9 | 3.43 | 3.20 | 3.26 | 0.00 | -0.20 | 0.47 | 2.84 | 2.68 | 3.08 | -0.30 | -0.11 | 0.19 | 1.958 | 0.731 | 51.14 | 15.7 |
| 7.0 | 3.38 | 3.40 | 3.12 | 0.22 | -0.16 | 0.21 | 2.90 | 2.72 | 3.20 | -0.30 | -0.14 | -0.03 | 1.965 | 0.748 | 53.10 | 16.1 |
| 7.1 | 3.38 | 3.31 | 2.73 | 0.33 | -0.08 | 0.29 | 2.71 | 2.70 | 2.89 | 0.11 | -0.15 | -0.20 | 1.914 | 0.723 | 52.04 | 15.2 |
| 7.2 | 3.09 | 3.37 | 2.63 | 0.10 | 0.06 | 0.39 | 3.03 | 3.20 | 3.16 | 0.03 | -0.11 | -0.21 | 1.922 | 0.814 | 59.39 | 16.6 |
| 7.3 | 2.91 | 2.56 | 2.62 | 0.27 | 0.18 | 0.40 | 3.09 | 3.07 | 3.08 | 0.02 | -0.62 | -0.01 | 1.843 | 0.836 | 61.84 | 16.2 |
| 7.4 | 2.81 | 3.02 | 2.72 | 0.24 | 0.56 | 0.23 | 3.08 | 3.33 | 2.78 | 0.38 | -0.14 | 0.18 | 1.875 | 0.818 | 61.32 | 16.1 |
| 7.5 | 2.86 | 2.74 | 2.54 | -0.02 | 0.21 | 0.50 | 3.19 | 3.62 | 3.28 | 0.11 | -0.09 | 0.34 | 1.876 | 0.897 | 68.15 | 17.4 |
| 7.6 | 2.41 | 1.95 | 2.48 | 0.17 | 0.30 | 0.15 | 2.89 | 3.39 | 3.22 | 0.05 | -0.02 | 0.51 | 1.758 | 0.900 | 69.35 | 16.4 |
| 7.7 | 2.96 | 2.41 | 2.49 | 0.39 | 0.79 | 0.10 | 3.41 | 3.18 | 3.19 | 0.64 | 0.51 | 0.75 | 1.844 | 0.883 | 68.92 | 16.6 |
| 7.8 | 2.38 | 1.99 | 2.48 | -0.38 | -0.10 | -0.41 | 3.04 | 2.74 | 2.73 | 0.42 | 0.62 | 0.44 | 1.721 | 0.824 | 65.14 | 15.1 |
| 7.9 | 2.57 | 2.16 | 2.53 | -0.63 | -0.50 | -0.56 | 2.82 | 2.84 | 3.15 | 0.25 | 0.25 | 0.30 | 1.764 | 0.832 | 66.64 | 16.2 |
| 8.0 | 2.51 | 2.10 | 2.47 | -0.53 | -0.36 | -0.54 | 2.50 | 3.37 | 3.49 | -0.23 | 0.09 | -0.75 | 1.771 | 0.881 | 71.40 | 16.4 |
| 8.1 | 3.38 | 2.05 | 2.18 | -0.37 | -0.50 | -0.03 | 2.45 | 2.33 | 2.74 | -0.16 | -0.07 | -0.46 | 1.747 | 0.718 | 58.91 | 13.7 |
| 8.2 | 3.11 | 2.72 | 2.25 | -0.09 | 0.09 | 0.06 | 3.65 | 3.07 | 3.04 | -0.61 | -0.78 | -0.37 | 1.860 | 0.875 | 72.68 | 16.7 |
| 8.3 | 2.39 | 1.58 | 2.00 | 0.12 | 0.49 | 0.05 | 3.93 | 3.23 | 3.49 | -0.63 | -0.40 | -0.14 | 1.740 | 1.020 | 85.85 | 18.6 |
| 8.4 | 1.70 | 2.00 | 1.35 | 0.72 | 0.56 | 0.21 | 3.63 | 2.76 | 3.13 | -0.35 | 0.15 | 0.00 | 1.624 | 0.977 | 83.22 | 17.8 |
| 8.5 | 2.04 | 1.89 | 1.68 | 0.40 | 0.57 | 0.38 | 3.31 | 3.01 | 2.50 | 0.13 | 0.03 | -0.03 | 1.637 | 0.898 | 77.40 | 16.0 |
| 8.6 | 2.17 | 1.52 | 1.68 | 0.31 | 0.40 | 0.06 | 3.84 | 2.84 | 2.81 | 0.23 | 0.05 | 0.27 | 1.647 | 0.960 | 83.71 | 16.9 |
| 8.7 | 1.54 | 1.73 | 1.40 | -0.18 | 0.44 | -0.15 | 3.90 | 2.61 | 3.03 | 0.06 | 0.62 | 0.17 | 1.597 | 0.996 | 87.79 | 17.4 |
| 8.8 | 0.60 | 1.66 | 1.12 | 0.11 | -0.31 | 0.02 | 2.82 | 2.17 | 2.10 | 0.02 | 0.14 | 0.06 | 1.369 | 0.862 | 76.91 | 14.3 |
| 8.9 | 0.87 | 1.71 | 1.49 | 0.30 | -0.08 | -0.01 | 2.93 | 2.34 | 1.94 | -0.06 | 0.12 | 0.04 | 1.435 | 0.837 | 75.54 | 13.8 |
| 9.0 | 0.43 | 1.35 | 1.50 | 0.15 | -0.11 | -0.06 | 2.67 | 2.38 | 2.09 | 0.23 | 0.14 | -0.02 | 1.362 | 0.874 | 79.72 | 14.6 |
| 9.1 | 1.04 | 1.55 | 2.13 | 0.03 | 0.09 | -0.01 | 2.15 | 2.17 | 1.85 | 0.15 | 0.02 | -0.03 | 1.442 | 0.714 | 65.83 | 11.4 |
| 9.2 | 0.98 | 1.81 | 2.23 | 0.04 | 0.05 | 0.15 | 1.86 | 1.74 | 2.15 | 0.11 | 0.13 | -0.07 | 1.453 | 0.660 | 61.54 | 10.4 |
| 9.3 | 1.59 | 2.23 | 1.83 | 0.09 | -0.06 | -0.19 | 2.18 | 2.51 | 3.60 | 0.13 | 0.26 | 0.36 | 1.616 | 0.854 | 80.52 | 14.6 |
| 9.4 | 1.37 | 2.05 | 1.37 | 0.02 | -0.12 | -0.15 | 2.07 | 2.54 | 2.07 | 0.30 | 0.11 | -0.19 | 1.473 | 0.756 | 72.03 | 12.0 |
| 9.5 | 1.20 | 1.23 | 1.45 | -0.14 | 0.00 | 0.25 | 2.02 | 2.72 | 2.02 | 0.15 | -0.01 | -0.27 | 1.394 | 0.808 | 77.79 | 12.7 |
| 9.6 | 1.42 | 1.51 | 1.64 | -0.21 | -0.04 | 0.18 | 1.56 | 1.94 | 1.83 | 0.07 | 0.04 | 0.09 | 1.390 | 0.639 | 62.19 | 9.2 |
| 9.7 | 1.77 | 1.37 | 1.67 | -0.11 | -0.03 | -0.02 | 1.61 | 2.01 | 1.88 | -0.05 | -0.06 | -0.07 | 1.421 | 0.644 | 63.35 | 9.5 |
| 9.8 | 1.75 | 1.74 | 1.92 | 0.00 | -0.01 | 0.13 | 1.64 | 1.72 | 1.74 | 0.01 | 0.18 | 0.00 | 1.464 | 0.580 | 57.59 | 8.6 |
| 9.9 | 1.75 | 1.73 | 1.95 | 0.03 | -0.02 | 0.18 | 1.61 | 1.89 | 1.86 | -0.03 | 0.12 | 0.01 | 1.474 | 0.605 | 60.74 | 9.2 |
| 10.0 | 2.14 | 2.04 | 2.05 | -0.04 | -0.14 | 0.15 | 1.65 | 1.76 | 1.72 | 0.05 | 0.13 | 0.19 | 1.545 | 0.554 | 56.19 | 8.9 |
| 10.1 | 2.11 | 2.08 | 2.18 | 0.02 | -0.10 | 0.06 | 1.70 | 1.77 | 1.74 | 0.04 | 0.03 | 0.11 | 1.560 | 0.556 | 56.90 | 9.1 |
| 10.2 | 2.40 | 1.93 | 2.39 | -0.02 | -0.06 | 0.00 | 1.86 | 1.92 | 1.70 | 0.02 | -0.07 | 0.06 | 1.602 | 0.571 | 59.02 | 9.8 |
| 10.3 | 2.15 | 2.05 | 2.49 | 0.02 | 0.00 | 0.02 | 2.12 | 1.84 | 2.04 | -0.13 | 0.05 | 0.05 | 1.617 | 0.618 | 64.51 | 10.6 |
| 10.4 | 2.31 | 2.37 | 2.57 | -0.01 | -0.01 | 0.10 | 2.13 | 1.82 | 2.17 | -0.07 | 0.03 | 0.16 | 1.670 | 0.611 | 64.42 | 11.0 |
| 10.5 | 2.36 | 2.42 | 2.42 | 0.11 | -0.05 | -0.05 | 1.90 | 1.89 | 2.25 | -0.18 | -0.01 | 0.26 | 1.662 | 0.606 | 64.44 | 10.9 |
| 10.6 | 2.30 | 2.49 | 2.56 | 0.18 | -0.05 | -0.15 | 2.22 | 2.09 | 2.32 | 0.00 | 0.01 | 0.12 | 1.695 | 0.652 | 70.00 | 11.9 |
| 10.7 | 2.40 | 2.73 | 2.46 | 0.11 | 0.15 | -0.08 | 2.25 | 2.26 | 2.41 | 0.06 | 0.02 | 0.10 | 1.725 | 0.668 | 72.48 | 12.4 |
| 10.8 | 2.42 | 2.31 | 2.43 | 0.03 | -0.01 | -0.06 | 2.38 | 2.46 | 2.58 | 0.02 | 0.05 | -0.09 | 1.707 | 0.724 | 79.29 | 13.0 |
| 10.9 | 2.41 | 2.58 | 2.24 | 0.03 | 0.03 | -0.08 | 2.43 | 2.23 | 2.57 | 0.00 | 0.10 | 0.09 | 1.706 | 0.707 | 78.07 | 12.8 |
| 11.0 | 2.39 | 2.48 | 2.17 | 0.12 | -0.03 | -0.04 | 2.43 | 2.55 | 2.55 | 0.09 | -0.01 | 0.15 | 1.700 | 0.739 | 82.35 | 13.2 |
| 11.1 | 2.23 | 2.42 | 2.37 | 0.12 | -0.03 | -0.10 | 2.65 | 2.67 | 2.87 | 0.04 | 0.03 | 0.06 | 1.722 | 0.793 | 89.17 | 14.3 |
| 11.2 | 2.12 | 2.38 | 2.01 | 0.07 | -0.04 | -0.06 | 2.63 | 2.70 | 2.61 | 0.24 | 0.16 | 0.03 | 1.672 | 0.791 | 89.76 | 13.9 |
| 11.3 | 2.16 | 2.17 | 2.15 | -0.05 | -0.19 | -0.09 | 2.61 | 2.64 | 2.65 | 0.04 | 0.20 | 0.06 | 1.668 | 0.790 | 90.50 | 13.9 |
| 11.4 | 1.98 | 1.98 | 2.00 | -0.05 | -0.09 | -0.06 | 2.54 | 2.65 | 2.55 | 0.14 | -0.04 | -0.02 | 1.620 | 0.796 | 92.01 | 13.6 |
| 11.5 | 2.14 | 2.15 | 1.87 | -0.06 | -0.15 | -0.10 | 2.49 | 2.51 | 2.57 | 0.06 | -0.06 | -0.02 | 1.628 | 0.775 | 90.39 | 13.3 |
| 11.6 | 2.19 | 2.17 | 2.04 | -0.08 | 0.03 | -0.03 | 2.61 | 2.65 | 2.60 | 0.08 | -0.07 | -0.03 | 1.660 | 0.789 | 92.77 | 13.8 |
| 11.7 | 2.15 | 2.17 | 2.00 | -0.11 | -0.01 | -0.05 | 2.62 | 2.66 | 2.59 | 0.07 | -0.01 | -0.02 | 1.654 | 0.793 | 93.99 | 13.8 |
| 11.8 | 2.11 | 2.22 | 2.03 | -0.07 | -0.10 | -0.07 | 2.79 | 2.73 | 2.64 | 0.00 | -0.08 | -0.04 | 1.668 | 0.816 | 97.56 | 14.3 |
| 11.9 | 2.19 | 2.20 | 2.09 | -0.01 | -0.06 | -0.09 | 2.75 | 2.86 | 2.57 | 0.00 | -0.03 | -0.06 | 1.679 | 0.812 | 97.97 | 14.3 |
| 12.0 | 2.22 | 2.07 | 2.22 | 0.01 | 0.00 | -0.02 | 2.74 | 2.92 | 2.59 | 0.15 | -0.07 | 0.00 | 1.684 | 0.816 | 99.29 | 14.4 |
| 12.1 | 2.08 | 2.01 | 2.24 | -0.16 | -0.05 | -0.11 | 2.84 | 2.96 | 2.67 | 0.05 | 0.09 | -0.08 | 1.678 | 0.842 | 103.22 | 14.9 |
| 12.2 | 2.17 | 2.03 | 2.10 | -0.16 | -0.04 | -0.03 | 2.85 | 2.94 | 2.98 | -0.05 | -0.07 | 0.08 | 1.688 | 0.866 | 107.05 | 15.3 |
| 12.3 | 2.04 | 2.01 | 1.94 | -0.12 | -0.01 | -0.02 | 3.20 | 2.85 | 2.97 | -0.14 | 0.07 | 0.02 | 1.674 | 0.898 | 111.90 | 15.8 |
| 12.4 | 1.80 | 1.99 | 2.03 | -0.05 | -0.10 | -0.16 | 2.97 | 2.98 | 2.95 | -0.09 | 0.07 | 0.00 | 1.657 | 0.896 | 112.65 | 15.7 |
| 12.5 | 1.99 | 1.91 | 1.98 | 0.05 | -0.19 | -0.05 | 2.97 | 2.96 | 3.06 | -0.03 | -0.11 | 0.09 | 1.664 | 0.900 | 114.07 | 15.8 |
| 13.0 | 1.71 | 1.70 | 1.63 | -0.06 | 0.04 | -0.13 | 3.31 | 3.37 | 3.07 | 0.18 | -0.04 | -0.18 | 1.634 | 0.995 | 131.07 | 17.5 |
| 13.5 | 1.43 | 1.32 | 1.46 | 0.00 | -0.11 | 0.02 | 3.29 | 3.34 | 3.29 | -0.02 | 0.09 | -0.13 | 1.580 | 1.046 | 143.18 | 18.5 |
| 14.0 | 0.75 | 0.79 | 1.05 | 0.06 | -0.03 | 0.24 | 3.48 | 3.52 | 3.59 | -0.15 | -0.07 | -0.16 | 1.500 | 1.177 | 167.03 | 21.4 |
| 14.5 | 0.27 | 0.19 | 0.28 | 0.04 | -0.01 | 0.08 | 3.31 | 3.48 | 3.40 | 0.08 | 0.09 | 0.03 | 1.351 | 1.257 | 184.67 | 24.0 |
| 15.0 | 0.01 | -0.12 | 0.06 | 0.04 | 0.08 | 0.07 | 2.76 | 3.10 | 3.08 | 0.05 | -0.05 | 0.00 | 1.218 | 1.224 | 186.03 | 24.1 |
| 15.5 | -0.19 | -0.32 | -0.23 | -0.01 | 0.00 | -0.02 | 2.60 | 2.60 | 2.68 | 0.02 | 0.01 | -0.04 | 1.094 | 1.201 | 188.63 | 24.9 |
| 16.0 | -0.26 | -0.23 | -0.26 | 0.05 | -0.03 | -0.04 | 2.44 | 2.48 | 2.55 | 0.06 | -0.03 | 0.01 | 1.063 | 1.173 | 190.29 | 24.5 |
| 16.5 | -0.31 | -0.42 | -0.44 | -0.03 | 0.00 | -0.06 | 2.18 | 2.04 | 2.09 | -0.07 | -0.07 | 0.09 | 0.935 | 1.124 | 187.91 | 25.3 |
| 17.0 | -0.29 | -0.21 | -0.31 | -0.02 | 0.02 | -0.05 | 2.08 | 1.93 | 1.98 | 0.03 | 0.06 | 0.02 | 0.933 | 1.068 | 184.04 | 23.5 |
| 17.5 | -0.65 | -0.56 | -0.74 | -0.03 | -0.04 | 0.08 | 2.05 | 2.31 | 2.05 | 0.03 | -0.01 | -0.14 | 0.889 | 1.200 | 212.84 | 29.1 |
| 18.0 | -0.81 | -0.75 | -0.77 | 0.02 | -0.06 | -0.01 | 1.58 | 1.56 | 1.48 | -0.04 | -0.06 | 0.02 | 0.688 | 1.117 | 203.77 | 32.9 |
| 18.5 | -0.68 | -0.63 | -0.63 | 0.01 | 0.02 | 0.05 | 1.24 | 1.29 | 1.19 | 0.03 | -0.02 | -0.02 | 0.612 | 1.010 | 189.47 | 32.3 |
| 19.0 | -0.58 | -0.48 | -0.50 | 0.00 | -0.01 | 0.04 | 1.09 | 1.09 | 1.09 | 0.02 | 0.01 | 0.02 | 0.585 | 0.930 | 179.02 | 30.7 |
| 19.5 | -0.42 | -0.42 | -0.34 | 0.00 | 0.01 | 0.01 | 0.95 | 0.93 | 0.97 | 0.03 | 0.01 | 0.02 | 0.563 | 0.845 | 166.93 | 28.7 |
| 20.0 | -0.37 | -0.27 | -0.28 | -0.02 | 0.01 | 0.05 | 0.79 | 0.84 | 0.89 | 0.02 | 0.01 | 0.04 | 0.541 | 0.775 | 157.16 | 27.5 |
| 20.5 | -0.28 | -0.27 | -0.26 | -0.03 | 0.00 | 0.01 | 0.81 | 0.88 | 0.86 | 0.00 | -0.01 | 0.04 | 0.556 | 0.762 | 158.35 | 26.0 |
| 21.0 | -0.27 | -0.32 | -0.24 | 0.00 | -0.02 | -0.01 | 0.75 | 0.76 | 0.82 | -0.01 | 0.02 | 0.04 | 0.524 | 0.742 | 157.88 | 27.0 |
| 21.5 | -0.20 | -0.27 | -0.28 | 0.01 | -0.02 | 0.00 | 0.64 | 0.66 | 0.71 | 0.01 | 0.01 | -0.02 | 0.480 | 0.695 | 151.54 | 28.2 |
| 22.0 | -0.19 | -0.21 | -0.21 | 0.00 | -0.02 | 0.00 | 0.59 | 0.56 | 0.56 | 0.01 | 0.00 | 0.00 | 0.448 | 0.636 | 141.93 | 28.4 |
| 22.5 | -0.17 | -0.16 | -0.15 | -0.01 | -0.01 | 0.00 | 0.47 | 0.49 | 0.50 | 0.01 | 0.00 | 0.00 | 0.421 | 0.580 | 132.27 | 28.5 |
| 23.0 | -0.09 | -0.09 | -0.08 | 0.01 | 0.01 | 0.00 | 0.40 | 0.41 | 0.43 | 0.00 | -0.01 | -0.01 | 0.408 | 0.505 | 117.81 | 27.1 |
| 23.5 | -0.02 | -0.02 | -0.04 | 0.00 | 0.00 | 0.00 | 0.36 | 0.36 | 0.36 | 0.00 | -0.01 | 0.02 | 0.409 | 0.442 | 105.23 | 24.9 |
| 24.0 | 0.03 | 0.02 | 0.00 | 0.00 | 0.01 | -0.01 | 0.33 | 0.33 | 0.32 | 0.00 | -0.01 | 0.00 | 0.414 | 0.395 | 96.03 | 23.2 |
| 24.5 | 0.07 | 0.06 | 0.06 | 0.00 | 0.01 | 0.00 | 0.30 | 0.31 | 0.29 | 0.00 | 0.00 | 0.00 | 0.427 | 0.347 | 86.12 | 20.8 |
| 25.0 | 0.09 | 0.09 | 0.10 | 0.00 | 0.00 | 0.00 | 0.27 | 0.26 | 0.25 | 0.00 | 0.00 | 0.00 | 0.430 | 0.301 | 76.28 | 19.5 |

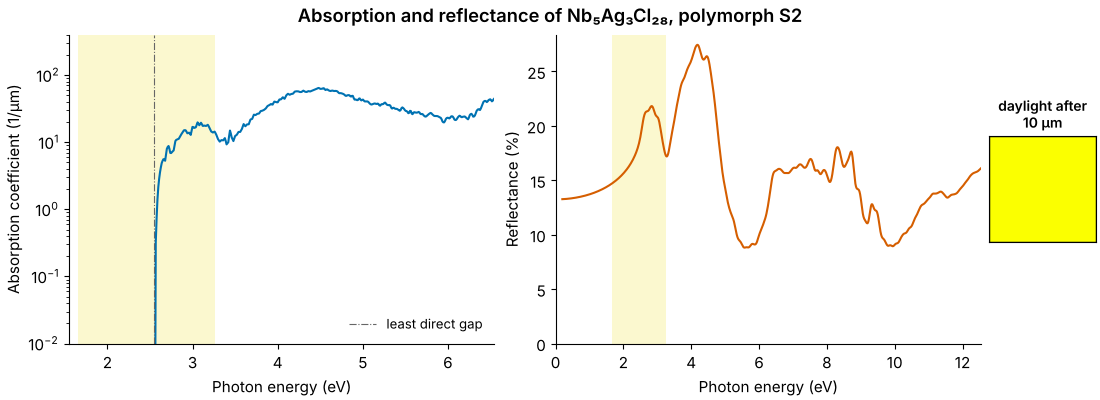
The absorption coefficient of the mean permittivity (left), and the reflectance face on as a mean over polarisations, smoothed by 0.05 eV (middle), moved up by 0.88 eV to HSE06's gap. Yellow marks the visible range. The square is the colour of daylight after 10 µm of the crystal, with no loss to reflection.

Daylight that has passed 10 µm of the crystal has the CIELAB coordinates L* 99, a* -27, b* 100, which is yellow. With no shift it has L* 0, a* 0, b* 0, which is black. Daylight and the eye are the CIE's standards, D65 and the observer of 1931.

These are the most prominent peaks of the mean ε₂ between bands below 13 eV, after smoothing by 0.1 eV. The shares are those of the transitions within 0.25 eV of each, by the shells on which they start and end.

| Energy (eV) | ε₂ | Largest shares |
| --- | --- | --- |
| 3.06 | 2.63 | Ag d → Nb d 51%, Cl p → Nb d 29% and Ag d → Cl p 10% |
| 4.20 | 5.98 | Cl p → Nb d 54%, Ag d → Nb d 25% and Cl p → Cl p 11% |
| 8.30 | 3.28 | Cl p → Nb d 44%, Cl p → Cl p 15% and Ag d → Nb d 13% |

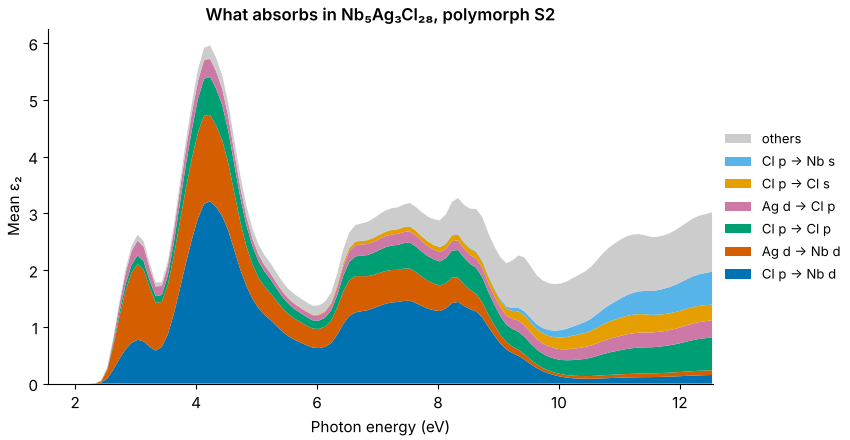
The mean ε₂, moved up by 0.88 eV to HSE06's gap, smoothed by 0.1 eV and split by the shells on which its transitions start and end. The shares are those at the coarser mesh's points, by the states' weights in the atoms' spheres.

#### Energy loss and films

A fast electron loses energy in proportion to −Im(1/ε), which peaks at a plasmon, where ε₁ passes through zero. A peak at which ε₁ stays far from zero comes from transitions between bands, and the main plasmon can lie above the range shown. Local fields, which are left out, move such peaks, and transitions above 30 eV count here only by their static part. The curve is highest near the end of its range, and isn't reliable there, since local fields can damp such a rise strongly and the calculated bands are running out.

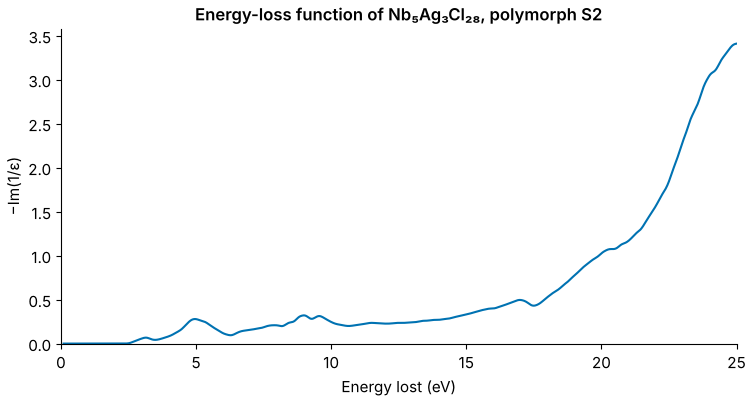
The loss function of the mean permittivity, as fast electrons would see it at small angles, moved up by 0.88 eV to HSE06's gap, smoothed by 0.1 eV.

A free-standing film of thickness d passes the share |(1 − r²) e^(iδ) / (1 − r² e^(2iδ))|² of the light, with r = (√ε − 1)/(√ε + 1) and δ = 2π √ε d/λ. The table gives it in %, for the mean permittivity.

| Wavelength (nm) | 50 nm | 200 nm | 1000 nm |
| --- | --- | --- | --- |
| 193 | 10.0 | 0.0 | 0.0 |
| 248 | 11.2 | 0.0 | 0.0 |
| 355 | 36.4 | 6.6 | 0.0 |
| 405 | 23.1 | 1.3 | 0.0 |
| 486 | 45.1 | 80.6 | 58.7 |
| 589 | 55.1 | 54.2 | 95.6 |
| 656 | 59.8 | 56.9 | 98.8 |
| 1064 | 78.6 | 82.7 | 91.7 |
| 1550 | 88.4 | 58.8 | 78.9 |
| 2500 | 95.2 | 64.3 | 70.5 |

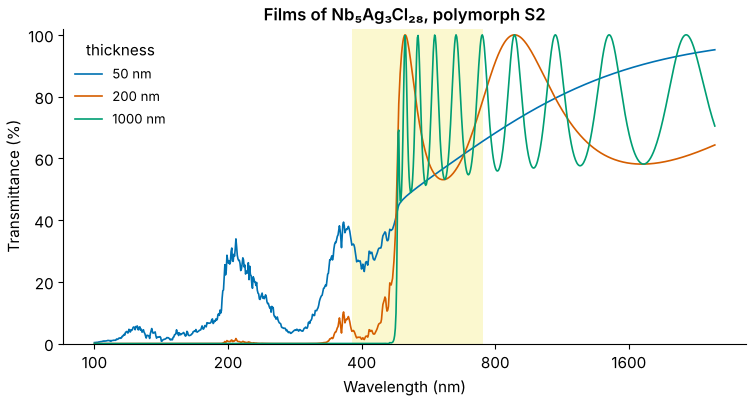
The transmittance of free-standing films of fine grains, with their interference fringes, moved up by 0.88 eV to HSE06's gap. Yellow marks the visible range.

#### Refractive index

Under the gap the principal indices are the roots of the tensor's eigenvalues, and the birefringence is the greatest less the least. The lattice's part, which lowers the index in the infrared, is left out.

| Wavelength (nm) | Least | Middle | Greatest | Mean | Birefringence |
| --- | --- | --- | --- | --- | --- |
| 589 | 2.305 | 2.331 | 2.368 | 2.335 | 0.064 |
| 656 | 2.256 | 2.280 | 2.314 | 2.283 | 0.058 |
| 1064 | 2.164 | 2.186 | 2.214 | 2.188 | 0.050 |
| 1550 | 2.141 | 2.162 | 2.189 | 2.164 | 0.048 |
| 2500 | 2.129 | 2.150 | 2.176 | 2.152 | 0.047 |
| 5000 | 2.124 | 2.145 | 2.170 | 2.146 | 0.046 |

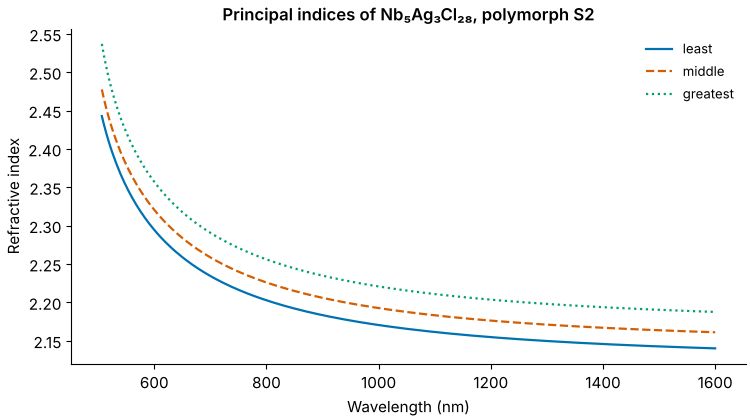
The three principal refractive indices where the crystal doesn't absorb by direct transitions, moved up by 0.88 eV to HSE06's gap. The lattice's part is left out.

Up to 1.91 eV the mean permittivity fits Sellmeier's form n² = 3.0090 + 1.5908 λ²/(λ² − 0.11972), with λ in µm, and misses by 4.7e-04 as a root mean square. From it come the group index, n − λ dn/dλ, and the dispersion of the group velocity, λ³/(2πc²) d²n/dλ². The lattice's part, which turns the dispersion negative in the infrared, is left out.

| Wavelength (nm) | Index | Group index | Dispersion (fs²/mm) |
| --- | --- | --- | --- |
| 656 | 2.283 | 2.655 | 1892 |
| 1064 | 2.188 | 2.284 | 621 |
| 1550 | 2.164 | 2.205 | 355 |
| 2500 | 2.152 | 2.167 | 200 |

#### Excitons

The gap is indirect, so this is the exciton between the two band edges, and not the one that light makes directly. The band structure's run gave the edges' curvatures along x, y and z, as inverse masses in units of the free electron's: 0.231, 0.567, 0.042 for holes and 0.430, 0.105, 0.136 for electrons. Their means are 0.280 and 0.224, so the reduced mass is μ = 1/(0.280 + 0.224) = 1.985. With the electronic permittivity ε = 4.60, the hydrogen model binds an exciton by 13.606 eV × μ/ε² = 1277 meV, at a radius of 0.529 Å × ε/μ = 1.2 Å. That radius is under 8 Å, the least at which the model is trusted here, so the number only says that the exciton is tightly bound.

#### As a solar absorber

A film of thickness d with a mirror behind it absorbs the share 1 − exp(−2αd) of each energy in the standard spectrum AM1.5G (ASTM G173, 1000 W/m²), which gives its short-circuit current J. Its dark current is taken as the emission of a perfect absorber with its gap of 2.5440 eV, without spin–orbit coupling, at 300 K: J₀ = 2πq (kT)³ (x² + 2x + 2) exp(−x)/(h³c²) = 4.95e-37 mA/cm², with q the electron's charge and x the gap over kT. So a weak edge lowers the current, and isn't allowed to raise the open-circuit voltage, V = kT ln(J/J₀ + 1)/q. The efficiency is the greatest power on the diode's curve, J × V × the fill factor, over the sunlight's. All the sunlight above the gap would give 5.7 mA/cm² and 11.7%, which is Shockley and Queisser's limit. Defects, reflection and transport are left out.

| Thickness (nm) | J (mA/cm²) | Share of the light above the gap (%) | V (V) | Fill factor | Efficiency (%) |
| --- | --- | --- | --- | --- | --- |
| 50 | 3.31 | 58 | 2.192 | 0.936 | 6.8 |
| 100 | 4.34 | 77 | 2.199 | 0.937 | 8.9 |
| 200 | 4.96 | 87 | 2.203 | 0.937 | 10.2 |
| 500 | 5.27 | 93 | 2.204 | 0.937 | 10.9 |
| 1000 | 5.37 | 95 | 2.205 | 0.937 | 11.1 |
| 2000 | 5.43 | 96 | 2.205 | 0.937 | 11.2 |
| 5000 | 5.47 | 96 | 2.205 | 0.937 | 11.3 |

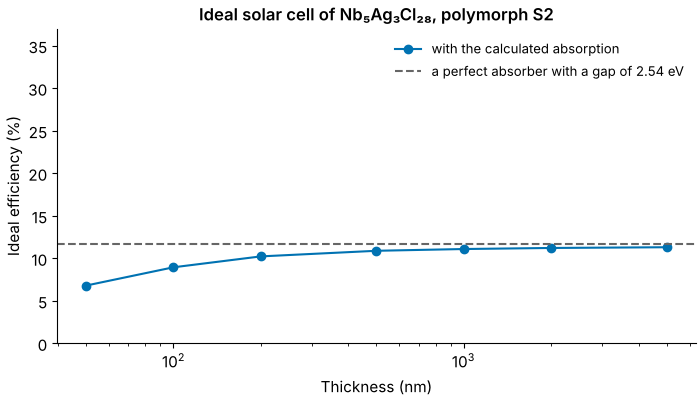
An ideal solar cell's efficiency against the film's thickness, with two passes of the light and a perfect absorber's dark current.

#### Error bars

Each value was found again from the coarser mesh's spectrum, and with the gap raised by its own error bar. Its error bar is the root of the sum of the two changes' squares. That covers the sampling of the Brillouin zone alone, and not along a₃, where both meshes have the same count. The last column has each value with r²SCAN+rVV10's own gap, and so shows how much it hangs on the functional. Neither covers excitons, local fields or the lattice's motion.

|  | Finer mesh | Coarser mesh | Gap raised by its error bar | ± | With no shift |
| --- | --- | --- | --- | --- | --- |
| Mean electronic permittivity after the shift | 4.599 | 4.613 | 4.598 | 0.014 | 5.247 |
| Least principal permittivity | 4.505 | 4.511 | 4.503 | 0.006 | 5.124 |
| Greatest principal permittivity | 4.702 | 4.719 | 4.700 | 0.017 | 5.383 |
| Mean index at 589 nm | 2.3347 | 2.3392 | 2.3338 | 0.0046 | – |
| Birefringence at 589 nm without local fields | 0.0638 | 0.0668 | 0.0637 | 0.0030 | – |
| Energy at which absorption first reaches 1 per µm (eV) | 2.582 | 2.573 | 2.584 | 0.009 | 1.708 |
| Absorption 0.5 eV above the least direct gap (1/µm) | 17.93 | 16.60 | 18.10 | 1.34 | 12.39 |
| Absorption 1 eV above the least direct gap (1/µm) | 14.23 | 13.29 | 14.16 | 0.94 | 10.59 |
| Ideal solar efficiency of a 500 nm film (%) | 10.89 | 11.08 | 10.86 | 0.20 | 27.91 |
| Ideal solar efficiency of a 2 µm film (%) | 11.22 | 11.52 | 11.21 | 0.31 | 28.63 |
| Solar limit of a perfect absorber with the same gap (%) | 11.72 | 11.72 | 11.68 | 0.05 | 29.69 |
| Reflectance at 589 nm (%) | 16.02 | 16.08 | 16.01 | 0.07 | 21.46 |

The error bar of HSE06's gaps is the 0.0027 eV between its two meshes, and covers the mesh alone.

#### Limits

The shift rests on HSE06. Another hybrid can give another gap, which the error bars don't cover.

The exciton's radius is too small for the hydrogen model, so its binding is only a rough size.

Local fields differ between the axes, so they can change the birefringence by far more than its error bar here. A self-consistent response to a field includes them, and this spectrum doesn't.



Further known sources of error: the limited number of empty bands.

## Carrier masses and polarons

The bands are VASP's, in r²SCAN, with a Hubbard U where the polymorph has one.

### Carrier masses and polarons of Nb5Ag3Cl28 (S2)

State S2 stands for the polymorph. Values are also given for S1, which has no share of its own.

### Ordering S2

#### The bands

The cell, in Å, is the one relaxed in r²SCAN+rVV10, with 36 atoms. Tensors below are in its Cartesian frame, directions in square brackets are the nearest short multiples of its vectors, within 8°, and k-points are fractions of its reciprocal vectors.

```
    6.3159    -0.0151     0.0022
   -3.0131    10.8041     0.0533
   -0.0234    -0.0158    13.4723
```

The density was found in r²SCAN without spin–orbit coupling, in VASP, with plane waves to 500 eV on a 4×3×2 mesh. rVV10, which serves the forces, is left out.

VASP printed these iterations, with the energy, its change and the residuals:

```
       N       E                     dE             d eps       ncg     rms          rms(c)
DAV:   1    -0.406610414488E+03   -0.40661E+03   -0.10938E+01  7256   0.148E+01    0.364E+01
DAV:   2    -0.406354664170E+03    0.25575E+00   -0.10012E+00  7832   0.612E+00    0.172E+01
DAV:   3    -0.406397433513E+03   -0.42769E-01   -0.31537E-01  7528   0.374E+00    0.345E+00
DAV:   4    -0.406288385558E+03    0.10905E+00   -0.13085E-01  7784   0.204E+00    0.314E+00
DAV:   5    -0.406293829157E+03   -0.54436E-02   -0.34789E-02  7264   0.863E-01    0.231E+00
DAV:   6    -0.406294637020E+03   -0.80786E-03   -0.52722E-03  8232   0.315E-01    0.843E-01
DAV:   7    -0.406294831284E+03   -0.19426E-03   -0.12090E-03  7216   0.153E-01    0.116E+00
DAV:   8    -0.406294682015E+03    0.14927E-03   -0.31150E-04  5160   0.103E-01    0.494E-01
DAV:   9    -0.406294617245E+03    0.64770E-04   -0.15610E-04  3264   0.620E-02    0.237E-01
DAV:  10    -0.406294625949E+03   -0.87035E-05   -0.63005E-04  6360   0.664E-02    0.136E-01
DAV:  11    -0.406294613540E+03    0.12408E-04   -0.56705E-05  3000   0.451E-02    0.493E-02
DAV:  12    -0.406294616431E+03   -0.28907E-05   -0.59520E-05  3024   0.322E-02
   1 F= -.40629462E+03 E0= -.40629462E+03  d E =-.837077E-79
```

Transport needs the bands' slopes within a few kT of each edge, which a uniform mesh smooths over where a valley is narrow. So the levels were found on an 8×4×4 mesh. No band bends sharply enough near an edge to need a finer spacing there. The mesh has 68 distinct k-points. 19 valence and 15 conduction bands come within 1.2 eV of the edges, and BoltzTraP2 fitted each by a Fourier series that reaches 99 Å in real space.

These are the levels in eV that VASP returned at those k-points, beginning with the nearest to either edge. V1 is the highest valence level and C1 the lowest conduction level.

| k | V3 | V2 | V1 | C1 | C2 | C3 |
| --- | --- | --- | --- | --- | --- | --- |
| (0, 0.5, 0.5) | 1.2490 | 1.4193 | 1.4488 | 3.1314 | 3.1719 | 3.2570 |
| (0, 0.5, 0) | 1.2536 | 1.4184 | 1.4453 | 3.1194 | 3.1605 | 3.2422 |
| (0, 0.5, 0.25) | 1.2513 | 1.4189 | 1.4470 | 3.1253 | 3.1658 | 3.2476 |
| (0.5, 0.5, 0) | 1.3079 | 1.3752 | 1.4074 | 3.1223 | 3.1975 | 3.2454 |
| (0.5, 0.5, 0.25) | 1.3086 | 1.3766 | 1.4075 | 3.1274 | 3.1978 | 3.2288 |
| (0.125, 0.5, 0.5) | 1.2508 | 1.3948 | 1.4394 | 3.1512 | 3.1778 | 3.2587 |
| (0.125, 0.5, 0.25) | 1.2502 | 1.3936 | 1.4389 | 3.1497 | 3.1759 | 3.2580 |
| (0.125, 0.5, −0.25) | 1.2538 | 1.3957 | 1.4364 | 3.1380 | 3.1697 | 3.2435 |
| (0.125, 0.5, 0) | 1.2532 | 1.3945 | 1.4359 | 3.1371 | 3.1678 | 3.2433 |
| (0, 0.25, 0) | 1.2506 | 1.4012 | 1.4168 | 3.1323 | 3.1928 | 3.2434 |
| (0.5, 0.5, 0.5) | 1.3094 | 1.3783 | 1.4072 | 3.1338 | 3.1956 | 3.2157 |
| (0.375, 0.5, 0) | 1.2904 | 1.3781 | 1.3982 | 3.1340 | 3.2003 | 3.2403 |
| (0.375, 0.5, −0.25) | 1.2949 | 1.3782 | 1.3984 | 3.1351 | 3.2061 | 3.2326 |
| (0, 0.25, −0.25) | 1.2482 | 1.4034 | 1.4177 | 3.1371 | 3.1974 | 3.2483 |
| (0, 0, 0.5) | 1.2489 | 1.3486 | 1.4156 | 3.1380 | 3.2387 | 3.2482 |
| (0, 0.25, 0.25) | 1.2500 | 1.4036 | 1.4170 | 3.1392 | 3.1762 | 3.2505 |
| (0.5, 0.25, 0) | 1.2989 | 1.3775 | 1.3988 | 3.1393 | 3.1997 | 3.2148 |
| (0.375, 0.5, 0.25) | 1.2917 | 1.3767 | 1.4000 | 3.1399 | 3.2042 | 3.2388 |
| (0.5, 0.25, 0.25) | 1.3004 | 1.3787 | 1.3991 | 3.1411 | 3.1921 | 3.2279 |
| (0.375, 0.5, 0.5) | 1.2961 | 1.3772 | 1.3999 | 3.1413 | 3.2104 | 3.2321 |
| (0.5, 0.25, −0.25) | 1.2990 | 1.3790 | 1.3981 | 3.1425 | 3.2104 | 3.2179 |
| (0.125, −0.25, 0.25) | 1.2396 | 1.3854 | 1.4051 | 3.1443 | 3.2322 | 3.2625 |
| (0.5, 0.25, 0.5) | 1.3005 | 1.3805 | 1.3980 | 3.1443 | 3.2023 | 3.2371 |
| (0, 0.25, 0.5) | 1.2475 | 1.4056 | 1.4180 | 3.1448 | 3.1787 | 3.2556 |
| (0.25, 0.5, 0) | 1.2576 | 1.3715 | 1.4144 | 3.1481 | 3.1903 | 3.2429 |
| (0.125, −0.25, 0) | 1.2412 | 1.3847 | 1.4022 | 3.1482 | 3.2128 | 3.2567 |
| (0.375, −0.25, 0) | 1.2762 | 1.3703 | 1.3907 | 3.1492 | 3.2203 | 3.2564 |
| (0, 0, 0.25) | 1.2498 | 1.3469 | 1.4152 | 3.1497 | 3.2235 | 3.2484 |
| (0.375, −0.25, −0.25) | 1.2800 | 1.3715 | 1.3915 | 3.1504 | 3.2140 | 3.2619 |
| (0.125, −0.25, 0.5) | 1.2406 | 1.3854 | 1.4067 | 3.1505 | 3.2085 | 3.2648 |
| (0.375, 0.25, 0.25) | 1.2890 | 1.3744 | 1.3898 | 3.1506 | 3.1978 | 3.2308 |
| (0.25, 0.5, 0.25) | 1.2575 | 1.3686 | 1.4174 | 3.1515 | 3.2134 | 3.2592 |
| (0.25, 0.5, −0.25) | 1.2626 | 1.3722 | 1.4142 | 3.1507 | 3.1883 | 3.2380 |
| (0.25, 0.5, 0.5) | 1.2628 | 1.3694 | 1.4171 | 3.1542 | 3.2134 | 3.2488 |
| (0.375, 0.25, 0) | 1.2881 | 1.3749 | 1.3896 | 3.1510 | 3.1907 | 3.2173 |
| (0.125, 0.25, 0) | 1.2401 | 1.3892 | 1.4049 | 3.1522 | 3.1848 | 3.2474 |
| (0.375, 0.25, 0.5) | 1.2941 | 1.3730 | 1.3902 | 3.1525 | 3.2149 | 3.2384 |
| (0, 0, 0) | 1.2504 | 1.3452 | 1.4148 | 3.1666 | 3.2044 | 3.2457 |
| (0.375, 0.25, −0.25) | 1.2934 | 1.3735 | 1.3898 | 3.1533 | 3.2025 | 3.2239 |
| (0.5, 0, 0) | 1.2837 | 1.3805 | 1.3919 | 3.1539 | 3.1901 | 3.2506 |
| (0.125, 0, 0.5) | 1.2281 | 1.3463 | 1.3984 | 3.1543 | 3.2474 | 3.2702 |
| (0.375, −0.25, 0.25) | 1.2756 | 1.3706 | 1.3907 | 3.1546 | 3.2223 | 3.2521 |
| (0.25, −0.25, 0.25) | 1.2431 | 1.3581 | 1.3935 | 3.1560 | 3.2521 | 3.2853 |
| (0.375, −0.25, 0.5) | 1.2793 | 1.3720 | 1.3914 | 3.1561 | 3.2156 | 3.2588 |
| (0.25, −0.25, 0.5) | 1.2490 | 1.3584 | 1.3944 | 3.1576 | 3.2427 | 3.2744 |
| (0.25, −0.25, 0) | 1.2414 | 1.3594 | 1.3914 | 3.1579 | 3.2382 | 3.2789 |
| (0.125, 0.25, 0.25) | 1.2377 | 1.3890 | 1.4067 | 3.1583 | 3.1799 | 3.2579 |
| (0.125, −0.25, −0.25) | 1.2422 | 1.3847 | 1.4040 | 3.1585 | 3.1883 | 3.2575 |
| (0.125, 0.25, −0.25) | 1.2406 | 1.3880 | 1.4068 | 3.1588 | 3.1899 | 3.2543 |
| (0.125, 0.25, 0.5) | 1.2382 | 1.3879 | 1.4085 | 3.1646 | 3.1846 | 3.2689 |
| (0.25, −0.25, −0.25) | 1.2470 | 1.3595 | 1.3924 | 3.1604 | 3.2295 | 3.2661 |
| (0.5, 0, 0.25) | 1.2851 | 1.3820 | 1.3914 | 3.1604 | 3.1908 | 3.2404 |
| (0.125, 0, 0.25) | 1.2275 | 1.3467 | 1.3977 | 3.1626 | 3.2283 | 3.2677 |
| (0.125, 0, −0.25) | 1.2289 | 1.3441 | 1.3984 | 3.1657 | 3.2502 | 3.2597 |
| (0.25, 0.25, 0.25) | 1.2525 | 1.3621 | 1.3984 | 3.1675 | 3.1976 | 3.2529 |
| (0.25, 0.25, 0) | 1.2531 | 1.3649 | 1.3966 | 3.1682 | 3.1847 | 3.2418 |
| (0.5, 0, 0.5) | 1.2866 | 1.3838 | 1.3904 | 3.1685 | 3.1901 | 3.2316 |
| (0.25, 0.25, 0.5) | 1.2585 | 1.3601 | 1.3990 | 3.1686 | 3.2131 | 3.2616 |
| (0.25, 0.25, −0.25) | 1.2589 | 1.3628 | 1.3973 | 3.1693 | 3.1972 | 3.2471 |
| (0.125, 0, 0) | 1.2284 | 1.3444 | 1.3977 | 3.1767 | 3.2223 | 3.2574 |
| (0.375, 0, 0) | 1.2674 | 1.3656 | 1.3876 | 3.1711 | 3.2049 | 3.2587 |
| (0.375, 0, 0.25) | 1.2666 | 1.3669 | 1.3860 | 3.1720 | 3.2066 | 3.2657 |
| (0.25, 0, 0.5) | 1.2390 | 1.3424 | 1.3849 | 3.1731 | 3.2500 | 3.2858 |
| (0.25, 0, 0.25) | 1.2325 | 1.3429 | 1.3841 | 3.1739 | 3.2438 | 3.2857 |
| (0.375, 0, −0.25) | 1.2723 | 1.3666 | 1.3879 | 3.1796 | 3.2024 | 3.2468 |
| (0.25, 0, −0.25) | 1.2391 | 1.3422 | 1.3854 | 3.1802 | 3.2516 | 3.2674 |
| (0.25, 0, 0) | 1.2330 | 1.3427 | 1.3846 | 3.1808 | 3.2393 | 3.2754 |
| (0.375, 0, 0.5) | 1.2716 | 1.3676 | 1.3866 | 3.1812 | 3.2017 | 3.2527 |

BoltzTraP2 returned 1.4487 eV for the valence band's top and 3.1194 eV for the conduction band's bottom. Their difference is a gap of 1.671 eV, against 1.662 eV in the run that relaxed the cell, which had rVV10 and other settings. The gap is left as it is, with no hybrid's correction.

A series can swing between its points, so 28 further k-points beside the edges were calculated and kept out of the fit:

| k | V1 calculated | V1 fitted | C1 calculated | C1 fitted |
| --- | --- | --- | --- | --- |
| (0.009, 0.493, 0.011) | 1.4452 | 1.4452 | 3.1196 | 3.1196 |
| (0.006, −0.461, −0.028) | 1.4440 | 1.4440 | 3.1191 | 3.1195 |
| (−0.024, −0.476, 0.071) | 1.4444 | 1.4444 | 3.1209 | 3.1204 |
| (−0.044, −0.398, −0.057) | 1.4361 | 1.4362 | 3.1242 | 3.1254 |
| (0.009, 0.493, 0.261) | 1.4471 | 1.4471 | 3.1261 | 3.1265 |
| (0.006, −0.461, 0.222) | 1.4456 | 1.4455 | 3.1277 | 3.1254 |
| (−0.024, −0.476, 0.321) | 1.4467 | 1.4466 | 3.1288 | 3.1283 |
| (−0.044, −0.398, 0.193) | 1.4368 | 1.4370 | 3.1317 | 3.1280 |
| (0.009, 0.493, −0.489) | 1.4486 | 1.4487 | 3.1315 | 3.1316 |
| (0.006, −0.461, 0.472) | 1.4476 | 1.4474 | 3.1327 | 3.1324 |
| (−0.024, −0.476, −0.429) | 1.4478 | 1.4477 | 3.1319 | 3.1331 |
| (−0.044, −0.398, 0.443) | 1.4395 | 1.4392 | 3.1387 | 3.1389 |
| (0.134, 0.493, 0.261) | 1.4379 | 1.4379 | 3.1515 | 3.1518 |
| (0.131, −0.461, 0.222) | 1.4366 | 1.4355 | 3.1477 | 3.1476 |
| (0.101, −0.476, 0.321) | 1.4419 | 1.4414 | 3.1479 | 3.1468 |
| (0.081, −0.398, 0.193) | 1.4354 | 1.4340 | 3.1376 | 3.1357 |
| (0.134, 0.493, −0.489) | 1.4381 | 1.4382 | 3.1526 | 3.1524 |
| (0.131, −0.461, 0.472) | 1.4376 | 1.4365 | 3.1536 | 3.1519 |
| (0.101, −0.476, −0.429) | 1.4413 | 1.4408 | 3.1429 | 3.1438 |
| (0.081, −0.398, 0.443) | 1.4375 | 1.4355 | 3.1470 | 3.1439 |
| (−0.491, 0.493, 0.011) | 1.4073 | 1.4073 | 3.1224 | 3.1224 |
| (−0.494, −0.461, −0.028) | 1.4071 | 1.4069 | 3.1230 | 3.1230 |
| (0.476, −0.476, 0.071) | 1.4067 | 1.4066 | 3.1237 | 3.1239 |
| (0.456, −0.398, −0.057) | 1.4038 | 1.4036 | 3.1272 | 3.1271 |
| (−0.491, 0.493, 0.261) | 1.4074 | 1.4074 | 3.1276 | 3.1275 |
| (−0.494, −0.461, 0.222) | 1.4071 | 1.4068 | 3.1264 | 3.1269 |
| (0.476, −0.476, 0.321) | 1.4067 | 1.4067 | 3.1310 | 3.1313 |
| (0.456, −0.398, 0.193) | 1.4034 | 1.4036 | 3.1307 | 3.1320 |

Over all the bands, weighted by how near each level is to its edge, the root mean square miss is 1.3 meV. The series doesn't overshoot the calculated edges.

#### Valleys and band edges

A valley is a minimum of a band's distance from the gap. Minima with a barrier of under 15 meV between them count as one valley, which is placed at a point of symmetry if it holds one, and its depth is that of its lowest point. These lie within 0.3 eV of their edge. Copies are those that symmetry makes, less any that are joined in that way, and more copies or bands hold more carriers at the same energy.

| Carriers | k | Depth (eV) | Copies | Bands |
| --- | --- | --- | --- | --- |
| holes | (0, 0.5, 0.5) | 0.000 | 1 | 1 |
| holes | (0, 0.5, 0.5) | 0.029 | 1 | 1 |
| holes | (0.5, 0.5, 0.5) | 0.139 | 1 | 1 |
| holes | (0.5, 0.5, 0.5) | 0.218 | 1 | 1 |
| electrons | (0, 0.5, 0) | 0.000 | 1 | 1 |
| electrons | (0.5, 0.5, 0) | 0.003 | 1 | 1 |
| electrons | (0, 0.5, 0) | 0.041 | 1 | 1 |
| electrons | (0.5, 0.5, 0.5) | 0.090 | 1 | 1 |
| electrons | (0, 0, 0) | 0.144 | 1 | 1 |
| electrons | (0.5, 0.25, 0.472) | 0.148 | 2 | 1 |
| electrons | (0.5, 0, 0) | 0.177 | 1 | 1 |
| electrons | (0.5, 0, 0.5) | 0.210 | 1 | 1 |
| electrons | (0.5, 0.5, 0) | 0.290 | 1 | 1 |

The highest valence band is 0.06 eV wide among the calculated points, and the lowest conduction band 0.06 eV.

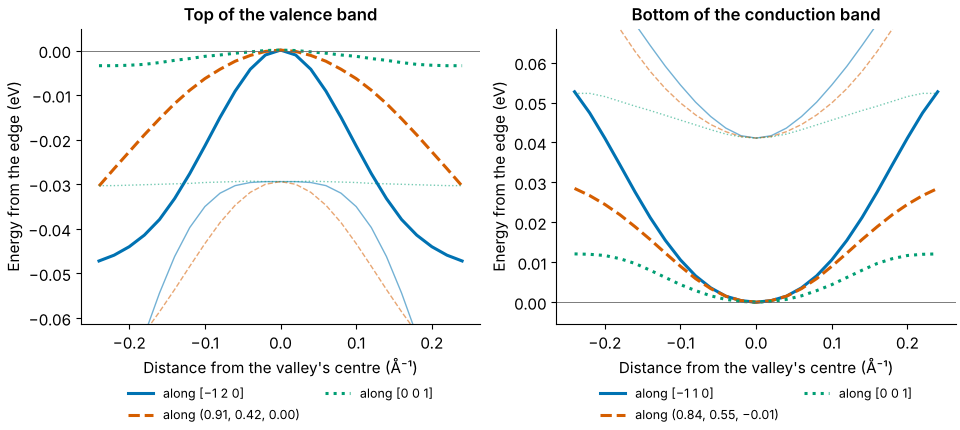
The interpolated bands of state S2 of Nb5Ag3Cl28 near each edge, in r²SCAN, along the three principal axes of that side's conductivity. Thick lines are the band at the edge, and thin ones any of the next three that come into view. The two panels have their own scales.

The band at the holes' edge, in eV from that edge, through k = (0, 0.5, 0.5):

| Distance (Å⁻¹) | Along [−1 2 0] | Along (0.91, 0.42, 0.00) | Along [0 0 1] |
| --- | --- | --- | --- |
| −0.24 | −0.0472 | −0.0304 | −0.0034 |
| −0.22 | −0.0459 | −0.0265 | −0.0034 |
| −0.20 | −0.0440 | −0.0227 | −0.0033 |
| −0.18 | −0.0414 | −0.0189 | −0.0031 |
| −0.16 | −0.0379 | −0.0153 | −0.0027 |
| −0.14 | −0.0332 | −0.0119 | −0.0022 |
| −0.12 | −0.0276 | −0.0089 | −0.0018 |
| −0.10 | −0.0214 | −0.0063 | −0.0013 |
| −0.08 | −0.0150 | −0.0042 | −0.0010 |
| −0.06 | −0.0091 | −0.0024 | −0.0006 |
| −0.04 | −0.0042 | −0.0011 | −0.0003 |
| −0.02 | −0.0010 | −0.0002 | 0.0000 |
| 0.00 | 0.0001 | 0.0001 | 0.0001 |
| 0.02 | −0.0010 | −0.0002 | 0.0000 |
| 0.04 | −0.0042 | −0.0011 | −0.0003 |
| 0.06 | −0.0091 | −0.0024 | −0.0006 |
| 0.08 | −0.0150 | −0.0042 | −0.0010 |
| 0.10 | −0.0214 | −0.0063 | −0.0013 |
| 0.12 | −0.0276 | −0.0089 | −0.0018 |
| 0.14 | −0.0332 | −0.0119 | −0.0022 |
| 0.16 | −0.0379 | −0.0153 | −0.0027 |
| 0.18 | −0.0414 | −0.0189 | −0.0031 |
| 0.20 | −0.0440 | −0.0227 | −0.0033 |
| 0.22 | −0.0459 | −0.0265 | −0.0034 |
| 0.24 | −0.0472 | −0.0304 | −0.0034 |

Its rise is its mean move away from the gap at ±0.04 Å⁻¹, and a parabola has m/mₑ = 3.81 eV Å² × k² over that rise. These masses are the fitted series' at this one point, and the next section's average over all the warm carriers. A rise that is smaller than the fit's miss of 1.3 meV gives only a rough one.

| Along | Rise (meV) | Mass (mₑ) |
| --- | --- | --- |
| [−1 2 0] | 4.30 | 1.4 |
| (0.91, 0.42, 0.00) | 1.20 | 5.1 |
| [0 0 1] | 0.40 | 15 |

The band at the electrons' edge, in eV from that edge, through k = (0, 0.5, 0):

| Distance (Å⁻¹) | Along [−1 1 0] | Along (0.84, 0.55, −0.01) | Along [0 0 1] |
| --- | --- | --- | --- |
| −0.24 | 0.0527 | 0.0285 | 0.0121 |
| −0.22 | 0.0474 | 0.0267 | 0.0120 |
| −0.20 | 0.0411 | 0.0245 | 0.0117 |
| −0.18 | 0.0344 | 0.0219 | 0.0109 |
| −0.16 | 0.0276 | 0.0189 | 0.0097 |
| −0.14 | 0.0212 | 0.0157 | 0.0080 |
| −0.12 | 0.0155 | 0.0123 | 0.0062 |
| −0.10 | 0.0106 | 0.0090 | 0.0044 |
| −0.08 | 0.0066 | 0.0059 | 0.0029 |
| −0.06 | 0.0036 | 0.0034 | 0.0016 |
| −0.04 | 0.0015 | 0.0015 | 0.0007 |
| −0.02 | 0.0004 | 0.0004 | 0.0002 |
| 0.00 | 0.0000 | 0.0000 | 0.0000 |
| 0.02 | 0.0004 | 0.0004 | 0.0002 |
| 0.04 | 0.0015 | 0.0015 | 0.0007 |
| 0.06 | 0.0036 | 0.0034 | 0.0016 |
| 0.08 | 0.0066 | 0.0059 | 0.0029 |
| 0.10 | 0.0106 | 0.0090 | 0.0044 |
| 0.12 | 0.0155 | 0.0123 | 0.0062 |
| 0.14 | 0.0212 | 0.0157 | 0.0080 |
| 0.16 | 0.0276 | 0.0189 | 0.0097 |
| 0.18 | 0.0344 | 0.0219 | 0.0109 |
| 0.20 | 0.0411 | 0.0245 | 0.0117 |
| 0.22 | 0.0474 | 0.0267 | 0.0120 |
| 0.24 | 0.0527 | 0.0285 | 0.0121 |

Its rises and masses are found in the same way. A rise that is smaller than the fit's miss gives only a rough mass.

| Along | Rise (meV) | Mass (mₑ) |
| --- | --- | --- |
| [−1 1 0] | 1.50 | 4.1 |
| (0.84, 0.55, −0.01) | 1.50 | 4.1 |
| [0 0 1] | 0.70 | 8.7 |

#### Effective masses

The mass that counts for conduction averages over every valley and band that the carriers occupy. With one time τ between collisions, σ = ne²τ/m, so the calculated σ/τ and n give the tensor 1/m without any knowledge of τ.

For holes at 300 K, BoltzTraP2 returned these densities and conductivities, with σ/τ in 10¹⁶ S/(m s):

| Fermi level into the band (eV) | Holes per cm³ | xx | xy | xz | yy | yz | zz |
| --- | --- | --- | --- | --- | --- | --- | --- |
| −0.280 | 1.22×10¹⁶ | 0.0027 | −0.0009 | 0.0000 | 0.0043 | 0.0000 | 0.0000 |
| −0.260 | 2.65×10¹⁶ | 0.0060 | −0.0020 | 0.0000 | 0.0094 | 0.0001 | 0.0001 |
| −0.240 | 5.74×10¹⁶ | 0.0129 | −0.0044 | 0.0000 | 0.0203 | 0.0001 | 0.0002 |
| −0.220 | 1.25×10¹⁷ | 0.0280 | −0.0096 | 0.0000 | 0.0440 | 0.0002 | 0.0004 |
| −0.200 | 2.70×10¹⁷ | 0.0606 | −0.0207 | 0.0000 | 0.0954 | 0.0005 | 0.0008 |
| −0.180 | 5.85×10¹⁷ | 0.1314 | −0.0449 | 0.0000 | 0.2068 | 0.0012 | 0.0016 |
| −0.160 | 1.27×10¹⁸ | 0.2847 | −0.0972 | 0.0000 | 0.4479 | 0.0025 | 0.0036 |
| −0.140 | 2.75×10¹⁸ | 0.6164 | −0.2104 | 0.0001 | 0.9694 | 0.0054 | 0.0077 |
| −0.120 | 5.94×10¹⁸ | 1.3327 | −0.4545 | 0.0001 | 2.0943 | 0.0118 | 0.0167 |
| −0.100 | 1.28×10¹⁹ | 2.8730 | −0.9779 | 0.0002 | 4.5070 | 0.0253 | 0.0358 |
| −0.080 | 2.76×10¹⁹ | 6.1551 | −2.0867 | 0.0003 | 9.6201 | 0.0539 | 0.0763 |
| −0.060 | 5.91×10¹⁹ | 13.0153 | −4.3756 | 0.0003 | 20.1857 | 0.1129 | 0.1595 |

Between those rows, the 1.0×10¹⁷ holes per cm³ of a net doping of 10¹⁷ have this σ/τ, in the same unit:

```
    0.022468    -0.007674     0.000002
   -0.007674     0.035360     0.000199
    0.000002     0.000199     0.000282
```

Dividing by ne²/mₑ = 0.2818, also in that unit, gives 1/m in 1/mₑ:

```
    0.07973    -0.02723     0.00001
   -0.02723     0.12548     0.00070
    0.00001     0.00070     0.00100
```

Its principal masses are 7.2 along [−1 2 0], 15 along (0.91, 0.42, 0.00) and over 30 along [0 0 1]. The conductivity mass of grains side by side is their harmonic mean, 14.5 mₑ. The Fermi level lies 0.226 eV from the edge, inside the gap, where one parabolic band of free electrons would hold 4.06×10¹⁵ per cm³. The density-of-states mass is therefore (1.00×10¹⁷/4.06×10¹⁵)^(2/3) = 8.47 mₑ.

With four different tenths of the k-points left out of the fit, though never the two at the edges, the conductivity mass is 14.92, 14.65, 14.99 and 14.79. Its largest change, 0.44 mₑ, is taken as the error from the sampling.

For electrons at 300 K, BoltzTraP2 returned these densities and conductivities, with σ/τ in 10¹⁶ S/(m s):

| Fermi level into the band (eV) | Electrons per cm³ | xx | xy | xz | yy | yz | zz |
| --- | --- | --- | --- | --- | --- | --- | --- |
| −0.291 | 1.05×10¹⁶ | 0.0022 | −0.0004 | 0.0000 | 0.0026 | −0.0001 | 0.0006 |
| −0.271 | 2.28×10¹⁶ | 0.0048 | −0.0010 | 0.0001 | 0.0057 | −0.0001 | 0.0013 |
| −0.251 | 4.94×10¹⁶ | 0.0104 | −0.0021 | 0.0001 | 0.0123 | −0.0003 | 0.0027 |
| −0.231 | 1.07×10¹⁷ | 0.0226 | −0.0045 | 0.0003 | 0.0266 | −0.0006 | 0.0059 |
| −0.211 | 2.32×10¹⁷ | 0.0491 | −0.0097 | 0.0006 | 0.0576 | −0.0012 | 0.0128 |
| −0.191 | 5.03×10¹⁷ | 0.1063 | −0.0210 | 0.0012 | 0.1248 | −0.0027 | 0.0277 |
| −0.171 | 1.09×10¹⁸ | 0.2304 | −0.0455 | 0.0027 | 0.2703 | −0.0057 | 0.0600 |
| −0.151 | 2.36×10¹⁸ | 0.4989 | −0.0985 | 0.0058 | 0.5855 | −0.0124 | 0.1300 |
| −0.131 | 5.11×10¹⁸ | 1.0789 | −0.2128 | 0.0124 | 1.2670 | −0.0269 | 0.2812 |
| −0.111 | 1.10×10¹⁹ | 2.3272 | −0.4586 | 0.0267 | 2.7359 | −0.0578 | 0.6069 |
| −0.091 | 2.38×10¹⁹ | 4.9912 | −0.9812 | 0.0568 | 5.8823 | −0.1236 | 1.3033 |
| −0.071 | 5.10×10¹⁹ | 10.5775 | −2.0690 | 0.1182 | 12.5310 | −0.2599 | 2.7695 |

Between those rows, the 1.0×10¹⁷ electrons per cm³ of a net doping of 10¹⁷ have this σ/τ, in the same unit:

```
    0.021155    -0.004177     0.000245
   -0.004177     0.024818    -0.000527
    0.000245    -0.000527     0.005511
```

Dividing by ne²/mₑ = 0.2818, also in that unit, gives 1/m in 1/mₑ:

```
    0.07507    -0.01482     0.00087
   -0.01482     0.08807    -0.00187
    0.00087    -0.00187     0.01956
```

Its principal masses are 10 along [−1 1 0], 15 along (0.84, 0.55, −0.01) and over 30 along [0 0 1]. The conductivity mass of grains side by side is their harmonic mean, 16.4 mₑ. The Fermi level lies 0.232 eV from the edge, inside the gap, where one parabolic band of free electrons would hold 3.12×10¹⁵ per cm³. The density-of-states mass is therefore (1.00×10¹⁷/3.12×10¹⁵)^(2/3) = 10.1 mₑ.

With four different tenths of the k-points left out of the fit, though never the two at the edges, the conductivity mass is 16.66, 16.72, 16.98 and 16.96. Its largest change, 0.56 mₑ, is taken as the error from the sampling. BoltzTraP2's four fits and sums, for both carriers, took 22 s on 4 CPUs (Intel Xeon @ 2.80GHz).

Hotter carriers reach further from the edge, where a band is no longer a parabola and other valleys begin:

| Carriers | T (K) | Lightest | Middle | Heaviest | Conductivity mass | Density-of-states mass |
| --- | --- | --- | --- | --- | --- | --- |
| holes | 300 | 7.24 | 14.9 | over 30 | 14.5 | 8.47 |
| holes | 600 | 15.6 | 28.1 | over 30 | 30.0 | 7.89 |
| holes | 900 | 24.2 | over 30 | over 30 | over 30 | 6.95 |
| electrons | 300 | 10.2 | 15.3 | over 30 | 16.4 | 10.1 |
| electrons | 600 | 17.6 | 25.3 | over 30 | 27.3 | 9.06 |
| electrons | 900 | 26.1 | over 30 | over 30 | over 30 | 8.40 |

#### Polarons

A carrier in a polar crystal polarises the ions round it, and drags that cloud along. The coupling comes from the gap between the electronic permittivity ε∞ and the static one ε₀, which were calculated with the infrared response:

```
    4.085    -0.032    -0.006
   -0.032     4.260     0.027
   -0.006     0.027     4.137
```

```
    6.884    -0.305    -0.276
   -0.305     7.854     0.754
   -0.276     0.754     8.961
```

For long waves along x, y and z the longitudinal modes are the zeros of ε(ω), and each contributes a part of 1/ε∞ − 1/ε₀, here divided by three for the mean over the directions. The strongest are:

| Wave along | Energy (meV) | Frequency (THz) | Part of 1/ε∞ − 1/ε₀ |
| --- | --- | --- | --- |
| z | 50.2 | 12.15 | 0.0074 |
| x | 51.2 | 12.39 | 0.0061 |
| z | 53.6 | 12.95 | 0.0054 |
| z | 3.3 | 0.79 | 0.0040 |
| x | 53.1 | 12.85 | 0.0039 |
| y | 51.6 | 12.48 | 0.0037 |
| x | 50.9 | 12.31 | 0.0034 |
| y | 53.0 | 12.81 | 0.0021 |
| y | 50.1 | 12.11 | 0.0021 |
| y | 46.7 | 11.29 | 0.0019 |
| z | 5.1 | 1.23 | 0.0018 |
| x | 32.3 | 7.81 | 0.0018 |
| y | 42.9 | 10.38 | 0.0018 |
| z | 43.0 | 10.40 | 0.0017 |
| y | 48.1 | 11.63 | 0.0017 |
| z | 35.6 | 8.61 | 0.0012 |
| y | 30.0 | 7.26 | 0.0012 |
| z | 20.7 | 5.00 | 0.0011 |
| y | 48.4 | 11.70 | 0.0011 |
| x | 32.5 | 7.85 | 0.0011 |
| z | 33.2 | 8.03 | 0.0011 |
| x | 24.9 | 6.03 | 0.0011 |
| y | 19.8 | 4.79 | 0.0011 |
| x | 30.9 | 7.48 | 0.0011 |
| z | 5.9 | 1.44 | 0.0010 |
| x | 22.1 | 5.35 | 0.0010 |
| y | 41.7 | 10.08 | 0.0010 |
| z | 30.1 | 7.28 | 0.0009 |
| y | 44.8 | 10.84 | 0.0009 |
| y | 10.4 | 2.52 | 0.0009 |

All of them add up to 0.1124. They are replaced by the one phonon that a slow carrier would absorb as often, which is 21.6 meV at 300 K.

For holes, with their conductivity mass at 300 K, Fröhlich's coupling is α = (1/ε∞ − 1/ε₀) √(m Ry/ħω) = 0.1124 × √(14.5 × 13.606/0.0216) = 10.76. Feynman's model ties the carrier by a spring to a second particle that stands for the cloud, and chooses its two frequencies v and w, in units of ω, to make the energy least. At 0 K they are 14.67 and 1.17, which binds the polaron by 327 meV. At 300 K the free energy is least for 21.04 and 3.72. The length √(ħ/mω) is 4.9 Å, so the radius is 4.9 × √(3v/(2(v² − w²))) = 1.3 Å. That is under 5 Å, no more than a few bonds, so the continuum fails: its binding isn't to be believed, and its mass and mobility aren't given. Such a carrier is likely to trap itself on one site and move by hopping.

For electrons, with their conductivity mass at 300 K, Fröhlich's coupling is α = (1/ε∞ − 1/ε₀) √(m Ry/ħω) = 0.1124 × √(16.4 × 13.606/0.0216) = 11.43. Feynman's model ties the carrier by a spring to a second particle that stands for the cloud, and chooses its two frequencies v and w, in units of ω, to make the energy least. At 0 K they are 16.76 and 1.15, which binds the polaron by 361 meV. At 300 K the free energy is least for 22.93 and 3.49. The length √(ħ/mω) is 4.6 Å, so the radius is 4.6 × √(3v/(2(v² − w²))) = 1.2 Å. That is under 5 Å, no more than a few bonds, so the continuum fails: its binding isn't to be believed, and its mass and mobility aren't given. Such a carrier is likely to trap itself on one site and move by hopping.

| Carriers | T (K) | Phonon (meV) | α | v | w | Radius (Å) |
| --- | --- | --- | --- | --- | --- | --- |
| holes | 300 | 21.6 | 10.76 | 21.04 | 3.72 | 1.3 |
| holes | 600 | 21.9 | 10.69 | 28.20 | 9.58 | 1.2 |
| holes | 900 | 21.7 | 10.72 | 36.65 | 16.26 | 1.1 |
| electrons | 300 | 21.6 | 11.43 | 22.93 | 3.49 | 1.2 |
| electrons | 600 | 21.9 | 11.36 | 29.78 | 9.15 | 1.1 |
| electrons | 900 | 21.7 | 11.39 | 38.11 | 15.73 | 1.0 |

The model takes one round, parabolic band, with its mass at 300 K in every row, and one phonon, and leaves out the short-range pull of the lattice, which can trap a carrier even where the radius is large.

#### The undoped crystal, and its dopants

A band holds carriers as N = 2(m kT/2πħ²)^(3/2) levels at its edge would, with m the density-of-states mass above. Heat then excites nᵢ = √(N_c N_v) exp(−E_g/2kT) of each kind. The gap is 1.671 eV, as these bands have it, with no hybrid's correction, which may make nᵢ too high, and is kept at its value for atoms at rest.

| T (K) | N_c (per cm³) | N_v (per cm³) | E_g/2kT | nᵢ (per cm³) | Fermi level above the valence top (eV) |
| --- | --- | --- | --- | --- | --- |
| 300 | 8.05×10²⁰ | 6.18×10²⁰ | 32.31 | 6.53×10⁶ | 0.832 |
| 600 | 1.94×10²¹ | 1.57×10²¹ | 16.16 | 1.68×10¹⁴ | 0.830 |
| 900 | 3.17×10²¹ | 2.39×10²¹ | 10.77 | 5.78×10¹⁶ | 0.824 |

A singly charged acceptor that kept the band's shape would hold one of its holes as a hydrogen atom does. With the mean static permittivity of 7.900, it is bound by 13.606 eV × 14.5/7.900² = 3170 meV, at a radius of 0.529 Å × 7.900/14.5 = 0.29 Å. That is under 5 Å, too small for this picture, so the real level depends on the dopant and is likely to be deep.

A singly charged donor that kept the band's shape would hold one of its electrons as a hydrogen atom does. With the mean static permittivity of 7.900, it is bound by 13.606 eV × 16.4/7.900² = 3580 meV, at a radius of 0.529 Å × 7.900/16.4 = 0.25 Å. That is under 5 Å, too small for this picture, so the real level depends on the dopant and is likely to be deep.

### Ordering S1

#### The bands

The cell, in Å, is the one relaxed in r²SCAN+rVV10, with 36 atoms. Tensors below are in its Cartesian frame, directions in square brackets are the nearest short multiples of its vectors, within 8°, and k-points are fractions of its reciprocal vectors.

```
    6.3117    -0.0070     0.0042
   -3.0097    10.8012     0.0350
   -0.0653    -0.0043    13.4709
```

The density was found in r²SCAN without spin–orbit coupling, in VASP, with plane waves to 500 eV on a 4×3×2 mesh. rVV10, which serves the forces, is left out.

VASP printed these iterations, with the energy, its change and the residuals:

```
       N       E                     dE             d eps       ncg     rms          rms(c)
DAV:   1    -0.406576795826E+03   -0.40658E+03   -0.10734E+01  7224   0.142E+01    0.362E+01
DAV:   2    -0.406349278077E+03    0.22752E+00   -0.91391E-01  7824   0.563E+00    0.171E+01
DAV:   3    -0.406387532100E+03   -0.38254E-01   -0.28998E-01  7480   0.354E+00    0.363E+00
DAV:   4    -0.406290239226E+03    0.97293E-01   -0.12078E-01  7680   0.197E+00    0.305E+00
DAV:   5    -0.406295071171E+03   -0.48319E-02   -0.31448E-02  7352   0.807E-01    0.218E+00
DAV:   6    -0.406295790515E+03   -0.71934E-03   -0.45866E-03  8040   0.288E-01    0.102E+00
DAV:   7    -0.406296011217E+03   -0.22070E-03   -0.98436E-04  7360   0.148E-01    0.113E+00
DAV:   8    -0.406295871602E+03    0.13962E-03   -0.24905E-04  4712   0.934E-02    0.461E-01
DAV:   9    -0.406295828949E+03    0.42653E-04   -0.13104E-04  3120   0.658E-02    0.208E-01
DAV:  10    -0.406295843401E+03   -0.14451E-04   -0.54854E-04  6112   0.677E-02    0.140E-01
DAV:  11    -0.406295834378E+03    0.90224E-05   -0.41575E-05  3000   0.426E-02    0.781E-02
DAV:  12    -0.406295833771E+03    0.60727E-06   -0.61630E-05  3024   0.340E-02
   1 F= -.40629583E+03 E0= -.40629583E+03  d E =-.219085E-18
```

Transport needs the bands' slopes within a few kT of each edge, which a uniform mesh smooths over where a valley is narrow. So the levels were found on an 8×4×4 mesh. No band bends sharply enough near an edge to need a finer spacing there. The mesh has 68 distinct k-points. 18 valence and 15 conduction bands come within 1.2 eV of the edges, and BoltzTraP2 fitted each by a Fourier series that reaches 99 Å in real space.

These are the levels in eV that VASP returned at those k-points, beginning with the nearest to either edge. V1 is the highest valence level and C1 the lowest conduction level.

| k | V3 | V2 | V1 | C1 | C2 | C3 |
| --- | --- | --- | --- | --- | --- | --- |
| (0, 0.5, 0.5) | 1.2747 | 1.4092 | 1.4741 | 3.1328 | 3.1649 | 3.2552 |
| (0.5, 0.5, 0) | 1.3253 | 1.3700 | 1.4279 | 3.1121 | 3.2007 | 3.2572 |
| (0, 0.5, 0.25) | 1.2767 | 1.4081 | 1.4729 | 3.1302 | 3.1557 | 3.2472 |
| (0, 0.5, 0) | 1.2787 | 1.4068 | 1.4716 | 3.1270 | 3.1484 | 3.2423 |
| (0.5, 0.5, 0.25) | 1.3261 | 1.3717 | 1.4272 | 3.1165 | 3.2024 | 3.2409 |
| (0.375, 0.5, 0) | 1.3046 | 1.3782 | 1.4180 | 3.1206 | 3.2025 | 3.2556 |
| (0.5, 0.5, 0.5) | 1.3268 | 1.3737 | 1.4263 | 3.1218 | 3.2047 | 3.2252 |
| (0.375, 0.5, −0.25) | 1.3087 | 1.3788 | 1.4168 | 3.1220 | 3.2082 | 3.2451 |
| (0.375, 0.5, 0.25) | 1.3056 | 1.3785 | 1.4185 | 3.1253 | 3.2086 | 3.2538 |
| (0.375, 0.5, 0.5) | 1.3097 | 1.3793 | 1.4171 | 3.1269 | 3.2167 | 3.2419 |
| (0.125, 0.5, 0.25) | 1.2751 | 1.3918 | 1.4578 | 3.1381 | 3.1794 | 3.2636 |
| (0.125, 0.5, 0.5) | 1.2760 | 1.3935 | 1.4577 | 3.1398 | 3.1808 | 3.2606 |
| (0.5, 0.25, 0) | 1.3139 | 1.3718 | 1.4171 | 3.1300 | 3.2108 | 3.2185 |
| (0, 0, 0.5) | 1.2705 | 1.3578 | 1.4231 | 3.1303 | 3.2272 | 3.2619 |
| (0.125, 0.5, 0) | 1.2774 | 1.3916 | 1.4555 | 3.1322 | 3.1636 | 3.2487 |
| (0.125, 0.5, −0.25) | 1.2783 | 1.3933 | 1.4554 | 3.1339 | 3.1639 | 3.2467 |
| (0.5, 0.25, 0.25) | 1.3153 | 1.3740 | 1.4174 | 3.1316 | 3.2055 | 3.2262 |
| (0.25, 0.5, 0) | 1.2773 | 1.3777 | 1.4290 | 3.1317 | 3.1915 | 3.2575 |
| (0, 0.25, 0) | 1.2749 | 1.3951 | 1.4388 | 3.1318 | 3.1840 | 3.2471 |
| (0, 0.25, −0.25) | 1.2728 | 1.3980 | 1.4393 | 3.1331 | 3.1961 | 3.2496 |
| (0.5, 0.25, −0.25) | 1.3134 | 1.3740 | 1.4160 | 3.1333 | 3.2120 | 3.2294 |
| (0.125, −0.25, 0.25) | 1.2614 | 1.3904 | 1.4180 | 3.1335 | 3.2326 | 3.2667 |
| (0.25, 0.5, −0.25) | 1.2818 | 1.3793 | 1.4274 | 3.1337 | 3.1915 | 3.2475 |
| (0.375, −0.25, 0) | 1.2876 | 1.3761 | 1.4014 | 3.1340 | 3.2306 | 3.2603 |
| (0.25, 0.5, 0.25) | 1.2770 | 1.3757 | 1.4315 | 3.1346 | 3.2142 | 3.2765 |
| (0.375, −0.25, −0.25) | 1.2913 | 1.3768 | 1.4024 | 3.1349 | 3.2246 | 3.2657 |
| (0.5, 0.25, 0.5) | 1.3148 | 1.3763 | 1.4160 | 3.1350 | 3.2104 | 3.2389 |
| (0.25, 0.5, 0.5) | 1.2817 | 1.3774 | 1.4300 | 3.1368 | 3.2176 | 3.2575 |
| (0.125, −0.25, 0) | 1.2626 | 1.3879 | 1.4167 | 3.1374 | 3.2091 | 3.2622 |
| (0.125, −0.25, 0.5) | 1.2625 | 1.3917 | 1.4176 | 3.1376 | 3.2137 | 3.2566 |
| (0.375, −0.25, 0.25) | 1.2869 | 1.3768 | 1.4008 | 3.1381 | 3.2318 | 3.2581 |
| (0, 0.25, 0.5) | 1.2727 | 1.3992 | 1.4402 | 3.1383 | 3.1818 | 3.2471 |
| (0.25, −0.25, 0.25) | 1.2572 | 1.3737 | 1.3965 | 3.1386 | 3.2551 | 3.2859 |
| (0, 0.25, 0.25) | 1.2749 | 1.3965 | 1.4397 | 3.1388 | 3.1692 | 3.2466 |
| (0.375, −0.25, 0.5) | 1.2906 | 1.3778 | 1.4015 | 3.1390 | 3.2266 | 3.2654 |
| (0.375, 0.25, 0.25) | 1.3024 | 1.3750 | 1.4055 | 3.1392 | 3.2027 | 3.2405 |
| (0.375, 0.25, 0) | 1.3010 | 1.3758 | 1.4046 | 3.1394 | 3.1941 | 3.2289 |
| (0.25, −0.25, 0.5) | 1.2618 | 1.3755 | 1.3953 | 3.1398 | 3.2488 | 3.2705 |
| (0.25, −0.25, 0) | 1.2562 | 1.3737 | 1.3955 | 3.1399 | 3.2373 | 3.2883 |
| (0.375, 0.25, 0.5) | 1.3068 | 1.3755 | 1.4042 | 3.1403 | 3.2191 | 3.2483 |
| (0, 0, 0.25) | 1.2704 | 1.3569 | 1.4227 | 3.1407 | 3.2273 | 3.2429 |
| (0.125, 0, 0.5) | 1.2481 | 1.3604 | 1.3998 | 3.1407 | 3.2381 | 3.2798 |
| (0.375, 0.25, −0.25) | 1.3057 | 1.3765 | 1.4031 | 3.1407 | 3.2067 | 3.2340 |
| (0.25, −0.25, −0.25) | 1.2605 | 1.3753 | 1.3944 | 3.1416 | 3.2302 | 3.2711 |
| (0.125, −0.25, −0.25) | 1.2637 | 1.3893 | 1.4164 | 3.1437 | 3.1910 | 3.2538 |
| (0.125, 0.25, 0) | 1.2624 | 1.3879 | 1.4218 | 3.1447 | 3.1801 | 3.2533 |
| (0.125, 0.25, −0.25) | 1.2630 | 1.3895 | 1.4212 | 3.1464 | 3.1905 | 3.2597 |
| (0.125, 0, 0.25) | 1.2478 | 1.3603 | 1.3998 | 3.1470 | 3.2326 | 3.2682 |
| (0.125, 0.25, 0.25) | 1.2600 | 1.3879 | 1.4234 | 3.1474 | 3.1798 | 3.2619 |
| (0.125, 0.25, 0.5) | 1.2607 | 1.3893 | 1.4230 | 3.1479 | 3.1913 | 3.2701 |
| (0.25, 0.25, 0.25) | 1.2691 | 1.3705 | 1.4071 | 3.1487 | 3.2022 | 3.2665 |
| (0.25, 0.25, 0) | 1.2696 | 1.3744 | 1.4044 | 3.1490 | 3.1893 | 3.2528 |
| (0.25, 0.25, 0.5) | 1.2748 | 1.3702 | 1.4063 | 3.1492 | 3.2176 | 3.2759 |
| (0.25, 0.25, −0.25) | 1.2753 | 1.3742 | 1.4035 | 3.1497 | 3.2019 | 3.2567 |
| (0.5, 0, 0) | 1.2944 | 1.3728 | 1.4092 | 3.1498 | 3.1997 | 3.2524 |
| (0.125, 0, −0.25) | 1.2482 | 1.3583 | 1.4001 | 3.1506 | 3.2354 | 3.2650 |
| (0.25, 0, 0.5) | 1.2494 | 1.3682 | 1.3738 | 3.1531 | 3.2490 | 3.2994 |
| (0, 0, 0) | 1.2699 | 1.3561 | 1.4223 | 3.1537 | 3.2218 | 3.2300 |
| (0.25, 0, 0.25) | 1.2434 | 1.3682 | 1.3732 | 3.1540 | 3.2453 | 3.2990 |
| (0.5, 0, 0.25) | 1.2953 | 1.3752 | 1.4092 | 3.1554 | 3.1981 | 3.2409 |
| (0.375, 0, 0) | 1.2764 | 1.3739 | 1.3918 | 3.1557 | 3.2206 | 3.2605 |
| (0.375, 0, 0.25) | 1.2760 | 1.3735 | 1.3916 | 3.1559 | 3.2205 | 3.2708 |
| (0.125, 0, 0) | 1.2479 | 1.3582 | 1.4001 | 3.1578 | 3.2285 | 3.2554 |
| (0.25, 0, −0.25) | 1.2501 | 1.3676 | 1.3753 | 3.1590 | 3.2463 | 3.2748 |
| (0.375, 0, −0.25) | 1.2812 | 1.3753 | 1.3926 | 3.1595 | 3.2225 | 3.2470 |
| (0.25, 0, 0) | 1.2444 | 1.3673 | 1.3749 | 3.1597 | 3.2394 | 3.2814 |
| (0.375, 0, 0.5) | 1.2807 | 1.3745 | 1.3928 | 3.1597 | 3.2188 | 3.2580 |
| (0.5, 0, 0.5) | 1.2963 | 1.3776 | 1.4092 | 3.1620 | 3.1951 | 3.2337 |

BoltzTraP2 returned 1.4740 eV for the valence band's top and 3.1122 eV for the conduction band's bottom. Their difference is a gap of 1.638 eV, against 1.632 eV in the run that relaxed the cell, which had rVV10 and other settings. The gap is left as it is, with no hybrid's correction.

A series can swing between its points, so 40 further k-points beside the edges were calculated and kept out of the fit:

| k | V1 calculated | V1 fitted | C1 calculated | C1 fitted |
| --- | --- | --- | --- | --- |
| (0.009, 0.493, 0.011) | 1.4715 | 1.4715 | 3.1271 | 3.1271 |
| (0.006, −0.461, −0.028) | 1.4705 | 1.4703 | 3.1261 | 3.1270 |
| (−0.024, −0.476, 0.071) | 1.4705 | 1.4704 | 3.1279 | 3.1274 |
| (−0.044, −0.398, −0.057) | 1.4626 | 1.4619 | 3.1292 | 3.1303 |
| (0.009, 0.493, 0.261) | 1.4729 | 1.4729 | 3.1306 | 3.1308 |
| (0.006, −0.461, 0.222) | 1.4715 | 1.4713 | 3.1321 | 3.1295 |
| (−0.024, −0.476, 0.321) | 1.4721 | 1.4719 | 3.1319 | 3.1315 |
| (−0.044, −0.398, 0.193) | 1.4628 | 1.4618 | 3.1343 | 3.1308 |
| (0.009, 0.493, −0.489) | 1.4739 | 1.4739 | 3.1328 | 3.1329 |
| (0.006, −0.461, 0.472) | 1.4730 | 1.4727 | 3.1336 | 3.1332 |
| (−0.024, −0.476, −0.429) | 1.4729 | 1.4729 | 3.1332 | 3.1337 |
| (−0.044, −0.398, 0.443) | 1.4646 | 1.4636 | 3.1372 | 3.1361 |
| (0.134, 0.493, 0.261) | 1.4561 | 1.4562 | 3.1386 | 3.1389 |
| (0.131, −0.461, 0.222) | 1.4549 | 1.4538 | 3.1362 | 3.1360 |
| (0.101, −0.476, 0.321) | 1.4621 | 1.4618 | 3.1384 | 3.1374 |
| (0.081, −0.398, 0.193) | 1.4575 | 1.4558 | 3.1325 | 3.1310 |
| (0.134, 0.493, −0.489) | 1.4558 | 1.4558 | 3.1401 | 3.1402 |
| (0.131, −0.461, 0.472) | 1.4551 | 1.4540 | 3.1399 | 3.1394 |
| (0.101, −0.476, −0.429) | 1.4614 | 1.4611 | 3.1372 | 3.1372 |
| (0.081, −0.398, 0.443) | 1.4587 | 1.4567 | 3.1385 | 3.1365 |
| (0.384, 0.493, 0.011) | 1.4188 | 1.4186 | 3.1199 | 3.1199 |
| (0.381, −0.461, −0.028) | 1.4175 | 1.4174 | 3.1198 | 3.1195 |
| (0.351, −0.476, 0.071) | 1.4168 | 1.4173 | 3.1239 | 3.1237 |
| (0.331, −0.398, −0.057) | 1.4111 | 1.4115 | 3.1262 | 3.1257 |
| (0.384, 0.493, −0.239) | 1.4177 | 1.4174 | 3.1211 | 3.1211 |
| (0.381, −0.461, −0.278) | 1.4166 | 1.4166 | 3.1221 | 3.1220 |
| (0.351, −0.476, −0.179) | 1.4153 | 1.4158 | 3.1232 | 3.1230 |
| (0.331, −0.398, −0.307) | 1.4102 | 1.4109 | 3.1283 | 3.1284 |
| (−0.491, 0.493, 0.011) | 1.4277 | 1.4278 | 3.1122 | 3.1122 |
| (−0.494, −0.461, −0.028) | 1.4275 | 1.4274 | 3.1128 | 3.1128 |
| (0.476, −0.476, 0.071) | 1.4271 | 1.4270 | 3.1132 | 3.1133 |
| (0.456, −0.398, −0.057) | 1.4234 | 1.4233 | 3.1163 | 3.1160 |
| (−0.491, 0.493, 0.261) | 1.4270 | 1.4270 | 3.1167 | 3.1166 |
| (−0.494, −0.461, 0.222) | 1.4268 | 1.4267 | 3.1159 | 3.1163 |
| (0.476, −0.476, 0.321) | 1.4261 | 1.4260 | 3.1195 | 3.1196 |
| (0.456, −0.398, 0.193) | 1.4228 | 1.4226 | 3.1195 | 3.1201 |
| (−0.491, 0.493, −0.489) | 1.4262 | 1.4262 | 3.1218 | 3.1218 |
| (−0.494, −0.461, 0.472) | 1.4258 | 1.4258 | 3.1219 | 3.1219 |
| (0.476, −0.476, −0.429) | 1.4257 | 1.4256 | 3.1214 | 3.1213 |
| (0.456, −0.398, 0.443) | 1.4220 | 1.4219 | 3.1248 | 3.1248 |

Over all the bands, weighted by how near each level is to its edge, the root mean square miss is 1.2 meV. The series doesn't overshoot the calculated edges.

#### Valleys and band edges

A valley is a minimum of a band's distance from the gap. Minima with a barrier of under 15 meV between them count as one valley, which is placed at a point of symmetry if it holds one, and its depth is that of its lowest point. These lie within 0.3 eV of their edge. Copies are those that symmetry makes, less any that are joined in that way, and more copies or bands hold more carriers at the same energy.

| Carriers | k | Depth (eV) | Copies | Bands |
| --- | --- | --- | --- | --- |
| holes | (0, 0.5, 0.5) | 0.000 | 1 | 1 |
| holes | (0, 0.5, 0.5) | 0.065 | 1 | 1 |
| holes | (0.5, 0.5, 0.5) | 0.147 | 1 | 1 |
| holes | (0.5, 0.5, 0.5) | 0.217 | 1 | 1 |
| electrons | (0.5, 0.5, 0) | 0.000 | 1 | 1 |
| electrons | (0, 0.5, 0) | 0.036 | 1 | 1 |
| electrons | (0, 0, 0) | 0.118 | 1 | 1 |
| electrons | (0.5, 0, 0) | 0.157 | 1 | 1 |
| electrons | (0, 0, 0.5) | 0.161 | 1 | 1 |
| electrons | (0.5, 0, 0) | 0.182 | 1 | 1 |
| electrons | (0.5, 0, 0.5) | 0.226 | 1 | 1 |
| electrons | (0.483, 0.25, −0.361) | 0.268 | 2 | 1 |

The highest valence band is 0.10 eV wide among the calculated points, and the lowest conduction band 0.05 eV.

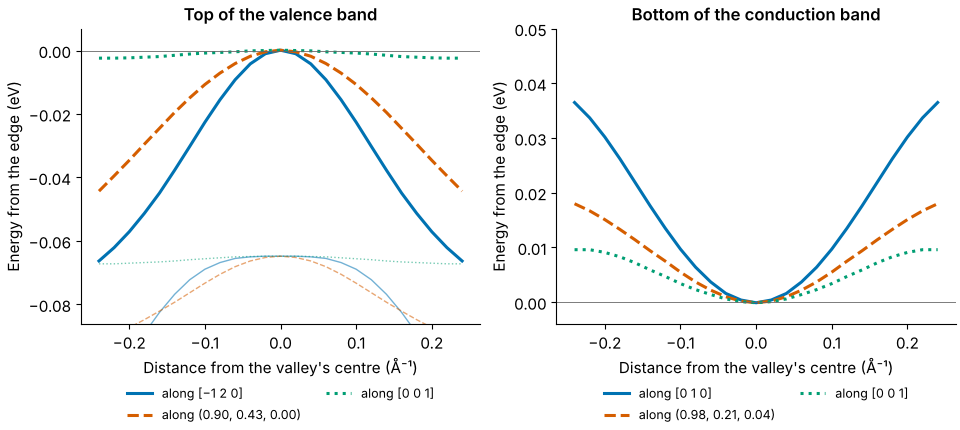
The interpolated bands of state S1 of Nb5Ag3Cl28 (S2) near each edge, in r²SCAN, along the three principal axes of that side's conductivity. Thick lines are the band at the edge, and thin ones any of the next three that come into view. The two panels have their own scales.

The band at the holes' edge, in eV from that edge, through k = (0, 0.5, 0.5):

| Distance (Å⁻¹) | Along [−1 2 0] | Along (0.90, 0.43, 0.00) | Along [0 0 1] |
| --- | --- | --- | --- |
| −0.24 | −0.0663 | −0.0443 | −0.0024 |
| −0.22 | −0.0621 | −0.0395 | −0.0024 |
| −0.20 | −0.0571 | −0.0346 | −0.0023 |
| −0.18 | −0.0513 | −0.0295 | −0.0021 |
| −0.16 | −0.0449 | −0.0245 | −0.0019 |
| −0.14 | −0.0377 | −0.0195 | −0.0015 |
| −0.12 | −0.0302 | −0.0149 | −0.0011 |
| −0.10 | −0.0226 | −0.0107 | −0.0008 |
| −0.08 | −0.0155 | −0.0071 | −0.0006 |
| −0.06 | −0.0092 | −0.0041 | −0.0004 |
| −0.04 | −0.0042 | −0.0018 | −0.0001 |
| −0.02 | −0.0010 | −0.0004 | 0.0000 |
| 0.00 | 0.0001 | 0.0001 | 0.0001 |
| 0.02 | −0.0010 | −0.0004 | 0.0000 |
| 0.04 | −0.0042 | −0.0018 | −0.0001 |
| 0.06 | −0.0092 | −0.0041 | −0.0004 |
| 0.08 | −0.0155 | −0.0071 | −0.0006 |
| 0.10 | −0.0226 | −0.0107 | −0.0008 |
| 0.12 | −0.0302 | −0.0149 | −0.0011 |
| 0.14 | −0.0377 | −0.0195 | −0.0015 |
| 0.16 | −0.0449 | −0.0245 | −0.0019 |
| 0.18 | −0.0513 | −0.0295 | −0.0021 |
| 0.20 | −0.0571 | −0.0346 | −0.0023 |
| 0.22 | −0.0621 | −0.0395 | −0.0024 |
| 0.24 | −0.0663 | −0.0443 | −0.0024 |

Its rise is its mean move away from the gap at ±0.04 Å⁻¹, and a parabola has m/mₑ = 3.81 eV Å² × k² over that rise. These masses are the fitted series' at this one point, and the next section's average over all the warm carriers.

| Along | Rise (meV) | Mass (mₑ) |
| --- | --- | --- |
| [−1 2 0] | 4.30 | 1.4 |
| (0.90, 0.43, 0.00) | 1.90 | 3.2 |
| [0 0 1] | 0.20 | flat |

The band at the electrons' edge, in eV from that edge, through k = (0.5, 0.5, 0):

| Distance (Å⁻¹) | Along [0 1 0] | Along (0.98, 0.21, 0.04) | Along [0 0 1] |
| --- | --- | --- | --- |
| −0.24 | 0.0365 | 0.0180 | 0.0096 |
| −0.22 | 0.0337 | 0.0167 | 0.0096 |
| −0.20 | 0.0302 | 0.0151 | 0.0091 |
| −0.18 | 0.0262 | 0.0133 | 0.0083 |
| −0.16 | 0.0219 | 0.0114 | 0.0072 |
| −0.14 | 0.0176 | 0.0094 | 0.0059 |
| −0.12 | 0.0135 | 0.0075 | 0.0047 |
| −0.10 | 0.0097 | 0.0055 | 0.0034 |
| −0.08 | 0.0064 | 0.0037 | 0.0023 |
| −0.06 | 0.0037 | 0.0022 | 0.0014 |
| −0.04 | 0.0016 | 0.0010 | 0.0006 |
| −0.02 | 0.0004 | 0.0002 | 0.0001 |
| 0.00 | −0.0001 | −0.0001 | −0.0001 |
| 0.02 | 0.0004 | 0.0002 | 0.0001 |
| 0.04 | 0.0016 | 0.0010 | 0.0006 |
| 0.06 | 0.0037 | 0.0022 | 0.0014 |
| 0.08 | 0.0064 | 0.0037 | 0.0023 |
| 0.10 | 0.0097 | 0.0055 | 0.0034 |
| 0.12 | 0.0135 | 0.0075 | 0.0047 |
| 0.14 | 0.0176 | 0.0094 | 0.0059 |
| 0.16 | 0.0219 | 0.0114 | 0.0072 |
| 0.18 | 0.0262 | 0.0133 | 0.0083 |
| 0.20 | 0.0302 | 0.0151 | 0.0091 |
| 0.22 | 0.0337 | 0.0167 | 0.0096 |
| 0.24 | 0.0365 | 0.0180 | 0.0096 |

Its rises and masses are found in the same way. A rise that is smaller than the fit's miss gives only a rough mass.

| Along | Rise (meV) | Mass (mₑ) |
| --- | --- | --- |
| [0 1 0] | 1.70 | 3.6 |
| (0.98, 0.21, 0.04) | 1.10 | 5.5 |
| [0 0 1] | 0.70 | 8.7 |

#### Effective masses

The mass that counts for conduction averages over every valley and band that the carriers occupy. With one time τ between collisions, σ = ne²τ/m, so the calculated σ/τ and n give the tensor 1/m without any knowledge of τ.

For holes at 300 K, BoltzTraP2 returned these densities and conductivities, with σ/τ in 10¹⁶ S/(m s):

| Fermi level into the band (eV) | Holes per cm³ | xx | xy | xz | yy | yz | zz |
| --- | --- | --- | --- | --- | --- | --- | --- |
| −0.270 | 1.13×10¹⁶ | 0.0037 | −0.0013 | 0.0000 | 0.0057 | 0.0000 | 0.0000 |
| −0.250 | 2.45×10¹⁶ | 0.0079 | −0.0027 | 0.0000 | 0.0124 | 0.0000 | 0.0001 |
| −0.230 | 5.32×10¹⁶ | 0.0172 | −0.0060 | 0.0000 | 0.0269 | 0.0001 | 0.0001 |
| −0.210 | 1.15×10¹⁷ | 0.0372 | −0.0129 | 0.0000 | 0.0582 | 0.0002 | 0.0003 |
| −0.190 | 2.50×10¹⁷ | 0.0807 | −0.0280 | 0.0001 | 0.1262 | 0.0004 | 0.0006 |
| −0.170 | 5.42×10¹⁷ | 0.1748 | −0.0607 | 0.0002 | 0.2735 | 0.0010 | 0.0012 |
| −0.150 | 1.17×10¹⁸ | 0.3786 | −0.1313 | 0.0005 | 0.5922 | 0.0021 | 0.0027 |
| −0.130 | 2.54×10¹⁸ | 0.8191 | −0.2841 | 0.0010 | 1.2810 | 0.0045 | 0.0058 |
| −0.110 | 5.50×10¹⁸ | 1.7682 | −0.6131 | 0.0022 | 2.7639 | 0.0097 | 0.0126 |
| −0.090 | 1.19×10¹⁹ | 3.7987 | −1.3161 | 0.0046 | 5.9315 | 0.0209 | 0.0271 |
| −0.070 | 2.55×10¹⁹ | 8.0794 | −2.7946 | 0.0096 | 12.5871 | 0.0446 | 0.0576 |
| −0.050 | 5.41×10¹⁹ | 16.8351 | −5.8037 | 0.0192 | 26.1035 | 0.0930 | 0.1199 |

Between those rows, the 1.0×10¹⁷ holes per cm³ of a net doping of 10¹⁷ have this σ/τ, in the same unit:

```
    0.032290    -0.011203     0.000040
   -0.011203     0.050518     0.000178
    0.000040     0.000178     0.000230
```

Dividing by ne²/mₑ = 0.2818, also in that unit, gives 1/m in 1/mₑ:

```
    0.11459    -0.03976     0.00014
   -0.03976     0.17927     0.00063
    0.00014     0.00063     0.00082
```

Its principal masses are 5.0 along [−1 2 0], 10 along (0.90, 0.43, 0.00) and over 30 along [0 0 1]. The conductivity mass of grains side by side is their harmonic mean, 10.2 mₑ. The Fermi level lies 0.214 eV from the edge, inside the gap, where one parabolic band of free electrons would hold 6.45×10¹⁵ per cm³. The density-of-states mass is therefore (1.00×10¹⁷/6.45×10¹⁵)^(2/3) = 6.21 mₑ.

With four different tenths of the k-points left out of the fit, though never the two at the edges, the conductivity mass is 10.33, 10.18, 10.39 and 10.60. Its largest change, 0.42 mₑ, is taken as the error from the sampling.

For electrons at 300 K, BoltzTraP2 returned these densities and conductivities, with σ/τ in 10¹⁶ S/(m s):

| Fermi level into the band (eV) | Electrons per cm³ | xx | xy | xz | yy | yz | zz |
| --- | --- | --- | --- | --- | --- | --- | --- |
| −0.288 | 1.27×10¹⁶ | 0.0010 | −0.0003 | 0.0000 | 0.0025 | 0.0000 | 0.0004 |
| −0.268 | 2.76×10¹⁶ | 0.0022 | −0.0007 | 0.0000 | 0.0054 | 0.0000 | 0.0009 |
| −0.248 | 5.98×10¹⁶ | 0.0048 | −0.0015 | 0.0001 | 0.0118 | 0.0000 | 0.0020 |
| −0.228 | 1.30×10¹⁷ | 0.0104 | −0.0033 | 0.0002 | 0.0256 | 0.0000 | 0.0043 |
| −0.208 | 2.81×10¹⁷ | 0.0225 | −0.0072 | 0.0005 | 0.0554 | 0.0000 | 0.0093 |
| −0.188 | 6.09×10¹⁷ | 0.0489 | −0.0157 | 0.0011 | 0.1200 | 0.0001 | 0.0202 |
| −0.168 | 1.32×10¹⁸ | 0.1058 | −0.0340 | 0.0023 | 0.2601 | 0.0002 | 0.0438 |
| −0.148 | 2.86×10¹⁸ | 0.2292 | −0.0735 | 0.0050 | 0.5632 | 0.0004 | 0.0948 |
| −0.128 | 6.19×10¹⁸ | 0.4957 | −0.1589 | 0.0108 | 1.2180 | 0.0009 | 0.2050 |
| −0.108 | 1.34×10¹⁹ | 1.0695 | −0.3422 | 0.0234 | 2.6275 | 0.0022 | 0.4425 |
| −0.088 | 2.88×10¹⁹ | 2.2946 | −0.7311 | 0.0504 | 5.6368 | 0.0062 | 0.9507 |
| −0.068 | 6.15×10¹⁹ | 4.8675 | −1.5368 | 0.1077 | 11.9530 | 0.0196 | 2.0222 |

Between those rows, the 1.0×10¹⁷ electrons per cm³ of a net doping of 10¹⁷ have this σ/τ, in the same unit:

```
    0.008022    -0.002576     0.000175
   -0.002576     0.019710     0.000012
    0.000175     0.000012     0.003316
```

Dividing by ne²/mₑ = 0.2818, also in that unit, gives 1/m in 1/mₑ:

```
    0.02847    -0.00914     0.00062
   -0.00914     0.06994     0.00004
    0.00062     0.00004     0.01177
```

Its principal masses are 14 along [0 1 0], over 30 along (0.98, 0.21, 0.04) and over 30 along [0 0 1]. The conductivity mass of grains side by side is their harmonic mean, 27.2 mₑ. The Fermi level lies 0.235 eV from the edge, inside the gap, where one parabolic band of free electrons would hold 2.84×10¹⁵ per cm³. The density-of-states mass is therefore (1.00×10¹⁷/2.84×10¹⁵)^(2/3) = 10.7 mₑ.

With four different tenths of the k-points left out of the fit, though never the two at the edges, the conductivity mass is 27.43, 27.47, 27.78 and 28.07. Its largest change, 0.84 mₑ, is taken as the error from the sampling. BoltzTraP2's four fits and sums, for both carriers, took 13 s on 4 CPUs (AMD EPYC).

Hotter carriers reach further from the edge, where a band is no longer a parabola and other valleys begin:

| Carriers | T (K) | Lightest | Middle | Heaviest | Conductivity mass | Density-of-states mass |
| --- | --- | --- | --- | --- | --- | --- |
| holes | 300 | 5.05 | 10.5 | over 30 | 10.2 | 6.21 |
| holes | 600 | 12.3 | 23.4 | over 30 | 24.1 | 6.52 |
| holes | 900 | 20.2 | over 30 | over 30 | over 30 | 6.12 |
| electrons | 300 | 13.9 | over 30 | over 30 | 27.2 | 10.7 |
| electrons | 600 | 21.2 | over 30 | over 30 | over 30 | 8.97 |
| electrons | 900 | 29.9 | over 30 | over 30 | over 30 | 8.14 |

#### The undoped crystal

A band holds carriers as N = 2(m kT/2πħ²)^(3/2) levels at its edge would, with m the density-of-states mass above. Heat then excites nᵢ = √(N_c N_v) exp(−E_g/2kT) of each kind. The gap is 1.638 eV, as these bands have it, with no hybrid's correction, which may make nᵢ too high, and is kept at its value for atoms at rest.

| T (K) | N_c (per cm³) | N_v (per cm³) | E_g/2kT | nᵢ (per cm³) | Fermi level above the valence top (eV) |
| --- | --- | --- | --- | --- | --- |
| 300 | 8.83×10²⁰ | 3.89×10²⁰ | 31.68 | 1.02×10⁷ | 0.808 |
| 600 | 1.91×10²¹ | 1.18×10²¹ | 15.84 | 1.98×10¹⁴ | 0.807 |
| 900 | 3.03×10²¹ | 1.97×10²¹ | 10.56 | 6.33×10¹⁶ | 0.802 |

#### Limits

A mass's error bar is its largest change when a tenth of the k-points is left out of the fit. That covers the sampling alone, and not the functional or the model. Spin–orbit coupling is left out of S2 and S1, though heavy elements make up much of a band edge in the run that relaxed the cell, so that side's mass is uncertain. No Boltzmann mobility of S2 is given for holes. The holes' conductivity mass is over 3 electron masses, so they would go only about an atomic spacing between collisions, and band transport doesn't describe them. No Boltzmann mobility of S2 is given for electrons. The electrons' conductivity mass is over 3 electron masses, so they would go only about an atomic spacing between collisions, and band transport doesn't describe them. Whether the crystal can be doped is a question for its defects.

## The gap against temperature of Nb5Ag3Cl28 in polymorph S2

Structure: S2 (P1), 36 atoms

Atoms move even at 0 K, and that moves the band edges. The shift is found here by freezing the motion. In a supercell every phonon is given its root mean square amplitude at a temperature, with a random sign, and DFT gives the levels of that one arrangement. Each pattern of signs is calculated forward and reversed, which cancels every term that is odd in the displacements, and several patterns show how much is left of the cross terms between modes. The same signs serve at every temperature. Freezing the atoms is sound between levels that lie far more than a phonon's energy apart, and is rough for closer ones.

The levels are from VASP with r²SCAN+rVV10 at a cutoff of 500 eV. The density is summed at the one wave vector (¼, ¼, ¼) of the supercell, which can split degenerate levels a little, and the wave vectors of the band edges are added with no weight. The weighted point alone sets the Fermi level, so the occupations that VASP prints at the others mean nothing, and the edges are found by counting bands. Only differences from the same supercell at rest are used. A single edge's shift is measured from the cell's mean electrostatic potential, and only the gap's is free of that reference.

### The supercells and their phonons

A displaced supercell samples only the phonons whose waves fit it, so it should be wide in every direction. Among the multiples of the cell of its size, the roundest was taken, and a smaller one to show how much the size matters.

| Supercell | Atoms | Rows, in the cell's vectors | Lengths (Å) | Volume (Å³) |
| --- | --- | --- | --- | --- |
| Main | 72 | −1 −1 0; −2 0 0; 0 0 −1 | 11.28, 12.63, 13.47 | 1837 |
| Small | 36 | 1 0 0; 0 1 0; 0 0 1 | 6.32, 11.22, 13.47 | 919 |

The phonons come from PET-MAD, a potential learned from r²SCAN, which is the one meant here unless another is named, by displacements of 0.02 Å at DFT's lattice. Its atoms were first relaxed, and moved by at most 0.301 Å. The modes are then laid on DFT's own positions. The main supercell has 213 modes besides the translations, all real. Their frequencies in THz are:

```
0.62 0.73 0.75 0.77 0.86 0.91 0.92 0.95 0.97 0.97 1.04 1.06 1.10 1.12 1.13 1.13
1.18 1.21 1.22 1.25 1.32 1.33 1.43 1.46 1.48 1.50 1.55 1.56 1.57 1.61 1.63 1.64
1.66 1.68 1.69 1.78 1.79 1.84 1.85 1.88 1.94 1.97 1.98 2.05 2.09 2.10 2.15 2.17
2.18 2.22 2.26 2.26 2.33 2.34 2.34 2.40 2.41 2.48 2.51 2.52 2.62 2.62 2.65 2.68
2.69 2.74 2.79 2.86 2.91 2.93 3.04 3.05 3.05 3.09 3.13 3.21 3.26 3.29 3.31 3.36
3.38 3.39 3.45 3.52 3.53 3.60 3.65 3.69 3.71 3.73 3.76 3.83 3.90 3.95 3.97 3.98
3.99 4.11 4.14 4.24 4.30 4.41 4.41 4.43 4.54 4.57 4.57 4.65 4.70 4.71 4.74 4.76
4.77 4.82 4.83 4.87 4.89 4.89 4.92 4.96 4.97 4.99 5.01 5.03 5.04 5.11 5.11 5.25
5.27 5.33 5.42 5.44 5.44 5.54 5.62 5.64 5.68 5.77 5.80 5.81 5.86 5.89 5.92 5.95
6.04 6.13 6.16 6.23 6.23 6.36 6.38 6.38 6.43 6.51 6.55 6.74 6.76 6.92 7.02 7.35
7.44 7.58 7.65 7.65 7.68 7.74 7.87 7.93 7.94 8.05 8.07 8.40 8.42 9.35 9.39 9.68
9.69 9.86 9.86 9.95 10.07 10.13 10.17 10.35 10.48 10.62 10.66 10.83 10.86 10.98 11.01 11.11
11.12 11.14 11.24 11.27 11.28 11.32 11.34 11.40 11.45 11.51 11.56 11.64 11.68 11.79 12.01 12.15
12.15 12.33 12.38 12.65 12.66
```

A mode of angular frequency ω has the mean square amplitude σ² = (ħ/2ω) coth(ħω/2kT), in coordinates weighted by the square root of the mass. Summed over the modes, that gives each element's root mean square displacement along one axis, in pm:

| T (K) | Cl | Nb | Ag |
| --- | --- | --- | --- |
| 0 | 6.4 | 4.2 | 5.7 |
| 75 | 8.6 | 6.3 | 9.8 |
| 150 | 11.5 | 8.6 | 13.6 |
| 300 | 15.9 | 12.0 | 19.2 |
| 600 | 22.3 | 16.9 | 27.1 |

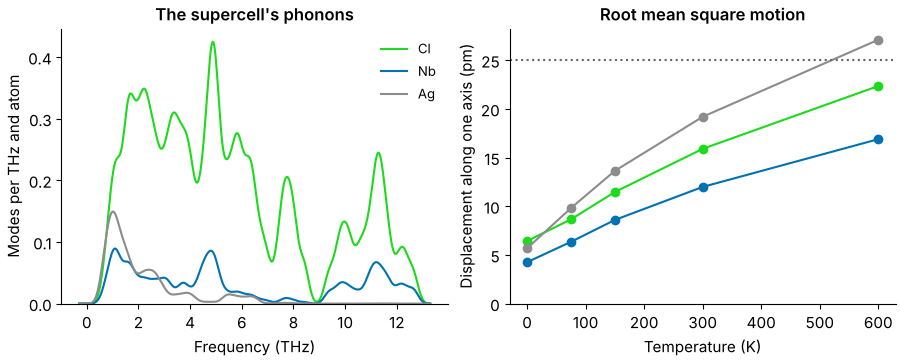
The phonons from which the supercell of 72 atoms is displaced, divided among the elements by their shares of each mode's kinetic energy (left), and each element's harmonic motion (right). Temperatures at which any element passes the dotted line aren't used.

Harmonic motion is taken as a guide only up to 25 pm, and the supercells are displaced as at 0, 150 and 300 K.

### The main supercell, of 72 atoms

At rest its 636 electrons fill 318 bands. VASP's settings, its cycles and its levels round the gap were:

```
ENCUT = 500
EDIFF = 2.16e-05
NBANDS = 383
ISMEAR = 0
SIGMA = 0.02
METAGGA = R2SCAN
LUSE_VDW = True
BPARAM = 11.95
CPARAM = 0.0093
ISYM = -1
```

```
       N       E                     dE             d eps       ncg     rms          rms(c)
DAV:   1    -0.794623893184E+03   -0.79462E+03   -0.21073E+01  2665   0.113E+01    0.496E+01
DAV:   2    -0.794328208141E+03    0.29569E+00   -0.15764E+00  3430   0.498E+00    0.255E+01
DAV:   3    -0.794394606890E+03   -0.66399E-01   -0.50677E-01  3525   0.333E+00    0.742E+00
DAV:   4    -0.794230081089E+03    0.16453E+00   -0.20665E-01  3350   0.200E+00    0.487E+00
DAV:   5    -0.794237817886E+03   -0.77368E-02   -0.48199E-02  3140   0.712E-01    0.144E+00
DAV:   6    -0.794239278187E+03   -0.14603E-02   -0.10943E-02  3480   0.356E-01    0.103E+00
DAV:   7    -0.794239131524E+03    0.14666E-03   -0.13636E-03  3520   0.131E-01    0.115E+00
DAV:   8    -0.794239002470E+03    0.12905E-03   -0.10368E-03  3350   0.835E-02    0.124E-01
DAV:   9    -0.794238995499E+03    0.69713E-05   -0.15361E-04  2570   0.317E-02    0.749E-02
DAV:  10    -0.794238992981E+03    0.25184E-05   -0.23910E-05  1410   0.209E-02    0.776E-02
DAV:  11    -0.794238989254E+03    0.37262E-05   -0.19158E-05  1290   0.197E-02    0.405E-02
DAV:  12    -0.794238987554E+03    0.17004E-05   -0.11017E-05  1290   0.205E-02
   1 F= -.79423899E+03 E0= -.79423899E+03  d E =-.599057E-27
```

```
 k-point     2 :      -0.5000    0.0000   -0.5000
  band No.  band energies     occupation
    313       1.2436      2.00000
    314       1.2807      2.00000
    315       1.3778      2.00000
    316       1.3838      2.00000
    317       1.4130      2.00000
    318       1.4428      2.00000
    319       3.1204      0.00000
    320       3.1575      0.00000
    321       3.1637      0.00000
    322       3.1823      0.00000
    323       3.2207      0.00000
    324       3.2470      0.00000
 k-point     3 :      -0.5000    0.0000    0.0000
  band No.  band energies     occupation
    313       1.2484      2.00000
    314       1.2776      2.00000
    315       1.3744      2.00000
    316       1.3853      2.00000
    317       1.4121      2.00000
    318       1.4393      2.00000
    319       3.1083      0.00000
    320       3.1434      0.00000
    321       3.1517      0.00000
    322       3.1811      0.00000
    323       3.2320      0.00000
    324       3.2403      0.00000
```
The first 9 valence levels, from the gap outwards: 1.4428 1.4130 1.3838 1.3778 1.2807 1.2436 1.1934 1.1541 1.1262
The first 9 conduction levels, from the gap outwards: 3.1083 3.1434 3.1517 3.1811 3.2320 3.2403 3.2605 3.2897 3.2987

In the supercell's zone the valence edge lies at (−0.5, 0, −0.5), and the conduction edge at (−0.5, 0, 0). The gap at rest is 3.1083 − 1.4428 = 1.6655 eV, the energy is −794.2390 eV, and the root mean square force 0.012 eV/Å.

Vibrations mix levels that are closer than a phonon's energy, which here reaches 52 meV. So each edge is followed as the mean of a group of levels, cut off at the widest spacing that starts within 52 meV of the edge and ends beyond 35 meV. That is the mean of 2 levels within 0.030 eV for the valence edge, at 1.4279 eV, and one level for the conduction edge, at 3.1083 eV. Their separation at rest is 1.6804 eV, and its change is taken as the gap's shift.

#### Main supercell at 0 K

Pattern 1, forward: 12 cycles, energy −793.0900 eV, root mean square force 0.406 eV/Å.

```
 k-point     2 :      -0.5000    0.0000   -0.5000
  band No.  band energies     occupation
    313       1.3459      2.00000
    314       1.3616      2.00000
    315       1.3991      2.00000
    316       1.4465      2.00000
    317       1.5298      2.00000
    318       1.5862      2.00000
    319       3.1004      0.00000
    320       3.1498      0.00000
    321       3.2177      0.00000
    322       3.2299      0.00000
    323       3.2587      0.00000
    324       3.2636      0.00000
 k-point     3 :      -0.5000    0.0000    0.0000
  band No.  band energies     occupation
    313       1.3370      2.00000
    314       1.3631      2.00000
    315       1.4010      2.00000
    316       1.4421      2.00000
    317       1.5262      2.00000
    318       1.5852      2.00000
    319       3.0972      0.00000
    320       3.1364      0.00000
    321       3.2093      0.00000
    322       3.2153      0.00000
    323       3.2597      0.00000
    324       3.2661      0.00000
```
The first 9 valence levels, from the gap outwards: 1.5862 1.5298 1.4465 1.3991 1.3616 1.3459 1.3025 1.2219 1.1877
The first 9 conduction levels, from the gap outwards: 3.0972 3.1364 3.2093 3.2153 3.2597 3.2661 3.2832 3.3054 3.3384

Pattern 1, reversed: 12 cycles, energy −793.0718 eV, root mean square force 0.374 eV/Å.

```
 k-point     2 :      -0.5000    0.0000   -0.5000
  band No.  band energies     occupation
    313       1.2149      2.00000
    314       1.2440      2.00000
    315       1.2919      2.00000
    316       1.4131      2.00000
    317       1.4259      2.00000
    318       1.4875      2.00000
    319       3.0234      0.00000
    320       3.0671      0.00000
    321       3.1266      0.00000
    322       3.1558      0.00000
    323       3.1948      0.00000
    324       3.2165      0.00000
 k-point     3 :      -0.5000    0.0000    0.0000
  band No.  band energies     occupation
    313       1.2209      2.00000
    314       1.2406      2.00000
    315       1.2803      2.00000
    316       1.4114      2.00000
    317       1.4255      2.00000
    318       1.4861      2.00000
    319       3.0139      0.00000
    320       3.0594      0.00000
    321       3.1188      0.00000
    322       3.1409      0.00000
    323       3.1952      0.00000
    324       3.2336      0.00000
```
The first 9 valence levels, from the gap outwards: 1.4875 1.4259 1.4131 1.2919 1.2440 1.2149 1.1393 1.0810 1.0468
The first 9 conduction levels, from the gap outwards: 3.0139 3.0594 3.1188 3.1409 3.1952 3.2336 3.2393 3.2609 3.2709

Pattern 2, forward: 12 cycles, energy −793.0615 eV, root mean square force 0.392 eV/Å.

```
 k-point     2 :      -0.5000    0.0000   -0.5000
  band No.  band energies     occupation
    313       1.2626      2.00000
    314       1.3124      2.00000
    315       1.3501      2.00000
    316       1.4103      2.00000
    317       1.4806      2.00000
    318       1.5792      2.00000
    319       3.1658      0.00000
    320       3.1765      0.00000
    321       3.2137      0.00000
    322       3.2377      0.00000
    323       3.2435      0.00000
    324       3.2713      0.00000
 k-point     3 :      -0.5000    0.0000    0.0000
  band No.  band energies     occupation
    313       1.2642      2.00000
    314       1.3078      2.00000
    315       1.3506      2.00000
    316       1.4067      2.00000
    317       1.4792      2.00000
    318       1.5778      2.00000
    319       3.1484      0.00000
    320       3.1727      0.00000
    321       3.1952      0.00000
    322       3.2163      0.00000
    323       3.2586      0.00000
    324       3.2848      0.00000
```
The first 9 valence levels, from the gap outwards: 1.5792 1.4806 1.4103 1.3501 1.3124 1.2626 1.2158 1.1457 1.1392
The first 9 conduction levels, from the gap outwards: 3.1484 3.1727 3.1952 3.2163 3.2586 3.2848 3.2967 3.3135 3.3301

Pattern 2, reversed: 12 cycles, energy −793.0988 eV, root mean square force 0.365 eV/Å.

```
 k-point     2 :      -0.5000    0.0000   -0.5000
  band No.  band energies     occupation
    313       1.2455      2.00000
    314       1.2774      2.00000
    315       1.3623      2.00000
    316       1.3893      2.00000
    317       1.4520      2.00000
    318       1.5211      2.00000
    319       3.0324      0.00000
    320       3.0719      0.00000
    321       3.1002      0.00000
    322       3.1247      0.00000
    323       3.1334      0.00000
    324       3.1620      0.00000
 k-point     3 :      -0.5000    0.0000    0.0000
  band No.  band energies     occupation
    313       1.2406      2.00000
    314       1.2805      2.00000
    315       1.3635      2.00000
    316       1.3867      2.00000
    317       1.4510      2.00000
    318       1.5189      2.00000
    319       3.0316      0.00000
    320       3.0593      0.00000
    321       3.0896      0.00000
    322       3.1158      0.00000
    323       3.1434      0.00000
    324       3.1576      0.00000
```
The first 9 valence levels, from the gap outwards: 1.5211 1.4520 1.3893 1.3623 1.2774 1.2455 1.1421 1.0883 1.0533
The first 9 conduction levels, from the gap outwards: 3.0316 3.0593 3.0896 3.1158 3.1434 3.1576 3.1922 3.2311 3.2561

Pattern 3, forward: 12 cycles, energy −793.0748 eV, root mean square force 0.374 eV/Å.

```
 k-point     2 :      -0.5000    0.0000   -0.5000
  band No.  band energies     occupation
    313       1.2472      2.00000
    314       1.2855      2.00000
    315       1.4000      2.00000
    316       1.4583      2.00000
    317       1.4662      2.00000
    318       1.5253      2.00000
    319       3.1123      0.00000
    320       3.1587      0.00000
    321       3.1616      0.00000
    322       3.1686      0.00000
    323       3.2005      0.00000
    324       3.2181      0.00000
 k-point     3 :      -0.5000    0.0000    0.0000
  band No.  band energies     occupation
    313       1.2479      2.00000
    314       1.2887      2.00000
    315       1.4010      2.00000
    316       1.4564      2.00000
    317       1.4646      2.00000
    318       1.5256      2.00000
    319       3.1077      0.00000
    320       3.1393      0.00000
    321       3.1438      0.00000
    322       3.1792      0.00000
    323       3.1892      0.00000
    324       3.2162      0.00000
```
The first 9 valence levels, from the gap outwards: 1.5253 1.4662 1.4583 1.4000 1.2855 1.2472 1.2086 1.1381 1.1064
The first 9 conduction levels, from the gap outwards: 3.1077 3.1393 3.1438 3.1792 3.1892 3.2162 3.2320 3.2423 3.3003

Pattern 3, reversed: 12 cycles, energy −793.0648 eV, root mean square force 0.397 eV/Å.

```
 k-point     2 :      -0.5000    0.0000   -0.5000
  band No.  band energies     occupation
    313       1.2374      2.00000
    314       1.2947      2.00000
    315       1.3162      2.00000
    316       1.3586      2.00000
    317       1.3846      2.00000
    318       1.5205      2.00000
    319       3.0836      0.00000
    320       3.1370      0.00000
    321       3.1579      0.00000
    322       3.1996      0.00000
    323       3.2190      0.00000
    324       3.2428      0.00000
 k-point     3 :      -0.5000    0.0000    0.0000
  band No.  band energies     occupation
    313       1.2378      2.00000
    314       1.2848      2.00000
    315       1.3124      2.00000
    316       1.3583      2.00000
    317       1.3851      2.00000
    318       1.5174      2.00000
    319       3.0728      0.00000
    320       3.1371      0.00000
    321       3.1509      0.00000
    322       3.1771      0.00000
    323       3.2270      0.00000
    324       3.2390      0.00000
```
The first 9 valence levels, from the gap outwards: 1.5205 1.3846 1.3586 1.3162 1.2947 1.2374 1.1796 1.1504 1.0781
The first 9 conduction levels, from the gap outwards: 3.0728 3.1371 3.1509 3.1771 3.2270 3.2390 3.2649 3.2825 3.2916

| Pattern | Separation, forward (eV) | Reversed (eV) | Their mean (eV) | Less that at rest (meV) | Valence edge's shift (meV) | Conduction edge's shift (meV) |
| --- | --- | --- | --- | --- | --- | --- |
| 1 | 1.5392 | 1.5572 | 1.5482 | −132.2 | +79.5 | −52.7 |
| 2 | 1.6185 | 1.5451 | 1.5818 | −98.6 | +80.3 | −18.3 |
| 3 | 1.6119 | 1.6202 | 1.6161 | −64.3 | +46.2 | −18.0 |

The mean shift of the gap is −98.4 meV, with a standard error of 19.6 meV over the 3 patterns.

#### Main supercell at 150 K

Pattern 1, forward: 12 cycles, energy −792.4773 eV, root mean square force 0.418 eV/Å.

```
 k-point     2 :      -0.5000    0.0000   -0.5000
  band No.  band energies     occupation
    313       1.3609      2.00000
    314       1.3698      2.00000
    315       1.4518      2.00000
    316       1.4744      2.00000
    317       1.5770      2.00000
    318       1.6307      2.00000
    319       3.1183      0.00000
    320       3.1526      0.00000
    321       3.1929      0.00000
    322       3.2184      0.00000
    323       3.2408      0.00000
    324       3.2564      0.00000
 k-point     3 :      -0.5000    0.0000    0.0000
  band No.  band energies     occupation
    313       1.3506      2.00000
    314       1.3687      2.00000
    315       1.4463      2.00000
    316       1.4757      2.00000
    317       1.5699      2.00000
    318       1.6313      2.00000
    319       3.1133      0.00000
    320       3.1416      0.00000
    321       3.1875      0.00000
    322       3.1938      0.00000
    323       3.2496      0.00000
    324       3.2651      0.00000
```
The first 9 valence levels, from the gap outwards: 1.6307 1.5770 1.4744 1.4518 1.3698 1.3609 1.3121 1.2193 1.1788
The first 9 conduction levels, from the gap outwards: 3.1133 3.1416 3.1875 3.1938 3.2496 3.2651 3.2782 3.2998 3.3334

Pattern 1, reversed: 12 cycles, energy −792.3746 eV, root mean square force 0.412 eV/Å.

```
 k-point     2 :      -0.5000    0.0000   -0.5000
  band No.  band energies     occupation
    313       1.1795      2.00000
    314       1.1979      2.00000
    315       1.3191      2.00000
    316       1.3918      2.00000
    317       1.4737      2.00000
    318       1.5076      2.00000
    319       3.0057      0.00000
    320       3.0670      0.00000
    321       3.1127      0.00000
    322       3.1253      0.00000
    323       3.1773      0.00000
    324       3.2031      0.00000
 k-point     3 :      -0.5000    0.0000    0.0000
  band No.  band energies     occupation
    313       1.1849      2.00000
    314       1.1982      2.00000
    315       1.3071      2.00000
    316       1.3901      2.00000
    317       1.4716      2.00000
    318       1.5060      2.00000
    319       2.9939      0.00000
    320       3.0627      0.00000
    321       3.1045      0.00000
    322       3.1155      0.00000
    323       3.1714      0.00000
    324       3.2243      0.00000
```
The first 9 valence levels, from the gap outwards: 1.5076 1.4737 1.3918 1.3191 1.1979 1.1795 1.1470 1.0536 1.0189
The first 9 conduction levels, from the gap outwards: 2.9939 3.0627 3.1045 3.1155 3.1714 3.2243 3.2287 3.2503 3.2602

Pattern 2, forward: 12 cycles, energy −792.3594 eV, root mean square force 0.416 eV/Å.

```
 k-point     2 :      -0.5000    0.0000   -0.5000
  band No.  band energies     occupation
    313       1.2361      2.00000
    314       1.2791      2.00000
    315       1.2963      2.00000
    316       1.4079      2.00000
    317       1.5021      2.00000
    318       1.6406      2.00000
    319       3.1470      0.00000
    320       3.1593      0.00000
    321       3.2058      0.00000
    322       3.2367      0.00000
    323       3.2484      0.00000
    324       3.2623      0.00000
 k-point     3 :      -0.5000    0.0000    0.0000
  band No.  band energies     occupation
    313       1.2312      2.00000
    314       1.2759      2.00000
    315       1.2938      2.00000
    316       1.4061      2.00000
    317       1.5011      2.00000
    318       1.6397      2.00000
    319       3.1385      0.00000
    320       3.1513      0.00000
    321       3.1936      0.00000
    322       3.2163      0.00000
    323       3.2538      0.00000
    324       3.2858      0.00000
```
The first 9 valence levels, from the gap outwards: 1.6406 1.5021 1.4079 1.2963 1.2791 1.2361 1.1767 1.1446 1.1015
The first 9 conduction levels, from the gap outwards: 3.1385 3.1513 3.1936 3.2163 3.2538 3.2858 3.2923 3.3130 3.3388

Pattern 2, reversed: 12 cycles, energy −792.4665 eV, root mean square force 0.396 eV/Å.

```
 k-point     2 :      -0.5000    0.0000   -0.5000
  band No.  band energies     occupation
    313       1.2729      2.00000
    314       1.3047      2.00000
    315       1.4064      2.00000
    316       1.4397      2.00000
    317       1.5354      2.00000
    318       1.5943      2.00000
    319       2.9616      0.00000
    320       3.0368      0.00000
    321       3.0764      0.00000
    322       3.0960      0.00000
    323       3.1203      0.00000
    324       3.1497      0.00000
 k-point     3 :      -0.5000    0.0000    0.0000
  band No.  band energies     occupation
    313       1.2698      2.00000
    314       1.3034      2.00000
    315       1.4077      2.00000
    316       1.4403      2.00000
    317       1.5344      2.00000
    318       1.5910      2.00000
    319       2.9615      0.00000
    320       3.0293      0.00000
    321       3.0724      0.00000
    322       3.0869      0.00000
    323       3.1172      0.00000
    324       3.1504      0.00000
```
The first 9 valence levels, from the gap outwards: 1.5943 1.5354 1.4397 1.4064 1.3047 1.2729 1.1688 1.0762 1.0454
The first 9 conduction levels, from the gap outwards: 2.9615 3.0293 3.0724 3.0869 3.1172 3.1504 3.1890 3.2106 3.2369

Pattern 3, forward: 12 cycles, energy −792.4013 eV, root mean square force 0.407 eV/Å.

```
 k-point     2 :      -0.5000    0.0000   -0.5000
  band No.  band energies     occupation
    313       1.2173      2.00000
    314       1.2704      2.00000
    315       1.3776      2.00000
    316       1.4219      2.00000
    317       1.4816      2.00000
    318       1.5563      2.00000
    319       3.1115      0.00000
    320       3.1277      0.00000
    321       3.1574      0.00000
    322       3.1898      0.00000
    323       3.1977      0.00000
    324       3.2101      0.00000
 k-point     3 :      -0.5000    0.0000    0.0000
  band No.  band energies     occupation
    313       1.2166      2.00000
    314       1.2741      2.00000
    315       1.3773      2.00000
    316       1.4232      2.00000
    317       1.4799      2.00000
    318       1.5574      2.00000
    319       3.1137      0.00000
    320       3.1252      0.00000
    321       3.1314      0.00000
    322       3.1703      0.00000
    323       3.1810      0.00000
    324       3.2163      0.00000
```
The first 9 valence levels, from the gap outwards: 1.5563 1.4816 1.4219 1.3776 1.2704 1.2173 1.1630 1.1320 1.0347
The first 9 conduction levels, from the gap outwards: 3.1137 3.1252 3.1314 3.1703 3.1810 3.2163 3.2316 3.2398 3.2927

Pattern 3, reversed: 12 cycles, energy −792.4220 eV, root mean square force 0.421 eV/Å.

```
 k-point     2 :      -0.5000    0.0000   -0.5000
  band No.  band energies     occupation
    313       1.2367      2.00000
    314       1.2972      2.00000
    315       1.3276      2.00000
    316       1.3818      2.00000
    317       1.4179      2.00000
    318       1.6278      2.00000
    319       3.0807      0.00000
    320       3.1313      0.00000
    321       3.1575      0.00000
    322       3.1786      0.00000
    323       3.1995      0.00000
    324       3.2352      0.00000
 k-point     3 :      -0.5000    0.0000    0.0000
  band No.  band energies     occupation
    313       1.2360      2.00000
    314       1.2881      2.00000
    315       1.3197      2.00000
    316       1.3796      2.00000
    317       1.4189      2.00000
    318       1.6249      2.00000
    319       3.0711      0.00000
    320       3.1259      0.00000
    321       3.1519      0.00000
    322       3.1700      0.00000
    323       3.1937      0.00000
    324       3.2458      0.00000
```
The first 9 valence levels, from the gap outwards: 1.6278 1.4179 1.3818 1.3276 1.2972 1.2367 1.1987 1.1615 1.0872
The first 9 conduction levels, from the gap outwards: 3.0711 3.1259 3.1519 3.1700 3.1937 3.2458 3.2567 3.2794 3.2861

| Pattern | Separation, forward (eV) | Reversed (eV) | Their mean (eV) | Less that at rest (meV) | Valence edge's shift (meV) | Conduction edge's shift (meV) |
| --- | --- | --- | --- | --- | --- | --- |
| 1 | 1.5095 | 1.5032 | 1.5064 | −174.0 | +119.3 | −54.7 |
| 2 | 1.5672 | 1.3966 | 1.4819 | −198.5 | +140.2 | −58.3 |
| 3 | 1.5948 | 1.5482 | 1.5715 | −108.9 | +93.0 | −15.9 |

The mean shift of the gap is −160.5 meV, with a standard error of 26.7 meV over the 3 patterns.

#### Main supercell at 300 K

Pattern 1, forward: 12 cycles, energy −791.2370 eV, root mean square force 0.502 eV/Å.

```
 k-point     2 :      -0.5000    0.0000   -0.5000
  band No.  band energies     occupation
    313       1.3897      2.00000
    314       1.4272      2.00000
    315       1.5115      2.00000
    316       1.5589      2.00000
    317       1.6557      2.00000
    318       1.6978      2.00000
    319       3.1024      0.00000
    320       3.1379      0.00000
    321       3.1750      0.00000
    322       3.2167      0.00000
    323       3.2285      0.00000
    324       3.2450      0.00000
 k-point     3 :      -0.5000    0.0000    0.0000
  band No.  band energies     occupation
    313       1.3889      2.00000
    314       1.4240      2.00000
    315       1.4967      2.00000
    316       1.5658      2.00000
    317       1.6459      2.00000
    318       1.6987      2.00000
    319       3.0968      0.00000
    320       3.1351      0.00000
    321       3.1662      0.00000
    322       3.1825      0.00000
    323       3.2440      0.00000
    324       3.2491      0.00000
```
The first 9 valence levels, from the gap outwards: 1.6978 1.6557 1.5589 1.5115 1.4272 1.3897 1.3057 1.2105 1.1513
The first 9 conduction levels, from the gap outwards: 3.0968 3.1351 3.1662 3.1825 3.2440 3.2491 3.2721 3.2900 3.3259

Pattern 1, reversed: 12 cycles, energy −790.9965 eV, root mean square force 0.509 eV/Å.

```
 k-point     2 :      -0.5000    0.0000   -0.5000
  band No.  band energies     occupation
    313       1.1567      2.00000
    314       1.1960      2.00000
    315       1.3519      2.00000
    316       1.3787      2.00000
    317       1.5093      2.00000
    318       1.5415      2.00000
    319       2.9755      0.00000
    320       3.0404      0.00000
    321       3.0825      0.00000
    322       3.1069      0.00000
    323       3.1565      0.00000
    324       3.1788      0.00000
 k-point     3 :      -0.5000    0.0000    0.0000
  band No.  band energies     occupation
    313       1.1590      2.00000
    314       1.1955      2.00000
    315       1.3410      2.00000
    316       1.3781      2.00000
    317       1.5059      2.00000
    318       1.5406      2.00000
    319       2.9625      0.00000
    320       3.0394      0.00000
    321       3.0809      0.00000
    322       3.0949      0.00000
    323       3.1443      0.00000
    324       3.1984      0.00000
```
The first 9 valence levels, from the gap outwards: 1.5415 1.5093 1.3787 1.3519 1.1960 1.1567 1.1294 1.0283 1.0142
The first 9 conduction levels, from the gap outwards: 2.9625 3.0394 3.0809 3.0949 3.1443 3.1984 3.2080 3.2323 3.2467

Pattern 2, forward: 12 cycles, energy −790.9641 eV, root mean square force 0.511 eV/Å.

```
 k-point     2 :      -0.5000    0.0000   -0.5000
  band No.  band energies     occupation
    313       1.2364      2.00000
    314       1.2811      2.00000
    315       1.3092      2.00000
    316       1.4346      2.00000
    317       1.5535      2.00000
    318       1.7296      2.00000
    319       3.1240      0.00000
    320       3.1415      0.00000
    321       3.1769      0.00000
    322       3.2160      0.00000
    323       3.2500      0.00000
    324       3.2621      0.00000
 k-point     3 :      -0.5000    0.0000    0.0000
  band No.  band energies     occupation
    313       1.2295      2.00000
    314       1.2778      2.00000
    315       1.3076      2.00000
    316       1.4319      2.00000
    317       1.5535      2.00000
    318       1.7290      2.00000
    319       3.1262      0.00000
    320       3.1304      0.00000
    321       3.1673      0.00000
    322       3.2170      0.00000
    323       3.2347      0.00000
    324       3.2707      0.00000
```
The first 9 valence levels, from the gap outwards: 1.7296 1.5535 1.4346 1.3092 1.2811 1.2364 1.1821 1.1278 1.1201
The first 9 conduction levels, from the gap outwards: 3.1262 3.1304 3.1673 3.2170 3.2347 3.2707 3.2959 3.3048 3.3333

Pattern 2, reversed: 12 cycles, energy −791.2216 eV, root mean square force 0.482 eV/Å.

```
 k-point     2 :      -0.5000    0.0000   -0.5000
  band No.  band energies     occupation
    313       1.2635      2.00000
    314       1.3302      2.00000
    315       1.4454      2.00000
    316       1.4842      2.00000
    317       1.6176      2.00000
    318       1.6593      2.00000
    319       2.8897      0.00000
    320       2.9737      0.00000
    321       3.0465      0.00000
    322       3.0659      0.00000
    323       3.0981      0.00000
    324       3.1433      0.00000
 k-point     3 :      -0.5000    0.0000    0.0000
  band No.  band energies     occupation
    313       1.2651      2.00000
    314       1.3260      2.00000
    315       1.4462      2.00000
    316       1.4867      2.00000
    317       1.6159      2.00000
    318       1.6555      2.00000
    319       2.8905      0.00000
    320       2.9696      0.00000
    321       3.0446      0.00000
    322       3.0592      0.00000
    323       3.0897      0.00000
    324       3.1458      0.00000
```
The first 9 valence levels, from the gap outwards: 1.6593 1.6176 1.4842 1.4454 1.3302 1.2635 1.1916 1.0795 1.0267
The first 9 conduction levels, from the gap outwards: 2.8905 2.9696 3.0446 3.0592 3.0897 3.1458 3.1662 3.1902 3.2208

Pattern 3, forward: 12 cycles, energy −791.0889 eV, root mean square force 0.497 eV/Å.

```
 k-point     2 :      -0.5000    0.0000   -0.5000
  band No.  band energies     occupation
    313       1.2074      2.00000
    314       1.2851      2.00000
    315       1.3629      2.00000
    316       1.4189      2.00000
    317       1.5165      2.00000
    318       1.5827      2.00000
    319       3.0437      0.00000
    320       3.1263      0.00000
    321       3.1459      0.00000
    322       3.1816      0.00000
    323       3.1944      0.00000
    324       3.1965      0.00000
 k-point     3 :      -0.5000    0.0000    0.0000
  band No.  band energies     occupation
    313       1.2045      2.00000
    314       1.2879      2.00000
    315       1.3617      2.00000
    316       1.4218      2.00000
    317       1.5160      2.00000
    318       1.5847      2.00000
    319       3.0480      0.00000
    320       3.1093      0.00000
    321       3.1308      0.00000
    322       3.1624      0.00000
    323       3.1737      0.00000
    324       3.2137      0.00000
```
The first 9 valence levels, from the gap outwards: 1.5827 1.5165 1.4189 1.3629 1.2851 1.2074 1.1426 1.1252 1.0261
The first 9 conduction levels, from the gap outwards: 3.0480 3.1093 3.1308 3.1624 3.1737 3.2137 3.2276 3.2285 3.2787

Pattern 3, reversed: 12 cycles, energy −791.1262 eV, root mean square force 0.510 eV/Å.

```
 k-point     2 :      -0.5000    0.0000   -0.5000
  band No.  band energies     occupation
    313       1.2473      2.00000
    314       1.3016      2.00000
    315       1.3298      2.00000
    316       1.3812      2.00000
    317       1.4729      2.00000
    318       1.7202      2.00000
    319       3.0687      0.00000
    320       3.1091      0.00000
    321       3.1451      0.00000
    322       3.1718      0.00000
    323       3.1932      0.00000
    324       3.2179      0.00000
 k-point     3 :      -0.5000    0.0000    0.0000
  band No.  band energies     occupation
    313       1.2442      2.00000
    314       1.2928      2.00000
    315       1.3218      2.00000
    316       1.3769      2.00000
    317       1.4740      2.00000
    318       1.7173      2.00000
    319       3.0609      0.00000
    320       3.1042      0.00000
    321       3.1379      0.00000
    322       3.1613      0.00000
    323       3.1868      0.00000
    324       3.2324      0.00000
```
The first 9 valence levels, from the gap outwards: 1.7202 1.4729 1.3812 1.3298 1.3016 1.2473 1.2103 1.1550 1.0825
The first 9 conduction levels, from the gap outwards: 3.0609 3.1042 3.1379 3.1613 3.1868 3.2324 3.2431 3.2692 3.2830

| Pattern | Separation, forward (eV) | Reversed (eV) | Their mean (eV) | Less that at rest (meV) | Valence edge's shift (meV) | Conduction edge's shift (meV) |
| --- | --- | --- | --- | --- | --- | --- |
| 1 | 1.4201 | 1.4371 | 1.4286 | −251.8 | +173.2 | −78.6 |
| 2 | 1.4846 | 1.2520 | 1.3683 | −312.0 | +212.1 | −99.9 |
| 3 | 1.4984 | 1.4644 | 1.4814 | −199.0 | +145.2 | −53.8 |

The mean shift of the gap is −254.3 meV, with a standard error of 32.7 meV over the 3 patterns.

### The small supercell, of 36 atoms

At rest its 318 electrons fill 159 bands. VASP's settings, its cycles and its levels round the gap were:

```
ENCUT = 500
EDIFF = 1.08e-05
NBANDS = 192
ISMEAR = 0
SIGMA = 0.02
METAGGA = R2SCAN
LUSE_VDW = True
BPARAM = 11.95
CPARAM = 0.0093
ISYM = -1
```

```
       N       E                     dE             d eps       ncg     rms          rms(c)
DAV:   1    -0.397664278525E+03   -0.39766E+03   -0.12569E+01  1560   0.153E+01    0.360E+01
DAV:   2    -0.397288933092E+03    0.37535E+00   -0.14248E+00  1688   0.735E+00    0.195E+01
DAV:   3    -0.397428718305E+03   -0.13979E+00   -0.47781E-01  1576   0.476E+00    0.564E+00
DAV:   4    -0.397178372970E+03    0.25035E+00   -0.21660E-01  1600   0.295E+00    0.350E+00
DAV:   5    -0.397192009697E+03   -0.13637E-01   -0.73595E-02  1536   0.110E+00    0.278E+00
DAV:   6    -0.397192335306E+03   -0.32561E-03   -0.76428E-03  1808   0.339E-01    0.162E+00
DAV:   7    -0.397193188824E+03   -0.85352E-03   -0.25824E-03  1680   0.170E-01    0.165E+00
DAV:   8    -0.397192793215E+03    0.39561E-03   -0.10955E-03  1632   0.120E-01    0.897E-01
DAV:   9    -0.397192616330E+03    0.17688E-03   -0.34351E-04  1648   0.551E-02    0.414E-01
DAV:  10    -0.397192559184E+03    0.57146E-04   -0.14054E-04  1480   0.330E-02    0.245E-01
DAV:  11    -0.397192525790E+03    0.33394E-04   -0.11480E-04  1528   0.503E-02    0.827E-02
DAV:  12    -0.397192526862E+03   -0.10722E-05   -0.42489E-05   896   0.228E-02
   1 F= -.39719253E+03 E0= -.39719253E+03  d E =-.494844-127
```

```
 k-point     2 :       0.0000   -0.5000   -0.5000
  band No.  band energies     occupation
    154       0.9683      2.00000
    155       1.1222      2.00000
    156       1.1521      2.00000
    157       1.2418      2.00000
    158       1.4093      2.00000
    159       1.4417      2.00000
    160       3.1222      0.00000
    161       3.1656      0.00000
    162       3.2492      0.00000
    163       3.2888      0.00000
    164       3.3298      0.00000
    165       3.3642      0.00000
 k-point     3 :       0.0000   -0.5000    0.0000
  band No.  band energies     occupation
    154       0.9755      2.00000
    155       1.1249      2.00000
    156       1.1340      2.00000
    157       1.2466      2.00000
    158       1.4085      2.00000
    159       1.4382      2.00000
    160       3.1100      0.00000
    161       3.1537      0.00000
    162       3.2348      0.00000
    163       3.3003      0.00000
    164       3.3641      0.00000
    165       3.3767      0.00000
```

In the supercell's zone the valence edge lies at (0, −0.5, −0.5), and the conduction edge at (0, −0.5, 0). The gap at rest is 3.1100 − 1.4417 = 1.6683 eV, the energy is −397.1925 eV, and the root mean square force 0.017 eV/Å.

Vibrations mix levels that are closer than a phonon's energy, which here reaches 52 meV. So each edge is followed as the mean of a group of levels, cut off at the widest spacing that starts within 52 meV of the edge and ends beyond 35 meV. That is the mean of 2 levels within 0.032 eV for the valence edge, at 1.4255 eV, and the mean of 2 levels within 0.044 eV for the conduction edge, at 3.1319 eV. Their separation at rest is 1.7064 eV, and its change is taken as the gap's shift.

#### Small supercell at 300 K

Pattern 1, forward: 12 cycles, energy −395.6415 eV, root mean square force 0.496 eV/Å.

```
 k-point     2 :       0.0000   -0.5000   -0.5000
  band No.  band energies     occupation
    154       0.9270      2.00000
    155       1.0526      2.00000
    156       1.1783      2.00000
    157       1.2430      2.00000
    158       1.3908      2.00000
    159       1.4591      2.00000
    160       2.9580      0.00000
    161       3.0188      0.00000
    162       3.0869      0.00000
    163       3.1152      0.00000
    164       3.2420      0.00000
    165       3.2677      0.00000
 k-point     3 :       0.0000   -0.5000    0.0000
  band No.  band energies     occupation
    154       0.9424      2.00000
    155       1.0473      2.00000
    156       1.1852      2.00000
    157       1.2434      2.00000
    158       1.3887      2.00000
    159       1.4567      2.00000
    160       2.9488      0.00000
    161       3.0248      0.00000
    162       3.0954      0.00000
    163       3.1274      0.00000
    164       3.2329      0.00000
    165       3.2557      0.00000
```

Pattern 1, reversed: 12 cycles, energy −395.6166 eV, root mean square force 0.513 eV/Å.

```
 k-point     2 :       0.0000   -0.5000   -0.5000
  band No.  band energies     occupation
    154       0.9462      2.00000
    155       0.9941      2.00000
    156       1.1612      2.00000
    157       1.3083      2.00000
    158       1.5101      2.00000
    159       1.7255      2.00000
    160       3.1091      0.00000
    161       3.1548      0.00000
    162       3.3144      0.00000
    163       3.3733      0.00000
    164       3.3806      0.00000
    165       3.3907      0.00000
 k-point     3 :       0.0000   -0.5000    0.0000
  band No.  band energies     occupation
    154       0.9437      2.00000
    155       0.9977      2.00000
    156       1.1555      2.00000
    157       1.3042      2.00000
    158       1.5104      2.00000
    159       1.7231      2.00000
    160       3.1020      0.00000
    161       3.1476      0.00000
    162       3.3079      0.00000
    163       3.3700      0.00000
    164       3.3808      0.00000
    165       3.4327      0.00000
```

Pattern 2, forward: 12 cycles, energy −395.5029 eV, root mean square force 0.524 eV/Å.

```
 k-point     2 :       0.0000   -0.5000   -0.5000
  band No.  band energies     occupation
    154       1.0667      2.00000
    155       1.2395      2.00000
    156       1.2942      2.00000
    157       1.3650      2.00000
    158       1.5733      2.00000
    159       1.7817      2.00000
    160       3.0290      0.00000
    161       3.1957      0.00000
    162       3.2252      0.00000
    163       3.2398      0.00000
    164       3.3098      0.00000
    165       3.3249      0.00000
 k-point     3 :       0.0000   -0.5000    0.0000
  band No.  band energies     occupation
    154       1.0773      2.00000
    155       1.2395      2.00000
    156       1.2854      2.00000
    157       1.3634      2.00000
    158       1.5733      2.00000
    159       1.7776      2.00000
    160       3.0247      0.00000
    161       3.1967      0.00000
    162       3.2300      0.00000
    163       3.2465      0.00000
    164       3.3168      0.00000
    165       3.3183      0.00000
```

Pattern 2, reversed: 12 cycles, energy −395.7463 eV, root mean square force 0.471 eV/Å.

```
 k-point     2 :       0.0000   -0.5000   -0.5000
  band No.  band energies     occupation
    154       0.8905      2.00000
    155       0.9277      2.00000
    156       1.0759      2.00000
    157       1.1477      2.00000
    158       1.2474      2.00000
    159       1.3672      2.00000
    160       2.9664      0.00000
    161       3.0870      0.00000
    162       3.1466      0.00000
    163       3.2128      0.00000
    164       3.2513      0.00000
    165       3.3352      0.00000
 k-point     3 :       0.0000   -0.5000    0.0000
  band No.  band energies     occupation
    154       0.8682      2.00000
    155       0.9150      2.00000
    156       1.0761      2.00000
    157       1.1475      2.00000
    158       1.2387      2.00000
    159       1.3647      2.00000
    160       2.9627      0.00000
    161       3.0742      0.00000
    162       3.1523      0.00000
    163       3.2219      0.00000
    164       3.2548      0.00000
    165       3.3451      0.00000
```

| Pattern | Separation, forward (eV) | Reversed (eV) | Their mean (eV) | Less that at rest (meV) | Valence edge's shift (meV) | Conduction edge's shift (meV) |
| --- | --- | --- | --- | --- | --- | --- |
| 1 | 1.5618 | 1.5070 | 1.5344 | −171.9 | +95.9 | −76.1 |
| 2 | 1.4332 | 1.7111 | 1.5722 | −134.2 | +66.9 | −67.3 |

The mean shift of the gap is −153.1 meV, with a standard error of 18.9 meV over the 2 patterns.

### Wider groups of levels

Displacements also make the edge's levels repel those a little further out. That narrows the gap in the real crystal too, but a supercell holds only a few of those levels, and one that happens to lie close can push far too hard. In a flat band the outermost level is also just that of the site which the displacements favour most. The mean of a wider group, cut off at the widest spacing between 0.15 and 0.35 eV from the edge, has none of these effects among its own levels, real or not, though it keeps those with deeper ones, and may take in other bands that move differently. Its difference from the edge's own shift is counted as an error. In the main supercell the wide groups have 9 and 9 of the valence and conduction levels, whose means lie 1.9211 eV apart at rest. In the small supercell the wide groups have 2 and 3 of the valence and conduction levels, whose means lie 1.7407 eV apart at rest.

| Supercell | T (K) | Pattern | Separation, forward (eV) | Reversed (eV) | Their mean less that at rest (meV) |
| --- | --- | --- | --- | --- | --- |
| Main | 0 | 1 | 1.8589 | 1.9098 | −36.8 |
| Main | 0 | 2 | 1.9245 | 1.8606 | −28.6 |
| Main | 0 | 3 | 1.8794 | 1.9248 | −19.1 |
| Main | 150 | 1 | 1.8319 | 1.9025 | −53.9 |
| Main | 150 | 2 | 1.9332 | 1.8012 | −54.0 |
| Main | 150 | 3 | 1.8941 | 1.8938 | −27.2 |
| Main | 300 | 1 | 1.7837 | 1.8779 | −90.3 |
| Main | 300 | 2 | 1.9007 | 1.7421 | −99.8 |
| Main | 300 | 3 | 1.8784 | 1.8642 | −49.8 |
| Small | 300 | 1 | 1.5980 | 1.5680 | −157.6 |
| Small | 300 | 2 | 1.4730 | 1.7558 | −126.3 |

### The amplitudes against DFT's forces

The displaced supercells also test the amplitudes. DFT's forces F do the work W = −F·u against the displacements u, which for harmonic motion is twice the energy E above rest. So 2E − W/2 is the quadratic part of DFT's energy, which should equal the potential's harmonic energy, and W/2 − E is the quartic part.

| T (K) | Pattern | Potential's harmonic energy (eV) | E, mean of the pair (eV) | W, mean of the pair (eV) | Quadratic part (eV) | Quartic part (eV) |
| --- | --- | --- | --- | --- | --- | --- |
| 0 | 1 | 1.141 | 1.158 | 2.322 | 1.155 | 0.003 |
| 0 | 2 | 1.141 | 1.159 | 2.334 | 1.151 | 0.008 |
| 0 | 3 | 1.141 | 1.169 | 2.354 | 1.162 | 0.008 |
| 150 | 1 | 1.773 | 1.813 | 3.695 | 1.779 | 0.034 |
| 150 | 2 | 1.773 | 1.826 | 3.737 | 1.784 | 0.042 |
| 150 | 3 | 1.773 | 1.827 | 3.733 | 1.788 | 0.039 |
| 300 | 1 | 2.971 | 3.122 | 6.544 | 2.972 | 0.150 |
| 300 | 2 | 2.971 | 3.146 | 6.605 | 2.990 | 0.156 |
| 300 | 3 | 2.971 | 3.131 | 6.549 | 2.988 | 0.143 |

The mean work over twice the potential's mean harmonic energy is r = 1.023 at 0 K, r = 1.049 at 150 K and r = 1.105 at 300 K. A ratio above 1, from either part, means that DFT's own amplitudes would be smaller. Their squares, and with them the shift, go as 1/√r at 0 K and nearer to 1/r when warm.

### Polar waves longer than the supercell

A periodic supercell holds no wave longer than itself, and so misses the long-range field of those longitudinal optical phonons, which binds a free electron and a free hole. That part is added by Fröhlich's model, to lowest order, over a sphere of wave vectors with the volume of the supercell's zone. Its radius is q = (6π²/1837)^(1/3) = 0.3182 Å⁻¹. A phonon of energy ħω and strength s moves an edge of mass m into the gap by s (e²k/π) [(n + 1) arctan(q/k) + (n/2) ln|(q − k)/(q + k)|], where k = √(2mω/ħ), n is its Bose occupation and e² = 14.400 eV Å. The second term, for absorption, works against the first, so this part need not grow on warming. Its singularity at q = k is rounded off over a tenth of k.

The phonons and strengths are the poles of the inverse of the direction-averaged permittivity, from this structure's Born charges, modes at Γ and electronic permittivity, ε∞ = 4.161. Those three are taken from the calculation of the permittivity and Born charges, by perturbation theory and finite displacements. The strengths add up to 0.1128, which is 1/ε∞ less the inverse of the static permittivity. The bands' curvatures are second differences of VASP's r²SCAN levels in the relaxed structure, at each edge and 0.05 Å⁻¹ to either side of it:

| Inverse mass (1/mₑ) | Along x | Along y | Along z |
| --- | --- | --- | --- |
| Holes | 0.231 | 0.567 | 0.042 |
| Electrons | 0.430 | 0.105 | 0.136 |

The masses are the inverses of these, and are capped at 50 electron masses. An inverse mass under 0.1 means that the level moves by under 1 meV over that step, or the wrong way, so it shows little more than that the band is flat there. The formula is averaged over 400 directions d, along each of which the inverse mass is the sum of d²/m over x, y and z.

| Phonon (meV) | Strength s | Hole at 0 K (meV) | Electron at 0 K (meV) | Hole at 150 K (meV) | Electron at 150 K (meV) | Hole at 300 K (meV) | Electron at 300 K (meV) |
| --- | --- | --- | --- | --- | --- | --- | --- |
| 3.08 | 0.0014 | 0.5 | 0.6 | 2.3 | 2.4 | 4.2 | 4.4 |
| 3.17 | 0.0046 | 1.8 | 1.9 | 7.1 | 7.5 | 13.1 | 13.9 |
| 3.59 | 0.0001 | 0.0 | 0.0 | 0.2 | 0.2 | 0.3 | 0.3 |
| 3.93 | 0.0002 | 0.1 | 0.1 | 0.3 | 0.3 | 0.6 | 0.6 |
| 4.09 | 0.0013 | 0.6 | 0.6 | 1.8 | 1.9 | 3.3 | 3.5 |
| 4.48 | 0.0003 | 0.1 | 0.1 | 0.4 | 0.4 | 0.6 | 0.7 |
| 4.95 | 0.0022 | 1.0 | 1.1 | 2.7 | 2.8 | 4.7 | 5.0 |
| 5.05 | 0.0012 | 0.6 | 0.6 | 1.5 | 1.6 | 2.7 | 2.8 |
| 5.44 | 0.0011 | 0.5 | 0.5 | 1.3 | 1.3 | 2.2 | 2.3 |
| 5.90 | 0.0011 | 0.5 | 0.6 | 1.2 | 1.3 | 2.1 | 2.2 |
| 6.19 | 0.0002 | 0.1 | 0.1 | 0.3 | 0.3 | 0.4 | 0.5 |
| 6.47 | 0.0002 | 0.1 | 0.1 | 0.2 | 0.3 | 0.4 | 0.4 |
| 6.68 | 0.0005 | 0.3 | 0.3 | 0.6 | 0.6 | 0.9 | 1.0 |
| 6.81 | 0.0009 | 0.5 | 0.5 | 1.0 | 1.1 | 1.7 | 1.8 |
| 6.87 | 0.0011 | 0.6 | 0.6 | 1.2 | 1.2 | 2.0 | 2.1 |
| 7.33 | 0.0001 | 0.1 | 0.1 | 0.1 | 0.1 | 0.2 | 0.2 |
| 7.41 | 0.0002 | 0.1 | 0.1 | 0.2 | 0.2 | 0.3 | 0.3 |
| 8.72 | 0.0006 | 0.3 | 0.3 | 0.6 | 0.6 | 0.9 | 0.9 |
| 8.81 | 0.0008 | 0.5 | 0.5 | 0.8 | 0.9 | 1.3 | 1.4 |
| 9.10 | 0.0008 | 0.5 | 0.5 | 0.8 | 0.9 | 1.3 | 1.4 |
| 9.47 | 0.0005 | 0.3 | 0.3 | 0.4 | 0.5 | 0.7 | 0.7 |
| 9.59 | 0.0001 | 0.1 | 0.1 | 0.1 | 0.1 | 0.2 | 0.2 |
| 10.02 | 0.0004 | 0.2 | 0.2 | 0.3 | 0.4 | 0.5 | 0.6 |
| 10.35 | 0.0010 | 0.6 | 0.7 | 1.0 | 1.0 | 1.5 | 1.6 |
| 10.59 | 0.0006 | 0.3 | 0.4 | 0.5 | 0.6 | 0.8 | 0.8 |
| 11.09 | 0.0003 | 0.2 | 0.2 | 0.3 | 0.3 | 0.4 | 0.5 |
| 11.24 | 0.0003 | 0.2 | 0.2 | 0.3 | 0.3 | 0.4 | 0.5 |
| 12.24 | 0.0002 | 0.1 | 0.1 | 0.1 | 0.1 | 0.2 | 0.2 |
| 13.24 | 0.0002 | 0.2 | 0.2 | 0.2 | 0.2 | 0.3 | 0.3 |
| 13.75 | 0.0010 | 0.7 | 0.7 | 0.9 | 0.9 | 1.2 | 1.3 |
| 14.07 | 0.0006 | 0.4 | 0.4 | 0.5 | 0.5 | 0.7 | 0.8 |
| 14.30 | 0.0001 | 0.1 | 0.1 | 0.1 | 0.1 | 0.1 | 0.1 |
| 14.72 | 0.0004 | 0.3 | 0.3 | 0.4 | 0.4 | 0.5 | 0.5 |
| 15.14 | 0.0002 | 0.2 | 0.2 | 0.2 | 0.2 | 0.3 | 0.3 |
| 15.40 | 0.0003 | 0.2 | 0.2 | 0.3 | 0.3 | 0.3 | 0.4 |
| 15.51 | 0.0003 | 0.2 | 0.2 | 0.3 | 0.3 | 0.3 | 0.4 |
| 16.20 | 0.0003 | 0.3 | 0.3 | 0.3 | 0.3 | 0.4 | 0.4 |
| 16.39 | 0.0005 | 0.4 | 0.4 | 0.5 | 0.5 | 0.6 | 0.7 |
| 16.62 | 0.0006 | 0.4 | 0.4 | 0.5 | 0.5 | 0.6 | 0.7 |
| 16.96 | 0.0002 | 0.1 | 0.1 | 0.1 | 0.1 | 0.2 | 0.2 |
| 17.81 | 0.0004 | 0.3 | 0.3 | 0.4 | 0.4 | 0.5 | 0.5 |
| 18.64 | 0.0015 | 1.1 | 1.2 | 1.3 | 1.3 | 1.6 | 1.7 |
| 19.01 | 0.0002 | 0.2 | 0.2 | 0.2 | 0.2 | 0.2 | 0.3 |
| 19.36 | 0.0014 | 1.1 | 1.1 | 1.2 | 1.3 | 1.5 | 1.6 |
| 19.71 | 0.0002 | 0.1 | 0.1 | 0.1 | 0.2 | 0.2 | 0.2 |
| 19.86 | 0.0010 | 0.8 | 0.8 | 0.8 | 0.9 | 1.0 | 1.1 |
| 20.02 | 0.0014 | 1.1 | 1.1 | 1.2 | 1.3 | 1.5 | 1.6 |
| 20.21 | 0.0014 | 1.1 | 1.1 | 1.2 | 1.3 | 1.4 | 1.5 |
| 20.42 | 0.0007 | 0.6 | 0.6 | 0.6 | 0.7 | 0.8 | 0.8 |
| 20.61 | 0.0004 | 0.3 | 0.3 | 0.4 | 0.4 | 0.4 | 0.5 |
| 21.11 | 0.0002 | 0.2 | 0.2 | 0.2 | 0.2 | 0.2 | 0.2 |
| 21.44 | 0.0004 | 0.3 | 0.3 | 0.3 | 0.3 | 0.4 | 0.4 |
| 21.96 | 0.0014 | 1.1 | 1.1 | 1.2 | 1.3 | 1.4 | 1.5 |
| 22.27 | 0.0012 | 0.9 | 1.0 | 1.0 | 1.1 | 1.2 | 1.3 |
| 22.87 | 0.0007 | 0.6 | 0.6 | 0.6 | 0.7 | 0.7 | 0.8 |
| 23.55 | 0.0004 | 0.3 | 0.3 | 0.3 | 0.4 | 0.4 | 0.4 |
| 23.82 | 0.0007 | 0.6 | 0.6 | 0.6 | 0.7 | 0.7 | 0.8 |
| 24.04 | 0.0003 | 0.3 | 0.3 | 0.3 | 0.3 | 0.3 | 0.4 |
| 24.09 | 0.0013 | 1.1 | 1.1 | 1.1 | 1.2 | 1.3 | 1.4 |
| 24.43 | 0.0002 | 0.2 | 0.2 | 0.2 | 0.2 | 0.2 | 0.2 |
| 24.87 | 0.0019 | 1.6 | 1.7 | 1.7 | 1.8 | 1.9 | 2.0 |
| 25.63 | 0.0006 | 0.5 | 0.6 | 0.6 | 0.6 | 0.6 | 0.7 |
| 26.48 | 0.0009 | 0.7 | 0.8 | 0.7 | 0.8 | 0.8 | 0.9 |
| 26.67 | 0.0006 | 0.5 | 0.6 | 0.6 | 0.6 | 0.6 | 0.7 |
| 27.44 | 0.0010 | 0.9 | 0.9 | 0.9 | 0.9 | 1.0 | 1.0 |
| 28.20 | 0.0003 | 0.3 | 0.3 | 0.3 | 0.3 | 0.3 | 0.3 |
| 29.87 | 0.0009 | 0.8 | 0.9 | 0.8 | 0.9 | 0.9 | 0.9 |
| 30.34 | 0.0019 | 1.6 | 1.7 | 1.7 | 1.8 | 1.8 | 1.9 |
| 30.75 | 0.0019 | 1.6 | 1.7 | 1.7 | 1.7 | 1.8 | 1.8 |
| 31.86 | 0.0014 | 1.2 | 1.3 | 1.2 | 1.3 | 1.3 | 1.3 |
| 32.52 | 0.0011 | 1.0 | 1.1 | 1.0 | 1.1 | 1.1 | 1.1 |
| 33.03 | 0.0017 | 1.5 | 1.6 | 1.5 | 1.6 | 1.6 | 1.6 |
| 33.59 | 0.0006 | 0.5 | 0.6 | 0.6 | 0.6 | 0.6 | 0.6 |
| 35.42 | 0.0014 | 1.3 | 1.3 | 1.3 | 1.3 | 1.3 | 1.4 |
| 40.00 | 0.0024 | 2.2 | 2.4 | 2.3 | 2.3 | 2.3 | 2.3 |
| 40.71 | 0.0017 | 1.6 | 1.7 | 1.6 | 1.7 | 1.6 | 1.6 |
| 41.44 | 0.0012 | 1.1 | 1.2 | 1.1 | 1.2 | 1.2 | 1.2 |
| 42.28 | 0.0003 | 0.2 | 0.3 | 0.2 | 0.3 | 0.2 | 0.2 |
| 42.73 | 0.0037 | 3.6 | 3.7 | 3.6 | 3.7 | 3.6 | 3.6 |
| 44.15 | 0.0004 | 0.3 | 0.4 | 0.3 | 0.4 | 0.3 | 0.3 |
| 44.51 | 0.0010 | 0.9 | 1.0 | 0.9 | 1.0 | 0.9 | 0.9 |
| 46.05 | 0.0006 | 0.6 | 0.6 | 0.6 | 0.6 | 0.6 | 0.6 |
| 46.39 | 0.0020 | 2.0 | 2.0 | 2.0 | 2.0 | 1.9 | 1.9 |
| 47.31 | 0.0001 | 0.1 | 0.2 | 0.1 | 0.2 | 0.1 | 0.1 |
| 47.70 | 0.0001 | 0.1 | 0.1 | 0.1 | 0.1 | 0.1 | 0.1 |
| 48.21 | 0.0010 | 0.9 | 1.0 | 0.9 | 1.0 | 0.9 | 0.9 |
| 48.54 | 0.0023 | 2.3 | 2.4 | 2.3 | 2.4 | 2.3 | 2.3 |
| 49.40 | 0.0036 | 3.5 | 3.7 | 3.5 | 3.7 | 3.5 | 3.5 |
| 50.34 | 0.0136 | 13.5 | 14.1 | 13.5 | 14.0 | 13.4 | 13.4 |
| 51.34 | 0.0082 | 8.2 | 8.5 | 8.2 | 8.5 | 8.1 | 8.1 |
| 53.25 | 0.0121 | 12.2 | 12.7 | 12.2 | 12.6 | 12.0 | 12.1 |
| Sum | 0.1128 | 93.9 | 98.3 | 112.9 | 118.3 | 138.1 | 143.2 |

Both edges move into the gap, so its shift is minus their sum. A band isn't parabolic over the whole sphere, so the sum is repeated with every mass halved and doubled, and the larger change is its error bar.

| T (K) | Shift of the gap (meV) | With the masses halved | Doubled | Error bar |
| --- | --- | --- | --- | --- |
| 0 | −192.2 | −156.0 | −227.4 | 36.2 |
| 150 | −231.2 | −191.2 | −263.4 | 40.0 |
| 300 | −281.4 | −244.9 | −297.0 | 36.5 |

Fröhlich's coupling constant, the sum of s e²k/2ħω averaged over directions, is 6.25 for holes and 6.59 for electrons with these masses. The carriers' calculation uses its own bands' thermally averaged masses and one effective phonon, so its constants differ.

### Thermal expansion

The expansion hasn't been calculated up to these temperatures, so the shifts are at a fixed lattice.

### Error bars and the sum

The sampling error is the standard error over the patterns. The error from the choice of levels is the difference from the wide groups' mean shifts, of −28.2 meV at 0 K, −45.0 meV at 150 K and −80.0 meV at 300 K. The error from the size is the difference between the two supercells' wide groups at 300 K, |−80.0 − (−142.0)| = 62.0 meV, or that difference's standard error of 21.9 meV if it is more. It includes the smaller supercell's sampling noise and its coarser sum over the electrons' wave vectors, and tests no direction in which the two are equally long. At another temperature it is multiplied by the ratio of the wide groups' shifts, capped at 2. The error from the amplitudes is the shift times |1/√r − 1| at 0 K, and times |1/r − 1| above.

| T (K) | Sampling (meV) | Choice of levels (meV) | Supercell's size, by the wider groups (meV) | Amplitudes (meV) | In quadrature (meV) | DFT's restoring work over the harmonic one |
| --- | --- | --- | --- | --- | --- | --- |
| 0 | 19.6 | 70.2 | 21.8 | 1.1 | 76.1 | 1.02 |
| 150 | 26.7 | 115.5 | 34.9 | 7.5 | 123.8 | 1.05 |
| 300 | 32.7 | 174.3 | 62.0 | 24.2 | 189.4 | 1.11 |

The parts add up as follows, and their bars in quadrature.

| T (K) | In the supercell (meV) | By longer polar waves (meV) | In all (meV) |
| --- | --- | --- | --- |
| 0 | −98 ± 76 | −192 ± 36 | −290 ± 84 |
| 150 | −160 ± 124 | −231 ± 40 | −391 ± 130 |
| 300 | −254 ± 189 | −281 ± 36 | −535 ± 193 |

Between 150 and 300 K the slope is (−535 − (−391))/150 = −0.960 meV/K. The patterns' own slopes in the supercell are −0.519, −0.757 and −0.601 meV/K, with a standard error of 0.070. The errors from the levels, the size and the amplitudes change between those temperatures by 0.392, 0.181 and 0.111 meV/K, and all four in quadrature give ±0.451 meV/K.

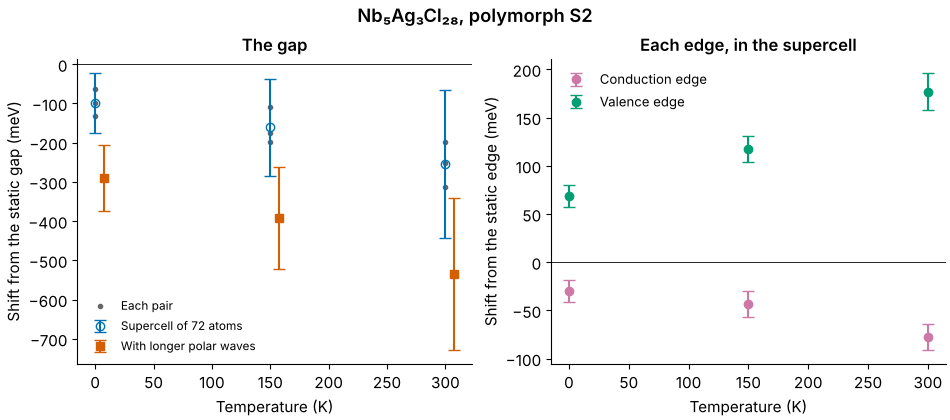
The gap's shift from its value with the atoms at rest, with its error bars (left), and each edge's shift in the main supercell, with its standard error (right). Points of one temperature are set a little apart.

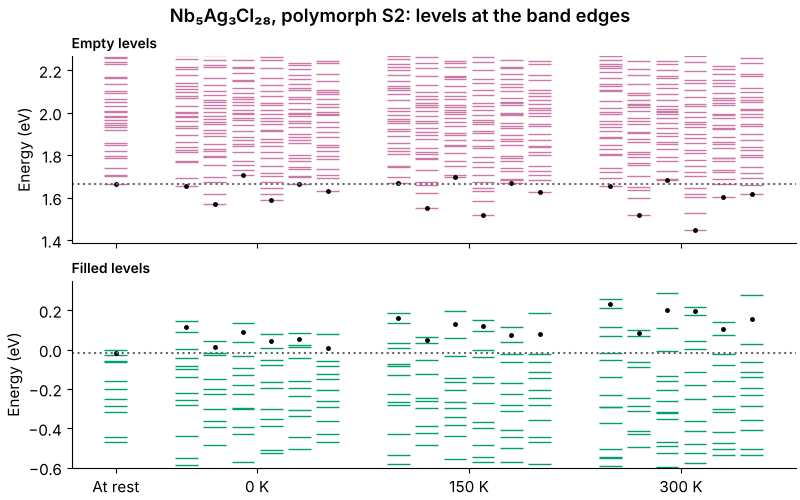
The levels at each band edge's wave vector in the main supercell, at rest and in each displaced arrangement that is used, measured from the highest filled level at rest. Black dots are the means that stand for the edges, and the dotted lines are those at rest.

### Limits

No bar covers the functional's error in the coupling. Self-trapping and spin–orbit coupling are left out. Each edge is followed at one wave vector, and another may pass it.

The valence edge lies among many close levels, so its outermost ones pick out whichever sites the displacements favour. Reversal doesn't cancel that, and it grows with the supercell. Its wider group moves by +15, +22 and +40 meV, which that edge's standard errors don't cover, and the error from the choice of levels is one-sided, towards a smaller shift.

The conduction edge lies among many close levels, so its outermost ones pick out whichever sites the displacements favour. Reversal doesn't cancel that, and it grows with the supercell. Its wider group moves by −13, −23 and −40 meV, which that edge's standard errors don't cover, and the error from the choice of levels is one-sided, towards a smaller shift.

The phonons are those of the potential's own structure, whose atoms lie up to 0.30 Å from DFT's.

Fröhlich's coupling constant is 6.2 for holes and 6.6 for electrons, from the masses at the very edges and summed over all polar phonons (thermally averaged masses and one effective phonon, as used for mobility, give other values). The longer polar waves are taken only to lowest order, which no bar covers.

The longer polar waves' part is for a free electron and a free hole, and would be smaller for a bound pair. Its bar is from halving and doubling the masses.

Thermal expansion is left out.

Harmonic motion would pass 25 pm at 600 K, so no harmonic displacements were made above 300 K.

### Wall time and hardware

Phonons by finite displacements in PET-MAD, supercells of 72 and 36 atoms: 209 s of wall time on 16 virtual x86-64 CPUs (Intel(R) Xeon(R) Processor), loading included

## NMR shieldings of Nb5Ag3Cl28, polymorph S2

A magnetic field drives currents in the electrons, whose own field at a nucleus is −σB. The shielding tensor σ has principal values σ₁₁ ≤ σ₂₂ ≤ σ₃₃. Their mean is the isotropic shielding, which places a line under fast spinning. The span σ₃₃ − σ₁₁ and the skew, 3(mean − σ₂₂)/span, give the shape of a powder's line at rest. A spectrum shows shifts and not shieldings, δ = σ(reference) − σ, so each reference here is calculated too.

VASP finds the currents by linear response with gauge-including projectors (GIPAW), at a cutoff of 600 eV and with scalar relativity. It has that response neither for hybrids nor with the kinetic-energy density, so the functional is r²SCAN-L, the form of r²SCAN that takes the density's Laplacian in its place, on the structures as r²SCAN+rVV10 relaxed them. Its gaps are too narrow, which tends to stretch the differences between sites. The k-meshes are moved off Γ, which makes them converge faster, and each crystal is run on two. Their difference is the error bar, which leaves out the functional's error, vibrations and spin–orbit coupling.

VASP lists each atom's tensor without and with the field of the sample's own magnetisation. The first is used here, and that field is added for a sphere from the valence electrons' susceptibility, since spherical cores add nothing to another nucleus's isotropic shielding. VASP has two approximations to that susceptibility, and this is the one called vGv, whereas its own second column takes pGv. The tensors are then averaged over the crystal's symmetry, of which VASP may use only a part.

Polymorph S2 has the space group P1 and 36 atoms in its cell.

For reference, NbCl5 and AgCl are relaxed in the same way and put through the same calculation. They made up the lowest mixture of competing phases at 0 K in the learned potential of the structure search. DFT may favour another mixture, so a sample that split could hold other phases, with other spectra.

### Nb5Ag3Cl28, polymorph S2

Within 0.02 Å its space group is P1, and its cell of 36 atoms has these vectors in Å, which fix x, y and z: a₁ = (6.3160, 0.0000, 0.0000); a₂ = (-3.0389, -10.7970, 0.0000); a₃ = (-0.0187, -0.0520, -13.4722). Each atom's number in VASP's tables for this cell (a supercell has its own), its site and its fractional coordinates are:

```
  1 Cl1   0.50796 0.80255 0.70713
  2 Cl2   0.87363 0.09475 0.32333
  3 Cl3   0.31210 0.93660 0.39157
  4 Cl4   0.67438 0.06111 0.57588
  5 Cl5   0.72247 0.07800 0.07302
  6 Cl6   0.24666 0.91341 0.90941
  7 Cl7   0.27138 0.24136 0.49763
  8 Cl8   0.87547 0.36885 0.42452
  9 Cl9   0.77836 0.35877 0.92058
 10 Cl10  0.41038 0.25354 0.74676
 11 Cl11  0.15475 0.95505 0.62536
 12 Cl12  0.16317 0.67714 0.53399
 13 Cl13  0.12287 0.62557 0.04331
 14 Cl14  0.52728 0.76997 0.21706
 15 Cl15  0.26578 0.18331 0.01205
 16 Cl16  0.89964 0.07317 0.83790
 17 Cl17  0.72331 0.80628 0.96555
 18 Cl18  0.09518 0.92750 0.14699
 19 Cl19  0.69860 0.79583 0.46875
 20 Cl20  0.98875 0.61996 0.79065
 21 Cl21  0.51614 0.49797 0.10968
 22 Cl22  0.99862 0.63823 0.28184
 23 Cl23  0.39819 0.23142 0.25853
 24 Cl24  0.01181 0.36633 0.18809
 25 Cl25  0.45822 0.53192 0.84605
 26 Cl26  0.95073 0.34679 0.68444
 27 Cl27  0.60614 0.51349 0.61091
 28 Cl28  0.38466 0.50149 0.34955
 29 Nb1   0.70596 0.43815 0.75695
 30 Nb2   0.12381 0.27771 0.35180
 31 Nb3   0.27141 0.58819 0.19091
 32 Nb4   0.97721 0.99419 0.00162
 33 Nb5   0.42356 0.86633 0.53691
 34 Ag1   0.17789 0.37305 0.94322
 35 Ag2   0.90747 0.82938 0.76034
 36 Ag3   0.50068 0.04500 0.77196
```

| Site | Atoms in the cell | Neighbours (within 1.2 times either atom's nearest, as they are or scaled by covalent radii, with no atom but hydrogen between; a cation among anions lists only those) |
| --- | --- | --- |
| Cl1 | 1 | 1 Nb at 2.50 Å; 2 Ag at 2.56–2.87 Å |
| Cl2 | 1 | 1 Nb at 2.26 Å |
| Cl3 | 1 | 1 Nb at 2.29 Å |
| Cl4 | 1 | 1 Nb at 2.39 Å; 1 Ag at 2.85 Å |
| Cl5 | 1 | 1 Nb at 2.29 Å |
| Cl6 | 1 | 1 Nb at 2.47 Å; 2 Ag at 2.62–2.90 Å |
| Cl7 | 1 | 1 Nb at 2.26 Å |
| Cl8 | 1 | 1 Nb at 2.31 Å |
| Cl9 | 1 | 1 Nb at 2.46 Å; 1 Ag at 2.50 Å |
| Cl10 | 1 | 1 Nb at 2.39 Å; 1 Ag at 2.57 Å |
| Cl11 | 1 | 1 Nb at 2.49 Å; 1 Ag at 2.55 Å; 1 Ag at 2.92 Å |
| Cl12 | 1 | 1 Nb at 2.31 Å |
| Cl13 | 1 | 1 Nb at 2.28 Å |
| Cl14 | 1 | 1 Nb at 2.26 Å |
| Cl15 | 1 | 1 Nb at 2.40 Å; 1 Ag at 2.51 Å |
| Cl16 | 1 | 1 Nb at 2.47 Å; 2 Ag at 2.61–2.94 Å |
| Cl17 | 1 | 1 Nb at 2.33 Å; 1 Ag at 2.98 Å |
| Cl18 | 1 | 1 Nb at 2.29 Å |
| Cl19 | 1 | 1 Nb at 2.29 Å |
| Cl20 | 1 | 1 Nb at 2.36 Å; 1 Ag at 2.57 Å |
| Cl21 | 1 | 1 Nb at 2.34 Å |
| Cl22 | 1 | 1 Nb at 2.31 Å |
| Cl23 | 1 | 1 Nb at 2.31 Å |
| Cl24 | 1 | 2 Nb at 2.58–2.59 Å |
| Cl25 | 1 | 1 Nb at 2.43 Å; 1 Ag at 2.51 Å |
| Cl26 | 1 | 1 Nb at 2.29 Å |
| Cl27 | 1 | 1 Nb at 2.29 Å |
| Cl28 | 1 | 2 Nb at 2.53–2.60 Å |
| Nb1 | 1 | 6 Cl at 2.29–2.46 Å |
| Nb2 | 1 | 6 Cl at 2.26–2.60 Å |
| Nb3 | 1 | 6 Cl at 2.26–2.58 Å |
| Nb4 | 1 | 6 Cl at 2.29–2.47 Å |
| Nb5 | 1 | 6 Cl at 2.29–2.50 Å |
| Ag1 | 1 | 3 Cl at 2.50–2.51 Å |
| Ag2 | 1 | 6 Cl at 2.55–2.98 Å |
| Ag3 | 1 | 6 Cl at 2.57–2.92 Å |

The main mesh makes the crystal repeat after at least 13.5 Å, with 6 k-points. On it r²SCAN-L's least direct gap is 1.58 eV. VASP's susceptibility, in 10⁻⁶ cm³ per mole of cells, and its tensors, in ppm, are:

```
Approximate magnetic susceptibility, vGv (10^-6 cm^3/mole)
     1       -339.111175          6.071829          0.634198
     2          5.698393       -342.624610         -9.072843
     3          1.116447         -9.189342       -335.273526

CSA tensor (J. Mason, Solid State Nucl. Magn. Reson. 2, 285 (1993))
  for chemical shielding  (including the isotropic core contribution)
  BDIR labels direction of applied magnetic field (i.e. B0)
  For BDIR==1, B0 along x-axis, etc.
  Induced field listed along cartesian directions for each BDIR
 ------------------------------------------------------------------------------------------
                 EXCLUDING G=0 CONTRIBUTION              INCLUDING G=0 CONTRIBUTION
 ------------------------------------------------------------------------------------------
  ion  BDIR            X           Y           Z                X           Y           Z
          (   iso_shield        span        skew ) (   iso_shield        span        skew )
 ------------------------------------------------------------------------------------------
    1     1     554.1903     50.2650     28.0459         561.7408     50.1554     28.0585
          2      64.3361    505.5370     19.3611          64.2608    513.1479     19.4834
          3       3.0576    -28.8366    698.2016           3.0572    -28.7108    705.6835
          (     585.9763    232.9416     -0.0663 ) (     593.5241    232.7396     -0.0654 )
    2     1    -204.3022   -356.6817   -154.5013        -196.7517   -356.7913   -154.4887
          2    -355.8788    377.8917     33.8175        -355.9541    385.5025     33.9398
          3    -154.6544     28.5861   -180.2524        -154.6548     28.7119   -172.7705
          (      -2.2210    996.7595      0.3796 ) (       5.3268    996.9224      0.3799 )
    3     1     -48.4518    124.5139   -250.6856         -40.9013    124.4043   -250.6731
          2     146.0377      1.2774   -242.2767         145.9625      8.8882   -242.1544
          3    -262.8287   -202.6412    372.9987        -262.8291   -202.5154    380.4806
          (     108.6081    784.5950      0.8003 ) (     116.1559    784.4102      0.8001 )
    4     1     230.9123   -105.7076    -79.0172         238.4628   -105.8172    -79.0047
          2    -106.5540    496.9554    126.9933        -106.6293    504.5663    127.1155
          3     -85.5969     33.4452    202.5407         -85.5974     33.5710    210.0226
          (     310.1361    430.9746      0.5341 ) (     317.6839    431.1671      0.5348 )
    5     1     379.6166    242.6329    241.9615         387.1672    242.5233    241.9740
          2     207.6757    -74.0890    126.2344         207.6004    -66.4781    126.3566
          3     235.3397    135.4855    -39.0407         235.3392    135.6112    -31.5588
          (      88.8290    778.6156      0.8551 ) (      96.3767    778.6857      0.8546 )
    6     1     507.8392     78.1717     55.8552         515.3898     78.0620     55.8677
          2     107.1423    495.7250     58.9209         107.0670    503.3358     59.0431
          3      93.3269     52.2406    532.3158          93.3264     52.3664    539.7977
          (     511.9600    253.6176      0.5299 ) (     519.5077    253.4953      0.5321 )
    7     1    -229.4245    -28.5571   -388.3463        -221.8740    -28.6667   -388.3338
          2     -25.8251   -144.1893   -175.4747         -25.9004   -136.5784   -175.3525
          3    -396.9978   -171.0557    281.7162        -396.9982   -170.9299    289.1980
          (     -30.6325   1002.6881      0.3203 ) (     -23.0848   1002.5866      0.3199 )
    8     1     330.2080    256.4012    188.3652         337.7586    256.2916    188.3777
          2     136.7309     52.9266     54.7628         136.6556     60.5375     54.8850
          3     257.8840    161.1226     74.7672         257.8835    161.2484     82.2491
          (     152.6340    615.7261      0.9591 ) (     160.1817    615.6352      0.9596 )
    9     1     399.4426     20.8967    -64.3719         406.9931     20.7870    -64.3594
          2      19.4985    569.1894    -28.1043          19.4232    576.8003    -27.9820
          3     -50.0979    -50.0638    701.4163         -50.0983    -49.9380    708.8982
          (     556.6828    335.3977     -0.0172 ) (     564.2305    335.2569     -0.0182 )
   10     1     390.4900   -208.6107      7.5234         398.0405   -208.7203      7.5360
          2    -210.3050    528.7051     18.2744        -210.3803    536.3159     18.3966
          3      -5.1218     57.3297    286.9694          -5.1222     57.4555    294.4513
          (     402.0548    453.0216      0.7134 ) (     409.6026    453.2867      0.7132 )
   11     1     544.5702     67.0102     18.9879         552.1208     66.9006     19.0004
          2     116.3118    535.4947     61.7123         116.2366    543.1055     61.8346
          3      44.5227     71.8279    584.0005          44.5223     71.9536    591.4823
          (     554.6884    239.7326      0.1859 ) (     562.2362    239.6853      0.1873 )
   12     1      53.0378   -283.0316     75.0244          60.5883   -283.1412     75.0369
          2    -280.5325    406.4251    -27.9440        -280.6078    414.0360    -27.8218
          3      -0.7332     84.1980    -66.0767          -0.7336     84.3238    -58.5948
          (     131.1287    696.5445      0.7150 ) (     138.6765    696.7983      0.7147 )
   13     1    -149.2954    -47.1869   -345.1144        -141.7448    -47.2965   -345.1019
          2     -45.0885    -40.1683   -170.1327         -45.1638    -32.5574   -170.0105
          3    -351.7451   -145.4264    284.7729        -351.7455   -145.3006    292.2548
          (      31.7697    887.8935      0.1880 ) (      39.3175    887.7898      0.1876 )
   14     1    -205.1237   -354.1051   -154.2816        -197.5731   -354.2148   -154.2690
          2    -377.0650    371.5034     29.7410        -377.1403    379.1142     29.8632
          3    -133.5493    -14.8793   -208.5527        -133.5497    -14.7535   -201.0708
          (     -14.0577   1005.0670      0.3986 ) (      -6.5099   1005.2222      0.3989 )
   15     1     388.7616   -210.0015     60.6239         396.3122   -210.1111     60.6365
          2    -205.6387    551.9655     63.5465        -205.7140    559.5764     63.6687
          3      20.2172    100.7551    374.7172          20.2168    100.8809    382.1991
          (     438.4814    492.1312      0.1904 ) (     446.0292    492.4127      0.1905 )
   16     1     453.4787      9.3277    -33.7631         461.0293      9.2181    -33.7506
          2       5.3135    501.8736     -7.0783           5.2382    509.4845     -6.9561
          3     -41.6414    -60.5390    664.1725         -41.6418    -60.4132    671.6544
          (     539.8416    230.6232      0.5818 ) (     547.3894    230.5030      0.5808 )
   17     1      96.7212   -186.7577    -92.8877         104.2718   -186.8673    -92.8751
          2    -160.6964    415.2426    104.7889        -160.7717    422.8535    104.9112
          3     -91.0282     68.3935     31.2263         -91.0287     68.5193     38.7081
          (     181.0634    556.5079      0.6503 ) (     188.6111    556.6927      0.6508 )
   18     1     -78.2885     98.7467   -238.9190         -70.7380     98.6371   -238.9064
          2     156.5871    -16.1054   -264.9618         156.5118     -8.4945   -264.8395
          3    -284.5751   -183.1323    325.9997        -284.5755   -183.0065    333.4816
          (      77.2019    777.5710      0.7875 ) (      84.7497    777.4099      0.7871 )
   19     1     430.7852    217.9107    220.6287         438.3357    217.8011    220.6412
          2     230.5586   -138.2836    107.3987         230.4833   -130.6728    107.5209
          3     187.0117     85.6894      4.6540         187.0113     85.8152     12.1359
          (      99.0519    813.7971      0.6487 ) (     106.5996    813.7096      0.6489 )
   20     1     350.7824   -260.1896    -56.3126         358.3330   -260.2992    -56.3001
          2    -226.0761    492.9321     88.3040        -226.1514    500.5429     88.4263
          3     -51.7196     81.0846    287.9964         -51.7200     81.2104    295.4783
          (     377.2370    531.5751      0.6380 ) (     384.7847    531.8147      0.6382 )
   21     1     317.6125    220.9409    196.5842         325.1631    220.8313    196.5968
          2     149.2059    137.0602     39.2666         149.1306    144.6711     39.3888
          3     190.7255    112.4149    173.5416         190.7251    112.5407    181.0235
          (     209.4048    544.4021      0.7122 ) (     216.9525    544.2430      0.7132 )
   22     1     351.3197     91.4049    282.9728         358.8703     91.2953    282.9854
          2     198.7260    -50.4685    117.5359         198.6507    -42.8577    117.6581
          3     274.3659     39.9820     92.6871         274.3654     40.1078    100.1690
          (     131.1794    674.4323      0.9282 ) (     138.7272    674.2470      0.9292 )
   23     1     371.1238     61.2409    296.9127         378.6744     61.1313    296.9252
          2     190.1468      5.3981    135.8797         190.0715     13.0090    136.0019
          3     245.9532     25.6343    131.6152         245.9528     25.7601    139.0971
          (     169.3790    631.8382      0.9606 ) (     176.9268    631.8545      0.9604 )
   24     1     671.0632     10.7448     28.6498         678.6138     10.6352     28.6623
          2       7.2102    578.1697     53.5507           7.1349    585.7805     53.6730
          3      24.5184     52.3696    630.1913          24.5179     52.4954    637.6732
          (     626.4747    150.0432     -0.2648 ) (     634.0225    150.1310     -0.2667 )
   25     1     538.8749     83.4328     93.5391         546.4255     83.3232     93.5517
          2     110.2251    452.9519    120.7729         110.1498    460.5627    120.8951
          3      89.3345    115.6737    471.8009          89.3340    115.7995    479.2828
          (     487.8759    351.4524      0.5283 ) (     495.4237    351.5657      0.5274 )
   26     1     285.5357    196.1459    218.8400         293.0863    196.0363    218.8525
          2     199.4997     19.2657    113.9885         199.4244     26.8766    114.1108
          3     232.4631    120.1572    -48.3592         232.4626    120.2830    -40.8773
          (      85.4807    671.9236      0.7655 ) (      93.0285    672.0165      0.7649 )
   27     1     -68.8938     44.8840   -226.8030         -61.3432     44.7744   -226.7904
          2      51.3323    -37.1281   -211.7427          51.2570    -29.5172   -211.6204
          3    -254.6922   -211.2374    316.2973        -254.6926   -211.1116    323.7792
          (      70.0918    721.4077      0.6894 ) (      77.6396    721.2671      0.6889 )
   28     1     630.3825     83.8128     -0.4830         637.9331     83.7032     -0.4704
          2      46.8330    517.5293     43.0850          46.7577    525.1402     43.2072
          3      15.1358      3.5586    635.5297          15.1354      3.6844    643.0116
          (     594.4805    183.3767     -0.5685 ) (     602.0283    183.2746     -0.5675 )
   29     1    -756.6981    139.4627    -44.9906        -749.1475    139.3531    -44.9781
          2      14.0917   -865.9599     -0.9056          14.0164   -858.3491     -0.7834
          3     -11.5651    -12.2597   -750.4141         -11.5655    -12.1340   -742.9322
          (    -791.0240    204.9063     -0.3636 ) (    -783.4763    204.6785     -0.3639 )
   30     1    -565.7649     47.4184     67.5072        -558.2143     47.3088     67.5197
          2      43.1032   -794.8430    133.7189          43.0279   -787.2322    133.8411
          3      64.0010    132.1113   -706.4097          64.0005    132.2371   -698.9278
          (    -689.0059    385.4496     -0.1398 ) (    -681.4581    385.5391     -0.1407 )
   31     1    -610.2597      5.0521     90.8381        -602.7092      4.9425     90.8507
          2       0.0261   -758.6308    108.4863          -0.0492   -751.0199    108.6086
          3      90.9035    118.2306   -744.7799          90.9031    118.3564   -737.2980
          (    -704.5568    332.1166     -0.1668 ) (    -697.0090    332.2594     -0.1682 )
   32     1    -706.3672     83.7212    -57.6485        -698.8167     83.6116    -57.6360
          2     -13.9883   -693.9804     28.2506         -14.0636   -686.3695     28.3729
          3      13.8076      5.6414   -769.9905          13.8072      5.7672   -762.5086
          (    -723.4460    120.6414     -0.0807 ) (    -715.8983    120.6711     -0.0842 )
   33     1    -677.3564     -2.3589    -49.5309        -669.8059     -2.4685    -49.5184
          2     -59.5418   -630.5368    -14.3168         -59.6171   -622.9260    -14.1945
          3     -11.7333     -2.5487   -811.2602         -11.7338     -2.4229   -803.7783
          (    -706.3845    204.1974     -0.3130 ) (    -698.8367    204.3729     -0.3114 )
   34     1    3485.9478   -118.8042     27.1011        3493.4984   -118.9138     27.1136
          2      95.7272   3268.5363   -311.7290          95.6519   3276.1472   -311.6068
          3     -74.2534   -319.8118   3012.3748         -74.2539   -319.6861   3019.8567
          (    3255.6196    689.9532     -0.9734 ) (    3263.1674    689.7906     -0.9736 )
   35     1    3264.5272    -88.3977     94.0933        3272.0778    -88.5073     94.1058
          2     110.2237   3197.7864   -186.1651         110.1484   3205.3973   -186.0428
          3     -28.8407   -163.2646   3103.9461         -28.8411   -163.1388   3111.4280
          (    3188.7533    367.2570     -0.6325 ) (    3196.3010    367.0671     -0.6326 )
   36     1    3246.0104    -39.2974      1.4916        3253.5609    -39.4070      1.5042
          2     175.5704   3224.6468    -61.1431         175.4951   3232.2576    -61.0208
          3     -62.7077    -70.0359   3206.8057         -62.7082    -69.9101   3214.2876
          (    3225.8209    196.1399      0.4499 ) (    3233.3687    195.8438      0.4510 )
```

The susceptibility's mean is -339.0. For a cell of 918.7 Å³ that is -0.613×10⁻⁶ by volume, so the sample's own field adds −(8π/3) × (-0.613) = 5.13 ppm. Atom 1's tensor without that term has the diagonal 554.19, 505.54, 698.20, whose mean is 585.98. With the term, and averaged over like atoms, Cl1 has 591.11 ppm. Like atoms differ by at most 0.00 ppm before they are averaged.

| Site | σ₁₁ | σ₂₂ | σ₃₃ | Isotropic |
| --- | --- | --- | --- | --- |
| Cl1 | 472.2 | 596.2 | 704.9 | 591.1 |
| Cl2 | -432.4 | -123.3 | 564.5 | 2.9 |
| Cl3 | -173.9 | -95.5 | 610.6 | 113.7 |
| Cl4 | 138.1 | 238.4 | 569.3 | 315.3 |
| Cl5 | -184.5 | -127.8 | 594.2 | 94.0 |
| Cl6 | 412.8 | 472.1 | 666.3 | 517.1 |
| Cl7 | -473.3 | -132.4 | 529.3 | -25.5 |
| Cl8 | -51.6 | -39.2 | 564.0 | 157.8 |
| Cl9 | 393.2 | 563.9 | 728.4 | 561.8 |
| Cl10 | 234.4 | 299.4 | 687.7 | 407.2 |
| Cl11 | 447.4 | 544.9 | 687.1 | 559.8 |
| Cl12 | -129.1 | -29.7 | 567.7 | 136.3 |
| Cl13 | -379.2 | -18.6 | 508.6 | 36.9 |
| Cl14 | -444.7 | -142.6 | 560.5 | -8.9 |
| Cl15 | 213.0 | 412.3 | 705.5 | 443.6 |
| Cl16 | 452.0 | 500.4 | 682.5 | 545.0 |
| Cl17 | -31.8 | 65.4 | 524.9 | 186.2 |
| Cl18 | -204.4 | -121.6 | 573.0 | 82.3 |
| Cl19 | -214.7 | -71.8 | 599.0 | 104.2 |
| Cl20 | 173.0 | 269.2 | 704.9 | 382.4 |
| Cl21 | 7.1 | 85.1 | 551.3 | 214.5 |
| Cl22 | -96.4 | -72.5 | 577.8 | 136.3 |
| Cl23 | -40.3 | -27.8 | 591.6 | 174.5 |
| Cl24 | 549.9 | 645.0 | 700.0 | 631.6 |
| Cl25 | 348.1 | 431.2 | 699.7 | 493.0 |
| Cl26 | -159.7 | -80.7 | 512.3 | 90.6 |
| Cl27 | -202.6 | -90.4 | 518.7 | 75.2 |
| Cl28 | 490.6 | 634.3 | 673.9 | 599.6 |
| Nb1 | -900.7 | -761.1 | -696.0 | -785.9 |
| Nb2 | -885.7 | -665.8 | -500.1 | -683.9 |
| Nb3 | -874.9 | -680.8 | -542.6 | -699.4 |
| Nb4 | -780.4 | -714.9 | -659.7 | -718.3 |
| Nb5 | -814.0 | -680.0 | -609.7 | -701.3 |
| Ag1 | 2803.9 | 3484.6 | 3493.7 | 3260.8 |
| Ag2 | 2971.7 | 3271.3 | 3338.7 | 3193.9 |
| Ag3 | 3147.8 | 3201.5 | 3343.6 | 3231.0 |

The coarser mesh makes the crystal repeat after at least 11.2 Å, with 2 k-points. On it r²SCAN-L's least direct gap is 1.57 eV. VASP's susceptibility, in 10⁻⁶ cm³ per mole of cells, and its tensors, in ppm, are:

```
Approximate magnetic susceptibility, vGv (10^-6 cm^3/mole)
     1       -349.323863          6.186005         -6.104225
     2          6.705558       -311.030570        -19.544815
     3         -5.596157        -19.482019       -322.893645

CSA tensor (J. Mason, Solid State Nucl. Magn. Reson. 2, 285 (1993))
  for chemical shielding  (including the isotropic core contribution)
  BDIR labels direction of applied magnetic field (i.e. B0)
  For BDIR==1, B0 along x-axis, etc.
  Induced field listed along cartesian directions for each BDIR
 ------------------------------------------------------------------------------------------
                 EXCLUDING G=0 CONTRIBUTION              INCLUDING G=0 CONTRIBUTION
 ------------------------------------------------------------------------------------------
  ion  BDIR            X           Y           Z                X           Y           Z
          (   iso_shield        span        skew ) (   iso_shield        span        skew )
 ------------------------------------------------------------------------------------------
    1     1     560.9824     90.6938     24.2132         568.6937     90.5776     24.3187
          2      57.8241    515.8200     80.7578          57.7289    522.8742     80.9812
          3       4.0941     -6.8960    744.7808           4.1723     -6.6847    752.0715
          (     607.1944    295.1981     -0.0088 ) (     614.5465    295.2344     -0.0083 )
    2     1    -229.1479   -348.4049   -153.5124        -221.4365   -348.5211   -153.4069
          2    -354.4143    378.3165     43.1495        -354.5095    385.3708     43.3730
          3    -172.0524     55.1609   -185.8558        -171.9743     55.3722   -178.5651
          (     -12.2291   1010.1911      0.3779 ) (      -4.8769   1009.8685      0.3787 )
    3     1      -3.5026    111.2913   -234.4347           4.2088    111.1751   -234.3292
          2     143.9876    -20.2236   -250.1710         143.8923    -13.1693   -249.9475
          3    -259.0523   -226.5747    405.1047        -258.9742   -226.3633    412.3955
          (     127.1262    772.9479      0.9256 ) (     134.4783    772.6170      0.9253 )
    4     1     257.6453    -92.7751    -96.5737         265.3566    -92.8914    -96.4681
          2    -105.1230    530.1663    138.9138        -105.2182    537.2206    139.1372
          3    -120.5128     98.8397    195.7426        -120.4347     99.0510    203.0334
          (     327.8514    505.0360      0.4113 ) (     335.2035    504.9008      0.4119 )
    5     1     338.3524    229.9504    252.3239         346.0637    229.8342    252.4294
          2     213.6080    -83.2740    136.1969         213.5127    -76.2197    136.4204
          3     222.1821    141.4058    -48.6053         222.2602    141.6171    -41.3145
          (      68.8244    763.0732      0.8365 ) (      76.1765    763.7340      0.8352 )
    6     1     479.0504     29.7090     95.9003         486.7618     29.5928     96.0059
          2     106.1370    511.9753     47.4163         106.0417    519.0295     47.6397
          3     163.2103      5.9133    567.8441         163.2885      6.1246    575.1348
          (     519.6232    309.1401      0.1707 ) (     526.9754    309.1031      0.1750 )
    7     1    -223.5579    -27.0282   -382.9837        -215.8466    -27.1445   -382.8781
          2     -29.4964   -135.0157   -162.0625         -29.5917   -127.9614   -161.8391
          3    -397.9234   -179.6461    300.6762        -397.8453   -179.4347    307.9669
          (     -19.2992   1004.6016      0.3250 ) (     -11.9470   1004.1669      0.3256 )
    8     1     326.2069    262.4424    187.1476         333.9183    262.3262    187.2532
          2     122.5711     43.0187     50.7146         122.4759     50.0730     50.9380
          3     246.3006    176.6925     80.6602         246.3787    176.9039     87.9510
          (     149.9620    606.4706      0.9669 ) (     157.3141    606.9922      0.9659 )
    9     1     413.6292      7.3055     26.0291         421.3406      7.1893     26.1346
          2      10.0361    586.6124    -12.8089           9.9409    593.6666    -12.5855
          3     -37.1910    -57.5459    807.3847         -37.1129    -57.3345    814.6754
          (     602.5421    399.8137      0.1579 ) (     609.8942    399.3079      0.1599 )
   10     1     408.3283   -192.5275     24.5240         416.0397   -192.6437     24.6296
          2    -246.1524    551.5802      1.1742        -246.2476    558.6345      1.3976
          3      36.1931     77.7072    308.3989          36.2712     77.9185    315.6897
          (     422.7691    488.6430      0.5415 ) (     430.1213    488.8512      0.5404 )
   11     1     540.2330     29.9244     40.3686         547.9443     29.8082     40.4741
          2     119.3037    571.0123     36.2337         119.2084    578.0666     36.4571
          3     110.2015     30.0661    655.0623         110.2797     30.2774    662.3530
          (     588.7692    250.8116      0.1636 ) (     596.1213    250.7122      0.1688 )
   12     1      82.1637   -290.1364     64.6911          89.8750   -290.2526     64.7966
          2    -301.2891    435.6619    -25.3884        -301.3844    442.7162    -25.1650
          3      31.7126     93.8301    -86.3656          31.7907     94.0414    -79.0748
          (     143.8200    748.2908      0.6856 ) (     151.1721    748.4141      0.6847 )
   13     1    -134.8299    -41.5547   -342.5694        -127.1186    -41.6709   -342.4639
          2     -52.2971    -39.0944   -154.2937         -52.3923    -32.0401   -154.0703
          3    -351.0412   -150.4072    301.2745        -350.9631   -150.1959    308.5652
          (      42.4501    883.8449      0.2120 ) (      49.8022    883.4242      0.2125 )
   14     1    -234.9925   -342.7407   -156.8527        -227.2812   -342.8569   -156.7472
          2    -377.7822    375.2111     39.7549        -377.8774    382.2654     39.9783
          3    -159.8553     10.9197   -220.9571        -159.7771     11.1311   -213.6663
          (     -26.9128   1026.9551      0.3872 ) (     -19.5607   1026.6273      0.3879 )
   15     1     409.0753   -215.5784     49.6775         416.7867   -215.6946     49.7830
          2    -224.3065    566.7782     49.7931        -224.4018    573.8325     50.0166
          3      42.7694    117.4684    367.2424          42.8475    117.6797    374.5332
          (     447.6987    519.5052      0.2218 ) (     455.0508    519.7187      0.2209 )
   16     1     459.5985     42.9156    -43.7375         467.3098     42.7994    -43.6319
          2       1.0503    497.9959     35.6045           0.9550    505.0502     35.8279
          3     -48.5980    -50.3971    704.3563         -48.5199    -50.1858    711.6470
          (     553.9835    269.8178      0.5442 ) (     561.3357    269.3740      0.5477 )
   17     1     101.5712   -171.2071    -95.7950         109.2825   -171.3233    -95.6894
          2    -164.5620    437.7106    111.2566        -164.6573    444.7649    111.4800
          3    -123.4916    101.0715     33.6444        -123.4134    101.2829     40.9351
          (     190.9754    593.8189      0.5873 ) (     198.3275    593.5982      0.5884 )
   18     1     -39.7303     79.1153   -206.2877         -32.0190     78.9991   -206.1822
          2     147.2334    -45.5632   -279.8909         147.1381    -38.5090   -279.6675
          3    -273.3097   -203.8732    366.2440        -273.2316   -203.6619    373.5348
          (      93.6502    747.6223      0.9810 ) (     101.0023    747.4301      0.9799 )
   19     1     385.2712    215.3566    237.0905         392.9825    215.2404    237.1960
          2     240.8325   -141.8054    113.2768         240.7373   -134.7511    113.5002
          3     182.1213     89.0548    -13.2357         182.1994     89.2661     -5.9449
          (      76.7434    793.6191      0.6799 ) (      84.0955    794.1285      0.6797 )
   20     1     337.8487   -241.0831    -46.6445         345.5600   -241.1993    -46.5390
          2    -247.1792    523.2944     92.5018        -247.2744    530.3486     92.7252
          3     -68.3465    127.8141    287.5139         -68.2684    128.0254    294.8047
          (     382.8856    559.5092      0.6838 ) (     390.2378    559.6265      0.6838 )
   21     1     323.9185    221.2630    202.3356         331.6298    221.1468    202.4412
          2     139.4323    137.6802     32.2290         139.3370    144.7345     32.4524
          3     218.6866    132.1051    197.1460         218.7648    132.3164    204.4368
          (     219.5816    561.2782      0.7272 ) (     226.9337    561.3338      0.7293 )
   22     1     339.8249     96.7823    288.7704         347.5362     96.6661    288.8760
          2     205.7549    -47.8439    143.7873         205.6596    -40.7896    144.0107
          3     249.4887     45.8146     94.7055         249.5668     46.0259    101.9962
          (     128.8955    665.0178      0.9345 ) (     136.2476    665.5202      0.9341 )
   23     1     337.9248     69.3767    302.0893         345.6362     69.2604    302.1948
          2     197.3602     12.0575    163.9067         197.2649     19.1118    164.1301
          3     231.4688     34.2899    133.8009         231.5469     34.5013    141.0917
          (     161.2611    622.8896      0.9453 ) (     168.6132    623.4076      0.9447 )
   24     1     692.0536     -0.0573     38.9277         699.7649     -0.1735     39.0332
          2       4.0728    603.0091     53.9700           3.9776    610.0634     54.1934
          3      27.2814     82.4341    660.8626          27.3596     82.6455    668.1533
          (     651.9751    173.4626     -0.3285 ) (     659.3272    174.1204     -0.3313 )
   25     1     491.6063     59.5094    118.0343         499.3177     59.3932    118.1399
          2     110.1095    462.9031    116.6271         110.0142    469.9574    116.8505
          3     133.7803    107.3434    468.1142         133.8584    107.5547    475.4050
          (     474.2079    350.3293      0.7087 ) (     481.5600    350.7812      0.7068 )
   26     1     226.9420    167.8833    232.6157         234.6533    167.7670    232.7212
          2     211.5680     33.2581    136.7409         211.4728     40.3124    136.9643
          3     276.1117    148.3103    -55.0303         276.1898    148.5217    -47.7395
          (      68.3899    706.5713      0.6393 ) (      75.7421    706.9313      0.6393 )
   27     1     -82.7061     21.5168   -170.6360         -74.9947     21.4005   -170.5305
          2      47.8581    -58.0671   -204.9464          47.7628    -51.0128   -204.7230
          3    -259.4064   -231.6902    349.0714        -259.3283   -231.4789    356.3622
          (      69.4328    724.6387      0.7191 ) (      76.7849    724.2239      0.7191 )
   28     1     649.8281     73.2821      5.6589         657.5395     73.1659      5.7644
          2      44.4726    536.8990     43.3747          44.3774    543.9533     43.5982
          3      17.8465     22.2584    667.7731          17.9246     22.4698    675.0639
          (     618.1668    189.2630     -0.5047 ) (     625.5189    189.6641     -0.5032 )
   29     1    -712.9501    189.4526      5.2283        -705.2388    189.3363      5.3338
          2       7.3325   -895.3941    -22.2851           7.2373   -888.3399    -22.0617
          3      28.4106     41.0325   -635.2791          28.4887     41.2439   -627.9883
          (    -747.8744    311.5860     -0.6680 ) (    -740.5223    311.8095     -0.6676 )
   30     1    -576.6203     54.3733     66.5011        -568.9090     54.2571     66.6066
          2      38.9144   -808.9259    136.5368          38.8191   -801.8716    136.7602
          3      75.8420    145.9618   -708.3407          75.9202    146.1731   -701.0500
          (    -697.9623    402.4937     -0.1399 ) (    -690.6102    403.1749     -0.1410 )
   31     1    -619.1186     12.6118     90.7896        -611.4072     12.4956     90.8951
          2       2.7718   -769.3963    103.7346           2.6765   -762.3420    103.9580
          3     109.8459    125.8089   -751.4632         109.9240    126.0202   -744.1725
          (    -713.3260    346.1721     -0.0857 ) (    -705.9739    346.8516     -0.0867 )
   32     1    -693.2252    135.7579    -45.5592        -685.5139    135.6417    -45.4537
          2     -14.8228   -717.3310     13.4191         -14.9181   -710.2768     13.6425
          3      43.8360     34.5737   -746.8084          43.9141     34.7850   -739.5177
          (    -719.1216    137.3375      0.3889 ) (    -711.7694    137.4858      0.3868 )
   33     1    -646.8026     43.3838    -42.8331        -639.0913     43.2676    -42.7275
          2     -58.4941   -662.0239    -24.1332         -58.5894   -654.9696    -23.9098
          3      24.2693     23.2319   -802.4518          24.3475     23.4432   -795.1611
          (    -703.7594    159.7660     -0.7273 ) (    -696.4073    160.1532     -0.7201 )
   34     1    3477.9330   -130.6880    -14.9684        3485.6443   -130.8042    -14.8629
          2      80.0320   3251.7151   -354.5688          79.9367   3258.7693   -354.3454
          3     -79.7114   -341.3777   3015.7418         -79.6332   -341.1664   3023.0326
          (    3248.4633    741.0852     -0.9358 ) (    3255.8154    740.5888     -0.9379 )
   35     1    3241.4583    -94.4313     57.9321        3249.1697    -94.5475     58.0376
          2     129.7687   3232.2661   -210.9806         129.6734   3239.3203   -210.7571
          3      17.4818   -186.2079   3172.8538          17.5599   -185.9965   3180.1445
          (    3215.5261    408.9397     -0.2324 ) (    3222.8782    408.4915     -0.2350 )
   36     1    3258.2343    -48.6250    -34.5194        3265.9456    -48.7412    -34.4139
          2     191.7400   3278.3572    -88.3325         191.6447   3285.4114    -88.1090
          3     -45.1217    -88.5884   3308.8662         -45.0436    -88.3771   3316.1570
          (    3281.8192    235.7430      0.5273 ) (    3289.1714    235.2887      0.5249 )
```

The susceptibility's mean is -327.7. For a cell of 918.7 Å³ that is -0.592×10⁻⁶ by volume, so the sample's own field adds −(8π/3) × (-0.592) = 4.96 ppm. Atom 1's tensor without that term has the diagonal 560.98, 515.82, 744.78, whose mean is 607.19. With the term, and averaged over like atoms, Cl1 has 612.16 ppm. Like atoms differ by at most 0.00 ppm before they are averaged.

| Site | σ₁₁ | σ₂₂ | σ₃₃ | Isotropic |
| --- | --- | --- | --- | --- |
| Cl1 | 464.1 | 613.0 | 759.4 | 612.2 |
| Cl2 | -448.5 | -134.8 | 561.5 | -7.3 |
| Cl3 | -135.1 | -106.2 | 637.5 | 132.1 |
| Cl4 | 115.0 | 263.4 | 620.0 | 332.8 |
| Cl5 | -201.8 | -138.8 | 562.0 | 73.8 |
| Cl6 | 379.1 | 506.5 | 688.2 | 524.6 |
| Cl7 | -461.9 | -123.3 | 542.2 | -14.3 |
| Cl8 | -50.9 | -40.5 | 556.2 | 154.9 |
| Cl9 | 418.5 | 586.3 | 817.8 | 607.5 |
| Cl10 | 227.3 | 339.7 | 716.2 | 427.7 |
| Cl11 | 475.4 | 579.6 | 726.2 | 593.7 |
| Cl12 | -140.1 | -22.0 | 608.4 | 148.8 |
| Cl13 | -363.0 | -15.1 | 520.4 | 47.4 |
| Cl14 | -468.9 | -154.8 | 557.8 | -22.0 |
| Cl15 | 211.9 | 414.4 | 731.7 | 452.7 |
| Cl16 | 448.8 | 509.8 | 718.2 | 558.9 |
| Cl17 | -42.7 | 79.5 | 551.0 | 195.9 |
| Cl18 | -153.0 | -145.5 | 594.3 | 98.6 |
| Cl19 | -225.4 | -98.2 | 568.7 | 81.7 |
| Cl20 | 171.8 | 260.3 | 731.5 | 387.8 |
| Cl21 | 12.1 | 88.0 | 573.5 | 224.5 |
| Cl22 | -95.3 | -73.4 | 570.2 | 133.9 |
| Cl23 | -47.4 | -30.0 | 576.1 | 166.2 |
| Cl24 | 560.2 | 676.2 | 734.4 | 656.9 |
| Cl25 | 345.0 | 396.5 | 695.9 | 479.2 |
| Cl26 | -204.8 | -77.3 | 502.2 | 73.4 |
| Cl27 | -200.9 | -99.2 | 523.3 | 74.4 |
| Cl28 | 512.4 | 654.9 | 702.1 | 623.1 |
| Nb1 | -933.5 | -673.6 | -621.7 | -742.9 |
| Nb2 | -904.1 | -674.0 | -500.9 | -693.0 |
| Nb3 | -886.9 | -698.3 | -539.9 | -708.4 |
| Nb4 | -774.1 | -731.9 | -636.5 | -714.2 |
| Nb5 | -798.1 | -660.3 | -638.0 | -698.8 |
| Ag1 | 2767.4 | 3484.9 | 3507.9 | 3253.4 |
| Ag2 | 3000.3 | 3252.5 | 3408.7 | 3220.5 |
| Ag3 | 3189.8 | 3245.6 | 3425.0 | 3286.8 |

| Site | Atoms | Isotropic shielding (ppm) | Span (ppm) | Skew |
| --- | --- | --- | --- | --- |
| Cl1 | 1 | 591.1 ± 21.0 | 232.8 ± 62.5 | -0.07 |
| Cl2 | 1 | 2.9 ± 10.2 | 996.9 ± 13.0 | +0.38 |
| Cl3 | 1 | 113.7 ± 18.3 | 784.4 ± 11.9 | +0.80 |
| Cl4 | 1 | 315.3 ± 17.5 | 431.2 ± 73.8 | +0.53 |
| Cl5 | 1 | 94.0 ± 20.2 | 778.7 ± 14.9 | +0.85 |
| Cl6 | 1 | 517.1 ± 7.5 | 253.5 ± 55.6 | +0.53 |
| Cl7 | 1 | -25.5 ± 11.2 | 1002.6 ± 1.5 | +0.32 |
| Cl8 | 1 | 157.8 ± 2.8 | 615.6 ± 8.6 | +0.96 |
| Cl9 | 1 | 561.8 ± 45.7 | 335.3 ± 64.0 | -0.02 |
| Cl10 | 1 | 407.2 ± 20.5 | 453.3 ± 35.6 | +0.71 |
| Cl11 | 1 | 559.8 ± 33.9 | 239.7 ± 11.0 | +0.19 |
| Cl12 | 1 | 136.3 ± 12.5 | 696.8 ± 51.7 | +0.71 |
| Cl13 | 1 | 36.9 ± 10.5 | 887.8 ± 4.4 | +0.19 |
| Cl14 | 1 | -8.9 ± 13.0 | 1005.2 ± 21.4 | +0.40 |
| Cl15 | 1 | 443.6 ± 9.0 | 492.4 ± 27.4 | +0.19 |
| Cl16 | 1 | 545.0 ± 14.0 | 230.5 ± 38.9 | +0.58 |
| Cl17 | 1 | 186.2 ± 9.7 | 556.7 ± 37.0 | +0.65 |
| Cl18 | 1 | 82.3 ± 16.3 | 777.4 ± 30.1 | +0.79 |
| Cl19 | 1 | 104.2 ± 22.5 | 813.7 ± 19.6 | +0.65 |
| Cl20 | 1 | 382.4 ± 5.5 | 531.8 ± 27.9 | +0.64 |
| Cl21 | 1 | 214.5 ± 10.0 | 544.2 ± 17.1 | +0.71 |
| Cl22 | 1 | 136.3 ± 2.5 | 674.2 ± 8.7 | +0.93 |
| Cl23 | 1 | 174.5 ± 8.3 | 631.8 ± 8.4 | +0.96 |
| Cl24 | 1 | 631.6 ± 25.3 | 150.1 ± 24.1 | -0.27 |
| Cl25 | 1 | 493.0 ± 13.8 | 351.6 ± 0.7 | +0.53 |
| Cl26 | 1 | 90.6 ± 17.3 | 672.0 ± 35.0 | +0.76 |
| Cl27 | 1 | 75.2 ± 0.8 | 721.3 ± 2.8 | +0.69 |
| Cl28 | 1 | 599.6 ± 23.5 | 183.3 ± 6.4 | -0.57 |
| Nb1 | 1 | -785.9 ± 43.0 | 204.7 ± 107.1 | -0.36 |
| Nb2 | 1 | -683.9 ± 9.1 | 385.5 ± 17.7 | -0.14 |
| Nb3 | 1 | -699.4 ± 8.9 | 332.3 ± 14.7 | -0.17 |
| Nb4 | 1 | -718.3 ± 4.2 | 120.7 ± 16.9 | -0.08 |
| Nb5 | 1 | -701.3 ± 2.5 | 204.4 ± 44.2 | -0.31 |
| Ag1 | 1 | 3260.8 ± 7.3 | 689.8 ± 50.7 | -0.97 |
| Ag2 | 1 | 3193.9 ± 26.6 | 367.0 ± 41.3 | -0.63 |
| Ag3 | 1 | 3231.0 ± 55.8 | 195.8 ± 39.4 | +0.45 |

### NbCl5, a competing phase

Within 0.02 Å its space group is C2/m, and its cell of 36 atoms has these vectors in Å, which fix x, y and z: a₁ = (-0.0523, 0.0000, 5.8012); a₂ = (9.1075, -8.8523, 0.0000); a₃ = (9.1075, 8.8523, 0.0000). Each atom's number in VASP's tables for this cell (a supercell has its own), its site and its fractional coordinates are:

```
  1 Cl1   0.74970 0.66246 0.46616
  2 Cl1   0.25030 0.53384 0.33754
  3 Cl1   0.25030 0.33754 0.53384
  4 Cl1   0.74970 0.46616 0.66246
  5 Cl2   0.22935 0.80323 0.41790
  6 Cl2   0.77065 0.58211 0.19677
  7 Cl3   0.25428 0.75085 0.13648
  8 Cl3   0.74572 0.86352 0.24915
  9 Cl3   0.74572 0.24915 0.86352
 10 Cl3   0.25428 0.13648 0.75085
 11 Cl4   0.72970 0.79972 0.99542
 12 Cl4   0.27030 0.00458 0.20028
 13 Cl4   0.27030 0.20028 0.00458
 14 Cl4   0.72970 0.99542 0.79972
 15 Cl5   0.27125 0.94736 0.94736
 16 Cl5   0.72875 0.05264 0.05264
 17 Cl6   0.75963 0.71920 0.71920
 18 Cl6   0.24037 0.28080 0.28080
 19 Cl7   0.74195 0.53050 0.91578
 20 Cl7   0.25805 0.08422 0.46950
 21 Cl7   0.25805 0.46950 0.08422
 22 Cl7   0.74195 0.91578 0.53050
 23 Cl8   0.22066 0.67148 0.86697
 24 Cl8   0.77934 0.13303 0.32852
 25 Cl8   0.77934 0.32852 0.13303
 26 Cl8   0.22066 0.86697 0.67148
 27 Cl9   0.21019 0.61394 0.61394
 28 Cl9   0.78981 0.38606 0.38606
 29 Cl2   0.22935 0.41790 0.80323
 30 Cl2   0.77065 0.19677 0.58210
 31 Nb1   0.98545 0.77827 0.55523
 32 Nb1   0.01455 0.44477 0.22173
 33 Nb1   0.01455 0.22173 0.44477
 34 Nb1   0.98545 0.55523 0.77827
 35 Nb2   0.50000 0.11144 0.88856
 36 Nb2   0.50000 0.88856 0.11144
```

| Site | Atoms in the cell | Neighbours (within 1.2 times either atom's nearest, as they are or scaled by covalent radii, with no atom but hydrogen between; a cation among anions lists only those) |
| --- | --- | --- |
| Cl1 | 4 | 1 Nb at 2.32 Å |
| Cl2 | 4 | 1 Nb at 2.27 Å |
| Cl3 | 4 | 1 Nb at 2.27 Å |
| Cl4 | 4 | 1 Nb at 2.32 Å |
| Cl5 | 2 | 2 Nb at 2.56 Å |
| Cl6 | 2 | 2 Nb at 2.56 Å |
| Cl7 | 4 | 1 Nb at 2.27 Å |
| Cl8 | 4 | 1 Nb at 2.32 Å |
| Cl9 | 2 | 2 Nb at 2.56 Å |
| Nb1 | 4 | 6 Cl at 2.27–2.56 Å |
| Nb2 | 2 | 6 Cl at 2.27–2.56 Å |

The main mesh makes the crystal repeat after at least 18.2 Å, with 16 k-points. On it r²SCAN-L's least direct gap is 2.34 eV. VASP's susceptibility, in 10⁻⁶ cm³ per mole of cells, and its tensors, in ppm, are:

```
Approximate magnetic susceptibility, vGv (10^-6 cm^3/mole)
     1       -312.418130         -0.000000          1.701553
     2         -0.000000       -298.001703          0.000000
     3          2.147599          0.000000       -311.526265

CSA tensor (J. Mason, Solid State Nucl. Magn. Reson. 2, 285 (1993))
  for chemical shielding  (including the isotropic core contribution)
  BDIR labels direction of applied magnetic field (i.e. B0)
  For BDIR==1, B0 along x-axis, etc.
  Induced field listed along cartesian directions for each BDIR
 ------------------------------------------------------------------------------------------
                 EXCLUDING G=0 CONTRIBUTION              INCLUDING G=0 CONTRIBUTION
 ------------------------------------------------------------------------------------------
  ion  BDIR            X           Y           Z                X           Y           Z
          (   iso_shield        span        skew ) (   iso_shield        span        skew )
 ------------------------------------------------------------------------------------------
    1     1     355.3722    -94.9949    292.1015         362.3318    -94.9949    292.0943
          2      26.6738    -25.9128     26.4410          26.6738    -19.1597     26.4410
          3     291.7900    -63.2603    173.4657         291.7707    -63.2603    180.3848
          (     167.6417    615.9950      0.9451 ) (     174.5190    616.0026      0.9456 )
    2     1     355.3722     94.9949    292.1015         362.3318     94.9949    292.0943
          2     -26.6738    -25.9128    -26.4410         -26.6738    -19.1597    -26.4410
          3     291.7900     63.2603    173.4657         291.7707     63.2603    180.3848
          (     167.6417    615.9950      0.9451 ) (     174.5190    616.0026      0.9456 )
    3     1     355.3722    -94.9949    292.1015         362.3318    -94.9949    292.0943
          2      26.6738    -25.9128     26.4410          26.6738    -19.1597     26.4410
          3     291.7900    -63.2603    173.4657         291.7707    -63.2603    180.3848
          (     167.6417    615.9950      0.9451 ) (     174.5190    616.0026      0.9456 )
    4     1     355.3722     94.9949    292.1015         362.3318     94.9949    292.0943
          2     -26.6738    -25.9128    -26.4410         -26.6738    -19.1597    -26.4410
          3     291.7900     63.2603    173.4657         291.7707     63.2603    180.3848
          (     167.6417    615.9950      0.9451 ) (     174.5190    616.0026      0.9456 )
    5     1    -182.9327    181.9109   -325.3602        -175.9731    181.9109   -325.3674
          2     194.6227    209.5100   -265.3445         194.6227    216.2632   -265.3445
          3    -327.6147   -241.6107     10.8453        -327.6340   -241.6107     17.7644
          (      12.4742    975.1649      0.2984 ) (      19.3515    975.0891      0.2986 )
    6     1    -182.9327   -181.9109   -325.3602        -175.9731   -181.9109   -325.3674
          2    -194.6227    209.5100    265.3445        -194.6227    216.2632    265.3445
          3    -327.6147    241.6107     10.8453        -327.6340    241.6107     17.7644
          (      12.4742    975.1649      0.2984 ) (      19.3515    975.0891      0.2986 )
    7     1    -189.4949   -178.0858    318.2536        -182.5353   -178.0858    318.2464
          2    -192.4128    215.0663   -267.5619        -192.4128    221.8194   -267.5619
          3     320.6436   -244.2183     20.2797         320.6244   -244.2183     27.1987
          (      15.2837    970.6128      0.3041 ) (      22.1610    970.4962      0.3042 )
    8     1    -189.4949    178.0858    318.2536        -182.5353    178.0858    318.2464
          2     192.4128    215.0663    267.5619         192.4128    221.8194    267.5619
          3     320.6436    244.2183     20.2797         320.6244    244.2183     27.1987
          (      15.2837    970.6128      0.3041 ) (      22.1610    970.4962      0.3042 )
    9     1    -189.4949   -178.0858    318.2536        -182.5353   -178.0858    318.2464
          2    -192.4128    215.0663   -267.5619        -192.4128    221.8194   -267.5619
          3     320.6436   -244.2183     20.2797         320.6244   -244.2183     27.1987
          (      15.2837    970.6128      0.3041 ) (      22.1610    970.4962      0.3042 )
   10     1    -189.4949    178.0858    318.2536        -182.5353    178.0858    318.2464
          2     192.4128    215.0663    267.5619         192.4128    221.8194    267.5619
          3     320.6436    244.2183     20.2797         320.6244    244.2183     27.1987
          (      15.2837    970.6128      0.3041 ) (      22.1610    970.4962      0.3042 )
   11     1     359.5597     96.7639   -285.4614         366.5193     96.7639   -285.4686
          2     -23.9388    -29.0567     31.3786         -23.9388    -22.3036     31.3786
          3    -288.0312    -57.4511    158.1153        -288.0504    -57.4511    165.0344
          (     162.8728    615.7813      0.9191 ) (     169.7500    615.8558      0.9194 )
   12     1     359.5597    -96.7639   -285.4614         366.5193    -96.7639   -285.4686
          2      23.9388    -29.0567    -31.3786          23.9388    -22.3036    -31.3786
          3    -288.0312     57.4511    158.1153        -288.0504     57.4511    165.0344
          (     162.8728    615.7813      0.9191 ) (     169.7500    615.8558      0.9194 )
   13     1     359.5597     96.7639   -285.4614         366.5193     96.7639   -285.4686
          2     -23.9388    -29.0567     31.3786         -23.9388    -22.3036     31.3786
          3    -288.0312    -57.4511    158.1153        -288.0504    -57.4511    165.0344
          (     162.8728    615.7813      0.9191 ) (     169.7500    615.8558      0.9194 )
   14     1     359.5597    -96.7639   -285.4614         366.5193    -96.7639   -285.4686
          2      23.9388    -29.0567    -31.3786          23.9388    -22.3036    -31.3786
          3    -288.0312     57.4511    158.1153        -288.0504     57.4511    165.0344
          (     162.8728    615.7813      0.9191 ) (     169.7500    615.8558      0.9194 )
   15     1     637.1895     -0.0000    -31.9401         644.1491     -0.0000    -31.9473
          2      -0.0000    507.8971     -0.0000          -0.0000    514.6502     -0.0000
          3     -26.3511      0.0000    620.7521         -26.3704      0.0000    627.6712
          (     588.6129    151.3560     -0.1997 ) (     595.4902    151.5604     -0.2003 )
   16     1     637.1895     -0.0000    -31.9401         644.1491     -0.0000    -31.9473
          2      -0.0000    507.8971     -0.0000          -0.0000    514.6502     -0.0000
          3     -26.3511      0.0000    620.7521         -26.3704      0.0000    627.6712
          (     588.6129    151.3560     -0.1997 ) (     595.4902    151.5604     -0.2003 )
   17     1     637.5886     -0.0000     34.5695         644.5482     -0.0000     34.5623
          2      -0.0000    504.2782     -0.0000          -0.0000    511.0313     -0.0000
          3      34.1055      0.0000    616.4713          34.0862      0.0000    623.3904
          (     586.1127    158.6760     -0.0944 ) (     592.9900    158.8555     -0.0956 )
   18     1     637.5886     -0.0000     34.5695         644.5482     -0.0000     34.5623
          2      -0.0000    504.2782     -0.0000          -0.0000    511.0313     -0.0000
          3      34.1055      0.0000    616.4713          34.0862      0.0000    623.3904
          (     586.1127    158.6760     -0.0944 ) (     592.9900    158.8555     -0.0956 )
   19     1    -178.9482    185.5183   -327.6490        -171.9887    185.5183   -327.6562
          2     196.3765    218.4155   -262.6505         196.3765    225.1687   -262.6505
          3    -327.1490   -238.1106      9.9969        -327.1683   -238.1106     16.9160
          (      16.4881    978.0363      0.2901 ) (      23.3653    977.9597      0.2902 )
   20     1    -178.9482   -185.5183   -327.6490        -171.9887   -185.5183   -327.6562
          2    -196.3765    218.4155    262.6505        -196.3765    225.1687    262.6505
          3    -327.1490    238.1106      9.9969        -327.1683    238.1106     16.9160
          (      16.4881    978.0363      0.2901 ) (      23.3653    977.9597      0.2902 )
   21     1    -178.9482    185.5183   -327.6490        -171.9887    185.5183   -327.6562
          2     196.3765    218.4155   -262.6505         196.3765    225.1687   -262.6505
          3    -327.1490   -238.1106      9.9969        -327.1683   -238.1106     16.9160
          (      16.4881    978.0363      0.2901 ) (      23.3653    977.9597      0.2902 )
   22     1    -178.9482   -185.5183   -327.6490        -171.9887   -185.5183   -327.6562
          2    -196.3765    218.4155    262.6505        -196.3765    225.1687    262.6505
          3    -327.1490    238.1106      9.9969        -327.1683    238.1106     16.9160
          (      16.4881    978.0363      0.2901 ) (      23.3653    977.9597      0.2902 )
   23     1     341.3389    -91.7470    285.5641         348.2984    -91.7470    285.5569
          2      28.1577    -29.5201     30.0234          28.1577    -22.7670     30.0234
          3     289.9367    -61.5915    162.6351         289.9174    -61.5915    169.5542
          (     158.1513    606.6168      0.9290 ) (     165.0286    606.6194      0.9295 )
   24     1     341.3389     91.7470    285.5641         348.2984     91.7470    285.5569
          2     -28.1577    -29.5201    -30.0234         -28.1577    -22.7670    -30.0234
          3     289.9367     61.5915    162.6351         289.9174     61.5915    169.5542
          (     158.1513    606.6168      0.9290 ) (     165.0286    606.6194      0.9295 )
   25     1     341.3389    -91.7470    285.5641         348.2984    -91.7470    285.5569
          2      28.1577    -29.5201     30.0234          28.1577    -22.7670     30.0234
          3     289.9367    -61.5915    162.6351         289.9174    -61.5915    169.5542
          (     158.1513    606.6168      0.9290 ) (     165.0286    606.6194      0.9295 )
   26     1     341.3389     91.7470    285.5641         348.2984     91.7470    285.5569
          2     -28.1577    -29.5201    -30.0234         -28.1577    -22.7670    -30.0234
          3     289.9367     61.5915    162.6351         289.9174     61.5915    169.5542
          (     158.1513    606.6168      0.9290 ) (     165.0286    606.6194      0.9295 )
   27     1     637.3068     -0.0000     38.9372         644.2663     -0.0000     38.9300
          2      -0.0000    506.6000     -0.0000          -0.0000    513.3532     -0.0000
          3      32.8696     -0.0000    615.8310          32.8504     -0.0000    622.7501
          (     586.5793    157.4436     -0.0479 ) (     593.4565    157.6229     -0.0492 )
   28     1     637.3068     -0.0000     38.9372         644.2663     -0.0000     38.9300
          2      -0.0000    506.6000     -0.0000          -0.0000    513.3532     -0.0000
          3      32.8696     -0.0000    615.8310          32.8504     -0.0000    622.7501
          (     586.5793    157.4436     -0.0479 ) (     593.4565    157.6229     -0.0492 )
   29     1    -182.9327   -181.9109   -325.3602        -175.9731   -181.9109   -325.3674
          2    -194.6227    209.5100    265.3445        -194.6227    216.2632    265.3445
          3    -327.6147    241.6107     10.8453        -327.6340    241.6107     17.7644
          (      12.4742    975.1649      0.2984 ) (      19.3515    975.0891      0.2986 )
   30     1    -182.9327    181.9109   -325.3602        -175.9731    181.9109   -325.3674
          2     194.6227    209.5100   -265.3445         194.6227    216.2632   -265.3445
          3    -327.6147   -241.6107     10.8453        -327.6340   -241.6107     17.7644
          (      12.4742    975.1649      0.2984 ) (      19.3515    975.0891      0.2986 )
   31     1    -538.7458      1.6731     92.5287        -531.7863      1.6731     92.5215
          2      -0.0853   -851.9950     -5.6611          -0.0853   -845.2418     -5.6611
          3      91.6487     -2.8151   -599.4687          91.6295     -2.8151   -592.5496
          (    -663.4032    379.9519      0.0204 ) (    -656.5259    380.1318      0.0199 )
   32     1    -538.7458     -1.6731     92.5287        -531.7863     -1.6731     92.5215
          2       0.0853   -851.9950      5.6611           0.0853   -845.2418      5.6611
          3      91.6487      2.8151   -599.4687          91.6295      2.8151   -592.5496
          (    -663.4032    379.9519      0.0204 ) (    -656.5259    380.1318      0.0199 )
   33     1    -538.7458      1.6731     92.5287        -531.7863      1.6731     92.5215
          2      -0.0853   -851.9950     -5.6611          -0.0853   -845.2418     -5.6611
          3      91.6487     -2.8151   -599.4687          91.6295     -2.8151   -592.5496
          (    -663.4032    379.9519      0.0204 ) (    -656.5259    380.1318      0.0199 )
   34     1    -538.7458     -1.6731     92.5287        -531.7863     -1.6731     92.5215
          2       0.0853   -851.9950      5.6611           0.0853   -845.2418      5.6611
          3      91.6487      2.8151   -599.4687          91.6295      2.8151   -592.5496
          (    -663.4032    379.9519      0.0204 ) (    -656.5259    380.1318      0.0199 )
   35     1    -527.3120     -0.0000    -92.6004        -520.3524     -0.0000    -92.6076
          2      -0.0000   -844.7369      0.0000          -0.0000   -837.9837      0.0000
          3     -94.9735      0.0000   -600.7466         -94.9928      0.0000   -593.8275
          (    -657.5985    381.4258      0.0562 ) (    -650.7212    381.6317      0.0559 )
   36     1    -527.3120     -0.0000    -92.6004        -520.3524     -0.0000    -92.6076
          2      -0.0000   -844.7369      0.0000          -0.0000   -837.9837      0.0000
          3     -94.9735      0.0000   -600.7466         -94.9928      0.0000   -593.8275
          (    -657.5985    381.4258      0.0562 ) (    -650.7212    381.6317      0.0559 )
```

The susceptibility's mean is -307.3. For a cell of 935.4 Å³ that is -0.546×10⁻⁶ by volume, so the sample's own field adds −(8π/3) × (-0.546) = 4.57 ppm. Atom 1's tensor without that term has the diagonal 355.37, -25.91, 173.47, whose mean is 167.64. With the term, and averaged over like atoms, Cl1 has 172.21 ppm. Like atoms differ by at most 0.00 ppm before they are averaged.

| Site | σ₁₁ | σ₂₂ | σ₃₃ | Isotropic |
| --- | --- | --- | --- | --- |
| Cl1 | -38.7 | -22.0 | 577.3 | 172.2 |
| Cl2 | -422.0 | -80.0 | 553.1 | 17.0 |
| Cl3 | -416.2 | -78.6 | 554.3 | 19.9 |
| Cl4 | -46.1 | -21.3 | 569.8 | 167.4 |
| Cl5 | 512.3 | 603.3 | 663.9 | 593.2 |
| Cl6 | 508.7 | 595.8 | 667.6 | 590.7 |
| Cl7 | -420.6 | -73.5 | 557.4 | 21.1 |
| Cl8 | -46.6 | -25.2 | 560.0 | 162.7 |
| Cl9 | 511.0 | 593.8 | 668.7 | 591.1 |
| Nb1 | -847.7 | -661.3 | -467.5 | -658.8 |
| Nb2 | -840.3 | -660.1 | -458.6 | -653.0 |

The coarser mesh makes the crystal repeat after at least 17.4 Å, with 6 k-points. On it r²SCAN-L's least direct gap is 2.37 eV. VASP's susceptibility, in 10⁻⁶ cm³ per mole of cells, and its tensors, in ppm, are:

```
Approximate magnetic susceptibility, vGv (10^-6 cm^3/mole)
     1       -308.925194          0.000000          1.204427
     2          0.000000       -292.308560          0.000000
     3          0.804167          0.000000       -307.708144

CSA tensor (J. Mason, Solid State Nucl. Magn. Reson. 2, 285 (1993))
  for chemical shielding  (including the isotropic core contribution)
  BDIR labels direction of applied magnetic field (i.e. B0)
  For BDIR==1, B0 along x-axis, etc.
  Induced field listed along cartesian directions for each BDIR
 ------------------------------------------------------------------------------------------
                 EXCLUDING G=0 CONTRIBUTION              INCLUDING G=0 CONTRIBUTION
 ------------------------------------------------------------------------------------------
  ion  BDIR            X           Y           Z                X           Y           Z
          (   iso_shield        span        skew ) (   iso_shield        span        skew )
 ------------------------------------------------------------------------------------------
    1     1     363.0288    -97.0245    293.8582         369.9288    -97.0245    293.8580
          2      24.4419    -29.1331     26.5973          24.4419    -22.4661     26.5973
          3     291.9914    -62.6974    172.4151         291.9918    -62.6974    179.2785
          (     168.7702    622.3862      0.9489 ) (     175.5804    622.4444      0.9492 )
    2     1     363.0288     97.0245    293.8582         369.9288     97.0245    293.8580
          2     -24.4419    -29.1331    -26.5973         -24.4419    -22.4661    -26.5973
          3     291.9914     62.6974    172.4151         291.9918     62.6974    179.2785
          (     168.7702    622.3862      0.9489 ) (     175.5804    622.4444      0.9492 )
    3     1     363.0288    -97.0245    293.8582         369.9288    -97.0245    293.8580
          2      24.4419    -29.1331     26.5973          24.4419    -22.4661     26.5973
          3     291.9914    -62.6974    172.4151         291.9918    -62.6974    179.2785
          (     168.7702    622.3862      0.9489 ) (     175.5804    622.4444      0.9492 )
    4     1     363.0288     97.0245    293.8582         369.9288     97.0245    293.8580
          2     -24.4419    -29.1331    -26.5973         -24.4419    -22.4661    -26.5973
          3     291.9914     62.6974    172.4151         291.9918     62.6974    179.2785
          (     168.7702    622.3862      0.9489 ) (     175.5804    622.4444      0.9492 )
    5     1    -186.8996    184.1502   -327.4721        -179.9996    184.1502   -327.4724
          2     197.1628    209.0148   -265.3164         197.1628    215.6819   -265.3164
          3    -329.2072   -242.2501     10.7533        -329.2067   -242.2501     17.6167
          (      10.9562    981.1272      0.2974 ) (      17.7663    981.0193      0.2976 )
    6     1    -186.8996   -184.1502   -327.4721        -179.9996   -184.1502   -327.4724
          2    -197.1628    209.0148    265.3164        -197.1628    215.6819    265.3164
          3    -329.2072    242.2501     10.7533        -329.2067    242.2501     17.6167
          (      10.9562    981.1272      0.2974 ) (      17.7663    981.0193      0.2976 )
    7     1    -192.8910   -180.8241    319.9450        -185.9909   -180.8241    319.9448
          2    -194.7008    214.5963   -267.6584        -194.7008    221.2633   -267.6584
          3     320.8470   -243.8274     20.3249         320.8475   -243.8274     27.1882
          (      14.0101    974.7478      0.3041 ) (      20.8202    974.6380      0.3042 )
    8     1    -192.8910    180.8241    319.9450        -185.9909    180.8241    319.9448
          2     194.7008    214.5963    267.6584         194.7008    221.2633    267.6584
          3     320.8470    243.8274     20.3249         320.8475    243.8274     27.1882
          (      14.0101    974.7478      0.3041 ) (      20.8202    974.6380      0.3042 )
    9     1    -192.8910   -180.8241    319.9450        -185.9909   -180.8241    319.9448
          2    -194.7008    214.5963   -267.6584        -194.7008    221.2633   -267.6584
          3     320.8470   -243.8274     20.3249         320.8475   -243.8274     27.1882
          (      14.0101    974.7478      0.3041 ) (      20.8202    974.6380      0.3042 )
   10     1    -192.8910    180.8241    319.9450        -185.9909    180.8241    319.9448
          2     194.7008    214.5963    267.6584         194.7008    221.2633    267.6584
          3     320.8470    243.8274     20.3249         320.8475    243.8274     27.1882
          (      14.0101    974.7478      0.3041 ) (      20.8202    974.6380      0.3042 )
   11     1     366.5348     98.5006   -286.8057         373.4349     98.5006   -286.8059
          2     -21.5131    -31.6606     31.1686         -21.5131    -24.9935     31.1686
          3    -288.0071    -57.3666    157.3566        -288.0066    -57.3666    164.2200
          (     164.0770    621.6936      0.9207 ) (     170.8871    621.7673      0.9210 )
   12     1     366.5348    -98.5006   -286.8057         373.4349    -98.5006   -286.8059
          2      21.5131    -31.6606    -31.1686          21.5131    -24.9935    -31.1686
          3    -288.0071     57.3666    157.3566        -288.0066     57.3666    164.2200
          (     164.0770    621.6936      0.9207 ) (     170.8871    621.7673      0.9210 )
   13     1     366.5348     98.5006   -286.8057         373.4349     98.5006   -286.8059
          2     -21.5131    -31.6606     31.1686         -21.5131    -24.9935     31.1686
          3    -288.0071    -57.3666    157.3566        -288.0066    -57.3666    164.2200
          (     164.0770    621.6936      0.9207 ) (     170.8871    621.7673      0.9210 )
   14     1     366.5348    -98.5006   -286.8057         373.4349    -98.5006   -286.8059
          2      21.5131    -31.6606    -31.1686          21.5131    -24.9935    -31.1686
          3    -288.0071     57.3666    157.3566        -288.0066     57.3666    164.2200
          (     164.0770    621.6936      0.9207 ) (     170.8871    621.7673      0.9210 )
   15     1     638.7120     -0.0000    -28.4469         645.6120     -0.0000    -28.4471
          2      -0.0000    508.2601      0.0000          -0.0000    514.9272      0.0000
          3     -23.5527     -0.0000    618.5197         -23.5522     -0.0000    625.3831
          (     588.4973    148.2470     -0.2474 ) (     595.3074    148.4682     -0.2484 )
   16     1     638.7120     -0.0000    -28.4469         645.6120     -0.0000    -28.4471
          2      -0.0000    508.2601      0.0000          -0.0000    514.9272      0.0000
          3     -23.5527     -0.0000    618.5197         -23.5522     -0.0000    625.3831
          (     588.4973    148.2470     -0.2474 ) (     595.3074    148.4682     -0.2484 )
   17     1     639.8445      0.0000     31.7901         646.7445      0.0000     31.7899
          2       0.0000    504.5733      0.0000           0.0000    511.2404      0.0000
          3      31.6053      0.0000    614.6923          31.6058      0.0000    621.5557
          (     586.3700    156.7964     -0.1300 ) (     593.1802    157.0179     -0.1311 )
   18     1     639.8445      0.0000     31.7901         646.7445      0.0000     31.7899
          2       0.0000    504.5733      0.0000           0.0000    511.2404      0.0000
          3      31.6053      0.0000    614.6923          31.6058      0.0000    621.5557
          (     586.3700    156.7964     -0.1300 ) (     593.1802    157.0179     -0.1311 )
   19     1    -182.7072    188.5383   -329.4018        -175.8072    188.5383   -329.4020
          2     198.6151    217.5357   -262.5794         198.6151    224.2028   -262.5794
          3    -326.8506   -237.5035      9.9550        -326.8501   -237.5035     16.8184
          (      14.9279    981.7294      0.2905 ) (      21.7380    981.6204      0.2907 )
   20     1    -182.7072   -188.5383   -329.4018        -175.8072   -188.5383   -329.4020
          2    -198.6151    217.5357    262.5794        -198.6151    224.2028    262.5794
          3    -326.8506    237.5035      9.9550        -326.8501    237.5035     16.8184
          (      14.9279    981.7294      0.2905 ) (      21.7380    981.6204      0.2907 )
   21     1    -182.7072    188.5383   -329.4018        -175.8072    188.5383   -329.4020
          2     198.6151    217.5357   -262.5794         198.6151    224.2028   -262.5794
          3    -326.8506   -237.5035      9.9550        -326.8501   -237.5035     16.8184
          (      14.9279    981.7294      0.2905 ) (      21.7380    981.6204      0.2907 )
   22     1    -182.7072   -188.5383   -329.4018        -175.8072   -188.5383   -329.4020
          2    -198.6151    217.5357    262.5794        -198.6151    224.2028    262.5794
          3    -326.8506    237.5035      9.9550        -326.8501    237.5035     16.8184
          (      14.9279    981.7294      0.2905 ) (      21.7380    981.6204      0.2907 )
   23     1     348.3838    -93.3720    286.3534         355.2839    -93.3720    286.3532
          2      25.9053    -32.2159     29.6931          25.9053    -25.5488     29.6931
          3     290.1373    -61.7759    162.3901         290.1377    -61.7759    169.2535
          (     159.5194    610.9876      0.9381 ) (     166.3295    611.0303      0.9385 )
   24     1     348.3838     93.3720    286.3534         355.2839     93.3720    286.3532
          2     -25.9053    -32.2159    -29.6931         -25.9053    -25.5488    -29.6931
          3     290.1373     61.7759    162.3901         290.1377     61.7759    169.2535
          (     159.5194    610.9876      0.9381 ) (     166.3295    611.0303      0.9385 )
   25     1     348.3838    -93.3720    286.3534         355.2839    -93.3720    286.3532
          2      25.9053    -32.2159     29.6931          25.9053    -25.5488     29.6931
          3     290.1373    -61.7759    162.3901         290.1377    -61.7759    169.2535
          (     159.5194    610.9876      0.9381 ) (     166.3295    611.0303      0.9385 )
   26     1     348.3838     93.3720    286.3534         355.2839     93.3720    286.3532
          2     -25.9053    -32.2159    -29.6931         -25.9053    -25.5488    -29.6931
          3     290.1373     61.7759    162.3901         290.1377     61.7759    169.2535
          (     159.5194    610.9876      0.9381 ) (     166.3295    611.0303      0.9385 )
   27     1     642.2335      0.0000     39.6042         649.1336      0.0000     39.6039
          2       0.0000    506.7164      0.0000           0.0000    513.3835      0.0000
          3      33.4947     -0.0000    616.6025          33.4952     -0.0000    623.4659
          (     588.5175    161.4327     -0.0403 ) (     595.3276    161.6535     -0.0415 )
   28     1     642.2335      0.0000     39.6042         649.1336      0.0000     39.6039
          2       0.0000    506.7164      0.0000           0.0000    513.3835      0.0000
          3      33.4947     -0.0000    616.6025          33.4952     -0.0000    623.4659
          (     588.5175    161.4327     -0.0403 ) (     595.3276    161.6535     -0.0415 )
   29     1    -186.8996   -184.1502   -327.4721        -179.9996   -184.1502   -327.4724
          2    -197.1628    209.0148    265.3164        -197.1628    215.6819    265.3164
          3    -329.2072    242.2501     10.7533        -329.2067    242.2501     17.6167
          (      10.9562    981.1272      0.2974 ) (      17.7663    981.0193      0.2976 )
   30     1    -186.8996    184.1502   -327.4721        -179.9996    184.1502   -327.4724
          2     197.1628    209.0148   -265.3164         197.1628    215.6819   -265.3164
          3    -329.2072   -242.2501     10.7533        -329.2067   -242.2501     17.6167
          (      10.9562    981.1272      0.2974 ) (      17.7663    981.0193      0.2976 )
   31     1    -535.6862      1.3165     95.8554        -528.7862      1.3165     95.8552
          2      -0.0923   -854.0273     -5.5460          -0.0923   -847.3603     -5.5460
          3      92.1885     -2.7622   -597.3041          92.1890     -2.7622   -590.4407
          (    -662.3392    386.5662      0.0235 ) (    -655.5291    386.7865      0.0229 )
   32     1    -535.6862     -1.3165     95.8554        -528.7862     -1.3165     95.8552
          2       0.0923   -854.0273      5.5460           0.0923   -847.3603      5.5460
          3      92.1885      2.7622   -597.3041          92.1890      2.7622   -590.4407
          (    -662.3392    386.5662      0.0235 ) (    -655.5291    386.7865      0.0229 )
   33     1    -535.6862      1.3165     95.8554        -528.7862      1.3165     95.8552
          2      -0.0923   -854.0273     -5.5460          -0.0923   -847.3603     -5.5460
          3      92.1885     -2.7622   -597.3041          92.1890     -2.7622   -590.4407
          (    -662.3392    386.5662      0.0235 ) (    -655.5291    386.7865      0.0229 )
   34     1    -535.6862     -1.3165     95.8554        -528.7862     -1.3165     95.8552
          2       0.0923   -854.0273      5.5460           0.0923   -847.3603      5.5460
          3      92.1885      2.7622   -597.3041          92.1890      2.7622   -590.4407
          (    -662.3392    386.5662      0.0235 ) (    -655.5291    386.7865      0.0229 )
   35     1    -523.6267      0.0000    -95.7806        -516.7267      0.0000    -95.7808
          2       0.0000   -846.3579      0.0000           0.0000   -839.6909      0.0000
          3     -95.8171      0.0000   -598.3251         -95.8167      0.0000   -591.4617
          (    -656.1032    388.2041      0.0595 ) (    -649.2931    388.4253      0.0589 )
   36     1    -523.6267      0.0000    -95.7806        -516.7267      0.0000    -95.7808
          2       0.0000   -846.3579      0.0000           0.0000   -839.6909      0.0000
          3     -95.8171      0.0000   -598.3251         -95.8167      0.0000   -591.4617
          (    -656.1032    388.2041      0.0595 ) (    -649.2931    388.4253      0.0589 )
```

The susceptibility's mean is -303.0. For a cell of 935.4 Å³ that is -0.538×10⁻⁶ by volume, so the sample's own field adds −(8π/3) × (-0.538) = 4.51 ppm. Atom 1's tensor without that term has the diagonal 363.03, -29.13, 172.42, whose mean is 168.77. With the term, and averaged over like atoms, Cl1 has 173.28 ppm. Like atoms differ by at most 0.00 ppm before they are averaged.

| Site | σ₁₁ | σ₂₂ | σ₃₃ | Isotropic |
| --- | --- | --- | --- | --- |
| Cl1 | -39.5 | -23.7 | 583.0 | 173.3 |
| Cl2 | -426.4 | -81.9 | 554.6 | 15.5 |
| Cl3 | -419.4 | -80.3 | 555.2 | 18.5 |
| Cl4 | -46.9 | -22.3 | 574.9 | 168.6 |
| Cl5 | 512.6 | 605.3 | 661.1 | 593.0 |
| Cl6 | 508.9 | 597.8 | 665.9 | 590.9 |
| Cl7 | -423.8 | -75.7 | 557.8 | 19.4 |
| Cl8 | -45.9 | -27.1 | 565.1 | 164.0 |
| Cl9 | 511.1 | 595.3 | 672.7 | 593.0 |
| Nb1 | -849.8 | -660.8 | -463.0 | -657.8 |
| Nb2 | -842.0 | -659.2 | -453.6 | -651.6 |

| Site | Atoms | Isotropic shielding (ppm) | Span (ppm) | Skew |
| --- | --- | --- | --- | --- |
| Cl1 | 4 | 172.2 ± 1.1 | 616.0 ± 6.4 | +0.95 |
| Cl2 | 4 | 17.0 ± 1.6 | 975.1 ± 5.9 | +0.30 |
| Cl3 | 4 | 19.9 ± 1.3 | 970.5 ± 4.1 | +0.30 |
| Cl4 | 4 | 167.4 ± 1.1 | 615.9 ± 5.9 | +0.92 |
| Cl5 | 2 | 593.2 ± 0.2 | 151.6 ± 3.1 | -0.20 |
| Cl6 | 2 | 590.7 ± 0.2 | 158.9 ± 1.8 | -0.10 |
| Cl7 | 4 | 21.1 ± 1.6 | 978.0 ± 3.7 | +0.29 |
| Cl8 | 4 | 162.7 ± 1.3 | 606.6 ± 4.4 | +0.93 |
| Cl9 | 2 | 591.1 ± 1.9 | 157.6 ± 4.0 | -0.05 |
| Nb1 | 4 | -658.8 ± 1.0 | 380.1 ± 6.7 | +0.02 |
| Nb2 | 2 | -653.0 ± 1.4 | 381.7 ± 6.8 | +0.06 |

### AgCl, a competing phase

Within 0.02 Å its space group is Fm-3m, and its cell of 2 atoms has these vectors in Å, which fix x, y and z: a₁ = (0.0000, 2.7515, 2.7515); a₂ = (2.7515, 0.0000, 2.7515); a₃ = (2.7515, 2.7515, 0.0000). Each atom's number in VASP's tables for this cell (a supercell has its own), its site and its fractional coordinates are:

```
  1 Cl1   0.00000 0.00000 0.00000
  2 Ag1   0.50000 0.50000 0.50000
```

| Site | Atoms in the cell | Neighbours (within 1.2 times either atom's nearest, as they are or scaled by covalent radii, with no atom but hydrogen between; a cation among anions lists only those) |
| --- | --- | --- |
| Cl1 | 1 | 6 Ag at 2.75 Å |
| Ag1 | 1 | 6 Cl at 2.75 Å |

The main mesh makes the crystal repeat after at least 33 Å, with 864 k-points. On it r²SCAN-L's least direct gap is 3.44 eV. VASP's susceptibility, in 10⁻⁶ cm³ per mole of cells, and its tensors, in ppm, are:

```
Approximate magnetic susceptibility, vGv (10^-6 cm^3/mole)
     1        -27.387821         -0.000000          0.000000
     2          0.000000        -27.387821         -0.000000
     3          0.000000          0.000000        -27.387821

CSA tensor (J. Mason, Solid State Nucl. Magn. Reson. 2, 285 (1993))
  for chemical shielding  (including the isotropic core contribution)
  BDIR labels direction of applied magnetic field (i.e. B0)
  For BDIR==1, B0 along x-axis, etc.
  Induced field listed along cartesian directions for each BDIR
 ------------------------------------------------------------------------------------------
                 EXCLUDING G=0 CONTRIBUTION              INCLUDING G=0 CONTRIBUTION
 ------------------------------------------------------------------------------------------
  ion  BDIR            X           Y           Z                X           Y           Z
          (   iso_shield        span        skew ) (   iso_shield        span        skew )
 ------------------------------------------------------------------------------------------
    1     1     919.9201      0.0000      0.0000         932.4583      0.0000      0.0000
          2       0.0000    919.9201     -0.0000           0.0000    932.4583     -0.0000
          3       0.0000      0.0000    919.9201           0.0000      0.0000    932.4583
          (     919.9201      0.0000      0.0000 ) (     932.4583      0.0000      0.0000 )
    2     1    3452.9261     -0.0000      0.0000        3465.4643     -0.0000      0.0000
          2      -0.0000   3452.9261      0.0000          -0.0000   3465.4643      0.0000
          3      -0.0000     -0.0000   3452.9261          -0.0000     -0.0000   3465.4643
          (    3452.9261      0.0000      0.0000 ) (    3465.4643      0.0000      0.0000 )
```

The susceptibility's mean is -27.4. For a cell of 41.7 Å³ that is -1.092×10⁻⁶ by volume, so the sample's own field adds −(8π/3) × (-1.092) = 9.14 ppm. Atom 1's tensor without that term has the diagonal 919.92, 919.92, 919.92, whose mean is 919.92. With the term, and averaged over like atoms, Cl1 has 929.06 ppm. Like atoms differ by at most 0.00 ppm before they are averaged.

| Site | σ₁₁ | σ₂₂ | σ₃₃ | Isotropic |
| --- | --- | --- | --- | --- |
| Cl1 | 929.1 | 929.1 | 929.1 | 929.1 |
| Ag1 | 3462.1 | 3462.1 | 3462.1 | 3462.1 |

The coarser mesh makes the crystal repeat after at least 22 Å, with 256 k-points. On it r²SCAN-L's least direct gap is 3.53 eV. VASP's susceptibility, in 10⁻⁶ cm³ per mole of cells, and its tensors, in ppm, are:

```
Approximate magnetic susceptibility, vGv (10^-6 cm^3/mole)
     1        -27.735935         -0.000000          0.000000
     2         -0.000000        -27.735935         -0.000000
     3         -0.000000         -0.000000        -27.735935

CSA tensor (J. Mason, Solid State Nucl. Magn. Reson. 2, 285 (1993))
  for chemical shielding  (including the isotropic core contribution)
  BDIR labels direction of applied magnetic field (i.e. B0)
  For BDIR==1, B0 along x-axis, etc.
  Induced field listed along cartesian directions for each BDIR
 ------------------------------------------------------------------------------------------
                 EXCLUDING G=0 CONTRIBUTION              INCLUDING G=0 CONTRIBUTION
 ------------------------------------------------------------------------------------------
  ion  BDIR            X           Y           Z                X           Y           Z
          (   iso_shield        span        skew ) (   iso_shield        span        skew )
 ------------------------------------------------------------------------------------------
    1     1     917.1641     -0.0000      0.0000         929.8356     -0.0000      0.0000
          2      -0.0000    917.1641      0.0000          -0.0000    929.8356      0.0000
          3      -0.0000     -0.0000    917.1641          -0.0000     -0.0000    929.8356
          (     917.1641      0.0000      0.0000 ) (     929.8356      0.0000      0.0000 )
    2     1    3453.6900      0.0000      0.0000        3466.3615      0.0000      0.0000
          2      -0.0000   3453.6900      0.0000          -0.0000   3466.3615      0.0000
          3      -0.0000     -0.0000   3453.6900          -0.0000     -0.0000   3466.3615
          (    3453.6900      0.0000      0.0000 ) (    3466.3615      0.0000      0.0000 )
```

The susceptibility's mean is -27.7. For a cell of 41.7 Å³ that is -1.105×10⁻⁶ by volume, so the sample's own field adds −(8π/3) × (-1.105) = 9.26 ppm. Atom 1's tensor without that term has the diagonal 917.16, 917.16, 917.16, whose mean is 917.16. With the term, and averaged over like atoms, Cl1 has 926.42 ppm. Like atoms differ by at most 0.00 ppm before they are averaged.

| Site | σ₁₁ | σ₂₂ | σ₃₃ | Isotropic |
| --- | --- | --- | --- | --- |
| Cl1 | 926.4 | 926.4 | 926.4 | 926.4 |
| Ag1 | 3463.0 | 3463.0 | 3463.0 | 3463.0 |

| Site | Atoms | Isotropic shielding (ppm) | Span (ppm) | Skew |
| --- | --- | --- | --- | --- |
| Cl1 | 1 | 929.1 ± 2.6 | 0.0 ± <0.1 | none |
| Ag1 | 1 | 3462.1 ± 0.9 | 0.0 ± <0.1 | none |

### Shifts

Cl's mean shielding in NbCl5 is 193.0 ppm, so Cl1 has a shift of 193.0 − (591.1) = -398.1 ppm. The others follow in the same way.

| Element | Reference | Its mean shielding (ppm) |
| --- | --- | --- |
| Cl | NbCl5 | 193.0 |
| Nb | NbCl5 | -656.9 |
| Ag | AgCl | 3462.1 |

| Phase | Site | Reference | Shift (ppm) |
| --- | --- | --- | --- |
| S2 | Cl1 | NbCl5 | -398.1 ± 21.1 |
| S2 | Cl2 | NbCl5 | +190.1 ± 10.2 |
| S2 | Cl3 | NbCl5 | +79.3 ± 18.4 |
| S2 | Cl4 | NbCl5 | -122.2 ± 17.6 |
| S2 | Cl5 | NbCl5 | +99.1 ± 20.2 |
| S2 | Cl6 | NbCl5 | -324.0 ± 7.5 |
| S2 | Cl7 | NbCl5 | +218.5 ± 11.2 |
| S2 | Cl8 | NbCl5 | +35.3 ± 2.8 |
| S2 | Cl9 | NbCl5 | -368.8 ± 45.7 |
| S2 | Cl10 | NbCl5 | -214.1 ± 20.6 |
| S2 | Cl11 | NbCl5 | -366.8 ± 33.9 |
| S2 | Cl12 | NbCl5 | +56.8 ± 12.5 |
| S2 | Cl13 | NbCl5 | +156.1 ± 10.5 |
| S2 | Cl14 | NbCl5 | +202.0 ± 13.0 |
| S2 | Cl15 | NbCl5 | -250.6 ± 9.1 |
| S2 | Cl16 | NbCl5 | -351.9 ± 14.0 |
| S2 | Cl17 | NbCl5 | +6.8 ± 9.8 |
| S2 | Cl18 | NbCl5 | +110.7 ± 16.3 |
| S2 | Cl19 | NbCl5 | +88.9 ± 22.5 |
| S2 | Cl20 | NbCl5 | -189.3 ± 5.5 |
| S2 | Cl21 | NbCl5 | -21.5 ± 10.0 |
| S2 | Cl22 | NbCl5 | +56.7 ± 2.4 |
| S2 | Cl23 | NbCl5 | +18.5 ± 8.3 |
| S2 | Cl24 | NbCl5 | -438.6 ± 25.3 |
| S2 | Cl25 | NbCl5 | -300.0 ± 13.8 |
| S2 | Cl26 | NbCl5 | +102.4 ± 17.2 |
| S2 | Cl27 | NbCl5 | +117.8 ± 0.8 |
| S2 | Cl28 | NbCl5 | -406.6 ± 23.5 |
| NbCl5 | Cl1 | NbCl5 | +20.8 ± 1.1 |
| NbCl5 | Cl2 | NbCl5 | +176.0 ± 1.6 |
| NbCl5 | Cl3 | NbCl5 | +173.2 ± 1.3 |
| NbCl5 | Cl4 | NbCl5 | +25.6 ± 1.2 |
| NbCl5 | Cl5 | NbCl5 | -400.1 ± 0.2 |
| NbCl5 | Cl6 | NbCl5 | -397.6 ± 0.2 |
| NbCl5 | Cl7 | NbCl5 | +172.0 ± 1.6 |
| NbCl5 | Cl8 | NbCl5 | +30.3 ± 1.3 |
| NbCl5 | Cl9 | NbCl5 | -398.1 ± 1.9 |
| AgCl | Cl1 | NbCl5 | -736.0 ± 2.6 |
| S2 | Nb1 | NbCl5 | +129.0 ± 41.8 |
| S2 | Nb2 | NbCl5 | +27.0 ± 10.3 |
| S2 | Nb3 | NbCl5 | +42.5 ± 10.1 |
| S2 | Nb4 | NbCl5 | +61.4 ± 3.0 |
| S2 | Nb5 | NbCl5 | +44.4 ± 1.3 |
| NbCl5 | Nb1 | NbCl5 | +1.9 ± 0.1 |
| NbCl5 | Nb2 | NbCl5 | -3.9 ± 0.3 |
| S2 | Ag1 | AgCl | +201.3 ± 8.2 |
| S2 | Ag2 | AgCl | +268.2 ± 25.7 |
| S2 | Ag3 | AgCl | +231.1 ± 54.9 |

### Pictures

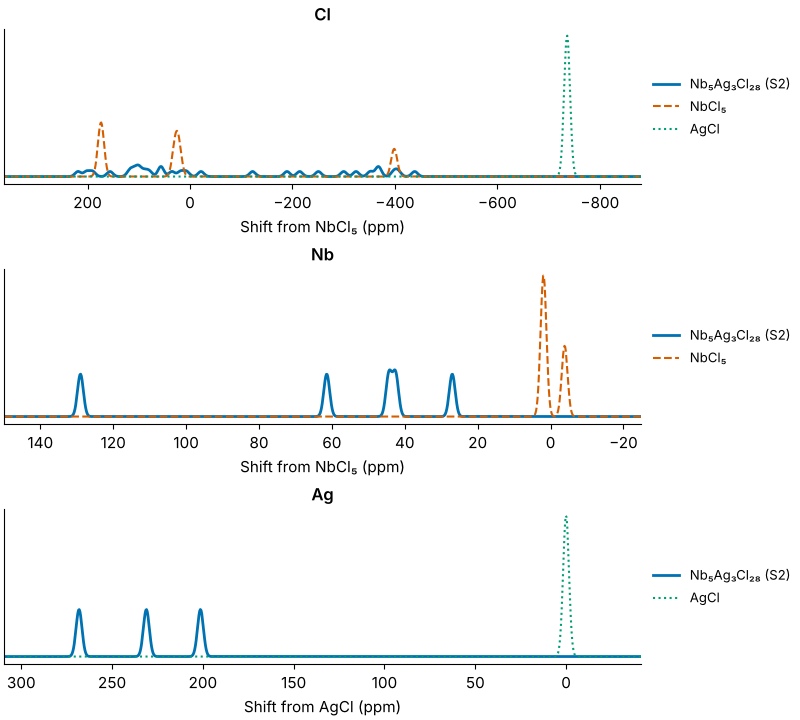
The isotropic NMR lines of Nb5Ag3Cl28 (S2) and of its competing phases, as fast spinning would leave them, in r²SCAN-L. Areas follow the numbers of atoms. The widths are only for drawing, and quadrupolar shifts and broadening are left out.

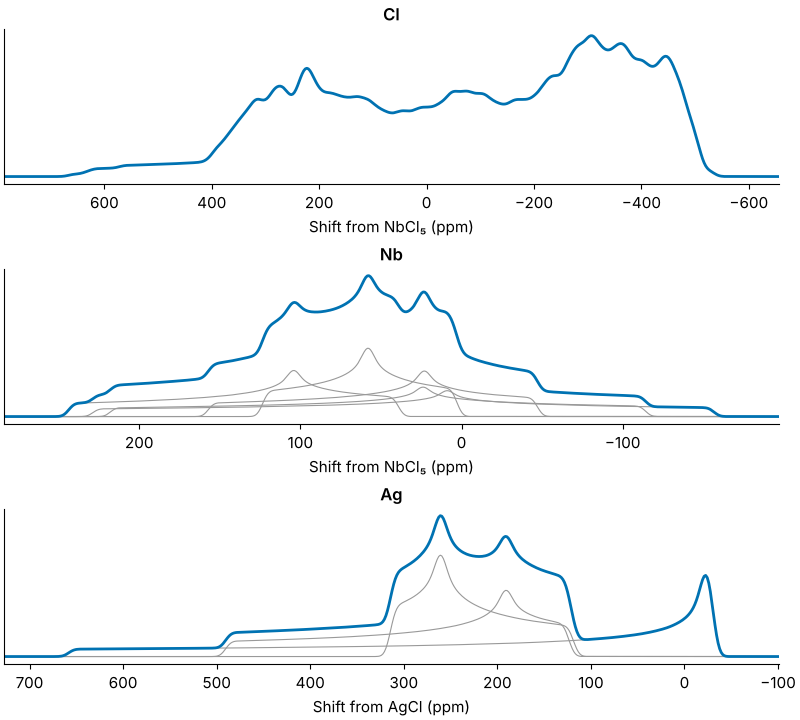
The lines of a powder of Nb5Ag3Cl28 (S2) at rest, from the shieldings' anisotropy alone. Thick lines are the sums, and thin ones single sites. Quadrupolar and dipolar broadening are left out.


Each is the whole time from the start to the converged result. Like runs can differ several times over from one machine to another.

```
```

## Core-level photoemission of Nb5Ag3Cl28, polymorph S2

A core electron's binding energy is the cost of taking it out, and has two parts. The first is the depth of its level in the ground state, which follows the electrostatic potential at the atom. The second is the energy that the other electrons gain as they screen the hole. The second's change between crystals can outweigh the first's, so both are calculated. What the hole adds to the depth is E(hole) − E(ground) + the level in that supercell + the images' correction, or in a metal less the Fermi level in place of that correction. Softer PAW files move the zero of all levels, so a supercell's level differs from that in the crystal's own cell.

The depths come from the crystal's own cell, in r²SCAN at a cutoff of 500 eV, on the structure that r²SCAN+rVV10 relaxed. They are repeated in LAK, a meta-GGA of another design, for an error bar. A level includes exchange and correlation, and feels the potential over its own shell, so its shifts differ from shell to shell, and from those of the electrostatic potential at the core. The holes are made one at a time in supercells, in the same functional at 450 eV with the atoms held, and with softer PAW files for the atoms that only screen. They are made on sites that are picked to differ in depth and in neighbours, and each other site takes the screening of the one that is most like it in both.

Every energy with a hole holds a constant of that atom's PAW file, so the sums below aren't binding energies, and only their differences between crystals or sites have meaning. Each crystal's energies are counted from its own valence top, or from its Fermi level if it has no gap. A spectrometer counts from the Fermi level, whose place in a gap depends on the sample, so a measurement would shift all of one insulator's lines together, and their spacings are the safer test. Spin–orbit partners, multiplets and satellites aren't calculated.

Polymorph S2 has the space group P1 and 36 atoms in its cell.

For reference, NbCl5 and AgCl are relaxed in the same way and put through the same calculation. They made up the lowest mixture of competing phases at 0 K in the learned potential of the structure search. DFT may favour another mixture, so a sample that split could hold other phases, with other spectra.

### Nb5Ag3Cl28, polymorph S2

Within 0.02 Å its space group is P1, and its cell of 36 atoms has these vectors in Å, which fix x, y and z: a₁ = (6.3159, -0.0151, 0.0022); a₂ = (-3.0131, 10.8041, 0.0533); a₃ = (-0.0234, -0.0158, 13.4723). Each atom's number in VASP's tables for this cell (a supercell has its own), its site and its fractional coordinates are:

```
  1 Cl1   0.50796 0.80255 0.70713
  2 Cl2   0.87363 0.09475 0.32333
  3 Cl3   0.31210 0.93660 0.39157
  4 Cl4   0.67438 0.06111 0.57588
  5 Cl5   0.72247 0.07800 0.07302
  6 Cl6   0.24666 0.91341 0.90941
  7 Cl7   0.27138 0.24136 0.49763
  8 Cl8   0.87547 0.36885 0.42452
  9 Cl9   0.77836 0.35877 0.92058
 10 Cl10  0.41038 0.25355 0.74676
 11 Cl11  0.15475 0.95505 0.62536
 12 Cl12  0.16317 0.67714 0.53399
 13 Cl13  0.12287 0.62557 0.04331
 14 Cl14  0.52728 0.76997 0.21706
 15 Cl15  0.26578 0.18332 0.01205
 16 Cl16  0.89964 0.07317 0.83790
 17 Cl17  0.72331 0.80628 0.96555
 18 Cl18  0.09518 0.92750 0.14699
 19 Cl19  0.69860 0.79583 0.46875
 20 Cl20  0.98875 0.61996 0.79065
 21 Cl21  0.51614 0.49797 0.10968
 22 Cl22  0.99862 0.63823 0.28184
 23 Cl23  0.39819 0.23142 0.25853
 24 Cl24  0.01181 0.36633 0.18809
 25 Cl25  0.45822 0.53192 0.84605
 26 Cl26  0.95073 0.34679 0.68444
 27 Cl27  0.60614 0.51349 0.61091
 28 Cl28  0.38466 0.50149 0.34955
 29 Nb1   0.70596 0.43815 0.75695
 30 Nb2   0.12381 0.27771 0.35180
 31 Nb3   0.27141 0.58819 0.19091
 32 Nb4   0.97721 0.99419 0.00162
 33 Nb5   0.42356 0.86633 0.53691
 34 Ag1   0.17789 0.37305 0.94322
 35 Ag2   0.90747 0.82938 0.76034
 36 Ag3   0.50069 0.04500 0.77196
```

(This table is printed above, under “NMR shieldings of Nb5Ag3Cl28, polymorph S2”.)

The ground state in r²SCAN, on a 4×2×2 mesh, where the highest filled level is at 0.8169 and the lowest empty one at 2.4868 eV. Its core levels, by atom, are:

```
       N       E                     dE             d eps       ncg     rms          rms(c)
DAV:   9    -0.406104220046E+03   -0.66825E-05   -0.22853E-05  3672   0.302E-02
   1 F= -.40610422E+03 E0= -.40610422E+03  d E =-.172707E-80

the core state eigenenergies are
   1-  1s  -2776.1279  2s   -254.1555  2p   -193.0456
   2-  1s  -2776.7945  2s   -254.8324  2p   -193.7218
   3-  1s  -2776.4026  2s   -254.4448  2p   -193.3338
   4-  1s  -2776.0218  2s   -254.0597  2p   -192.9490
   5-  1s  -2776.5421  2s   -254.5814  2p   -193.4707
   6-  1s  -2776.2395  2s   -254.2671  2p   -193.1572
   7-  1s  -2776.7536  2s   -254.7902  2p   -193.6797
   8-  1s  -2776.2124  2s   -254.2530  2p   -193.1421
   9-  1s  -2776.1802  2s   -254.2054  2p   -193.0957
  10-  1s  -2776.4445  2s   -254.4782  2p   -193.3678
  11-  1s  -2776.0974  2s   -254.1244  2p   -193.0146
  12-  1s  -2776.1859  2s   -254.2265  2p   -193.1156
  13-  1s  -2776.7565  2s   -254.7931  2p   -193.6826
  14-  1s  -2776.8590  2s   -254.8968  2p   -193.7862
  15-  1s  -2776.4271  2s   -254.4587  2p   -193.3485
  16-  1s  -2776.2862  2s   -254.3142  2p   -193.2042
  17-  1s  -2776.4323  2s   -254.4712  2p   -193.3605
  18-  1s  -2776.5148  2s   -254.5560  2p   -193.4451
  19-  1s  -2776.4106  2s   -254.4493  2p   -193.3386
  20-  1s  -2776.5101  2s   -254.5433  2p   -193.4329
  21-  1s  -2776.2598  2s   -254.2988  2p   -193.1880
  22-  1s  -2776.3302  2s   -254.3706  2p   -193.2598
  23-  1s  -2776.2075  2s   -254.2506  2p   -193.1395
  24-  1s  -2776.5073  2s   -254.5471  2p   -193.4361
  25-  1s  -2776.2303  2s   -254.2628  2p   -193.1525
  26-  1s  -2776.3996  2s   -254.4417  2p   -193.3307
  27-  1s  -2776.4058  2s   -254.4442  2p   -193.3335
  28-  1s  -2776.5601  2s   -254.6004  2p   -193.4893
  29-  1s -18896.6117  2s  -2661.4599  2p  -2381.5367  3s   -451.4670  3p   -358.6814
       3d   -206.7466
  30-  1s -18896.6444  2s  -2661.4830  2p  -2381.5602  3s   -451.4951  3p   -358.7093
       3d   -206.7735
  31-  1s -18896.7476  2s  -2661.5901  2p  -2381.6672  3s   -451.5997  3p   -358.8140
       3d   -206.8787
  32-  1s -18896.6809  2s  -2661.5286  2p  -2381.6054  3s   -451.5353  3p   -358.7496
       3d   -206.8148
  33-  1s -18896.5277  2s  -2661.3746  2p  -2381.4516  3s   -451.3788  3p   -358.5931
       3d   -206.6584
  34-  1s -25428.7091  2s  -3762.1035  2p  -3379.7740  3s   -694.8514  3p   -568.0192
       3d   -367.9550
  35-  1s -25428.5624  2s  -3761.9497  2p  -3379.6204  3s   -694.7012  3p   -567.8689
       3d   -367.8041
  36-  1s -25428.5192  2s  -3761.9010  2p  -3379.5719  3s   -694.6520  3p   -567.8197
       3d   -367.7546
```

The ground state in LAK, on a 4×2×2 mesh, where the highest filled level is at 0.8108 and the lowest empty one at 2.5360 eV. Its core levels, by atom, are:

```
       N       E                     dE             d eps       ncg     rms          rms(c)
DAV:  12     0.124575321469E+03    0.17521E-05   -0.64810E-06  2608   0.159E-02
   1 F= 0.12457532E+03 E0= 0.12457532E+03  d E =-.448556E-21

the core state eigenenergies are
   1-  1s  -2780.9029  2s   -256.7869  2p   -195.5259
   2-  1s  -2781.6855  2s   -257.5618  2p   -196.3013
   3-  1s  -2781.2830  2s   -257.1639  2p   -195.9031
   4-  1s  -2780.8574  2s   -256.7414  2p   -195.4803
   5-  1s  -2781.4259  2s   -257.3051  2p   -196.0444
   6-  1s  -2781.0263  2s   -256.9084  2p   -195.6475
   7-  1s  -2781.6443  2s   -257.5196  2p   -196.2591
   8-  1s  -2781.0836  2s   -256.9636  2p   -195.7028
   9-  1s  -2780.9814  2s   -256.8583  2p   -195.5978
  10-  1s  -2781.2583  2s   -257.1433  2p   -195.8822
  11-  1s  -2780.8750  2s   -256.7573  2p   -195.4964
  12-  1s  -2781.0564  2s   -256.9371  2p   -195.6763
  13-  1s  -2781.6362  2s   -257.5146  2p   -196.2539
  14-  1s  -2781.7535  2s   -257.6297  2p   -196.3692
  15-  1s  -2781.2327  2s   -257.1158  2p   -195.8549
  16-  1s  -2781.0798  2s   -256.9640  2p   -195.7029
  17-  1s  -2781.2890  2s   -257.1727  2p   -195.9116
  18-  1s  -2781.3949  2s   -257.2752  2p   -196.0144
  19-  1s  -2781.2925  2s   -257.1701  2p   -195.9095
  20-  1s  -2781.3260  2s   -257.2103  2p   -195.9492
  21-  1s  -2781.1169  2s   -256.9990  2p   -195.7381
  22-  1s  -2781.2049  2s   -257.0848  2p   -195.8240
  23-  1s  -2781.0773  2s   -256.9601  2p   -195.6992
  24-  1s  -2781.3423  2s   -257.2310  2p   -195.9696
  25-  1s  -2781.0258  2s   -256.9099  2p   -195.6489
  26-  1s  -2781.2737  2s   -257.1570  2p   -195.8960
  27-  1s  -2781.2854  2s   -257.1631  2p   -195.9025
  28-  1s  -2781.3997  2s   -257.2871  2p   -196.0258
  29-  1s -18915.3602  2s  -2671.6178  2p  -2392.6892  3s   -456.1259  3p   -363.1916
       3d   -210.9872
  30-  1s -18915.3787  2s  -2671.6264  2p  -2392.6979  3s   -456.1394  3p   -363.2048
       3d   -210.9994
  31-  1s -18915.4892  2s  -2671.7409  2p  -2392.8123  3s   -456.2518  3p   -363.3173
       3d   -211.1122
  32-  1s -18915.4263  2s  -2671.6834  2p  -2392.7548  3s   -456.1918  3p   -363.2574
       3d   -211.0529
  33-  1s -18915.2654  2s  -2671.5217  2p  -2392.5932  3s   -456.0278  3p   -363.0934
       3d   -210.8890
  34-  1s -25449.9730  2s  -3773.7452  2p  -3392.4697  3s   -699.4899  3p   -572.6715
       3d   -372.8630
  35-  1s -25449.8130  2s  -3773.5771  2p  -3392.3015  3s   -699.3258  3p   -572.5074
       3d   -372.6983
  36-  1s -25449.7727  2s  -3773.5312  2p  -3392.2559  3s   -699.2786  3p   -572.4601
       3d   -372.6510
```

A level's depth is the highest filled level less its own energy:

| Site | Shell | Depth in r²SCAN (eV) | Depth in LAK (eV) |
| --- | --- | --- | --- |
| Cl1 | 2p | 193.863 | 196.337 |
| Cl2 | 2p | 194.539 | 197.112 |
| Cl3 | 2p | 194.151 | 196.714 |
| Cl4 | 2p | 193.766 | 196.291 |
| Cl5 | 2p | 194.288 | 196.855 |
| Cl6 | 2p | 193.974 | 196.458 |
| Cl7 | 2p | 194.497 | 197.070 |
| Cl8 | 2p | 193.959 | 196.514 |
| Cl9 | 2p | 193.913 | 196.409 |
| Cl10 | 2p | 194.185 | 196.693 |
| Cl11 | 2p | 193.832 | 196.307 |
| Cl12 | 2p | 193.933 | 196.487 |
| Cl13 | 2p | 194.500 | 197.065 |
| Cl14 | 2p | 194.603 | 197.180 |
| Cl15 | 2p | 194.165 | 196.666 |
| Cl16 | 2p | 194.021 | 196.514 |
| Cl17 | 2p | 194.177 | 196.722 |
| Cl18 | 2p | 194.262 | 196.825 |
| Cl19 | 2p | 194.156 | 196.720 |
| Cl20 | 2p | 194.250 | 196.760 |
| Cl21 | 2p | 194.005 | 196.549 |
| Cl22 | 2p | 194.077 | 196.635 |
| Cl23 | 2p | 193.956 | 196.510 |
| Cl24 | 2p | 194.253 | 196.780 |
| Cl25 | 2p | 193.969 | 196.460 |
| Cl26 | 2p | 194.148 | 196.707 |
| Cl27 | 2p | 194.150 | 196.713 |
| Cl28 | 2p | 194.306 | 196.837 |
| Nb1 | 3d | 207.564 | 211.798 |
| Nb2 | 3d | 207.590 | 211.810 |
| Nb3 | 3d | 207.696 | 211.923 |
| Nb4 | 3d | 207.632 | 211.864 |
| Nb5 | 3d | 207.475 | 211.700 |
| Ag1 | 3d | 368.772 | 373.674 |
| Ag2 | 3d | 368.621 | 373.509 |
| Ag3 | 3d | 368.571 | 373.462 |

Its holes are made in a supercell of 72 atoms, in which a hole's images lie at least 11.3 Å away. The electron leaves the cell, whose charge a uniform background cancels.

The charge's images are screened by the electrons' permittivity, which r²SCAN gives, for independent particles and at zero frequency, as:

```
  frequency dependent      REAL DIELECTRIC FUNCTION (independent particle, no local field effects) density-density
     E(ev)        X           Y           Z
  ------------------------------------------------
    0.000000    5.311020    5.296369    5.254427
```

Only the diagonal is shown and used.

With it, Ewald's sum for a point charge in this supercell gives 0.315 eV, which the images have taken off the hole's energy and is added back.

A hole in Cl4's 2p shell, on a 2×2×2 mesh. The settings with the hole are below, and then the last cycles without it and with it.

```
ENCUT = 450
LREAL = Auto
NBANDS = 295
ISMEAR = 0
SIGMA = 0.03
METAGGA = R2SCAN
ICORELEVEL = 2
CLNT = 1
CLN = 2
CLL = 1
CLZ = 1
NELECT = 568.0

       N       E                     dE             d eps       ncg     rms          rms(c)
DAV:   8    -0.808319659787E+03   -0.30536E-05   -0.12122E-03  6944   0.697E-02    0.663E-02
DAV:   9    -0.808319666484E+03   -0.66965E-05   -0.68378E-05  2752   0.337E-02
   1 F= -.80831967E+03 E0= -.80831967E+03  d E =-.516572E-14
the core state eigenenergies are
   1-  1s  -2776.2948  2s   -254.3352  2p   -193.2243

       N       E                     dE             d eps       ncg     rms          rms(c)
DAV:  16    -0.896072853676E+03   -0.40193E-04   -0.24928E-03  7840   0.117E-01    0.696E-02
DAV:  17    -0.896072825320E+03    0.28356E-04   -0.64662E-04  5168   0.728E-02
   1 F= -.89607283E+03 E0= -.89607283E+03  d E =-.437751E-28
```

VASP's list of core levels for the supercell without the hole has it at -193.2243 eV. So the hole adds (-896.073) − (-808.320) + (-193.224) + 0.315 = -280.663 eV to the level's depth.

A hole in Cl5's 2p shell, on a 2×2×2 mesh. The settings with the hole are below, and then the last cycles without it and with it.

```
ENCUT = 450
LREAL = Auto
NBANDS = 295
ISMEAR = 0
SIGMA = 0.03
METAGGA = R2SCAN
ICORELEVEL = 2
CLNT = 1
CLN = 2
CLL = 1
CLZ = 1
NELECT = 568.0

       N       E                     dE             d eps       ncg     rms          rms(c)
DAV:   8    -0.808317017313E+03   -0.63623E-05   -0.12344E-03  6936   0.711E-02    0.652E-02
DAV:   9    -0.808317025324E+03   -0.80111E-05   -0.69574E-05  2752   0.333E-02
   1 F= -.80831703E+03 E0= -.80831703E+03  d E =-.468999E-14
the core state eigenenergies are
   1-  1s  -2776.8204  2s   -254.8636  2p   -193.7525

       N       E                     dE             d eps       ncg     rms          rms(c)
DAV:  14    -0.895625441561E+03   -0.92880E-04   -0.31082E-03  6464   0.147E-01    0.183E-01
DAV:  15    -0.895625443668E+03   -0.21069E-05   -0.19044E-04  3168   0.434E-02
   1 F= -.89562544E+03 E0= -.89562544E+03  d E =-.314715E-28
```

VASP's list of core levels for the supercell without the hole has it at -193.7525 eV. So the hole adds (-895.625) − (-808.317) + (-193.752) + 0.315 = -280.746 eV to the level's depth.

A hole in Cl6's 2p shell, on a 2×2×2 mesh. The settings with the hole are below, and then the last cycles without it and with it.

```
ENCUT = 450
LREAL = Auto
NBANDS = 295
ISMEAR = 0
SIGMA = 0.03
METAGGA = R2SCAN
ICORELEVEL = 2
CLNT = 1
CLN = 2
CLL = 1
CLZ = 1
NELECT = 568.0

       N       E                     dE             d eps       ncg     rms          rms(c)
DAV:   8    -0.808320943284E+03   -0.16937E-05   -0.12255E-03  6976   0.700E-02    0.668E-02
DAV:   9    -0.808320950022E+03   -0.67380E-05   -0.68768E-05  2752   0.338E-02
   1 F= -.80832095E+03 E0= -.80832095E+03  d E =-.309402E-14
the core state eigenenergies are
   1-  1s  -2776.5137  2s   -254.5431  2p   -193.4331

       N       E                     dE             d eps       ncg     rms          rms(c)
DAV:  17    -0.895861566430E+03   -0.52292E-04   -0.11736E-03  6312   0.847E-02    0.834E-02
DAV:  18    -0.895861530817E+03    0.35613E-04   -0.10485E-04  2752   0.357E-02
   1 F= -.89586153E+03 E0= -.89586153E+03  d E =-.175519E-13
```

VASP's list of core levels for the supercell without the hole has it at -193.4331 eV. So the hole adds (-895.862) − (-808.321) + (-193.433) + 0.315 = -280.659 eV to the level's depth.

A hole in Cl8's 2p shell, on a 2×2×2 mesh. The settings with the hole are below, and then the last cycles without it and with it.

```
ENCUT = 450
LREAL = Auto
NBANDS = 295
ISMEAR = 0
SIGMA = 0.03
METAGGA = R2SCAN
ICORELEVEL = 2
CLNT = 1
CLN = 2
CLL = 1
CLZ = 1
NELECT = 568.0

       N       E                     dE             d eps       ncg     rms          rms(c)
DAV:   8    -0.808317300570E+03   -0.40937E-05   -0.12167E-03  6920   0.703E-02    0.658E-02
DAV:   9    -0.808317307964E+03   -0.73944E-05   -0.69143E-05  2752   0.336E-02
   1 F= -.80831731E+03 E0= -.80831731E+03  d E =-.668948E-14
the core state eigenenergies are
   1-  1s  -2776.4833  2s   -254.5265  2p   -193.4154

       N       E                     dE             d eps       ncg     rms          rms(c)
DAV:  17    -0.895891551432E+03    0.65372E-04   -0.11601E-03  7112   0.955E-02    0.662E-02
DAV:  18    -0.895891562178E+03   -0.10746E-04   -0.20999E-04  3168   0.419E-02
   1 F= -.89589156E+03 E0= -.89589156E+03  d E =-.177693E-25
```

VASP's list of core levels for the supercell without the hole has it at -193.4154 eV. So the hole adds (-895.892) − (-808.317) + (-193.415) + 0.315 = -280.675 eV to the level's depth.

A hole in Cl10's 2p shell, on a 2×2×2 mesh. The settings with the hole are below, and then the last cycles without it and with it.

```
ENCUT = 450
LREAL = Auto
NBANDS = 295
ISMEAR = 0
SIGMA = 0.03
METAGGA = R2SCAN
ICORELEVEL = 2
CLNT = 1
CLN = 2
CLL = 1
CLZ = 1
NELECT = 568.0

       N       E                     dE             d eps       ncg     rms          rms(c)
DAV:   8    -0.808319581757E+03   -0.41820E-05   -0.12058E-03  6864   0.701E-02    0.659E-02
DAV:   9    -0.808319588725E+03   -0.69683E-05   -0.69161E-05  2752   0.336E-02
   1 F= -.80831959E+03 E0= -.80831959E+03  d E =-.335945E-14
the core state eigenenergies are
   1-  1s  -2776.7201  2s   -254.7558  2p   -193.6452

       N       E                     dE             d eps       ncg     rms          rms(c)
DAV:  17    -0.895658081294E+03   -0.43310E-04   -0.10278E-03  6296   0.789E-02    0.822E-02
DAV:  18    -0.895658051235E+03    0.30059E-04   -0.62245E-05  2752   0.290E-02
   1 F= -.89565805E+03 E0= -.89565805E+03  d E =-.700171E-26
```

VASP's list of core levels for the supercell without the hole has it at -193.6452 eV. So the hole adds (-895.658) − (-808.320) + (-193.645) + 0.315 = -280.669 eV to the level's depth.

A hole in Cl14's 2p shell, on a 2×2×2 mesh. The settings with the hole are below, and then the last cycles without it and with it.

```
ENCUT = 450
LREAL = Auto
NBANDS = 295
ISMEAR = 0
SIGMA = 0.03
METAGGA = R2SCAN
ICORELEVEL = 2
CLNT = 1
CLN = 2
CLL = 1
CLZ = 1
NELECT = 568.0

       N       E                     dE             d eps       ncg     rms          rms(c)
DAV:   8    -0.808315555057E+03   -0.17823E-05   -0.11884E-03  6888   0.694E-02    0.660E-02
DAV:   9    -0.808315562075E+03   -0.70186E-05   -0.68927E-05  2752   0.336E-02
   1 F= -.80831556E+03 E0= -.80831556E+03  d E =-.352965E-14
the core state eigenenergies are
   1-  1s  -2777.1448  2s   -255.1852  2p   -194.0744

       N       E                     dE             d eps       ncg     rms          rms(c)
DAV:  16    -0.895247299469E+03    0.19283E-03   -0.15134E-03  7240   0.970E-02    0.823E-02
DAV:  17    -0.895247300688E+03   -0.12196E-05   -0.33758E-04  4216   0.455E-02
   1 F= -.89524730E+03 E0= -.89524730E+03  d E =-.499764E-12
```

VASP's list of core levels for the supercell without the hole has it at -194.0744 eV. So the hole adds (-895.247) − (-808.316) + (-194.074) + 0.315 = -280.692 eV to the level's depth.

A hole in Cl24's 2p shell, on a 2×2×2 mesh. The settings with the hole are below, and then the last cycles without it and with it.

```
ENCUT = 450
LREAL = Auto
NBANDS = 295
ISMEAR = 0
SIGMA = 0.03
METAGGA = R2SCAN
ICORELEVEL = 2
CLNT = 1
CLN = 2
CLL = 1
CLZ = 1
NELECT = 568.0

       N       E                     dE             d eps       ncg     rms          rms(c)
DAV:   8    -0.808320438828E+03   -0.14822E-05   -0.12384E-03  7016   0.702E-02    0.668E-02
DAV:   9    -0.808320445597E+03   -0.67695E-05   -0.69569E-05  2752   0.339E-02
   1 F= -.80832045E+03 E0= -.80832045E+03  d E =-.101441E-13
the core state eigenenergies are
   1-  1s  -2776.7616  2s   -254.8050  2p   -193.6938

       N       E                     dE             d eps       ncg     rms          rms(c)
DAV:  18    -0.895462490607E+03    0.10221E-03   -0.27832E-04  3776   0.439E-02    0.943E-02
DAV:  19    -0.895462475402E+03    0.15205E-04   -0.10365E-04  2752   0.347E-02
   1 F= -.89546248E+03 E0= -.89546248E+03  d E =-.135575E-24
```

VASP's list of core levels for the supercell without the hole has it at -193.6938 eV. So the hole adds (-895.462) − (-808.320) + (-193.694) + 0.315 = -280.521 eV to the level's depth.

A hole in Nb2's 3d shell, on a 2×2×2 mesh. The hole pulls an empty level down to the valence top or below it, and the gap, which is negative if an empty level of one spin lies under a filled one of the other, goes from 1.65 to 0.07 eV. Electrons flow into that level, and the charge may spread. The settings with the hole are below, and then the last cycles without it and with it.

```
ENCUT = 450
LREAL = Auto
NBANDS = 296
ISMEAR = 0
SIGMA = 0.03
NELECT = 570.0
METAGGA = R2SCAN
ICORELEVEL = 2
CLNT = 2
CLN = 3
CLL = 2
CLZ = 1

       N       E                     dE             d eps       ncg     rms          rms(c)
DAV:   7    -0.809993826149E+03    0.46535E-04   -0.13696E-03  7312   0.891E-02    0.131E-01
DAV:   8    -0.809993805798E+03    0.20351E-04   -0.25180E-04  3720   0.528E-02
   1 F= -.80999381E+03 E0= -.80999381E+03  d E =-.100853E-23
the core state eigenenergies are
  57-  1s -18896.8246  2s  -2661.6637  2p  -2381.7407  3s   -451.6784  3p   -358.8926
       3d   -206.9567

       N       E                     dE             d eps       ncg     rms          rms(c)
DAV: 184    -0.101077770641E+04    0.16801E-03   -0.14780E-04  2832   0.369E-02    0.156E+00
DAV: 185    -0.101077770654E+04   -0.13445E-06   -0.52721E-05  2560   0.328E-02
   1 F= -.10107777E+04 E0= -.10107760E+04  d E =-.342156E-02
```

VASP's list of core levels for the supercell without the hole has it at -206.9567 eV. So the hole adds (-1010.776) − (-809.994) + (-206.957) + 0.315 = -407.424 eV to the level's depth.

The hole in Nb3 gave nothing, since the electrons didn't settle.

A hole in Nb5's 3d shell, on a 2×2×2 mesh. The settings with the hole are below, and then the last cycles without it and with it.

```
ENCUT = 450
LREAL = Auto
NBANDS = 296
ISMEAR = 0
SIGMA = 0.03
NELECT = 570.0
METAGGA = R2SCAN
ICORELEVEL = 2
CLNT = 2
CLN = 3
CLL = 2
CLZ = 1

       N       E                     dE             d eps       ncg     rms          rms(c)
DAV:   8    -0.809991354664E+03    0.91160E-03   -0.67089E-03  7304   0.171E-01    0.110E-01
DAV:   9    -0.809991424195E+03   -0.69532E-04   -0.65737E-04  5656   0.585E-02
   1 F= -.80999142E+03 E0= -.80999142E+03  d E =-.121852E-23
the core state eigenenergies are
  57-  1s -18896.7045  2s  -2661.5524  2p  -2381.6291  3s   -451.5602  3p   -358.7745
       3d   -206.8397

       N       E                     dE             d eps       ncg     rms          rms(c)
DAV:  53    -0.101098687415E+04   -0.82508E-04   -0.80261E-04  5456   0.574E-02    0.131E-01
DAV:  54    -0.101098683448E+04    0.39666E-04   -0.80512E-05  2744   0.356E-02
   1 F= -.10109868E+04 E0= -.10109868E+04  d E =-.926647E-11
```

VASP's list of core levels for the supercell without the hole has it at -206.8397 eV. So the hole adds (-1010.987) − (-809.991) + (-206.840) + 0.315 = -407.521 eV to the level's depth.

A hole in Ag1's 3d shell, on a 2×2×2 mesh. The settings with the hole are below, and then the last cycles without it and with it.

```
ENCUT = 450
LREAL = Auto
NBANDS = 299
ISMEAR = 0
SIGMA = 0.03
NELECT = 576.0
METAGGA = R2SCAN
ICORELEVEL = 2
CLNT = 3
CLN = 3
CLL = 2
CLZ = 1

       N       E                     dE             d eps       ncg     rms          rms(c)
DAV:   7    -0.806216971470E+03    0.49849E-03   -0.25534E-03  6744   0.142E-01    0.878E-02
DAV:   8    -0.806216910597E+03    0.60873E-04   -0.69325E-04  5472   0.926E-02
   1 F= -.80621691E+03 E0= -.80621691E+03  d E =-.375786E-34
the core state eigenenergies are
  67-  1s -25428.8125  2s  -3762.2397  2p  -3379.9054  3s   -695.0451  3p   -568.2127
       3d   -368.1442

       N       E                     dE             d eps       ncg     rms          rms(c)
DAV:  14    -0.123187188645E+04    0.10172E-03   -0.10242E-03  6128   0.937E-02    0.221E-01
DAV:  15    -0.123187186222E+04    0.24224E-04   -0.95380E-05  2688   0.384E-02
   1 F= -.12318719E+04 E0= -.12318719E+04  d E =-.674286E-60
```

VASP's list of core levels for the supercell without the hole has it at -368.1442 eV. So the hole adds (-1231.872) − (-806.217) + (-368.144) + 0.315 = -793.485 eV to the level's depth.

A hole in Ag3's 3d shell, on a 2×2×2 mesh. The settings with the hole are below, and then the last cycles without it and with it.

```
ENCUT = 450
LREAL = Auto
NBANDS = 299
ISMEAR = 0
SIGMA = 0.03
NELECT = 576.0
METAGGA = R2SCAN
ICORELEVEL = 2
CLNT = 3
CLN = 3
CLL = 2
CLZ = 1

       N       E                     dE             d eps       ncg     rms          rms(c)
DAV:   9    -0.806217782280E+03    0.84279E-04   -0.19586E-04  2976   0.100E-01    0.511E-02
DAV:  10    -0.806217789779E+03   -0.74997E-05   -0.62067E-04  5200   0.605E-02
   1 F= -.80621779E+03 E0= -.80621779E+03  d E =-.110345E-34
the core state eigenenergies are
  67-  1s -25428.6402  2s  -3762.0546  2p  -3379.7208  3s   -694.8628  3p   -568.0304
       3d   -367.9609

       N       E                     dE             d eps       ncg     rms          rms(c)
DAV:  14    -0.123210381807E+04    0.15419E-03   -0.21059E-03  6840   0.133E-01    0.237E-01
DAV:  15    -0.123210379354E+04    0.24535E-04   -0.17663E-04  2752   0.580E-02
   1 F= -.12321038E+04 E0= -.12321038E+04  d E =-.771129E-12
```

VASP's list of core levels for the supercell without the hole has it at -367.9609 eV. So the hole adds (-1232.104) − (-806.218) + (-367.961) + 0.315 = -793.532 eV to the level's depth.

| Site | Depth (eV) | Hole taken from | What it adds (eV) | Sum (eV) |
| --- | --- | --- | --- | --- |
| Cl1 | 193.863 | Cl6 | -280.659 | -86.797 |
| Cl2 | 194.539 | Cl14 | -280.692 | -86.153 |
| Cl3 | 194.151 | Cl5 | -280.746 | -86.596 |
| Cl4 | 193.766 | Cl4 | -280.663 | -86.897 |
| Cl5 | 194.288 | Cl5 | -280.746 | -86.459 |
| Cl6 | 193.974 | Cl6 | -280.659 | -86.685 |
| Cl7 | 194.497 | Cl14 | -280.692 | -86.195 |
| Cl8 | 193.959 | Cl8 | -280.675 | -86.716 |
| Cl9 | 193.913 | Cl4 | -280.663 | -86.750 |
| Cl10 | 194.185 | Cl10 | -280.669 | -86.484 |
| Cl11 | 193.832 | Cl6 | -280.659 | -86.828 |
| Cl12 | 193.933 | Cl8 | -280.675 | -86.743 |
| Cl13 | 194.500 | Cl14 | -280.692 | -86.192 |
| Cl14 | 194.603 | Cl14 | -280.692 | -86.089 |
| Cl15 | 194.165 | Cl10 | -280.669 | -86.504 |
| Cl16 | 194.021 | Cl6 | -280.659 | -86.638 |
| Cl17 | 194.177 | Cl10 | -280.669 | -86.492 |
| Cl18 | 194.262 | Cl5 | -280.746 | -86.484 |
| Cl19 | 194.156 | Cl5 | -280.746 | -86.591 |
| Cl20 | 194.250 | Cl10 | -280.669 | -86.419 |
| Cl21 | 194.005 | Cl8 | -280.675 | -86.670 |
| Cl22 | 194.077 | Cl8 | -280.675 | -86.598 |
| Cl23 | 193.956 | Cl8 | -280.675 | -86.719 |
| Cl24 | 194.253 | Cl24 | -280.521 | -86.268 |
| Cl25 | 193.969 | Cl4 | -280.663 | -86.694 |
| Cl26 | 194.148 | Cl5 | -280.746 | -86.599 |
| Cl27 | 194.150 | Cl5 | -280.746 | -86.596 |
| Cl28 | 194.306 | Cl24 | -280.521 | -86.215 |
| Nb1 | 207.564 | Nb2 | -407.424 | -199.861 |
| Nb2 | 207.590 | Nb2 | -407.424 | -199.834 |
| Nb3 | 207.696 | Nb2 | -407.424 | -199.729 |
| Nb4 | 207.632 | Nb5 | -407.521 | -199.889 |
| Nb5 | 207.475 | Nb5 | -407.521 | -200.045 |
| Ag1 | 368.772 | Ag1 | -793.485 | -424.713 |
| Ag2 | 368.621 | Ag3 | -793.532 | -424.911 |
| Ag3 | 368.571 | Ag3 | -793.532 | -424.961 |

### NbCl5, a competing phase

Within 0.02 Å its space group is C2/m, and its cell of 36 atoms has these vectors in Å, which fix x, y and z: a₁ = (-0.0517, 0.0000, 5.8012); a₂ = (9.1075, -8.8523, -0.0009); a₃ = (9.1075, 8.8523, -0.0009). Each atom's number in VASP's tables for this cell (a supercell has its own), its site and its fractional coordinates are:

```
  1 Cl1   0.74970 0.66246 0.46616
  2 Cl1   0.25030 0.53384 0.33754
  3 Cl1   0.25030 0.33754 0.53384
  4 Cl1   0.74970 0.46616 0.66247
  5 Cl2   0.22935 0.80323 0.41790
  6 Cl2   0.77065 0.58210 0.19677
  7 Cl3   0.25428 0.75085 0.13648
  8 Cl3   0.74572 0.86352 0.24915
  9 Cl3   0.74572 0.24915 0.86352
 10 Cl3   0.25428 0.13648 0.75085
 11 Cl4   0.72970 0.79972 0.99542
 12 Cl4   0.27030 0.00458 0.20028
 13 Cl4   0.27030 0.20028 0.00458
 14 Cl4   0.72970 0.99542 0.79972
 15 Cl5   0.27125 0.94736 0.94736
 16 Cl5   0.72875 0.05264 0.05264
 17 Cl6   0.75963 0.71920 0.71920
 18 Cl6   0.24037 0.28080 0.28080
 19 Cl7   0.74195 0.53050 0.91578
 20 Cl7   0.25805 0.08422 0.46950
 21 Cl7   0.25805 0.46950 0.08422
 22 Cl7   0.74195 0.91578 0.53050
 23 Cl8   0.22066 0.67148 0.86697
 24 Cl8   0.77934 0.13303 0.32852
 25 Cl8   0.77934 0.32852 0.13303
 26 Cl8   0.22066 0.86697 0.67148
 27 Cl9   0.21019 0.61394 0.61394
 28 Cl9   0.78981 0.38606 0.38606
 29 Cl2   0.22935 0.41790 0.80323
 30 Cl2   0.77065 0.19677 0.58210
 31 Nb1   0.98545 0.77827 0.55523
 32 Nb1   0.01455 0.44477 0.22173
 33 Nb1   0.01455 0.22173 0.44477
 34 Nb1   0.98545 0.55523 0.77827
 35 Nb2   0.50000 0.11144 0.88856
 36 Nb2   0.50000 0.88856 0.11144
```

(This table is printed above, under “NMR shieldings of Nb5Ag3Cl28, polymorph S2”.)

The ground state in r²SCAN, on a 4×2×2 mesh, where the highest filled level is at -0.0173 and the lowest empty one at 2.4388 eV. Its core levels, by atom, are:

```
       N       E                     dE             d eps       ncg     rms          rms(c)
DAV:   9    -0.391859597191E+03   -0.40114E-05   -0.14069E-05  2060   0.139E-02
   1 F= -.39185960E+03 E0= -.39185960E+03  d E =-.148255E-44

the core state eigenenergies are
   1-  1s  -2776.2459  2s   -254.2907  2p   -193.1795
   2-  1s  -2776.2459  2s   -254.2907  2p   -193.1795
   3-  1s  -2776.2459  2s   -254.2907  2p   -193.1795
   4-  1s  -2776.2459  2s   -254.2907  2p   -193.1795
   5-  1s  -2776.7897  2s   -254.8296  2p   -193.7188
   6-  1s  -2776.7897  2s   -254.8296  2p   -193.7188
   7-  1s  -2776.7888  2s   -254.8292  2p   -193.7183
   8-  1s  -2776.7888  2s   -254.8292  2p   -193.7183
   9-  1s  -2776.7888  2s   -254.8292  2p   -193.7183
  10-  1s  -2776.7888  2s   -254.8292  2p   -193.7183
  11-  1s  -2776.2448  2s   -254.2895  2p   -193.1782
  12-  1s  -2776.2448  2s   -254.2895  2p   -193.1782
  13-  1s  -2776.2448  2s   -254.2895  2p   -193.1782
  14-  1s  -2776.2448  2s   -254.2895  2p   -193.1782
  15-  1s  -2776.5230  2s   -254.5673  2p   -193.4559
  16-  1s  -2776.5230  2s   -254.5673  2p   -193.4559
  17-  1s  -2776.5260  2s   -254.5702  2p   -193.4588
  18-  1s  -2776.5260  2s   -254.5702  2p   -193.4588
  19-  1s  -2776.7877  2s   -254.8279  2p   -193.7171
  20-  1s  -2776.7877  2s   -254.8279  2p   -193.7171
  21-  1s  -2776.7877  2s   -254.8279  2p   -193.7171
  22-  1s  -2776.7877  2s   -254.8279  2p   -193.7171
  23-  1s  -2776.2490  2s   -254.2937  2p   -193.1824
  24-  1s  -2776.2490  2s   -254.2937  2p   -193.1824
  25-  1s  -2776.2490  2s   -254.2937  2p   -193.1824
  26-  1s  -2776.2490  2s   -254.2937  2p   -193.1824
  27-  1s  -2776.5301  2s   -254.5744  2p   -193.4630
  28-  1s  -2776.5301  2s   -254.5744  2p   -193.4630
  29-  1s  -2776.7897  2s   -254.8296  2p   -193.7188
  30-  1s  -2776.7897  2s   -254.8296  2p   -193.7188
  31-  1s -18896.7036  2s  -2661.5473  2p  -2381.6241  3s   -451.5590  3p   -358.7732
       3d   -206.8378
  32-  1s -18896.7036  2s  -2661.5473  2p  -2381.6241  3s   -451.5590  3p   -358.7732
       3d   -206.8378
  33-  1s -18896.7036  2s  -2661.5473  2p  -2381.6241  3s   -451.5590  3p   -358.7732
       3d   -206.8378
  34-  1s -18896.7036  2s  -2661.5473  2p  -2381.6241  3s   -451.5590  3p   -358.7732
       3d   -206.8378
  35-  1s -18896.6961  2s  -2661.5401  2p  -2381.6169  3s   -451.5524  3p   -358.7667
       3d   -206.8313
  36-  1s -18896.6961  2s  -2661.5401  2p  -2381.6169  3s   -451.5524  3p   -358.7667
       3d   -206.8313
```

The ground state in LAK, on a 4×2×2 mesh, where the highest filled level is at -0.0741 and the lowest empty one at 2.4772 eV. Its core levels, by atom, are:

```
       N       E                     dE             d eps       ncg     rms          rms(c)
DAV:  11     0.476152121565E+02   -0.56506E-06   -0.39426E-06  1812   0.965E-03
   1 F= 0.47615212E+02 E0= 0.47615212E+02  d E =-.211320E-49

the core state eigenenergies are
   1-  1s  -2781.1240  2s   -257.0088  2p   -195.7477
   2-  1s  -2781.1240  2s   -257.0088  2p   -195.7477
   3-  1s  -2781.1240  2s   -257.0088  2p   -195.7477
   4-  1s  -2781.1240  2s   -257.0088  2p   -195.7477
   5-  1s  -2781.6871  2s   -257.5661  2p   -196.3054
   6-  1s  -2781.6871  2s   -257.5661  2p   -196.3054
   7-  1s  -2781.6867  2s   -257.5664  2p   -196.3056
   8-  1s  -2781.6867  2s   -257.5664  2p   -196.3056
   9-  1s  -2781.6867  2s   -257.5664  2p   -196.3056
  10-  1s  -2781.6867  2s   -257.5664  2p   -196.3056
  11-  1s  -2781.1235  2s   -257.0083  2p   -195.7472
  12-  1s  -2781.1235  2s   -257.0083  2p   -195.7472
  13-  1s  -2781.1235  2s   -257.0083  2p   -195.7472
  14-  1s  -2781.1235  2s   -257.0083  2p   -195.7472
  15-  1s  -2781.3681  2s   -257.2606  2p   -195.9989
  16-  1s  -2781.3681  2s   -257.2606  2p   -195.9989
  17-  1s  -2781.3706  2s   -257.2629  2p   -196.0012
  18-  1s  -2781.3706  2s   -257.2629  2p   -196.0012
  19-  1s  -2781.6851  2s   -257.5643  2p   -196.3036
  20-  1s  -2781.6851  2s   -257.5643  2p   -196.3036
  21-  1s  -2781.6851  2s   -257.5643  2p   -196.3036
  22-  1s  -2781.6851  2s   -257.5643  2p   -196.3036
  23-  1s  -2781.1272  2s   -257.0120  2p   -195.7508
  24-  1s  -2781.1272  2s   -257.0120  2p   -195.7508
  25-  1s  -2781.1272  2s   -257.0120  2p   -195.7508
  26-  1s  -2781.1272  2s   -257.0120  2p   -195.7508
  27-  1s  -2781.3747  2s   -257.2671  2p   -196.0054
  28-  1s  -2781.3747  2s   -257.2671  2p   -196.0054
  29-  1s  -2781.6871  2s   -257.5661  2p   -196.3054
  30-  1s  -2781.6871  2s   -257.5661  2p   -196.3054
  31-  1s -18915.4538  2s  -2671.7065  2p  -2392.7778  3s   -456.2192  3p   -363.2847
       3d   -211.0796
  32-  1s -18915.4538  2s  -2671.7065  2p  -2392.7778  3s   -456.2192  3p   -363.2847
       3d   -211.0796
  33-  1s -18915.4538  2s  -2671.7065  2p  -2392.7778  3s   -456.2192  3p   -363.2847
       3d   -211.0796
  34-  1s -18915.4538  2s  -2671.7065  2p  -2392.7778  3s   -456.2192  3p   -363.2847
       3d   -211.0796
  35-  1s -18915.4472  2s  -2671.7003  2p  -2392.7716  3s   -456.2136  3p   -363.2791
       3d   -211.0740
  36-  1s -18915.4472  2s  -2671.7003  2p  -2392.7716  3s   -456.2136  3p   -363.2791
       3d   -211.0740
```

A level's depth is the highest filled level less its own energy:

| Site | Shell | Depth in r²SCAN (eV) | Depth in LAK (eV) |
| --- | --- | --- | --- |
| Cl1 | 2p | 193.162 | 195.674 |
| Cl2 | 2p | 193.701 | 196.231 |
| Cl3 | 2p | 193.701 | 196.232 |
| Cl4 | 2p | 193.161 | 195.673 |
| Cl5 | 2p | 193.439 | 195.925 |
| Cl6 | 2p | 193.441 | 195.927 |
| Cl7 | 2p | 193.700 | 196.230 |
| Cl8 | 2p | 193.165 | 195.677 |
| Cl9 | 2p | 193.446 | 195.931 |
| Nb1 | 3d | 206.820 | 211.006 |
| Nb2 | 3d | 206.814 | 211.000 |

Its holes are made in a supercell of 72 atoms, in which a hole's images lie at least 11.6 Å away. The electron leaves the cell, whose charge a uniform background cancels.

The charge's images are screened by the electrons' permittivity, which r²SCAN gives, for independent particles and at zero frequency, as:

```
  frequency dependent      REAL DIELECTRIC FUNCTION (independent particle, no local field effects) density-density
     E(ev)        X           Y           Z          XY          YZ          ZX
  --------------------------------------------------------------------------------------------------------------
    0.000000    5.340157    4.638637    5.237372   -0.000000   -0.000000    0.107705
```

With it, Ewald's sum for a point charge in this supercell gives 0.327 eV, which the images have taken off the hole's energy and is added back.

A hole in Cl2's 2p shell, on a 2×2×2 mesh. The settings with the hole are below, and then the last cycles without it and with it.

```
ENCUT = 450
LREAL = Auto
NBANDS = 287
ISMEAR = 0
SIGMA = 0.03
METAGGA = R2SCAN
ICORELEVEL = 2
CLNT = 1
CLN = 2
CLL = 1
CLZ = 1
NELECT = 552.0

       N       E                     dE             d eps       ncg     rms          rms(c)
DAV:   7    -0.763940405317E+03    0.18088E-03   -0.37585E-03  7528   0.151E-01    0.122E-01
DAV:   8    -0.763940345604E+03    0.59712E-04   -0.59412E-04  5288   0.614E-02
   1 F= -.76394035E+03 E0= -.76394035E+03  d E =-.152001E-20
the core state eigenenergies are
   1-  1s  -2777.2266  2s   -255.2701  2p   -194.1590

       N       E                     dE             d eps       ncg     rms          rms(c)
DAV:  14    -0.850755879924E+03    0.10678E-03   -0.45661E-04  4480   0.612E-02    0.149E-01
DAV:  15    -0.850755859170E+03    0.20754E-04   -0.20699E-04  3224   0.417E-02
   1 F= -.85075586E+03 E0= -.85075586E+03  d E =-.519574E-28
```

VASP's list of core levels for the supercell without the hole has it at -194.1590 eV. So the hole adds (-850.756) − (-763.940) + (-194.159) + 0.327 = -280.648 eV to the level's depth.

A hole in Cl4's 2p shell, on a 2×2×2 mesh. The settings with the hole are below, and then the last cycles without it and with it.

```
ENCUT = 450
LREAL = Auto
NBANDS = 287
ISMEAR = 0
SIGMA = 0.03
METAGGA = R2SCAN
ICORELEVEL = 2
CLNT = 1
CLN = 2
CLL = 1
CLZ = 1
NELECT = 552.0

       N       E                     dE             d eps       ncg     rms          rms(c)
DAV:   7    -0.763941738039E+03    0.15028E-03   -0.34287E-03  7320   0.145E-01    0.125E-01
DAV:   8    -0.763941674714E+03    0.63325E-04   -0.55977E-04  5128   0.602E-02
   1 F= -.76394167E+03 E0= -.76394167E+03  d E =-.134564E-20
the core state eigenenergies are
   1-  1s  -2776.6711  2s   -254.7184  2p   -193.6069

       N       E                     dE             d eps       ncg     rms          rms(c)
DAV:  15    -0.851325824502E+03    0.10968E-03   -0.59655E-04  4824   0.730E-02    0.640E-02
DAV:  16    -0.851325825871E+03   -0.13688E-05   -0.70963E-04  5552   0.552E-02
   1 F= -.85132583E+03 E0= -.85132583E+03  d E =-.582341E-18
```

VASP's list of core levels for the supercell without the hole has it at -193.6069 eV. So the hole adds (-851.326) − (-763.942) + (-193.607) + 0.327 = -280.664 eV to the level's depth.

A hole in Cl6's 2p shell, on a 2×2×2 mesh. The settings with the hole are below, and then the last cycles without it and with it.

```
ENCUT = 450
LREAL = Auto
NBANDS = 287
ISMEAR = 0
SIGMA = 0.03
METAGGA = R2SCAN
ICORELEVEL = 2
CLNT = 1
CLN = 2
CLL = 1
CLZ = 1
NELECT = 552.0

       N       E                     dE             d eps       ncg     rms          rms(c)
DAV:   7    -0.763944584693E+03    0.17764E-03   -0.35483E-03  7360   0.148E-01    0.126E-01
DAV:   8    -0.763944525844E+03    0.58848E-04   -0.59907E-04  5256   0.611E-02
   1 F= -.76394453E+03 E0= -.76394453E+03  d E =-.131027E-20
the core state eigenenergies are
   1-  1s  -2776.9393  2s   -254.9870  2p   -193.8753

       N       E                     dE             d eps       ncg     rms          rms(c)
DAV:  17    -0.850906733575E+03    0.27177E-04   -0.87912E-04  6448   0.656E-02    0.587E-02
DAV:  18    -0.850906724977E+03    0.85980E-05   -0.17622E-04  2888   0.401E-02
   1 F= -.85090672E+03 E0= -.85090672E+03  d E =-.154101E-11
```

VASP's list of core levels for the supercell without the hole has it at -193.8753 eV. So the hole adds (-850.907) − (-763.945) + (-193.875) + 0.327 = -280.511 eV to the level's depth.

A hole in Nb1's 3d shell, on a 2×2×2 mesh. The settings with the hole are below, and then the last cycles without it and with it.

```
ENCUT = 450
LREAL = Auto
NBANDS = 288
ISMEAR = 0
SIGMA = 0.03
NELECT = 554.0
METAGGA = R2SCAN
ICORELEVEL = 2
CLNT = 2
CLN = 3
CLL = 2
CLZ = 1

       N       E                     dE             d eps       ncg     rms          rms(c)
DAV:   7    -0.765622422480E+03    0.10393E-04   -0.10618E-03  6056   0.841E-02    0.922E-02
DAV:   8    -0.765622399567E+03    0.22913E-04   -0.10271E-04  2816   0.390E-02
   1 F= -.76562240E+03 E0= -.76562240E+03  d E =-.156912E-11
the core state eigenenergies are
  61-  1s -18897.0401  2s  -2661.8839  2p  -2381.9606  3s   -451.8973  3p   -359.1115
       3d   -207.1761

       N       E                     dE             d eps       ncg     rms          rms(c)
DAV:  40    -0.966069449822E+03    0.13340E-03   -0.85587E-04  5888   0.592E-02    0.669E-01
DAV:  41    -0.966069498977E+03   -0.49155E-04   -0.94769E-05  2560   0.308E-02
   1 F= -.96606950E+03 E0= -.96606950E+03  d E =-.100167E-13
```

VASP's list of core levels for the supercell without the hole has it at -207.1761 eV. So the hole adds (-966.069) − (-765.622) + (-207.176) + 0.327 = -407.296 eV to the level's depth.

| Site | Depth (eV) | Hole taken from | What it adds (eV) | Sum (eV) |
| --- | --- | --- | --- | --- |
| Cl1 | 193.162 | Cl4 | -280.664 | -87.502 |
| Cl2 | 193.701 | Cl2 | -280.648 | -86.946 |
| Cl3 | 193.701 | Cl2 | -280.648 | -86.947 |
| Cl4 | 193.161 | Cl4 | -280.664 | -87.503 |
| Cl5 | 193.439 | Cl6 | -280.511 | -87.072 |
| Cl6 | 193.441 | Cl6 | -280.511 | -87.069 |
| Cl7 | 193.700 | Cl2 | -280.648 | -86.948 |
| Cl8 | 193.165 | Cl4 | -280.664 | -87.499 |
| Cl9 | 193.446 | Cl6 | -280.511 | -87.065 |
| Nb1 | 206.820 | Nb1 | -407.296 | -200.476 |
| Nb2 | 206.814 | Nb1 | -407.296 | -200.482 |

### AgCl, a competing phase

Within 0.02 Å its space group is Fm-3m, and its cell of 2 atoms has these vectors in Å, which fix x, y and z: a₁ = (0.0000, 2.7515, 2.7515); a₂ = (2.7515, 0.0000, 2.7515); a₃ = (2.7515, 2.7515, 0.0000). Each atom's number in VASP's tables for this cell (a supercell has its own), its site and its fractional coordinates are:

```
  1 Cl1   0.00000 0.00000 0.00000
  2 Ag1   0.50000 0.50000 0.50000
```

| Site | Atoms in the cell | Neighbours (within 1.2 times either atom's nearest, as they are or scaled by covalent radii, with no atom but hydrogen between; a cation among anions lists only those) |
| --- | --- | --- |
| Cl1 | 1 | 6 Ag at 2.75 Å |
| Ag1 | 1 | 6 Cl at 2.75 Å |

The ground state in r²SCAN, on a 7×7×7 mesh, where the highest filled level is at 3.0691 and the lowest empty one at 4.6329 eV. Its core levels, by atom, are:

```
       N       E                     dE             d eps       ncg     rms          rms(c)
DAV:   8    -0.265514790389E+02   -0.11020E-06   -0.65774E-08  1216   0.156E-03
   1 F= -.26551479E+02 E0= -.26551479E+02  d E =-.318234E-64

the core state eigenenergies are
   1-  1s  -2774.8580  2s   -252.8349  2p   -191.7295
   2-  1s -25426.8053  2s  -3760.1765  2p  -3377.8481  3s   -692.9275  3p   -566.0951
       3d   -366.0295
```

The ground state in LAK, on a 7×7×7 mesh, where the highest filled level is at 3.1656 and the lowest empty one at 5.1815 eV. Its core levels, by atom, are:

```
       N       E                     dE             d eps       ncg     rms          rms(c)
DAV:   9     0.282450008467E+02    0.37916E-06   -0.63014E-08  1248   0.172E-03
   1 F= 0.28245001E+02 E0= 0.28245001E+02  d E =-.713996E-32

the core state eigenenergies are
   1-  1s  -2779.3997  2s   -255.2565  2p   -193.9976
   2-  1s -25447.9594  2s  -3771.7064  2p  -3390.4315  3s   -697.4529  3p   -570.6344
       3d   -370.8249
```

A level's depth is the highest filled level less its own energy:

| Site | Shell | Depth in r²SCAN (eV) | Depth in LAK (eV) |
| --- | --- | --- | --- |
| Cl1 | 2p | 194.799 | 197.163 |
| Ag1 | 3d | 369.099 | 373.990 |

Its holes are made in a supercell of 26 atoms, in which a hole's images lie at least 8.7 Å away. The electron leaves the cell, whose charge a uniform background cancels.

The charge's images are screened by the electrons' permittivity, which r²SCAN gives, for independent particles and at zero frequency, as:

```
  frequency dependent      REAL DIELECTRIC FUNCTION (independent particle, no local field effects) density-density
     E(ev)        X           Y           Z          XY          YZ          ZX
  --------------------------------------------------------------------------------------------------------------
    0.000000    4.706765    4.706765    4.706765   -0.000000   -0.000000    0.000000
```

With it, Ewald's sum for a point charge in this supercell gives 0.541 eV, which the images have taken off the hole's energy and is added back.

A hole in Cl1's 2p shell, on a 3×3×3 mesh. The settings with the hole are below, and then the last cycles without it and with it.

```
ENCUT = 450
LREAL = Auto
NBANDS = 125
ISMEAR = 0
SIGMA = 0.03
METAGGA = R2SCAN
ICORELEVEL = 2
CLNT = 1
CLN = 2
CLL = 1
CLZ = 1
NELECT = 234.0

       N       E                     dE             d eps       ncg     rms          rms(c)
DAV:   6    -0.372301563201E+03    0.16603E-03   -0.66178E-04  1568   0.710E-02    0.387E-02
DAV:   7    -0.372301551777E+03    0.11424E-04   -0.75024E-05  1112   0.390E-02
   1 F= -.37230155E+03 E0= -.37230155E+03  d E =-.339904E-15
the core state eigenenergies are
   1-  1s  -2774.2255  2s   -252.2004  2p   -191.0952

       N       E                     dE             d eps       ncg     rms          rms(c)
DAV:  11    -0.462468718433E+03   -0.37527E-04   -0.17811E-04  1547   0.533E-02    0.530E-02
DAV:  12    -0.462468718141E+03    0.29212E-06   -0.11045E-04  1027   0.461E-02
   1 F= -.46246872E+03 E0= -.46246872E+03  d E =-.580168E-18
```

VASP's list of core levels for the supercell without the hole has it at -191.0952 eV. So the hole adds (-462.469) − (-372.302) + (-191.095) + 0.541 = -280.721 eV to the level's depth.

A hole in Ag1's 3d shell, on a 3×3×3 mesh. The settings with the hole are below, and then the last cycles without it and with it.

```
ENCUT = 450
LREAL = Auto
NBANDS = 129
ISMEAR = 0
SIGMA = 0.03
NELECT = 242.0
METAGGA = R2SCAN
ICORELEVEL = 2
CLNT = 2
CLN = 3
CLL = 2
CLZ = 1

       N       E                     dE             d eps       ncg     rms          rms(c)
DAV:   7    -0.370197164590E+03    0.15776E-04   -0.54587E-04  2262   0.181E-01    0.287E-02
DAV:   8    -0.370197161689E+03    0.29011E-05   -0.20372E-05   912   0.639E-02
   1 F= -.37019716E+03 E0= -.37019716E+03  d E =-.928796E-28
the core state eigenenergies are
  14-  1s -25426.0182  2s  -3759.4214  2p  -3377.0882  3s   -692.2295  3p   -565.3970
       3d   -365.3270

       N       E                     dE             d eps       ncg     rms          rms(c)
DAV:  11    -0.798722298342E+03    0.32342E-04   -0.11388E-04  1224   0.585E-02    0.842E-02
DAV:  12    -0.798722303786E+03   -0.54437E-05   -0.18267E-04  1584   0.670E-02
   1 F= -.79872230E+03 E0= -.79872230E+03  d E =-.531470E-54
```

VASP's list of core levels for the supercell without the hole has it at -365.3270 eV. So the hole adds (-798.722) − (-370.197) + (-365.327) + 0.541 = -793.311 eV to the level's depth.

| Site | Depth (eV) | Hole taken from | What it adds (eV) | Sum (eV) |
| --- | --- | --- | --- | --- |
| Cl1 | 194.799 | Cl1 | -280.721 | -85.922 |
| Ag1 | 369.099 | Ag1 | -793.311 | -424.212 |

### Shifts

The mean of Cl's sums in NbCl5, weighted by atoms, is -87.193 eV. So Cl1's line lies at -86.797 − (-87.193) = +0.40 eV from it. The column without the hole is the same difference of the depths alone, and the error bar is how much that changes in LAK.

| Element | Reference | Mean of its sums (eV) |
| --- | --- | --- |
| Cl | NbCl5 | -87.193 |
| Nb | NbCl5 | -200.478 |
| Ag | AgCl | -424.212 |

| Line | Phase | Site | Atoms | Reference | Shift (eV) | That shell's level, without the hole (eV) | Own hole |
| --- | --- | --- | --- | --- | --- | --- | --- |
| Cl 2p | S2 | Cl1 | 1 | NbCl5 | +0.40 ± 0.04 | +0.43 | no |
| Cl 2p | S2 | Cl2 | 1 | NbCl5 | +1.04 ± 0.06 | +1.10 | no |
| Cl 2p | S2 | Cl3 | 1 | NbCl5 | +0.60 ± 0.05 | +0.72 | no |
| Cl 2p | S2 | Cl4 | 1 | NbCl5 | +0.30 ± 0.01 | +0.33 | yes |
| Cl 2p | S2 | Cl5 | 1 | NbCl5 | +0.73 ± 0.05 | +0.85 | yes |
| Cl 2p | S2 | Cl6 | 1 | NbCl5 | +0.51 ± 0.03 | +0.54 | yes |
| Cl 2p | S2 | Cl7 | 1 | NbCl5 | +1.00 ± 0.06 | +1.06 | no |
| Cl 2p | S2 | Cl8 | 1 | NbCl5 | +0.48 ± 0.04 | +0.53 | yes |
| Cl 2p | S2 | Cl9 | 1 | NbCl5 | +0.44 ± 0.02 | +0.48 | no |
| Cl 2p | S2 | Cl10 | 1 | NbCl5 | +0.71 ± 0.01 | +0.75 | yes |
| Cl 2p | S2 | Cl11 | 1 | NbCl5 | +0.37 ± 0.04 | +0.40 | no |
| Cl 2p | S2 | Cl12 | 1 | NbCl5 | +0.45 ± 0.04 | +0.50 | no |
| Cl 2p | S2 | Cl13 | 1 | NbCl5 | +1.00 ± 0.05 | +1.07 | no |
| Cl 2p | S2 | Cl14 | 1 | NbCl5 | +1.10 ± 0.06 | +1.17 | yes |
| Cl 2p | S2 | Cl15 | 1 | NbCl5 | +0.69 ± 0.01 | +0.73 | no |
| Cl 2p | S2 | Cl16 | 1 | NbCl5 | +0.55 ± 0.02 | +0.59 | no |
| Cl 2p | S2 | Cl17 | 1 | NbCl5 | +0.70 ± 0.03 | +0.74 | no |
| Cl 2p | S2 | Cl18 | 1 | NbCl5 | +0.71 ± 0.05 | +0.83 | no |
| Cl 2p | S2 | Cl19 | 1 | NbCl5 | +0.60 ± 0.05 | +0.72 | no |
| Cl 2p | S2 | Cl20 | 1 | NbCl5 | +0.77 ± <0.01 | +0.82 | no |
| Cl 2p | S2 | Cl21 | 1 | NbCl5 | +0.52 ± 0.03 | +0.57 | no |
| Cl 2p | S2 | Cl22 | 1 | NbCl5 | +0.59 ± 0.04 | +0.64 | no |
| Cl 2p | S2 | Cl23 | 1 | NbCl5 | +0.47 ± 0.04 | +0.52 | no |
| Cl 2p | S2 | Cl24 | 1 | NbCl5 | +0.92 ± 0.01 | +0.82 | yes |
| Cl 2p | S2 | Cl25 | 1 | NbCl5 | +0.50 ± 0.02 | +0.54 | no |
| Cl 2p | S2 | Cl26 | 1 | NbCl5 | +0.59 ± 0.05 | +0.71 | no |
| Cl 2p | S2 | Cl27 | 1 | NbCl5 | +0.60 ± 0.05 | +0.72 | no |
| Cl 2p | S2 | Cl28 | 1 | NbCl5 | +0.98 ± 0.02 | +0.87 | no |
| Cl 2p | NbCl5 | Cl1 | 4 | NbCl5 | -0.31 ± <0.01 | -0.27 | no |
| Cl 2p | NbCl5 | Cl2 | 4 | NbCl5 | +0.25 ± 0.02 | +0.27 | yes |
| Cl 2p | NbCl5 | Cl3 | 4 | NbCl5 | +0.25 ± 0.02 | +0.27 | no |
| Cl 2p | NbCl5 | Cl4 | 4 | NbCl5 | -0.31 ± <0.01 | -0.27 | yes |
| Cl 2p | NbCl5 | Cl5 | 2 | NbCl5 | +0.12 ± 0.03 | +0.00 | no |
| Cl 2p | NbCl5 | Cl6 | 2 | NbCl5 | +0.12 ± 0.03 | +0.01 | yes |
| Cl 2p | NbCl5 | Cl7 | 4 | NbCl5 | +0.25 ± 0.02 | +0.27 | no |
| Cl 2p | NbCl5 | Cl8 | 4 | NbCl5 | -0.31 ± <0.01 | -0.27 | no |
| Cl 2p | NbCl5 | Cl9 | 2 | NbCl5 | +0.13 ± 0.03 | +0.01 | no |
| Cl 2p | AgCl | Cl1 | 1 | NbCl5 | +1.27 ± 0.15 | +1.36 | yes |
| Nb 3d | S2 | Nb1 | 1 | NbCl5 | +0.62 ± 0.36 | +0.75 | no |
| Nb 3d | S2 | Nb2 | 1 | NbCl5 | +0.64 ± 0.35 | +0.77 | yes |
| Nb 3d | S2 | Nb3 | 1 | NbCl5 | +0.75 ± 0.36 | +0.88 | no |
| Nb 3d | S2 | Nb4 | 1 | NbCl5 | +0.59 ± 0.36 | +0.81 | no |
| Nb 3d | S2 | Nb5 | 1 | NbCl5 | +0.43 ± 0.35 | +0.66 | yes |
| Nb 3d | NbCl5 | Nb1 | 4 | NbCl5 | +0.00 ± <0.01 | +0.00 | yes |
| Nb 3d | NbCl5 | Nb2 | 2 | NbCl5 | +0.00 ± <0.01 | +0.00 | no |
| Ag 3d | S2 | Ag1 | 1 | AgCl | -0.50 ± 0.01 | -0.33 | yes |
| Ag 3d | S2 | Ag2 | 1 | AgCl | -0.70 ± <0.01 | -0.48 | no |
| Ag 3d | S2 | Ag3 | 1 | AgCl | -0.75 ± <0.01 | -0.53 | yes |

Where a hole closes the gap in one of two crystals that are compared, that crystal's correction for images is added to the ± of that line's shifts and spacings, and where it does in both, the difference between their corrections is.

The spacing of two elements' lines needs no valence top, and no correction for images while both holes stay compact, so its change from a competing phase is the surer mark. Its error bar is how much the same change, taken from the depths alone, differs in LAK.

| Lines | Phase | Competing phase | Difference of the mean sums (eV) | The same in the competing phase (eV) | Change (eV) |
| --- | --- | --- | --- | --- | --- |
| Nb 3d − Cl 2p | S2 | NbCl5 | -113.333 | -113.285 | -0.05 ± 0.34 |
| Ag 3d − Cl 2p | S2 | AgCl | -338.323 | -338.290 | -0.03 ± 0.17 |

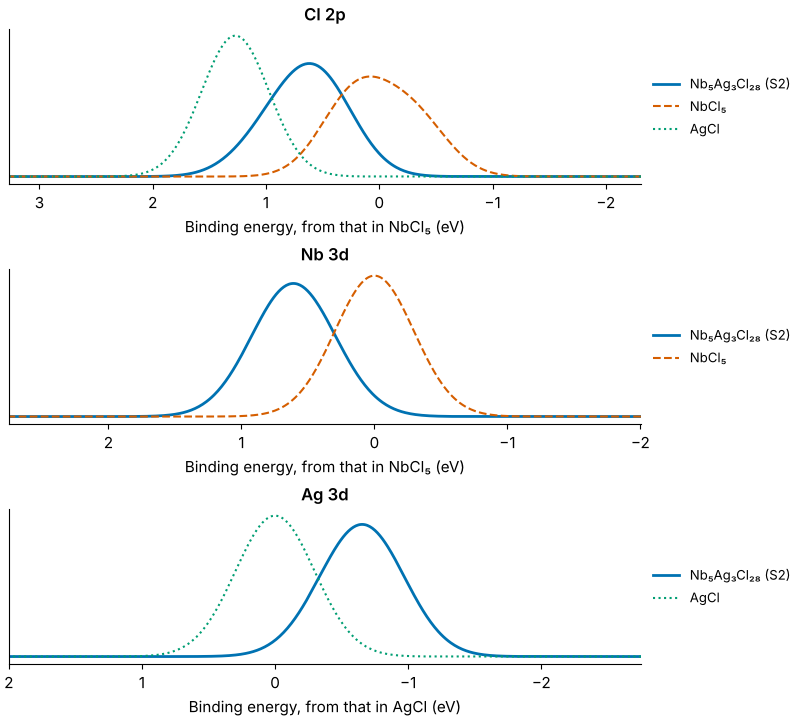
The core-level photoemission lines of Nb5Ag3Cl28 (S2) and of its competing phases, with a core hole, in r²SCAN. Each crystal's energies are counted from its own valence top, or Fermi level if it has no gap, so unless both are metals, an offset between two crystals' lines includes the difference between those zeros. Each panel's zero is the mean line of the phase that its axis names. Lines are drawn 0.7 eV wide, without spin–orbit partners or satellites.


Each is the whole time from the start to the converged result. Like runs can differ several times over from one machine to another.

```
```

## X-ray absorption at the K edges of Nb5Ag3Cl28, polymorph S2

At a K edge an X-ray lifts a 1s electron into the empty states that have p character at the same atom. The edge's place follows the atom's charge, and its shape the neighbours' arrangement, so it is a fingerprint of the site that needs no long-range order. An electron-loss spectrum at small angles has the same shape.

The hole pulls those states down, so it is put in. For each absorbing site a supercell is converged in r²SCAN at a cutoff of 450 eV, with the atoms held and one electron taken from that atom's 1s shell. With that density held, many more bands are found on a mesh at least as fine, and VASP sums the dipole transitions into the imaginary permittivity ε₂. It prints that multiplied by the factor CH_AMPLIFICATION, and the cross-section is σ = ωε₂V/c, with V the supercell's volume.

A transition's energy is the cost of making the hole, plus the empty level's own energy, which in a metal is counted from the Fermi level. That holds a constant of the absorber's PAW file, so only differences between crystals have meaning. The absorbing atom can have a fuller PAW file than the others, with its hole or without, so one supercell's energy and count of electrons can differ from one absorbing element to the next. The holes are made on sites that are picked to differ in the ground state's core levels and in neighbours, and each stands for the sites that are most like it in both. Quadrupole transitions, spin–orbit coupling, vibrations, multiplets and the hole's lifetime are left out.

Polymorph S2 has the space group P1 and 36 atoms in its cell.

For reference, NbCl5 and AgCl are relaxed in the same way and put through the same calculation. They made up the lowest mixture of competing phases at 0 K in the learned potential of the structure search. DFT may favour another mixture, so a sample that split could hold other phases, with other spectra.

### Nb5Ag3Cl28, polymorph S2

Within 0.02 Å its space group is P1, and its cell of 36 atoms has these vectors in Å, which fix x, y and z: a₁ = (6.3159, -0.0151, 0.0022); a₂ = (-3.0131, 10.8041, 0.0533); a₃ = (-0.0234, -0.0158, 13.4723). Each atom's number in VASP's tables for this cell (a supercell has its own), its site and its fractional coordinates are:

(This output is printed above, under “Core-level photoemission of Nb5Ag3Cl28, polymorph S2”.)

(This table is printed above, under “NMR shieldings of Nb5Ag3Cl28, polymorph S2”.)

Its holes are made in a supercell of 72 atoms, in which a hole's images lie at least 11.3 Å away. The electron leaves the cell, whose charge a uniform background cancels.

With this electronic permittivity, from r²SCAN for independent particles, the images' energy is 0.315 eV.

```
  frequency dependent      REAL DIELECTRIC FUNCTION (independent particle, no local field effects) density-density
     E(ev)        X           Y           Z
  ------------------------------------------------
    0.000000    5.311020    5.296369    5.254427
```

Only the diagonal is shown and used.

A hole in Cl4's 1s shell, on a 2×2×2 mesh. The settings with the hole are below, and then the last cycles without it and with it.

```
ENCUT = 450
LREAL = Auto
NBANDS = 295
ISMEAR = 0
SIGMA = 0.03
METAGGA = R2SCAN
ICORELEVEL = 2
CLNT = 1
CLN = 1
CLL = 0
CLZ = 1
NELECT = 568.0

       N       E                     dE             d eps       ncg     rms          rms(c)
DAV:   7    -0.808319703807E+03   -0.68382E-04   -0.27455E-03  6945   0.122E-01    0.113E-01
DAV:   8    -0.808319651924E+03    0.51883E-04   -0.20604E-04  3210   0.532E-02
   1 F= -.80831965E+03 E0= -.80831965E+03  d E =-.511731E-25
the core state eigenenergies are
   1-  1s  -2776.2953  2s   -254.3357  2p   -193.2248

       N       E                     dE             d eps       ncg     rms          rms(c)
DAV:  17    -0.783214530544E+03   -0.33315E-04   -0.74691E-04  5820   0.661E-02    0.644E-02
DAV:  18    -0.783214504530E+03    0.26014E-04   -0.67193E-05  3120   0.237E-02
   1 F= -.78321450E+03 E0= -.78321450E+03  d E =-.106181E-17
```

The transitions use 1320 bands on a 3×3×2 mesh, and are amplified 300000 times. These are VASP's rows round the strongest, with the energy in eV on its own scale and ε₂ along xx, yy and zz, cut of the off-diagonal columns, which aren't used:

```
   2755.136076451908      0.000160362450      0.000819399769      0.000123897401
   2755.160038718137      0.002018178771      0.010319486188      0.001562872717
   2755.184000984365      0.016149689717      0.082634241332      0.012535416740
   2755.207963250593      0.082160800657      0.420676543187      0.063921890322
   2755.231925516822      0.265701149588      1.361299672957      0.207196495062
   2755.255887783050      0.546096485313      2.799588225163      0.426825613690
   2755.279850049279      0.713182292910      3.658279070721      0.558671948231
   2755.303812315507      0.591679822716      3.036694700072      0.464512098439
   2755.327774581736      0.311761194605      1.600887985802      0.245279528776
   2755.351736847964      0.104303041447      0.535854497186      0.082231295655
   2755.375699114193      0.022151363158      0.113853964985      0.017498909936
   2755.399661380421      0.002985530558      0.015351620233      0.002363034090
   2755.423623646650      0.000255300287      0.001313277036      0.000202443867
```

In the strongest row the mean of xx, yy and zz is 1.64, so before any further broadening σ = 2755.3 eV × (1.64/300000) × 1837 Å³/(ħc = 1973.3 eV Å) = 1.41 Mb, as 1 Å² is 100 Mb. The table's scale differs from the bands' by a constant, and on theirs that row is at 4.06 eV.

With the PAW file's arbitrary constant, the hole changes the energy by (-783.215) − (-808.320) = 25.105 eV, and the lowest empty level is at 1.661 eV. So on the scale with that constant, which isn't the photon's energy, the transitions begin at 26.767 eV. This site stands for Cl4, Cl9, Cl25.

A hole in Cl5's 1s shell, on a 2×2×2 mesh. The settings with the hole are below, and then the last cycles without it and with it.

```
ENCUT = 450
LREAL = Auto
NBANDS = 295
ISMEAR = 0
SIGMA = 0.03
METAGGA = R2SCAN
ICORELEVEL = 2
CLNT = 1
CLN = 1
CLL = 0
CLZ = 1
NELECT = 568.0

       N       E                     dE             d eps       ncg     rms          rms(c)
DAV:   7    -0.808317063508E+03   -0.74977E-04   -0.27124E-03  6900   0.121E-01    0.113E-01
DAV:   8    -0.808317011135E+03    0.52373E-04   -0.20267E-04  3210   0.528E-02
   1 F= -.80831701E+03 E0= -.80831701E+03  d E =-.286765E-25
the core state eigenenergies are
   1-  1s  -2776.8189  2s   -254.8627  2p   -193.7516

       N       E                     dE             d eps       ncg     rms          rms(c)
DAV:  17    -0.782768009537E+03   -0.15121E-03   -0.42645E-04  4665   0.568E-02    0.949E-02
DAV:  18    -0.782768032133E+03   -0.22597E-04   -0.84971E-05  3060   0.346E-02
   1 F= -.78276803E+03 E0= -.78276803E+03  d E =-.269387E-17
```

The transitions use 1320 bands on a 3×3×2 mesh, and are amplified 300000 times. These are VASP's rows round the strongest, with the energy in eV on its own scale and ε₂ along xx, yy and zz, cut of the off-diagonal columns, which aren't used:

```
   2754.847517031386      0.001888898084      0.000522324444      0.000353742495
   2754.871489514256      0.021047485337      0.005818902696      0.003941814060
   2754.895461997125      0.148432450376      0.041027593630      0.027799677126
   2754.919434479995      0.662560924182      0.183095043371      0.124093557324
   2754.943406962865      1.872068103816      0.517217613986      0.350634717628
   2754.967379445735      3.348464680433      0.924901882115      0.627171033725
   2754.991351928605      3.791629962474      1.047060197365      0.710182860466
   2755.015324411474      2.718243435667      0.750459801577      0.509135507879
   2755.039296894344      1.233833985188      0.340554781692      0.231099644900
   2755.063269377214      0.354611072917      0.097852449489      0.066418488160
   2755.087241860083      0.064534699360      0.017803282259      0.012087061082
   2755.111214342953      0.007436947024      0.002051102389      0.001392866299
   2755.135186825823      0.000542710042      0.000149639126      0.000101640440
```

In the strongest row the mean of xx, yy and zz is 1.85, so before any further broadening σ = 2755.0 eV × (1.85/300000) × 1837 Å³/(ħc = 1973.3 eV Å) = 1.58 Mb, as 1 Å² is 100 Mb. The table's scale differs from the bands' by a constant, and on theirs that row is at 3.77 eV.

With the PAW file's arbitrary constant, the hole changes the energy by (-782.768) − (-808.317) = 25.549 eV, and the lowest empty level is at 1.363 eV. So on the scale with that constant, which isn't the photon's energy, the transitions begin at 26.912 eV. This site stands for Cl3, Cl5, Cl18, Cl19, Cl26, Cl27.

A hole in Cl6's 1s shell, on a 2×2×2 mesh. The settings with the hole are below, and then the last cycles without it and with it.

```
ENCUT = 450
LREAL = Auto
NBANDS = 295
ISMEAR = 0
SIGMA = 0.03
METAGGA = R2SCAN
ICORELEVEL = 2
CLNT = 1
CLN = 1
CLL = 0
CLZ = 1
NELECT = 568.0

       N       E                     dE             d eps       ncg     rms          rms(c)
DAV:   7    -0.808320989148E+03   -0.70197E-04   -0.27183E-03  6960   0.122E-01    0.113E-01
DAV:   8    -0.808320934922E+03    0.54227E-04   -0.20616E-04  3210   0.535E-02
   1 F= -.80832093E+03 E0= -.80832093E+03  d E =-.489823E-25
the core state eigenenergies are
   1-  1s  -2776.5131  2s   -254.5428  2p   -193.4327

       N       E                     dE             d eps       ncg     rms          rms(c)
DAV:  16    -0.782990241980E+03    0.90622E-04   -0.11897E-03  6435   0.938E-02    0.548E-02
DAV:  17    -0.782990271844E+03   -0.29864E-04   -0.62498E-04  5955   0.535E-02
   1 F= -.78299027E+03 E0= -.78299027E+03  d E =-.223945E-25
```

The transitions use 1320 bands on a 3×3×2 mesh, and are amplified 300000 times. These are VASP's rows round the strongest, with the energy in eV on its own scale and ε₂ along xx, yy and zz, cut of the off-diagonal columns, which aren't used:

```
   2755.010903128240      0.001212331670      0.000309987027      0.000519150149
   2755.034858759684      0.013582082332      0.003472011583      0.005816391928
   2755.058814391128      0.096292187460      0.024609212377      0.041237601740
   2755.082770022572      0.432033649358      0.110386331435      0.185026614341
   2755.106725654017      1.226782857417      0.313368840685      0.525409374807
   2755.130681285461      2.204767331895      0.563041894566      0.944290369100
   2755.154636916905      2.507976619919      0.640310841274      1.074182623109
   2755.178592548350      1.805800375531      0.460920783645      0.773455582761
   2755.202548179794      0.823038950437      0.210022612923      0.352530080735
   2755.226503811239      0.237461416483      0.060579818764      0.101713395343
   2755.250459442683      0.043371447207      0.011061866663      0.018577936810
   2755.274415074127      0.005014960334      0.001278739751      0.002148170361
   2755.298370705571      0.000367110256      0.000093584116      0.000157255046
```

In the strongest row the mean of xx, yy and zz is 1.41, so before any further broadening σ = 2755.2 eV × (1.41/300000) × 1837 Å³/(ħc = 1973.3 eV Å) = 1.2 Mb, as 1 Å² is 100 Mb. The table's scale differs from the bands' by a constant, and on theirs that row is at 3.94 eV.

With the PAW file's arbitrary constant, the hole changes the energy by (-782.990) − (-808.321) = 25.331 eV, and the lowest empty level is at 1.698 eV. So on the scale with that constant, which isn't the photon's energy, the transitions begin at 27.029 eV. This site stands for Cl1, Cl6, Cl11, Cl16.

A hole in Cl8's 1s shell, on a 2×2×2 mesh. The settings with the hole are below, and then the last cycles without it and with it.

```
ENCUT = 450
LREAL = Auto
NBANDS = 295
ISMEAR = 0
SIGMA = 0.03
METAGGA = R2SCAN
ICORELEVEL = 2
CLNT = 1
CLN = 1
CLL = 0
CLZ = 1
NELECT = 568.0

       N       E                     dE             d eps       ncg     rms          rms(c)
DAV:   7    -0.808317345279E+03   -0.69823E-04   -0.27420E-03  6930   0.122E-01    0.113E-01
DAV:   8    -0.808317293229E+03    0.52050E-04   -0.20584E-04  3210   0.530E-02
   1 F= -.80831729E+03 E0= -.80831729E+03  d E =-.370715E-25
the core state eigenenergies are
   1-  1s  -2776.4839  2s   -254.5268  2p   -193.4158

       N       E                     dE             d eps       ncg     rms          rms(c)
DAV:  17    -0.783035492048E+03    0.59539E-04   -0.99957E-04  6195   0.839E-02    0.115E-01
DAV:  18    -0.783035467597E+03    0.24451E-04   -0.28229E-04  3855   0.378E-02
   1 F= -.78303547E+03 E0= -.78303547E+03  d E =-.218940E-18
```

The transitions use 1320 bands on a 3×3×2 mesh, and are amplified 300000 times. These are VASP's rows round the strongest, with the energy in eV on its own scale and ε₂ along xx, yy and zz, cut of the off-diagonal columns, which aren't used:

```
   2754.920526537594      0.032974322871      0.115707006151      0.089609609415
   2754.944521807845      0.030196027291      0.095355616524      0.072787779310
   2754.968517078096      0.063576530330      0.082024074756      0.053603223391
   2754.992512348347      0.276630916575      0.156298079312      0.066054705941
   2755.016507618598      0.944720939247      0.456515262354      0.161478206306
   2755.040502888849      2.085630879654      0.990882256538      0.342557304759
   2755.064498159099      2.922459118472      1.385916978372      0.478059859058
   2755.088493429350      2.594344971867      1.229964759860      0.424234233397
   2755.112488699601      1.458560464593      0.691410794715      0.238511640705
   2755.136483969852      0.519214093570      0.246101358212      0.084908936865
   2755.160479240103      0.117004683587      0.055453564012      0.019135125746
   2755.184474510354      0.016687900967      0.007908405736      0.002729284220
   2755.208469780605      0.001506078567      0.000713671265      0.000246326655
```

In the strongest row the mean of xx, yy and zz is 1.6, so before any further broadening σ = 2755.1 eV × (1.6/300000) × 1837 Å³/(ħc = 1973.3 eV Å) = 1.36 Mb, as 1 Å² is 100 Mb. The table's scale differs from the bands' by a constant, and on theirs that row is at 3.85 eV.

With the PAW file's arbitrary constant, the hole changes the energy by (-783.035) − (-808.317) = 25.282 eV, and the lowest empty level is at 1.307 eV. So on the scale with that constant, which isn't the photon's energy, the transitions begin at 26.589 eV. This site stands for Cl8, Cl12, Cl21, Cl22, Cl23.

A hole in Cl10's 1s shell, on a 2×2×2 mesh. The settings with the hole are below, and then the last cycles without it and with it.

```
ENCUT = 450
LREAL = Auto
NBANDS = 295
ISMEAR = 0
SIGMA = 0.03
METAGGA = R2SCAN
ICORELEVEL = 2
CLNT = 1
CLN = 1
CLL = 0
CLZ = 1
NELECT = 568.0

       N       E                     dE             d eps       ncg     rms          rms(c)
DAV:   7    -0.808319626833E+03   -0.72361E-04   -0.27206E-03  6930   0.121E-01    0.114E-01
DAV:   8    -0.808319574451E+03    0.52382E-04   -0.20531E-04  3210   0.529E-02
   1 F= -.80831957E+03 E0= -.80831957E+03  d E =-.316967E-25
the core state eigenenergies are
   1-  1s  -2776.7199  2s   -254.7558  2p   -193.6453

       N       E                     dE             d eps       ncg     rms          rms(c)
DAV:  16    -0.782784835161E+03    0.37547E-04   -0.18525E-03  8025   0.100E-01    0.766E-02
DAV:  17    -0.782784802103E+03    0.33058E-04   -0.20061E-04  3630   0.421E-02
   1 F= -.78278480E+03 E0= -.78278480E+03  d E =-.190404E-19
```

The transitions use 1320 bands on a 3×3×2 mesh, and are amplified 300000 times. These are VASP's rows round the strongest, with the energy in eV on its own scale and ε₂ along xx, yy and zz, cut of the off-diagonal columns, which aren't used:

```
   2754.939542788614      0.000727265135      0.001088831011      0.000000558232
   2754.963500521801      0.008143294804      0.012249877280      0.000006334575
   2754.987458254989      0.058535482272      0.088476875773      0.000046024632
   2755.011415988176      0.270144352721      0.410259275210      0.000214008456
   2755.035373721363      0.800318242377      1.220987001087      0.000636491685
   2755.059331454550      1.521418802863      2.331222688909      0.001210056460
   2755.083289187738      1.854797039619      2.853604597460      0.001469584315
   2755.107246920925      1.449043159145      2.237692772737      0.001139445212
   2755.131204654112      0.724826155174      1.123119281257      0.000563709409
   2755.155162387300      0.231930811041      0.360473633417      0.000177851096
   2755.179120120487      0.047429695098      0.073916801608      0.000035768324
   2755.203077853674      0.006193106820      0.009674811421      0.000004583591
   2755.227035586861      0.000515876144      0.000807597321      0.000000374130
```

In the strongest row the mean of xx, yy and zz is 1.57, so before any further broadening σ = 2755.1 eV × (1.57/300000) × 1837 Å³/(ħc = 1973.3 eV Å) = 1.34 Mb, as 1 Å² is 100 Mb. The table's scale differs from the bands' by a constant, and on theirs that row is at 3.87 eV.

With the PAW file's arbitrary constant, the hole changes the energy by (-782.785) − (-808.320) = 25.535 eV, and the lowest empty level is at 1.562 eV. So on the scale with that constant, which isn't the photon's energy, the transitions begin at 27.097 eV. This site stands for Cl10, Cl15, Cl17, Cl20.

A hole in Cl14's 1s shell, on a 2×2×2 mesh. The settings with the hole are below, and then the last cycles without it and with it.

```
ENCUT = 450
LREAL = Auto
NBANDS = 295
ISMEAR = 0
SIGMA = 0.03
METAGGA = R2SCAN
ICORELEVEL = 2
CLNT = 1
CLN = 1
CLL = 0
CLZ = 1
NELECT = 568.0

       N       E                     dE             d eps       ncg     rms          rms(c)
DAV:   7    -0.808315600591E+03   -0.71606E-04   -0.27058E-03  6915   0.121E-01    0.114E-01
DAV:   8    -0.808315547469E+03    0.53122E-04   -0.20493E-04  3210   0.528E-02
   1 F= -.80831555E+03 E0= -.80831555E+03  d E =-.549810E-25
the core state eigenenergies are
   1-  1s  -2777.1453  2s   -255.1855  2p   -194.0747

       N       E                     dE             d eps       ncg     rms          rms(c)
DAV:  16    -0.782383989992E+03   -0.15557E-03   -0.90001E-04  6945   0.674E-02    0.605E-02
DAV:  17    -0.782383989903E+03    0.88497E-07   -0.95080E-05  2760   0.296E-02
   1 F= -.78238399E+03 E0= -.78238399E+03  d E =-.378896E-12
```

The transitions use 1320 bands on a 3×3×2 mesh, and are amplified 300000 times. These are VASP's rows round the strongest, with the energy in eV on its own scale and ε₂ along xx, yy and zz, cut of the off-diagonal columns, which aren't used:

```
   2754.256142227190      0.000831025323      0.001864329639      0.000259983632
   2754.280142283791      0.007233897486      0.017110683837      0.001940127144
   2754.304142340392      0.050034931738      0.118453443088      0.013392303714
   2754.328142396992      0.222026223741      0.525684702409      0.059479985276
   2754.352142453593      0.632928005818      1.498781136530      0.169762665461
   2754.376142510194      1.165181703699      2.759709546415      0.312994013957
   2754.400142566795      1.392818951566      3.299688181321      0.374816679585
   2754.424142623396      1.086275004664      2.574215373521      0.292916139434
   2754.448142679998      0.554470303062      1.314377541983      0.149832124985
   2754.472142736598      0.185346169729      0.439502396458      0.050189343413
   2754.496142793199      0.040492874390      0.096046333339      0.010985651746
   2754.520142849800      0.005757960849      0.013660829122      0.001564637801
   2754.544142906401      0.000530105330      0.001257926622      0.000144234644
```

In the strongest row the mean of xx, yy and zz is 1.69, so before any further broadening σ = 2754.4 eV × (1.69/300000) × 1837 Å³/(ħc = 1973.3 eV Å) = 1.44 Mb, as 1 Å² is 100 Mb. The table's scale differs from the bands' by a constant, and on theirs that row is at 3.18 eV.

With the PAW file's arbitrary constant, the hole changes the energy by (-782.384) − (-808.316) = 25.932 eV, and the lowest empty level is at 1.008 eV. So on the scale with that constant, which isn't the photon's energy, the transitions begin at 26.940 eV. This site stands for Cl2, Cl7, Cl13, Cl14.

A hole in Cl24's 1s shell, on a 2×2×2 mesh. The settings with the hole are below, and then the last cycles without it and with it.

```
ENCUT = 450
LREAL = Auto
NBANDS = 295
ISMEAR = 0
SIGMA = 0.03
METAGGA = R2SCAN
ICORELEVEL = 2
CLNT = 1
CLN = 1
CLL = 0
CLZ = 1
NELECT = 568.0

       N       E                     dE             d eps       ncg     rms          rms(c)
DAV:   7    -0.808320483332E+03   -0.71355E-04   -0.27234E-03  6900   0.122E-01    0.113E-01
DAV:   8    -0.808320430762E+03    0.52570E-04   -0.20766E-04  3210   0.530E-02
   1 F= -.80832043E+03 E0= -.80832043E+03  d E =-.280604E-25
the core state eigenenergies are
   1-  1s  -2776.7637  2s   -254.8065  2p   -193.6953

       N       E                     dE             d eps       ncg     rms          rms(c)
DAV:  15    -0.782599191254E+03    0.46231E-04   -0.16514E-03  7590   0.103E-01    0.583E-02
DAV:  16    -0.782599236574E+03   -0.45320E-04   -0.66832E-04  5055   0.652E-02
   1 F= -.78259924E+03 E0= -.78259924E+03  d E =-.295642E-18
```

The transitions use 1320 bands on a 3×3×2 mesh, and are amplified 300000 times. These are VASP's rows round the strongest, with the energy in eV on its own scale and ε₂ along xx, yy and zz, cut of the off-diagonal columns, which aren't used:

```
   2754.883999457357      0.000002986039      0.050983903585      0.019190586773
   2754.907960653166      0.000016829953      0.228206880895      0.085915843796
   2754.931921848975      0.000081300607      0.662388693859      0.249664932722
   2754.955883044784      0.000345304240      1.310034986462      0.495611270288
   2754.979844240592      0.001133166368      1.973835365129      0.753046211398
   2755.003805436401      0.002549998255      2.583168424757      0.996575065395
   2755.027766632210      0.003727516825      2.910717168682      1.131739618374
   2755.051727828019      0.003474008172      2.465577018860      0.961819662593
   2755.075689023828      0.002052274417      1.412735633039      0.551653788392
   2755.099650219636      0.000767114681      0.523345580424      0.204392725444
   2755.123611415445      0.000181330314      0.123430174563      0.048200843678
   2755.147572611254      0.000027101463      0.018444091680      0.007201318980
   2755.171533807063      0.000002560959      0.001743608329      0.000680636244
```

In the strongest row the mean of xx, yy and zz is 1.35, so before any further broadening σ = 2755.0 eV × (1.35/300000) × 1837 Å³/(ħc = 1973.3 eV Å) = 1.15 Mb, as 1 Å² is 100 Mb. The table's scale differs from the bands' by a constant, and on theirs that row is at 3.81 eV.

With the PAW file's arbitrary constant, the hole changes the energy by (-782.599) − (-808.320) = 25.721 eV, and the lowest empty level is at 1.593 eV. So on the scale with that constant, which isn't the photon's energy, the transitions begin at 27.315 eV. This site stands for Cl24, Cl28.

A hole in Nb2's 1s shell, on a 2×2×2 mesh. The hole pulls an empty level down to the valence top or below it, and the gap, which is negative if an empty level of one spin lies under a filled one of the other, goes from 1.64 to 0.07 eV. Electrons flow into that level, and the charge may spread. The settings with the hole are below, and then the last cycles without it and with it.

```
ENCUT = 450
LREAL = Auto
NBANDS = 296
ISMEAR = 0
SIGMA = 0.03
NELECT = 570.0
METAGGA = R2SCAN
ICORELEVEL = 2
CLNT = 2
CLN = 1
CLL = 0
CLZ = 1

       N       E                     dE             d eps       ncg     rms          rms(c)
DAV:   9    -0.809993855013E+03    0.23653E-03   -0.78686E-04  6420   0.580E-02    0.114E-01
DAV:  10    -0.809993801470E+03    0.53542E-04   -0.44913E-04  4905   0.480E-02
   1 F= -.80999380E+03 E0= -.80999380E+03  d E =-.165243E-32
the core state eigenenergies are
  57-  1s -18896.8318  2s  -2661.6702  2p  -2381.7473  3s   -451.6838  3p   -358.8979
       3d   -206.9621

       N       E                     dE             d eps       ncg     rms          rms(c)
DAV:   4    -0.610442971949E+03   -0.24116E-05   -0.16547E-05  2760   0.168E-02    0.159E-01
DAV:   5    -0.610442972782E+03   -0.83326E-06   -0.88859E-06  2760   0.121E-02
   1 F= -.61044297E+03 E0= -.61044137E+03  d E =-.319596E-02
```

The transitions use 1320 bands on a 3×3×2 mesh, and are amplified 1e+07 times. These are VASP's rows round the strongest, with the energy in eV on its own scale and ε₂ along xx, yy and zz, cut of the off-diagonal columns, which aren't used:

```
  18816.346148269491      0.115181543217      0.115674479380      0.148281008800
  18816.371320098006      0.112744390717      0.101177526031      0.122908810628
  18816.396491926516      0.116048148173      0.098798752216      0.107459986805
  18816.421663755027      0.137458658206      0.107320706564      0.113908438699
  18816.446835583542      0.175908748089      0.121573745668      0.133994066601
  18816.472007412052      0.210349366059      0.130748568828      0.150445832258
  18816.497179240563      0.217306372638      0.127268558200      0.153271607793
  18816.522351069078      0.193039469334      0.119605471894      0.143480059126
  18816.547522897588      0.153489053580      0.116411391063      0.122539660119
  18816.572694726099      0.121502745947      0.115719321233      0.098349604137
  18816.597866554614      0.107882842169      0.115111528003      0.086861528724
  18816.623038383124      0.106003561343      0.109478789256      0.091059337677
  18816.648210211635      0.109415990142      0.095009556792      0.099249160794
```

In the strongest row the mean of xx, yy and zz is 0.166, so before any further broadening σ = 18816.5 eV × (0.166/1e+07) × 1837 Å³/(ħc = 1973.3 eV Å) = 0.0291 Mb, as 1 Å² is 100 Mb. The table's scale differs from the bands' by a constant, and on theirs that row is at 12.72 eV.

With the PAW file's arbitrary constant, the hole changes the energy by (-610.441) − (-809.994) = 199.552 eV, and the lowest empty level is at 0.676 eV. So on the scale with that constant, which isn't the photon's energy, the transitions begin at 200.228 eV. This site stands for Nb1, Nb2.

A hole in Nb3's 1s shell, on a 2×2×2 mesh. The hole pulls an empty level down to the valence top or below it, and the gap, which is negative if an empty level of one spin lies under a filled one of the other, goes from 1.64 to 0.08 eV. Electrons flow into that level, and the charge may spread. The settings with the hole are below, and then the last cycles without it and with it.

```
ENCUT = 450
LREAL = Auto
NBANDS = 296
ISMEAR = 0
SIGMA = 0.03
NELECT = 570.0
METAGGA = R2SCAN
ICORELEVEL = 2
CLNT = 2
CLN = 1
CLL = 0
CLZ = 1

       N       E                     dE             d eps       ncg     rms          rms(c)
DAV:  10    -0.809993715393E+03    0.72535E-04   -0.61840E-04  5640   0.525E-02    0.455E-02
DAV:  11    -0.809993710691E+03    0.47019E-05   -0.96811E-05  2760   0.329E-02
   1 F= -.80999371E+03 E0= -.80999371E+03  d E =-.475966E-39
the core state eigenenergies are
  57-  1s -18896.9327  2s  -2661.7750  2p  -2381.8520  3s   -451.7858  3p   -359.0000
       3d   -207.0646

       N       E                     dE             d eps       ncg     rms          rms(c)
DAV:  88    -0.610425250813E+03    0.13131E-03   -0.50382E-04  5445   0.537E-02    0.733E-01
DAV:  89    -0.610425246335E+03    0.44778E-05   -0.11196E-04  2940   0.400E-02
   1 F= -.61042525E+03 E0= -.61042422E+03  d E =-.205263E-02
```

The transitions use 1320 bands on a 3×3×2 mesh, and are amplified 1e+07 times. These are VASP's rows round the strongest, with the energy in eV on its own scale and ε₂ along xx, yy and zz, cut of the off-diagonal columns, which aren't used:

```
  18816.193159435075      0.167142361866      0.128494067918      0.114174911009
  18816.218330902801      0.178119943454      0.120724920412      0.113306117405
  18816.243502370526      0.180434469521      0.120618377175      0.125795423996
  18816.268673838251      0.179935921822      0.130662514695      0.142113877734
  18816.293845305980      0.184102714485      0.144580219888      0.154621847953
  18816.319016773705      0.192750921198      0.152245427170      0.163481606196
  18816.344188241430      0.197120536633      0.155888252429      0.171613318207
  18816.369359709155      0.185293203632      0.162318215595      0.173105722617
  18816.394531176880      0.159747421370      0.167404747375      0.161016384194
  18816.419702644605      0.138236818373      0.155774459900      0.140749554846
  18816.444874112331      0.136303931448      0.124497270980      0.124811834735
  18816.470045580059      0.153641156930      0.096900464561      0.120739129943
  18816.495217047785      0.173627968271      0.090663272721      0.120584626285
```

In the strongest row the mean of xx, yy and zz is 0.175, so before any further broadening σ = 18816.3 eV × (0.175/1e+07) × 1837 Å³/(ħc = 1973.3 eV Å) = 0.0306 Mb, as 1 Å² is 100 Mb. The table's scale differs from the bands' by a constant, and on theirs that row is at 12.57 eV.

With the PAW file's arbitrary constant, the hole changes the energy by (-610.424) − (-809.994) = 199.569 eV, and the lowest empty level is at 0.673 eV. So on the scale with that constant, which isn't the photon's energy, the transitions begin at 200.242 eV. This site stands for Nb3.

A hole in Nb5's 1s shell, on a 2×2×2 mesh. The settings with the hole are below, and then the last cycles without it and with it.

```
ENCUT = 450
LREAL = Auto
NBANDS = 296
ISMEAR = 0
SIGMA = 0.03
NELECT = 570.0
METAGGA = R2SCAN
ICORELEVEL = 2
CLNT = 2
CLN = 1
CLL = 0
CLZ = 1

       N       E                     dE             d eps       ncg     rms          rms(c)
DAV:   7    -0.809991450959E+03    0.20024E-03   -0.26357E-03  7155   0.120E-01    0.940E-02
DAV:   8    -0.809991462237E+03   -0.11278E-04   -0.56636E-04  5880   0.515E-02
   1 F= -.80999146E+03 E0= -.80999146E+03  d E =-.708034E-33
the core state eigenenergies are
  57-  1s -18896.6933  2s  -2661.5408  2p  -2381.6175  3s   -451.5493  3p   -358.7635
       3d   -206.8287

       N       E                     dE             d eps       ncg     rms          rms(c)
DAV:  91    -0.610655276658E+03    0.12787E-03   -0.22506E-04  3960   0.582E-02    0.104E+00
DAV:  92    -0.610655312527E+03   -0.35870E-04   -0.47640E-04  5745   0.708E-02
   1 F= -.61065531E+03 E0= -.61065531E+03  d E =-.408486E-11
```

The transitions use 1320 bands on a 3×3×2 mesh, and are amplified 1e+07 times. These are VASP's rows round the strongest, with the energy in eV on its own scale and ε₂ along xx, yy and zz, cut of the off-diagonal columns, which aren't used:

```
  18816.448378960809      0.174231963199      0.119730943025      0.141925382021
  18816.473548801743      0.174042814118      0.111901998429      0.131935450123
  18816.498718642681      0.175406492943      0.109850818960      0.129743116577
  18816.523888483614      0.202325495396      0.113251569844      0.136233410294
  18816.549058324552      0.240794193446      0.120333659748      0.144463910167
  18816.574228165486      0.257977554998      0.131049048892      0.157474173822
  18816.599398006423      0.241277769822      0.138301714311      0.176890351484
  18816.624567847357      0.204086895522      0.136248482316      0.187325337964
  18816.649737688294      0.166765058452      0.130673668901      0.175550450482
  18816.674907529232      0.143101182637      0.133247824211      0.152891116908
  18816.700077370166      0.138776356423      0.152594591514      0.137522918056
  18816.725247211103      0.148879973305      0.178418481222      0.133603162056
  18816.750417052037      0.156898121566      0.184896783306      0.136613528704
```

In the strongest row the mean of xx, yy and zz is 0.185, so before any further broadening σ = 18816.6 eV × (0.185/1e+07) × 1837 Å³/(ħc = 1973.3 eV Å) = 0.0325 Mb, as 1 Å² is 100 Mb. The table's scale differs from the bands' by a constant, and on theirs that row is at 12.82 eV.

With the PAW file's arbitrary constant, the hole changes the energy by (-610.655) − (-809.991) = 199.336 eV, and the lowest empty level is at 0.830 eV. So on the scale with that constant, which isn't the photon's energy, the transitions begin at 200.166 eV. This site stands for Nb4, Nb5.

A hole in Ag1's 1s shell, on a 2×2×2 mesh. The settings with the hole are below, and then the last cycles without it and with it.

```
ENCUT = 450
LREAL = Auto
NBANDS = 299
ISMEAR = 0
SIGMA = 0.03
NELECT = 576.0
METAGGA = R2SCAN
ICORELEVEL = 2
CLNT = 3
CLN = 1
CLL = 0
CLZ = 1

       N       E                     dE             d eps       ncg     rms          rms(c)
DAV:   7    -0.806216888888E+03    0.17107E-03   -0.11287E-03  6150   0.906E-02    0.747E-02
DAV:   8    -0.806216870439E+03    0.18449E-04   -0.14114E-04  2805   0.519E-02
   1 F= -.80621687E+03 E0= -.80621687E+03  d E =-.330209E-26
the core state eigenenergies are
  67-  1s -25428.8173  2s  -3762.2445  2p  -3379.9102  3s   -695.0497  3p   -568.2174
       3d   -368.1489

       N       E                     dE             d eps       ncg     rms          rms(c)
DAV:  15    -0.794077122288E+03    0.10570E-03   -0.31424E-04  4035   0.668E-02    0.693E-02
DAV:  16    -0.794077112612E+03    0.96753E-05   -0.67429E-04  5715   0.638E-02
   1 F= -.79407711E+03 E0= -.79407711E+03  d E =-.799748E-59
```

The transitions use 1320 bands on a 3×3×2 mesh, and are amplified 2e+07 times. These are VASP's rows round the strongest, with the energy in eV on its own scale and ε₂ along xx, yy and zz, cut of the off-diagonal columns, which aren't used:

```
  25328.327651160977      0.018005456243      0.150941522006      0.317943329046
  25328.353213543985      0.011779723057      0.100571853333      0.229435068997
  25328.378775926994      0.005934767147      0.084416880584      0.281527124189
  25328.404338310007      0.006976583652      0.215445667189      0.883478763501
  25328.429900693016      0.016724075248      0.571767422695      2.369023831189
  25328.455463076025      0.029943178572      1.021007060206      4.200029914942
  25328.481025459037      0.034320625909      1.180600922921      4.819635131609
  25328.506587842046      0.024694810386      0.870842354715      3.531811703079
  25328.532150225059      0.011023132223      0.403102002899      1.626171149869
  25328.557712608068      0.003023187356      0.115390311775      0.463562907673
  25328.583274991077      0.000505739399      0.020201264671      0.080894263227
  25328.608837374089      0.000051333571      0.002146198886      0.008573369949
  25328.634399757098      0.000003149318      0.000137639246      0.000548859891
```

In the strongest row the mean of xx, yy and zz is 2.01, so before any further broadening σ = 25328.5 eV × (2.01/2e+07) × 1837 Å³/(ħc = 1973.3 eV Å) = 0.237 Mb, as 1 Å² is 100 Mb. The table's scale differs from the bands' by a constant, and on theirs that row is at 6.76 eV.

With the PAW file's arbitrary constant, the hole changes the energy by (-794.077) − (-806.217) = 12.140 eV, and the lowest empty level is at 1.990 eV. So on the scale with that constant, which isn't the photon's energy, the transitions begin at 14.130 eV. This site stands for Ag1.

A hole in Ag3's 1s shell, on a 2×2×2 mesh. The settings with the hole are below, and then the last cycles without it and with it.

```
ENCUT = 450
LREAL = Auto
NBANDS = 299
ISMEAR = 0
SIGMA = 0.03
NELECT = 576.0
METAGGA = R2SCAN
ICORELEVEL = 2
CLNT = 3
CLN = 1
CLL = 0
CLZ = 1

       N       E                     dE             d eps       ncg     rms          rms(c)
DAV:   7    -0.806217841843E+03    0.14610E-03   -0.10070E-03  6315   0.870E-02    0.709E-02
DAV:   8    -0.806217806568E+03    0.35276E-04   -0.13130E-04  2790   0.530E-02
   1 F= -.80621781E+03 E0= -.80621781E+03  d E =-.399048E-32
the core state eigenenergies are
  67-  1s -25428.6290  2s  -3762.0435  2p  -3379.7096  3s   -694.8521  3p   -568.0196
       3d   -367.9502

       N       E                     dE             d eps       ncg     rms          rms(c)
DAV:  14    -0.794301068079E+03   -0.20632E-04   -0.14391E-03  7710   0.890E-02    0.128E-01
DAV:  15    -0.794301032846E+03    0.35233E-04   -0.99490E-05  2760   0.413E-02
   1 F= -.79430103E+03 E0= -.79430103E+03  d E =-.896205E-74
```

The transitions use 1320 bands on a 3×3×2 mesh, and are amplified 2e+07 times. These are VASP's rows round the strongest, with the energy in eV on its own scale and ε₂ along xx, yy and zz, cut of the off-diagonal columns, which aren't used:

```
  25328.922235739057      0.000047963030      0.002913781128      0.008533955023
  25328.947795616037      0.000342089016      0.020250243145      0.057455468301
  25328.973355493021      0.001731529561      0.100101358853      0.272638108607
  25328.998915370001      0.006311310268      0.361284353511      0.947041122327
  25329.024475246981      0.015986455273      0.920959151055      2.351842752574
  25329.050035123961      0.026671867718      1.561769304369      3.930827537912
  25329.075595000941      0.028105910280      1.678842203076      4.193365178500
  25329.101154877921      0.018239833726      1.111770554287      2.764896108871
  25329.126714754901      0.007189435466      0.446750794025      1.107843665744
  25329.152274631884      0.001708066926      0.108071265719      0.267405591570
  25329.177834508864      0.000243533717      0.015669965364      0.038701750332
  25329.203394385844      0.000020783885      0.001358498884      0.003349795523
  25329.228954262824      0.000001059994      0.000070312516      0.000173122698
```

In the strongest row the mean of xx, yy and zz is 1.97, so before any further broadening σ = 25329.1 eV × (1.97/2e+07) × 1837 Å³/(ħc = 1973.3 eV Å) = 0.232 Mb, as 1 Å² is 100 Mb. The table's scale differs from the bands' by a constant, and on theirs that row is at 7.36 eV.

With the PAW file's arbitrary constant, the hole changes the energy by (-794.301) − (-806.218) = 11.917 eV, and the lowest empty level is at 2.046 eV. So on the scale with that constant, which isn't the photon's energy, the transitions begin at 13.962 eV. This site stands for Ag2, Ag3.

### NbCl5, a competing phase

Within 0.02 Å its space group is C2/m, and its cell of 36 atoms has these vectors in Å, which fix x, y and z: a₁ = (-0.0517, 0.0000, 5.8012); a₂ = (9.1075, -8.8523, -0.0009); a₃ = (9.1075, 8.8523, -0.0009). Each atom's number in VASP's tables for this cell (a supercell has its own), its site and its fractional coordinates are:

(This output is printed above, under “Core-level photoemission of Nb5Ag3Cl28, polymorph S2”.)

(This table is printed above, under “NMR shieldings of Nb5Ag3Cl28, polymorph S2”.)

Its holes are made in a supercell of 72 atoms, in which a hole's images lie at least 11.6 Å away. The electron leaves the cell, whose charge a uniform background cancels.

With this electronic permittivity, from r²SCAN for independent particles, the images' energy is 0.327 eV.

(This output is printed above, under “Core-level photoemission of Nb5Ag3Cl28, polymorph S2”.)

A hole in Cl2's 1s shell, on a 2×2×2 mesh. The settings with the hole are below, and then the last cycles without it and with it.

```
ENCUT = 450
LREAL = Auto
NBANDS = 287
ISMEAR = 0
SIGMA = 0.03
METAGGA = R2SCAN
ICORELEVEL = 2
CLNT = 1
CLN = 1
CLL = 0
CLZ = 1
NELECT = 552.0

       N       E                     dE             d eps       ncg     rms          rms(c)
DAV:   7    -0.763940382519E+03    0.17338E-04   -0.16221E-03  6990   0.974E-02    0.961E-02
DAV:   8    -0.763940347377E+03    0.35142E-04   -0.11158E-04  3120   0.434E-02
   1 F= -.76394035E+03 E0= -.76394035E+03  d E =-.672749E-20
the core state eigenenergies are
   1-  1s  -2777.2272  2s   -255.2706  2p   -194.1595

       N       E                     dE             d eps       ncg     rms          rms(c)
DAV:  15    -0.737892863712E+03   -0.90008E-04   -0.14604E-04  3600   0.354E-02    0.107E-01
DAV:  16    -0.737892830859E+03    0.32853E-04   -0.20228E-04  3735   0.458E-02
   1 F= -.73789283E+03 E0= -.73789283E+03  d E =-.265999E-11
```

The transitions use 1320 bands on a 3×2×2 mesh, and are amplified 300000 times. These are VASP's rows round the strongest, with the energy in eV on its own scale and ε₂ along xx, yy and zz, cut of the off-diagonal columns, which aren't used:

```
   2754.042807977233      0.000699142969      0.000324078428      0.000578561050
   2754.066789627082      0.002268267545      0.002216258792      0.004189878536
   2754.090771276932      0.019443967079      0.019669751600      0.037254705415
   2754.114752926781      0.110156404853      0.111487728314      0.211166282566
   2754.138734576631      0.394280001387      0.399014972466      0.755774322740
   2754.162716226480      0.891008845673      0.901632782964      1.707805428276
   2754.186697876330      1.271268092235      1.286316548047      2.436479446572
   2754.210679526179      1.145170071395      1.158626862536      2.194649338967
   2754.234661176029      0.651299041671      0.658895903279      1.248088713813
   2754.258642825878      0.233866693463      0.236574202666      0.448129561938
   2754.282624475728      0.053019259832      0.053628443944      0.101587301807
   2754.306606125577      0.007588853000      0.007675383647      0.014539611610
   2754.330587775426      0.000685797100      0.000693556604      0.001313843308
```

In the strongest row the mean of xx, yy and zz is 1.66, so before any further broadening σ = 2754.2 eV × (1.66/300000) × 1871 Å³/(ħc = 1973.3 eV Å) = 1.45 Mb, as 1 Å² is 100 Mb. The table's scale differs from the bands' by a constant, and on theirs that row is at 2.97 eV.

With the PAW file's arbitrary constant, the hole changes the energy by (-737.893) − (-763.940) = 26.048 eV, and the lowest empty level is at 0.780 eV. So on the scale with that constant, which isn't the photon's energy, the transitions begin at 26.827 eV. This site stands for Cl2, Cl3, Cl7.

A hole in Cl4's 1s shell, on a 2×2×2 mesh. The settings with the hole are below, and then the last cycles without it and with it.

```
ENCUT = 450
LREAL = Auto
NBANDS = 287
ISMEAR = 0
SIGMA = 0.03
METAGGA = R2SCAN
ICORELEVEL = 2
CLNT = 1
CLN = 1
CLL = 0
CLZ = 1
NELECT = 552.0

       N       E                     dE             d eps       ncg     rms          rms(c)
DAV:   7    -0.763941711158E+03    0.33704E-04   -0.17200E-03  7215   0.100E-01    0.950E-02
DAV:   8    -0.763941675945E+03    0.35212E-04   -0.11415E-04  3120   0.453E-02
   1 F= -.76394168E+03 E0= -.76394168E+03  d E =-.522389E-20
the core state eigenenergies are
   1-  1s  -2776.6697  2s   -254.7174  2p   -193.6059

       N       E                     dE             d eps       ncg     rms          rms(c)
DAV:  14    -0.738472341589E+03   -0.23999E-04   -0.12365E-03  6480   0.769E-02    0.130E-01
DAV:  15    -0.738472407370E+03   -0.65781E-04   -0.11939E-04  3480   0.344E-02
   1 F= -.73847241E+03 E0= -.73847241E+03  d E =-.171183E-24
```

The transitions use 1320 bands on a 3×2×2 mesh, and are amplified 300000 times. These are VASP's rows round the strongest, with the energy in eV on its own scale and ε₂ along xx, yy and zz, cut of the off-diagonal columns, which aren't used:

```
   2754.758625507482      0.004458567875      0.000103154463      0.006752809302
   2754.782596530216      0.021846428695      0.001081821712      0.024398319433
   2754.806567552951      0.108131175300      0.008039682890      0.079454966569
   2754.830538575685      0.457220543334      0.038934930432      0.258980072701
   2754.854509598419      1.359716862099      0.120031549331      0.703270072128
   2754.878480621153      2.629604376734      0.234198506810      1.327111855065
   2754.902451643888      3.235807841997      0.288800590779      1.623099784386
   2754.926422666622      2.519789848648      0.225005141492      1.262070975761
   2754.950393689356      1.240118230230      0.110747281918      0.620915905024
   2754.974364712090      0.385604088400      0.034435962210      0.193055469192
   2754.998335734825      0.075747311549      0.006764385636      0.037923485858
   2755.022306757559      0.009400095542      0.000839423999      0.004706320780
   2755.046277780293      0.000736945082      0.000065806904      0.000368973289
```

In the strongest row the mean of xx, yy and zz is 1.72, so before any further broadening σ = 2754.9 eV × (1.72/300000) × 1871 Å³/(ħc = 1973.3 eV Å) = 1.49 Mb, as 1 Å² is 100 Mb. The table's scale differs from the bands' by a constant, and on theirs that row is at 3.69 eV.

With the PAW file's arbitrary constant, the hole changes the energy by (-738.472) − (-763.942) = 25.469 eV, and the lowest empty level is at 1.093 eV. So on the scale with that constant, which isn't the photon's energy, the transitions begin at 26.563 eV. This site stands for Cl1, Cl4, Cl8.

A hole in Cl6's 1s shell, on a 2×2×2 mesh. The settings with the hole are below, and then the last cycles without it and with it.

```
ENCUT = 450
LREAL = Auto
NBANDS = 287
ISMEAR = 0
SIGMA = 0.03
METAGGA = R2SCAN
ICORELEVEL = 2
CLNT = 1
CLN = 1
CLL = 0
CLZ = 1
NELECT = 552.0

       N       E                     dE             d eps       ncg     rms          rms(c)
DAV:   7    -0.763944561222E+03    0.40065E-04   -0.16984E-03  7230   0.100E-01    0.967E-02
DAV:   8    -0.763944525285E+03    0.35937E-04   -0.11886E-04  3120   0.455E-02
   1 F= -.76394453E+03 E0= -.76394453E+03  d E =-.780802E-20
the core state eigenenergies are
   1-  1s  -2776.9394  2s   -254.9870  2p   -193.8753

       N       E                     dE             d eps       ncg     rms          rms(c)
DAV:  13    -0.738045070204E+03   -0.66002E-04   -0.54559E-03  6495   0.161E-01    0.229E-01
DAV:  14    -0.738045057672E+03    0.12532E-04   -0.53265E-04  5745   0.546E-02
   1 F= -.73804506E+03 E0= -.73804506E+03  d E =-.101079E-17
```

The transitions use 1320 bands on a 3×2×2 mesh, and are amplified 300000 times. These are VASP's rows round the strongest, with the energy in eV on its own scale and ε₂ along xx, yy and zz, cut of the off-diagonal columns, which aren't used:

```
   2754.681144342649      0.000000000921      0.000534039899      0.000000002069
   2754.705075762468      0.000000013537      0.007745434447      0.000000029578
   2754.729007182288      0.000000126256      0.071267667379      0.000000268022
   2754.752938602108      0.000000746497      0.416044622054      0.000001539195
   2754.776870021928      0.000002797996      1.541018601772      0.000005602241
   2754.800801441747      0.000006647983      3.621680287215      0.000012924072
   2754.824732861567      0.000010012339      5.400744598154      0.000018898509
   2754.848664281386      0.000009557856      5.110210123457      0.000017517191
   2754.872595701206      0.000005782814      3.068025693773      0.000010292602
   2754.896527121026      0.000002217402      1.168695208586      0.000003833728
   2754.920458540846      0.000000538825      0.282452984767      0.000000905234
   2754.944389960665      0.000000082970      0.043308026194      0.000000135503
   2754.968321380485      0.000000008095      0.004212473852      0.000000012858
```

In the strongest row the mean of xx, yy and zz is 1.8, so before any further broadening σ = 2754.8 eV × (1.8/300000) × 1871 Å³/(ħc = 1973.3 eV Å) = 1.57 Mb, as 1 Å² is 100 Mb. The table's scale differs from the bands' by a constant, and on theirs that row is at 3.61 eV.

With the PAW file's arbitrary constant, the hole changes the energy by (-738.045) − (-763.945) = 25.899 eV, and the lowest empty level is at 1.394 eV. So on the scale with that constant, which isn't the photon's energy, the transitions begin at 27.293 eV. This site stands for Cl5, Cl6, Cl9.

A hole in Nb1's 1s shell, on a 2×2×2 mesh. The settings with the hole are below, and then the last cycles without it and with it.

```
ENCUT = 450
LREAL = Auto
NBANDS = 288
ISMEAR = 0
SIGMA = 0.03
NELECT = 554.0
METAGGA = R2SCAN
ICORELEVEL = 2
CLNT = 2
CLN = 1
CLL = 0
CLZ = 1

       N       E                     dE             d eps       ncg     rms          rms(c)
DAV:   9    -0.765622427178E+03    0.12417E-03   -0.66986E-04  6540   0.540E-02    0.862E-02
DAV:  10    -0.765622395224E+03    0.31954E-04   -0.17644E-04  3525   0.366E-02
   1 F= -.76562240E+03 E0= -.76562240E+03  d E =-.222394E-36
the core state eigenenergies are
  61-  1s -18897.0480  2s  -2661.8915  2p  -2381.9684  3s   -451.9044  3p   -359.1186
       3d   -207.1832

       N       E                     dE             d eps       ncg     rms          rms(c)
DAV:  35    -0.565728251859E+03    0.13017E-03   -0.10840E-03  6705   0.661E-02    0.745E-01
DAV:  36    -0.565728240067E+03    0.11791E-04   -0.62860E-05  3120   0.244E-02
   1 F= -.56572824E+03 E0= -.56572824E+03  d E =-.240213E-12
```

The transitions use 1380 bands on a 3×2×2 mesh, and are amplified 1e+07 times. These are VASP's rows round the strongest, with the energy in eV on its own scale and ε₂ along xx, yy and zz, cut of the off-diagonal columns, which aren't used:

```
  18812.597456432020      0.083932682595      0.184965295740      0.040376628706
  18812.622652121383      0.059740702940      0.194672219128      0.041221663095
  18812.647847810746      0.041301199554      0.207157842332      0.033757908930
  18812.673043500108      0.049895606351      0.268194403555      0.035322764572
  18812.698239189471      0.087606211363      0.340638353447      0.056064742976
  18812.723434878833      0.133227057656      0.358358800639      0.084923392518
  18812.748630568196      0.162171177634      0.321936953736      0.097732830038
  18812.773826257559      0.172771713798      0.280911514556      0.084083725079
  18812.799021946921      0.173528942356      0.262115334824      0.064207607128
  18812.824217636284      0.165223459205      0.256697273556      0.064964473473
  18812.849413325646      0.153064083418      0.265554163440      0.089779368373
  18812.874609015009      0.141220825323      0.279664947315      0.116490094691
  18812.899804704371      0.129271935978      0.264036403394      0.126667111091
```

In the strongest row the mean of xx, yy and zz is 0.194, so before any further broadening σ = 18812.7 eV × (0.194/1e+07) × 1871 Å³/(ħc = 1973.3 eV Å) = 0.0346 Mb, as 1 Å² is 100 Mb. The table's scale differs from the bands' by a constant, and on theirs that row is at 8.97 eV.

With the PAW file's arbitrary constant, the hole changes the energy by (-565.728) − (-765.622) = 199.894 eV, and the lowest empty level is at 0.076 eV. So on the scale with that constant, which isn't the photon's energy, the transitions begin at 199.970 eV. This site stands for Nb1, Nb2.

### AgCl, a competing phase

Within 0.02 Å its space group is Fm-3m, and its cell of 2 atoms has these vectors in Å, which fix x, y and z: a₁ = (0.0000, 2.7515, 2.7515); a₂ = (2.7515, 0.0000, 2.7515); a₃ = (2.7515, 2.7515, 0.0000). Each atom's number in VASP's tables for this cell (a supercell has its own), its site and its fractional coordinates are:

```
  1 Cl1   0.00000 0.00000 0.00000
  2 Ag1   0.50000 0.50000 0.50000
```

| Site | Atoms in the cell | Neighbours (within 1.2 times either atom's nearest, as they are or scaled by covalent radii, with no atom but hydrogen between; a cation among anions lists only those) |
| --- | --- | --- |
| Cl1 | 1 | 6 Ag at 2.75 Å |
| Ag1 | 1 | 6 Cl at 2.75 Å |

Its holes are made in a supercell of 26 atoms, in which a hole's images lie at least 8.7 Å away. The electron leaves the cell, whose charge a uniform background cancels.

With this electronic permittivity, from r²SCAN for independent particles, the images' energy is 0.541 eV.

(This output is printed above, under “Core-level photoemission of Nb5Ag3Cl28, polymorph S2”.)

A hole in Cl1's 1s shell, on a 3×3×3 mesh. The settings with the hole are below, and then the last cycles without it and with it.

```
ENCUT = 450
LREAL = Auto
NBANDS = 125
ISMEAR = 0
SIGMA = 0.03
METAGGA = R2SCAN
ICORELEVEL = 2
CLNT = 1
CLN = 1
CLL = 0
CLZ = 1
NELECT = 234.0

       N       E                     dE             d eps       ncg     rms          rms(c)
DAV:   6    -0.372301563196E+03    0.16603E-03   -0.66178E-04  1568   0.710E-02    0.387E-02
DAV:   7    -0.372301551772E+03    0.11424E-04   -0.75024E-05  1112   0.390E-02
   1 F= -.37230155E+03 E0= -.37230155E+03  d E =-.339904E-15
the core state eigenenergies are
   1-  1s  -2774.2255  2s   -252.2004  2p   -191.0952

       N       E                     dE             d eps       ncg     rms          rms(c)
DAV:  11    -0.349544383435E+03    0.41027E-04   -0.21645E-04  1432   0.731E-02    0.555E-02
DAV:  12    -0.349544391801E+03   -0.83655E-05   -0.29956E-05   886   0.213E-02
   1 F= -.34954439E+03 E0= -.34954439E+03  d E =-.123774E-17
```

The transitions use 432 bands on a 4×4×4 mesh, and are amplified 300000 times. These are VASP's rows round the strongest, with the energy in eV on its own scale and ε₂ along xx, yy and zz, cut of the off-diagonal columns, which aren't used:

```
   2762.881784694196      1.098633806007      1.098633806007      1.098633806007
   2762.904720258693      1.099490947371      1.099490947371      1.099490947371
   2762.927655823190      1.094684975914      1.094684975914      1.094684975914
   2762.950591387687      1.173146901219      1.173146901219      1.173146901219
   2762.973526952184      1.394207315575      1.394207315575      1.394207315575
   2762.996462516681      1.631950091433      1.631950091433      1.631950091433
   2763.019398081179      1.726290348182      1.726290348182      1.726290348182
   2763.042333645676      1.630780309415      1.630780309415      1.630780309415
   2763.065269210173      1.404392774572      1.404392774572      1.404392774572
   2763.088204774670      1.185099378905      1.185099378905      1.185099378905
   2763.111140339167      1.110928910943      1.110928910943      1.110928910943
   2763.134075903664      1.173981170708      1.173981170708      1.173981170708
   2763.157011468161      1.213395756827      1.213395756827      1.213395756827
```

In the strongest row the mean of xx, yy and zz is 1.73, so before any further broadening σ = 2763.0 eV × (1.73/300000) × 542 Å³/(ħc = 1973.3 eV Å) = 0.436 Mb, as 1 Å² is 100 Mb. The table's scale differs from the bands' by a constant, and on theirs that row is at 11.80 eV.

With the PAW file's arbitrary constant, the hole changes the energy by (-349.544) − (-372.302) = 22.757 eV, and the lowest empty level is at 5.143 eV. So on the scale with that constant, which isn't the photon's energy, the transitions begin at 27.900 eV. This site stands for Cl1.

A hole in Ag1's 1s shell, on a 3×3×3 mesh. The settings with the hole are below, and then the last cycles without it and with it.

```
ENCUT = 450
LREAL = Auto
NBANDS = 129
ISMEAR = 0
SIGMA = 0.03
NELECT = 242.0
METAGGA = R2SCAN
ICORELEVEL = 2
CLNT = 2
CLN = 1
CLL = 0
CLZ = 1

       N       E                     dE             d eps       ncg     rms          rms(c)
DAV:   7    -0.370197164580E+03    0.15776E-04   -0.54587E-04  2262   0.181E-01    0.287E-02
DAV:   8    -0.370197161679E+03    0.29012E-05   -0.20372E-05   912   0.639E-02
   1 F= -.37019716E+03 E0= -.37019716E+03  d E =-.928796E-28
the core state eigenenergies are
  14-  1s -25426.0182  2s  -3759.4214  2p  -3377.0882  3s   -692.2295  3p   -565.3970
       3d   -365.3270

       N       E                     dE             d eps       ncg     rms          rms(c)
DAV:  13    -0.360904797963E+03    0.45870E-04   -0.10131E-04  1246   0.457E-02    0.902E-02
DAV:  14    -0.360904774659E+03    0.23304E-04   -0.91616E-05  1216   0.304E-02
   1 F= -.36090477E+03 E0= -.36090477E+03  d E =-.798061E-15
```

The transitions use 432 bands on a 4×4×4 mesh, and are amplified 2e+07 times. These are VASP's rows round the strongest, with the energy in eV on its own scale and ε₂ along xx, yy and zz, cut of the off-diagonal columns, which aren't used:

```
  25333.399905268550      0.594017833555      0.594017833555      0.594017833555
  25333.425469559337      0.626482975893      0.626482975893      0.626482975893
  25333.451033850124      0.641089205492      0.641089205492      0.641089205492
  25333.476598140907      0.694903521777      0.694903521777      0.694903521777
  25333.502162431694      0.855812236209      0.855812236209      0.855812236209
  25333.527726722481      1.065242302265      1.065242302265      1.065242302265
  25333.553291013268      1.157707091660      1.157707091660      1.157707091660
  25333.578855304051      1.062665176320      1.062665176320      1.062665176320
  25333.604419594838      0.877991596088      0.877991596088      0.877991596088
  25333.629983885625      0.766653661235      0.766653661235      0.766653661235
  25333.655548176412      0.740457041280      0.740457041280      0.740457041280
  25333.681112467199      0.704319688970      0.704319688970      0.704319688970
  25333.706676757982      0.704735716495      0.704735716495      0.704735716495
```

In the strongest row the mean of xx, yy and zz is 1.16, so before any further broadening σ = 25333.6 eV × (1.16/2e+07) × 542 Å³/(ħc = 1973.3 eV Å) = 0.0403 Mb, as 1 Å² is 100 Mb. The table's scale differs from the bands' by a constant, and on theirs that row is at 11.83 eV.

With the PAW file's arbitrary constant, the hole changes the energy by (-360.905) − (-370.197) = 9.292 eV, and the lowest empty level is at 5.077 eV. So on the scale with that constant, which isn't the photon's energy, the transitions begin at 14.370 eV. This site stands for Ag1.

### The spectra

Each is the mean over directions and sites, broadened by a Gaussian of 0.7 eV and a Lorentzian of 0.4 eV. Energies are counted from where the reference's curve first reaches half its greatest height. Two crystals' maxima need not be the same features. So the reference's whole curve is moved, in steps of 0.01 eV up to 4 either way, and scaled, until it fits the other best by least squares, leaving out the last 4 eV. The misfit is the root mean square of what is left, as a share of the curve's own, and the shift is given only where that is under 15%. Transitions are kept up to 20 eV above the lowest empty level, or until bands run out, so an edge with weak low states ends soon after its main peak. A charged cell's images would raise a tightly bound final state by their energy and lower a free one by as much, so they aren't corrected for. The error bar is the largest of the difference between two crystals' image energies, the fit's own uncertainty, taken as half the range of shifts whose misfit is within a tenth of the best, and the spectra's step of 0.05 eV. In S2 these sites' edges stand in for their element's other sites: Cl4, Cl5, Cl6, Cl8, Cl10, Cl14 and Cl24 (of 28 sites); Nb2, Nb3 and Nb5 (of 5 sites); Ag1 and Ag3 (of 3 sites). A hole on Nb closes or all but closes the gap in Nb5Ag3Cl28, so its charge may spread there.

#### Cl

The curves' zero, the half height of NbCl5's, lies at 28.84 eV on the scale with the file's constant. The cross-sections are in Mb per atom.

| Energy (eV) | Nb5Ag3Cl28 (S2) | NbCl5 | AgCl |
| --- | --- | --- | --- |
| -5.30 | 0.00068 | 0.000846 | 0 |
| -5.05 | 0.000816 | 0.00101 | 0 |
| -4.80 | 0.000955 | 0.00118 | 0 |
| -4.55 | 0.00113 | 0.00141 | 0 |
| -4.30 | 0.00136 | 0.00172 | 0 |
| -4.05 | 0.00168 | 0.00214 | 0.000313 |
| -3.80 | 0.00214 | 0.00277 | 0.000449 |
| -3.55 | 0.00284 | 0.0038 | 0.000585 |
| -3.30 | 0.00409 | 0.0058 | 0.000718 |
| -3.05 | 0.0067 | 0.0103 | 0.000864 |
| -2.80 | 0.0126 | 0.0206 | 0.00102 |
| -2.55 | 0.0244 | 0.038 | 0.00117 |
| -2.30 | 0.0411 | 0.0562 | 0.00134 |
| -2.05 | 0.0547 | 0.0637 | 0.00157 |
| -1.80 | 0.0556 | 0.0577 | 0.00186 |
| -1.55 | 0.044 | 0.0446 | 0.00226 |
| -1.30 | 0.0301 | 0.032 | 0.00279 |
| -1.05 | 0.0217 | 0.0242 | 0.00357 |
| -0.80 | 0.0194 | 0.0231 | 0.00478 |
| -0.55 | 0.0229 | 0.0308 | 0.00654 |
| -0.30 | 0.0365 | 0.0521 | 0.00898 |
| -0.05 | 0.0653 | 0.0869 | 0.0126 |
| +0.20 | 0.0995 | 0.115 | 0.0181 |
| +0.45 | 0.111 | 0.111 | 0.0266 |
| +0.70 | 0.0902 | 0.0826 | 0.0402 |
| +0.95 | 0.0587 | 0.0531 | 0.0617 |
| +1.20 | 0.0394 | 0.0352 | 0.092 |
| +1.45 | 0.0336 | 0.0261 | 0.127 |
| +1.70 | 0.0334 | 0.0198 | 0.157 |
| +1.95 | 0.0337 | 0.0146 | 0.168 |
| +2.20 | 0.0324 | 0.011 | 0.161 |
| +2.45 | 0.0287 | 0.0086 | 0.144 |
| +2.70 | 0.0235 | 0.00697 | 0.126 |
| +2.95 | 0.018 | 0.00596 | 0.106 |
| +3.20 | 0.0137 | 0.00561 | 0.0875 |
| +3.45 | 0.0113 | 0.00587 | 0.0776 |
| +3.70 | 0.0111 | 0.00671 | 0.0826 |
| +3.95 | 0.0135 | 0.0084 | 0.0982 |
| +4.20 | 0.0196 | 0.0113 | 0.115 |
| +4.45 | 0.0298 | 0.0159 | 0.127 |
| +4.70 | 0.0434 | 0.0233 | 0.136 |
| +4.95 | 0.06 | 0.0351 | 0.147 |
| +5.20 | 0.0802 | 0.0534 | 0.165 |
| +5.45 | 0.103 | 0.0793 | 0.188 |
| +5.70 | 0.125 | 0.111 | 0.2 |
| +5.95 | 0.142 | 0.141 | 0.186 |
| +6.20 | 0.152 | 0.163 | 0.149 |
| +6.45 | 0.156 | 0.173 | 0.107 |
| +6.70 | 0.155 | 0.173 | 0.0763 |
| +6.95 | 0.151 | 0.169 | 0.0599 |
| +7.20 | 0.147 | 0.164 | 0.0518 |
| +7.45 | 0.145 | 0.159 | 0.0466 |
| +7.70 | 0.142 | 0.154 | 0.0425 |
| +7.95 | 0.138 | 0.147 | 0.04 |
| +8.20 | 0.132 | 0.139 | 0.0387 |
| +8.45 | 0.126 | 0.132 | 0.038 |
| +8.70 | 0.121 | 0.129 | 0.038 |
| +8.95 | 0.116 | 0.128 | 0.0391 |
| +9.20 | 0.111 | 0.128 | 0.0412 |
| +9.45 | 0.105 | 0.125 | 0.0444 |
| +9.70 | 0.0984 | 0.118 | 0.0489 |
| +9.95 | 0.0923 | 0.109 | 0.0534 |
| +10.20 | 0.0864 | 0.0992 | 0.0546 |
| +10.45 | 0.0803 | 0.0902 | 0.0508 |
| +10.70 | 0.0743 | 0.0823 | 0.0447 |
| +10.95 | 0.0689 | 0.0746 | 0.0394 |
| +11.20 | 0.0642 | 0.0661 | 0.0351 |
| +11.45 | 0.0602 | 0.0578 | 0.0325 |
| +11.70 | 0.0571 | 0.0511 | 0.0328 |
| +11.95 | 0.0554 | 0.0465 | 0.0347 |
| +12.20 | 0.0548 | 0.0441 | 0.0352 |
| +12.45 | 0.0548 | 0.0436 | 0.0343 |
| +12.70 | 0.0552 | 0.0447 | 0.0335 |
| +12.95 | 0.0561 | 0.0471 | 0.0339 |
| +13.20 | 0.0576 | 0.05 | 0.0379 |
| +13.45 | 0.0592 | 0.0531 | 0.0485 |
| +13.70 | 0.0607 | 0.0559 | 0.0659 |
| +13.95 | 0.0618 | 0.0584 | 0.0854 |
| +14.20 | 0.0623 | 0.0609 | 0.101 |
| +14.45 | 0.0627 | 0.064 | 0.111 |
| +14.70 | 0.0637 | 0.0669 | 0.115 |
| +14.95 | 0.0656 | 0.0694 | 0.114 |
| +15.20 | 0.0687 | 0.0713 | 0.112 |
| +15.45 | 0.0727 | 0.0726 | 0.114 |
| +15.70 | 0.0775 | 0.0732 | 0.121 |
| +15.95 | 0.0825 | 0.0744 | 0.132 |
| +16.20 | 0.0874 | 0.0767 | 0.14 |
| +16.45 | 0.0921 | 0.0796 | 0.142 |
| +16.70 |  |  | 0.137 |
| +16.95 |  |  | 0.131 |
| +17.20 |  |  | 0.127 |
| +17.45 |  |  | 0.123 |
| +17.70 |  |  | 0.115 |

#### Nb

The curves' zero, the half height of NbCl5's, lies at 208.57 eV on the scale with the file's constant. The cross-sections are in Mb per atom.

| Energy (eV) | Nb5Ag3Cl28 (S2) | NbCl5 |
| --- | --- | --- |
| -11.60 | 0 | 0 |
| -11.35 | 0 | 0 |
| -11.10 | 0 | 0 |
| -10.85 | 0 | 0 |
| -10.60 | 0 | 0 |
| -10.35 | 0 | 0.0000264 |
| -10.10 | 0.0000249 | 0.0000332 |
| -9.85 | 0.0000313 | 0.000044 |
| -9.60 | 0.0000417 | 0.000064 |
| -9.35 | 0.0000615 | 0.000109 |
| -9.10 | 0.000107 | 0.00021 |
| -8.85 | 0.000206 | 0.000385 |
| -8.60 | 0.000365 | 0.000549 |
| -8.35 | 0.00049 | 0.000558 |
| -8.10 | 0.000468 | 0.000419 |
| -7.85 | 0.000343 | 0.000287 |
| -7.60 | 0.000256 | 0.000264 |
| -7.35 | 0.000284 | 0.000385 |
| -7.10 | 0.000449 | 0.000734 |
| -6.85 | 0.000768 | 0.00138 |
| -6.60 | 0.00125 | 0.00211 |
| -6.35 | 0.00181 | 0.0024 |
| -6.10 | 0.00216 | 0.00204 |
| -5.85 | 0.00205 | 0.00145 |
| -5.60 | 0.00157 | 0.00097 |
| -5.35 | 0.001 | 0.000608 |
| -5.10 | 0.000572 | 0.000369 |
| -4.85 | 0.000345 | 0.000262 |
| -4.60 | 0.000267 | 0.000243 |
| -4.35 | 0.000259 | 0.000258 |
| -4.10 | 0.000274 | 0.000271 |
| -3.85 | 0.000291 | 0.000283 |
| -3.60 | 0.00031 | 0.000303 |
| -3.35 | 0.000341 | 0.000318 |
| -3.10 | 0.000385 | 0.000321 |
| -2.85 | 0.00042 | 0.000322 |
| -2.60 | 0.000433 | 0.00034 |
| -2.35 | 0.000446 | 0.000384 |
| -2.10 | 0.000489 | 0.000455 |
| -1.85 | 0.00058 | 0.000551 |
| -1.60 | 0.000748 | 0.000685 |
| -1.35 | 0.00105 | 0.000883 |
| -1.10 | 0.00157 | 0.00121 |
| -0.85 | 0.00243 | 0.00181 |
| -0.60 | 0.00381 | 0.00304 |
| -0.35 | 0.00597 | 0.00553 |
| -0.10 | 0.00891 | 0.00969 |
| +0.15 | 0.0121 | 0.0146 |
| +0.40 | 0.0144 | 0.0182 |
| +0.65 | 0.0155 | 0.0194 |
| +0.90 | 0.0156 | 0.0188 |
| +1.15 | 0.0154 | 0.0176 |
| +1.40 | 0.0155 | 0.0167 |
| +1.65 | 0.016 | 0.0164 |
| +1.90 | 0.0168 | 0.017 |
| +2.15 | 0.0177 | 0.0179 |
| +2.40 | 0.0187 | 0.0185 |
| +2.65 | 0.0198 | 0.0188 |
| +2.90 | 0.0208 | 0.0191 |
| +3.15 | 0.0216 | 0.02 |
| +3.40 | 0.0221 | 0.0212 |
| +3.65 | 0.022 | 0.0222 |
| +3.90 | 0.0215 | 0.0221 |
| +4.15 | 0.0208 | 0.021 |
| +4.40 | 0.02 | 0.0192 |
| +4.65 | 0.0189 | 0.0172 |
| +4.90 | 0.0174 | 0.0156 |
| +5.15 | 0.0158 | 0.0144 |
| +5.40 | 0.0141 | 0.0133 |
| +5.65 | 0.0128 | 0.0124 |
| +5.90 | 0.0117 | 0.0119 |
| +6.15 | 0.0108 | 0.0114 |
| +6.40 | 0.0102 | 0.011 |
| +6.65 | 0.00994 | 0.0106 |
| +6.90 | 0.01 | 0.0104 |
| +7.15 | 0.0104 | 0.0102 |
| +7.40 | 0.0108 | 0.0104 |
| +7.65 | 0.0113 | 0.011 |
| +7.90 | 0.0117 | 0.0119 |
| +8.15 | 0.012 | 0.0126 |
| +8.40 | 0.0121 | 0.0127 |
| +8.65 | 0.0119 | 0.0124 |
| +8.90 | 0.0114 | 0.0119 |
| +9.15 | 0.0105 | 0.011 |
| +9.40 | 0.00952 | 0.0101 |
| +9.65 | 0.00879 | 0.00935 |
| +9.90 | 0.00849 | 0.00869 |
| +10.15 | 0.00859 | 0.00816 |
| +10.40 | 0.00883 |  |

#### Ag

The curves' zero, the half height of AgCl's, lies at 19.04 eV on the scale with the file's constant. The cross-sections are in Mb per atom.

| Energy (eV) | Nb5Ag3Cl28 (S2) | AgCl |
| --- | --- | --- |
| -8.10 | 0 | 0 |
| -7.85 | 0 | 0 |
| -7.60 | 0 | 0 |
| -7.35 | 0 | 0 |
| -7.10 | 0 | 0 |
| -6.85 | 0 | 0 |
| -6.60 | 0 | 0.0000303 |
| -6.35 | 0.0000413 | 0.0000375 |
| -6.10 | 0.0000681 | 0.0000442 |
| -5.85 | 0.00011 | 0.000053 |
| -5.60 | 0.000219 | 0.0000675 |
| -5.35 | 0.000408 | 0.0000872 |
| -5.10 | 0.000713 | 0.000111 |
| -4.85 | 0.000975 | 0.000141 |
| -4.60 | 0.000998 | 0.000179 |
| -4.35 | 0.000801 | 0.000225 |
| -4.10 | 0.000577 | 0.000282 |
| -3.85 | 0.000454 | 0.000357 |
| -3.60 | 0.000437 | 0.000459 |
| -3.35 | 0.000503 | 0.000614 |
| -3.10 | 0.000643 | 0.000862 |
| -2.85 | 0.000884 | 0.00124 |
| -2.60 | 0.00127 | 0.00178 |
| -2.35 | 0.00174 | 0.0025 |
| -2.10 | 0.00204 | 0.00351 |
| -1.85 | 0.00209 | 0.00491 |
| -1.60 | 0.00208 | 0.00658 |
| -1.35 | 0.00233 | 0.00815 |
| -1.10 | 0.00316 | 0.00913 |
| -0.85 | 0.00507 | 0.00932 |
| -0.60 | 0.00874 | 0.00907 |
| -0.35 | 0.0144 | 0.00932 |
| -0.10 | 0.0208 | 0.0111 |
| +0.15 | 0.0261 | 0.0143 |
| +0.40 | 0.0299 | 0.0176 |
| +0.65 | 0.0327 | 0.0199 |
| +0.90 | 0.0331 | 0.0209 |
| +1.15 | 0.0291 | 0.0209 |
| +1.40 | 0.0223 | 0.0207 |
| +1.65 | 0.0159 | 0.0213 |
| +1.90 | 0.0118 | 0.0227 |
| +2.15 | 0.00988 | 0.0237 |
| +2.40 | 0.00925 | 0.0225 |
| +2.65 | 0.00906 | 0.0193 |
| +2.90 | 0.00883 | 0.0158 |
| +3.15 | 0.00845 | 0.0135 |
| +3.40 | 0.00808 | 0.0121 |
| +3.65 | 0.00791 | 0.0107 |
| +3.90 | 0.00798 | 0.00923 |
| +4.15 | 0.00807 | 0.00798 |
| +4.40 | 0.00801 | 0.00714 |
| +4.65 | 0.00793 | 0.00652 |
| +4.90 | 0.00801 | 0.00599 |
| +5.15 | 0.00822 | 0.0057 |
| +5.40 | 0.00847 | 0.00576 |
| +5.65 | 0.00869 | 0.00605 |
| +5.90 | 0.00891 | 0.00656 |
| +6.15 | 0.00916 | 0.00728 |
| +6.40 | 0.00936 | 0.00795 |
| +6.65 | 0.00951 | 0.00821 |
| +6.90 | 0.0097 | 0.00807 |
| +7.15 | 0.00995 | 0.0079 |
| +7.40 | 0.01 | 0.00785 |
| +7.65 | 0.00973 | 0.00797 |
| +7.90 | 0.00913 | 0.00836 |
| +8.15 | 0.00841 | 0.00879 |
| +8.40 | 0.00778 | 0.00885 |
| +8.65 | 0.0073 | 0.00849 |
| +8.90 | 0.00695 | 0.008 |
| +9.15 | 0.00673 | 0.00766 |
| +9.40 | 0.00667 | 0.00776 |
| +9.65 | 0.00679 | 0.00838 |
| +9.90 | 0.00706 | 0.00923 |
| +10.15 | 0.00738 | 0.00978 |
| +10.40 | 0.00771 | 0.00978 |
| +10.65 | 0.00806 | 0.00932 |
| +10.90 | 0.00847 | 0.00861 |
| +11.15 | 0.00892 | 0.00775 |
| +11.40 | 0.00931 | 0.00685 |
| +11.65 | 0.00946 | 0.00615 |
| +11.90 | 0.00929 | 0.00591 |
| +12.15 | 0.0089 | 0.00603 |
| +12.40 | 0.00852 | 0.0062 |
| +12.65 | 0.00831 | 0.00618 |
| +12.90 | 0.00824 | 0.00598 |
| +13.15 | 0.0082 | 0.00564 |
| +13.40 | 0.00811 | 0.00516 |
| +13.65 | 0.00799 | 0.00458 |
| +13.90 |  | 0.00405 |
| +14.15 |  | 0.00383 |

| Element | Phase | Fitted shift (eV) | The fit's uncertainty (eV) | Difference of image energies (eV) |
| --- | --- | --- | --- | --- |
| Cl | Nb5Ag3Cl28 (S2) | -0.02 | 0.12 | 0.01 |
| Nb | Nb5Ag3Cl28 (S2) | +0.08 | 0.11 | 0.01 |

| Element | Phase | Reference | Up to five most prominent maxima, in eV (height in Mb) | Misfit to the reference (%) | Shift that aligns them (eV) |
| --- | --- | --- | --- | --- | --- |
| Cl | Nb5Ag3Cl28 (S2) | NbCl5 | -1.9 (0.0571), +0.4 (0.112), +6.5 (0.156) | 14.0 | -0.02 ± 0.12 |
| Cl | NbCl5 | NbCl5 | -2.0 (0.0637), +0.3 (0.118), +6.5 (0.174) | the reference |  |
| Cl | AgCl | NbCl5 | +1.9 (0.168), +5.7 (0.2), +10.1 (0.0548), +16.4 (0.142) | 46.4 | shapes differ |
| Nb | Nb5Ag3Cl28 (S2) | NbCl5 | -6.0 (0.00218), +3.5 (0.0222), +8.4 (0.0121) | 9.2 | +0.08 ± 0.11 |
| Nb | NbCl5 | NbCl5 | -6.3 (0.0024), +0.6 (0.0194), +3.7 (0.0223), +8.3 (0.0127) | the reference |  |
| Ag | Nb5Ag3Cl28 (S2) | AgCl | +0.8 (0.0334), +7.3 (0.01), +11.6 (0.00946) | 34.4 | shapes differ |
| Ag | AgCl | AgCl | +2.1 (0.0237), +8.3 (0.00888), +10.2 (0.00985) | the reference |  |

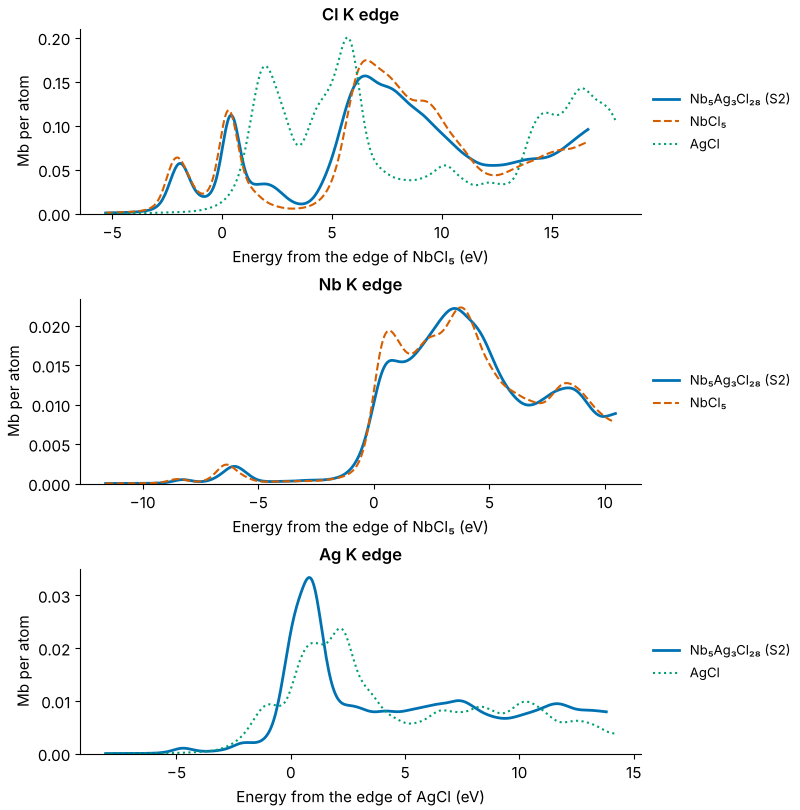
The K edges of a powder of Nb5Ag3Cl28 (S2) and of its competing phases, with a whole core hole, in r²SCAN. Lines are broadened by a Gaussian of 0.7 eV and a Lorentzian of 0.4 eV. The hole's lifetime isn't included, and would blur a heavy element's edge much more.

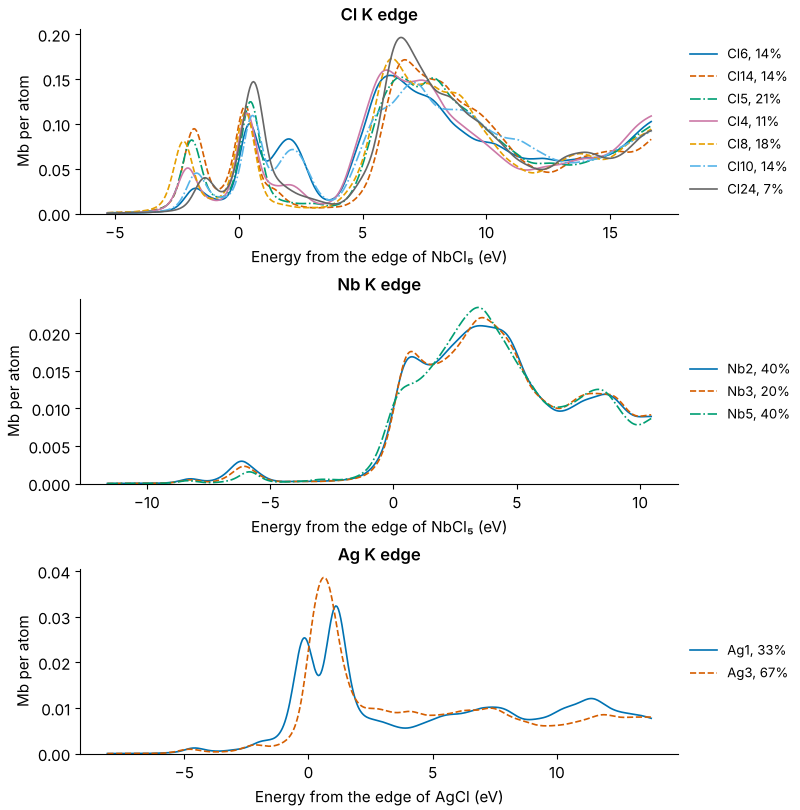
The K edges of single sites of Nb5Ag3Cl28 (S2), each with the share of the element's atoms that it stands for.


Each is the whole time from the start to the converged result. Like runs can differ several times over from one machine to another.

```
```

## Surface energies, cleavage and equilibrium shape of Nb₅Ag₃Cl₂₈, polymorph S2

### Set-up

The slabs are cut from polymorph S2, as DFT relaxed it. Miller indices refer to the conventional P1 cell with a = 6.316, b = 11.217 and c = 13.472 Å, α = 89.8°, β = 89.9° and γ = 74.3°.

A face's energy γ is what it costs to make a unit of its area, found from a slab with two faces: γ = (E_slab − N e_crystal)/2A, where the slab has N atoms and A is the area of one side. It sets which faces a crystal shows, where it cleaves, and how much small particles or thin films pay for their surface.

The many faces and cuts are ranked first in PET-MAD, an open machine-learned potential trained on r²SCAN, with the D3 dispersion correction added. The faces tried are the lattice's densest planes and those whose planes of atoms lie furthest apart. Each is cut between every two planes of atoms, through a plane whose atoms can be shared between the two sides, and along the path that breaks the weakest bonds, which needn't be flat. Every slab has the crystal's own composition. The lowest cuts are relaxed with their middle held, first in their own symmetry and then after a random shake of 0.1 Å.

### The ranking in PET-MAD

| Face | Spacing of lattice planes (Å) | Widest empty space between planes of atoms (Å) | Faces of its kind, with their opposites |
| --- | --- | --- | --- |
| (001) | 13.47 | 0.85 | 2 |
| (010) | 10.80 | 1.00 | 2 |
| (011) | 8.44 | 0.61 | 2 |
| (0 1 −1) | 8.41 | 0.67 | 2 |
| (100) | 6.08 | 0.58 | 2 |
| (110) | 6.04 | 0.41 | 2 |
| (012) | 5.72 | 1.37 | 2 |
| (0 1 −2) | 5.71 | 0.40 | 2 |
| (101) | 5.54 | 0.43 | 2 |
| (1 0 −1) | 5.54 | 0.91 | 2 |
| (111) | 5.52 | 1.30 | 2 |
| (3 4 −2) | 1.81 | 1.13 | 2 |
| (3 −1 2) | 1.83 | 1.12 | 2 |
| (118) | 1.62 | 1.12 | 2 |

(118) gave no usable slab, being too large or rejected as below.

For the cuts that were relaxed the program returned the following, with energies in J/m². Each relaxation has at most 90 steps, and a shake is kept only if it gains over 0.02 J/m² and 4%. A result is rejected if an atom moves over 3 Å, atoms come too close, the slab swells by 2.4 Å or its surface energy falls below −0.03 J/m², which may also drop a real reconstruction. Broken bonds are counted for one surface cell, whose area is given. A bond's cutoff is put in the widest gap among that pair's distances in the crystal, between 1.15 and 1.4 times the shortest, which gives 3.35 Å for Ag–Cl and 2.88 Å for Nb–Cl.

| Face | Atoms | Area (Å²) | Like sides | Broken bonds | Largest move (Å) | As cut | Relaxed | Shaken |
| --- | --- | --- | --- | --- | --- | --- | --- | --- |
| (012) | 72 | 160.5 | no | 8 Ag–Cl | 1.59 | 0.171 | 0.109 | 0.109 |
| (001) | 36 | 68.2 | no | none | 0.10 | 0.118 | 0.116 | 0.116 |
| (011) | 72 | 108.8 | no | 3 Ag–Cl | 1.20 | 0.152 | 0.123 | 0.123 |
| (0 1 −1) | 72 | 109.3 | no | 1 Ag–Cl | 1.04 | 0.145 | 0.127 | 0.127 |
| (010) | 72 | 85.1 | no | 1 Ag–Cl | 0.96 | 0.150 | 0.128 | 0.128 |
| (011) | 72 | 108.8 | no | 6 Ag–Cl | 1.71 | 0.204 | 0.129 | 0.129 |
| (012) | 72 | 160.5 | no | 3 Ag–Cl | 1.19 | 0.151 | 0.130 | 0.130 |
| (010) | 72 | 85.1 | no | 6 Ag–Cl | 1.74 | 0.244 | 0.147 | 0.147 |
| (012) | 144 | 321.0 | no | 16 Ag–Cl | 1.76 | 0.222 | 0.151 | 0.151 |
| (101) | 72 | 165.8 | no | 3 Ag–Cl | 0.74 | 0.177 | 0.152 | 0.152 |
| (012) | 72 | 160.5 | no | 6 Ag–Cl | 1.71 | 0.188 | 0.157 | 0.157 |
| (012) | 144 | 321.0 | no | 16 Ag–Cl | 1.63 | 0.237 | 0.166 | 0.166 |
| (1 0 −1) | 72 | 165.8 | no | 4 Ag–Cl | 1.98 | 0.222 | 0.167 | 0.168 |
| (100) | 72 | 151.1 | no | 3 Ag–Cl | 0.95 | 0.207 | 0.176 | 0.176 |
| (110) | 72 | 152.0 | no | 3 Ag–Cl | 1.24 | 0.206 | 0.180 | 0.180 |
| (3 4 −2) | 180 | 506.7 | no | 12 Ag–Cl | 1.35 | 0.196 | 0.181 | 0.181 |
| (111) | 72 | 166.5 | no | 4 Ag–Cl | 0.73 | 0.221 | 0.185 | 0.185 |
| (1 0 −1) | 72 | 165.8 | no | 5 Ag–Cl | 1.47 | 0.227 | 0.187 | 0.186 |
| (3 −1 2) | 180 | 502.3 | no | 15 Ag–Cl | 1.39 | 0.216 | 0.188 | 0.188 |
| (3 4 −2) | 180 | 506.7 | no | 15 Ag–Cl | 1.45 | 0.215 | 0.189 | 0.188 |
| (3 −1 2) | 180 | 502.3 | no | 11 Ag–Cl | 0.62 | 0.204 | 0.189 | 0.189 |
| (111) | 72 | 166.5 | no | 5 Ag–Cl | 1.00 | 0.222 | 0.195 | 0.195 |
| (101) | 144 | 331.5 | no | 1 Nb–Cl, 6 Ag–Cl | 0.66 | 0.268 | 0.227 | 0.227 |
| (101) | 144 | 331.5 | no | 1 Nb–Cl, 7 Ag–Cl | 1.12 | 0.280 | 0.232 | 0.232 |
| (111) | 72 | 166.5 | no | 2 Nb–Cl, 5 Ag–Cl | 1.92 | 0.461 | 0.245 (cut to 40 steps, as more were rejected) | 0.237 |
| (011) | 144 | 217.7 | no | 6 Ag–Cl, 6 Nb–Cl | 2.40 | 0.852 | 0.277 | 0.274 |
| (011) | 72 | 108.8 | no | 3 Ag–Cl, 3 Nb–Cl | 2.40 | 0.852 | 0.277 | 0.274 |
| (101) | 72 | 165.8 | no | 3 Ag–Cl, 1 Nb–Cl | 0.78 | 0.360 | 0.297 | 0.297 |
| (010) | 72 | 85.1 | no | 1 Nb–Cl, 1 Ag–Cl | 1.53 | 0.438 | 0.309 | 0.309 |
| (0 1 −1) | 72 | 109.3 | no | 2 Nb–Cl, 1 Ag–Cl | 1.58 | 0.529 | 0.318 | 0.318 |
| (111) | 72 | 166.5 | no | 3 Nb–Cl, 3 Ag–Cl | 2.81 | 0.520 | 0.331 | 0.331 |
| (110) | 144 | 304.0 | no | 7 Nb–Cl, 6 Ag–Cl | 2.61 | 0.721 | 0.348 | rejected |
| (001) | 36 | 68.2 | no | 4 Ag–Cl, 2 Nb–Cl | 1.50 | 0.629 | 0.354 | 0.354 |
| (0 1 −1) | 144 | 218.5 | no | 5 Nb–Cl, 3 Ag–Cl | 1.98 | 0.662 | 0.360 (cut to 40 steps, as more were rejected) | rejected |
| (110) | 144 | 304.0 | no | 7 Nb–Cl, 6 Ag–Cl | 2.28 | 0.707 | 0.384 (cut to 40 steps, as more were rejected) | rejected |
| (0 1 −1) | 72 | 109.3 | no | 2 Nb–Cl | 1.76 | 0.663 | 0.393 | 0.393 |
| (001) | 36 | 68.2 | no | 2 Nb–Cl, 1 Ag–Cl | 1.39 | 0.638 | 0.399 | 0.399 |
| (011) | 72 | 108.8 | no | 3 Nb–Cl, 1 Ag–Cl | 2.59 | 0.791 | 0.399 | 0.399 |
| (100) | 72 | 151.1 | no | 3 Nb–Cl, 2 Ag–Cl | 2.51 | 0.709 | 0.402 | rejected |
| (111) | 72 | 166.5 | no | 3 Nb–Cl, 4 Ag–Cl | 1.89 | 0.607 | 0.405 | 0.403 |
| (100) | 144 | 302.2 | no | 7 Nb–Cl, 4 Ag–Cl | 2.83 | 0.794 | 0.408 | rejected |
| (111) | 72 | 166.5 | no | 3 Nb–Cl, 4 Ag–Cl | 2.25 | 0.617 | 0.413 | 0.413 |
| (0 1 −2) | 144 | 322.1 | no | 12 Ag–Cl, 4 Nb–Cl | 2.35 | 0.674 | 0.418 | 0.418 |
| (0 1 −2) | 72 | 161.0 | no | 6 Ag–Cl, 2 Nb–Cl | 2.35 | 0.674 | 0.418 | 0.418 |
| (010) | 72 | 85.1 | no | 1 Nb–Cl, 1 Ag–Cl | 1.57 | 0.561 | 0.420 | 0.420 |
| (110) | 144 | 304.0 | no | 6 Ag–Cl, 7 Nb–Cl | 1.35 | 0.731 | 0.467 (cut to 15 steps, as more were rejected) | rejected |
| (1 0 −1) | 72 | 165.8 | no | 3 Ag–Cl, 4 Nb–Cl | 2.48 | 0.866 | 0.473 | 0.473 |
| (1 0 −1) | 72 | 165.8 | no | 6 Ag–Cl, 4 Nb–Cl | 2.67 | 0.891 | 0.474 | 0.472 |
| (100) | 72 | 151.1 | no | 4 Nb–Cl, 3 Ag–Cl | 0.82 | 0.804 | 0.480 (cut to 15 steps, as more were rejected) | rejected |
| (1 0 −1) | 144 | 331.6 | no | 9 Nb–Cl, 7 Ag–Cl | 2.22 | 0.917 | 0.483 (cut to 40 steps, as more were rejected) | rejected |
| (1 0 −1) | 144 | 331.6 | no | 9 Nb–Cl, 6 Ag–Cl | 2.26 | 0.944 | 0.537 (cut to 40 steps, as more were rejected) | rejected |

A face's best cut is its lowest, though a tie within 5% goes to one with like sides, and then to the one with fewest atoms.

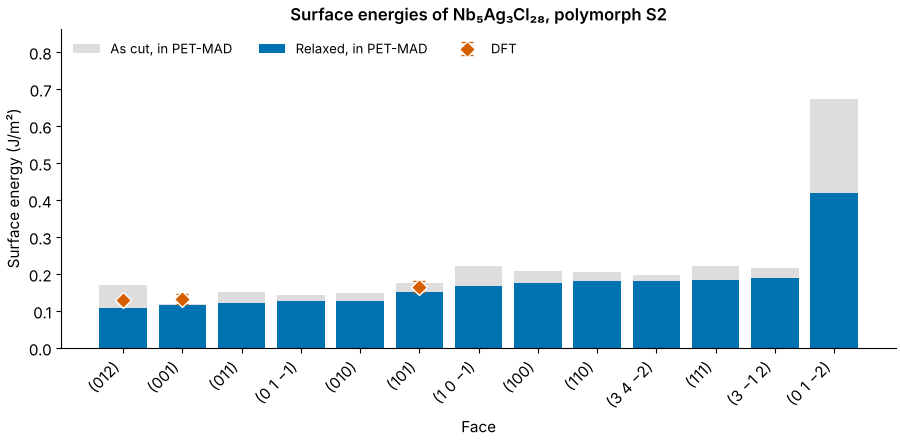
The energy of each face's best cut, before and after relaxing in PET-MAD, and in DFT for the faces that were run there, with their numerical errors where those are larger than the markers.

### The equilibrium shape

By Wulff's construction, the shape of least surface energy for its volume has each face at a distance from the centre in proportion to its γ. A face whose plane lies outside the others' doesn't appear. Where a slab's sides differ, both get their mean energy.

| Face | γ (J/m²) | Share of the area |
| --- | --- | --- |
| (012) | 0.109 | 18% |
| (001) | 0.116 | 14% |
| (011) | 0.123 | 6% |
| (0 1 −1) | 0.127 | 14% |
| (010) | 0.128 | 14% |
| (101) | 0.152 | 15% |
| (1 0 −1) | 0.167 | 9% |
| (100) | 0.176 | none |
| (110) | 0.180 | 4% |
| (3 4 −2) | 0.181 | 5% |
| (111) | 0.185 | 1% |
| (3 −1 2) | 0.188 | none |
| (0 1 −2) | 0.418 | none |

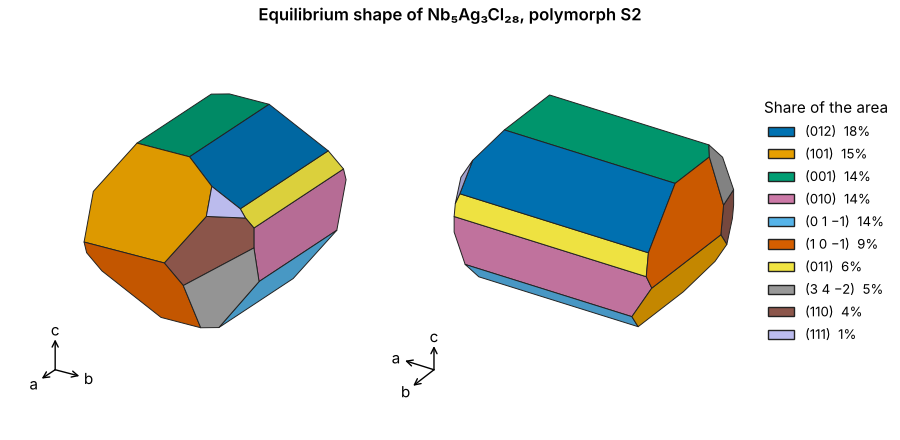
The equilibrium shape by Wulff's construction from PET-MAD's surface energies, seen from two directions. Faces that symmetry makes equal share a colour with their opposites, and the arrows are the cell's edges. It lacks (118), which gave no usable slab.

The mean over the area is Σ share × γ = 0.135 J/m², and the faces' spread about it is 17% of that. With the distances in units of γ, the shape has an area of 0.3183 and a volume of 0.01431, so its shape factor A/V^(2/3) is 5.40, against (36π)^(1/3) = 4.84 for a sphere. The crystal has 25.52 Å³ an atom, so a particle whose volume is that of a cube of side L has a surface energy per atom of 8.41 meV/Å² × 5.40 × 25.52 Å³/L, which is 23 meV for 5 nm, 6 meV for 20 nm and 1 meV for 100 nm.

### Slabs in DFT

The faces (012), (001) and (101) are calculated in r²SCAN+rVV10, in VASP with a 600 eV cutoff. Each run starts from PET-MAD's slab. After each DFT point, the next geometry is the least of PET-MAD's energy with its slope corrected to DFT's forces, within 0.2 Å.

#### The (012) face

The slab has 72 atoms in 2 repeats of the crystal, and as cut is 10.1 Å thick between its outermost atoms, with 14.8 Å of vacuum. Its surface cell is 6.316 by 25.409 Å at 89.4°, with an area of 160.48 Å², and its k-mesh is 3×1×1. The cut breaks 8 Ag–Cl bonds in each surface cell. For speed the projectors are applied in real space, here and in the crystal's run. Its two sides differ, so a dipole correction is applied, and the energy is the mean of the two. The 31 atoms nearest the middle are held.

The crystal itself is calculated first, in a cell with the same surface vectors and a 3×1×3 mesh, so that errors of the mesh cancel. VASP printed:

```
  FREE ENERGIE OF THE ION-ELECTRON SYSTEM (eV)
  ---------------------------------------------------
  free  energy   TOTEN  =      -397.30304380 eV

  energy  without entropy=     -397.30304380  energy(sigma->0) =     -397.30304380

 POSITION                                       TOTAL-FORCE (eV/Angst)
 -----------------------------------------------------------------------------------
      4.05193     18.58016      4.27835         0.006659      0.018681     -0.012295
      5.48067     23.97976      1.55672         0.003433      0.012776      0.008957
      2.41341     22.04759      1.43264        -0.004385     -0.010742      0.011364
     -1.99626     21.87885      4.25581         0.013112     -0.010749     -0.018043
      1.28580      9.34984      4.31982        -0.011540     -0.003966     -0.011977
      5.09979      9.00472      1.50419         0.006088      0.003633      0.016902
      1.22810     24.08448      4.39182        -0.002472      0.014300     -0.010887
     -1.65853     25.77051      4.28459         0.008615     -0.001338     -0.021893
      0.78836     13.00239      4.18175        -0.009269      0.014112     -0.011371
      5.10325     13.27307      1.58916        -0.007939      0.021657      0.016055
      1.35912     20.55671      4.21520         0.002937     -0.004649     -0.019803
      2.25854     18.66132      1.57799         0.001356      0.027817      0.011960
      5.19016      5.41916      1.38944         0.003063     -0.019629      0.011660
      1.24318     30.91534      4.20560        -0.002471     -0.014112     -0.010394
     -1.91753     10.74678      4.22462         0.001381     -0.015795     -0.004106
      2.42388     10.97483      1.60008        -0.000279     -0.016475      0.011923
      2.11884      7.62541      1.53369        -0.013417     -0.000603     -0.001086
     -2.22016      7.44699      4.30517         0.008329      0.010522     -0.013420
      5.28086     20.21096      1.51050        -0.005768     -0.000051      0.013878
      1.32594     16.31570      4.18941        -0.002982     -0.018619     -0.003373
      1.74457      3.77988      1.41887        -0.002604     -0.003966      0.018824
     -1.69669     29.24951      4.19307         0.008399      0.002778     -0.017805
      2.06369     25.69099      1.59720        -0.009363     -0.004728      0.017945
      5.53062     27.42604      1.56307         0.002357      0.001459      0.008819
     -1.75842     15.11654      4.31965        -0.003863      0.003564     -0.017942
      1.91788     14.56915      1.40937         0.008499     -0.002239      0.015493
      5.55220     16.61718      1.52180        -0.005547     -0.011311      0.011958
      1.15579     27.51702      4.18549         0.002727     -0.000307     -0.012785
      0.09294     14.89073      2.76264         0.002910     -0.001211     -0.016187
      0.18832     25.45254      2.93014        -0.000528      0.002885      0.000404
      0.18000     29.43697      2.86550        -0.014255      0.006506     -0.002955
      3.15073      9.08953      3.02243         0.009480      0.018519     -0.004973
      3.32822     20.37245      2.69452        -0.004360     -0.020499     -0.007537
      3.26803     12.97229      4.52280         0.012251      0.013580      0.037654
      0.17671     18.44797      5.04124        -0.001882      0.002133     -0.004987
     -0.00909     11.18512      0.68375         0.001327     -0.013934      0.010025
 -----------------------------------------------------------------------------------
    total drift:                                0.001457      0.010287     -0.001203
```

Its 36 atoms have −397.3030 eV, or −11.03620 eV each, and its largest force is 0.042 eV/Å. Those leftover forces are taken off the slab's, and the work that they do is added back to its energy, so that only the face moves the atoms.

The slab's point 1:

```
       N       E                     dE             d eps       ncg     rms          rms(c)
DAV:   1    -0.791956870560E+03   -0.79196E+03   -0.57119E-05  1184   0.690E-02    0.232E-01
DAV:   2    -0.791956827981E+03    0.42580E-04   -0.40008E-04  2144   0.794E-02    0.168E-01
DAV:   3    -0.791956834830E+03   -0.68492E-05   -0.20160E-04  1744   0.110E-01    0.645E-02
DAV:   4    -0.791956880264E+03   -0.45435E-04   -0.22221E-04  1936   0.353E-02    0.284E-02
DAV:   5    -0.791956887201E+03   -0.69370E-05   -0.24717E-05   984   0.352E-02
   1 F= -.79195689E+03 E0= -.79195689E+03  d E =-.773539E-18

  FREE ENERGIE OF THE ION-ELECTRON SYSTEM (eV)
  ---------------------------------------------------
  free  energy   TOTEN  =      -791.95688720 eV

  energy  without entropy=     -791.95688720  energy(sigma->0) =     -791.95688720

 dipolmoment           0.000000      0.000000     -0.092398 electrons x Angstroem

 POSITION                                       TOTAL-FORCE (eV/Angst)
 -----------------------------------------------------------------------------------
      5.17618      5.40058      8.07319        -0.019138      0.015362      0.011680
      1.91616     14.60524      8.11949        -0.008766      0.000655      0.069959
      1.75051      3.78663      8.15250         0.038147     -0.009806      0.024537
      2.43158     22.07578      8.12861        -0.001793     -0.046697      0.046372
      5.03798      8.92913      8.15621         0.042374      0.056561      0.057759
      5.28314     20.22822      8.21445        -0.013066     -0.003953      0.050553
      5.53410     16.66422      8.21929        -0.005089     -0.036880      0.045151
      2.04726      7.53268      8.26018        -0.009031      0.009114      0.023503
      5.49020     24.01430      8.23320        -0.000468      0.017733      0.021206
      5.27888      2.01110      8.28236         0.015798      0.009696      0.038219
      2.26056     18.68773      8.26172         0.000864      0.025176      0.049546
      5.15218     13.31461      8.20832        -0.010302      0.016503      0.056283
      1.80504      0.29951      8.28331        -0.015462     -0.008224      0.045853
      2.45670     10.90164      8.24642        -0.048880     -0.009391      0.067999
      0.78836     13.00239     10.88800        -0.063343      0.127545     -0.016942
      0.89897      2.10915     10.89174        -0.009913     -0.043540      0.005850
      1.32594     16.31570     10.89566        -0.039593     -0.047878     -0.024948
      4.36246      3.84164     10.89932         0.080158      0.021532     -0.036749
      0.98636      5.50747     10.91185        -0.050098      0.000611      0.041683
      1.35912     20.55671     10.92145         0.033036     -0.017843     -0.037937
      4.39843     10.74678     10.93088        -0.126796     -0.111542     -0.009501
      4.31970     21.87885     10.96206         0.013647     -0.003561      0.000762
      4.05193     18.58016     10.98460        -0.007877      0.054221     -0.041683
      4.40061      0.36264     10.99085         0.006987     -0.051297     -0.014139
      4.09581      7.44699     11.01142        -0.057793      0.098844     -0.037979
      4.55755     15.11654     11.02591         0.047792     -0.007771     -0.091464
      1.28580      9.34984     11.02608         0.270122     -0.030767     -0.115650
      1.22810     24.08448     11.09807        -0.008257      0.065697     -0.067153
      2.15124     14.57339     13.82068         0.013417     -0.046513      0.035788
      5.19494     23.72338     13.84061        -0.249916      0.032280      0.158106
      5.02162     12.93411     13.85011        -0.029996      0.035003      0.053612
      5.43364      5.79395     13.86388         0.039189     -0.148967      0.084435
      2.06088     18.15895     13.93544        -0.060108     -0.008109      0.122782
      1.98513      3.95731     13.94174        -0.293319      0.058910      0.009343
      2.25647      0.36354     13.95305         0.042091     -0.212641      0.041861
      5.39590     16.77964     13.96493         0.000681      0.021871      0.010486
      2.18494      7.72611     13.98796         0.025090      0.009556     -0.002370
      2.23489     11.17240     13.99431         0.014989     -0.008327      0.046729
      5.27877      2.40767     14.00923         0.111141      0.266423      0.183440
      2.06434     22.42730     14.02040         0.138098      0.076317     -0.063407
      5.08393      9.43735     14.02844        -0.013952     -0.002678      0.024865
      5.70093     20.12905     14.03132         0.036437     -0.139480      0.094024
      4.05945     22.20098     16.67589         0.041526     -0.036525     -0.038932
      4.17928     11.26540     16.61138        -0.003441     -0.012482     -0.029887
      4.30777      0.08210     16.69045        -0.032496     -0.019636     -0.038069
      1.31739     12.97618     16.62734         0.019318      0.001730     -0.056655
      4.24416     14.63543     16.67027        -0.010052     -0.029353     -0.035658
      4.45722      4.38662     16.75832        -0.014107     -0.045488     -0.064936
      1.33706     19.84590     16.73253        -0.025612      0.011433     -0.047954
      1.09396      5.69420     16.64142         0.043350      0.038801     -0.037092
      0.73860      2.39399     16.77666         0.092027      0.001026     -0.055379
      1.37722      9.50658     16.72703         0.010531      0.004872     -0.044010
      1.05667     16.53268     16.74163         0.013635      0.016010     -0.029504
      1.50299     24.22234     16.76108        -0.027231     -0.011615     -0.039349
      4.58111     18.46992     16.76410         0.003119     -0.011647     -0.069353
      4.27133      7.84719     16.84103        -0.003676      0.002117     -0.006765
      3.33004     20.40029      9.38666        -0.011984      0.021299     -0.043814
      6.38028     14.94122      9.44191         0.035191      0.033005     -0.096091
      6.23757      4.04100      9.55224        -0.055550     -0.068522     -0.054176
      6.25305      0.06869      9.63264         0.000638      0.057174     -0.013916
      3.13359      8.99235      9.62341        -0.046024     -0.055247     -0.065357
      6.33646      4.18872     15.25163         0.018845     -0.071216     -0.041893
      3.38244     24.06459     15.26573         0.061398      0.108946     -0.012734
      3.19470     13.16730     15.29473        -0.004786     -0.012372     -0.002641
      3.21644      9.18159     15.36119         0.011937      0.026223     -0.000551
      6.45524     18.18991     15.48109         0.014679      0.043788      0.021915
      6.31593     11.06853      8.95925        -0.017277     -0.015710     -0.030675
      3.26803     12.97229     11.22905         0.048971     -0.065110      0.019891
      6.49268     18.44797     11.74749        -0.012141      0.031737     -0.041949
      3.26796     20.33934     13.11499         0.005316     -0.007456     -0.048320
      6.51721     22.07458     16.04885         0.007608      0.016144      0.034722
      3.16020      2.34241     15.88788         0.009185      0.024328      0.006668
 -----------------------------------------------------------------------------------
    total drift:                                0.010000     -0.002009     -0.014533
```

The slab's point 2, which is its lowest:

```
       N       E                     dE             d eps       ncg     rms          rms(c)
DAV:   1    -0.788558415559E+03   -0.78856E+03   -0.10478E+02  1844   0.374E+01    0.492E+00
DAV:   2    -0.791745191024E+03   -0.31868E+01   -0.30274E+01  2116   0.162E+01    0.870E-01
DAV:   3    -0.791986416105E+03   -0.24123E+00   -0.22641E+00  2392   0.290E+00    0.108E+00
DAV:   4    -0.791990044349E+03   -0.36282E-02   -0.10368E-01  2640   0.903E-01    0.104E+00
DAV:   5    -0.791984236236E+03    0.58081E-02   -0.41685E-03  2504   0.188E-01    0.908E-01
DAV:   6    -0.791973263845E+03    0.10972E-01   -0.74793E-02  2744   0.923E-01    0.251E-01
DAV:   7    -0.791975457326E+03   -0.21935E-02   -0.12585E-02  2280   0.224E-01    0.270E-01
DAV:   8    -0.791975416489E+03    0.40837E-04   -0.78010E-04  2368   0.109E-01    0.229E-01
DAV:   9    -0.791974407936E+03    0.10086E-02   -0.30795E-03  2560   0.187E-01    0.101E-01
DAV:  10    -0.791974381791E+03    0.26145E-04   -0.10876E-03  2512   0.104E-01    0.431E-02
DAV:  11    -0.791974386552E+03   -0.47610E-05   -0.89421E-05  1416   0.322E-02
   1 F= -.79197439E+03 E0= -.79197439E+03  d E =-.639765E-15

  FREE ENERGIE OF THE ION-ELECTRON SYSTEM (eV)
  ---------------------------------------------------
  free  energy   TOTEN  =      -791.97438655 eV

  energy  without entropy=     -791.97438655  energy(sigma->0) =     -791.97438655

 dipolmoment           0.000000      0.000000     -0.080262 electrons x Angstroem

 POSITION                                       TOTAL-FORCE (eV/Angst)
 -----------------------------------------------------------------------------------
      5.17826      5.42126      8.07813         0.002320     -0.019622      0.013393
      1.91877     14.60105      8.13055         0.008791     -0.002940      0.013265
      1.76289      3.79138      8.16294        -0.004429     -0.006808      0.020859
      2.42340     22.06808      8.12991        -0.005660     -0.009244      0.009569
      5.03335      8.94782      8.16187         0.006219      0.002635      0.018532
      5.28475     20.22301      8.22641        -0.004475      0.002305      0.015414
      5.53152     16.66593      8.22413        -0.005272     -0.007897      0.011700
      2.04489      7.52461      8.25799        -0.014470     -0.001174     -0.004716
      5.48847     24.03043      8.23524         0.005288      0.014871      0.009802
      5.28456      2.02269      8.28292         0.000113      0.002370      0.007720
      2.25715     18.67951      8.27929         0.003176      0.027103      0.010623
      5.13958     13.32228      8.21732        -0.009285      0.021067      0.016416
      1.81182      0.30152      8.29213        -0.005753     -0.003893      0.017859
      2.43120     10.90437      8.27101        -0.003138     -0.018032      0.014785
      0.78836     13.00239     10.88800        -0.073833      0.136235     -0.015235
      0.89897      2.10915     10.89174        -0.007139     -0.022474      0.026770
      1.32594     16.31570     10.89566        -0.032921     -0.031236     -0.003794
      4.36246      3.84164     10.89932         0.096507      0.027930     -0.046933
      0.98636      5.50747     10.91185        -0.081665     -0.042181      0.019152
      1.35912     20.55671     10.92145         0.023287     -0.009352     -0.013899
      4.39843     10.74678     10.93088        -0.145576     -0.130669     -0.007051
      4.31970     21.87885     10.96206         0.011903      0.008788      0.009269
      4.05193     18.58016     10.98460        -0.001137      0.049541     -0.013341
      4.40061      0.36264     10.99085         0.000024     -0.034057     -0.005639
      4.09581      7.44699     11.01142        -0.063500      0.093315     -0.036923
      4.55755     15.11654     11.02591         0.050429     -0.000919     -0.075485
      1.28580      9.34984     11.02608         0.237239     -0.046022     -0.076996
      1.22810     24.08448     11.09807        -0.010514      0.061920     -0.062651
      2.15124     14.57339     13.82068         0.011927     -0.032520      0.015236
      5.19494     23.72338     13.84061        -0.185595      0.036231      0.096968
      5.02162     12.93411     13.85011        -0.013322      0.023211      0.032701
      5.43364      5.79395     13.86388         0.039245     -0.158086      0.071672
      2.06088     18.15895     13.93544        -0.046743     -0.002661      0.097510
      1.98513      3.95731     13.94174        -0.212738      0.056468     -0.081616
      2.25647      0.36354     13.95305         0.037951     -0.196397      0.021345
      5.39590     16.77964     13.96493         0.005172      0.007929     -0.011152
      2.18494      7.72611     13.98796         0.029682      0.017111     -0.021452
      2.23489     11.17240     13.99431         0.014336     -0.024979      0.009287
      5.27877      2.40767     14.00923         0.122200      0.258481      0.159791
      2.06434     22.42730     14.02040         0.128898      0.103647     -0.042858
      5.08393      9.43735     14.02844        -0.009126     -0.008666      0.021308
      5.70093     20.12905     14.03132         0.040163     -0.108830      0.066122
      4.07124     22.18234     16.64894        -0.010870      0.011191     -0.018286
      4.17594     11.25824     16.60974         0.004397      0.001089     -0.010931
      4.31494      0.07583     16.68935        -0.002817     -0.016803     -0.003512
      1.31084     12.97392     16.61315         0.008751      0.001921     -0.017932
      4.24393     14.62642     16.66644        -0.002834     -0.015614     -0.010747
      4.48090      4.37471     16.76475         0.006408     -0.003837     -0.013305
      1.32911     19.86039     16.72213         0.003409     -0.009491     -0.001946
      1.10623      5.71344     16.62079         0.013314     -0.007288     -0.021839
      0.78471      2.39248     16.75256         0.020373      0.017482     -0.019710
      1.37025      9.50947     16.71487         0.008049     -0.000295     -0.022358
      1.06228     16.54648     16.73923         0.008566      0.011150     -0.016599
      1.51414     24.22701     16.76511        -0.004135      0.006696     -0.013981
      4.56926     18.46744     16.74268        -0.013048     -0.004533     -0.012305
      4.26264      7.83779     16.84148        -0.001296      0.018131     -0.012570
      3.32800     20.40077      9.38899        -0.004899     -0.027543     -0.005633
      6.38164     14.94490      9.44209         0.001222     -0.004500     -0.008854
      6.23311      4.04313      9.54495        -0.011345      0.012746     -0.001734
      6.25866      0.07769      9.63886        -0.004052     -0.005879      0.003695
      3.12182      8.98419      9.62298         0.017432      0.032252     -0.008301
      6.34900      4.19100     15.24600        -0.018424     -0.017819      0.002962
      3.39109     24.06907     15.25987        -0.003577     -0.005142     -0.011854
      3.19273     13.16270     15.28931        -0.012247      0.011031     -0.007269
      3.21796      9.18122     15.36181        -0.000399      0.007909      0.000090
      6.45244     18.19821     15.47529         0.009247      0.008009     -0.008881
      6.29044     11.08142      8.94425        -0.003507      0.005007     -0.001612
      3.26803     12.97229     11.22905         0.048408     -0.074892      0.023369
      6.49268     18.44797     11.74749        -0.014763      0.030743     -0.037205
      3.26796     20.33934     13.11499         0.004645     -0.014714     -0.038772
      6.53471     22.09626     16.09847         0.007869      0.000401     -0.006616
      3.19726      2.34490     15.88252         0.007547      0.000093     -0.004690
 -----------------------------------------------------------------------------------
    total drift:                                0.005911     -0.007625      0.025822
```

For each point the relaxation's driver returned the following. Its force is the largest on a free atom, after the crystal's are taken off.

| Point | Energy (eV) | Work added back (eV) | Largest force (eV/Å) | Surface energy (J/m²) | Expected further fall (J/m²) | Electronic cycles |
| --- | --- | --- | --- | --- | --- | --- |
| 1 | −791.9569 | −0.0158 | 0.125 | 0.1315 | 0.0007 | 5 |
| 2 | −791.9744 | −0.0134 | 0.018 | 0.1307 | 0.0000 | 11 |

At the lowest point, γ = (E_slab + W − N e_crystal)/2A = (−791.9744 + (−0.0134) − 72 × (−11.03620))/(2 × 160.48) = 0.00816 eV/Å², or 0.131 J/m². PET-MAD gave 0.109. The largest force on a held atom is 0.33 eV/Å. The relaxation ends here, since the forces on free atoms are under 0.04 eV/Å.

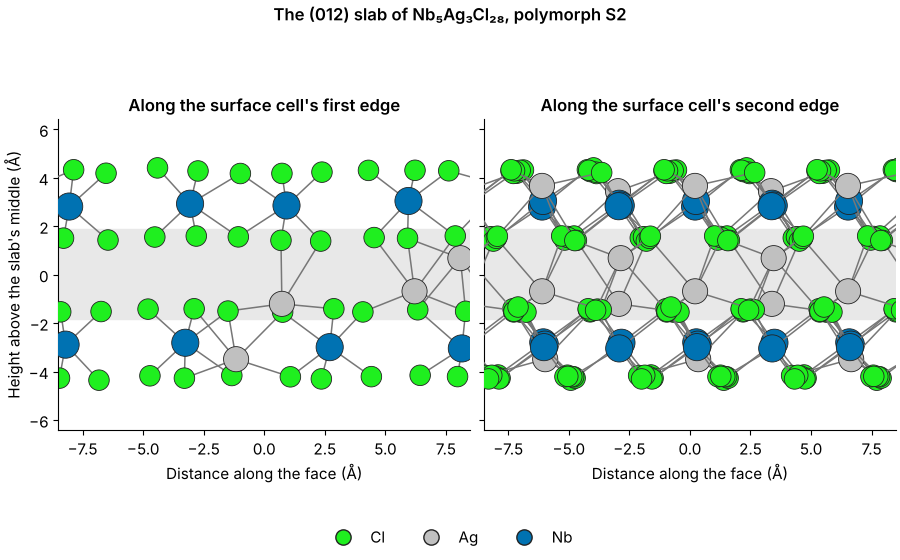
The (012) slab at its lowest point in DFT, seen edge on from two directions, with vacuum above and below. The grey band spans the atoms that were held where the crystal has them.

To test the thickness, the same cut is relaxed in PET-MAD with more repeats and a deeper skin of free atoms, in the cut's own symmetry. It returned:

| Atoms | Thickness (Å) | Energy (eV) | Crystal's energy per atom (eV) | γ (J/m²) |
| --- | --- | --- | --- | --- |
| 72 | 10.08 | −332.0792 | −4.642590 | 0.1092 |
| 108 | 15.81 | −499.3087 | −4.642590 | 0.1044 |

Once relaxed it has Cl outermost. The atom that moved most is Ag 72, by 1.60 Å. The atoms are numbered in the order of VASP's output. In the table x and y lie in the face and z is the height above the slab's middle, all in Å. The move is from the atom's place in the crystal, and a positive outward move is away from the middle. Neighbours are counted out to the bonds' cutoffs.

| Atom | x | y | z | Move | Outward | Neighbours in the crystal, as cut and relaxed |
| --- | --- | --- | --- | --- | --- | --- |
| Cl 1 | 5.178 | 5.421 | −4.353 | 0.021 | +0.018 | 2, 1, 1 |
| Cl 2 | 1.919 | 14.601 | −4.301 | 0.035 | −0.015 | 1, 1, 1 |
| Cl 3 | 1.763 | 3.791 | −4.268 | 0.044 | −0.038 | 2, 1, 1 |
| Cl 4 | 2.423 | 22.068 | −4.301 | 0.025 | +0.009 | 1, 1, 1 |
| Cl 5 | 5.033 | 8.948 | −4.269 | 0.100 | +0.049 | 3, 2, 2 |
| Cl 6 | 5.285 | 20.223 | −4.205 | 0.016 | −0.010 | 1, 1, 1 |
| Cl 7 | 5.532 | 16.666 | −4.207 | 0.053 | +0.004 | 1, 1, 1 |
| Cl 8 | 2.045 | 7.525 | −4.173 | 0.126 | −0.018 | 2, 1, 1 |
| Cl 9 | 5.488 | 24.030 | −4.196 | 0.058 | +0.028 | 1, 1, 1 |
| Cl 10 | 5.285 | 2.023 | −4.148 | 0.018 | −0.014 | 2, 2, 2 |
| Cl 11 | 2.257 | 18.680 | −4.152 | 0.019 | +0.005 | 1, 1, 1 |
| Cl 12 | 5.140 | 13.322 | −4.214 | 0.099 | +0.078 | 2, 2, 2 |
| Cl 13 | 1.812 | 0.302 | −4.139 | 0.022 | +0.011 | 1, 1, 1 |
| Cl 14 | 2.431 | 10.904 | −4.160 | 0.079 | +0.035 | 3, 2, 2 |
| Cl 15 | 0.788 | 13.002 | −1.543 | held |  | 2, 2, 3 |
| Cl 16 | 0.899 | 2.109 | −1.540 | held |  | 2, 2, 2 |
| Cl 17 | 1.326 | 16.316 | −1.536 | held |  | 2, 2, 2 |
| Cl 18 | 4.362 | 3.842 | −1.532 | held |  | 1, 1, 1 |
| Cl 19 | 0.986 | 5.507 | −1.519 | held |  | 1, 1, 1 |
| Cl 20 | 1.359 | 20.557 | −1.510 | held |  | 3, 3, 3 |
| Cl 21 | 4.398 | 10.747 | −1.500 | held |  | 2, 2, 3 |
| Cl 22 | 4.320 | 21.879 | −1.469 | held |  | 2, 2, 2 |
| Cl 23 | 4.052 | 18.580 | −1.447 | held |  | 3, 3, 3 |
| Cl 24 | 4.401 | 0.363 | −1.440 | held |  | 1, 1, 1 |
| Cl 25 | 4.096 | 7.447 | −1.420 | held |  | 1, 1, 1 |
| Cl 26 | 4.558 | 15.117 | −1.405 | held |  | 2, 2, 2 |
| Cl 27 | 1.286 | 9.350 | −1.405 | held |  | 1, 1, 2 |
| Cl 28 | 1.228 | 24.084 | −1.333 | held |  | 1, 1, 1 |
| Cl 29 | 2.151 | 14.573 | 1.389 | held |  | 2, 2, 2 |
| Cl 30 | 5.195 | 23.723 | 1.409 | held |  | 1, 1, 2 |
| Cl 31 | 5.022 | 12.934 | 1.419 | held |  | 2, 2, 2 |
| Cl 32 | 5.434 | 5.794 | 1.433 | held |  | 1, 1, 1 |
| Cl 33 | 2.061 | 18.159 | 1.504 | held |  | 3, 3, 3 |
| Cl 34 | 1.985 | 3.957 | 1.510 | held |  | 1, 1, 2 |
| Cl 35 | 2.256 | 0.364 | 1.522 | held |  | 1, 1, 2 |
| Cl 36 | 5.396 | 16.780 | 1.534 | held |  | 2, 2, 2 |
| Cl 37 | 2.185 | 7.726 | 1.557 | held |  | 1, 1, 1 |
| Cl 38 | 2.235 | 11.172 | 1.563 | held |  | 2, 2, 2 |
| Cl 39 | 5.279 | 2.408 | 1.578 | held |  | 1, 1, 2 |
| Cl 40 | 2.064 | 22.427 | 1.589 | held |  | 2, 2, 3 |
| Cl 41 | 5.084 | 9.437 | 1.597 | held |  | 1, 1, 1 |
| Cl 42 | 5.701 | 20.129 | 1.600 | held |  | 3, 3, 4 |
| Cl 43 | 4.071 | 22.182 | 4.218 | 0.045 | +0.036 | 2, 2, 2 |
| Cl 44 | 4.176 | 11.258 | 4.178 | 0.009 | −0.007 | 2, 2, 2 |
| Cl 45 | 4.315 | 0.076 | 4.258 | 0.077 | +0.069 | 2, 2, 2 |
| Cl 46 | 1.311 | 12.974 | 4.182 | 0.028 | −0.011 | 1, 1, 1 |
| Cl 47 | 4.244 | 14.626 | 4.235 | 0.050 | +0.030 | 1, 1, 1 |
| Cl 48 | 4.481 | 4.375 | 4.334 | 0.172 | +0.118 | 3, 2, 2 |
| Cl 49 | 1.329 | 19.860 | 4.291 | 0.083 | +0.066 | 2, 2, 2 |
| Cl 50 | 1.106 | 5.713 | 4.190 | 0.138 | −0.066 | 2, 1, 1 |
| Cl 51 | 0.785 | 2.392 | 4.321 | 0.084 | +0.043 | 3, 2, 2 |
| Cl 52 | 1.370 | 9.509 | 4.284 | 0.011 | −0.001 | 1, 1, 1 |
| Cl 53 | 1.062 | 16.546 | 4.308 | 0.055 | +0.003 | 1, 1, 1 |
| Cl 54 | 1.514 | 24.227 | 4.334 | 0.046 | +0.014 | 2, 2, 2 |
| Cl 55 | 4.569 | 18.467 | 4.311 | 0.038 | −0.008 | 1, 1, 1 |
| Cl 56 | 4.263 | 7.838 | 4.410 | 0.024 | +0.018 | 1, 1, 1 |
| Nb 57 | 3.328 | 20.401 | −3.042 | 0.031 | +0.012 | 6, 6, 6 |
| Nb 58 | 6.382 | 14.945 | −2.989 | 0.066 | +0.027 | 6, 6, 6 |
| Nb 59 | 6.233 | 4.043 | −2.886 | 0.031 | +0.027 | 6, 6, 6 |
| Nb 60 | 6.259 | 0.078 | −2.792 | 0.035 | −0.002 | 6, 6, 6 |
| Nb 61 | 3.122 | 8.984 | −2.808 | 0.152 | +0.106 | 6, 6, 6 |
| Nb 62 | 6.349 | 4.191 | 2.815 | 0.140 | +0.120 | 6, 6, 6 |
| Nb 63 | 3.391 | 24.069 | 2.829 | 0.073 | +0.066 | 6, 6, 6 |
| Nb 64 | 3.193 | 13.163 | 2.858 | 0.023 | −0.007 | 6, 6, 6 |
| Nb 65 | 3.218 | 9.181 | 2.931 | 0.020 | 0.000 | 6, 6, 6 |
| Nb 66 | 6.452 | 18.198 | 3.044 | 0.056 | +0.022 | 6, 6, 6 |
| Ag 67 | 6.290 | 11.081 | −3.487 | 1.558 | −1.554 | 6, 3, 6 |
| Ag 68 | 3.268 | 12.972 | −1.202 | held |  | 5, 5, 5 |
| Ag 69 | 6.493 | 18.448 | −0.684 | held |  | 6, 6, 6 |
| Ag 70 | 3.268 | 20.339 | 0.684 | held |  | 6, 6, 6 |
| Ag 71 | 0.219 | 22.096 | 3.667 | 0.856 | −0.856 | 5, 3, 6 |
| Ag 72 | 3.197 | 2.345 | 3.451 | 1.597 | −1.590 | 6, 3, 6 |

These are the cut slab's bonds that have an atom within 2 Å of the outermost ones, with the same pairs of atoms after relaxing.

| Bond | Count | Mean and range as cut (Å) | Relaxed (Å) |
| --- | --- | --- | --- |
| Ag–Cl | 9 | 2.557 (2.50 to 2.62) | 2.581 (2.53 to 2.65) |
| Nb–Cl | 60 | 2.379 (2.26 to 2.60) | 2.381 (2.25 to 2.61) |

The surface stress f is the face's pull on the crystal along it. VASP printed these stresses for the slab's lowest point and then for the crystal, where a negative one is tension. x and y are those of the coordinates above, in which the surface cell's edges are (6.316, 0.000) and (0.257, 25.408) Å.

```
  Direction    XX          YY          ZZ          XY          YZ          ZX
  in kB      -0.84087    -0.28564    -0.97209    -0.00016    -0.00308     0.12920

  Direction    XX          YY          ZZ          XY          YZ          ZX
  in kB      -2.72657    -2.14193    -1.93824     0.01060    -0.05150     0.06625
```

With the slab's cell of 3989.8 Å³, and the 1837.4 Å³ that its atoms fill in the crystal, f = −0.01 (σ_slab V_slab − σ_crystal V_crystal)/2A in N/m. So f_xx = −0.01 × (−0.841 × 3989.8 − (−2.727) × 1837.4)/(2 × 160.48) = −0.05 N/m, and likewise f_yy = −0.09 and f_xy = 0.00. Its principal values are −0.09 and −0.05 N/m. A positive value means that the face would shrink, and each is the mean of the slab's two sides.

At point 1, one step from the lowest, the slab's stress was:

```
  Direction    XX          YY          ZZ          XY          YZ          ZX
  in kB      -1.11493    -0.55954    -1.75532    -0.02668    -0.04003     0.32905
```

That step changes a principal value by at most 0.03 N/m.

The error bar of this face's principal stresses, in N/m, is 0.034 for the last step and 0.001 for the mesh, as tested on (001), which combine as √(0.034² + 0.001²) = 0.034. It leaves out the thickness and the held atoms.

By Tersoff and Hamann's rule, an STM's current follows the density of the states between the Fermi level and the bias, at the tip. The tip is set to follow the density that those states have on average 2.5 Å above the outermost atom, or 8 times their largest near 5 Å if that is more. From VASP's partial densities the program returned:

| States | Window on the slab's zero (eV) | Levels in it | Density followed (e/Å³) | Lowest and highest tip (Å) | Corrugation (Å) |
| --- | --- | --- | --- | --- | --- |
| filled | −3.41 to −2.90 | 11 | 6.27e−06 | −1.84 and 3.10 | at least 4.94 |
| empty | −1.66 to −1.15 | 35 | 9.10e−05 | −0.93 and 2.87 | at least 3.80 |

The tip is kept between −2.0 and 5 Å. An image that rests on few levels depends on the k-mesh. A crystal with a gap would have to be doped, or be a thin film on a conductor, to be imaged.

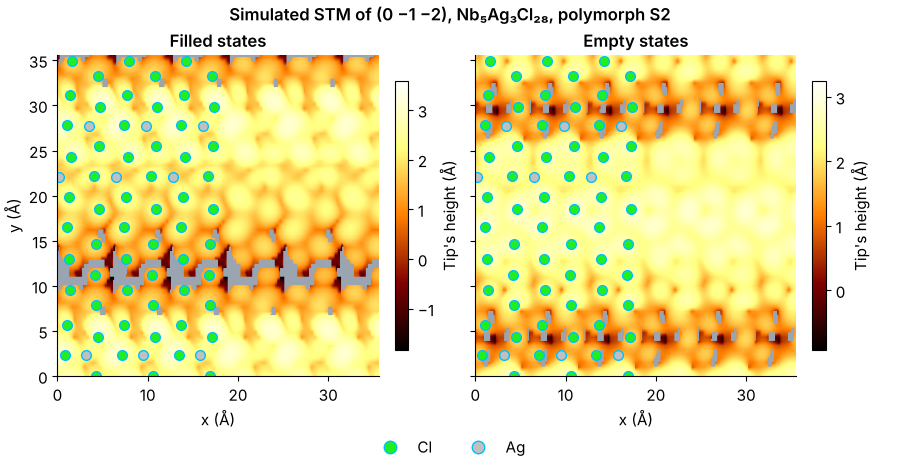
The (012) slab's upper side, which is (0 −1 −2), in a simulated constant-current STM, from its filled and empty states within 0.5 eV of the gap. Heights are from the outermost atom, and the atoms within 1.2 Å of that are marked in the left half. In the grey areas the tip came within 1.5 Å of an atom, or within 0.15 Å of its lowest allowed height, before it reached that current, and gaps of under about 1 Å between such areas are grey too.

#### The (001) face

The slab has 36 atoms in 1 repeat of the crystal, and as cut is 14.9 Å thick between its outermost atoms, with 14.8 Å of vacuum. Its surface cell is 6.316 by 11.217 Å at 105.7°, with an area of 68.19 Å², and its k-mesh is 3×2×1. The cut breaks no bond of the crystal's first shells. Its two sides differ, so a dipole correction is applied, and the energy is the mean of the two. The 17 atoms nearest the middle are held.

The crystal itself is calculated first, in a cell with the same surface vectors and a 3×2×2 mesh, so that errors of the mesh cancel. VASP printed:

```
  FREE ENERGIE OF THE ION-ELECTRON SYSTEM (eV)
  ---------------------------------------------------
  free  energy   TOTEN  =      -397.27612337 eV

  energy  without entropy=     -397.27612337  energy(sigma->0) =     -397.27612337

 POSITION                                       TOTAL-FORCE (eV/Angst)
 -----------------------------------------------------------------------------------
      0.73752      8.75385     11.17385         0.005154      0.010668     -0.020424
      5.20517      1.09178      6.00325         0.002334      0.016761      0.000302
     -0.90100     10.18481      6.92255        -0.004833     -0.005294      0.016107
      4.04421      0.74169      9.40564         0.012573     -0.018094     -0.007797
      4.30603      0.89795      2.63105        -0.011325     -0.010456     -0.007938
     -1.23486      9.90939      0.42682         0.005659      0.012108      0.011188
      0.95260      2.68384      8.35146        -0.002869      0.007233     -0.016320
      4.38194      4.05649      7.36654         0.007981     -0.013169     -0.018249
      3.80859      3.92154      0.57726        -0.009871      0.007367     -0.016255
      1.78885      2.82834     11.70785        -0.008039      0.026511      0.002084
     -1.95528     10.39619     10.07226         0.002216     -0.015670     -0.013359
     -1.05587      7.39083      8.84132         0.000401      0.028658     -0.004794
     -1.14449      6.80853      2.23072         0.002677     -0.010260      0.018381
      0.96768      8.37664      4.57158        -0.002077     -0.017103     -0.001157
      1.10270      2.03187      1.80962         0.003212     -0.014973      0.005451
      5.42544      0.88556     12.93572        -0.000537     -0.006892      0.018178
      2.10017      8.75558      1.18319        -0.012948     -0.002017     -0.001881
     -2.23883     10.07385      3.62759         0.008155      0.001593     -0.016042
      1.96645      8.66891      7.96242        -0.005471      0.007970      0.010330
      4.32749      6.78678     12.29914        -0.003617     -0.017284      0.007445
      1.72589      5.43427      3.12489        -0.001578      0.005169      0.017392
      4.34378      6.95762      5.44424         0.008146     -0.007833     -0.014740
      1.78820      2.56411      5.13020        -0.007784      0.006536      0.015815
     -1.06084      4.01708      4.18127         0.001758      0.006860      0.005151
      1.24314      5.83914     13.04541        -0.004646     -0.005545     -0.015879
      4.91944      3.83188     10.86818         0.009979      0.005923      0.013502
      2.23779      5.62792      9.87756        -0.004612     -0.002909      0.015849
      0.88029      5.48472      6.35645         0.002500     -0.007302     -0.008383
      3.09449      4.82209     11.84503         0.002570     -0.008796     -0.012365
     -0.08717      3.06871      6.38677        -0.001410      0.000752     -0.001240
     -0.09549      6.41264      4.21927        -0.015470      0.003550     -0.005935
      3.13205     10.78633      1.66908         0.010257      0.012525     -0.013036
      0.01381      9.43364      8.88066        -0.003139     -0.021576      0.004600
     -0.02770      4.07686      0.88238         0.013521      0.032664      0.025773
      3.17827      9.04629     11.89076        -0.001311     -0.000278     -0.005522
      2.99246      0.57798     12.04731         0.002443     -0.007395      0.013771
 -----------------------------------------------------------------------------------
    total drift:                               -0.001740     -0.000887      0.000342
```

Its 36 atoms have −397.2761 eV, or −11.03545 eV each, and its largest force is 0.044 eV/Å. Those leftover forces are taken off the slab's, and the work that they do is added back to its energy, so that only the face moves the atoms.

The slab's point 1:

```
       N       E                     dE             d eps       ncg     rms          rms(c)
DAV:   1    -0.396367700949E+03   -0.39637E+03   -0.84924E+00  1952   0.109E+01    0.354E+01
DAV:   2    -0.396186103270E+03    0.18160E+00   -0.40526E-01  2528   0.379E+00    0.241E+01
DAV:   3    -0.396172269231E+03    0.13834E-01   -0.30515E-01  2792   0.379E+00    0.188E+00
DAV:   4    -0.396138501909E+03    0.33767E-01   -0.11163E-01  2352   0.192E+00    0.107E+00
DAV:   5    -0.396141983115E+03   -0.34812E-02   -0.24147E-02  2448   0.524E-01    0.102E+00
DAV:   6    -0.396141903866E+03    0.79249E-04   -0.21150E-03  2432   0.190E-01    0.709E-01
DAV:   7    -0.396142091833E+03   -0.18797E-03   -0.17973E-03  2136   0.172E-01    0.309E-01
DAV:   8    -0.396141816607E+03    0.27523E-03   -0.69587E-04  2448   0.258E-01    0.303E-01
DAV:   9    -0.396141923324E+03   -0.10672E-03   -0.63807E-04  2536   0.109E-01    0.538E-02
DAV:  10    -0.396141986217E+03   -0.62893E-04   -0.75816E-05  1848   0.779E-02    0.428E-02
DAV:  11    -0.396142141440E+03   -0.15522E-03   -0.32298E-05  1408   0.216E-02    0.360E-02
DAV:  12    -0.396142339001E+03   -0.19756E-03   -0.18598E-05  1208   0.319E-02    0.140E-02
DAV:  13    -0.396142398942E+03   -0.59941E-04   -0.24346E-05  1304   0.196E-02    0.997E-03
DAV:  14    -0.396142549849E+03   -0.15091E-03   -0.80737E-06  1120   0.258E-02    0.630E-03
DAV:  15    -0.396142840299E+03   -0.29045E-03   -0.80550E-05  1672   0.255E-02    0.104E-02
DAV:  16    -0.396142906022E+03   -0.65723E-04   -0.18436E-05  1328   0.147E-02    0.868E-03
DAV:  17    -0.396142926321E+03   -0.20299E-04   -0.43466E-06   984   0.138E-02    0.810E-03
DAV:  18    -0.396142985993E+03   -0.59673E-04   -0.54411E-06  1056   0.140E-02    0.689E-03
DAV:  19    -0.396143066596E+03   -0.80603E-04   -0.13047E-05  1200   0.160E-02    0.466E-03
DAV:  20    -0.396143090579E+03   -0.23983E-04   -0.66417E-06  1064   0.191E-02    0.336E-03
DAV:  21    -0.396143125188E+03   -0.34609E-04   -0.52945E-06  1064   0.170E-02    0.312E-03
DAV:  22    -0.396143150324E+03   -0.25135E-04   -0.54025E-06  1128   0.160E-02    0.381E-03
DAV:  23    -0.396143156208E+03   -0.58849E-05   -0.44231E-06  1016   0.122E-02
   1 F= -.39614316E+03 E0= -.39614316E+03  d E =-.312668E-33

  FREE ENERGIE OF THE ION-ELECTRON SYSTEM (eV)
  ---------------------------------------------------
  free  energy   TOTEN  =      -396.14315621 eV

  energy  without entropy=     -396.14315621  energy(sigma->0) =     -396.14315621

 dipolmoment           0.000000      0.000000     -0.275615 electrons x Angstroem

 POSITION                                       TOTAL-FORCE (eV/Angst)
 -----------------------------------------------------------------------------------
     -0.89418     10.22460      7.35986         0.031774     -0.010151      0.066532
      1.97461      8.68035      8.40347        -0.026053      0.024611      0.058524
     -1.04975      7.42819      9.27542         0.010511      0.076200      0.023135
      4.06279      0.76284      9.83928         0.021758     -0.023662      0.035915
      2.23107      5.62139     10.35050         0.012805     -0.014685      0.072834
     -1.93141     10.41912     10.54517         0.008265     -0.027950      0.009880
      4.92084      3.83733     11.33118        -0.018736      0.014395      0.051615
      0.74944      8.77545     11.62280         0.009996      0.018260     -0.013308
      1.78885      2.82834     12.17530         0.006197      0.031052      0.002372
      4.32749      6.78678     12.76659        -0.006778     -0.008469      0.025117
      5.42544      0.88556     13.40317         0.017666     -0.024806      0.124514
      1.24314      5.83914     13.51286        -0.053127      0.020482      0.051247
     -1.25353      9.96138     14.36650        -0.044233      0.020168      0.086666
      3.78992      3.97353     14.51694         0.023928     -0.022564      0.080101
      2.08149      8.80757     15.12287        -0.015975      0.010779      0.034012
      1.08402      2.08385     15.74930         0.015044      0.015515      0.036754
     -1.16316      6.86052     16.17040         0.047834     -0.030447      0.143394
      4.28735      0.94994     16.57073        -0.050957      0.012645      0.042176
      1.70721      5.48626     17.06457        -0.053243      0.012374      0.066210
     -2.25751     10.12584     17.56727         0.044439     -0.025581      0.102577
     -1.07823      4.05094     18.14975         0.019346     -0.002277      0.041454
      0.94054      8.42367     18.55477        -0.014483     -0.040424     -0.015393
      1.74117      2.54514     19.09837        -0.041825      0.029340      0.027503
      4.33314      6.98861     19.40241        -0.007492     -0.017429     -0.014728
      5.14156      1.13791     20.03755         0.029835      0.064813     -0.019116
      0.87638      5.51478     20.28886         0.005462     -0.040406      0.009330
      4.37511      4.12924     21.34941         0.002634     -0.017148     -0.035536
      0.95401      2.78765     22.32382        -0.006888     -0.000108     -0.014468
      0.03339      9.47394      9.30289        -0.069943     -0.066107     -0.087965
      3.09449      4.82209     12.31248         0.025747     -0.024178     -0.276468
      6.15229      0.04131     15.60876         0.021951     -0.011803     -0.321142
     -0.11418      6.46078     18.15566         0.003882      0.038717     -0.133780
     -0.11516      3.11627     20.34965         0.010916      0.008846     -0.039126
      3.17827      9.04629     12.35821         0.024429      0.018236     -0.108107
      2.99246      0.57798     12.51476         0.002875     -0.026044     -0.060242
     -0.04638      4.12885     14.82206         0.012437      0.017807     -0.052482
 -----------------------------------------------------------------------------------
    total drift:                                0.000490     -0.003248      0.014429
```

The slab's point 2, which is its lowest:

```
       N       E                     dE             d eps       ncg     rms          rms(c)
DAV:   1    -0.395775115055E+03   -0.39578E+03   -0.29096E+01  1728   0.127E+01    0.201E+00
DAV:   2    -0.396141428271E+03   -0.36631E+00   -0.28843E+00  2272   0.588E+00    0.730E-01
DAV:   3    -0.396149917674E+03   -0.84894E-02   -0.90396E-02  2512   0.120E+00    0.606E-01
DAV:   4    -0.396149639750E+03    0.27792E-03   -0.49531E-03  2416   0.234E-01    0.540E-01
DAV:   5    -0.396148457576E+03    0.11822E-02   -0.56509E-03  2400   0.242E-01    0.262E-01
DAV:   6    -0.396149190137E+03   -0.73256E-03   -0.45272E-03  2400   0.186E-01    0.143E-01
DAV:   7    -0.396149407512E+03   -0.21737E-03   -0.61836E-04  2264   0.839E-02    0.115E-01
DAV:   8    -0.396149470807E+03   -0.63296E-04   -0.73756E-05  1944   0.367E-02    0.925E-02
DAV:   9    -0.396149434333E+03    0.36474E-04   -0.46736E-04  1952   0.607E-02    0.261E-02
DAV:  10    -0.396149429667E+03    0.46667E-05   -0.79012E-05  1736   0.297E-02
   1 F= -.39614943E+03 E0= -.39614943E+03  d E =-.123831E-38

  FREE ENERGIE OF THE ION-ELECTRON SYSTEM (eV)
  ---------------------------------------------------
  free  energy   TOTEN  =      -396.14942967 eV

  energy  without entropy=     -396.14942967  energy(sigma->0) =     -396.14942967

 dipolmoment           0.000000      0.000000     -0.247141 electrons x Angstroem

 POSITION                                       TOTAL-FORCE (eV/Angst)
 -----------------------------------------------------------------------------------
     -0.86911     10.24236      7.37768         0.000285     -0.001884      0.008562
      1.97313      8.67282      8.45080        -0.007104      0.010371      0.007898
     -1.07001      7.44094      9.29881        -0.000837      0.026367     -0.005947
      4.07016      0.75567      9.88092         0.013878     -0.016650     -0.002275
      2.23131      5.62178     10.35522        -0.005081     -0.001840      0.009944
     -1.93439     10.42672     10.55835         0.000577     -0.015598     -0.011127
      4.92232      3.83440     11.34374         0.011808      0.003928      0.011978
      0.74220      8.76827     11.64555         0.003922      0.011355     -0.018151
      1.78885      2.82834     12.17530         0.003388      0.042399      0.005093
      4.32749      6.78678     12.76659        -0.007613     -0.004909      0.031490
      5.42544      0.88556     13.40317         0.025529     -0.024083      0.138750
      1.24314      5.83914     13.51286        -0.054865      0.017099      0.063278
     -1.25353      9.96138     14.36650        -0.044776      0.022252      0.090757
      3.78992      3.97353     14.51694         0.018180     -0.020326      0.095003
      2.08149      8.80757     15.12287        -0.015838      0.008092      0.034456
      1.08402      2.08385     15.74930         0.016619      0.015333      0.036602
     -1.16316      6.86052     16.17040         0.001566      0.000470      0.029735
      4.28735      0.94994     16.57073        -0.048633      0.011716      0.033931
      1.70721      5.48626     17.06457        -0.007149      0.005555      0.041509
     -2.25751     10.12584     17.56727         0.046013     -0.021493      0.097006
     -1.07064      4.05793     18.14364        -0.000345      0.006845      0.001681
      0.94123      8.42796     18.54286        -0.000663     -0.013597     -0.000425
      1.75290      2.56943     19.09248        -0.003136      0.007019      0.014736
      4.33371      6.98633     19.39537         0.009330     -0.008410     -0.014591
      5.15667      1.15632     19.99974         0.001727      0.014548      0.000259
      0.87696      5.52122     20.29207         0.001810     -0.004350     -0.013608
      4.37166      4.12914     21.33379         0.009249     -0.014453     -0.019900
      0.94789      2.78069     22.32096        -0.003941      0.005614     -0.020162
      0.02520      9.47410      9.32439        -0.000622     -0.020739      0.005083
      3.09449      4.82209     12.31248         0.013029     -0.038781     -0.192519
      6.15229      0.04131     15.60876         0.019817     -0.004137     -0.314060
     -0.11174      6.46616     18.14523        -0.018414     -0.002794      0.012737
     -0.10569      3.13064     20.34161        -0.003550      0.002151      0.009116
      3.17827      9.04629     12.35821         0.006282      0.008327     -0.091230
      2.99246      0.57798     12.51476         0.005831     -0.017814     -0.023983
     -0.04638      4.12885     14.82206         0.013728      0.012416     -0.051625
 -----------------------------------------------------------------------------------
    total drift:                               -0.003469     -0.010454      0.040561
```

For each point the relaxation's driver returned the following. Its force is the largest on a free atom, after the crystal's are taken off.

| Point | Energy (eV) | Work added back (eV) | Largest force (eV/Å) | Surface energy (J/m²) | Expected further fall (J/m²) | Electronic cycles |
| --- | --- | --- | --- | --- | --- | --- |
| 1 | −396.1432 | −0.0012 | 0.134 | 0.1330 | 0.0006 | 23 |
| 2 | −396.1494 | −0.0004 | 0.020 | 0.1323 | 0.0000 | 10 |

At the lowest point, γ = (E_slab + W − N e_crystal)/2A = (−396.1494 + (−0.0004) − 36 × (−11.03545))/(2 × 68.19) = 0.00826 eV/Å², or 0.132 J/m². PET-MAD gave 0.116. The largest force on a held atom is 0.31 eV/Å. The relaxation ends here, since the forces on free atoms are under 0.04 eV/Å.

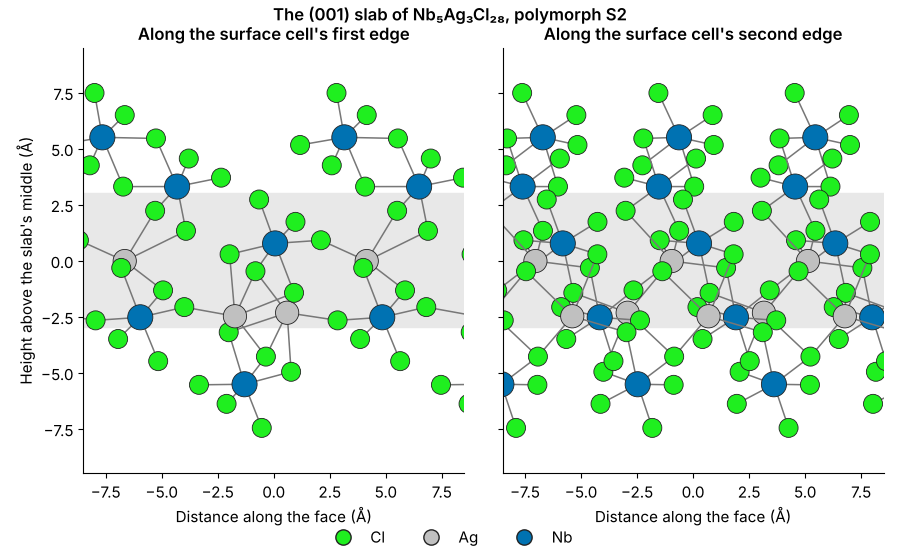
The (001) slab at its lowest point in DFT, seen edge on from two directions, with vacuum above and below. The grey band spans the atoms that were held where the crystal has them.

To test the thickness, the same cut is relaxed in PET-MAD with more repeats and a deeper skin of free atoms, in the cut's own symmetry. It returned:

| Atoms | Thickness (Å) | Energy (eV) | Crystal's energy per atom (eV) | γ (J/m²) |
| --- | --- | --- | --- | --- |
| 36 | 14.90 | −166.1382 | −4.642404 | 0.1161 |
| 72 | 28.37 | −333.3358 | −4.642404 | 0.1078 |
| 108 | 41.85 | −500.4992 | −4.642404 | 0.1034 |

To test the mesh, the first point is run again on 4×3×1, with the crystal on 4×3×2. The crystal's energy and then the slab's:

```
  FREE ENERGIE OF THE ION-ELECTRON SYSTEM (eV)
  ---------------------------------------------------
  free  energy   TOTEN  =      -397.27795075 eV

  energy  without entropy=     -397.27795075  energy(sigma->0) =     -397.27795075

  FREE ENERGIE OF THE ION-ELECTRON SYSTEM (eV)
  ---------------------------------------------------
  free  energy   TOTEN  =      -396.14487881 eV

  energy  without entropy=     -396.14487881  energy(sigma->0) =     -396.14487881
```

With −0.0012 eV of work added back, they give 0.1330 J/m² against 0.1330, a change of 0.0000.

Once relaxed it has Cl outermost. The atom that moved most is Cl 1, by 0.07 Å. The atoms are numbered in the order of VASP's output. In the table x and y lie in the face and z is the height above the slab's middle, all in Å. The move is from the atom's place in the crystal, and a positive outward move is away from the middle. Neighbours are counted out to the bonds' cutoffs.

| Atom | x | y | z | Move | Outward | Neighbours in the crystal, as cut and relaxed |
| --- | --- | --- | --- | --- | --- | --- |
| Cl 1 | −0.869 | 10.242 | −7.463 | 0.067 | +0.012 | 1, 1, 1 |
| Cl 2 | 1.973 | 8.673 | −6.390 | 0.022 | −0.021 | 1, 1, 1 |
| Cl 3 | −1.070 | 7.441 | −5.542 | 0.053 | +0.010 | 1, 1, 1 |
| Cl 4 | 4.070 | 0.756 | −4.960 | 0.031 | −0.008 | 2, 2, 2 |
| Cl 5 | 2.231 | 5.622 | −4.485 | 0.014 | −0.010 | 1, 1, 1 |
| Cl 6 | −1.934 | 10.427 | −4.282 | 0.041 | −0.019 | 3, 3, 3 |
| Cl 7 | 4.922 | 3.834 | −3.497 | 0.009 | −0.008 | 1, 1, 1 |
| Cl 8 | 0.742 | 8.768 | −3.195 | 0.016 | −0.004 | 3, 3, 3 |
| Cl 9 | 1.789 | 2.828 | −2.665 | held |  | 2, 2, 2 |
| Cl 10 | 4.327 | 6.787 | −2.074 | held |  | 2, 2, 2 |
| Cl 11 | 5.425 | 0.886 | −1.437 | held |  | 3, 3, 3 |
| Cl 12 | 1.243 | 5.839 | −1.328 | held |  | 2, 2, 2 |
| Cl 13 | −1.254 | 9.961 | −0.474 | held |  | 3, 3, 3 |
| Cl 14 | 3.790 | 3.974 | −0.324 | held |  | 2, 2, 2 |
| Cl 15 | 2.081 | 8.808 | 0.282 | held |  | 2, 2, 2 |
| Cl 16 | 1.084 | 2.084 | 0.909 | held |  | 2, 2, 2 |
| Cl 17 | −1.163 | 6.861 | 1.330 | held |  | 2, 2, 2 |
| Cl 18 | 4.287 | 0.950 | 1.730 | held |  | 1, 1, 1 |
| Cl 19 | 1.707 | 5.486 | 2.224 | held |  | 2, 2, 2 |
| Cl 20 | −2.258 | 10.126 | 2.727 | held |  | 1, 1, 1 |
| Cl 21 | −1.071 | 4.058 | 3.303 | 0.027 | +0.023 | 2, 2, 2 |
| Cl 22 | 0.941 | 8.428 | 3.702 | 0.033 | +0.032 | 1, 1, 1 |
| Cl 23 | 1.753 | 2.569 | 4.252 | 0.054 | +0.023 | 1, 1, 1 |
| Cl 24 | 4.334 | 6.986 | 4.555 | 0.027 | +0.011 | 1, 1, 1 |
| Cl 25 | 5.157 | 1.156 | 5.159 | 0.065 | +0.057 | 1, 1, 1 |
| Cl 26 | 0.877 | 5.521 | 5.452 | 0.022 | −0.004 | 2, 2, 2 |
| Cl 27 | 4.372 | 4.129 | 6.493 | 0.035 | +0.028 | 1, 1, 1 |
| Cl 28 | 0.948 | 2.781 | 7.480 | 0.056 | +0.030 | 1, 1, 1 |
| Nb 29 | 0.025 | 9.474 | −5.516 | 0.048 | +0.024 | 6, 6, 6 |
| Nb 30 | 3.094 | 4.822 | −2.528 | held |  | 6, 6, 6 |
| Nb 31 | 6.152 | 0.041 | 0.768 | held |  | 6, 6, 6 |
| Nb 32 | −0.112 | 6.466 | 3.305 | 0.014 | −0.014 | 6, 6, 6 |
| Nb 33 | −0.106 | 3.131 | 5.501 | 0.018 | +0.015 | 6, 6, 6 |
| Ag 34 | 3.178 | 9.046 | −2.482 | held |  | 6, 6, 6 |
| Ag 35 | 2.992 | 0.578 | −2.326 | held |  | 6, 6, 6 |
| Ag 36 | −0.046 | 4.129 | −0.019 | held |  | 5, 5, 5 |

These are the cut slab's bonds that have an atom within 2 Å of the outermost ones, with the same pairs of atoms after relaxing.

| Bond | Count | Mean and range as cut (Å) | Relaxed (Å) |
| --- | --- | --- | --- |
| Nb–Cl | 12 | 2.383 (2.26 to 2.60) | 2.383 (2.26 to 2.59) |

The surface stress f is the face's pull on the crystal along it. VASP printed these stresses for the slab's lowest point and then for the crystal, where a negative one is tension. x and y are those of the coordinates above, in which the surface cell's edges are (6.316, 0.000) and (−3.039, 10.797) Å.

```
  Direction    XX          YY          ZZ          XY          YZ          ZX
  in kB      -0.76278    -0.52596    -0.58883    -0.07521     0.03948     0.02343

  Direction    XX          YY          ZZ          XY          YZ          ZX
  in kB      -2.69673    -2.10900    -1.92112     0.04280     0.07156     0.04363
```

With the slab's cell of 2024.1 Å³, and the 918.7 Å³ that its atoms fill in the crystal, f = −0.01 (σ_slab V_slab − σ_crystal V_crystal)/2A in N/m. So f_xx = −0.01 × (−0.763 × 2024.1 − (−2.697) × 918.7)/(2 × 68.19) = −0.07 N/m, and likewise f_yy = −0.06 and f_xy = 0.01. Its principal values are −0.08 and −0.05 N/m. A positive value means that the face would shrink, and each is the mean of the slab's two sides.

At point 1, one step from the lowest, the slab's stress was:

```
  Direction    XX          YY          ZZ          XY          YZ          ZX
  in kB      -1.20105    -1.07942    -1.40459    -0.05471     0.05471     0.02853
```

That step changes a principal value by at most 0.07 N/m.

At the starting geometry the slab's stress and the crystal's on the finer mesh were:

```
  Direction    XX          YY          ZZ          XY          YZ          ZX
  in kB      -1.21265    -1.08591    -1.41265    -0.04974     0.05631     0.02842

  Direction    XX          YY          ZZ          XY          YZ          ZX
  in kB      -2.73973    -2.14108    -1.96227     0.05260     0.07518     0.04609
```

There f_xx, f_yy and f_xy are 0.00, 0.02 and 0.01 N/m on the usual mesh, and 0.00, 0.02 and 0.01 on the finer. The largest change of a principal value is 0.00 N/m.

The error bar of this face's principal stresses, in N/m, is 0.075 for the last step and 0.001 for the mesh, which combine as √(0.075² + 0.001²) = 0.075. It leaves out the thickness and the held atoms.

By Tersoff and Hamann's rule, an STM's current follows the density of the states between the Fermi level and the bias, at the tip. The tip is set to follow the density that those states have on average 2.5 Å above the outermost atom, or 8 times their largest near 5 Å if that is more. From VASP's partial densities the program returned:

| States | Window on the slab's zero (eV) | Levels in it | Density followed (e/Å³) | Lowest and highest tip (Å) | Corrugation (Å) |
| --- | --- | --- | --- | --- | --- |
| empty | −1.73 to −1.22 | 35 | 3.38e−05 | −0.62 and 3.10 | 3.72 |

The tip is kept between −2.0 and 5 Å. An image that rests on few levels depends on the k-mesh. A crystal with a gap would have to be doped, or be a thin film on a conductor, to be imaged.

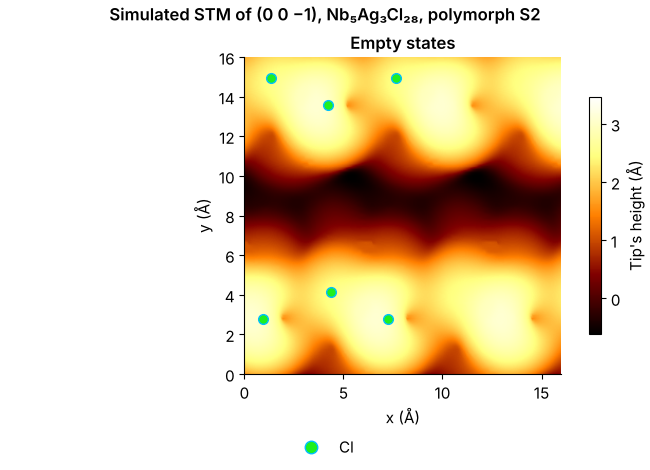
The (001) slab's upper side, which is (0 0 −1), in a simulated constant-current STM, from its empty states within 0.5 eV of the gap. Heights are from the outermost atom, and the atoms within 1.2 Å of that are marked in the left half.

#### The (101) face

The slab has 72 atoms in 2 repeats of the crystal, and as cut is 10.8 Å thick between its outermost atoms, with 14.8 Å of vacuum. Its surface cell is 11.217 by 14.871 Å at 96.4°, with an area of 165.77 Å², and its k-mesh is 2×2×1. The cut breaks 3 Ag–Cl bonds in each surface cell. For speed the projectors are applied in real space, here and in the crystal's run. Its two sides differ, so a dipole correction is applied, and the energy is the mean of the two. The 27 atoms nearest the middle are held.

The crystal itself is calculated first, in a cell with the same surface vectors and a 2×2×3 mesh, so that errors of the mesh cancel. VASP printed:

```
  FREE ENERGIE OF THE ION-ELECTRON SYSTEM (eV)
  ---------------------------------------------------
  free  energy   TOTEN  =      -397.30252809 eV

  energy  without entropy=     -397.30252809  energy(sigma->0) =     -397.30252809

 POSITION                                       TOTAL-FORCE (eV/Angst)
 -----------------------------------------------------------------------------------
      6.46033     12.45224      1.72178         0.008760     -0.014795      0.016663
     -0.41440      6.15392      0.33327         0.015014      0.003809      0.006921
      8.28169      8.08779      2.38518        -0.003154      0.012192     -0.011048
      9.06846     11.25653      3.37148        -0.021139     -0.003148      0.011420
     -0.35738      2.70247      0.88277        -0.006183     -0.012848     -0.009485
      6.45094     16.78252      4.69470         0.008797      0.013294      0.002566
      0.55908      9.28841      1.57169         0.008194     -0.015482      0.006661
      0.95127      9.90059      5.32482        -0.013453     -0.013767      0.010777
      2.68790      0.97020      2.03737         0.008507     -0.018364      0.000608
      0.47160     12.69506      0.96131         0.026508      0.001768     -0.003063
      8.77081     10.56534      0.21737        -0.014215     -0.010976      0.003135
      5.63417      9.46441      0.77041         0.028774      0.000304      0.008704
      5.09766      3.33838      3.26655        -0.011478      0.016949     -0.007059
      6.03487      6.48279      4.54487        -0.014720     -0.003360     -0.004759
     -0.10918      3.31176      4.23182        -0.015945      0.005916     -0.001881
     -2.38378     15.03712      3.16776        -0.006110      0.014647     -0.009100
      7.80401      1.38489      1.48304         0.002009     -0.007010     -0.011975
      8.53735      4.54237      2.53845        -0.000937     -0.011362      0.013054
      6.04560     10.00163      4.09944         0.008488      0.009102     -0.007401
      3.59419     14.67963      3.92350        -0.015995      0.002872     -0.008443
      2.99713      5.13633      5.07826         0.006266      0.014494     -0.005903
      5.46543      5.95682      1.25595        -0.009037     -0.011439      0.011849
      0.21743      6.66931      3.59965         0.007578      0.012465     -0.013267
      2.38795      4.83864      1.84862         0.006113      0.004959      0.000237
      3.51764     14.03376      0.67616        -0.003415     -0.016745      0.001436
      0.58943     13.28031      4.30142         0.000590      0.014726      0.003508
      3.04484     11.51610      2.79914        -0.001948      0.010770     -0.011438
      3.27478      7.75315      3.02017        -0.008781     -0.006634      0.003607
      2.03704     13.55889      2.54301        -0.008154     -0.011410      0.005472
      1.21126      7.12882      1.56206        -0.000320     -0.004077     -0.001139
      4.43237      5.52213      3.27173         0.007657     -0.011071     -0.011003
      9.47922      2.46237      2.69030         0.007622     -0.007185      0.017084
      7.31076     10.15112      2.19739        -0.019385      0.000005     -0.010614
      2.16559      2.24694      4.12617         0.028013      0.030961      0.009432
      6.08055     14.10424      3.64100         0.001201     -0.002621     -0.000742
      9.19584     13.23017      1.32213        -0.005721      0.013062     -0.004813
 -----------------------------------------------------------------------------------
    total drift:                                0.006615      0.001585      0.005391
```

Its 36 atoms have −397.3025 eV, or −11.03618 eV each, and its largest force is 0.043 eV/Å. Those leftover forces are taken off the slab's, and the work that they do is added back to its energy, so that only the face moves the atoms.

The slab's point 1:

```
       N       E                     dE             d eps       ncg     rms          rms(c)
DAV:   1    -0.791146307437E+03   -0.79115E+03   -0.14990E-04  2864   0.334E-02    0.330E-02
DAV:   2    -0.791146312808E+03   -0.53708E-05   -0.25228E-05  1976   0.250E-02    0.251E-02
DAV:   3    -0.791146330562E+03   -0.17754E-04   -0.12969E-05  1944   0.254E-02    0.140E-02
DAV:   4    -0.791146356227E+03   -0.25665E-04   -0.41120E-05  2280   0.198E-02    0.734E-03
DAV:   5    -0.791146366402E+03   -0.10176E-04   -0.14694E-05  1976   0.196E-02
   1 F= -.79114637E+03 E0= -.79114637E+03  d E =-.843215E-51

  FREE ENERGIE OF THE ION-ELECTRON SYSTEM (eV)
  ---------------------------------------------------
  free  energy   TOTEN  =      -791.14636640 eV

  energy  without entropy=     -791.14636640  energy(sigma->0) =     -791.14636640

 dipolmoment           0.000000      0.000000     -0.473693 electrons x Angstroem

 POSITION                                       TOTAL-FORCE (eV/Angst)
 -----------------------------------------------------------------------------------
      0.98380      9.95257      7.43217        -0.038605      0.013850      0.039456
      6.91740     13.08942      7.77757        -0.024677     -0.013487      0.095077
      9.11285      8.73904      7.91359         0.032895     -0.003700      0.066968
      3.34930      1.77476      8.25727         0.034961      0.000242      0.016347
      3.82911     12.00660      8.42534         0.016905     -0.008307      0.046392
      9.17832      5.19078      8.50291        -0.018505     -0.005787      0.041595
      0.34262      0.47614      8.52406         0.052580     -0.010079      0.054142
      3.75165      8.46619      8.87339        -0.001097      0.005927      0.044484
      6.10440      3.90734      9.05722         0.011539     -0.000818      0.040566
     -1.15151     11.83443      9.21852        -0.006949      0.008044      0.029225
      6.42722      0.25096      9.28379         0.003198     -0.010404      0.063253
      0.67781      7.36901      9.46181        -0.003218      0.018082      0.023883
      0.95073      3.51707      9.64252         0.012852     -0.044245      0.043942
      6.54454     10.59107      9.97193        -0.007830      0.002736      0.005180
      6.84182      7.04886     10.13521         0.003748     -0.031941      0.046072
      1.28925     14.01976     10.38528        -0.004281      0.010661      0.007654
      1.56672     10.26842     10.66321        -0.009897     -0.009765      0.017051
      8.77764      2.75766     10.77513        -0.069911      0.096661     -0.023435
      3.38647      5.83785     10.87392        -0.021239      0.065754      0.021745
      7.35727     13.75600     10.97885        -0.141093     -0.221910      0.195212
      9.72276      9.16878     11.20702        -0.029480      0.027416      0.015329
      3.53909      2.40017     11.53087        -0.081347     -0.005357     -0.020213
      4.33441     12.50110     11.70682         0.160350      0.147921     -0.235961
      9.39614      5.81124     11.83920        -0.016442      0.019408      0.055094
      0.53433      1.00085     11.90880         0.155096      0.137375     -0.261598
      4.32367      8.98226     12.15225         0.023347      0.020379      0.056394
      6.39583      4.50306     12.30208         0.002884      0.004162     -0.003350
      1.28593      7.63581     12.68563        -0.053990     -0.023274      0.108844
     -0.75993     12.40006     12.93219        -0.046916      0.004903      0.175920
      7.00451      0.78535     13.36694        -0.050831     -0.047251      0.184012
      7.37972     11.15287     13.48283         0.112843      0.072805      0.084666
      1.75134      4.25378     13.82572        -0.013434     -0.080450      0.263844
      2.21178     14.46336     13.91997         0.069879     -0.006518      0.032021
      7.43675      7.70142     14.03233        -0.181394     -0.099296      0.424991
      9.92182      2.91508     14.11087         0.029405     -0.054900     -0.022256
      2.04303     10.95577     14.40551         0.164226      0.021804     -0.123800
      4.38162      6.38384     14.63260         0.077045      0.104792     -0.199261
      8.35320     14.28735     14.72125         0.044323     -0.189928      0.041946
      4.69403      2.67225     14.87135         0.027783     -0.032447      0.101719
     -0.98596      9.81469     14.89859        -0.000062     -0.017129      0.015500
     10.54425      5.92986     15.21581         0.006740     -0.024406      0.005336
      4.86287     13.06207     15.55716        -0.016366     -0.003436     -0.024258
      5.13888      9.50664     15.73659         0.005608     -0.002782      0.011805
      1.29407      1.66520     15.90035         0.012209      0.011139     -0.033635
     -0.13473     12.67677     16.21286         0.002341     -0.017972     -0.000938
      7.13408      5.23055     16.32680        -0.007260      0.023888     -0.057447
      1.74968      8.29106     16.34497        -0.007719      0.027163     -0.037491
      7.28281      1.46352     16.54575        -0.008775      0.007648     -0.013540
      8.04958     11.60102     16.74314        -0.005539     -0.006146     -0.004248
      1.82159      4.75802     17.19396         0.020659      0.002267     -0.049507
      4.27160      0.23273     17.23460         0.016328      0.001289     -0.039420
      7.61465      8.24367     17.54114         0.013352      0.008629     -0.050821
     10.03082      3.42529     17.42137        -0.021820      0.026182      0.009649
      2.59619     11.38218     17.74347        -0.031410      0.013035     -0.038477
      4.71410      6.84452     17.83526        -0.016003     -0.014160     -0.034167
     -0.43417      9.93779     18.17928         0.008519     -0.032154     -0.037413
     -0.49043      9.68554      9.18844         0.029023     -0.047459     -0.103747
      5.59584     12.65853      9.74146         0.029171     -0.004606     -0.090192
      1.99350      1.30721     10.07783        -0.074561     -0.041059     -0.093760
      7.76808      4.96210     10.28953         0.072778     -0.041211     -0.119888
      2.72117      8.02160     10.87910         0.016684     -0.039684     -0.178542
      9.00539     12.12777     14.71163        -0.122306      0.127860     -0.373029
      5.56373      0.34450     15.33121        -0.051353      0.051106     -0.061050
      0.28984      3.70597     15.68139         0.005152      0.045838     -0.030494
      6.05971      7.41747     15.88681         0.012273     -0.016641     -0.051133
      1.04557     10.46599     16.38603         0.029450      0.009232      0.033225
      9.11451      0.82124      9.06478        -0.011124      0.032394      0.014257
      6.02545      1.82478     11.24838        -0.066504     -0.012648     -0.068639
      0.45439      4.74641     11.73355         0.006364      0.021089     -0.021993
      7.42954      3.45019     14.47169        -0.024386      0.001019     -0.075043
      4.32362      4.45687     16.61034        -0.011782     -0.001475     -0.002011
      9.93846      7.75395     16.74318        -0.024408      0.030132      0.047960
 -----------------------------------------------------------------------------------
    total drift:                                0.013173      0.011258      0.071529
```

The slab's point 2, which is its lowest:

```
       N       E                     dE             d eps       ncg     rms          rms(c)
DAV:   1    -0.789091417973E+03   -0.78909E+03   -0.84672E+01  3592   0.281E+01    0.386E+00
DAV:   2    -0.791114519801E+03   -0.20231E+01   -0.19187E+01  4624   0.142E+01    0.113E+00
DAV:   3    -0.791167022011E+03   -0.52502E-01   -0.52088E-01  4944   0.193E+00    0.910E-01
DAV:   4    -0.791166671779E+03    0.35023E-03   -0.36392E-02  4880   0.518E-01    0.835E-01
DAV:   5    -0.791160474925E+03    0.61969E-02   -0.82000E-03  5464   0.334E-01    0.571E-01
DAV:   6    -0.791159138226E+03    0.13367E-02   -0.33856E-02  5240   0.620E-01    0.204E-01
DAV:   7    -0.791159572558E+03   -0.43433E-03   -0.59730E-03  4608   0.200E-01    0.183E-01
DAV:   8    -0.791159623543E+03   -0.50985E-04   -0.85146E-04  5256   0.877E-02    0.148E-01
DAV:   9    -0.791159763110E+03   -0.13957E-03   -0.21719E-04  4032   0.457E-02    0.896E-02
DAV:  10    -0.791159794778E+03   -0.31668E-04   -0.38577E-05  2240   0.270E-02    0.540E-02
DAV:  11    -0.791159813302E+03   -0.18524E-04   -0.37695E-05  2080   0.286E-02
   1 F= -.79115981E+03 E0= -.79115981E+03  d E =-.944602E-67

  FREE ENERGIE OF THE ION-ELECTRON SYSTEM (eV)
  ---------------------------------------------------
  free  energy   TOTEN  =      -791.15981330 eV

  energy  without entropy=     -791.15981330  energy(sigma->0) =     -791.15981330

 dipolmoment           0.000000      0.000000     -0.426752 electrons x Angstroem

 POSITION                                       TOTAL-FORCE (eV/Angst)
 -----------------------------------------------------------------------------------
      0.97575     10.01344      7.44023        -0.009283     -0.028056      0.007956
      6.92666     13.08489      7.79865        -0.008114     -0.011042     -0.007194
      9.12090      8.72674      7.92955         0.009753      0.007140     -0.002147
      3.36625      1.77309      8.27070        -0.006017     -0.017380     -0.000622
      3.82894     11.99545      8.43862         0.026900      0.003360      0.006786
      9.19067      5.19653      8.50499        -0.005282     -0.013960     -0.011123
      0.36156      0.42629      8.53833         0.001494      0.029844     -0.004415
      3.75940      8.48178      8.88234        -0.006761     -0.007618      0.005545
      6.10613      3.90373      9.06649         0.000726     -0.008258     -0.016215
     -1.17640     11.83737      9.25254         0.012775     -0.017465      0.005241
      6.42871      0.24177      9.30185         0.010033     -0.011812      0.011725
      0.68226      7.38285      9.45485         0.010025      0.002652      0.000318
      0.93908      3.49202      9.65214         0.007787     -0.018160     -0.003522
      6.54669     10.58053      9.99230        -0.005579      0.018527     -0.013945
      6.84357      7.04196     10.14860        -0.000481     -0.009471      0.012597
      1.30117     14.01155     10.41126        -0.003487      0.012161     -0.012991
      1.56354     10.26962     10.67490        -0.011903     -0.002100      0.001654
      8.77764      2.75766     10.77513        -0.044001      0.085531     -0.004527
      3.38647      5.83785     10.87392        -0.030361      0.067959      0.009056
      7.35727     13.75600     10.97885        -0.111763     -0.225966      0.248441
      9.72276      9.16878     11.20702        -0.025255      0.017959      0.048379
      3.53909      2.40017     11.53087        -0.102376     -0.029819     -0.023999
      4.33441     12.50110     11.70682         0.167640      0.140117     -0.199285
      9.39614      5.81124     11.83920         0.000390      0.008184      0.057486
      0.53433      1.00085     11.90880         0.163802      0.116401     -0.245154
      4.32367      8.98226     12.15225         0.015002      0.016296      0.068591
      6.39583      4.50306     12.30208         0.037312     -0.008651     -0.025060
      1.28593      7.63581     12.68563        -0.053838     -0.028532      0.094978
     -0.75993     12.40006     12.93219        -0.045845     -0.003268      0.189383
      7.00451      0.78535     13.36694        -0.027426     -0.046222      0.127929
      7.37972     11.15287     13.48283         0.115786      0.072081      0.077903
      1.75134      4.25378     13.82572         0.008789     -0.049306      0.190496
      2.21178     14.46336     13.91997         0.030155     -0.007984     -0.009939
      7.43675      7.70142     14.03233        -0.137220     -0.069016      0.319452
      9.92182      2.91508     14.11087         0.034020     -0.033243     -0.018529
      2.04303     10.95577     14.40551         0.170157      0.044205     -0.172084
      4.38162      6.38384     14.63260         0.025427      0.083554     -0.269505
      8.35320     14.28735     14.72125         0.049798     -0.198151      0.046180
      4.69403      2.67225     14.87135         0.011692     -0.020570      0.082865
     -0.98836      9.80840     14.90485         0.005817      0.014588     -0.002555
     10.54379      5.94622     15.20903         0.013425     -0.024063     -0.001256
      4.85477     13.05900     15.54401         0.000899      0.008928     -0.009579
      5.13492      9.51216     15.72891        -0.003096     -0.009601      0.010722
      1.29063      1.67976     15.90139         0.000026      0.007796     -0.014327
     -0.13939     12.66572     16.21869        -0.010064     -0.002470      0.000892
      7.14552      5.24206     16.30418        -0.005643      0.010596     -0.011669
      1.77001      8.29239     16.31662        -0.007519      0.016797     -0.005384
      7.29179      1.46709     16.53239        -0.025010     -0.009213      0.010338
      8.04333     11.59513     16.74049         0.010903      0.013627     -0.016662
      1.83648      4.77709     17.16625        -0.020535     -0.003076     -0.008146
      4.27679      0.23167     17.22716         0.012291      0.011771     -0.010100
      7.60700      8.25591     17.52481        -0.006296      0.005660      0.004825
     10.02950      3.46039     17.42109         0.003620      0.008914     -0.000472
      2.58733     11.39623     17.73620        -0.012822     -0.001707     -0.002903
      4.71420      6.82621     17.82218         0.006460      0.014550      0.001960
     -0.42105      9.89177     18.17689         0.010852      0.011790     -0.009856
     -0.48901      9.69554      9.19107         0.000684     -0.004901      0.021790
      5.60117     12.64828      9.74478        -0.022669      0.000585     -0.002099
      1.99595      1.28952     10.07619         0.006737     -0.002482      0.026263
      7.77743      4.95787     10.28167         0.001256      0.001514      0.022767
      2.72117      8.02160     10.87910         0.027226     -0.021695     -0.126880
      9.00539     12.12777     14.71163        -0.128291      0.102603     -0.341296
      5.56509      0.34812     15.32207        -0.020449      0.008463     -0.000737
      0.28859      3.72305     15.67571        -0.011853     -0.010921      0.018964
      6.05648      7.42255     15.87345         0.007886     -0.012466      0.029090
      1.04853     10.45873     16.38278        -0.001034     -0.019788     -0.006098
      9.13294      0.83091      9.08667        -0.011517      0.008412     -0.006119
      6.02545      1.82478     11.24838        -0.092776      0.004307     -0.041947
      0.45439      4.74641     11.73355         0.014288      0.013762     -0.020955
      7.42954      3.45019     14.47169        -0.018008      0.001372     -0.091728
      4.34004      4.44704     16.61394        -0.007616     -0.003222     -0.000467
      9.93319      7.74192     16.76965         0.008358     -0.000352      0.010918
 -----------------------------------------------------------------------------------
    total drift:                               -0.012635      0.010105      0.065654
```

For each point the relaxation's driver returned the following. Its force is the largest on a free atom, after the crystal's are taken off.

| Point | Energy (eV) | Work added back (eV) | Largest force (eV/Å) | Surface energy (J/m²) | Expected further fall (J/m²) | Electronic cycles |
| --- | --- | --- | --- | --- | --- | --- |
| 1 | −791.1464 | −0.0068 | 0.155 | 0.1668 | 0.0007 | 5 |
| 2 | −791.1598 | −0.0069 | 0.037 | 0.1662 | 0.0001 | 11 |

At the lowest point, γ = (E_slab + W − N e_crystal)/2A = (−791.1598 + (−0.0069) − 72 × (−11.03618))/(2 × 165.77) = 0.01037 eV/Å², or 0.166 J/m². PET-MAD gave 0.152. The largest force on a held atom is 0.38 eV/Å. The relaxation ends here, since the forces on free atoms are under 0.04 eV/Å.

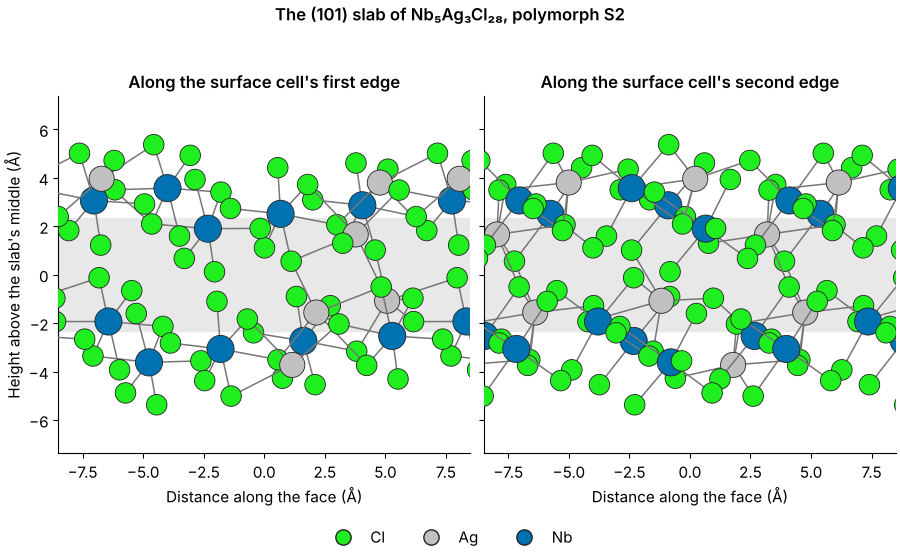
The (101) slab at its lowest point in DFT, seen edge on from two directions, with vacuum above and below. The grey band spans the atoms that were held where the crystal has them.

To test the thickness, the same cut is relaxed in PET-MAD with more repeats and a deeper skin of free atoms, in the cut's own symmetry. It returned:

| Atoms | Thickness (Å) | Energy (eV) | Crystal's energy per atom (eV) | γ (J/m²) |
| --- | --- | --- | --- | --- |
| 72 | 10.84 | −331.0422 | −4.641534 | 0.1521 |
| 108 | 16.38 | −498.4380 | −4.641534 | 0.1376 |

Once relaxed it has Cl outermost. The atom that moved most is Ag 72, by 0.71 Å. The atoms are numbered in the order of VASP's output. In the table x and y lie in the face and z is the height above the slab's middle, all in Å. The move is from the atom's place in the crystal, and a positive outward move is away from the middle. Neighbours are counted out to the bonds' cutoffs.

| Atom | x | y | z | Move | Outward | Neighbours in the crystal, as cut and relaxed |
| --- | --- | --- | --- | --- | --- | --- |
| Cl 1 | 0.976 | 10.013 | −5.369 | 0.126 | −0.050 | 1, 1, 1 |
| Cl 2 | 6.927 | 13.085 | −5.010 | 0.137 | +0.026 | 3, 2, 2 |
| Cl 3 | 9.121 | 8.727 | −4.879 | 0.080 | +0.011 | 1, 1, 1 |
| Cl 4 | 3.366 | 1.773 | −4.538 | 0.099 | +0.013 | 2, 1, 1 |
| Cl 5 | 3.829 | 11.995 | −4.370 | 0.116 | −0.061 | 1, 1, 1 |
| Cl 6 | 9.191 | 5.197 | −4.304 | 0.046 | −0.015 | 1, 1, 1 |
| Cl 7 | 0.362 | 0.426 | −4.271 | 0.064 | +0.030 | 2, 2, 2 |
| Cl 8 | 3.759 | 8.482 | −3.927 | 0.032 | −0.019 | 1, 1, 1 |
| Cl 9 | 6.106 | 3.904 | −3.742 | 0.034 | +0.024 | 2, 2, 2 |
| Cl 10 | −1.176 | 11.837 | −3.556 | 0.092 | −0.073 | 1, 1, 1 |
| Cl 11 | 6.429 | 0.242 | −3.507 | 0.078 | +0.027 | 3, 3, 3 |
| Cl 12 | 0.682 | 7.383 | −3.354 | 0.045 | +0.001 | 2, 2, 2 |
| Cl 13 | 0.939 | 3.492 | −3.157 | 0.044 | −0.007 | 2, 2, 2 |
| Cl 14 | 6.547 | 10.581 | −2.817 | 0.025 | 0.000 | 1, 1, 1 |
| Cl 15 | 6.844 | 7.042 | −2.660 | 0.018 | −0.003 | 1, 1, 1 |
| Cl 16 | 1.301 | 14.012 | −2.398 | 0.033 | −0.005 | 1, 1, 1 |
| Cl 17 | 1.564 | 10.270 | −2.134 | 0.050 | −0.047 | 2, 2, 2 |
| Cl 18 | 8.778 | 2.758 | −2.034 | held |  | 3, 3, 3 |
| Cl 19 | 3.386 | 5.838 | −1.935 | held |  | 2, 2, 2 |
| Cl 20 | 7.357 | 13.756 | −1.830 | held |  | 2, 2, 2 |
| Cl 21 | 9.723 | 9.169 | −1.602 | held |  | 1, 1, 1 |
| Cl 22 | 3.539 | 2.400 | −1.278 | held |  | 2, 2, 2 |
| Cl 23 | 4.334 | 12.501 | −1.102 | held |  | 1, 1, 1 |
| Cl 24 | 9.396 | 5.811 | −0.970 | held |  | 2, 2, 2 |
| Cl 25 | 0.534 | 1.001 | −0.900 | held |  | 1, 1, 1 |
| Cl 26 | 4.324 | 8.982 | −0.657 | held |  | 1, 1, 1 |
| Cl 27 | 6.396 | 4.503 | −0.507 | held |  | 3, 3, 3 |
| Cl 28 | 1.286 | 7.636 | −0.123 | held |  | 2, 2, 2 |
| Cl 29 | −0.760 | 12.400 | 0.123 | held |  | 1, 1, 1 |
| Cl 30 | 7.005 | 0.785 | 0.558 | held |  | 3, 3, 3 |
| Cl 31 | 7.380 | 11.153 | 0.674 | held |  | 1, 1, 1 |
| Cl 32 | 1.751 | 4.254 | 1.017 | held |  | 2, 2, 2 |
| Cl 33 | 2.212 | 14.463 | 1.111 | held |  | 1, 1, 1 |
| Cl 34 | 7.437 | 7.701 | 1.223 | held |  | 1, 1, 1 |
| Cl 35 | 9.922 | 2.915 | 1.302 | held |  | 2, 2, 2 |
| Cl 36 | 2.043 | 10.956 | 1.597 | held |  | 1, 1, 1 |
| Cl 37 | 4.382 | 6.384 | 1.824 | held |  | 2, 2, 2 |
| Cl 38 | 8.353 | 14.287 | 1.912 | held |  | 1, 1, 1 |
| Cl 39 | 4.694 | 2.672 | 2.062 | held |  | 3, 3, 3 |
| Cl 40 | −0.988 | 9.808 | 2.096 | 0.108 | −0.093 | 2, 2, 3 |
| Cl 41 | 10.544 | 5.946 | 2.400 | 0.069 | +0.022 | 2, 2, 2 |
| Cl 42 | 4.855 | 13.059 | 2.735 | 0.030 | +0.009 | 1, 1, 1 |
| Cl 43 | 5.135 | 9.512 | 2.920 | 0.054 | +0.041 | 1, 1, 1 |
| Cl 44 | 1.291 | 1.680 | 3.092 | 0.075 | −0.047 | 1, 1, 1 |
| Cl 45 | −0.139 | 12.666 | 3.410 | 0.100 | +0.049 | 2, 2, 2 |
| Cl 46 | 7.146 | 5.242 | 3.495 | 0.082 | −0.013 | 3, 3, 3 |
| Cl 47 | 1.770 | 8.292 | 3.508 | 0.145 | −0.099 | 2, 2, 2 |
| Cl 48 | 7.292 | 1.467 | 3.723 | 0.018 | +0.011 | 2, 2, 2 |
| Cl 49 | 8.043 | 11.595 | 3.932 | 0.080 | −0.009 | 1, 1, 1 |
| Cl 50 | 1.836 | 4.777 | 4.357 | 0.154 | +0.093 | 2, 2, 2 |
| Cl 51 | 4.277 | 0.232 | 4.418 | 0.024 | −0.022 | 1, 1, 1 |
| Cl 52 | 7.607 | 8.256 | 4.716 | 0.172 | +0.143 | 2, 2, 2 |
| Cl 53 | 10.030 | 3.460 | 4.612 | 0.051 | −0.030 | 1, 1, 1 |
| Cl 54 | 2.587 | 11.396 | 4.927 | 0.098 | +0.042 | 1, 1, 1 |
| Cl 55 | 4.714 | 6.826 | 5.013 | 0.180 | −0.022 | 3, 2, 2 |
| Cl 56 | −0.421 | 9.892 | 5.368 | 0.249 | −0.051 | 2, 2, 2 |
| Nb 57 | −0.489 | 9.696 | −3.618 | 0.071 | −0.022 | 6, 6, 6 |
| Nb 58 | 5.601 | 12.648 | −3.064 | 0.060 | +0.060 | 6, 6, 6 |
| Nb 59 | 1.996 | 1.290 | −2.733 | 0.076 | +0.074 | 6, 6, 6 |
| Nb 60 | 7.777 | 4.958 | −2.527 | 0.019 | +0.016 | 6, 6, 6 |
| Nb 61 | 2.721 | 8.022 | −1.930 | held |  | 6, 6, 6 |
| Nb 62 | 9.005 | 12.128 | 1.903 | held |  | 6, 6, 6 |
| Nb 63 | 5.565 | 0.348 | 2.513 | 0.040 | −0.025 | 6, 6, 6 |
| Nb 64 | 0.289 | 3.723 | 2.867 | 0.061 | −0.017 | 6, 6, 6 |
| Nb 65 | 6.056 | 7.423 | 3.065 | 0.051 | +0.034 | 6, 6, 6 |
| Nb 66 | 1.049 | 10.459 | 3.574 | 0.083 | −0.039 | 6, 6, 6 |
| Ag 67 | 9.133 | 0.831 | −3.722 | 0.198 | −0.157 | 6, 5, 5 |
| Ag 68 | 6.025 | 1.825 | −1.561 | held |  | 6, 6, 6 |
| Ag 69 | 0.454 | 4.746 | −1.075 | held |  | 5, 5, 5 |
| Ag 70 | 7.430 | 3.450 | 1.663 | held |  | 6, 6, 6 |
| Ag 71 | 4.340 | 4.447 | 3.805 | 0.217 | −0.177 | 6, 5, 5 |
| Ag 72 | 9.933 | 7.742 | 3.961 | 0.709 | −0.506 | 5, 4, 5 |

These are the cut slab's bonds that have an atom within 2 Å of the outermost ones, with the same pairs of atoms after relaxing.

| Bond | Count | Mean and range as cut (Å) | Relaxed (Å) |
| --- | --- | --- | --- |
| Ag–Cl | 18 | 2.789 (2.50 to 3.24) | 2.707 (2.46 to 3.14) |
| Nb–Cl | 29 | 2.388 (2.26 to 2.60) | 2.384 (2.25 to 2.62) |

The surface stress f is the face's pull on the crystal along it. VASP printed these stresses for the slab's lowest point and then for the crystal, where a negative one is tension. x and y are those of the coordinates above, in which the surface cell's edges are (11.217, 0.000) and (−1.656, 14.779) Å.

```
  Direction    XX          YY          ZZ          XY          YZ          ZX
  in kB      -0.62537    -0.56271    -0.98565     0.24615     0.13359     0.04231

  Direction    XX          YY          ZZ          XY          YZ          ZX
  in kB      -2.16178    -1.96561    -2.54886     0.12908    -0.23167     0.15548
```

With the slab's cell of 4246.6 Å³, and the 1837.4 Å³ that its atoms fill in the crystal, f = −0.01 (σ_slab V_slab − σ_crystal V_crystal)/2A in N/m. So f_xx = −0.01 × (−0.625 × 4246.6 − (−2.162) × 1837.4)/(2 × 165.77) = −0.04 N/m, and likewise f_yy = −0.04 and f_xy = −0.02. Its principal values are −0.06 and −0.01 N/m. A positive value means that the face would shrink, and each is the mean of the slab's two sides.

At point 1, one step from the lowest, the slab's stress was:

```
  Direction    XX          YY          ZZ          XY          YZ          ZX
  in kB      -0.86247    -0.67797    -1.81748     0.28173     0.17214    -0.01450
```

That step changes a principal value by at most 0.03 N/m.

The error bar of this face's principal stresses, in N/m, is 0.028 for the last step and 0.001 for the mesh, as tested on (001), which combine as √(0.028² + 0.001²) = 0.028. It leaves out the thickness and the held atoms.

By Tersoff and Hamann's rule, an STM's current follows the density of the states between the Fermi level and the bias, at the tip. The tip is set to follow the density that those states have on average 2.5 Å above the outermost atom, or 8 times their largest near 5 Å if that is more. From VASP's partial densities the program returned:

| States | Window on the slab's zero (eV) | Levels in it | Density followed (e/Å³) | Lowest and highest tip (Å) | Corrugation (Å) |
| --- | --- | --- | --- | --- | --- |
| filled | −3.66 to −3.15 | 32 | 8.60e−06 | −1.84 and 2.77 | at least 4.61 |
| empty | −2.01 to −1.50 | 45 | 2.59e−05 | −0.35 and 3.28 | 3.63 |

The tip is kept between −2.0 and 5 Å. An image that rests on few levels depends on the k-mesh. A crystal with a gap would have to be doped, or be a thin film on a conductor, to be imaged.

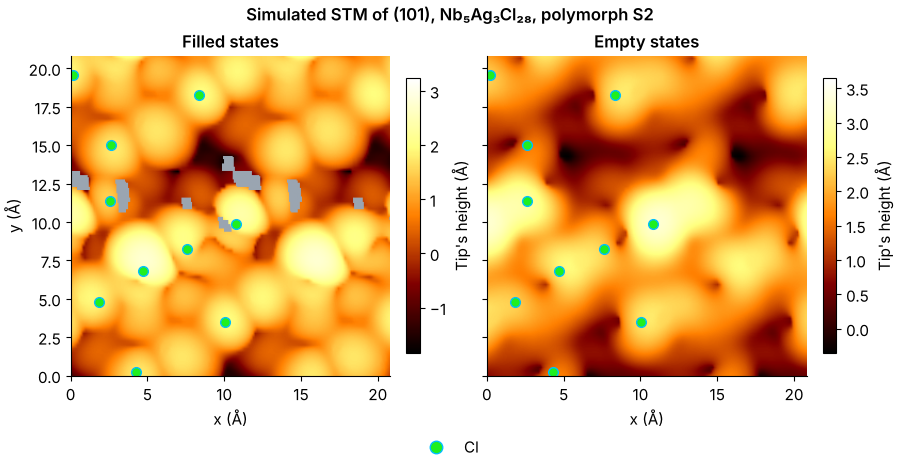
The (101) slab's upper side in a simulated constant-current STM, from its filled and empty states within 0.5 eV of the gap. Heights are from the outermost atom, and the atoms within 1.2 Å of that are marked up to x = 11 Å. In the grey areas the tip came within 1.5 Å of an atom, or within 0.15 Å of its lowest allowed height, before it reached that current, and gaps of under about 1 Å between such areas are grey too.

### What the slabs give

| Face | DFT (J/m²) | PET-MAD (J/m²) | Ratio | 2γ in DFT (meV/Å²) |
| --- | --- | --- | --- | --- |
| (012) | 0.131 | 0.109 | 1.20 | 16.3 |
| (001) | 0.132 | 0.116 | 1.14 | 16.5 |
| (101) | 0.166 | 0.152 | 1.09 | 20.7 |

The errors of (012) in J/m² are 0.000 for further relaxation, 0.005 for the thickness and 0.000 for the mesh, which combine as √(0.000² + 0.005² + 0.000²) = 0.005. The errors of (001) in J/m² are 0.000 for further relaxation, 0.013 for the thickness and 0.000 for the mesh, which combine as √(0.000² + 0.013² + 0.000²) = 0.013. The errors of (101) in J/m² are 0.000 for further relaxation, 0.015 for the thickness and 0.000 for the mesh, which combine as √(0.000² + 0.015² + 0.000²) = 0.015. The mesh's was found on (001), and is taken for every face. The error bars cover further relaxation, the thickness and the mesh. They don't cover the functional's own error.

The least work that parts the crystal along (012) is that of making two faces, 2γ = 0.261 J/m². A real crack takes more.

### Result

Of the 3 faces calculated in r²SCAN+rVV10, the lowest is (012) at 0.13 ± 0.01 J/m², with Cl outermost. Its cut breaks 8 Ag–Cl bonds in each surface cell. Making two such faces takes 2γ = 0.26 J/m², or 16 meV/Å². Next come (001) at 0.13 ± 0.01 and (101) at 0.17 ± 0.01 J/m². Within the error bars (012) ties with (001). PET-MAD gives 0.11, 0.12 and 0.15 for these. The error bars cover further relaxation, the thickness and the mesh. They don't cover the functional's own error. In PET-MAD the 13 faces run from 0.11 to 0.42 J/m².

By PET-MAD's energies the equilibrium crystal has the most area on (012) (18% of its area), (101) (15%) and (001) (14%), with a mean of 0.13 J/m².

### Limits

The faces are clean, in vacuum and at 0 K, and have the crystal's own composition. A rearrangement that one shake missed, a reconstruction in a larger cell, another termination or adsorbed molecules could lower them. The two sides of (012) differ, so its energy is their mean. The two sides of (001) differ, so its energy is their mean. The two sides of (101) differ, so its energy is their mean. The shape lacks (118), which gave no usable slab and might take a share of it. In PET-MAD an atom moves over 2 Å on (0 1 −2), which may be a reaction. DFT didn't check that, and the ranking depends on it.

## Adsorption of small molecules on Nb₅Ag₃Cl₂₈, polymorph S2

### Set-up

The slabs are cut from polymorph S2, as DFT relaxed it. Its indices are those of the surface energies.

The adsorption energy is E = E_both − E_slab − E_molecule, which is negative where the molecule binds. It bears on how the crystal takes to air, and on its use as a sensor or a catalyst.

The face is (101), on its best cut. It is the upper side of the (101) slab, whose other side differs and isn't searched. It is in a slab of 72 atoms whose surface cell is 11.22 by 14.87 Å at 96.4°, with one molecule in it. The sites are searched in PET-MAD, an open machine-learned potential trained on r²SCAN, with the D3 dispersion correction added. In each try the molecule is turned at random, lowered at a random place until it touches, and relaxed together with 29 of the slab's atoms. Those over 4 Å under the top are held. Water is also started split, as OH and H. A molecule counts as split if its own bonds have changed. After each try the molecule is taken away and the face relaxed again. If that lies over 0.05 eV under the clean face, the molecule has also set off a change of the face, and E_slab is the changed face's energy. A try doesn't count if it gains over 6 eV, if it only swaps an H with the slab, or if the molecule or a piece of it ends over 4.5 Å from the slab.

### The search

PET-MAD returned −331.0925 eV for the clean slab, and the following for the molecules alone.

| Molecule | Energy (eV) | Bonds (Å) |
| --- | --- | --- |
| H₂O | −15.3019 | O–H 0.96, O–H 0.96 |
| CO₂ | −24.7570 | C–O 1.16, C–O 1.16 |
| CO | −16.0395 | O–C 1.13 |
| NH₃ | −20.7768 | N–H 1.01, N–H 1.01, N–H 1.01 |

#### H₂O

The contacts are the shortest distance from each of the molecule's elements to the slab, and name the molecule's atom first. The height is its mean above the face's outermost atom.

| Started | Ended | Energy (eV) | E_slab (eV) | Adsorption energy (eV) | Its bonds (Å) | Closest contacts (Å) | Height (Å) | Face's largest move (Å) | Counts |
| --- | --- | --- | --- | --- | --- | --- | --- | --- | --- |
| whole | whole | −347.0710 | −331.0925 | −0.677 | O–H 0.96, O–H 0.97 | O–Ag 2.34, H–Cl 2.35 | 0.46 | 0.55 | yes |
| split | whole | −347.0700 | −331.0925 | −0.676 | O–H 0.96, O–H 0.97 | H–Cl 2.33, O–Ag 2.33 | 0.41 | 0.60 | yes |
| whole | whole | −347.0695 | −331.0925 | −0.675 | O–H 0.96, O–H 0.97 | O–Ag 2.34, H–Cl 2.36 | 0.38 | 0.47 | yes |
| split | whole | −347.0693 | −331.0925 | −0.675 | O–H 0.96, O–H 0.97 | O–Ag 2.34, H–Cl 2.36 | 0.41 | 0.47 | yes |
| whole | whole | −347.0343 | −331.0925 | −0.640 | O–H 0.96, O–H 0.97 | H–Cl 2.32, O–Ag 2.33 | 0.80 | 0.64 | yes |
| whole | whole | −347.0342 | −331.0925 | −0.640 | O–H 0.96, O–H 0.97 | H–Cl 2.31, O–Ag 2.33 | 0.84 | 0.68 | yes |
| split | whole | −347.0339 | −331.0925 | −0.639 | O–H 0.96, O–H 0.97 | H–Cl 2.30, O–Ag 2.33 | 0.79 | 0.64 | yes |
| split | split | −346.9122 | −331.0925 | −0.518 | O–H 0.97 | H–Cl 1.34, O–Nb 1.93 | −1.72 | 2.77 | yes |
| whole | whole | −346.8736 | −331.0925 | −0.479 | O–H 0.96, O–H 0.96 | O–Ag 2.38, H–Ag 2.76 | 1.13 | 0.50 | yes |
| split | split | −346.7945 | −331.0925 | −0.400 | O–H 0.98 | H–Cl 1.31, O–Nb 1.83 | −1.53 | 2.72 | yes |
| whole | whole | −346.5906 | −331.0925 | −0.196 | O–H 0.96, O–H 0.96 | H–Cl 2.54, O–Cl 3.48 | 1.22 | 0.12 | yes |
| whole | whole | −346.5771 | −331.0925 | −0.183 | O–H 0.96, O–H 0.96 | H–Cl 2.89, O–Cl 3.25 | 0.56 | 0.12 | yes |
| split | whole | −346.5722 | −331.0925 | −0.178 | O–H 0.96, O–H 0.96 | H–Cl 2.78, O–Cl 3.42 | 0.06 | 0.05 | yes |
| split | whole | −346.5561 | −331.0925 | −0.162 | O–H 0.96, O–H 0.96 | H–Cl 2.60, O–Cl 3.55 | 2.15 | 0.06 | yes, though still falling |
| split | whole | −346.5534 | −331.0925 | −0.159 | O–H 0.96, O–H 0.96 | H–Cl 2.68, O–Cl 3.38 | 0.44 | 0.06 | yes |
| whole | whole | −346.5489 | −331.0925 | −0.154 | O–H 0.96, O–H 0.96 | H–Cl 2.51, O–Cl 3.42 | 1.45 | 0.07 | yes |
| whole | whole | −346.5421 | −331.0925 | −0.148 | O–H 0.96, O–H 0.96 | H–Cl 2.71, O–Cl 3.57 | 1.88 | 0.06 | yes |
| whole | whole | −346.5036 | −331.0925 | −0.109 | O–H 0.96, O–H 0.96 | H–Cl 2.98, O–Cl 3.62 | 2.48 | 0.04 | yes |
| whole | whole | −346.4975 | −331.0925 | −0.103 | O–H 0.96, O–H 0.96 | H–Cl 2.92, O–Cl 3.47 | 1.39 | 0.05 | yes |
| whole | whole | −346.4938 | −331.0925 | −0.099 | O–H 0.96, O–H 0.96 | H–Cl 2.79, O–Cl 3.52 | 1.29 | 0.04 | yes |
| whole | whole | −346.4823 | −331.0925 | −0.088 | O–H 0.96, O–H 0.96 | H–Cl 2.91, O–Cl 3.50 | 1.70 | 0.06 | yes |
| whole | whole | −346.4724 | −331.0925 | −0.078 | O–H 0.96, O–H 0.96 | H–Cl 2.98, O–Cl 3.49 | 2.09 | 0.03 | yes |
| split | split | −344.3783 | −331.0925 | 2.016 | O–H 0.96 | H–Cl 1.36, O–Ag 1.99 | 0.69 | 1.67 | yes |
| split | split | −344.0774 | −331.0925 | 2.317 | O–H 0.96 | H–Cl 1.30, O–Ag 1.99 | −0.26 | 1.56 | yes |
| split | split | −342.9585 | −331.0925 | 3.436 | O–H 0.97 | H–Cl 1.29, O–Cl 2.00 | 0.54 | 1.58 | yes |
| split | split | −342.8740 | −331.0925 | 3.520 | O–H 0.97 | H–Cl 1.29, O–Cl 1.96 | −0.24 | 1.56 | yes |
| split | split | −342.8692 | −331.0925 | 3.525 | O–H 0.98 | H–Cl 1.31, O–Cl 2.60 | −0.55 | 1.53 | yes, though still falling |
| split | split | −342.8494 | −331.0925 | 3.545 | O–H 0.97 | H–Cl 1.64, O–Cl 1.80 | −0.08 | 0.49 | yes |

#### CO₂

| Started | Ended | Energy (eV) | E_slab (eV) | Adsorption energy (eV) | Its bonds (Å) | Closest contacts (Å) | Height (Å) | Face's largest move (Å) | Counts |
| --- | --- | --- | --- | --- | --- | --- | --- | --- | --- |
| whole | whole | −356.3173 | −331.0925 | −0.468 | C–O 1.16, C–O 1.16 | O–Ag 2.61, C–Cl 3.29 | 1.15 | 0.24 | yes |
| whole | whole | −356.2697 | −331.0925 | −0.420 | C–O 1.16, C–O 1.16 | O–Ag 2.59, C–Cl 3.31 | 1.69 | 0.35 | yes |
| whole | whole | −356.2648 | −331.0925 | −0.415 | C–O 1.16, C–O 1.17 | O–Ag 2.59, C–Ag 3.44 | 1.83 | 0.28 | yes |
| whole | whole | −356.2016 | −331.0925 | −0.352 | C–O 1.16, C–O 1.16 | C–Cl 3.28, O–Cl 3.42 | 2.00 | 0.07 | yes |
| whole | whole | −356.1996 | −331.0925 | −0.350 | C–O 1.16, C–O 1.16 | O–Cl 3.21, C–Cl 3.58 | 0.87 | 0.05 | yes |
| whole | whole | −356.1937 | −331.0925 | −0.344 | C–O 1.16, C–O 1.16 | C–Cl 3.28, O–Cl 3.32 | 1.55 | 0.08 | yes |
| whole | whole | −356.1592 | −331.0925 | −0.310 | C–O 1.16, C–O 1.16 | O–Cl 3.43, C–Cl 3.61 | 2.21 | 0.03 | yes |
| whole | whole | −356.1545 | −331.0925 | −0.305 | C–O 1.16, C–O 1.16 | C–Cl 3.39, O–Cl 3.50 | 1.90 | 0.09 | yes |
| whole | whole | −356.1511 | −331.0925 | −0.302 | C–O 1.16, C–O 1.16 | C–Cl 3.36, O–Cl 3.45 | 2.36 | 0.08 | yes |
| whole | whole | −356.1492 | −331.0925 | −0.300 | C–O 1.16, C–O 1.16 | C–Cl 3.34, O–Cl 3.49 | 2.26 | 0.11 | yes |
| whole | whole | −356.1423 | −331.0925 | −0.293 | C–O 1.16, C–O 1.16 | C–Cl 3.31, O–Cl 3.46 | 1.38 | 0.05 | yes |
| whole | whole | −356.1298 | −331.0925 | −0.280 | C–O 1.16, C–O 1.16 | C–Cl 3.29, O–Cl 3.43 | 2.22 | 0.04 | yes |
| whole | whole | −356.1289 | −331.0925 | −0.279 | C–O 1.16, C–O 1.16 | C–Cl 3.34, O–Cl 3.52 | 2.58 | 0.06 | yes |
| whole | whole | −356.0938 | −331.0925 | −0.244 | C–O 1.16, C–O 1.16 | O–Cl 3.51, C–Cl 3.63 | 2.70 | 0.06 | yes |

#### CO

| Started | Ended | Energy (eV) | E_slab (eV) | Adsorption energy (eV) | Its bonds (Å) | Closest contacts (Å) | Height (Å) | Face's largest move (Å) | Counts |
| --- | --- | --- | --- | --- | --- | --- | --- | --- | --- |
| whole | whole | −347.8420 | −331.0925 | −0.710 | O–C 1.12 | C–Ag 2.10, O–Ag 3.22 | 1.63 | 1.03 | yes |
| whole | whole | −347.3731 | −331.0925 | −0.241 | O–C 1.13 | O–Ag 2.73, C–Cl 3.60 | 1.11 | 0.21 | yes |
| whole | whole | −347.3724 | −331.0925 | −0.240 | O–C 1.13 | O–Ag 2.74, C–Cl 3.59 | 1.10 | 0.19 | yes |
| whole | whole | −347.3471 | −331.0925 | −0.215 | O–C 1.13 | O–Ag 2.80, C–Cl 3.33 | 1.53 | 0.35 | yes |
| whole | whole | −347.3119 | −331.0925 | −0.180 | O–C 1.13 | O–Cl 3.38, C–Cl 3.54 | 1.74 | 0.07 | yes |
| whole | whole | −347.3007 | −331.0925 | −0.169 | O–C 1.13 | C–Cl 3.46, O–Cl 3.55 | 2.10 | 0.11 | yes |
| whole | whole | −347.2974 | −331.0925 | −0.165 | O–C 1.13 | O–Cl 3.45, C–Cl 3.62 | 0.87 | 0.07 | yes |
| whole | whole | −347.2924 | −331.0925 | −0.160 | O–C 1.13 | O–Cl 3.34, C–Cl 3.46 | 2.15 | 0.06 | yes |
| whole | whole | −347.2753 | −331.0925 | −0.143 | O–C 1.13 | O–Cl 3.30, C–Cl 3.66 | 1.86 | 0.08 | yes |
| whole | whole | −347.2726 | −331.0925 | −0.141 | O–C 1.13 | O–Cl 3.41, C–Cl 3.46 | 1.45 | 0.05 | yes |
| whole | whole | −347.2676 | −331.0925 | −0.136 | O–C 1.13 | O–Cl 3.44, C–Cl 3.51 | 2.31 | 0.11 | yes |
| whole | whole | −347.2674 | −331.0925 | −0.135 | O–C 1.13 | C–Cl 3.51, O–Cl 3.59 | 2.69 | 0.07 | yes |
| whole | whole | −347.2421 | −331.0925 | −0.110 | O–C 1.13 | O–Cl 3.40, C–Cl 3.42 | 1.56 | 0.07 | yes |
| whole | whole | −347.2396 | −331.0925 | −0.108 | O–C 1.13 | O–Cl 3.41, C–Cl 3.47 | 2.34 | 0.03 | yes |

#### NH₃

| Started | Ended | Energy (eV) | E_slab (eV) | Adsorption energy (eV) | Its bonds (Å) | Closest contacts (Å) | Height (Å) | Face's largest move (Å) | Counts |
| --- | --- | --- | --- | --- | --- | --- | --- | --- | --- |
| whole | whole | −352.8675 | −331.0925 | −0.998 | N–H 1.01, N–H 1.01, N–H 1.01 | N–Ag 2.23, H–Cl 2.51 | 0.83 | 0.75 | yes |
| whole | whole | −352.8547 | −331.0925 | −0.985 | N–H 1.01, N–H 1.01, N–H 1.01 | N–Ag 2.24, H–Cl 2.65 | 0.84 | 0.66 | yes |
| whole | whole | −352.8458 | −331.0925 | −0.976 | N–H 1.01, N–H 1.01, N–H 1.01 | N–Ag 2.22, H–Ag 2.68 | 1.05 | 0.99 | yes |
| whole | whole | −352.7784 | −331.0925 | −0.909 | N–H 1.01, N–H 1.01, N–H 1.01 | N–Ag 2.19, H–Ag 2.69 | 1.60 | 1.13 | yes |
| whole | whole | −352.0723 | −331.0925 | −0.203 | N–H 1.01, N–H 1.01, N–H 1.01 | H–Cl 2.84, N–Cl 3.70 | 2.55 | 0.08 | yes |
| whole | whole | −352.0422 | −331.0925 | −0.173 | N–H 1.01, N–H 1.01, N–H 1.01 | H–Cl 2.88, N–Cl 3.59 | 1.90 | 0.06 | yes |
| whole | whole | −352.0104 | −331.0925 | −0.141 | N–H 1.01, N–H 1.01, N–H 1.01 | H–Cl 3.06, N–Cl 3.83 | 1.71 | 0.04 | yes |
| whole | whole | −352.0077 | −331.0925 | −0.138 | N–H 1.01, N–H 1.01, N–H 1.01 | H–Cl 3.04, N–Cl 3.62 | 1.05 | 0.08 | yes |
| whole | whole | −352.0019 | −331.0925 | −0.133 | N–H 1.01, N–H 1.01, N–H 1.01 | H–Cl 3.21, N–Cl 3.60 | 2.36 | 0.13 | yes |
| whole | whole | −351.9985 | −331.0925 | −0.129 | N–H 1.01, N–H 1.01, N–H 1.01 | H–Cl 3.52, N–Cl 4.24 | 2.04 | 0.07 | yes |
| whole | whole | −351.9931 | −331.0925 | −0.124 | N–H 1.01, N–H 1.01, N–H 1.01 | H–Cl 3.26, N–Cl 3.98 | 2.87 | 0.08 | yes |
| whole | whole | −351.9859 | −331.0925 | −0.117 | N–H 1.01, N–H 1.01, N–H 1.01 | H–Cl 3.31, N–Cl 3.72 | 2.93 | 0.08 | yes |
| whole | whole | −351.9790 | −331.0925 | −0.110 | N–H 1.01, N–H 1.01, N–H 1.01 | H–Cl 2.83, N–Cl 3.66 | 2.69 | 0.06 | yes |
| whole | whole | −351.9652 | −331.0925 | −0.096 | N–H 1.01, N–H 1.01, N–H 1.01 | H–Cl 3.36, N–Cl 3.82 | 1.97 | 0.10 | yes |

For the most strongly bound try, NH₃, E = −352.8675 − (−331.0925) − (−20.7768) = −0.998 eV.

### The check in DFT

These lowest tries are run as they are in r²SCAN+rVV10, with a dipole correction, a 600 eV cutoff and a 2×1×1 mesh. Forces remain, since DFT relaxes nothing here and the held atoms never moved. For the clean slab VASP printed:

```
       N       E                     dE             d eps       ncg     rms          rms(c)
DAV:   1    -0.791269468245E+03   -0.79127E+03   -0.17934E+01  1616   0.105E+01    0.538E+01
DAV:   2    -0.791186788524E+03    0.82680E-01   -0.83874E-01  2344   0.322E+00    0.234E+01
DAV:   3    -0.791175479509E+03    0.11309E-01   -0.33087E-01  2320   0.207E+00    0.593E+00
DAV:   4    -0.791165782520E+03    0.96970E-02   -0.90094E-02  2272   0.128E+00    0.251E+00
DAV:   5    -0.791163048291E+03    0.27342E-02   -0.12826E-02  2368   0.707E-01    0.725E-01
DAV:   6    -0.791163470677E+03   -0.42239E-03   -0.59574E-03  2192   0.356E-01    0.439E-01
DAV:   7    -0.791163442284E+03    0.28393E-04   -0.10614E-03  2160   0.114E-01    0.149E-01
DAV:   8    -0.791163510218E+03   -0.67934E-04   -0.17582E-04  1136   0.629E-02
   1 F= -.79116351E+03 E0= -.79116351E+03  d E =-.340951E-12

  FREE ENERGIE OF THE ION-ELECTRON SYSTEM (eV)
  ---------------------------------------------------
  free  energy   TOTEN  =      -791.16351022 eV

  energy  without entropy=     -791.16351022  energy(sigma->0) =     -791.16351022

 dipolmoment           0.000000      0.000000     -0.415715 electrons x Angstroem
```

With NH₃:

```
       N       E                     dE             d eps       ncg     rms          rms(c)
DAV:   1    -0.812833335109E+03   -0.81283E+03   -0.22424E+01  2120   0.151E+01    0.523E+01
DAV:   2    -0.812441614460E+03    0.39172E+00   -0.19327E+00  2304   0.610E+00    0.268E+01
DAV:   3    -0.812499625703E+03   -0.58011E-01   -0.75365E-01  2392   0.405E+00    0.782E+00
DAV:   4    -0.812343602635E+03    0.15602E+00   -0.23036E-01  2240   0.218E+00    0.495E+00
DAV:   5    -0.812348836532E+03   -0.52339E-02   -0.57365E-02  2248   0.858E-01    0.312E+00
DAV:   6    -0.812351386980E+03   -0.25504E-02   -0.11264E-02  2472   0.363E-01    0.996E-01
DAV:   7    -0.812351951029E+03   -0.56405E-03   -0.26738E-03  2232   0.192E-01    0.147E+00
DAV:   8    -0.812351759393E+03    0.19164E-03   -0.10015E-03  2200   0.908E-02    0.381E-01
DAV:   9    -0.812351925538E+03   -0.16615E-03   -0.34590E-04  1400   0.426E-02    0.165E-01
DAV:  10    -0.812352252998E+03   -0.32746E-03   -0.14681E-04  1216   0.597E-02    0.705E-02
DAV:  11    -0.812352436080E+03   -0.18308E-03   -0.25020E-04  1256   0.438E-02    0.983E-02
DAV:  12    -0.812352503420E+03   -0.67340E-04   -0.44748E-05   896   0.346E-02
   1 F= -.81235250E+03 E0= -.81235250E+03  d E =-.775299E-15

  FREE ENERGIE OF THE ION-ELECTRON SYSTEM (eV)
  ---------------------------------------------------
  free  energy   TOTEN  =      -812.35250342 eV

  energy  without entropy=     -812.35250342  energy(sigma->0) =     -812.35250342

 dipolmoment           0.000000      0.000000     -0.808916 electrons x Angstroem

 POSITION                                       TOTAL-FORCE (eV/Angst)
 -----------------------------------------------------------------------------------
      6.04874      2.50436     18.71086         0.058888     -0.066078      0.020501
      6.38960      4.06400     19.08067         0.089434      0.020889      0.074057
      5.21157      3.26607     19.91346         0.001852     -0.020746      0.103015
      5.64257      3.38501     19.00801        -0.087267      0.031379     -0.110529
      0.98380      9.95257      7.72776        -0.042059      0.012534      0.044212
      6.91740     13.08942      8.07316        -0.027010     -0.010589      0.099651
      9.11285      8.73904      8.20918         0.033222     -0.001992      0.065333
      3.34930      1.77476      8.55286         0.032588     -0.003087      0.022451
      3.82911     12.00660      8.72093         0.020863     -0.003713      0.053987
      9.17832      5.19078      8.79850        -0.016663     -0.008463      0.045776
      0.34262      0.47614      8.81965         0.058507     -0.008376      0.056817
      3.75165      8.46619      9.16898        -0.001692      0.009281      0.032996
      6.10440      3.90734      9.35281         0.006673     -0.005898      0.037059
     -1.15151     11.83443      9.51411        -0.010482      0.015307      0.035840
      6.42722      0.25096      9.57938        -0.005406     -0.006181      0.068064
      0.67781      7.36901      9.75740        -0.007384      0.030994      0.014579
      0.95073      3.51707      9.93811         0.022527     -0.054944      0.046040
      6.54454     10.59107     10.26752        -0.020841      0.021659     -0.007429
      6.84182      7.04886     10.43080         0.018508     -0.046397      0.059382
      1.28925     14.01976     10.68087        -0.004294      0.012367      0.004003
      1.56672     10.26842     10.95880        -0.019187     -0.018251      0.011114
      8.77764      2.75766     11.07072        -0.066130      0.088955     -0.019597
      3.38647      5.83785     11.16951        -0.019155      0.058546      0.019865
      7.35727     13.75600     11.27444        -0.138017     -0.218040      0.199016
      9.72276      9.16878     11.50261        -0.027722      0.029610     -0.002746
      3.53909      2.40017     11.82646        -0.067261     -0.003177      0.009787
      4.33441     12.50110     12.00241         0.166090      0.153697     -0.240941
      9.39614      5.81124     12.13479        -0.032567      0.011816      0.028604
      0.53433      1.00085     12.20439         0.160034      0.135259     -0.266099
      4.32367      8.98226     12.44784         0.003833      0.007981      0.021170
      6.39583      4.50306     12.59767        -0.017484      0.000784     -0.063884
      1.28593      7.63580     12.98122        -0.039101     -0.022289      0.046227
     -0.75993     12.40006     13.22778         0.089676      0.110470     -0.117695
      7.00451      0.78535     13.66253        -0.004439     -0.018021      0.124754
      7.37972     11.15287     13.77842        -0.000401      0.016050     -0.050903
      1.75134      4.25378     14.12131         0.066114     -0.091320      0.104273
      2.21178     14.46336     14.21556        -0.023693     -0.008112      0.003308
      7.43675      7.70142     14.32792        -0.076398      0.001627      0.310398
      9.92182      2.91508     14.40646        -0.006349     -0.003626      0.043034
      2.12802     11.01155     14.62051         0.009630     -0.017642     -0.016472
      4.43000      6.32860     14.84577         0.010842     -0.012196      0.026845
      8.35189     14.26360     15.06042        -0.010099      0.022056     -0.001335
      4.71998      2.68351     15.22640         0.000509      0.016764      0.015020
     -0.93069      9.80135     15.08215        -0.018480     -0.001654      0.028836
     -0.65058      5.97812     15.43465        -0.018955      0.022239      0.010383
      4.86245     13.09491     15.85748        -0.021399     -0.017496     -0.036612
      5.12280      9.50831     15.94830         0.008905      0.059146     -0.001635
      1.25164      1.72355     16.25684         0.028412      0.000919     -0.015597
     -0.10983     12.64619     16.47133        -0.014050     -0.037067     -0.035438
      7.16592      5.27616     16.59657        -0.006447      0.003210     -0.014628
      1.80160      8.27269     16.45166         0.010069     -0.005210     -0.023702
      7.34273      1.44312     16.83845         0.023790      0.021995     -0.032557
      8.10520     11.52616     17.01561        -0.019616     -0.015960      0.016137
      1.84183      4.85592     17.40699         0.078117     -0.006649     -0.014368
      4.30775      0.25391     17.54717        -0.004234      0.023350     -0.019960
      7.50958      8.25821     17.87799         0.053444      0.025482     -0.039892
     10.02457      3.57380     17.72964        -0.029560      0.012507     -0.001950
      2.59372     11.32594     17.98074         0.022247      0.019357     -0.027631
      4.63054      6.88584     18.05214        -0.013345     -0.051211     -0.033961
     -0.38982      9.84394     18.34375        -0.006699     -0.042723     -0.005519
     -0.49043      9.68554      9.48403         0.041706     -0.058169     -0.090620
      5.59584     12.65853     10.03705         0.040631     -0.036575     -0.091547
      1.99350      1.30721     10.37342        -0.101276     -0.037614     -0.107929
      7.76808      4.96210     10.58512         0.074494     -0.005549     -0.127268
      2.72117      8.02160     11.17469         0.032569     -0.025442     -0.141798
      9.01215     12.12189     14.98289        -0.033021     -0.011598     -0.039077
      5.55590      0.37759     15.59557        -0.009145      0.018571      0.033329
      0.27858      3.77867     15.96015        -0.012829     -0.075369      0.004984
      5.99839      7.40527     16.14658        -0.070525     -0.127864     -0.023445
      1.08381     10.42197     16.56391         0.058206      0.055280      0.026833
      9.11451      0.82124      9.36037        -0.012212      0.034555      0.007110
      6.02545      1.82478     11.54397        -0.066470      0.008032     -0.085233
      0.45439      4.74641     12.02914         0.009546      0.015047     -0.024076
      7.41682      3.47456     14.74693         0.020751      0.014326      0.016237
      4.30576      4.12327     17.37758        -0.122955      0.055561     -0.110839
      9.71375      7.78792     16.85972        -0.000361      0.007686      0.051884
 -----------------------------------------------------------------------------------
    total drift:                                0.013302     -0.001465      0.016739
```

For NH₃ alone:

```
  FREE ENERGIE OF THE ION-ELECTRON SYSTEM (eV)
  ---------------------------------------------------
  free  energy   TOTEN  =       -20.19720939 eV

  energy  without entropy=      -20.19720939  energy(sigma->0) =      -20.19720939
```

So E = −812.3525 − (−791.1635) − (−20.1972) = −0.992 eV, against PET-MAD's −0.998. The largest force on the molecule's atoms is 0.14 eV/Å.

With H₂O:

```
       N       E                     dE             d eps       ncg     rms          rms(c)
DAV:   1    -0.807433953434E+03   -0.80743E+03   -0.22627E+01  2128   0.155E+01    0.529E+01
DAV:   2    -0.807005155228E+03    0.42880E+00   -0.20423E+00  2312   0.641E+00    0.268E+01
DAV:   3    -0.807079679669E+03   -0.74524E-01   -0.79601E-01  2448   0.429E+00    0.753E+00
DAV:   4    -0.806899711256E+03    0.17997E+00   -0.24929E-01  2256   0.234E+00    0.495E+00
DAV:   5    -0.806906270678E+03   -0.65594E-02   -0.69804E-02  2264   0.923E-01    0.307E+00
DAV:   6    -0.806908681956E+03   -0.24113E-02   -0.11626E-02  2416   0.387E-01    0.122E+00
DAV:   7    -0.806909569182E+03   -0.88723E-03   -0.26113E-03  2280   0.180E-01    0.151E+00
DAV:   8    -0.806909369867E+03    0.19931E-03   -0.94263E-04  2168   0.870E-02    0.431E-01
DAV:   9    -0.806909498904E+03   -0.12904E-03   -0.33082E-04  1408   0.402E-02    0.211E-01
DAV:  10    -0.806909830585E+03   -0.33168E-03   -0.18913E-04  1288   0.581E-02    0.632E-02
DAV:  11    -0.806910043231E+03   -0.21265E-03   -0.27420E-04  1376   0.419E-02    0.966E-02
DAV:  12    -0.806910099769E+03   -0.56538E-04   -0.36950E-05   920   0.308E-02
   1 F= -.80691010E+03 E0= -.80691010E+03  d E =-.166626E-38

  FREE ENERGIE OF THE ION-ELECTRON SYSTEM (eV)
  ---------------------------------------------------
  free  energy   TOTEN  =      -806.91009977 eV

  energy  without entropy=     -806.91009977  energy(sigma->0) =     -806.91009977

 dipolmoment           0.000000      0.000000     -0.455471 electrons x Angstroem

 POSITION                                       TOTAL-FORCE (eV/Angst)
 -----------------------------------------------------------------------------------
      6.18546      2.64703     18.49876         0.069862     -0.040988     -0.028479
      6.36383      4.05862     19.06037         0.084390      0.015923      0.015985
      5.70317      3.37124     18.92625        -0.130061     -0.005099      0.022902
      0.98380      9.95257      7.72776        -0.041621      0.013293      0.043288
      6.91740     13.08942      8.07316        -0.027005     -0.011197      0.099538
      9.11285      8.73904      8.20918         0.033673     -0.001002      0.065855
      3.34930      1.77476      8.55286         0.034122     -0.003368      0.021171
      3.82911     12.00660      8.72093         0.020112     -0.004487      0.053667
      9.17832      5.19078      8.79850        -0.016814     -0.007978      0.044730
      0.34262      0.47614      8.81965         0.056760     -0.009694      0.055249
      3.75165      8.46619      9.16898        -0.000600      0.009411      0.034216
      6.10440      3.90734      9.35281         0.006265     -0.006295      0.037289
     -1.15151     11.83443      9.51411        -0.009940      0.013731      0.035626
      6.42722      0.25096      9.57938        -0.004825     -0.007743      0.067754
      0.67781      7.36901      9.75740        -0.006609      0.029507      0.014944
      0.95073      3.51707      9.93811         0.023104     -0.056100      0.044894
      6.54454     10.59107     10.26752        -0.020328      0.019184     -0.006809
      6.84182      7.04886     10.43080         0.015882     -0.041573      0.058523
      1.28925     14.01976     10.68087        -0.002355      0.008199      0.004761
      1.56672     10.26842     10.95880        -0.017525     -0.014788      0.010727
      8.77764      2.75766     11.07072        -0.067298      0.090318     -0.020262
      3.38647      5.83785     11.16951        -0.019659      0.062297      0.021419
      7.35727     13.75600     11.27444        -0.139230     -0.219482      0.198639
      9.72276      9.16878     11.50261        -0.027804      0.030235      0.001288
      3.53909      2.40017     11.82646        -0.066780     -0.003726      0.007913
      4.33441     12.50110     12.00241         0.163325      0.153162     -0.236363
      9.39614      5.81124     12.13479        -0.030385      0.013865      0.037774
      0.53433      1.00085     12.20439         0.161782      0.133605     -0.268725
      4.32367      8.98226     12.44784         0.012759      0.011747      0.030985
      6.39583      4.50306     12.59767        -0.027735      0.016438     -0.076433
      1.28593      7.63580     12.98122        -0.044422     -0.026517      0.060322
     -0.75993     12.40006     13.22778         0.076877      0.098793     -0.107415
      7.00451      0.78535     13.66253        -0.009938     -0.019054      0.167621
      7.37972     11.15287     13.77842        -0.023387     -0.009924     -0.064489
      1.75134      4.25378     14.12131         0.041282     -0.072213      0.143666
      2.21178     14.46336     14.21556        -0.049667     -0.020951     -0.029927
      7.43675      7.70142     14.32792        -0.049679     -0.016460      0.283936
      9.92182      2.91508     14.40646         0.034259     -0.015160      0.034616
      2.12807     11.00373     14.60285         0.022446     -0.012507     -0.040360
      4.43090      6.34401     14.85609         0.004242     -0.018063      0.015686
      8.33875     14.26122     15.05304         0.003216      0.021482     -0.006597
      4.72766      2.68500     15.20718        -0.002355      0.027355      0.024933
     -0.93527      9.80124     15.10342        -0.020667     -0.005819      0.016031
     10.54302      5.94780     15.48433        -0.005346      0.028614      0.004540
      4.85730     13.09616     15.85694        -0.003292     -0.026837     -0.036425
      5.14228      9.51092     15.97821        -0.002259      0.022158      0.004958
      1.26283      1.68458     16.20889         0.037347      0.006302     -0.011968
     -0.10470     12.65560     16.46193        -0.008904     -0.038539     -0.026695
      7.17736      5.26195     16.58612         0.003982      0.003318     -0.014284
      1.80755      8.28132     16.47049         0.001553     -0.001534     -0.030650
      7.34029      1.43967     16.85257         0.012457      0.042367     -0.014541
      8.10530     11.53890     17.01835        -0.011556     -0.021128      0.026495
      1.84299      4.80881     17.42496         0.089675      0.022075      0.008259
      4.29702      0.27600     17.53524        -0.008207      0.005868     -0.000054
      7.56261      8.24761     17.84849         0.035828     -0.000737     -0.055756
     10.04733      3.49532     17.74122        -0.026227      0.013017     -0.024384
      2.61413     11.34744     17.95029         0.014819      0.026981     -0.019102
      4.66571      6.87013     18.07271        -0.017240     -0.058926     -0.011260
     -0.36471      9.88065     18.36818         0.008582     -0.054937     -0.028395
     -0.49043      9.68554      9.48403         0.039069     -0.057643     -0.092506
      5.59584     12.65853     10.03705         0.044434     -0.029603     -0.096396
      1.99350      1.30721     10.37342        -0.107721     -0.031101     -0.104246
      7.76808      4.96210     10.58512         0.081470     -0.011526     -0.126792
      2.72117      8.02160     11.17469         0.021241     -0.036673     -0.146673
      9.00928     12.12246     14.98269        -0.011527      0.002158     -0.028203
      5.54746      0.37472     15.60130         0.007046      0.000837      0.007850
      0.29377      3.74534     15.97246        -0.074970     -0.050012     -0.016972
      6.02330      7.40713     16.15153        -0.000127     -0.018464     -0.043491
      1.09194     10.43882     16.55317         0.023264      0.036678      0.091092
      9.11451      0.82124      9.36037        -0.011771      0.035599      0.008131
      6.02545      1.82478     11.54397        -0.065530      0.005109     -0.084302
      0.45439      4.74641     12.02914         0.008174      0.012295     -0.013394
      7.42924      3.46149     14.72924         0.021316      0.014291      0.018064
      4.36462      4.26557     17.22411        -0.089804      0.026652     -0.063441
      9.85168      7.77930     16.97663        -0.013442      0.014984      0.030447
 -----------------------------------------------------------------------------------
    total drift:                                0.016798     -0.001223     -0.001878
```

For H₂O alone:

```
  FREE ENERGIE OF THE ION-ELECTRON SYSTEM (eV)
  ---------------------------------------------------
  free  energy   TOTEN  =       -15.06444121 eV

  energy  without entropy=      -15.06444121  energy(sigma->0) =      -15.06444121
```

So E = −806.9101 − (−791.1635) − (−15.0644) = −0.682 eV, against PET-MAD's −0.677. The largest force on the molecule's atoms is 0.13 eV/Å.

With H₂O, split:

```
       N       E                     dE             d eps       ncg     rms          rms(c)
DAV:   1    -0.807129116720E+03   -0.80713E+03   -0.21784E+01  2120   0.144E+01    0.522E+01
DAV:   2    -0.806766982257E+03    0.36213E+00   -0.17821E+00  2320   0.571E+00    0.267E+01
DAV:   3    -0.806835887266E+03   -0.68905E-01   -0.63418E-01  2392   0.374E+00    0.761E+00
DAV:   4    -0.806671994505E+03    0.16389E+00   -0.21687E-01  2312   0.207E+00    0.494E+00
DAV:   5    -0.806678192800E+03   -0.61983E-02   -0.53238E-02  2160   0.763E-01    0.300E+00
DAV:   6    -0.806680148996E+03   -0.19562E-02   -0.90121E-03  2448   0.325E-01    0.163E+00
DAV:   7    -0.806681352644E+03   -0.12036E-02   -0.21135E-03  2264   0.151E-01    0.165E+00
DAV:   8    -0.806681209714E+03    0.14293E-03   -0.87486E-04  2200   0.980E-02    0.600E-01
DAV:   9    -0.806681315552E+03   -0.10584E-03   -0.20833E-04  1272   0.381E-02    0.295E-01
DAV:  10    -0.806681681182E+03   -0.36563E-03   -0.37140E-04  1656   0.547E-02    0.808E-02
DAV:  11    -0.806681894737E+03   -0.21355E-03   -0.12874E-04  1120   0.352E-02    0.169E-01
DAV:  12    -0.806682023247E+03   -0.12851E-03   -0.44430E-05   960   0.358E-02    0.108E-01
DAV:  13    -0.806682167444E+03   -0.14420E-03   -0.32015E-05  1024   0.278E-02    0.167E-02
DAV:  14    -0.806682258278E+03   -0.90834E-04   -0.28882E-05   992   0.262E-02    0.374E-02
DAV:  15    -0.806682334830E+03   -0.76551E-04   -0.25109E-05   984   0.202E-02    0.117E-02
DAV:  16    -0.806682401203E+03   -0.66374E-04   -0.19845E-05  1016   0.228E-02
   1 F= -.80668240E+03 E0= -.80668240E+03  d E =-.171922E-41

  FREE ENERGIE OF THE ION-ELECTRON SYSTEM (eV)
  ---------------------------------------------------
  free  energy   TOTEN  =      -806.68240120 eV

  energy  without entropy=     -806.68240120  energy(sigma->0) =     -806.68240120

 dipolmoment           0.000000      0.000000     -0.425755 electrons x Angstroem

 POSITION                                       TOTAL-FORCE (eV/Angst)
 -----------------------------------------------------------------------------------
      3.45217      0.08372     16.97904        -0.066673      0.011178      0.052146
      4.46356      1.40508     18.31301        -0.004142     -0.021131     -0.051559
      4.38610      0.28650     17.13177        -0.151938     -0.003137      0.093515
      0.98380      9.95257      7.72776        -0.042260      0.013532      0.046325
      6.91740     13.08942      8.07316        -0.023767     -0.013089      0.100141
      9.11285      8.73904      8.20918         0.038036      0.001543      0.071047
      3.34930      1.77476      8.55286         0.035217     -0.004282      0.018299
      3.82911     12.00660      8.72093         0.018527     -0.007169      0.053074
      9.17832      5.19078      8.79850        -0.009365     -0.005569      0.038310
      0.34262      0.47614      8.81965         0.051046     -0.012266      0.051491
      3.75165      8.46619      9.16898        -0.002407      0.009515      0.039826
      6.10440      3.90734      9.35281         0.007819     -0.005253      0.035350
     -1.15151     11.83443      9.51411        -0.008425      0.011433      0.035831
      6.42722      0.25096      9.57938        -0.001042     -0.014809      0.066481
      0.67781      7.36901      9.75740        -0.005434      0.029167      0.017300
      0.95073      3.51707      9.93811         0.021168     -0.054257      0.040386
      6.54454     10.59107     10.26752        -0.015214      0.009791     -0.006207
      6.84182      7.04886     10.43080         0.013559     -0.028982      0.054649
      1.28925     14.01976     10.68087        -0.003251      0.005249      0.003284
      1.56672     10.26842     10.95880        -0.016246     -0.009975      0.013164
      8.77764      2.75766     11.07072        -0.064278      0.093045     -0.026337
      3.38647      5.83785     11.16951        -0.024803      0.073567      0.021171
      7.35727     13.75600     11.27444        -0.132600     -0.220831      0.200786
      9.72276      9.16878     11.50261        -0.033369      0.028812      0.014578
      3.53909      2.40017     11.82646        -0.073988     -0.008389     -0.002061
      4.33441     12.50110     12.00241         0.167503      0.150977     -0.243515
      9.39614      5.81124     12.13479        -0.021860      0.020026      0.041203
      0.53433      1.00085     12.20439         0.157578      0.130436     -0.267471
      4.32367      8.98226     12.44784         0.014312      0.018153      0.031342
      6.39583      4.50306     12.59767         0.000523      0.019036     -0.101171
      1.28593      7.63580     12.98122        -0.054325     -0.027353      0.078857
     -0.75993     12.40006     13.22778         0.080161      0.099268     -0.096447
      7.00451      0.78535     13.66253         0.079437      0.004901      0.119693
      7.37972     11.15287     13.77842        -0.035277      0.003706     -0.067463
      1.75134      4.25378     14.12131        -0.047967     -0.107306      0.164143
      2.21178     14.46336     14.21556        -0.067782      0.009735      0.003818
      7.43675      7.70142     14.32792        -0.068163     -0.087242      0.321329
      9.92182      2.91508     14.40646         0.070119     -0.015307      0.067464
      2.11983     11.00022     14.60936         0.012299     -0.020932     -0.012097
      4.41997      6.33214     14.82534         0.031342      0.006595      0.028149
      8.34002     14.27207     15.05180        -0.005644      0.028850     -0.010290
      4.74625      2.70027     15.21132         0.013278      0.061601      0.025006
     -0.93438      9.80938     15.11295        -0.023490      0.004385      0.003179
     10.52480      5.95125     15.48519        -0.015005      0.023225     -0.006627
      4.84531     13.05351     15.83024        -0.001716      0.039991     -0.029280
      5.11274      9.48110     15.98482         0.012153     -0.019563      0.011387
      1.30188      1.69825     16.25013        -0.011386      0.028574     -0.027596
     -0.10131     12.67460     16.47072        -0.011626     -0.059225     -0.026455
      7.12486      5.21316     16.60332         0.012939      0.001340     -0.030112
      1.80455      8.27371     16.48450         0.018908     -0.006107     -0.024917
      7.20368      1.35971     16.99871         0.029895      0.045103     -0.027575
      8.11286     11.54383     17.01369        -0.024987     -0.021876      0.036677
      1.82790      4.84238     17.40720         0.065975     -0.009414      0.005857
      4.48364      2.40903     19.19518        -0.036596      0.076911     -0.019477
      7.54825      8.22800     17.82266         0.036462     -0.011780     -0.039005
     10.01572      3.47725     17.70991        -0.013816     -0.002356      0.028958
      2.59541     11.36135     17.95391         0.001277      0.012729     -0.029219
      4.64539      6.82848     18.05890        -0.036509     -0.054361      0.008672
     -0.38049      9.88537     18.37053         0.030520     -0.049201     -0.024348
     -0.49043      9.68554      9.48403         0.041260     -0.056502     -0.113054
      5.59584     12.65853     10.03705         0.027790     -0.011185     -0.095085
      1.99350      1.30721     10.37342        -0.086396     -0.018943     -0.089530
      7.76808      4.96210     10.58512         0.052694     -0.040401     -0.099799
      2.72117      8.02160     11.17469         0.031045     -0.051862     -0.176339
      9.00335     12.13389     14.97590        -0.011085     -0.007499     -0.019836
      5.57606      0.36767     15.61250         0.160346     -0.122743     -0.119422
      0.29252      3.76552     15.98741         0.038220     -0.030573     -0.072726
      6.00831      7.37788     16.13358        -0.018905      0.016447     -0.081821
      1.08566     10.42394     16.55597         0.044147      0.076408      0.074787
      9.11451      0.82124      9.36037        -0.011567      0.039233      0.009183
      6.02545      1.82478     11.54397        -0.081388      0.014369     -0.089245
      0.45439      4.74641     12.02914         0.008748      0.000893     -0.005315
      7.42807      3.42791     14.73806         0.014701      0.027915     -0.015913
      4.52107      4.25165     17.30699        -0.049813     -0.012332     -0.010786
      9.85772      7.77944     16.99586        -0.024497      0.005562      0.031242
 -----------------------------------------------------------------------------------
    total drift:                                0.001237      0.000411      0.024346
```

So E = −806.6824 − (−791.1635) − (−15.0644) = −0.454 eV, against PET-MAD's −0.518. The largest force on the molecule's atoms is 0.18 eV/Å.

With CO₂:

```
       N       E                     dE             d eps       ncg     rms          rms(c)
DAV:   1    -0.817174016943E+03   -0.81717E+03   -0.22376E+01  2160   0.137E+01    0.522E+01
DAV:   2    -0.816781690300E+03    0.39233E+00   -0.18555E+00  2312   0.538E+00    0.267E+01
DAV:   3    -0.816860389655E+03   -0.78699E-01   -0.65197E-01  2392   0.357E+00    0.744E+00
DAV:   4    -0.816683361534E+03    0.17703E+00   -0.23283E-01  2320   0.204E+00    0.504E+00
DAV:   5    -0.816690185140E+03   -0.68236E-02   -0.55747E-02  2192   0.696E-01    0.291E+00
DAV:   6    -0.816692788791E+03   -0.26037E-02   -0.11305E-02  2392   0.302E-01    0.108E+00
DAV:   7    -0.816693300396E+03   -0.51160E-03   -0.21812E-03  2320   0.170E-01    0.143E+00
DAV:   8    -0.816693250773E+03    0.49623E-04   -0.99270E-04  2264   0.890E-02    0.364E-01
DAV:   9    -0.816693443106E+03   -0.19233E-03   -0.26493E-04  1400   0.397E-02    0.141E-01
DAV:  10    -0.816693784000E+03   -0.34089E-03   -0.13699E-04  1168   0.460E-02    0.693E-02
DAV:  11    -0.816693988230E+03   -0.20423E-03   -0.11986E-04  1072   0.450E-02    0.107E-01
DAV:  12    -0.816694083394E+03   -0.95163E-04   -0.68528E-05  1008   0.465E-02    0.813E-02
DAV:  13    -0.816694288491E+03   -0.20510E-03   -0.54088E-05  1088   0.275E-02    0.367E-02
DAV:  14    -0.816694403201E+03   -0.11471E-03   -0.36026E-05  1040   0.274E-02    0.479E-02
DAV:  15    -0.816694441079E+03   -0.37878E-04   -0.20893E-05   960   0.233E-02
   1 F= -.81669444E+03 E0= -.81669444E+03  d E =-.466186E-15

  FREE ENERGIE OF THE ION-ELECTRON SYSTEM (eV)
  ---------------------------------------------------
  free  energy   TOTEN  =      -816.69444108 eV

  energy  without entropy=     -816.69444108  energy(sigma->0) =     -816.69444108

 dipolmoment           0.000000      0.000000     -0.511137 electrons x Angstroem

 POSITION                                       TOTAL-FORCE (eV/Angst)
 -----------------------------------------------------------------------------------
      6.49246      4.02963     19.54509         0.083725      0.062418     -0.008331
      5.51294      3.56535     19.12026        -0.203735     -0.096265     -0.073257
      7.46111      4.48765     19.97843         0.102985      0.033613      0.048787
      0.98380      9.95257      7.72776        -0.042683      0.011945      0.047954
      6.91740     13.08942      8.07316        -0.024046     -0.014167      0.099091
      9.11285      8.73904      8.20918         0.036658     -0.000153      0.069864
      3.34930      1.77476      8.55286         0.032791     -0.003451      0.019964
      3.82911     12.00660      8.72093         0.017563     -0.006914      0.053089
      9.17832      5.19078      8.79850        -0.015693     -0.005665      0.045919
      0.34262      0.47614      8.81965         0.052201     -0.010185      0.052866
      3.75165      8.46619      9.16898        -0.003221      0.009588      0.039669
      6.10440      3.90734      9.35281         0.010836     -0.002822      0.039758
     -1.15151     11.83443      9.51411        -0.008422      0.009545      0.036247
      6.42722      0.25096      9.57938         0.000217     -0.016955      0.061713
      0.67781      7.36901      9.75740        -0.004407      0.029563      0.017325
      0.95073      3.51707      9.93811         0.018591     -0.051301      0.042456
      6.54454     10.59107     10.26752        -0.015085      0.009471     -0.006835
      6.84182      7.04886     10.43080         0.013246     -0.032055      0.059082
      1.28925     14.01976     10.68087        -0.005490      0.009567      0.003072
      1.56672     10.26842     10.95880        -0.016289     -0.013679      0.011715
      8.77764      2.75766     11.07072        -0.065324      0.098491     -0.021445
      3.38647      5.83785     11.16951        -0.022074      0.069593      0.021376
      7.35727     13.75600     11.27444        -0.137191     -0.223321      0.197926
      9.72276      9.16878     11.50261        -0.030309      0.028707      0.011512
      3.53909      2.40017     11.82646        -0.080067     -0.007859     -0.008428
      4.33441     12.50110     12.00241         0.167225      0.149612     -0.243750
      9.39614      5.81124     12.13479        -0.024804      0.018145      0.043241
      0.53433      1.00085     12.20439         0.155204      0.131736     -0.263154
      4.32367      8.98226     12.44784         0.020666      0.027879      0.029598
      6.39583      4.50306     12.59767        -0.032627      0.029104     -0.062564
      1.28593      7.63580     12.98122        -0.048649     -0.023142      0.065576
     -0.75993     12.40006     13.22778         0.084984      0.078207     -0.088250
      7.00451      0.78535     13.66253        -0.047181     -0.042177      0.185087
      7.37972     11.15287     13.77842        -0.008655     -0.000548     -0.047012
      1.75134      4.25378     14.12131        -0.023905     -0.062013      0.255033
      2.21178     14.46336     14.21556         0.043433     -0.012748      0.000058
      7.43675      7.70142     14.32792         0.007014     -0.015157      0.211700
      9.92182      2.91508     14.40646         0.043926     -0.028072      0.004972
      2.13477     10.99178     14.60308         0.000432     -0.019761     -0.012470
      4.40891      6.40719     14.82410         0.029300     -0.025490      0.073076
      8.35421     14.25789     15.06486        -0.007051      0.038337     -0.006248
      4.69008      2.64938     15.22389        -0.013679      0.039951     -0.003646
     -0.93875      9.79907     15.11942        -0.006248     -0.009435      0.013802
     10.52429      5.94855     15.48936        -0.019398      0.020274     -0.005712
      4.87766     13.05737     15.82093        -0.014638     -0.019748     -0.025748
      5.15323      9.50965     16.00747        -0.010570      0.043949      0.011635
      1.28450      1.70556     16.22908         0.025035     -0.008604     -0.015243
     -0.09630     12.64902     16.46747        -0.002174     -0.046081     -0.027185
      7.13547      5.22515     16.54534        -0.020757      0.002782      0.009050
      1.80246      8.27491     16.47894         0.008973      0.009291     -0.030501
      7.28737      1.43125     16.86344         0.006727      0.021822     -0.032752
      8.11057     11.53677     17.02387        -0.008363     -0.019448      0.013799
      1.78898      4.83203     17.46885         0.083283     -0.008214     -0.032029
      4.27572      0.17142     17.53387        -0.003299      0.006578      0.001995
      7.60509      8.22028     17.81019         0.049583     -0.020221     -0.030080
     10.00939      3.47209     17.71660        -0.029796      0.010631      0.016960
      2.62875     11.33787     17.94748         0.006530      0.019389     -0.028469
      4.68963      6.86165     18.09170        -0.029415     -0.062874     -0.049050
     -0.34773      9.88356     18.39480         0.013172     -0.049345     -0.038252
     -0.49043      9.68554      9.48403         0.040850     -0.052234     -0.107751
      5.59584     12.65853     10.03705         0.033236     -0.005602     -0.088714
      1.99350      1.30721     10.37342        -0.078755     -0.026499     -0.089815
      7.76808      4.96210     10.58512         0.071523     -0.041623     -0.128150
      2.72117      8.02160     11.17469         0.012816     -0.047062     -0.172697
      9.01323     12.11667     14.98348        -0.030790     -0.013630     -0.023240
      5.55664      0.33523     15.63473        -0.001047      0.017370     -0.009045
      0.27553      3.74297     15.97955        -0.025780     -0.008752     -0.068467
      6.04432      7.40967     16.14769        -0.016198     -0.008716     -0.058721
      1.09592     10.44043     16.55431         0.038197      0.057731      0.065683
      9.11451      0.82124      9.36037        -0.013697      0.034491      0.009073
      6.02545      1.82478     11.54397        -0.074840     -0.009848     -0.070838
      0.45439      4.74641     12.02914         0.013507      0.008738     -0.012798
      7.40524      3.39515     14.71643         0.026830      0.005124      0.000395
      4.31320      4.43216     16.96622        -0.050810      0.011514     -0.022984
      9.95944      7.76126     17.05703        -0.034102      0.016683      0.023511
 -----------------------------------------------------------------------------------
    total drift:                                0.016738      0.009606      0.034753
```

For CO₂ alone:

```
  FREE ENERGIE OF THE ION-ELECTRON SYSTEM (eV)
  ---------------------------------------------------
  free  energy   TOTEN  =       -25.19075556 eV

  energy  without entropy=      -25.19075556  energy(sigma->0) =      -25.19075556
```

So E = −816.6944 − (−791.1635) − (−25.1908) = −0.340 eV, against PET-MAD's −0.468. The largest force on the molecule's atoms is 0.24 eV/Å.

### Result

| Molecule | PET-MAD (eV) | DFT at that geometry, where checked (eV) | Closest contacts (Å) |
| --- | --- | --- | --- |
| NH₃ | −1.00 | −0.99 | N–Ag 2.23, H–Cl 2.51 |
| CO | −0.71 |  | C–Ag 2.10, O–Ag 3.22 |
| H₂O | −0.68 | −0.68 | O–Ag 2.34, H–Cl 2.35 |
| H₂O, split | −0.52 | −0.45 | H–Cl 1.34, O–Nb 1.93 |
| CO₂ | −0.47 | −0.34 | O–Ag 2.61, C–Cl 3.29 |

DFT differs from PET-MAD by +0.01, −0.01, +0.06 and +0.13 eV. The largest in size, 0.13 eV, is taken as PET-MAD's error bar for the molecules that were checked.

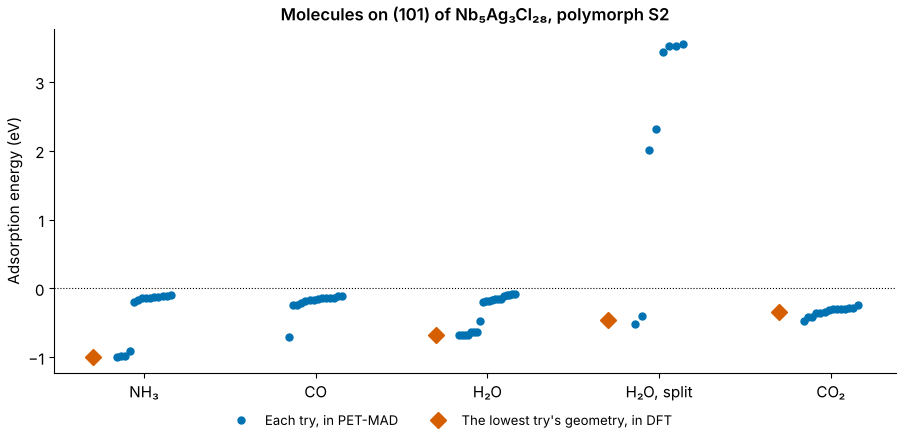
The adsorption energy at the end of each try that counts. Below zero the molecule is bound.

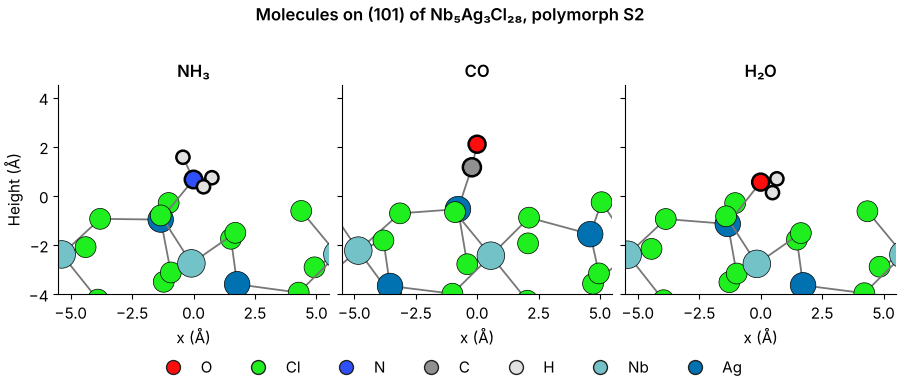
The geometries of the most strongly bound molecules in PET-MAD, seen along y, with a slice of the slab 7.2 Å deep. The molecule's atoms have heavy outlines and are drawn in front, and heights are from the face's outermost atom, which can lie outside the slice.

### Limits

These are static energies at 0 K for one molecule in each cell, with no zero-point energy or entropy. No barrier to splitting was calculated, and a search from random starts can miss the lowest site. Molecules with a spin, such as O₂, were left out, as PET-MAD has none. CO₂ was only started straight, and its lowest try stayed nearly so. Bent and bonded to the face, it might bind far more strongly. Under CO an atom of the face moves 1.0 Å. Under H₂O, split, an atom of the face moves 2.8 Å.
